# Simulated properties of SrSn3PbTe9, polymorph F1 (part 1 of 2)

The nominal charges in SrSn3PbTe9 are Sr +2, Sn +4, Pb +4 and Te -2. A structure search gave the polymorphs and their orderings their names. “The learned potential” is the interatomic potential of that search. PET-MAD and PET-OMat are open learned potentials, and are named wherever they're used. Our DFT code, like VASP, is a plane-wave DFT code. These logs supplement a report on the compound, whose other calculations supply the inputs that aren't derived here.

S7, an ordered state of polymorph F1, as relaxed in r²SCAN+rVV10 with no U, in fractional coordinates:
P1; a 4.474, b 13.562, c 23.084, α 78.8, β 89.1, γ 90.0
Sr 0.847 0.773 0.455
Sr 0.848 0.104 0.455
Sr 0.859 0.438 0.458
Sn 0.797 0.240 0.050
Sn 0.823 0.999 0.765
Sn 0.298 0.120 0.907
Sn 0.800 0.571 0.049
Sn 0.303 0.452 0.910
Sn 0.799 0.903 0.048
Sn 0.821 0.670 0.767
Sn 0.303 0.785 0.909
Sn 0.195 0.025 0.192
Te 0.320 0.165 0.765
Te 0.757 0.196 0.179
Te 0.351 0.594 0.494
Te 0.809 0.290 0.905
Te 0.909 0.980 0.331
Te 0.355 0.882 0.621
Te 0.300 0.409 0.046
Te 0.791 0.717 0.621
Te 0.335 0.813 0.336
Te 0.323 0.510 0.764
Te 0.758 0.530 0.178
Te 0.346 0.926 0.494
Te 0.810 0.624 0.903
Te 0.828 0.313 0.339
Te 0.290 0.217 0.619
Te 0.300 0.741 0.045
Te 0.860 0.052 0.621
Te 0.337 0.143 0.337
Te 0.324 0.837 0.764
Te 0.757 0.864 0.177
Te 0.350 0.258 0.494
Te 0.810 0.957 0.903
Te 0.831 0.642 0.338
Te 0.361 0.554 0.621
Te 0.296 0.074 0.048
Te 0.857 0.383 0.619
Te 0.395 0.477 0.339
Pb 0.199 0.351 0.212
Pb 0.820 0.336 0.764
Pb 0.200 0.686 0.211
Sr has 9 Te at 3.27–3.76 Å; Sn has 6 Te at 2.91–3.39 Å; Pb has 6 Te at 3.10–3.71 Å (uncounted ones from 3.77); Te–Te contacts of 2.85–2.97 Å.
By those neighbours, the Sr polyhedra share corners and faces with one another and form sheets; the Sn polyhedra share corners and edges with one another and form sheets; the Pb polyhedra share corners and edges with one another and form chains. All the bonds between cations and anions together form isolated groups and a three-dimensional network.

A calculation below may use another cell or other axes, or relax the structure again.

## Elastic constants of SrSn3PbTe9, polymorph F1

The elastic tensor says how hard the crystal is to deform in each way, and so whether it is mechanically stable, how stiff a polycrystal or a film of it would be, and how fast sound travels in it. It is found here by straining the cell a little, relaxing the atoms and reading the stress.

The values are for this polymorph's structure S7.

### The set-up

The calculations are in VASP, with the projector augmented-wave method, plane waves up to 600 eV and r²SCAN+rVV10. The cell has 42 atoms, and its k-mesh is 9×3×2, centred on Γ. Since it is treated as a metal, as this cell has no gap at rest in this functional without spin polarisation, the levels are filled by linear tetrahedra, without Blöchl's correction and ignoring SIGMA, and the strains are twice the usual ones. Both lessen the swing of the shear constants with the mesh. There is no spin polarisation or spin–orbit coupling. Every distorted cell keeps that mesh and the same Fourier grids, of which the finer is 64×200×360, so that the errors of the grids cancel between cells. VASP calculates one fixed geometry at a time, which is called a point, and a quasi-Newton optimiser outside it moves the atoms between points, with a first guess at the curvatures that it corrects as it goes. The first point of a run starts from rough orbitals in PBE.

These settings move the minimum a little, so the cell was relaxed again, from where an earlier relaxation had ended, and then the atoms alone. The points' volumes were 1373.64, 1346.32, 1346.32, 1373.42, 1373.21, 1372.51, 1372.33, 1372.78, 1372.71, 1372.71, 1372.71, 1372.71, 1372.71, 1372.71, 1372.71, 1372.71, 1372.71, 1372.71, 1372.71, 1372.71, 1372.71, 1372.71, 1372.71 and 1372.71 Å³. The second is a deliberate change, which tests the stress against the energy. A soft crystal's stress depends strongly on where its atoms sit, so the limit on forces is 3 meV/Å, or 6 after eight points. A relaxation that never meets its limits ends by calculating its best geometry again. VASP's input for the last of these points was:

```
ENCUT = 600
PREC = Normal
LASPH = True
GGA_COMPAT = False
LMAXMIX = 6
LREAL = False
ISIF = 2
ALGO = Normal
EDIFF = 2.1e-06
NELM = 100
NELMIN = 14
NBANDS = 221
ISMEAR = -4
SIGMA = 0.03
NGXF = 64
NGYF = 200
NGZF = 360
NGX = 30
NGY = 90
NGZ = 144
AMIX = 0.4
AMIX_MAG = 0.6
BMIX_MAG = 0.3
AMIN = 0.1
METAGGA = R2SCAN
LUSE_VDW = True
IVDW_NL = 2
BPARAM = 11.95
CPARAM = 0.0093
```

The run was last resumed at point 19, which starts the electrons afresh. There they settled in these cycles, whose columns are the step, the energy in eV, its change, the change of the band energy, the number of evaluations, and the residuals of the orbitals and of the density:

```
DAV:   1    -0.117805394545E+04   -0.11781E+04   -0.51676E+01 23160   0.404E+01    0.277E+01
DAV:   2    -0.134958023239E+04   -0.17153E+03   -0.55716E+02 21720   0.832E+01    0.455E+01
DAV:   3    -0.114246211347E+04    0.20712E+03   -0.32885E+02 24285   0.793E+01    0.223E+01
DAV:   4    -0.114582485673E+04   -0.33627E+01   -0.53423E+01 23295   0.239E+01    0.207E+01
DAV:   5    -0.114645286137E+04   -0.62800E+00   -0.55149E+00 24660   0.116E+01    0.188E+01
DAV:   6    -0.114634820801E+04    0.10465E+00   -0.18033E+00 24660   0.713E+00    0.161E+01
DAV:   7    -0.114631307129E+04    0.35137E-01   -0.82114E+00 22095   0.227E+01    0.626E+00
DAV:   8    -0.114558844364E+04    0.72463E+00   -0.39048E+00 23955   0.610E+00    0.787E+00
DAV:   9    -0.114565032282E+04   -0.61879E-01   -0.64127E-01 24090   0.292E+00    0.582E+00
DAV:  10    -0.114564320047E+04    0.71224E-02   -0.52998E-02 24960   0.136E+00    0.523E+00
DAV:  11    -0.114563639763E+04    0.68028E-02   -0.18377E-02 24765   0.631E-01    0.512E+00
DAV:  12    -0.114559936405E+04    0.37034E-01   -0.89163E-02 22455   0.154E+00    0.186E+00
DAV:  13    -0.114559710197E+04    0.22621E-02   -0.38643E-02 24210   0.762E-01    0.144E+00
DAV:  14    -0.114560026041E+04   -0.31584E-02   -0.72463E-03 24330   0.399E-01    0.161E+00
DAV:  15    -0.114559911140E+04    0.11490E-02   -0.67104E-04 24915   0.158E-01    0.151E+00
DAV:  16    -0.114559482318E+04    0.42882E-02   -0.11115E-02 22425   0.333E-01    0.670E-01
DAV:  17    -0.114559631506E+04   -0.14919E-02   -0.11792E-02 23250   0.330E-01    0.688E-01
DAV:  18    -0.114559637944E+04   -0.64380E-04   -0.23151E-03 23520   0.223E-01    0.756E-01
DAV:  19    -0.114559681416E+04   -0.43472E-03   -0.36285E-04 22065   0.104E-01    0.754E-01
DAV:  20    -0.114559565741E+04    0.11568E-02   -0.11861E-03 20805   0.123E-01    0.404E-01
DAV:  21    -0.114559515133E+04    0.50608E-03   -0.31958E-03 22710   0.167E-01    0.382E-01
DAV:  22    -0.114559502113E+04    0.13020E-03   -0.67856E-04 21015   0.119E-01    0.343E-01
DAV:  23    -0.114559486197E+04    0.15916E-03   -0.16098E-04 20250   0.462E-02    0.296E-01
DAV:  24    -0.114559473040E+04    0.13157E-03   -0.17059E-04 22755   0.631E-02    0.212E-01
DAV:  25    -0.114559463721E+04    0.93192E-04   -0.11507E-04 19665   0.447E-02    0.180E-01
DAV:  26    -0.114559459756E+04    0.39643E-04   -0.91462E-05 19815   0.337E-02    0.125E-01
DAV:  27    -0.114559459636E+04    0.12072E-05   -0.72761E-06 13320   0.224E-02
```

For each point the next listing has VASP's last cycle, its energy in eV and its stress, and then the largest force. The stress is in kbar, in the order xx, yy, zz, xy, yz, zx, and is positive in compression. Below, stresses are multiplied by −0.1, to be in GPa and positive in tension, and are put in the order xx, yy, zz, yz, xz, xy.

```
point 1
DAV:  31    -0.114558395892E+04   -0.63621E-07   -0.18335E-06  8820   0.162E-02
   1 F= -.11455840E+04 E0= -.11455840E+04  d E =0.000000E+00
  in kB       1.48215    -0.84664    -1.37569    -0.14242     0.00310     0.25790
  largest force 63.8 meV/Å
point 2
DAV:  15    -0.114551865775E+04   -0.17206E-05   -0.11364E-06  8820   0.152E-02
   1 F= -.11455187E+04 E0= -.11455187E+04  d E =0.000000E+00
  in kB       8.59835     6.45710     6.52139    -0.06835     0.01196     0.38874
  largest force 91.2 meV/Å
point 3
DAV:  26    -0.114551863698E+04   -0.18467E-05   -0.14489E-05 15585   0.202E-02
   1 F= -.11455186E+04 E0= -.11455186E+04  d E =0.000000E+00
  in kB       8.67795     6.54355     6.61263    -0.06779     0.01245     0.38745
  largest force 91.3 meV/Å
point 4
DAV:  14    -0.114558142333E+04   -0.82135E-06   -0.10643E-06  8820   0.134E-02
   1 F= -.11455814E+04 E0= -.11455814E+04  d E =0.000000E+00
  in kB       1.43873    -0.79975    -1.15368    -0.10504     0.00675     0.32856
  largest force 91.6 meV/Å
point 5
DAV:  11    -0.114559142983E+04    0.20641E-06   -0.82081E-06 11670   0.215E-02
   1 F= -.11455914E+04 E0= -.11455914E+04  d E =0.000000E+00
  in kB      -0.90695    -0.64844    -0.04316     0.09880     0.02231    -0.09954
  largest force 49.8 meV/Å
point 6
DAV:  11    -0.114559306258E+04    0.65107E-06   -0.62347E-06 10965   0.289E-02
   1 F= -.11455931E+04 E0= -.11455931E+04  d E =0.000000E+00
  in kB      -0.59883    -0.21730    -0.07285    -0.10600     0.02420    -0.06133
  largest force 23.2 meV/Å
point 7
DAV:   8    -0.114559393400E+04   -0.20622E-05   -0.18177E-05 15540   0.303E-02
   1 F= -.11455939E+04 E0= -.11455939E+04  d E =0.000000E+00
  in kB       0.02733    -0.16024    -0.36412     0.01511    -0.00768     0.06323
  largest force 26.4 meV/Å
point 8
DAV:   8    -0.114559440442E+04   -0.13667E-05   -0.13842E-05 14115   0.219E-02
   1 F= -.11455944E+04 E0= -.11455944E+04  d E =0.000000E+00
  in kB      -0.31711    -0.39332    -0.38305     0.00029     0.00095     0.00003
  largest force 19.2 meV/Å
point 9
DAV:   7    -0.114559451418E+04   -0.31016E-06   -0.10427E-05 12690   0.249E-02
   1 F= -.11455945E+04 E0= -.11455945E+04  d E =0.000000E+00
  in kB      -0.40493    -0.32210    -0.27701     0.00634     0.00737    -0.03066
  largest force 8.0 meV/Å
point 10
DAV:   5    -0.114559451475E+04   -0.59335E-07   -0.10485E-06  8460   0.152E-02
   1 F= -.11455945E+04 E0= -.11455945E+04  d E =0.000000E+00
  in kB      -0.39678    -0.31842    -0.26855     0.00691     0.00770    -0.02659
  largest force 7.5 meV/Å
point 11
DAV:   7    -0.114559439452E+04    0.47935E-06   -0.69175E-06 12840   0.211E-02
   1 F= -.11455944E+04 E0= -.11455944E+04  d E =0.000000E+00
  in kB      -0.38806    -0.31863    -0.40948    -0.04248    -0.00201    -0.04173
  largest force 9.0 meV/Å
point 12
DAV:   7    -0.114559437844E+04   -0.21600E-06   -0.46214E-06 11025   0.217E-02
   1 F= -.11455944E+04 E0= -.11455944E+04  d E =0.000000E+00
  in kB      -0.37412    -0.32254    -0.37178    -0.03485    -0.01917    -0.06797
  largest force 7.7 meV/Å
point 13
DAV:   7    -0.114559450301E+04    0.25047E-06   -0.47046E-06 10890   0.204E-02
   1 F= -.11455945E+04 E0= -.11455945E+04  d E =0.000000E+00
  in kB      -0.37476    -0.31047    -0.33513    -0.03150    -0.00285    -0.04823
  largest force 6.8 meV/Å
point 14
DAV:  14    -0.114559453198E+04   -0.85238E-07   -0.46688E-07  7560   0.770E-03
   1 F= -.11455945E+04 E0= -.11455945E+04  d E =0.000000E+00
  in kB      -0.39668    -0.33074    -0.28220    -0.00633     0.00368    -0.05037
  largest force 8.6 meV/Å
point 15
DAV:  55    -0.114559454049E+04   -0.81858E-06   -0.75252E-07  7560   0.120E-02
   1 F= -.11455945E+04 E0= -.11455945E+04  d E =0.000000E+00
  in kB      -0.40407    -0.33850    -0.29014    -0.00597     0.00357    -0.05005
  largest force 8.5 meV/Å
point 16
DAV:   7    -0.114559447734E+04    0.10106E-05   -0.33423E-06 10005   0.229E-02
   1 F= -.11455945E+04 E0= -.11455945E+04  d E =0.000000E+00
  in kB      -0.38722    -0.31638    -0.35189    -0.02482     0.00667    -0.04995
  largest force 12.5 meV/Å
point 17
DAV:   7    -0.114559449310E+04    0.15195E-06   -0.38368E-06 10425   0.196E-02
   1 F= -.11455945E+04 E0= -.11455945E+04  d E =0.000000E+00
  in kB      -0.38319    -0.32056    -0.34149    -0.00502     0.01463    -0.06155
  largest force 5.7 meV/Å
point 18
DAV:  55    -0.114559437279E+04    0.17862E-05   -0.15301E-06  7740   0.183E-02
   1 F= -.11455944E+04 E0= -.11455944E+04  d E =0.000000E+00
  in kB      -0.40648    -0.33119    -0.34155    -0.00078     0.01417    -0.05917
  largest force 9.4 meV/Å
point 19
DAV:  27    -0.114559459636E+04    0.12072E-05   -0.72761E-06 13320   0.224E-02
   1 F= -.11455946E+04 E0= -.11455946E+04  d E =0.000000E+00
  in kB      -0.49587    -0.42332    -0.45604    -0.00650     0.01411    -0.05937
  largest force 4.9 meV/Å
point 20
DAV:   9    -0.114559452913E+04    0.91377E-06   -0.15059E-06  8820   0.166E-02
   1 F= -.11455945E+04 E0= -.11455945E+04  d E =0.000000E+00
  in kB      -0.39469    -0.32808    -0.25815    -0.00612     0.00292    -0.03229
  largest force 9.5 meV/Å
point 21
DAV:   7    -0.114559456715E+04    0.56376E-06   -0.33748E-06 10305   0.216E-02
   1 F= -.11455946E+04 E0= -.11455946E+04  d E =0.000000E+00
  in kB      -0.40389    -0.33281    -0.28875     0.01030     0.00454    -0.05852
  largest force 4.6 meV/Å
point 22
DAV:   6    -0.114559445147E+04   -0.10217E-05   -0.20692E-05 16995   0.252E-02
   1 F= -.11455945E+04 E0= -.11455945E+04  d E =0.000000E+00
  in kB      -0.35957    -0.30764    -0.35231    -0.01893     0.02026    -0.07058
  largest force 8.4 meV/Å
point 23
DAV:  14    -0.114559455094E+04   -0.60209E-07   -0.44258E-07  7560   0.761E-03
   1 F= -.11455946E+04 E0= -.11455946E+04  d E =0.000000E+00
  in kB      -0.37829    -0.30917    -0.31980     0.01125     0.01272    -0.06230
  largest force 2.6 meV/Å
point 24
DAV:  14    -0.114559455058E+04   -0.12144E-07   -0.97664E-08  7560   0.411E-03
   1 F= -.11455946E+04 E0= -.11455946E+04  d E =0.000000E+00
  in kB      -0.37804    -0.30922    -0.31950     0.01158     0.01278    -0.06221
  largest force 2.1 meV/Å
```

The last point's cell, and its atoms' positions in Å and forces in eV/Å, follow. The atoms are in the order 3 Sr, 9 Sn, 27 Te and 3 Pb.

```
  volume of cell :     1372.71
      direct lattice vectors                 reciprocal lattice vectors
     4.495066400 -0.001133900  0.003161600     0.222468559 -0.000119320 -0.003503905
     0.007340500 13.500775300  0.006311500     0.000029032  0.074076681 -0.014709953
     0.358705600  4.492042200 22.621826400    -0.000031100 -0.000020651  0.044209689

 POSITION                                       TOTAL-FORCE (eV/Angst)
 -----------------------------------------------------------------------------------
      3.96824     12.47475     10.28130        -0.000454     -0.000456     -0.000338
      3.96490      3.44157     10.29511        -0.000363      0.000076     -0.000551
      4.01827      7.97335     10.37095        -0.000110     -0.001006      0.000729
      3.61167      3.48844      1.13075         0.000186     -0.000809      0.000003
      3.98038     16.92764     17.31097         0.000199     -0.000777      0.000496
      1.67759      5.70755     20.52264         0.000107     -0.000730     -0.001325
      3.62661      7.96124      1.12052         0.000866     -0.000751     -0.001799
      1.70013     10.19833     20.58674         0.000219     -0.000900      0.000034
      3.61796     12.43860      1.10428         0.000418     -0.000389      0.000573
      3.97102     12.49368     17.34854         0.000421     -0.001952     -0.000734
      1.70193     14.70353     20.57420        -0.000060      0.000615     -0.000786
      0.95331      1.20730      4.34411        -0.000699      0.000434      0.000381
      1.71796      5.64336     17.31459         0.000045     -0.000265      0.000144
      3.48088      3.45357      4.04905        -0.000821      0.000362     -0.000565
      1.74566     10.23527     11.17779         0.000189      0.000300      0.000332
      3.97196      7.95784     20.47466         0.000149      0.000315      0.000477
      4.18252     14.70990      7.50318        -0.000191     -0.000178      0.000312
      1.81622     14.68681     14.04520         0.000270      0.000181      0.000527
      1.36987      5.72321      1.04233         0.000539     -0.000209      0.000286
      3.79202     12.46416     14.04386         0.000146      0.000254      0.000065
      1.63146     12.49410      7.61071        -0.000582      0.000369     -0.000038
      1.73677     10.29890     17.28227        -0.000031     -0.000437      0.000201
      3.48530      7.95585      4.02609        -0.001232      0.000603     -0.001002
      1.72993     14.71047     11.17886         0.000326      0.000574      0.000306
      3.97362     12.46046     20.43292         0.000216      0.000140     -0.000262
      3.84578      5.75015      7.67192        -0.000549      0.000062      0.000141
      1.53714      5.70281     14.01653        -0.000343      0.000318     -0.000307
      1.37228     10.21257      1.03305         0.000635     -0.000185      0.000149
      4.06968      3.48739     14.05032        -0.000273      0.000027      0.000309
      1.62749      3.42802      7.62947         0.001181      0.001189     -0.000323
      1.74023     14.71634     17.27667         0.000018     -0.000045      0.000378
      3.48830     12.46582      4.01976        -0.000903      0.000459     -0.000668
      1.73878      5.69463     11.17566         0.000175      0.000538      0.000842
      3.97743     16.96567     20.43377         0.000148      0.000150      0.000238
      3.86419     10.17777      7.65074         0.000873      0.000660      0.000041
      1.83186     10.25385     14.03734         0.000173     -0.000080      0.000272
      1.35273      1.21665      1.08932         0.000408     -0.000024      0.000759
      4.06517      7.93821     14.01152        -0.000148      0.000799      0.000440
      1.87903      7.96480      7.66838         0.000370     -0.000212     -0.000008
      0.97958      5.69443      4.82149        -0.000650      0.000743     -0.000115
      3.97271      7.97546     17.28710         0.000088     -0.000583      0.000243
      0.98352     10.21535      4.79480        -0.000956      0.000820      0.000144
 -----------------------------------------------------------------------------------
    total drift:                                0.005370     -0.000345     -0.004253
```

This is the unstrained structure of polymorph F1. Reduced by its symmetry, with the conventional cell in Å and degrees and one atom of each site, it is:

```
P1; a 4.495, b 13.501, c 23.066, α 78.7, β 89.1, γ 90.0
Sr 0.845 0.773 0.454
Sr 0.846 0.104 0.455
Sr 0.857 0.438 0.458
Sn 0.799 0.242 0.050
Sn 0.823 0.999 0.765
Sn 0.301 0.121 0.907
Sn 0.802 0.573 0.049
Sn 0.305 0.453 0.910
Sn 0.800 0.905 0.048
Sn 0.821 0.670 0.767
Sn 0.305 0.787 0.909
Sn 0.197 0.026 0.192
Te 0.321 0.163 0.765
Te 0.760 0.196 0.179
Te 0.348 0.594 0.494
Te 0.811 0.288 0.905
Te 0.902 0.979 0.331
Te 0.353 0.881 0.621
Te 0.300 0.409 0.046
Te 0.793 0.717 0.620
Te 0.335 0.814 0.336
Te 0.325 0.509 0.764
Te 0.760 0.530 0.178
Te 0.344 0.925 0.494
Te 0.811 0.623 0.903
Te 0.828 0.313 0.339
Te 0.292 0.216 0.620
Te 0.300 0.741 0.045
Te 0.856 0.052 0.621
Te 0.335 0.142 0.337
Te 0.325 0.836 0.763
Te 0.760 0.864 0.177
Te 0.347 0.257 0.494
Te 0.811 0.956 0.903
Te 0.832 0.642 0.338
Te 0.357 0.553 0.620
Te 0.297 0.074 0.048
Te 0.854 0.382 0.619
Te 0.390 0.477 0.339
Pb 0.200 0.351 0.213
Pb 0.822 0.337 0.764
Pb 0.201 0.686 0.212
Sr has 9 Te at 3.27–3.77 Å; Sn has 6 Te at 2.91–3.40 Å; Pb has 6 Te at 3.10–3.68 Å; Te–Te contacts of 2.85–2.98 Å.
```

Tensors and directions refer to the frame that has x along a and y along b. In it the conventional cell's vectors, in Å, are:

```
a = 4.4951 -0.0011 0.0032
b = 0.0073 13.5008 0.0063
c = 0.3587 4.4920 22.6218
```

### The strained cells

Hooke's law in Voigt's notation is σ = C ε, where the indices 1 to 6 stand for xx, yy, zz, yz, xz and xy, and a shear is the engineering strain, twice the tensor's entry. The symmetry of this cell leaves 21 independent constants. Each strain gives six stresses, and 6 strains fix them all. Each is taken with both signs, and half the difference of the two stresses is used, which cancels the stress at rest and the term of second order. In each run the first point has the atoms carried along by the strain, and the later ones relax them at a fixed cell. The last geometry is calculated again, from its own orbitals, since the stress settles later than the energy. The forces' change between such repeats is their noise, and can take them a little over the limit.

Strain 1 is ε₄ = 3%.

```
point 1
DAV:  29    -0.114554183132E+04   -0.96479E-06   -0.12329E-06  8820   0.128E-02
   1 F= -.11455418E+04 E0= -.11455418E+04  d E =0.000000E+00
  in kB      -0.35985    -0.32017    -0.25644    -0.37180    -4.11632    -0.03158
  largest force 55.1 meV/Å
point 2
DAV:  37    -0.114554191170E+04    0.19180E-05   -0.14644E-06  8415   0.172E-02
   1 F= -.11455419E+04 E0= -.11455419E+04  d E =0.000000E+00
  in kB      -0.29250    -0.26377    -0.21730    -0.36979    -4.11679    -0.02910
  largest force 54.9 meV/Å
point 3
DAV:  16    -0.114555120415E+04    0.96441E-06   -0.90489E-07  8820   0.114E-02
   1 F= -.11455512E+04 E0= -.11455512E+04  d E =0.000000E+00
  in kB       0.03685     0.40675    -0.17427    -0.21126    -2.72096     0.06181
  largest force 32.7 meV/Å
point 4
DAV:   9    -0.114555425842E+04    0.17604E-05   -0.12634E-05 11580   0.303E-02
   1 F= -.11455543E+04 E0= -.11455543E+04  d E =0.000000E+00
  in kB      -0.58986    -0.37881    -0.26870    -0.38447    -3.13544    -0.00087
  largest force 16.7 meV/Å
point 5
DAV:   8    -0.114555327752E+04    0.18385E-05   -0.13192E-05 15090   0.247E-02
   1 F= -.11455533E+04 E0= -.11455533E+04  d E =0.000000E+00
  in kB      -0.29856    -0.09483    -0.08791    -0.02300    -3.25852    -0.00019
  largest force 35.8 meV/Å
point 6
DAV:  14    -0.114555504274E+04   -0.77343E-07   -0.68893E-07  8640   0.104E-02
   1 F= -.11455550E+04 E0= -.11455550E+04  d E =0.000000E+00
  in kB      -0.31477    -0.09328    -0.09922    -0.32633    -3.12819     0.00761
  largest force 8.2 meV/Å
point 7
DAV:  24    -0.114555534543E+04   -0.76645E-07   -0.84422E-06 13185   0.253E-02
   1 F= -.11455553E+04 E0= -.11455553E+04  d E =0.000000E+00
  in kB      -1.04957    -0.80026    -0.86478    -0.33147    -3.12534     0.01578
  largest force 10.4 meV/Å
point 8
DAV:  14    -0.114555456707E+04   -0.52671E-06   -0.71249E-07  8460   0.108E-02
   1 F= -.11455546E+04 E0= -.11455546E+04  d E =0.000000E+00
  in kB      -0.13313     0.08599    -0.34261    -0.16888    -3.08309     0.04570
  largest force 21.7 meV/Å
point 9
DAV:  14    -0.114555505426E+04   -0.65833E-07   -0.54968E-07  8100   0.936E-03
   1 F= -.11455551E+04 E0= -.11455551E+04  d E =0.000000E+00
  in kB      -0.25231    -0.02859    -0.23062    -0.31091    -3.10851     0.02343
  largest force 6.2 meV/Å
point 10
DAV:  14    -0.114555508550E+04   -0.24171E-06   -0.35736E-07  7560   0.851E-03
   1 F= -.11455551E+04 E0= -.11455551E+04  d E =0.000000E+00
  in kB      -0.27705    -0.05142    -0.15286    -0.30481    -3.12010     0.01689
  largest force 5.7 meV/Å
point 11
DAV:  38    -0.114555506260E+04    0.19863E-07   -0.11314E-06  8055   0.147E-02
   1 F= -.11455551E+04 E0= -.11455551E+04  d E =0.000000E+00
  in kB      -0.32740    -0.10368    -0.12016    -0.32575    -3.12811     0.00745
  largest force 7.5 meV/Å
point 12
DAV:  14    -0.114555494844E+04    0.53493E-07   -0.60892E-07  7920   0.112E-02
   1 F= -.11455549E+04 E0= -.11455549E+04  d E =0.000000E+00
  in kB      -0.25298    -0.00022    -0.13738    -0.16141    -3.07878     0.00939
  largest force 16.0 meV/Å
point 13
DAV:  14    -0.114555512114E+04   -0.10004E-07   -0.47992E-07  7695   0.883E-03
   1 F= -.11455551E+04 E0= -.11455551E+04  d E =0.000000E+00
  in kB      -0.28551    -0.04620    -0.12424    -0.29827    -3.10074     0.01041
  largest force 6.1 meV/Å
point 14
DAV:  14    -0.114555514474E+04   -0.51004E-07   -0.51368E-07  7560   0.857E-03
   1 F= -.11455551E+04 E0= -.11455551E+04  d E =0.000000E+00
  in kB      -0.26166    -0.02169    -0.10061    -0.27955    -3.09640     0.01725
  largest force 7.5 meV/Å
point 15
DAV:  14    -0.114555514848E+04   -0.24920E-07   -0.40881E-07  7560   0.790E-03
   1 F= -.11455551E+04 E0= -.11455551E+04  d E =0.000000E+00
  in kB      -0.27260    -0.03457    -0.09807    -0.26373    -3.08739     0.01226
  largest force 4.7 meV/Å
point 16
DAV:  14    -0.114555514843E+04   -0.33353E-07   -0.15036E-07  7560   0.413E-03
   1 F= -.11455551E+04 E0= -.11455551E+04  d E =0.000000E+00
  in kB      -0.26914    -0.03084    -0.09496    -0.26366    -3.08745     0.01209
  largest force 2.9 meV/Å
```

The last point's cell, positions and forces are:

```
  volume of cell :     1372.40
      direct lattice vectors                 reciprocal lattice vectors
     4.495066400 -0.001086500  0.003144600     0.222468559 -0.000066777 -0.003502903
     0.007340500 13.500870000  0.208823100     0.000029033  0.074314051 -0.015824663
     0.358705600  4.831369600 22.689207000    -0.000031100 -0.000683950  0.044219949

 POSITION                                       TOTAL-FORCE (eV/Angst)
 -----------------------------------------------------------------------------------
      3.96979     12.65059     10.46861         0.000621     -0.000554      0.000794
      3.96448      3.62081     10.35546         0.000543     -0.000327      0.001102
      4.02102      8.14766     10.49098         0.000115      0.000627      0.001375
      3.61405      3.55135      1.17605        -0.000343      0.000536      0.001168
      3.97848     17.16877     17.56785        -0.000147      0.000055     -0.000962
      1.68213      6.07423     20.61955         0.000092      0.000246     -0.000543
      3.62757      8.02474      1.23677        -0.000243     -0.000003     -0.000940
      1.70296     10.56758     20.73357         0.000188      0.000015     -0.000673
      3.61795     12.50206      1.29961        -0.000541      0.000908     -0.001397
      3.96986     12.73478     17.53086        -0.000087      0.000631     -0.001249
      1.70618     15.07412     20.79675         0.000029      0.000179      0.000409
      0.95186      1.21675      4.37191        -0.000189     -0.000107     -0.000338
      1.71402      5.88241     17.39923         0.000246      0.000223      0.000074
      3.47808      3.47841      4.09373         0.000146      0.000043      0.000187
      1.74917     10.40525     11.33007         0.000047     -0.000062     -0.000430
      3.96675      8.24569     20.58842        -0.000230      0.000076      0.000527
      4.18291     14.85831      7.72942        -0.000171     -0.000620      0.000085
      1.81820     14.87179     14.26703        -0.000108     -0.001570     -0.000199
      1.36811      5.74314      1.12276         0.000387     -0.000391      0.000617
      3.79174     12.64700     14.22785        -0.000188      0.000424     -0.000083
      1.63476     12.64373      7.79623        -0.000949      0.000205      0.000354
      1.73172     10.53749     17.43667         0.000108      0.000084     -0.000388
      3.48183      7.98454      4.14050         0.000011     -0.000137      0.000774
      1.72782     14.88141     11.40067         0.000044     -0.000690     -0.000354
      3.96954     12.74785     20.61294        -0.000265      0.000289      0.000847
      3.83804      5.90912      7.75668        -0.000264      0.000085      0.000599
      1.53802      5.88825     14.10945         0.000659     -0.000251      0.000570
      1.37070     10.23313      1.18707         0.000398     -0.000597     -0.000355
      4.06937      3.67116     14.10656        -0.000013      0.001544      0.000298
      1.62799      3.57691      7.68616         0.000964      0.000467      0.000192
      1.73826     14.95466     17.49852         0.000086      0.000066     -0.000676
      3.48538     12.49125      4.21082        -0.000085      0.000364      0.001218
      1.74086      5.86709     11.26616         0.000188      0.000446     -0.001126
      3.97388     17.25265     20.69003        -0.000370      0.000523      0.000385
      3.87706     10.33857      7.80198         0.000988      0.000301      0.000522
      1.83240     10.43947     14.18854        -0.000349      0.001012     -0.000582
      1.35133      1.23575      1.10793         0.000381     -0.000034     -0.000217
      4.06838      8.11819     14.12931        -0.000278     -0.000720     -0.000079
      1.88102      8.11912      7.78742        -0.000338     -0.000476      0.000532
      0.98152      5.69166      4.90565        -0.000517     -0.001092      0.000320
      3.97024      8.21953     17.40098         0.000359     -0.001466     -0.002495
      0.98666     10.21042      4.93774        -0.000927     -0.000252      0.000137
 -----------------------------------------------------------------------------------
    total drift:                                0.002712     -0.000619     -0.004912
```

Strain 1 reversed is ε₄ = −3%.

```
point 1
DAV:  26    -0.114554159016E+04    0.45659E-05   -0.35702E-05 12360   0.473E-02
   1 F= -.11455416E+04 E0= -.11455416E+04  d E =0.000000E+00
  in kB       0.23599     0.24007     0.30692     0.40576     4.12916    -0.00996
  largest force 55.0 meV/Å
point 2
DAV:  26    -0.114554159030E+04    0.45246E-05   -0.35729E-05 12405   0.472E-02
   1 F= -.11455416E+04 E0= -.11455416E+04  d E =0.000000E+00
  in kB       0.23440     0.23853     0.30579     0.40577     4.12915    -0.00996
  largest force 55.0 meV/Å
point 3
DAV:  24    -0.114554163055E+04    0.83489E-06   -0.26445E-06 10215   0.201E-02
   1 F= -.11455416E+04 E0= -.11455416E+04  d E =0.000000E+00
  in kB      -0.95728    -0.92893    -0.84348     0.41090     4.13410    -0.01754
  largest force 56.1 meV/Å
point 4
DAV:  15    -0.114554973868E+04    0.16043E-05   -0.15604E-06  9765   0.139E-02
   1 F= -.11455497E+04 E0= -.11455497E+04  d E =0.000000E+00
  in kB       0.05436     0.51652     0.06952     0.08784     2.69100     0.10657
  largest force 38.4 meV/Å
point 5
DAV:   9    -0.114555364386E+04    0.12212E-05   -0.11703E-05 11955   0.316E-02
   1 F= -.11455536E+04 E0= -.11455536E+04  d E =0.000000E+00
  in kB      -0.57432    -0.36153    -0.23583     0.45405     3.15332    -0.02462
  largest force 23.1 meV/Å
point 6
DAV:   9    -0.114555166275E+04    0.13394E-06   -0.43961E-06 11970   0.199E-02
   1 F= -.11455517E+04 E0= -.11455517E+04  d E =0.000000E+00
  in kB      -0.34931    -0.20833    -0.00885    -0.04391     3.35423    -0.00524
  largest force 37.8 meV/Å
point 7
DAV:  14    -0.114555464326E+04   -0.89582E-07   -0.89079E-07  8730   0.111E-02
   1 F= -.11455546E+04 E0= -.11455546E+04  d E =0.000000E+00
  in kB      -0.28612    -0.06289    -0.05690     0.31663     3.15857     0.01399
  largest force 10.4 meV/Å
point 8
DAV:  14    -0.114555445943E+04    0.60980E-07   -0.41693E-07  8205   0.824E-03
   1 F= -.11455545E+04 E0= -.11455545E+04  d E =0.000000E+00
  in kB      -0.20864     0.03063    -0.08896     0.10713     3.09324     0.05255
  largest force 12.4 meV/Å
point 9
DAV:  14    -0.114555472622E+04    0.48749E-09   -0.48567E-07  7830   0.100E-02
   1 F= -.11455547E+04 E0= -.11455547E+04  d E =0.000000E+00
  in kB      -0.26492    -0.02627    -0.06057     0.26379     3.13179     0.01941
  largest force 5.6 meV/Å
point 10
DAV:  14    -0.114555474114E+04    0.61897E-07   -0.55385E-07  7560   0.921E-03
   1 F= -.11455547E+04 E0= -.11455547E+04  d E =0.000000E+00
  in kB      -0.22009     0.03632    -0.05329     0.24090     3.10256     0.02052
  largest force 8.7 meV/Å
point 11
DAV:  14    -0.114555475257E+04   -0.16297E-06   -0.53398E-07  7560   0.737E-03
   1 F= -.11455548E+04 E0= -.11455548E+04  d E =0.000000E+00
  in kB      -0.23945     0.00684    -0.06001     0.25379     3.10986     0.02455
  largest force 4.0 meV/Å
point 12
DAV:  14    -0.114555475205E+04   -0.12478E-07   -0.16885E-07  7560   0.570E-03
   1 F= -.11455548E+04 E0= -.11455548E+04  d E =0.000000E+00
  in kB      -0.23522     0.01137    -0.05541     0.25396     3.10980     0.02445
  largest force 5.0 meV/Å
```

The last point's cell, positions and forces are:

```
  volume of cell :     1372.40
      direct lattice vectors                 reciprocal lattice vectors
     4.495066400 -0.001181300  0.003178600     0.222468559 -0.000171917 -0.003506484
     0.007340500 13.500680600 -0.196200100     0.000029032  0.073872654 -0.013601863
     0.358705600  4.152714800 22.554445800    -0.000031100  0.000642639  0.044219329

 POSITION                                       TOTAL-FORCE (eV/Angst)
 -----------------------------------------------------------------------------------
      3.96977     12.29971     10.10180         0.000870     -0.000456     -0.002205
      3.96890      3.26617     10.24160         0.000383     -0.001952     -0.001081
      4.01807      7.79981     10.25344         0.000661      0.000712      0.002126
      3.60931      3.42427      1.08681         0.000116      0.000146     -0.001579
      3.97255      3.17589     17.24778         0.000034     -0.001442      0.000966
      1.68205      5.34418     20.43353        -0.000005     -0.001493      0.001068
      3.62608      7.89969      1.00056         0.000049      0.002003     -0.000492
      1.70358      9.83151     20.44206         0.000137     -0.002996     -0.003951
      3.61897     12.37681      0.91251        -0.000337     -0.000302     -0.000054
      3.97049     12.24178     17.15846        -0.000683     -0.001546     -0.000234
      1.70488     14.33668     20.35425        -0.000905      0.002845      0.002793
      0.95591      1.20756      4.32461         0.000422      0.000026      0.003329
      1.71459      5.39285     17.23155        -0.000125     -0.000361      0.000561
      3.47825      3.43425      4.00113         0.000032     -0.000583     -0.000349
      1.74459     10.06551     11.02743        -0.000229      0.000088      0.000237
      3.96812      7.66275     20.35668         0.000084      0.000576     -0.000114
      4.18410     14.56614      7.28576        -0.000627      0.000200     -0.000260
      1.81586     14.50136     13.82690        -0.000952     -0.001046      0.000230
      1.36843      5.70211      0.96115         0.000022      0.000378     -0.000471
      3.79308     12.27952     13.85936        -0.000298      0.000581      0.000193
      1.63208     12.34977      7.42918         0.000693      0.000109     -0.000130
      1.73410     10.04977     17.12830        -0.000100     -0.000379     -0.000264
      3.48145      7.93675      3.90404         0.000338     -0.001006     -0.000501
      1.73515     14.54164     10.95958        -0.000047      0.000497      0.000003
      3.96958     12.16561     20.24349         0.000091      0.000600      0.000087
      3.86095      5.59296      7.58336         0.000675      0.000036      0.000108
      1.53549      5.51636     13.92683         0.000747      0.000368      0.000480
      1.37131     10.19050      0.87599        -0.000081      0.000451     -0.000365
      4.06953      3.30165     13.99441         0.000583      0.001557     -0.000390
      1.63243      3.28291      7.57501        -0.000590      0.000156     -0.000109
      1.73460     14.46691     17.05557        -0.000058     -0.000409     -0.000000
      3.48645     12.44781      3.82742        -0.000046     -0.001189     -0.000499
      1.73953      5.52444     11.08839        -0.000172      0.000070     -0.000679
      3.97270     16.67224     20.17180         0.000031      0.000582     -0.000249
      3.85595     10.02072      7.49989        -0.000620      0.000078     -0.000404
      1.83106     10.06534     13.88895        -0.000708      0.001600     -0.000244
      1.35106      1.19567      1.07125        -0.000219      0.000420     -0.000136
      4.06293      7.75792     13.89354         0.000538     -0.000542     -0.000278
      1.88107      7.81265      7.54958        -0.000613      0.000366     -0.000182
      0.98244      5.71094      4.71915         0.000243     -0.001086      0.000055
      3.97159      7.72017     17.17028         0.000244      0.000020      0.000939
      0.98570     10.23022      4.64722         0.000419      0.002322      0.002047
 -----------------------------------------------------------------------------------
    total drift:                                0.003363     -0.002565     -0.001313
```

Strain 2 is ε₅ = 3%.

```
point 1
DAV:  35    -0.114553942982E+04   -0.16507E-05   -0.46597E-06 10575   0.189E-02
   1 F= -.11455394E+04 E0= -.11455394E+04  d E =0.000000E+00
  in kB      -0.36768    -0.21585     0.59252     0.06351    -0.00059    -4.22223
  largest force 72.0 meV/Å
point 2
DAV:  14    -0.114554727274E+04    0.37078E-07   -0.31961E-06 10260   0.139E-02
   1 F= -.11455473E+04 E0= -.11455473E+04  d E =0.000000E+00
  in kB       0.57689     0.59811     0.61981     0.00761     0.02932    -2.40538
  largest force 53.7 meV/Å
point 3
DAV:  10    -0.114555157345E+04    0.47943E-06   -0.74446E-06 11520   0.187E-02
   1 F= -.11455516E+04 E0= -.11455516E+04  d E =0.000000E+00
  in kB       0.15726     0.24926     0.67184    -0.05793    -0.02962    -2.85301
  largest force 48.5 meV/Å
point 4
DAV:  11    -0.114554967017E+04    0.20254E-05   -0.34302E-06 11115   0.181E-02
   1 F= -.11455497E+04 E0= -.11455497E+04  d E =0.000000E+00
  in kB      -0.26871    -0.16796     0.68177     0.16238     0.02842    -3.37502
  largest force 52.1 meV/Å
point 5
DAV:  24    -0.114555013547E+04   -0.13285E-05   -0.81369E-06 12825   0.258E-02
   1 F= -.11455501E+04 E0= -.11455501E+04  d E =0.000000E+00
  in kB      -1.35765    -1.25399    -0.40042     0.16418     0.02835    -3.36488
  largest force 53.2 meV/Å
point 6
DAV:  13    -0.114554268642E+04    0.15255E-05   -0.38410E-06 10305   0.157E-02
   1 F= -.11455427E+04 E0= -.11455427E+04  d E =0.000000E+00
  in kB       0.63416     0.86108     0.55420    -0.05704     0.01883    -2.60646
  largest force 101.7 meV/Å
point 7
DAV:  24    -0.114554280379E+04    0.29646E-06   -0.13338E-06 10080   0.146E-02
   1 F= -.11455428E+04 E0= -.11455428E+04  d E =0.000000E+00
  in kB       0.31712     0.56351     0.19869    -0.06111     0.01895    -2.60213
  largest force 101.2 meV/Å
point 8
DAV:  14    -0.114550184281E+04    0.49976E-06   -0.18502E-06  9090   0.177E-02
   1 F= -.11455018E+04 E0= -.11455018E+04  d E =0.000000E+00
  in kB       0.46678     0.66425     0.72498     0.19649    -0.05596    -3.08346
  largest force 345.0 meV/Å
point 9
DAV:  14    -0.114555395973E+04    0.36391E-06   -0.10090E-06  8910   0.137E-02
   1 F= -.11455540E+04 E0= -.11455540E+04  d E =0.000000E+00
  in kB       0.07692     0.20778     0.70408     0.11379     0.01225    -2.97664
  largest force 33.7 meV/Å
point 10
DAV:  14    -0.114555438468E+04   -0.95679E-07   -0.55146E-07  8550   0.102E-02
   1 F= -.11455544E+04 E0= -.11455544E+04  d E =0.000000E+00
  in kB       0.07066     0.15255     0.65690    -0.05667     0.00046    -2.97123
  largest force 23.2 meV/Å
point 11
DAV:  14    -0.114555460282E+04    0.17995E-06   -0.45627E-07  8190   0.903E-03
   1 F= -.11455546E+04 E0= -.11455546E+04  d E =0.000000E+00
  in kB       0.12937     0.23369     0.68287     0.20384     0.01252    -2.97955
  largest force 18.1 meV/Å
point 12
DAV:  14    -0.114555467069E+04   -0.98298E-08   -0.47354E-07  8010   0.104E-02
   1 F= -.11455547E+04 E0= -.11455547E+04  d E =0.000000E+00
  in kB       0.07688     0.18163     0.71181     0.03412     0.00828    -3.00535
  largest force 14.0 meV/Å
point 13
DAV:  14    -0.114555484058E+04   -0.43336E-07   -0.48008E-07  7605   0.107E-02
   1 F= -.11455548E+04 E0= -.11455548E+04  d E =0.000000E+00
  in kB       0.09377     0.19024     0.66818     0.09353     0.01700    -2.97547
  largest force 7.0 meV/Å
point 14
DAV:  14    -0.114555484337E+04   -0.54490E-07   -0.63619E-07  7560   0.104E-02
   1 F= -.11455548E+04 E0= -.11455548E+04  d E =0.000000E+00
  in kB       0.08958     0.18688     0.69959     0.09687     0.00131    -2.98337
  largest force 6.5 meV/Å
point 15
DAV:  24    -0.114555499046E+04    0.54274E-06   -0.12530E-06 10170   0.152E-02
   1 F= -.11455550E+04 E0= -.11455550E+04  d E =0.000000E+00
  in kB      -0.30271    -0.18833     0.28166     0.09122     0.00127    -2.97923
  largest force 6.9 meV/Å
point 16
DAV:  14    -0.114555474815E+04   -0.44012E-07   -0.53463E-07  8100   0.981E-03
   1 F= -.11455547E+04 E0= -.11455547E+04  d E =0.000000E+00
  in kB       0.07420     0.16834     0.71901     0.07074     0.00639    -3.00386
  largest force 10.6 meV/Å
point 17
DAV:  14    -0.114555485725E+04    0.55734E-08   -0.58681E-07  7560   0.910E-03
   1 F= -.11455549E+04 E0= -.11455549E+04  d E =0.000000E+00
  in kB       0.07801     0.17232     0.72609     0.10540     0.00414    -2.98653
  largest force 5.2 meV/Å
point 18
DAV:  14    -0.114555485713E+04   -0.16131E-07   -0.14498E-07  7560   0.498E-03
   1 F= -.11455549E+04 E0= -.11455549E+04  d E =0.000000E+00
  in kB       0.08121     0.17520     0.72949     0.10553     0.00423    -2.98685
  largest force 3.3 meV/Å
```

The last point's cell, positions and forces are:

```
  volume of cell :     1372.40
      direct lattice vectors                 reciprocal lattice vectors
     4.495113800 -0.001133900  0.070587600     0.222571197 -0.000119321 -0.006842473
     0.007435200 13.500775300  0.006421600     0.000249738  0.074076681 -0.014713699
     0.698033000  4.492042200 22.627207000    -0.000694402 -0.000020651  0.044220105

 POSITION                                       TOTAL-FORCE (eV/Angst)
 -----------------------------------------------------------------------------------
      4.13654     12.47087     10.35593        -0.000607      0.000323      0.000658
      4.13364      3.44422     10.36997        -0.000119      0.000456     -0.000542
      4.18596      7.97271     10.44036        -0.000425     -0.000063     -0.003182
      3.65590      3.48337      1.18058        -0.000333     -0.001138     -0.000785
      4.23481     16.92974     17.37338        -0.000338     -0.001130     -0.000743
      2.04031      5.70923     20.55636        -0.000056     -0.000841      0.000550
      3.66756      7.96124      1.16793        -0.000135      0.001920     -0.000492
      2.06654     10.19570     20.60785        -0.000527      0.000498     -0.001342
      3.66112     12.44420      1.15431         0.000055      0.001735      0.002757
      4.22841     12.49098     17.40724        -0.000066      0.000296     -0.002775
      2.06715     14.70794     20.59408        -0.000375      0.000090     -0.000441
      0.95662      1.21169      4.37414        -0.000196     -0.000242      0.000595
      1.97378      5.63990     17.33371        -0.000001      0.000031     -0.000692
      3.49304      3.45098      4.10198         0.000522     -0.000322      0.002189
      1.90846     10.23350     11.21245        -0.000171     -0.000278     -0.000942
      4.26491      7.95699     20.53521         0.000229     -0.000066     -0.000318
      4.35747     14.71013      7.56540         0.001458     -0.000397      0.001967
      1.99852     14.68632     14.07493        -0.001330     -0.000427      0.001478
      1.37627      5.72045      1.05989        -0.000009     -0.000199      0.001170
      3.97674     12.46168     14.08949        -0.000627     -0.000118     -0.000269
      1.79641     12.48529      7.64858        -0.001555      0.000742      0.000097
      1.99306     10.29401     17.31497        -0.000110      0.000069     -0.001262
      3.50567      7.95851      4.07325         0.000341      0.000107      0.001956
      1.89304     14.70927     11.20826        -0.000172      0.000282     -0.001341
      4.26617     12.45970     20.48428         0.000207     -0.000176      0.000217
      3.99388      5.75418      7.73895        -0.000966      0.000099      0.000521
      1.72294      5.70265     14.04815         0.001793      0.000682      0.001709
      1.37981     10.21303      1.04899         0.000084      0.000029      0.001095
      4.26374      3.48803     14.12045         0.001027      0.000297      0.000084
      1.79115      3.43676      7.66761         0.000128     -0.000039     -0.000337
      1.99497     14.71658     17.30611        -0.000040     -0.000240     -0.000977
      3.50026     12.47423      4.07248         0.000667      0.000134      0.002273
      1.90315      5.69614     11.20589        -0.000025      0.000316     -0.001586
      4.26871     16.96506     20.49543         0.000272      0.000111     -0.000031
      4.01225     10.17364      7.71686        -0.000081      0.000052      0.000481
      2.02740     10.25281     14.06989        -0.000759      0.000434      0.001566
      1.36005      1.21531      1.08583         0.000005      0.000025      0.001035
      4.23563      7.93937     14.07951         0.000583     -0.001092     -0.000177
      2.03236      7.96555      7.71425         0.001436     -0.000468      0.000349
      1.00036      5.69575      4.78656         0.000660      0.001022     -0.001819
      4.23021      7.96865     17.34774        -0.000706     -0.000866     -0.000359
      1.00476     10.22343      4.75648         0.000265     -0.001648     -0.002337
 -----------------------------------------------------------------------------------
    total drift:                               -0.001608      0.002035      0.000353
```

Strain 2 reversed is ε₅ = −3%.

```
point 1
DAV:  25    -0.114554211604E+04   -0.18176E-05   -0.11207E-06 10080   0.155E-02
   1 F= -.11455421E+04 E0= -.11455421E+04  d E =0.000000E+00
  in kB      -0.54249    -0.39591    -1.23578    -0.07010     0.00144     4.11926
  largest force 70.8 meV/Å
point 2
DAV:  14    -0.114554860924E+04    0.52117E-06   -0.21993E-06 10080   0.202E-02
   1 F= -.11455486E+04 E0= -.11455486E+04  d E =0.000000E+00
  in kB      -0.34429    -0.41461    -0.63744    -0.12784     0.00518     2.68796
  largest force 65.2 meV/Å
point 3
DAV:  13    -0.114555597130E+04    0.12849E-05   -0.13722E-06  8820   0.153E-02
   1 F= -.11455560E+04 E0= -.11455560E+04  d E =0.000000E+00
  in kB      -0.32253    -0.34166    -0.76035    -0.19855    -0.03055     3.04447
  largest force 18.6 meV/Å
point 4
DAV:   8    -0.114555564745E+04    0.10575E-05   -0.53624E-06 12300   0.184E-02
   1 F= -.11455556E+04 E0= -.11455556E+04  d E =0.000000E+00
  in kB      -0.30745    -0.31624    -0.71838     0.04216    -0.00432     3.09564
  largest force 24.5 meV/Å
point 5
DAV:  14    -0.114555645407E+04   -0.84139E-07   -0.63640E-07  8100   0.993E-03
   1 F= -.11455565E+04 E0= -.11455565E+04  d E =0.000000E+00
  in kB      -0.36219    -0.40125    -0.77565    -0.23874    -0.01674     3.05763
  largest force 14.1 meV/Å
point 6
DAV:  14    -0.114555660660E+04   -0.28514E-07   -0.59823E-07  7740   0.946E-03
   1 F= -.11455566E+04 E0= -.11455566E+04  d E =0.000000E+00
  in kB      -0.34369    -0.38244    -0.71209    -0.16835    -0.00340     3.04470
  largest force 7.3 meV/Å
point 7
DAV:  29    -0.114555667265E+04    0.75125E-06   -0.14773E-06  8820   0.138E-02
   1 F= -.11455567E+04 E0= -.11455567E+04  d E =0.000000E+00
  in kB      -0.33593    -0.37527    -0.71783    -0.16721    -0.00357     3.04434
  largest force 6.5 meV/Å
point 8
DAV:   8    -0.114555657548E+04    0.19259E-05   -0.26411E-06  9300   0.170E-02
   1 F= -.11455566E+04 E0= -.11455566E+04  d E =0.000000E+00
  in kB      -0.33371    -0.36868    -0.72593    -0.29680    -0.01415     3.01322
  largest force 11.3 meV/Å
point 9
DAV:   7    -0.114555666075E+04    0.99953E-06   -0.43838E-06 11235   0.216E-02
   1 F= -.11455567E+04 E0= -.11455567E+04  d E =0.000000E+00
  in kB      -0.34223    -0.37444    -0.71498    -0.20909    -0.00485     3.01636
  largest force 9.4 meV/Å
point 10
DAV:   7    -0.114555658856E+04   -0.90622E-07   -0.62822E-06 13230   0.210E-02
   1 F= -.11455566E+04 E0= -.11455566E+04  d E =0.000000E+00
  in kB      -0.36658    -0.40944    -0.64226    -0.16892     0.01127     3.02802
  largest force 6.8 meV/Å
point 11
DAV:  43    -0.114555659216E+04    0.16157E-05   -0.70741E-06  9240   0.172E-02
   1 F= -.11455566E+04 E0= -.11455566E+04  d E =0.000000E+00
  in kB      -0.29193    -0.33456    -0.55254    -0.16952     0.01118     3.02792
  largest force 7.2 meV/Å
point 12
DAV:  14    -0.114555624504E+04   -0.28827E-07   -0.65110E-07  8235   0.112E-02
   1 F= -.11455562E+04 E0= -.11455562E+04  d E =0.000000E+00
  in kB      -0.36093    -0.39079    -0.74347    -0.41428    -0.01227     2.99413
  largest force 18.4 meV/Å
point 13
DAV:  14    -0.114555666272E+04   -0.79250E-07   -0.69936E-07  8055   0.132E-02
   1 F= -.11455567E+04 E0= -.11455567E+04  d E =0.000000E+00
  in kB      -0.35816    -0.39778    -0.65653    -0.19917     0.00580     3.01520
  largest force 6.7 meV/Å
point 14
DAV:  14    -0.114555663002E+04   -0.55690E-07   -0.61683E-07  7560   0.949E-03
   1 F= -.11455566E+04 E0= -.11455566E+04  d E =0.000000E+00
  in kB      -0.39826    -0.43208    -0.71173    -0.27689    -0.01284     2.99323
  largest force 10.7 meV/Å
point 15
DAV:  14    -0.114555667176E+04    0.32007E-07   -0.31900E-07  7560   0.705E-03
   1 F= -.11455567E+04 E0= -.11455567E+04  d E =0.000000E+00
  in kB      -0.34408    -0.38393    -0.70654    -0.26244    -0.00547     3.01025
  largest force 4.2 meV/Å
point 16
DAV:  14    -0.114555667181E+04   -0.86802E-08   -0.73280E-08  7560   0.332E-03
   1 F= -.11455567E+04 E0= -.11455567E+04  d E =0.000000E+00
  in kB      -0.34421    -0.38441    -0.70626    -0.26247    -0.00558     3.01007
  largest force 3.8 meV/Å
```

The last point's cell, positions and forces are:

```
  volume of cell :     1372.40
      direct lattice vectors                 reciprocal lattice vectors
     4.495019000 -0.001133900 -0.064264400     0.222466054 -0.000119320 -0.000166914
     0.007245800 13.500775300  0.006201400    -0.000191660  0.074076681 -0.014712827
     0.019378200  4.492042200 22.616445800     0.000632188 -0.000020651  0.044219172

 POSITION                                       TOTAL-FORCE (eV/Angst)
 -----------------------------------------------------------------------------------
      3.81050     12.47988     10.21255        -0.001210     -0.000618     -0.000235
      3.80580      3.43997     10.22768         0.001002      0.000020      0.000418
      3.86162      7.97624     10.30613        -0.000191     -0.000584      0.000868
      3.54584      3.48915      1.08347         0.000642      0.001126     -0.001274
      3.72996     16.92004     17.24631        -0.000124     -0.000350      0.000937
      1.31992      5.70568     20.47950        -0.000576     -0.001396      0.001266
      3.56278      7.95732      1.07192         0.000719     -0.000783     -0.001321
      1.33630     10.20016     20.56630         0.000065     -0.000093      0.000373
      3.55268     12.42919      1.05818         0.001749      0.000731     -0.001895
      3.71581     12.49175     17.28748         0.000530      0.000780      0.001292
      1.33949     14.69973     20.55572        -0.000281      0.000637     -0.000081
      0.96422      1.20658      4.28839        -0.001807      0.000317     -0.001597
      1.45811      5.64362     17.29586         0.000079     -0.000272      0.000853
      3.45765      3.45203      3.99576         0.000770     -0.000981     -0.000062
      1.59379     10.23877     11.14752         0.000655     -0.000123      0.000481
      3.67247      7.95610     20.40843        -0.000264     -0.000308     -0.000070
      4.01087     14.71346      7.45447         0.001138      0.001737      0.000816
      1.64662     14.68895     14.01879        -0.000084     -0.000619      0.000444
      1.34636      5.72262      1.02509        -0.000023      0.000487     -0.000099
      3.61308     12.46984     14.00249        -0.000148     -0.000244      0.000189
      1.47497     12.50936      7.57997         0.002419     -0.001404     -0.000117
      1.47849     10.30170     17.25374         0.000156     -0.000159     -0.000257
      3.44568      7.95575      3.97698        -0.000539     -0.001220     -0.000104
      1.57713     14.71281     11.15522         0.000318     -0.000197      0.000481
      3.67258     12.45886     20.37852        -0.000315     -0.000081     -0.000073
      3.71213      5.74660      7.60560         0.001663     -0.000753     -0.000238
      1.35703      5.70525     13.98465         0.000091     -0.000106     -0.000693
      1.34769     10.20710      1.01830        -0.000006     -0.000091      0.000504
      3.87765      3.48602     13.98297         0.000165      0.000437      0.000017
      1.47449      3.41928      7.59783        -0.003163     -0.001639      0.001177
      1.48378     14.71321     17.25328         0.000195     -0.000227      0.000357
      3.46480     12.46655      3.96797         0.000177     -0.000802     -0.000490
      1.58433      5.69526     11.14706        -0.000296      0.000010      0.000738
      3.67960     16.96369     20.36796        -0.000288     -0.000138      0.000031
      3.73204     10.18610      7.58496        -0.001802     -0.000484      0.000156
      1.63911     10.25462     14.00861        -0.000378     -0.000185      0.000331
      1.32868      1.21406      1.08618        -0.000315      0.000134      0.000235
      3.90844      7.93850     13.94172         0.000456     -0.000191      0.000041
      1.74082      7.96671      7.62830        -0.001117      0.001643     -0.000293
      0.95082      5.69817      4.84088        -0.000559      0.003065     -0.000463
      3.71673      7.97857     17.22374        -0.000771      0.000153     -0.001909
      0.95363     10.21055      4.81671         0.001269      0.002774     -0.000732
 -----------------------------------------------------------------------------------
    total drift:                               -0.008806      0.004309     -0.006164
```

Strain 3 is ε₆ = 3%.

```
point 1
DAV:  61    -0.114537406751E+04    0.13637E-05   -0.65756E-07  7680   0.101E-02
   1 F= -.11453741E+04 E0= -.11453741E+04  d E =0.000000E+00
  in kB       0.62836     1.10382    -0.68971   -17.22046    -0.39407    -0.04052
  largest force 231.3 meV/Å
point 2
DAV:  13    -0.114539716777E+04    0.97975E-06   -0.91173E-07  9765   0.107E-02
   1 F= -.11453972E+04 E0= -.11453972E+04  d E =0.000000E+00
  in kB       2.74473     3.80753     0.04643   -11.82872    -0.32854     0.01833
  largest force 378.6 meV/Å
point 3
DAV:  12    -0.114538051194E+04    0.90175E-06   -0.14834E-05 15015   0.267E-02
   1 F= -.11453805E+04 E0= -.11453805E+04  d E =0.000000E+00
  in kB       2.08665     2.86774     0.62175   -11.04773    -0.30164    -0.24444
  largest force 310.4 meV/Å
point 4
DAV:  41    -0.114538051587E+04    0.70378E-06   -0.85938E-06 11250   0.208E-02
   1 F= -.11453805E+04 E0= -.11453805E+04  d E =0.000000E+00
  in kB       2.03235     2.80733     0.54713   -11.05307    -0.30270    -0.24354
  largest force 311.2 meV/Å
point 5
DAV:  37    -0.114538061663E+04    0.67408E-06   -0.39197E-06 10950   0.239E-02
   1 F= -.11453806E+04 E0= -.11453806E+04  d E =0.000000E+00
  in kB       1.81129     2.58374     0.35645   -11.05487    -0.30266    -0.23865
  largest force 311.9 meV/Å
point 6
DAV:  14    -0.114536687729E+04    0.86478E-06   -0.13822E-06 10080   0.145E-02
   1 F= -.11453669E+04 E0= -.11453669E+04  d E =0.000000E+00
  in kB       4.19440     5.75105     0.24792   -12.82457    -0.15369     0.05897
  largest force 413.8 meV/Å
point 7
DAV:  14    -0.114542450747E+04   -0.16716E-05   -0.14476E-06  9495   0.202E-02
   1 F= -.11454245E+04 E0= -.11454245E+04  d E =0.000000E+00
  in kB       1.18294     1.91909     0.11517   -12.97223    -0.34634    -0.23698
  largest force 95.8 meV/Å
point 8
DAV:  38    -0.114542450157E+04    0.11345E-06   -0.70216E-06 11805   0.246E-02
   1 F= -.11454245E+04 E0= -.11454245E+04  d E =0.000000E+00
  in kB       1.11295     1.84735     0.02566   -12.96882    -0.34580    -0.23742
  largest force 95.9 meV/Å
point 9
DAV:  35    -0.114542506359E+04   -0.16001E-05   -0.21981E-06  9225   0.168E-02
   1 F= -.11454251E+04 E0= -.11454251E+04  d E =0.000000E+00
  in kB       0.81690     1.56217    -0.29071   -12.99397    -0.34476    -0.23109
  largest force 97.6 meV/Å
point 10
DAV:  14    -0.114542212089E+04   -0.18717E-05   -0.15746E-06  9135   0.183E-02
   1 F= -.11454221E+04 E0= -.11454221E+04  d E =0.000000E+00
  in kB       2.52271     3.33373     0.82073   -12.01018    -0.28307     0.02138
  largest force 176.9 meV/Å
point 11
DAV:  14    -0.114543268485E+04    0.17172E-05   -0.15176E-06  8910   0.159E-02
   1 F= -.11454327E+04 E0= -.11454327E+04  d E =0.000000E+00
  in kB       1.54433     2.26393     0.17259   -12.94168    -0.33961    -0.16879
  largest force 36.6 meV/Å
point 12
DAV:  14    -0.114542896269E+04   -0.94555E-06   -0.10761E-06  8820   0.153E-02
   1 F= -.11454290E+04 E0= -.11454290E+04  d E =0.000000E+00
  in kB       2.42786     3.20375    -0.20226   -11.90883    -0.42369    -0.20746
  largest force 133.0 meV/Å
point 13
DAV:  14    -0.114543526608E+04   -0.24888E-06   -0.13196E-06  8820   0.177E-02
   1 F= -.11454353E+04 E0= -.11454353E+04  d E =0.000000E+00
  in kB       1.73915     2.46180    -0.01455   -12.68740    -0.36405    -0.17442
  largest force 11.8 meV/Å
point 14
DAV:  14    -0.114543591635E+04   -0.20089E-07   -0.10768E-06  8640   0.133E-02
   1 F= -.11454359E+04 E0= -.11454359E+04  d E =0.000000E+00
  in kB       1.95073     2.70490    -0.06054   -12.40734    -0.36927    -0.21612
  largest force 15.6 meV/Å
point 15
DAV:  14    -0.114543637840E+04   -0.57327E-07   -0.65011E-07  7605   0.106E-02
   1 F= -.11454364E+04 E0= -.11454364E+04  d E =0.000000E+00
  in kB       1.95215     2.69398    -0.05527   -12.41598    -0.39226    -0.22254
  largest force 5.6 meV/Å
point 16
DAV:  14    -0.114543649995E+04    0.82104E-06   -0.71892E-07  8190   0.121E-02
   1 F= -.11454365E+04 E0= -.11454365E+04  d E =0.000000E+00
  in kB       2.10513     2.82387    -0.07745   -12.32012    -0.42690    -0.26786
  largest force 8.6 meV/Å
point 17
DAV:  14    -0.114543665154E+04   -0.24303E-06   -0.74721E-07  7740   0.966E-03
   1 F= -.11454367E+04 E0= -.11454367E+04  d E =0.000000E+00
  in kB       1.99468     2.72848    -0.08079   -12.39820    -0.39252    -0.23930
  largest force 7.6 meV/Å
point 18
DAV:  14    -0.114543666498E+04   -0.31032E-07   -0.54499E-07  7605   0.102E-02
   1 F= -.11454367E+04 E0= -.11454367E+04  d E =0.000000E+00
  in kB       2.04711     2.78573    -0.11897   -12.31104    -0.42011    -0.25669
  largest force 6.7 meV/Å
point 19
DAV:  14    -0.114543669450E+04   -0.26026E-07   -0.45489E-07  7560   0.882E-03
   1 F= -.11454367E+04 E0= -.11454367E+04  d E =0.000000E+00
  in kB       2.04983     2.78900    -0.12201   -12.34246    -0.41184    -0.25553
  largest force 3.6 meV/Å
point 20
DAV:  14    -0.114543669420E+04   -0.36380E-08   -0.11396E-07  7560   0.393E-03
   1 F= -.11454367E+04 E0= -.11454367E+04  d E =0.000000E+00
  in kB       2.04893     2.78810    -0.12336   -12.34271    -0.41181    -0.25547
  largest force 3.3 meV/Å
```

The last point's cell, positions and forces are:

```
  volume of cell :     1372.40
      direct lattice vectors                 reciprocal lattice vectors
     4.495049400  0.066292100  0.003161600     0.222520415 -0.003457126 -0.003503905
     0.209852100 13.500885400  0.006311500    -0.001082361  0.074092917 -0.014709953
     0.426086200  4.497422800 22.621826400    -0.000030797 -0.000020189  0.044209689

 POSITION                                       TOTAL-FORCE (eV/Angst)
 -----------------------------------------------------------------------------------
      4.15366     12.54495     10.25449         0.000238      0.001538     -0.000535
      3.99717      3.49948     10.30868         0.000130      0.000784     -0.001423
      4.12708      8.03698     10.38283         0.000450      0.000828      0.000614
      3.61874      3.50420      1.13190         0.000689      0.000202     -0.000241
      4.23928     16.99473     17.33297        -0.000819     -0.000365      0.000150
      1.73847      5.70006     20.51250         0.000587      0.000200     -0.001288
      3.68992      7.97883      1.11111         0.001177      0.000730     -0.000581
      1.83304     10.18897     20.58655         0.001103     -0.000029     -0.001241
      3.75102     12.45408      1.09966         0.000606      0.000141     -0.000165
      4.15733     12.55510     17.32540        -0.000999     -0.000060      0.000425
      1.89696     14.68753     20.56674         0.000911      0.000125     -0.000465
      0.97897      1.14613      4.34073         0.000131     -0.000338      0.000541
      1.85268      5.71747     17.31565         0.000422      0.000365      0.000523
      3.53708      3.50604      4.04988        -0.000096      0.000369      0.000126
      1.89228     10.27550     11.17661         0.000165      0.000166      0.000755
      4.14147      8.07349     20.47519        -0.000122     -0.000015      0.000281
      4.38803     14.81686      7.50485        -0.000683      0.000288      0.000055
      1.96207     14.74029     14.05548         0.000714     -0.000139      0.000577
      1.47061      5.76792      1.04864        -0.000792     -0.000902      0.000382
      3.98406     12.48503     14.04043        -0.000041     -0.000460      0.000237
      1.85551     12.50341      7.60518         0.000388     -0.001621      0.000147
      1.94619     10.37689     17.28624         0.000480      0.000368      0.000020
      3.60431      8.00800      4.02122         0.000179      0.000781     -0.000091
      1.93923     14.73687     11.18915         0.000034      0.000292      0.000313
      4.20732     12.56812     20.42870        -0.000244     -0.000107      0.000445
      3.98740      5.78881      7.68156         0.000305     -0.001423      0.000199
      1.62574      5.69624     14.02758        -0.000662     -0.000164      0.000728
      1.54224     10.25494      1.03286        -0.000274     -0.000710      0.000261
      4.19331      3.57646     14.05660        -0.000421      0.000337      0.000348
      1.61878      3.42803      7.62717        -0.000221      0.001347      0.000238
      2.01266     14.80220     17.28329         0.000323      0.000302      0.000131
      3.68865     12.51810      4.01602         0.000552      0.000102     -0.000162
      1.81422      5.72409     11.18605         0.000246      0.000165      0.000306
      4.27655     17.07546     20.43838        -0.000188     -0.000097     -0.000170
      3.93520     10.21033      7.64644        -0.000200      0.001011      0.000478
      2.05125     10.30914     14.02911        -0.000653      0.000809     -0.000163
      1.39463      1.26238      1.09174        -0.000868     -0.001373      0.000308
      4.09645      8.03167     14.01374         0.000540     -0.000215      0.000091
      1.98745      8.01818      7.67567        -0.000156      0.000539      0.000574
      1.06700      5.63362      4.81307        -0.003203     -0.000816     -0.000191
      4.09478      8.03407     17.26259         0.000477      0.000012     -0.002618
      1.12830     10.14542      4.80682        -0.000208     -0.002968      0.000079
 -----------------------------------------------------------------------------------
    total drift:                               -0.002493     -0.002119     -0.009085
```

Strain 3 reversed is ε₆ = −3%.

```
point 1
DAV:  42    -0.114537489744E+04    0.10383E-06   -0.95167E-07  7695   0.127E-02
   1 F= -.11453749E+04 E0= -.11453749E+04  d E =0.000000E+00
  in kB       0.84150     1.27847    -0.47694    17.21267     0.40548    -0.05181
  largest force 225.6 meV/Å
point 2
DAV:  35    -0.114537482760E+04    0.14238E-05   -0.12796E-06  8685   0.123E-02
   1 F= -.11453748E+04 E0= -.11453748E+04  d E =0.000000E+00
  in kB       0.89042     1.32736    -0.42885    17.21195     0.40553    -0.05223
  largest force 225.8 meV/Å
point 3
DAV:  42    -0.114537490390E+04   -0.17072E-06   -0.10101E-06  7740   0.104E-02
   1 F= -.11453749E+04 E0= -.11453749E+04  d E =0.000000E+00
  in kB       0.84414     1.28130    -0.47311    17.21353     0.40545    -0.05165
  largest force 225.6 meV/Å
point 4
DAV:  13    -0.114538045537E+04   -0.95795E-07   -0.59334E-06 12285   0.174E-02
   1 F= -.11453805E+04 E0= -.11453805E+04  d E =0.000000E+00
  in kB       3.09553     4.24317    -0.13984    11.50492     0.31711     0.05500
  largest force 476.3 meV/Å
point 5
DAV:  27    -0.114538081116E+04    0.27079E-05   -0.11213E-04 16260   0.670E-02
   1 F= -.11453808E+04 E0= -.11453808E+04  d E =0.000000E+00
  in kB       3.19972     4.32349    -0.04490    11.51440     0.31675     0.06183
  largest force 474.1 meV/Å
point 6
DAV:  27    -0.114537982030E+04   -0.17275E-05   -0.16072E-06  7695   0.218E-02
   1 F= -.11453798E+04 E0= -.11453798E+04  d E =0.000000E+00
  in kB       3.49280     4.93854     0.20651    13.28287     0.31809    -0.15094
  largest force 370.0 meV/Å
point 7
DAV:  13    -0.114541815929E+04    0.73526E-06   -0.26736E-06 11190   0.150E-02
   1 F= -.11454182E+04 E0= -.11454182E+04  d E =0.000000E+00
  in kB       1.88478     2.76181    -0.18842    12.54603     0.33099    -0.02418
  largest force 186.2 meV/Å
point 8
DAV:  15    -0.114543356416E+04   -0.94756E-06   -0.12667E-06  8820   0.205E-02
   1 F= -.11454336E+04 E0= -.11454336E+04  d E =0.000000E+00
  in kB       1.67405     2.50515    -0.19743    12.40459     0.29869    -0.14704
  largest force 48.8 meV/Å
point 9
DAV:  16    -0.114542795609E+04   -0.83364E-06   -0.16267E-06  8865   0.181E-02
   1 F= -.11454280E+04 E0= -.11454280E+04  d E =0.000000E+00
  in kB       1.43619     2.33563    -0.00363    12.83603     0.28437    -0.16610
  largest force 102.8 meV/Å
point 10
DAV:  14    -0.114543649418E+04    0.67386E-06   -0.13011E-06  8865   0.157E-02
   1 F= -.11454365E+04 E0= -.11454365E+04  d E =0.000000E+00
  in kB       1.41854     2.22819    -0.18888    12.57809     0.29502    -0.15735
  largest force 18.6 meV/Å
point 11
DAV:  14    -0.114543724330E+04    0.36079E-06   -0.96041E-07  8640   0.116E-02
   1 F= -.11454372E+04 E0= -.11454372E+04  d E =0.000000E+00
  in kB       1.50760     2.31238    -0.00831    12.53997     0.36770    -0.20414
  largest force 14.1 meV/Å
point 12
DAV:  14    -0.114543741372E+04   -0.49986E-08   -0.63398E-07  8235   0.115E-02
   1 F= -.11454374E+04 E0= -.11454374E+04  d E =0.000000E+00
  in kB       1.40545     2.22590    -0.07541    12.65210     0.31252    -0.20261
  largest force 9.0 meV/Å
point 13
DAV:  14    -0.114543769252E+04   -0.68161E-07   -0.78467E-07  7650   0.110E-02
   1 F= -.11454377E+04 E0= -.11454377E+04  d E =0.000000E+00
  in kB       1.50285     2.32038    -0.09659    12.53277     0.34860    -0.22870
  largest force 8.3 meV/Å
point 14
DAV:  14    -0.114543775253E+04   -0.25601E-06   -0.72760E-07  7560   0.966E-03
   1 F= -.11454378E+04 E0= -.11454378E+04  d E =0.000000E+00
  in kB       1.50396     2.31942    -0.05029    12.54230     0.36402    -0.21222
  largest force 8.9 meV/Å
point 15
DAV:  29    -0.114543783272E+04   -0.98982E-07   -0.11263E-05  8970   0.490E-02
   1 F= -.11454378E+04 E0= -.11454378E+04  d E =0.000000E+00
  in kB       1.68404     2.49903     0.06831    12.53666     0.34916    -0.22657
  largest force 12.9 meV/Å
point 16
DAV:  40    -0.114543803649E+04   -0.19148E-05   -0.80090E-06 11220   0.314E-02
   1 F= -.11454380E+04 E0= -.11454380E+04  d E =0.000000E+00
  in kB       1.57855     2.41506     0.02891    12.52822     0.35013    -0.22371
  largest force 20.4 meV/Å
point 17
DAV:  14    -0.114543721229E+04   -0.29097E-07   -0.71861E-07  8325   0.120E-02
   1 F= -.11454372E+04 E0= -.11454372E+04  d E =0.000000E+00
  in kB       1.48656     2.28611    -0.09858    12.59309     0.40523    -0.29842
  largest force 24.1 meV/Å
point 18
DAV:  14    -0.114543766993E+04   -0.13315E-08   -0.62373E-07  7875   0.930E-03
   1 F= -.11454377E+04 E0= -.11454377E+04  d E =0.000000E+00
  in kB       1.53236     2.32326    -0.09579    12.54140     0.36092    -0.23442
  largest force 12.4 meV/Å
point 19
DAV:  14    -0.114543771294E+04    0.20082E-07   -0.54504E-07  7560   0.910E-03
   1 F= -.11454377E+04 E0= -.11454377E+04  d E =0.000000E+00
  in kB       1.49947     2.30672    -0.11106    12.55619     0.35492    -0.23342
  largest force 7.0 meV/Å
point 20
DAV:  14    -0.114543773779E+04    0.85056E-08   -0.28834E-07  7560   0.693E-03
   1 F= -.11454377E+04 E0= -.11454377E+04  d E =0.000000E+00
  in kB       1.50644     2.31410    -0.09688    12.54782     0.35362    -0.22976
  largest force 6.0 meV/Å
point 21
DAV:  14    -0.114543774690E+04   -0.13097E-09   -0.23396E-07  7560   0.557E-03
   1 F= -.11454377E+04 E0= -.11454377E+04  d E =0.000000E+00
  in kB       1.50555     2.31441    -0.09650    12.55206     0.35466    -0.22803
  largest force 5.1 meV/Å
point 22
DAV:  14    -0.114543774365E+04   -0.27838E-07   -0.28128E-07  7560   0.684E-03
   1 F= -.11454377E+04 E0= -.11454377E+04  d E =0.000000E+00
  in kB       1.50438     2.31393    -0.09437    12.54871     0.35596    -0.22781
  largest force 4.3 meV/Å
point 23
DAV:  14    -0.114543774776E+04   -0.21239E-07   -0.23827E-07  7515   0.563E-03
   1 F= -.11454377E+04 E0= -.11454377E+04  d E =0.000000E+00
  in kB       1.49987     2.31239    -0.09296    12.55040     0.35708    -0.22801
  largest force 4.3 meV/Å
point 24
DAV:  14    -0.114543769336E+04   -0.75524E-08   -0.41378E-07  7560   0.914E-03
   1 F= -.11454377E+04 E0= -.11454377E+04  d E =0.000000E+00
  in kB       1.50557     2.32308    -0.09355    12.53311     0.34791    -0.22803
  largest force 6.9 meV/Å
point 25
DAV:  14    -0.114543769284E+04    0.29962E-07   -0.91291E-08  7515   0.451E-03
   1 F= -.11454377E+04 E0= -.11454377E+04  d E =0.000000E+00
  in kB       1.50644     2.32408    -0.09324    12.53271     0.34829    -0.22844
  largest force 5.5 meV/Å
```

The last point's cell, positions and forces are:

```
  volume of cell :     1372.40
      direct lattice vectors                 reciprocal lattice vectors
     4.495083400 -0.068559900  0.003161600     0.222516835  0.003218432 -0.003503905
    -0.195171100 13.500665200  0.006311500     0.001140439  0.074093788 -0.014709952
     0.291325000  4.486661600 22.621826400    -0.000031417 -0.000021122  0.044209689

 POSITION                                       TOTAL-FORCE (eV/Angst)
 -----------------------------------------------------------------------------------
      3.77954     12.40662     10.30587         0.001387     -0.001791      0.002527
      3.92708      3.38556     10.28233        -0.000201     -0.000232      0.000863
      3.89991      7.90884     10.35922         0.001599     -0.004367      0.001482
      3.56434      3.41854      1.12778        -0.002181      0.003559     -0.000240
      3.71215     16.85803     17.27119        -0.000346      0.001011      0.000350
      1.55681      5.72211     20.53886        -0.001279      0.001363      0.000853
      3.51842      7.88876      1.10839        -0.001188      0.001621     -0.000358
      1.51003     10.22219     20.57714         0.000822     -0.000376      0.000292
      3.44770     12.37121      1.09840        -0.001936      0.003653     -0.001548
      3.77759     12.41623     17.33667        -0.000486      0.001417      0.000777
      1.44924     14.72899     20.56977         0.000833     -0.000028     -0.000383
      0.91797      1.27597      4.38457         0.001474      0.001424     -0.000837
      1.64161      5.57604     17.31252         0.000253     -0.000742      0.000518
      3.43460      3.40813      4.04677        -0.001791     -0.000267      0.000253
      1.59340     10.19751     11.18628         0.000267      0.000175     -0.000222
      3.86653      7.86017     20.47659         0.000095     -0.000390     -0.000189
      3.96767     14.60159      7.50997        -0.000377      0.002235      0.000245
      1.67623     14.63161     14.04412        -0.001753      0.000010     -0.000339
      1.29005      5.69435      1.03444         0.000682      0.000175      0.000349
      3.60818     12.44623     14.04470         0.001162      0.000567     -0.000112
      1.40364     12.48691      7.61560        -0.000456      0.001059     -0.000470
      1.59123     10.22284     17.28075        -0.000006     -0.001856      0.000031
      3.36486      7.90511      4.01465        -0.001282      0.003380     -0.003309
      1.51890     14.68409     11.18052        -0.000028     -0.000836      0.000235
      3.79936     12.36808     20.42795         0.000264     -0.001338      0.000072
      3.68728      5.71729      7.66489        -0.000351     -0.000243     -0.000074
      1.46502      5.71176     14.02607         0.000222      0.000744     -0.001590
      1.22311     10.18412      1.03448         0.000683     -0.000654      0.000541
      3.93134      3.39825     14.05606         0.000702     -0.000618      0.000552
      1.62755      3.42486      7.63538        -0.000292     -0.002395     -0.000869
      1.53749     14.64089     17.27882         0.000966     -0.001527     -0.001081
      3.29779     12.42016      4.01461         0.000137     -0.001244     -0.001637
      1.65788      5.66663     11.18353        -0.000185     -0.000807      0.001288
      3.73817     16.86703     20.43125        -0.000001      0.000124      0.000226
      3.77231     10.14098      7.65191        -0.001168     -0.002030      0.002177
      1.59447     10.19879     14.04921        -0.000130     -0.001112     -0.000709
      1.33930      1.18855      1.09047         0.001081     -0.000009      0.000128
      4.04131      7.84340     14.01511        -0.001309      0.000920      0.001649
      1.75152      7.91345      7.65871         0.001701      0.003863      0.003544
      0.88168      5.77405      4.83409         0.000254     -0.003748     -0.002494
      3.84171      7.90087     17.30414         0.001562      0.002309     -0.000113
      0.82206     10.28669      4.77566         0.000601     -0.002995     -0.002377
 -----------------------------------------------------------------------------------
    total drift:                                0.001993     -0.001343      0.000879
```

Strain 4 is ε₁ = 2%.

```
point 1
DAV:  42    -0.114546217397E+04    0.11794E-05   -0.39842E-06  9360   0.254E-02
   1 F= -.11454622E+04 E0= -.11454622E+04  d E =0.000000E+00
  in kB     -15.48150   -10.32026    -2.04271     0.09318     0.00838    -0.11600
  largest force 123.2 meV/Å
point 2
DAV:  38    -0.114546216187E+04   -0.43041E-06   -0.23931E-06  8805   0.188E-02
   1 F= -.11454622E+04 E0= -.11454622E+04  d E =0.000000E+00
  in kB     -15.42950   -10.27005    -1.99070     0.09518     0.00818    -0.11663
  largest force 123.0 meV/Å
point 3
DAV:  16    -0.114548283451E+04    0.52033E-06   -0.14402E-06  8820   0.164E-02
   1 F= -.11454828E+04 E0= -.11454828E+04  d E =0.000000E+00
  in kB     -10.40585    -6.54627    -2.41941     0.20455    -0.02621     0.00522
  largest force 69.4 meV/Å
point 4
DAV:  33    -0.114548285674E+04    0.15899E-05   -0.20541E-06  8865   0.156E-02
   1 F= -.11454829E+04 E0= -.11454829E+04  d E =0.000000E+00
  in kB     -10.43495    -6.57712    -2.45676     0.20363    -0.02575     0.00739
  largest force 68.4 meV/Å
point 5
DAV:  10    -0.114549461117E+04   -0.18517E-05   -0.45508E-06 11370   0.208E-02
   1 F= -.11454946E+04 E0= -.11454946E+04  d E =0.000000E+00
  in kB     -11.78279    -8.15655    -3.53414     0.10734     0.01522    -0.36337
  largest force 31.5 meV/Å
point 6
DAV:  10    -0.114548943832E+04   -0.11733E-05   -0.31834E-06 11985   0.205E-02
   1 F= -.11454894E+04 E0= -.11454894E+04  d E =0.000000E+00
  in kB     -10.79028    -7.64399    -3.05570     0.19480     0.08177    -0.41657
  largest force 47.9 meV/Å
point 7
DAV:  26    -0.114549458699E+04    0.10106E-05   -0.14007E-05 13575   0.271E-02
   1 F= -.11454946E+04 E0= -.11454946E+04  d E =0.000000E+00
  in kB     -10.78821    -7.15481    -2.54594     0.11034     0.01681    -0.35920
  largest force 31.2 meV/Å
point 8
DAV:  14    -0.114549603751E+04   -0.62173E-07   -0.10983E-06  8820   0.129E-02
   1 F= -.11454960E+04 E0= -.11454960E+04  d E =0.000000E+00
  in kB     -10.48154    -6.93092    -2.51066     0.21342     0.04663    -0.01390
  largest force 23.0 meV/Å
point 9
DAV:  14    -0.114549695227E+04    0.54133E-08   -0.73599E-07  8460   0.111E-02
   1 F= -.11454970E+04 E0= -.11454970E+04  d E =0.000000E+00
  in kB     -10.64566    -7.09250    -2.62039    -0.05294     0.03799    -0.09908
  largest force 16.5 meV/Å
point 10
DAV:  14    -0.114549693373E+04   -0.68358E-07   -0.59417E-07  8460   0.954E-03
   1 F= -.11454969E+04 E0= -.11454969E+04  d E =0.000000E+00
  in kB     -10.71077    -7.15469    -2.63191     0.24471     0.03990    -0.20731
  largest force 13.1 meV/Å
point 11
DAV:  14    -0.114549730551E+04   -0.77700E-07   -0.58189E-07  7605   0.915E-03
   1 F= -.11454973E+04 E0= -.11454973E+04  d E =0.000000E+00
  in kB     -10.66183    -7.12185    -2.57547     0.11487     0.03538    -0.15139
  largest force 9.9 meV/Å
point 12
DAV:  14    -0.114549731128E+04    0.17395E-06   -0.62745E-07  7560   0.107E-02
   1 F= -.11454973E+04 E0= -.11454973E+04  d E =0.000000E+00
  in kB     -10.64340    -7.11391    -2.55594     0.10119     0.03979    -0.13884
  largest force 10.1 meV/Å
point 13
DAV:  14    -0.114549734631E+04   -0.39588E-07   -0.45182E-07  7560   0.711E-03
   1 F= -.11454973E+04 E0= -.11454973E+04  d E =0.000000E+00
  in kB     -10.65083    -7.12252    -2.57530     0.12447     0.03637    -0.14210
  largest force 5.3 meV/Å
point 14
DAV:  14    -0.114549718571E+04    0.14720E-06   -0.67074E-07  7695   0.110E-02
   1 F= -.11454972E+04 E0= -.11454972E+04  d E =0.000000E+00
  in kB     -10.61079    -7.09999    -2.61548     0.18590     0.04656    -0.18803
  largest force 12.8 meV/Å
point 15
DAV:  14    -0.114549736713E+04    0.45172E-06   -0.52219E-07  7560   0.986E-03
   1 F= -.11454974E+04 E0= -.11454974E+04  d E =0.000000E+00
  in kB     -10.61528    -7.10087    -2.58633     0.12869     0.04046    -0.15250
  largest force 7.7 meV/Å
point 16
DAV:  14    -0.114549734311E+04   -0.22716E-07   -0.66197E-07  7560   0.980E-03
   1 F= -.11454973E+04 E0= -.11454973E+04  d E =0.000000E+00
  in kB     -10.58516    -7.08342    -2.60261     0.12610     0.04409    -0.16693
  largest force 6.9 meV/Å
point 17
DAV:  14    -0.114549736720E+04   -0.27547E-07   -0.38881E-07  7560   0.700E-03
   1 F= -.11454974E+04 E0= -.11454974E+04  d E =0.000000E+00
  in kB     -10.58661    -7.08072    -2.57916     0.12424     0.04127    -0.15396
  largest force 5.7 meV/Å
point 18
DAV:  14    -0.114549736727E+04   -0.57262E-08   -0.98302E-08  7515   0.454E-03
   1 F= -.11454974E+04 E0= -.11454974E+04  d E =0.000000E+00
  in kB     -10.59038    -7.08459    -2.58223     0.12427     0.04132    -0.15424
  largest force 2.6 meV/Å
```

The last point's cell, positions and forces are:

```
  volume of cell :     1400.16
      direct lattice vectors                 reciprocal lattice vectors
     4.584967700 -0.001133900  0.003161600     0.218106431 -0.000119320 -0.003503905
     0.007487300 13.500775300  0.006311500     0.000028463  0.074076681 -0.014709953
     0.365879700  4.492042200 22.621826400    -0.000030490 -0.000020651  0.044209689

 POSITION                                       TOTAL-FORCE (eV/Angst)
 -----------------------------------------------------------------------------------
      4.05975     12.47152     10.28711         0.002369     -0.001063     -0.000095
      4.05682      3.44414     10.30838         0.001874      0.000089      0.001002
      4.11713      7.97503     10.38501         0.002077     -0.000686      0.000321
      3.56364      3.48906      1.14194         0.000469     -0.000330     -0.000094
      4.06817     16.92203     17.31979        -0.000546     -0.000016     -0.000418
      1.64528      5.70940     20.50860        -0.000251      0.001323      0.000772
      3.58194      7.96150      1.12886         0.000290      0.000031      0.000031
      1.67798     10.19982     20.58429        -0.000186     -0.000621     -0.000499
      3.56852     12.43878      1.11428         0.000416     -0.000810     -0.000093
      4.05680     12.48802     17.35797        -0.000515     -0.000047      0.000086
      1.67883     14.70526     20.56937         0.000133     -0.000555      0.000762
      0.91306      1.21127      4.31431        -0.000290     -0.000258     -0.002271
      1.84731      5.64061     17.32871        -0.000219     -0.000010     -0.000209
      3.51990      3.44822      4.06821         0.000225     -0.000101     -0.000472
      1.79842     10.23407     11.16131        -0.000456      0.000125      0.000029
      4.12669      7.96022     20.47953        -0.000019     -0.000069     -0.000233
      4.33158     14.71072      7.49505         0.000242     -0.000367     -0.000126
      1.89003     14.67890     14.02397        -0.000013     -0.000422     -0.000291
      1.39066      5.72452      1.05820         0.000104     -0.000091     -0.000209
      3.85153     12.46407     14.01921        -0.000108      0.000235      0.000272
      1.66104     12.49167      7.62308        -0.000627      0.000588     -0.000132
      1.87231     10.29113     17.28609        -0.000403      0.000013      0.000017
      3.51702      7.95826      4.03907        -0.000022     -0.000346     -0.000030
      1.78160     14.71029     11.15798        -0.000271      0.000204     -0.000242
      4.12467     12.45874     20.43453        -0.000043      0.000085     -0.000242
      3.92115      5.76504      7.67488        -0.000473      0.000276     -0.000241
      1.55179      5.70180     14.00492        -0.000181      0.000078     -0.000094
      1.39229     10.21513      1.04662         0.000040     -0.000217     -0.000101
      4.18689      3.49114     14.03846        -0.000518      0.000201      0.000022
      1.65791      3.43185      7.64792         0.000265     -0.000214     -0.000163
      1.87517     14.71497     17.27793        -0.000309     -0.000083      0.000050
      3.52823     12.47642      4.03581         0.000223      0.000258     -0.000186
      1.78851      5.69633     11.16679        -0.000263     -0.000102      0.000190
      4.12787     16.96150     20.43713        -0.000063     -0.000157     -0.000180
      3.94219     10.16420      7.64945         0.000124     -0.000078     -0.000456
      1.90847     10.26061     14.02079         0.000084      0.000172     -0.000058
      1.37822      1.21806      1.09806         0.000056      0.000029     -0.000545
      4.18091      7.93291     14.00550        -0.000417     -0.000307      0.000216
      1.96019      7.96542      7.67853        -0.000314     -0.000280     -0.000305
      0.92485      5.69619      4.79872        -0.001009      0.002235      0.000327
      4.07154      7.97161     17.29326        -0.000605     -0.000495      0.002461
      0.93024     10.21937      4.76980        -0.000874      0.001783      0.001426
 -----------------------------------------------------------------------------------
    total drift:                                0.007968      0.003617      0.002075
```

Strain 4 reversed is ε₁ = −2%.

```
point 1
DAV:  23    -0.114545317317E+04    0.15993E-05   -0.13480E-06  9990   0.156E-02
   1 F= -.11454532E+04 E0= -.11454532E+04  d E =0.000000E+00
  in kB      16.54753    11.57518     1.35166    -0.01744     0.03065    -0.00717
  largest force 124.0 meV/Å
point 2
DAV:  10    -0.114547200420E+04    0.25774E-06   -0.19350E-05 15930   0.371E-02
   1 F= -.11454720E+04 E0= -.11454720E+04  d E =0.000000E+00
  in kB      13.21723     8.30271     2.72807    -0.11892     0.02852    -0.38934
  largest force 57.6 meV/Å
point 3
DAV:   9    -0.114547443367E+04   -0.42737E-06   -0.10055E-05 11745   0.227E-02
   1 F= -.11454744E+04 E0= -.11454744E+04  d E =0.000000E+00
  in kB      13.62330     8.70093     2.21123     0.09802     0.02993    -0.28130
  largest force 47.7 meV/Å
point 4
DAV:   8    -0.114547592789E+04    0.12244E-06   -0.11721E-05 14745   0.248E-02
   1 F= -.11454759E+04 E0= -.11454759E+04  d E =0.000000E+00
  in kB      13.93478     8.93696     2.06215    -0.22123     0.00634    -0.22350
  largest force 21.7 meV/Å
point 5
DAV:  14    -0.114547628732E+04   -0.34830E-07   -0.83187E-07  8775   0.126E-02
   1 F= -.11454763E+04 E0= -.11454763E+04  d E =0.000000E+00
  in kB      13.80172     8.83341     2.28720     0.05740     0.02054    -0.31759
  largest force 14.0 meV/Å
point 6
DAV:  40    -0.114547634048E+04    0.85564E-06   -0.16305E-06  8010   0.156E-02
   1 F= -.11454763E+04 E0= -.11454763E+04  d E =0.000000E+00
  in kB      13.74928     8.77961     2.22989     0.05723     0.02087    -0.31803
  largest force 13.4 meV/Å
point 7
DAV:   8    -0.114547607330E+04    0.78451E-06   -0.11244E-05 14505   0.229E-02
   1 F= -.11454761E+04 E0= -.11454761E+04  d E =0.000000E+00
  in kB      13.78012     8.80780     2.27915    -0.10098     0.00132    -0.23452
  largest force 31.3 meV/Å
point 8
DAV:   8    -0.114547672536E+04    0.79116E-06   -0.40357E-06 11445   0.175E-02
   1 F= -.11454767E+04 E0= -.11454767E+04  d E =0.000000E+00
  in kB      13.81459     8.84628     2.26837    -0.00499     0.02195    -0.27897
  largest force 11.0 meV/Å
point 9
DAV:   7    -0.114547666583E+04    0.15463E-05   -0.64711E-06 12030   0.213E-02
   1 F= -.11454767E+04 E0= -.11454767E+04  d E =0.000000E+00
  in kB      13.70939     8.73104     2.23980    -0.05910     0.01328    -0.28674
  largest force 17.8 meV/Å
point 10
DAV:  14    -0.114547672348E+04    0.51208E-07   -0.30944E-07  7560   0.840E-03
   1 F= -.11454767E+04 E0= -.11454767E+04  d E =0.000000E+00
  in kB      13.85308     8.87216     2.20117    -0.04337     0.02331    -0.27420
  largest force 7.6 meV/Å
point 11
DAV:  14    -0.114547674601E+04    0.61475E-07   -0.36334E-07  7605   0.918E-03
   1 F= -.11454767E+04 E0= -.11454767E+04  d E =0.000000E+00
  in kB      13.80937     8.83269     2.25123    -0.03644     0.02510    -0.29027
  largest force 8.7 meV/Å
point 12
DAV:  14    -0.114547677986E+04   -0.98007E-07   -0.80889E-07  7560   0.125E-02
   1 F= -.11454768E+04 E0= -.11454768E+04  d E =0.000000E+00
  in kB      13.80091     8.83500     2.25332    -0.01821     0.02322    -0.28441
  largest force 7.8 meV/Å
point 13
DAV:  14    -0.114547676231E+04    0.21466E-06   -0.49695E-07  7560   0.893E-03
   1 F= -.11454768E+04 E0= -.11454768E+04  d E =0.000000E+00
  in kB      13.81754     8.84036     2.22140    -0.05966     0.01547    -0.27026
  largest force 8.1 meV/Å
point 14
DAV:  45    -0.114547677213E+04    0.27907E-06   -0.11675E-06  7920   0.156E-02
   1 F= -.11454768E+04 E0= -.11454768E+04  d E =0.000000E+00
  in kB      13.81209     8.83540     2.20524    -0.05978     0.01541    -0.27094
  largest force 6.0 meV/Å
point 15
DAV:  14    -0.114547671555E+04    0.40217E-06   -0.58265E-07  7560   0.104E-02
   1 F= -.11454767E+04 E0= -.11454767E+04  d E =0.000000E+00
  in kB      13.79867     8.82406     2.22817    -0.01288     0.02196    -0.30260
  largest force 11.4 meV/Å
point 16
DAV:  14    -0.114547678674E+04   -0.95679E-07   -0.36575E-07  7560   0.759E-03
   1 F= -.11454768E+04 E0= -.11454768E+04  d E =0.000000E+00
  in kB      13.79089     8.81380     2.22842    -0.04172     0.01863    -0.28165
  largest force 9.3 meV/Å
point 17
DAV:  14    -0.114547666902E+04   -0.10761E-07   -0.36846E-07  7560   0.922E-03
   1 F= -.11454767E+04 E0= -.11454767E+04  d E =0.000000E+00
  in kB      13.82042     8.85087     2.24129    -0.02601     0.02494    -0.26823
  largest force 10.7 meV/Å
point 18
DAV:  14    -0.114547679208E+04   -0.82051E-07   -0.55891E-07  7560   0.926E-03
   1 F= -.11454768E+04 E0= -.11454768E+04  d E =0.000000E+00
  in kB      13.81357     8.83686     2.24339    -0.03810     0.02430    -0.28050
  largest force 4.4 meV/Å
point 19
DAV:  14    -0.114547679189E+04   -0.11241E-07   -0.14752E-07  7560   0.564E-03
   1 F= -.11454768E+04 E0= -.11454768E+04  d E =0.000000E+00
  in kB      13.81220     8.83565     2.24159    -0.03817     0.02415    -0.28039
  largest force 4.3 meV/Å
```

The last point's cell, positions and forces are:

```
  volume of cell :     1345.25
      direct lattice vectors                 reciprocal lattice vectors
     4.405165100 -0.001133900  0.003161600     0.227008732 -0.000119320 -0.003503905
     0.007193700 13.500775300  0.006311500     0.000029625  0.074076681 -0.014709953
     0.351531500  4.492042200 22.621826400    -0.000031735 -0.000020651  0.044209689

 POSITION                                       TOTAL-FORCE (eV/Angst)
 -----------------------------------------------------------------------------------
      3.87695     12.47644     10.27430        -0.000591      0.000310     -0.002960
      3.87382      3.44259     10.28508         0.000791     -0.000784      0.000734
      3.91850      7.96997     10.35807         0.000187      0.001712      0.000260
      3.55372      3.48615      1.11818         0.000122      0.000566     -0.000780
      3.89587     16.92779     17.30241        -0.000247     -0.000555     -0.000620
      1.66620      5.70970     20.54494         0.000238     -0.000607     -0.000714
      3.56466      7.96302      1.10034         0.000176     -0.000365      0.001388
      1.68350     10.20286     20.58595        -0.000060      0.000421     -0.000115
      3.55901     12.44496      1.09204         0.000252     -0.000760     -0.000175
      3.88848     12.48804     17.32682        -0.000232      0.000114     -0.000135
      1.68534     14.70616     20.57572         0.000193     -0.000911     -0.000195
      0.97059      1.21179      4.39814         0.000237     -0.000116      0.000800
      1.67632      5.63644     17.30969         0.000124      0.000112      0.000880
      3.42337      3.46067      4.03105        -0.000008     -0.000159      0.000627
      1.69494     10.23522     11.19367        -0.000012     -0.000206      0.000321
      3.89020      7.95420     20.47208         0.000143      0.000037     -0.000011
      4.03779     14.71187      7.50771        -0.000749      0.000273     -0.000307
      1.75529     14.69272     14.06469        -0.002091     -0.002119      0.000558
      1.35312      5.72378      1.03089        -0.000161      0.000062     -0.000117
      3.74305     12.46230     14.05791         0.000591     -0.000915     -0.000032
      1.59817     12.49305      7.59760         0.000666     -0.001378     -0.000013
      1.69170     10.29165     17.28011         0.000149      0.000028      0.000161
      3.42829      7.95886      4.00639         0.000221      0.000345      0.000092
      1.68172     14.71111     11.19811         0.000166      0.000041      0.000891
      3.89251     12.45799     20.42511         0.000057     -0.000137      0.000355
      3.76590      5.73839      7.67101        -0.000173     -0.000966     -0.000127
      1.53019      5.70277     14.04007         0.001872     -0.001155      0.000030
      1.35531     10.21304      1.02487        -0.000174     -0.000130      0.000172
      3.96376      3.47913     14.06586        -0.000106      0.002569     -0.000075
      1.59560      3.43222      7.61354         0.000072      0.000793      0.000535
      1.69474     14.71082     17.27746         0.000049     -0.000242     -0.000728
      3.42966     12.46665      4.00361         0.000182     -0.000023     -0.000186
      1.69106      5.69338     11.19536         0.000322      0.000440     -0.001607
      3.89577     16.96216     20.43221         0.000062     -0.000088      0.000336
      3.78256     10.19072      7.65080         0.001131      0.001041      0.000522
      1.76992     10.24421     14.05184        -0.001062      0.004119      0.000235
      1.33903      1.21648      1.08307        -0.000141     -0.000126      0.000218
      3.95537      7.94587     14.02221         0.000750     -0.002717     -0.000728
      1.79419      7.96576      7.65855        -0.000683      0.000368      0.000471
      1.01009      5.70504      4.82941        -0.001568      0.000869     -0.001271
      3.88838      7.96739     17.28243        -0.000640      0.000159     -0.000097
      1.01239     10.21644      4.80015        -0.000054      0.000081      0.001408
 -----------------------------------------------------------------------------------
    total drift:                               -0.000859     -0.001680     -0.001127
```

Strain 5 is ε₂ = 2%.

```
point 1
DAV:  39    -0.114545864695E+04   -0.57276E-06   -0.16722E-06  7965   0.186E-02
   1 F= -.11454586E+04 E0= -.11454586E+04  d E =0.000000E+00
  in kB     -10.34652   -15.99223    -2.76005     0.05166     0.00677    -0.11772
  largest force 135.4 meV/Å
point 2
DAV:  16    -0.114546702842E+04   -0.10265E-05   -0.32221E-06 10065   0.166E-02
   1 F= -.11454670E+04 E0= -.11454670E+04  d E =0.000000E+00
  in kB      -6.38591   -10.98652    -4.11797     0.13341    -0.07473     0.29268
  largest force 147.2 meV/Å
point 3
DAV:  21    -0.114546757531E+04    0.65898E-06   -0.12018E-06 10080   0.146E-02
   1 F= -.11454676E+04 E0= -.11454676E+04  d E =0.000000E+00
  in kB      -7.40973   -11.78389    -5.49304     0.10348    -0.07381     0.29576
  largest force 137.5 meV/Å
point 4
DAV:  21    -0.114546757553E+04    0.20648E-05   -0.12073E-06 10080   0.146E-02
   1 F= -.11454676E+04 E0= -.11454676E+04  d E =0.000000E+00
  in kB      -7.41224   -11.78673    -5.49568     0.10354    -0.07381     0.29579
  largest force 137.5 meV/Å
point 5
DAV:  13    -0.114548119666E+04    0.18585E-05   -0.13302E-05 16500   0.191E-02
   1 F= -.11454812E+04 E0= -.11454812E+04  d E =0.000000E+00
  in kB      -7.19880   -11.41587    -3.47330    -0.28745    -0.34157     0.08145
  largest force 120.4 meV/Å
point 6
DAV:  13    -0.114548958713E+04    0.10557E-05   -0.22579E-06  9045   0.177E-02
   1 F= -.11454896E+04 E0= -.11454896E+04  d E =0.000000E+00
  in kB      -7.16873   -10.83053    -3.59087    -0.06623    -0.45403     0.25172
  largest force 30.9 meV/Å
point 7
DAV:  14    -0.114548795503E+04    0.17809E-05   -0.14888E-06  8880   0.187E-02
   1 F= -.11454880E+04 E0= -.11454880E+04  d E =0.000000E+00
  in kB      -7.34088   -11.49156    -3.96669    -0.03143    -0.26622     0.12990
  largest force 35.5 meV/Å
point 8
DAV:  14    -0.114549090886E+04    0.81267E-06   -0.59266E-07  8685   0.109E-02
   1 F= -.11454909E+04 E0= -.11454909E+04  d E =0.000000E+00
  in kB      -7.25613   -11.03619    -3.78500    -0.01786    -0.41705     0.20331
  largest force 8.0 meV/Å
point 9
DAV:  59    -0.114549087124E+04   -0.50526E-06   -0.11948E-05 13890   0.315E-02
   1 F= -.11454909E+04 E0= -.11454909E+04  d E =0.000000E+00
  in kB      -7.02721   -10.82715    -3.59228    -0.04130    -0.41783     0.20697
  largest force 9.9 meV/Å
point 10
DAV:  14    -0.114549116547E+04    0.25656E-06   -0.89846E-07  7695   0.125E-02
   1 F= -.11454912E+04 E0= -.11454912E+04  d E =0.000000E+00
  in kB      -7.20873   -11.02777    -3.82219     0.06251    -0.43039     0.17568
  largest force 8.5 meV/Å
point 11
DAV:  14    -0.114549120965E+04   -0.32400E-07   -0.53111E-07  7560   0.803E-03
   1 F= -.11454912E+04 E0= -.11454912E+04  d E =0.000000E+00
  in kB      -7.21418   -11.01537    -3.79320     0.01323    -0.44311     0.20412
  largest force 9.8 meV/Å
point 12
DAV:  14    -0.114549127663E+04   -0.32815E-08   -0.53834E-07  7560   0.956E-03
   1 F= -.11454913E+04 E0= -.11454913E+04  d E =0.000000E+00
  in kB      -7.25945   -11.07044    -3.74856     0.06496    -0.41716     0.20474
  largest force 4.7 meV/Å
point 13
DAV:  14    -0.114549127663E+04   -0.11438E-07   -0.11086E-07  7560   0.414E-03
   1 F= -.11454913E+04 E0= -.11454913E+04  d E =0.000000E+00
  in kB      -7.25706   -11.06779    -3.74576     0.06492    -0.41750     0.20491
  largest force 5.7 meV/Å
```

The last point's cell, positions and forces are:

```
  volume of cell :     1400.16
      direct lattice vectors                 reciprocal lattice vectors
     4.495066400 -0.001156600  0.003161600     0.222468559 -0.000116981 -0.003503905
     0.007340500 13.770790800  0.006311500     0.000029033  0.072624197 -0.014709952
     0.358705600  4.581883000 22.621826400    -0.000031100 -0.000020246  0.044209689

 POSITION                                       TOTAL-FORCE (eV/Angst)
 -----------------------------------------------------------------------------------
      3.97263     12.72311     10.28224         0.001035      0.001655      0.001391
      3.96817      3.51474     10.31023         0.001002      0.001766     -0.001952
      4.03408      8.14188     10.39661        -0.000236      0.001030     -0.000222
      3.59786      3.47045      1.14779         0.000074     -0.001166     -0.001008
      3.98979     17.26638     17.27610        -0.000601      0.002443      0.000087
      1.67684      5.75374     20.49639        -0.000550     -0.000375     -0.002404
      3.62404      8.02699      1.13835         0.000277     -0.000050      0.000822
      1.70700     10.33442     20.59355        -0.000530     -0.000525      0.000211
      3.61698     12.59985      1.09617        -0.000099     -0.001087      0.000547
      3.96979     12.74684     17.35329        -0.001478      0.002179      0.000528
      1.70552     14.93288     20.56184        -0.000543     -0.000065      0.000417
      0.92894      1.20948      4.32304        -0.000437      0.000173     -0.000360
      1.71283      5.83468     17.32361        -0.000108      0.000206     -0.000136
      3.46567      3.49837      4.07179        -0.000312      0.000521     -0.000347
      1.75660     10.44867     11.17640         0.000235      0.000566     -0.003013
      3.97248      8.19228     20.48082         0.000205     -0.000447      0.000115
      4.26446     15.00035      7.48631        -0.000359     -0.000666     -0.000954
      1.84745     14.97076     14.02557         0.001019      0.001533     -0.000259
      1.36828      5.84387      1.06549         0.000610     -0.001731      0.001101
      3.75346     12.72647     14.03507        -0.001087     -0.001135      0.000290
      1.63568     12.74437      7.61486         0.000511     -0.001377     -0.000593
      1.73391     10.58885     17.30010         0.000189      0.000721      0.000378
      3.46969      8.09752      4.04264        -0.000597      0.000737      0.000372
      1.73626     15.00686     11.16291        -0.000103      0.000298     -0.002101
      3.97004     12.78240     20.43853         0.000277     -0.000519      0.000343
      3.83875      5.88811      7.68609         0.000462     -0.000586      0.000208
      1.49612      5.82832     14.00341         0.001821     -0.000409     -0.001861
      1.36993     10.42974      1.04045         0.000627     -0.001609      0.001121
      4.08404      3.58328     14.03822        -0.000496     -0.001510      0.001521
      1.62914      3.48929      7.64609        -0.000665      0.000565      0.000290
      1.74668     15.09163     17.27587        -0.000221      0.000020      0.000359
      3.47405     12.71336      4.01609        -0.000838      0.001128      0.000205
      1.74528      5.81486     11.16788        -0.000021     -0.000114     -0.000867
      3.97125     17.37698     20.42220         0.000503     -0.000628      0.000650
      3.86696     10.36016      7.65044         0.000418      0.000160      0.000528
      1.85180     10.48923     14.03325        -0.000694      0.000016     -0.000050
      1.34468      1.25886      1.09236         0.000469     -0.002309      0.000598
      4.10104      8.08305     14.00748         0.001007      0.000524     -0.000087
      1.92192      8.12604      7.67803        -0.000527      0.000246     -0.000248
      0.93071      5.77834      4.83041         0.000248     -0.001171     -0.001718
      3.96906      8.13238     17.27339        -0.000045      0.001514      0.000452
      0.93220     10.40339      4.77807        -0.000440     -0.000519      0.005644
 -----------------------------------------------------------------------------------
    total drift:                                0.001675     -0.001752     -0.000092
```

Strain 5 reversed is ε₂ = −2%.

```
point 1
DAV:  54    -0.114544484621E+04    0.18748E-05   -0.18766E-06  7785   0.180E-02
   1 F= -.11454448E+04 E0= -.11454448E+04  d E =0.000000E+00
  in kB      11.49936    17.38366     1.99865    -0.00291     0.01891     0.02548
  largest force 156.7 meV/Å
point 2
DAV:  37    -0.114544482427E+04   -0.82546E-06   -0.33875E-06  9735   0.173E-02
   1 F= -.11454448E+04 E0= -.11454448E+04  d E =0.000000E+00
  in kB      11.35695    17.24098     1.79195     0.00492     0.01898     0.02222
  largest force 157.8 meV/Å
point 3
DAV:  10    -0.114546486260E+04   -0.47862E-06   -0.50699E-06 11340   0.171E-02
   1 F= -.11454649E+04 E0= -.11454649E+04  d E =0.000000E+00
  in kB       8.51650    14.34390     3.35317    -0.08917     0.02937    -0.31633
  largest force 39.3 meV/Å
point 4
DAV:  47    -0.114546485453E+04    0.12172E-05   -0.12848E-06  7830   0.131E-02
   1 F= -.11454649E+04 E0= -.11454649E+04  d E =0.000000E+00
  in kB       8.69287    14.51695     3.51365    -0.08980     0.02932    -0.31478
  largest force 39.3 meV/Å
point 5
DAV:  10    -0.114546442978E+04   -0.34353E-06   -0.12636E-05 13155   0.287E-02
   1 F= -.11454644E+04 E0= -.11454644E+04  d E =0.000000E+00
  in kB       9.07738    14.90045     2.60296    -0.01654     0.03387    -0.17826
  largest force 71.5 meV/Å
point 6
DAV:   9    -0.114546788194E+04   -0.38634E-06   -0.87533E-06 13380   0.262E-02
   1 F= -.11454679E+04 E0= -.11454679E+04  d E =0.000000E+00
  in kB       8.62849    14.42794     3.13701    -0.08117     0.02185    -0.25626
  largest force 15.8 meV/Å
point 7
DAV:  14    -0.114546884030E+04   -0.15155E-06   -0.72466E-07  8235   0.107E-02
   1 F= -.11454688E+04 E0= -.11454688E+04  d E =0.000000E+00
  in kB       8.82730    14.61151     2.85498    -0.04380     0.01483    -0.23195
  largest force 15.4 meV/Å
point 8
DAV:  14    -0.114546898336E+04   -0.52431E-07   -0.69013E-07  8370   0.130E-02
   1 F= -.11454690E+04 E0= -.11454690E+04  d E =0.000000E+00
  in kB       8.70787    14.44398     2.76014    -0.04439     0.00965    -0.23732
  largest force 19.4 meV/Å
point 9
DAV:  14    -0.114546919174E+04    0.72687E-08   -0.55372E-07  7740   0.104E-02
   1 F= -.11454692E+04 E0= -.11454692E+04  d E =0.000000E+00
  in kB       8.74971    14.49731     2.84789    -0.04344     0.00545    -0.25202
  largest force 8.2 meV/Å
point 10
DAV:  14    -0.114546932246E+04   -0.82218E-09   -0.56112E-07  7695   0.104E-02
   1 F= -.11454693E+04 E0= -.11454693E+04  d E =0.000000E+00
  in kB       8.79769    14.52401     2.80435    -0.04109     0.01108    -0.26250
  largest force 8.1 meV/Å
point 11
DAV:  14    -0.114546938494E+04   -0.61933E-07   -0.73249E-07  7560   0.115E-02
   1 F= -.11454694E+04 E0= -.11454694E+04  d E =0.000000E+00
  in kB       8.72200    14.45268     2.77452    -0.02232     0.00105    -0.26850
  largest force 7.3 meV/Å
point 12
DAV:  14    -0.114546930037E+04   -0.36365E-07   -0.50193E-07  7740   0.932E-03
   1 F= -.11454693E+04 E0= -.11454693E+04  d E =0.000000E+00
  in kB       8.63357    14.36750     2.73367    -0.00526    -0.01169    -0.30877
  largest force 12.5 meV/Å
point 13
DAV:  14    -0.114546943531E+04    0.44303E-07   -0.42387E-07  7560   0.905E-03
   1 F= -.11454694E+04 E0= -.11454694E+04  d E =0.000000E+00
  in kB       8.72459    14.45556     2.76863    -0.01936     0.00505    -0.27709
  largest force 7.8 meV/Å
point 14
DAV:  14    -0.114546943034E+04   -0.32524E-07   -0.56161E-07  7560   0.902E-03
   1 F= -.11454694E+04 E0= -.11454694E+04  d E =0.000000E+00
  in kB       8.72694    14.46100     2.74645    -0.02462    -0.00461    -0.30517
  largest force 7.8 meV/Å
point 15
DAV:  14    -0.114546947440E+04    0.42521E-07   -0.42702E-07  7560   0.918E-03
   1 F= -.11454695E+04 E0= -.11454695E+04  d E =0.000000E+00
  in kB       8.72890    14.45439     2.78439    -0.01662     0.00336    -0.28979
  largest force 7.2 meV/Å
point 16
DAV:  14    -0.114546943784E+04   -0.12042E-07   -0.48448E-07  7560   0.885E-03
   1 F= -.11454694E+04 E0= -.11454694E+04  d E =0.000000E+00
  in kB       8.72306    14.44007     2.78613     0.00077     0.00321    -0.27730
  largest force 7.8 meV/Å
point 17
DAV:  14    -0.114546946558E+04   -0.60820E-07   -0.52442E-07  7560   0.901E-03
   1 F= -.11454695E+04 E0= -.11454695E+04  d E =0.000000E+00
  in kB       8.71259    14.43269     2.76729    -0.00615     0.00767    -0.28625
  largest force 6.0 meV/Å
point 18
DAV:  14    -0.114546868663E+04   -0.45846E-07   -0.62943E-07  8325   0.991E-03
   1 F= -.11454687E+04 E0= -.11454687E+04  d E =0.000000E+00
  in kB       8.69365    14.44690     2.65746    -0.04364     0.02829    -0.36624
  largest force 20.2 meV/Å
point 19
DAV:  14    -0.114546948312E+04   -0.51376E-07   -0.56135E-07  7965   0.989E-03
   1 F= -.11454695E+04 E0= -.11454695E+04  d E =0.000000E+00
  in kB       8.71119    14.43533     2.75059    -0.00546     0.00955    -0.29968
  largest force 5.9 meV/Å
point 20
DAV:  14    -0.114546933947E+04    0.12464E-07   -0.51317E-07  7560   0.982E-03
   1 F= -.11454693E+04 E0= -.11454693E+04  d E =0.000000E+00
  in kB       8.70918    14.43822     2.71644    -0.01235     0.00573    -0.33457
  largest force 8.1 meV/Å
point 21
DAV:  14    -0.114546948302E+04    0.27835E-06   -0.44610E-07  7560   0.102E-02
   1 F= -.11454695E+04 E0= -.11454695E+04  d E =0.000000E+00
  in kB       8.71666    14.44073     2.75505    -0.00555     0.00953    -0.29980
  largest force 6.7 meV/Å
point 22
DAV:  49    -0.114546947677E+04   -0.45572E-06   -0.11140E-05 12315   0.189E-02
   1 F= -.11454695E+04 E0= -.11454695E+04  d E =0.000000E+00
  in kB       8.83250    14.55537     2.92256    -0.00573     0.00932    -0.29855
  largest force 2.3 meV/Å
point 23
DAV:  14    -0.114546948016E+04   -0.11107E-06   -0.43515E-07  7560   0.810E-03
   1 F= -.11454695E+04 E0= -.11454695E+04  d E =0.000000E+00
  in kB       8.70723    14.43130     2.74698    -0.00542     0.00942    -0.29981
  largest force 2.0 meV/Å
point 24
DAV:  14    -0.114546948201E+04   -0.12195E-07   -0.11981E-07  7560   0.393E-03
   1 F= -.11454695E+04 E0= -.11454695E+04  d E =0.000000E+00
  in kB       8.72235    14.44622     2.76079    -0.00539     0.00941    -0.29981
  largest force 3.7 meV/Å
```

The last point's cell, positions and forces are:

```
  volume of cell :     1345.25
      direct lattice vectors                 reciprocal lattice vectors
     4.495066400 -0.001111200  0.003161600     0.222468559 -0.000121755 -0.003503905
     0.007340500 13.230759800  0.006311500     0.000029032  0.075588450 -0.014709953
     0.358705600  4.402201400 22.621826400    -0.000031100 -0.000021072  0.044209689

 POSITION                                       TOTAL-FORCE (eV/Angst)
 -----------------------------------------------------------------------------------
      3.95556     12.23101     10.28047        -0.000660     -0.001866      0.000923
      3.95223      3.37041     10.28777        -0.001268      0.000231      0.000939
      3.99467      7.81254     10.35854        -0.001430     -0.000748     -0.000437
      3.62219      3.42307      1.11844        -0.000979     -0.000024      0.000313
      3.97490     16.58357     17.31643         0.000194      0.000118     -0.000217
      1.69242      5.59458     20.52253         0.000366     -0.002615     -0.002082
      3.63407      7.80492      1.09725        -0.000117     -0.000087      0.000307
      1.71041      9.99835     20.58490        -0.000367     -0.000613     -0.000512
      3.62742     12.19044      1.09257        -0.000342     -0.000157     -0.000078
      3.96803     12.23800     17.33550        -0.000042     -0.000139      0.000109
      1.71223     14.41025     20.57368        -0.000219     -0.000984      0.000074
      1.01954      1.18760      4.32514         0.000396      0.000530     -0.001236
      1.71579      5.52442     17.31471         0.000300      0.000138     -0.000463
      3.50899      3.39548      4.03420        -0.000716      0.000302     -0.000955
      1.72722     10.03071     11.19322         0.000190      0.000013      0.000290
      3.97080      7.79373     20.47632         0.000099      0.000367     -0.000675
      4.10180     14.41889      7.51675        -0.000330      0.000110      0.000062
      1.78095     14.40050     14.07153         0.000025      0.001430      0.000459
      1.37681      5.60926      1.03237         0.000882     -0.000188      0.000711
      3.81942     12.21241     14.05713         0.000002      0.000176     -0.000332
      1.62243     12.24740      7.60583         0.000261     -0.000402      0.000042
      1.72962     10.08296     17.27918         0.000419      0.000082      0.000220
      3.51116      7.80198      4.00564        -0.001076      0.000094     -0.000341
      1.71505     14.41864     11.20428         0.000419      0.000258      0.000762
      3.97351     12.20637     20.42706         0.000106      0.000339     -0.000582
      3.84615      5.61957      7.66397         0.000134      0.000301      0.000715
      1.56066      5.58779     14.03698         0.000495      0.000234     -0.000231
      1.37936     10.00652      1.02336         0.000778      0.000239      0.001225
      4.04227      3.40709     14.06706         0.000379     -0.000641     -0.000152
      1.61926      3.36192      7.61985        -0.000034      0.000282      0.000061
      1.73206     14.41533     17.28011         0.000293      0.000126      0.000549
      3.51581     12.21198      4.00686        -0.000848      0.000602     -0.000701
      1.72287      5.58025     11.19421         0.000388      0.000387      0.000547
      3.97638     16.62210     20.43581         0.000170     -0.000078     -0.000380
      3.85968      9.99204      7.64764         0.000120      0.000230      0.000441
      1.80422     10.03862     14.05329         0.000048     -0.000996      0.000108
      1.36284      1.19311      1.09177         0.000683      0.000258      0.000750
      4.02527      7.79015     14.02240        -0.000146      0.001033     -0.000277
      1.82868      7.80632      7.66628         0.000124      0.000313     -0.000123
      1.04391      5.59423      4.82253         0.000926     -0.001755     -0.001891
      3.96861      7.80981     17.29124         0.000159      0.001035     -0.000991
      1.04682     10.01208      4.80467         0.000220      0.002064      0.003051
 -----------------------------------------------------------------------------------
    total drift:                                0.001274     -0.001154     -0.000469
```

Strain 6 is ε₃ = 2%.

```
point 1
DAV:  44    -0.114542204102E+04    0.42873E-06   -0.16148E-06  7740   0.160E-02
   1 F= -.11454220E+04 E0= -.11454220E+04  d E =0.000000E+00
  in kB      -1.94353    -2.50288   -19.89722    -0.07263     0.00664     0.33612
  largest force 271.9 meV/Å
point 2
DAV:  44    -0.114542206471E+04    0.45767E-06   -0.13115E-06  7740   0.163E-02
   1 F= -.11454221E+04 E0= -.11454221E+04  d E =0.000000E+00
  in kB      -1.94787    -2.50725   -19.89611    -0.07324     0.00673     0.33587
  largest force 272.2 meV/Å
point 3
DAV:  45    -0.114542208063E+04    0.13179E-05   -0.24145E-06  8295   0.137E-02
   1 F= -.11454221E+04 E0= -.11454221E+04  d E =0.000000E+00
  in kB      -1.99846    -2.56015   -19.95281    -0.07206     0.00675     0.33602
  largest force 271.8 meV/Å
point 4
DAV:  15    -0.114546281221E+04    0.12900E-06   -0.18235E-06  9900   0.165E-02
   1 F= -.11454628E+04 E0= -.11454628E+04  d E =0.000000E+00
  in kB      -3.21612    -3.98045    -9.41785    -0.05080    -0.02778     0.13787
  largest force 189.9 meV/Å
point 5
DAV:  33    -0.114546299113E+04    0.15229E-06   -0.10142E-06  8685   0.107E-02
   1 F= -.11454630E+04 E0= -.11454630E+04  d E =0.000000E+00
  in kB      -3.40067    -4.16539    -9.62100    -0.05321    -0.02798     0.13351
  largest force 189.8 meV/Å
point 6
DAV:  14    -0.114548119221E+04   -0.14756E-06   -0.20517E-06  8985   0.215E-02
   1 F= -.11454812E+04 E0= -.11454812E+04  d E =0.000000E+00
  in kB      -2.26979    -2.83283   -12.95073     0.21592    -0.03590     0.17816
  largest force 71.9 meV/Å
point 7
DAV:  10    -0.114547503923E+04   -0.27190E-06   -0.18842E-05 15540   0.389E-02
   1 F= -.11454750E+04 E0= -.11454750E+04  d E =0.000000E+00
  in kB      -2.21585    -2.80988   -13.31556    -0.81836     0.02010     0.30656
  largest force 125.3 meV/Å
point 8
DAV:  14    -0.114548640047E+04   -0.10344E-06   -0.88147E-07  8820   0.116E-02
   1 F= -.11454864E+04 E0= -.11454864E+04  d E =0.000000E+00
  in kB      -2.55734    -3.17652   -12.72538     0.13154    -0.02898     0.21190
  largest force 20.4 meV/Å
point 9
DAV:  14    -0.114548725014E+04   -0.97556E-07   -0.98563E-07  8730   0.104E-02
   1 F= -.11454873E+04 E0= -.11454873E+04  d E =0.000000E+00
  in kB      -2.58934    -3.24096   -12.62296    -0.11749     0.01636     0.29953
  largest force 19.1 meV/Å
point 10
DAV:  14    -0.114548754295E+04   -0.71763E-07   -0.65667E-07  7740   0.106E-02
   1 F= -.11454875E+04 E0= -.11454875E+04  d E =0.000000E+00
  in kB      -2.59930    -3.23223   -12.69146    -0.03973    -0.01614     0.27828
  largest force 10.9 meV/Å
point 11
DAV:  14    -0.114548758233E+04    0.23010E-06   -0.10227E-06  8040   0.102E-02
   1 F= -.11454876E+04 E0= -.11454876E+04  d E =0.000000E+00
  in kB      -2.58645    -3.20800   -12.61773    -0.05691    -0.01728     0.26031
  largest force 14.9 meV/Å
point 12
DAV:  14    -0.114548764953E+04    0.12801E-06   -0.49698E-07  7560   0.107E-02
   1 F= -.11454876E+04 E0= -.11454876E+04  d E =0.000000E+00
  in kB      -2.56518    -3.18854   -12.62027     0.00123     0.01648     0.27717
  largest force 7.2 meV/Å
point 13
DAV:  14    -0.114548767951E+04    0.75815E-08   -0.53535E-07  7560   0.118E-02
   1 F= -.11454877E+04 E0= -.11454877E+04  d E =0.000000E+00
  in kB      -2.60212    -3.22935   -12.62187    -0.07233    -0.00606     0.27609
  largest force 9.5 meV/Å
point 14
DAV:  14    -0.114548774805E+04    0.10910E-06   -0.48872E-07  7560   0.915E-03
   1 F= -.11454877E+04 E0= -.11454877E+04  d E =0.000000E+00
  in kB      -2.60852    -3.21862   -12.61858    -0.06366     0.00601     0.27536
  largest force 5.7 meV/Å
point 15
DAV:  14    -0.114548784437E+04   -0.10007E-06   -0.49513E-07  7740   0.101E-02
   1 F= -.11454878E+04 E0= -.11454878E+04  d E =0.000000E+00
  in kB      -2.60773    -3.19363   -12.62822    -0.02001    -0.00275     0.27664
  largest force 8.2 meV/Å
point 16
DAV:  14    -0.114548816393E+04    0.11547E-07   -0.45640E-07  7740   0.738E-03
   1 F= -.11454882E+04 E0= -.11454882E+04  d E =0.000000E+00
  in kB      -2.64724    -3.21313   -12.61187    -0.03920     0.01122     0.26857
  largest force 12.9 meV/Å
point 17
DAV:  19    -0.114548937788E+04   -0.75644E-06   -0.90997E-07  8310   0.118E-02
   1 F= -.11454894E+04 E0= -.11454894E+04  d E =0.000000E+00
  in kB      -2.72522    -3.21681   -11.99025    -0.10521     0.05420     0.11905
  largest force 69.0 meV/Å
point 18
DAV:  14    -0.114549055296E+04    0.66299E-07   -0.86274E-07  8685   0.112E-02
   1 F= -.11454906E+04 E0= -.11454906E+04  d E =0.000000E+00
  in kB      -2.70623    -3.21774   -12.24896    -0.08793     0.03049     0.23244
  largest force 24.8 meV/Å
point 19
DAV:  14    -0.114549195529E+04   -0.11503E-05   -0.24746E-06  9930   0.159E-02
   1 F= -.11454920E+04 E0= -.11454920E+04  d E =0.000000E+00
  in kB      -2.75602    -3.26843   -11.61833    -0.08823     0.06907     0.10276
  largest force 32.2 meV/Å
point 20
DAV:  14    -0.114549299829E+04   -0.43299E-07   -0.79513E-07  8085   0.143E-02
   1 F= -.11454930E+04 E0= -.11454930E+04  d E =0.000000E+00
  in kB      -2.84782    -3.34696   -11.80539    -0.08744     0.07675     0.04548
  largest force 17.2 meV/Å
point 21
DAV:  14    -0.114549378539E+04    0.35347E-07   -0.11332E-06  7875   0.130E-02
   1 F= -.11454938E+04 E0= -.11454938E+04  d E =0.000000E+00
  in kB      -2.95732    -3.44975   -11.59608    -0.09377     0.08594     0.00491
  largest force 13.8 meV/Å
point 22
DAV:  14    -0.114549378590E+04   -0.15272E-07   -0.15420E-07  7560   0.371E-03
   1 F= -.11454938E+04 E0= -.11454938E+04  d E =0.000000E+00
  in kB      -2.95040    -3.44252   -11.58806    -0.09383     0.08614     0.00380
  largest force 14.8 meV/Å
```

The last point's cell, positions and forces are:

```
  volume of cell :     1400.16
      direct lattice vectors                 reciprocal lattice vectors
     4.495066400 -0.001133900  0.003224800     0.222468559 -0.000119320 -0.003435201
     0.007340500 13.500775300  0.006437700     0.000029032  0.074076681 -0.014421522
     0.358705600  4.492042200 23.074262900    -0.000031100 -0.000020651  0.043342833

 POSITION                                       TOTAL-FORCE (eV/Angst)
 -----------------------------------------------------------------------------------
      3.99854     12.46644     10.52523        -0.001010      0.000957     -0.000760
      3.99741      3.46179     10.53274        -0.002231     -0.004680      0.002964
      4.04018      7.97153     10.60759        -0.002658     -0.000522     -0.001649
      3.61558      3.47628      1.10151         0.003036     -0.003501      0.000938
      3.98118      3.44014     17.65694        -0.000105      0.001180     -0.005349
      1.68858      5.71682     20.98740        -0.000647     -0.000111      0.000364
      3.62108      7.96398      1.10135         0.004158     -0.003443      0.002214
      1.70317     10.20358     20.98668         0.002204     -0.001266      0.000485
      3.62049     12.45166      1.08234         0.004530      0.001086     -0.001814
      3.98117     12.49463     17.69102         0.000567     -0.001109      0.006401
      1.70539     14.71291     20.96752         0.001649     -0.001822      0.001576
      0.77401      1.19769      4.65969        -0.003992     -0.000616     -0.001438
      1.72382      5.63987     17.60126        -0.000106     -0.001411      0.002801
      3.42476      3.46267      4.05523         0.002541     -0.004270     -0.000242
      1.77245     10.23287     11.45900         0.000066     -0.002613      0.001203
      3.97306      7.95962     20.84662         0.001177     -0.000470     -0.001418
      4.20808     14.70764      7.66837        -0.003151      0.002220      0.004399
      1.83252     14.69520     14.34620        -0.000394     -0.003316     -0.000266
      1.36881      5.72139      0.96477         0.000323      0.000523     -0.000213
      3.80744     12.46565     14.35261         0.009457      0.000516      0.000375
      1.65448     12.47698      7.79536         0.003951      0.003751      0.001475
      1.74378     10.29881     17.58420         0.000589      0.000766     -0.000080
      3.44143      7.94626      4.03831         0.002792     -0.000889      0.002904
      1.76115     14.71538     11.44864         0.000303      0.000582     -0.004352
      3.97376     12.46205     20.79437         0.000505      0.000131      0.000670
      3.85026      5.75270      7.84853         0.005873      0.001716      0.000322
      1.57523      5.70281     14.33586        -0.005038      0.001280      0.002870
      1.37083     10.21481      0.95339         0.000430     -0.000419      0.001092
      4.09781      3.49059     14.35678        -0.006978      0.000913     -0.000376
      1.66697      3.44703      7.80676        -0.006691     -0.007238      0.002978
      1.74695     14.71689     17.57976         0.000369     -0.002417     -0.000911
      3.43377     12.44186      4.02921         0.002762      0.003529      0.000831
      1.76272      5.70169     11.45908         0.000147      0.000773      0.001021
      3.97931     16.96589     20.80064         0.001135      0.001752     -0.000450
      3.88818     10.17984      7.83137        -0.002250     -0.005330      0.001134
      1.84664     10.24891     14.34440         0.005285      0.006584      0.000610
      1.35721      1.21508      1.00139         0.000873     -0.000422     -0.006130
      4.09277      7.93798     14.32687        -0.004465     -0.003917     -0.004771
      1.89513      7.96514      7.85309         0.003062      0.003417     -0.002393
      0.89062      5.67940      4.96184        -0.009358      0.007122     -0.007016
      3.98253      7.96899     17.64139        -0.000664     -0.001404     -0.000661
      0.89550     10.19761      4.92450        -0.008043      0.012390      0.000661
 -----------------------------------------------------------------------------------
    total drift:                                0.001458      0.004998      0.000384
```

Strain 6 reversed is ε₃ = −2%.

```
point 1
DAV:  49    -0.114539460387E+04    0.16773E-05   -0.16738E-06  8100   0.153E-02
   1 F= -.11453946E+04 E0= -.11453946E+04  d E =0.000000E+00
  in kB       1.38397     2.31617    23.69479     0.19388     0.02714    -0.60970
  largest force 339.0 meV/Å
point 2
DAV:  41    -0.114539460128E+04    0.16532E-05   -0.10011E-05 12660   0.195E-02
   1 F= -.11453946E+04 E0= -.11453946E+04  d E =0.000000E+00
  in kB       1.38044     2.32684    23.68040     0.19033     0.02758    -0.61029
  largest force 339.3 meV/Å
point 3
DAV:  38    -0.114539460360E+04   -0.13340E-05   -0.14191E-05 15570   0.283E-02
   1 F= -.11453946E+04 E0= -.11453946E+04  d E =0.000000E+00
  in kB       1.36258     2.29727    23.64280     0.17141     0.02712    -0.60862
  largest force 338.5 meV/Å
point 4
DAV:  12    -0.114546503862E+04   -0.47510E-06   -0.15951E-05 13995   0.216E-02
   1 F= -.11454650E+04 E0= -.11454650E+04  d E =0.000000E+00
  in kB       2.49877     3.44680    14.33254    -0.05361     0.01055    -0.65809
  largest force 52.1 meV/Å
point 5
DAV:   9    -0.114546693951E+04   -0.93538E-06   -0.44404E-06 11505   0.219E-02
   1 F= -.11454669E+04 E0= -.11454669E+04  d E =0.000000E+00
  in kB       2.02602     3.01113    14.48299     0.22348     0.03100    -0.51979
  largest force 40.3 meV/Å
point 6
DAV:   9    -0.114546759640E+04   -0.10348E-05   -0.14862E-05 17535   0.245E-02
   1 F= -.11454676E+04 E0= -.11454676E+04  d E =0.000000E+00
  in kB       1.91942     2.95123    14.87640    -0.04522     0.05973    -0.54474
  largest force 35.6 meV/Å
point 7
DAV:  14    -0.114546947765E+04   -0.29722E-06   -0.87904E-07  8505   0.122E-02
   1 F= -.11454695E+04 E0= -.11454695E+04  d E =0.000000E+00
  in kB       2.14597     3.14099    14.58232     0.05662     0.01795    -0.58520
  largest force 9.7 meV/Å
point 8
DAV:  14    -0.114546943826E+04   -0.82684E-07   -0.61648E-07  8010   0.115E-02
   1 F= -.11454694E+04 E0= -.11454694E+04  d E =0.000000E+00
  in kB       2.12687     3.13683    14.41731    -0.04571     0.02094    -0.53462
  largest force 9.4 meV/Å
point 9
DAV:  14    -0.114546960461E+04   -0.11565E-06   -0.60173E-07  7920   0.977E-03
   1 F= -.11454696E+04 E0= -.11454696E+04  d E =0.000000E+00
  in kB       2.09764     3.11146    14.45803     0.08652     0.03493    -0.56900
  largest force 5.9 meV/Å
point 10
DAV:  14    -0.114546961744E+04    0.59918E-07   -0.46911E-07  7695   0.810E-03
   1 F= -.11454696E+04 E0= -.11454696E+04  d E =0.000000E+00
  in kB       2.11318     3.11218    14.50089    -0.00468     0.00816    -0.57208
  largest force 6.2 meV/Å
point 11
DAV:  48    -0.114546960408E+04   -0.55241E-06   -0.82716E-07  7605   0.110E-02
   1 F= -.11454696E+04 E0= -.11454696E+04  d E =0.000000E+00
  in kB       2.10951     3.12257    14.46375     0.08598     0.03496    -0.56969
  largest force 5.6 meV/Å
point 12
DAV:  14    -0.114546958863E+04   -0.53478E-07   -0.66324E-07  7830   0.921E-03
   1 F= -.11454696E+04 E0= -.11454696E+04  d E =0.000000E+00
  in kB       2.13752     3.13221    14.44519    -0.01753     0.01174    -0.57649
  largest force 7.3 meV/Å
point 13
DAV:  14    -0.114546965590E+04    0.19296E-07   -0.62388E-07  7560   0.842E-03
   1 F= -.11454697E+04 E0= -.11454697E+04  d E =0.000000E+00
  in kB       2.09865     3.11016    14.44761     0.03926     0.03342    -0.57550
  largest force 5.6 meV/Å
point 14
DAV:  14    -0.114546965602E+04    0.58499E-08   -0.11345E-07  7560   0.464E-03
   1 F= -.11454697E+04 E0= -.11454697E+04  d E =0.000000E+00
  in kB       2.10466     3.11570    14.45332     0.03933     0.03342    -0.57544
  largest force 3.3 meV/Å
```

The last point's cell, positions and forces are:

```
  volume of cell :     1345.25
      direct lattice vectors                 reciprocal lattice vectors
     4.495066400 -0.001133900  0.003098400     0.222468559 -0.000119320 -0.003575413
     0.007340500 13.500775300  0.006185300     0.000029032  0.074076681 -0.015010156
     0.358705600  4.492042200 22.169389900    -0.000031100 -0.000020651  0.045111928

 POSITION                                       TOTAL-FORCE (eV/Angst)
 -----------------------------------------------------------------------------------
      3.92489     12.46982     10.06569        -0.002218      0.000757      0.002260
      3.92470      3.44647     10.08074         0.000613      0.000354      0.000786
      3.97997      7.97196     10.12636        -0.000582     -0.001115      0.000264
      3.63844      3.48195      1.14313        -0.000904      0.000701     -0.000948
      3.97502     16.92738     16.95055        -0.000149      0.000116     -0.001722
      1.69314      5.70777     20.11856        -0.000152     -0.001103     -0.001950
      3.64794      7.96002      1.11996        -0.000102     -0.000929     -0.002835
      1.71526     10.19487     20.17771        -0.000137     -0.000217      0.001017
      3.64448     12.44446      1.11584        -0.000244      0.000479      0.001084
      3.96538     12.49436     16.98789        -0.000129      0.001334      0.002166
      1.71710     14.70637     20.16740        -0.000117     -0.000443      0.000356
      1.05131      1.20751      4.30546         0.001546      0.001573      0.000067
      1.71557      5.64512     16.97630        -0.000115     -0.000235     -0.000244
      3.53605      3.42962      4.03520        -0.000161     -0.000377      0.000172
      1.70397     10.23024     10.89905        -0.000101      0.000294     -0.000452
      3.98299      7.96214     20.09039         0.000121      0.000046     -0.000056
      4.12355     14.71020      7.37285         0.000168      0.000120      0.000288
      1.79829     14.68295     13.74118         0.000023      0.001438     -0.000350
      1.39887      5.72187      1.10821         0.000254      0.000035     -0.000435
      3.76050     12.46067     13.72794         0.001419     -0.001135      0.000798
      1.58974     12.49169      7.44077         0.000485      0.000384     -0.000638
      1.73236     10.29866     16.97031        -0.000122     -0.000051     -0.000393
      3.53531      7.95767      3.99539         0.000070     -0.000068     -0.000185
      1.68872     14.70935     10.90241        -0.000198      0.000069     -0.000331
      3.98514     12.46228     20.05089         0.000104     -0.000141     -0.000364
      3.80634      5.74461      7.48471        -0.000315      0.000886     -0.000547
      1.50383      5.70530     13.71119        -0.000759      0.000513     -0.000788
      1.40158     10.21511      1.09766         0.000502      0.000334      0.000248
      4.04524      3.48857     13.73402        -0.001783     -0.001262      0.000591
      1.58988      3.43131      7.45902        -0.000900     -0.001946      0.000580
      1.73691     14.71821     16.96217        -0.000176     -0.000096     -0.000445
      3.54323     12.49192      4.00589        -0.000269     -0.000875     -0.000740
      1.70360      5.69978     10.89019        -0.000082     -0.000440      0.000585
      3.98761     16.96815     20.05252         0.000143      0.000043     -0.000283
      3.82820     10.18344      7.46568         0.000002     -0.000823      0.000811
      1.80685     10.24979     13.73434         0.001509      0.000388     -0.000663
      1.38454      1.21548      1.11169         0.000452      0.000001      0.000356
      4.04088      7.93574     13.69484        -0.000489     -0.000225      0.000928
      1.82790      7.96462      7.47617         0.000532      0.000910      0.000245
      1.07344      5.68996      4.65521         0.000300     -0.001666     -0.000462
      3.96587      7.97259     16.92630         0.000694      0.000171      0.000238
      1.07749     10.21980      4.63091         0.001265      0.002200      0.000993
 -----------------------------------------------------------------------------------
    total drift:                               -0.006177      0.004286     -0.001139
```

### From the stresses to their changes

With a finite basis, VASP's normal stresses carry an offset, which its energies don't, and which falls as one over the volume. It can be read from any strain that changes the volume, provided that both its cells settled and stayed in the same state. Between the two signs, Simpson's rule gives the work per volume as (σ₊ + 4σ₀ + σ₋)·ε/3, and the excess of that over the rise in energy per volume, divided by the change in relative volume, is the offset.

| strain | work (MPa) | rise in energy (MPa) | change in relative volume | offset (GPa) |
| --- | --- | --- | --- | --- |
| 4 | -1.14 | -2.40 | 0.040 | 0.032 |
| 5 | -1.43 | -2.54 | 0.040 | 0.028 |
| 6 | -1.06 | -2.82 | 0.040 | 0.044 |

Their median, 0.032 GPa, times the unstrained volume over the cell's own, is taken off every normal stress from here on. The values span 0.016 GPa. That leaves the unstrained cell with a stress of 0.006 -0.001 0.000 -0.001 0.006 -0.001 GPa.

Strain 1. Less the offset, the relaxed stress is -0.005 -0.028 -0.022 0.309 -0.001 0.026 GPa, and the opposite strain's -0.008 -0.033 -0.026 -0.311 -0.002 -0.025. Half their difference is 0.002 0.002 0.002 0.310 0.001 0.026 GPa. From the first points, with the atoms clamped, it is 0.030 0.028 0.028 0.412 0.001 0.039 GPa. The atoms relaxed away from where the strain put them. Taking half the difference between the two signs, the root mean square and the largest shift of each element are, in mÅ: Sr 21.3 and 23.6; Sn 48.4 and 60.9; Te 26.5 and 45.4; Pb 67.5 and 82.3.

Strain 2. Less the offset, the relaxed stress is -0.040 -0.049 -0.104 0.000 0.299 -0.011 GPa, and the opposite strain's 0.003 0.007 0.039 0.001 -0.301 0.026. Half their difference is -0.021 -0.028 -0.072 0.000 0.300 -0.018 GPa. From the first points, with the atoms clamped, it is -0.009 -0.009 -0.091 0.000 0.417 -0.007 GPa. The atoms relaxed away from where the strain put them. Taking half the difference between the two signs, the root mean square and the largest shift of each element are, in mÅ: Sr 13.8 and 15.7; Sn 46.2 and 74.7; Te 29.1 and 61.2; Pb 52.5 and 64.8.

Strain 3. Less the offset, the relaxed stress is -0.236 -0.310 -0.019 0.041 0.026 1.234 GPa, and the opposite strain's -0.182 -0.264 -0.022 -0.035 0.023 -1.253. Half their difference is -0.027 -0.023 0.002 0.038 0.001 1.244 GPa. From the first points, with the atoms clamped, it is 0.011 0.009 0.011 0.040 -0.001 1.722 GPa. The atoms relaxed away from where the strain put them. Taking half the difference between the two signs, the root mean square and the largest shift of each element are, in mÅ: Sr 21.6 and 27.4; Sn 43.6 and 83.1; Te 50.0 and 97.3; Pb 71.7 and 86.8.

Strain 4. Less the offset, the relaxed stress is 1.028 0.678 0.227 -0.004 0.015 -0.012 GPa, and the opposite strain's -1.413 -0.916 -0.256 -0.002 0.028 0.004. Half their difference is 1.221 0.797 0.242 -0.001 -0.006 -0.008 GPa. From the first points, with the atoms clamped, it is 1.602 1.095 0.170 0.001 0.005 -0.006 GPa. The atoms relaxed away from where the strain put them. Taking half the difference between the two signs, the root mean square and the largest shift of each element are, in mÅ: Sr 18.5 and 23.4; Sn 50.7 and 68.6; Te 34.1 and 63.6; Pb 52.4 and 64.2.

Strain 5. Less the offset, the relaxed stress is 0.695 1.076 0.344 0.042 -0.020 -0.006 GPa, and the opposite strain's -0.904 -1.477 -0.308 -0.001 0.030 0.001. Half their difference is 0.800 1.276 0.326 0.021 -0.025 -0.004 GPa. From the first points, with the atoms clamped, it is 1.093 1.669 0.239 0.001 0.007 -0.003 GPa. The atoms relaxed away from where the strain put them. Taking half the difference between the two signs, the root mean square and the largest shift of each element are, in mÅ: Sr 18.8 and 27.9; Sn 39.3 and 52.6; Te 35.1 and 82.8; Pb 49.4 and 60.8.

Strain 6. Less the offset, the relaxed stress is 0.264 0.313 1.128 -0.009 0.000 0.009 GPa, and the opposite strain's -0.243 -0.344 -1.478 -0.003 0.058 -0.004. Half their difference is 0.253 0.329 1.303 -0.003 -0.029 0.007 GPa. From the first points, with the atoms clamped, it is 0.167 0.242 2.180 0.001 -0.047 0.013 GPa. The atoms relaxed away from where the strain put them. Taking half the difference between the two signs, the root mean square and the largest shift of each element are, in mÅ: Sr 43.7 and 44.8; Sn 60.9 and 165.5; Te 56.7 and 94.1; Pb 87.2 and 107.8.

### Checks

The energies give a second estimate of each strain's stiffness, ε·Cε/|ε|², which owes nothing to the stresses. It can be much noisier, since the number of plane waves changes in steps with the cell, and so is only a check against gross errors. The sag is the work done on a cell, by the trapezoid rule, less its rise in energy, as a mean over the two signs. It is near zero if the response is linear, and large if the atoms or electrons fell into another state.

| strain | stiffness from the stresses (GPa) | from the energies (GPa) | mean sag (meV/atom) | largest shift of an atom (mÅ) | largest stress that the fit misses (GPa) |
| --- | --- | --- | --- | --- | --- |
| 1 | 10.3 | 10.3 | 0.005 | 90.5 | 0.009 |
| 2 | 10.0 | 10.1 | -0.006 | 86.6 | 0.010 |
| 3 | 41.5 | 40.8 | 0.059 | 101.1 | 0.010 |
| 4 | 61.0 | 62.7 | -0.069 | 122.2 | 0.007 |
| 5 | 63.8 | 66.6 | -0.115 | 95.2 | 0.014 |
| 6 | 65.1 | 65.8 | -0.029 | 290.8 | 0.013 |

To test the strain's size, strain 3 was repeated at half of it.

For ε₆ = 1.5%, the points were:

```
point 1
DAV:  34    -0.114553974373E+04   -0.26177E-06   -0.13985E-06  8820   0.159E-02
   1 F= -.11455397E+04 E0= -.11455397E+04  d E =0.000000E+00
  in kB       0.00270     0.17373    -0.40579    -8.56091    -0.18837    -0.04597
  largest force 112.7 meV/Å
point 2
DAV:  14    -0.114549928806E+04   -0.16818E-06   -0.30705E-06 10845   0.219E-02
   1 F= -.11454993E+04 E0= -.11454993E+04  d E =0.000000E+00
  in kB       1.33278     2.01684    -0.29636    -4.37436    -0.13305     0.02652
  largest force 485.9 meV/Å
point 3
DAV:  38    -0.114549896742E+04   -0.68705E-06   -0.30101E-06  8535   0.194E-02
   1 F= -.11454990E+04 E0= -.11454990E+04  d E =0.000000E+00
  in kB       1.63731     2.29431    -0.05655    -4.35728    -0.12859     0.02176
  largest force 485.0 meV/Å
point 4
DAV:  38    -0.114549896502E+04    0.34885E-06   -0.25781E-06  8235   0.208E-02
   1 F= -.11454990E+04 E0= -.11454990E+04  d E =0.000000E+00
  in kB       1.61887     2.28003    -0.07555    -4.35495    -0.12871     0.02222
  largest force 484.7 meV/Å
point 5
DAV:  38    -0.114549896096E+04   -0.82787E-06   -0.14777E-06  8865   0.167E-02
   1 F= -.11454990E+04 E0= -.11454990E+04  d E =0.000000E+00
  in kB       1.51781     2.17224    -0.23477    -4.36960    -0.12864     0.02225
  largest force 484.2 meV/Å
point 6
DAV:  10    -0.114551265696E+04    0.89981E-06   -0.62744E-06 12150   0.193E-02
   1 F= -.11455127E+04 E0= -.11455127E+04  d E =0.000000E+00
  in kB       1.61603     2.45076    -0.42801    -7.10306    -0.20646    -0.01338
  largest force 360.9 meV/Å
point 7
DAV:  12    -0.114551596815E+04   -0.38066E-06   -0.14515E-05 16035   0.192E-02
   1 F= -.11455160E+04 E0= -.11455160E+04  d E =0.000000E+00
  in kB      -0.56176    -0.39990     0.03378    -6.30203    -0.26556    -0.15907
  largest force 278.5 meV/Å
point 8
DAV:  14    -0.114555104673E+04    0.54292E-06   -0.82770E-06 13275   0.193E-02
   1 F= -.11455510E+04 E0= -.11455510E+04  d E =0.000000E+00
  in kB      -0.17350    -0.01510    -0.50974    -6.07636    -0.16009    -0.00282
  largest force 62.4 meV/Å
point 9
DAV:  14    -0.114555427112E+04    0.12923E-06   -0.15069E-06 10080   0.149E-02
   1 F= -.11455543E+04 E0= -.11455543E+04  d E =0.000000E+00
  in kB       0.16929     0.43173    -0.39956    -6.03945    -0.20373    -0.15827
  largest force 34.9 meV/Å
point 10
DAV:  14    -0.114555558991E+04   -0.47774E-07   -0.48413E-07  8460   0.820E-03
   1 F= -.11455556E+04 E0= -.11455556E+04  d E =0.000000E+00
  in kB       0.18298     0.41485    -0.23785    -6.12428    -0.20382    -0.04597
  largest force 14.3 meV/Å
point 11
DAV:  14    -0.114555578663E+04   -0.10496E-06   -0.58178E-07  7815   0.107E-02
   1 F= -.11455558E+04 E0= -.11455558E+04  d E =0.000000E+00
  in kB       0.17929     0.40635    -0.38679    -6.11971    -0.20517    -0.08086
  largest force 8.9 meV/Å
point 12
DAV:  14    -0.114555589691E+04   -0.34039E-06   -0.67054E-07  7560   0.992E-03
   1 F= -.11455559E+04 E0= -.11455559E+04  d E =0.000000E+00
  in kB       0.18806     0.41882    -0.31255    -6.14632    -0.19298    -0.06705
  largest force 15.0 meV/Å
point 13
DAV:  14    -0.114555592983E+04   -0.12740E-07   -0.52123E-07  7560   0.100E-02
   1 F= -.11455559E+04 E0= -.11455559E+04  d E =0.000000E+00
  in kB       0.18528     0.41288    -0.33431    -6.15706    -0.19865    -0.07869
  largest force 5.6 meV/Å
point 14
DAV:  14    -0.114555592970E+04   -0.69049E-08   -0.15538E-07  7560   0.580E-03
   1 F= -.11455559E+04 E0= -.11455559E+04  d E =0.000000E+00
  in kB       0.18235     0.41035    -0.33696    -6.15698    -0.19862    -0.07834
  largest force 5.0 meV/Å
```

For ε₆ = −1.5%, the points were:

```
point 1
DAV:  32    -0.114554038991E+04    0.14246E-05   -0.50380E-06 10560   0.198E-02
   1 F= -.11455404E+04 E0= -.11455404E+04  d E =0.000000E+00
  in kB      -0.09636     0.06334    -0.48734     8.49954     0.20240    -0.05749
  largest force 109.8 meV/Å
point 2
DAV:  12    -0.114550259307E+04    0.32264E-06   -0.35869E-06 11145   0.155E-02
   1 F= -.11455026E+04 E0= -.11455026E+04  d E =0.000000E+00
  in kB       1.60599     2.21332    -0.13156     4.70165     0.13212     0.06130
  largest force 450.1 meV/Å
point 3
DAV:  12    -0.114555058952E+04   -0.32587E-06   -0.59457E-06 11265   0.165E-02
   1 F= -.11455506E+04 E0= -.11455506E+04  d E =0.000000E+00
  in kB       0.01569     0.24378    -0.22999     6.05894     0.16221    -0.09292
  largest force 84.9 meV/Å
point 4
DAV:   8    -0.114555618699E+04    0.80535E-06   -0.84734E-06 12750   0.244E-02
   1 F= -.11455562E+04 E0= -.11455562E+04  d E =0.000000E+00
  in kB      -0.06461     0.16338    -0.29654     6.20230     0.10515    -0.10033
  largest force 24.6 meV/Å
point 5
DAV:  14    -0.114555674876E+04   -0.16233E-06   -0.80236E-07  8640   0.992E-03
   1 F= -.11455567E+04 E0= -.11455567E+04  d E =0.000000E+00
  in kB       0.03422     0.34994    -0.38141     6.11586     0.17787    -0.13306
  largest force 29.1 meV/Å
point 6
DAV:  14    -0.114555711055E+04   -0.18644E-06   -0.74256E-07  7785   0.114E-02
   1 F= -.11455571E+04 E0= -.11455571E+04  d E =0.000000E+00
  in kB       0.06115     0.33328    -0.33700     6.14485     0.20280    -0.12296
  largest force 19.8 meV/Å
point 7
DAV:  14    -0.114555729407E+04   -0.29049E-06   -0.67732E-07  7650   0.923E-03
   1 F= -.11455573E+04 E0= -.11455573E+04  d E =0.000000E+00
  in kB       0.08177     0.34019    -0.32330     6.06322     0.15851    -0.08068
  largest force 13.8 meV/Å
point 8
DAV:  14    -0.114555742689E+04    0.38829E-06   -0.59329E-07  7605   0.107E-02
   1 F= -.11455574E+04 E0= -.11455574E+04  d E =0.000000E+00
  in kB       0.04578     0.31960    -0.32304     6.02015     0.14898    -0.11229
  largest force 8.3 meV/Å
point 9
DAV:  39    -0.114555692157E+04   -0.77542E-06   -0.31075E-06 11280   0.168E-02
   1 F= -.11455569E+04 E0= -.11455569E+04  d E =0.000000E+00
  in kB       0.21426     0.47140     0.29976     5.92787     0.14595    -0.11128
  largest force 22.2 meV/Å
point 10
DAV:  14    -0.114555655905E+04   -0.12590E-05   -0.14783E-06  8820   0.130E-02
   1 F= -.11455566E+04 E0= -.11455566E+04  d E =0.000000E+00
  in kB       0.01172     0.22733    -0.22173     6.07068     0.18402    -0.11767
  largest force 27.0 meV/Å
point 11
DAV:  14    -0.114555733895E+04    0.35005E-07   -0.62319E-07  7785   0.102E-02
   1 F= -.11455573E+04 E0= -.11455573E+04  d E =0.000000E+00
  in kB       0.00224     0.25882    -0.33786     6.06048     0.15286    -0.10899
  largest force 15.1 meV/Å
point 12
DAV:  14    -0.114555739129E+04    0.16815E-07   -0.45577E-07  7605   0.920E-03
   1 F= -.11455574E+04 E0= -.11455574E+04  d E =0.000000E+00
  in kB       0.03628     0.28567    -0.34038     6.04620     0.17139    -0.11635
  largest force 6.7 meV/Å
point 13
DAV:  14    -0.114555746637E+04   -0.74186E-07   -0.56727E-07  7560   0.946E-03
   1 F= -.11455575E+04 E0= -.11455575E+04  d E =0.000000E+00
  in kB       0.01640     0.28196    -0.33121     6.04267     0.15328    -0.12002
  largest force 3.8 meV/Å
point 14
DAV:  38    -0.114555751434E+04    0.66171E-06   -0.13597E-06  8010   0.184E-02
   1 F= -.11455575E+04 E0= -.11455575E+04  d E =0.000000E+00
  in kB      -0.09256     0.17018    -0.46875     6.04549     0.15361    -0.11971
  largest force 2.7 meV/Å
point 15
DAV:  14    -0.114555746891E+04   -0.24577E-06   -0.25006E-07  7560   0.636E-03
   1 F= -.11455575E+04 E0= -.11455575E+04  d E =0.000000E+00
  in kB       0.04148     0.30603    -0.30853     6.04302     0.15347    -0.11992
  largest force 5.5 meV/Å
point 16
DAV:  14    -0.114555746744E+04    0.27343E-07   -0.98835E-08  7560   0.354E-03
   1 F= -.11455575E+04 E0= -.11455575E+04  d E =0.000000E+00
  in kB       0.02499     0.28992    -0.32417     6.04287     0.15347    -0.11991
  largest force 5.2 meV/Å
```

Less the offset, the relaxed stress is -0.050 -0.073 0.002 0.020 0.008 0.616 GPa, and the opposite strain's -0.034 -0.061 0.001 -0.015 0.012 -0.604. Half their difference is -0.008 -0.006 0.001 0.018 -0.002 0.610 GPa. Doubled, that is -0.016 -0.012 0.001 0.035 -0.004 1.220 GPa, against the whole strain's -0.027 -0.023 0.002 0.038 0.001 1.244. The difference has a part of 0.0074 GPa that is common to the three normal stresses, and at most 0.0238 GPa besides. The first is read as noise in the pressure, which any strain would have, and over a normal strain of 2% it is 0.37 GPa in a constant. The second holds noise as well as any curvature, and over the whole strain's smallest component, 3%, it is 0.79 GPa.

### The tensor

A least-squares fit of a tensor with the crystal's symmetry to all these stresses has 15 to spare. It leaves at most 0.69 GPa unexplained in a constant, and a standard deviation of 0.38 GPa. With the atoms relaxed it is, in GPa:

```
    61.0     39.9     12.4      0.0     -0.6     -0.8
    39.9     63.8     16.4      0.4     -1.0     -0.6
    12.4     16.4     65.1      0.0     -2.1      0.1
     0.0      0.4      0.0     10.3      0.0      1.1
    -0.6     -1.0     -2.1      0.0     10.0     -0.3
    -0.8     -0.6      0.1      1.1     -0.3     41.5
```

With the atoms clamped it is:

```
    80.1     54.7      8.4      0.7     -0.1      0.2
    54.7     83.5     12.0      0.7     -0.1      0.2
     8.4     12.0    109.0      0.7     -2.8      0.5
     0.7      0.7      0.7     13.7      0.0      1.3
    -0.1     -0.1     -2.8      0.0     13.9     -0.1
     0.2      0.2      0.5      1.3     -0.1     57.4
```

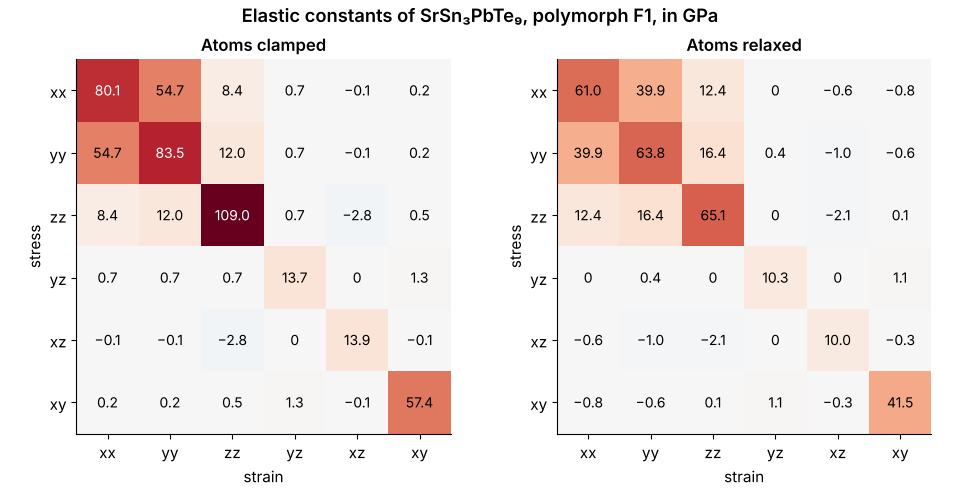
The elastic constants of polymorph F1 in GPa, with the atoms carried along by the strain (left) and after they relax (right). The atoms' own relaxation lowers the six diagonal constants by 24 to 40%.

The error bar of a constant is taken as the root of the summed squares of the fit's scatter and the change with the size of the strain, which is √(0.38² + 0.79²) = 0.88 GPa. A constant with an index of 1, 2 or 3 also has the noise in the pressure, which makes √(0.88² + 0.37²) = 0.95 GPa. It covers those alone, as far as the runs here test them. It leaves out the k-mesh, which wasn't tested, the cutoff, the Fourier grids, the limit on forces, the stress left in the unstrained cell, the functional's error and the effect of temperature.

A crystal is mechanically stable if every strain costs energy, which needs all six eigenvalues to be positive in Kelvin's form, where each shear's row and column is multiplied by √2. They are 19.8, 20.5, 22.4, 56.4, 83.0 and 111.5 GPa. It is mechanically stable, since the tensor's least eigenvalue is 19.8 GPa, for a strain in the proportions ε₁ = −0.05, ε₂ = 0.06, ε₄ = −0.08, ε₅ = 1. This tests uniform strains only. The atoms relax within each strained cell's own size and symmetry, so an unstable vibration need not show.

A strain moves atoms by up to 0.29 Å, and one pair of cells lies 0.06 meV per atom below what a linear response would give, so the softer constants may depend on the strain's size.

In 1 of the 15 cells the relaxation stopped above the limit on forces, at up to 15 meV/Å.

### A polycrystal's moduli

The compliance is the tensor's inverse. In 1/TPa it is:

```
   27.78   -17.12    -0.99     0.53    -0.34     0.25
  -17.12    27.32    -3.57    -0.97     1.07     0.12
   -0.99    -3.57    16.54     0.14     3.05    -0.11
    0.53    -0.97     0.14    97.11    -0.13    -2.50
   -0.34     1.07     3.05    -0.13   100.80     0.69
    0.25     0.12    -0.11    -2.50     0.69    24.20
```

Voigt's bound gives every grain the same strain. With A = C₁₁ + C₂₂ + C₃₃ = 190.0, B = C₁₂ + C₁₃ + C₂₃ = 68.6 and D = C₄₄ + C₅₅ + C₆₆ = 61.8 GPa, the bulk modulus is (A + 2B)/9 = 36.4 GPa and the shear modulus (A − B + 3D)/15 = 20.4 GPa. Reuss's bound gives every grain the same stress. The same sums of the compliance are A′ = 71.63, B′ = -21.69 and D′ = 222.11 per TPa, so the bulk modulus is 1/(A′ + 2B′) = 35.4 GPa and the shear modulus 15/(4A′ − 4B′ + 3D′) = 14.4 GPa.

Hill's means of the two bounds are K = 35.9 GPa and G = 17.4 GPa. Young's modulus is then 9KG/(3K + G) = 45.0 GPa, and Poisson's ratio (3K − 2G)/(6K + 2G) = 0.291. The universal index of anisotropy comes from the ratios of the bounds, as 5 × 20.446/14.429 + 36.365/35.385 − 6 = 2.11, where an isotropic solid has 0. The bounds are so far apart that the means are only a rough guide.

Pugh's ratio K/G is 2.06. The larger it is, the more easily the crystal shears for its resistance to compression.

### How it depends on direction

Written with four indices, C_ijkl is the entry of Voigt's matrix, and S_ijkl is that of the compliance above, halved for each of its two pairs of indices that is a shear. Along a unit vector n, Young's modulus is 1/(S_ijkl n_i n_j n_k n_l), and the linear compressibility, by which a pressure shortens that direction, is S_ijkk n_i n_j. The shear modulus and Poisson's ratio also depend on a second direction at right angles, so the table has their ranges. The squares of the three sound speeds are the eigenvalues of C_ijkl n_j n_l over the density. The directions are those of the conventional cell.

| direction | Young's modulus (GPa) | linear compressibility (1/TPa) | shear modulus (GPa) | Poisson's ratio | sound speeds (km/s) |
| --- | --- | --- | --- | --- | --- |
| [1 0 0] | 36.0 | 9.67 | 9.9 to 41.3 | 0.04 to 0.62 | 1.24, 2.52, 3.06 |
| [0 1 0] | 36.6 | 6.62 | 10.3 to 41.5 | 0.13 to 0.63 | 1.26, 2.52, 3.13 |
| [0 0 1] | 53.3 | 11.77 | 10.2 to 11.2 | 0.08 to 0.30 | 1.29, 1.36, 3.12 |
| [1 1 0] | 46.4 | 7.01 | 10.3 to 20.9 | 0.15 to 0.52 | 1.25, 2.02, 3.45 |
| [1 −1 0] | 46.6 | 6.84 | 10.2 to 21.2 | 0.15 to 0.53 | 1.25, 2.01, 3.49 |
| [1 0 1] | 45.3 | 12.38 | 10.3 to 13.0 | 0.09 to 0.35 | 1.26, 1.57, 3.05 |
| [1 0 −1] | 51.3 | 11.00 | 10.1 to 11.9 | 0.10 to 0.34 | 1.25, 1.49, 3.11 |
| [0 1 1] | 31.9 | 9.79 | 13.9 to 19.1 | 0.21 to 0.47 | 1.82, 1.89, 2.83 |
| [0 1 −1] | 42.5 | 11.39 | 11.1 to 13.2 | 0.13 to 0.38 | 1.46, 1.56, 3.02 |
| [1 1 1] | 31.7 | 10.26 | 12.5 to 22.6 | 0.15 to 0.53 | 1.61, 2.06, 2.83 |
| [1 1 −1] | 42.2 | 10.73 | 10.5 to 14.5 | 0.12 to 0.43 | 1.34, 1.71, 3.02 |
| [1 −1 1] | 39.0 | 11.93 | 10.4 to 16.2 | 0.07 to 0.47 | 1.30, 1.82, 2.96 |
| [1 −1 −1] | 32.2 | 9.32 | 13.0 to 20.8 | 0.20 to 0.50 | 1.66, 2.03, 2.86 |

Over all directions, given as Cartesian unit vectors, Young's modulus runs from 26.7 GPa along (0.75, 0.01, 0.66) to 90.3 GPa along (-0.71, 0.71, -0.01), and the linear compressibility runs from 6.60 per TPa along (-0.08, 1.00, 0.05) to 13.03 per TPa along (0.49, -0.01, 0.87). The shear modulus runs from 9.9 to 41.5 GPa, and Poisson's ratio from 0.02 to 0.64.

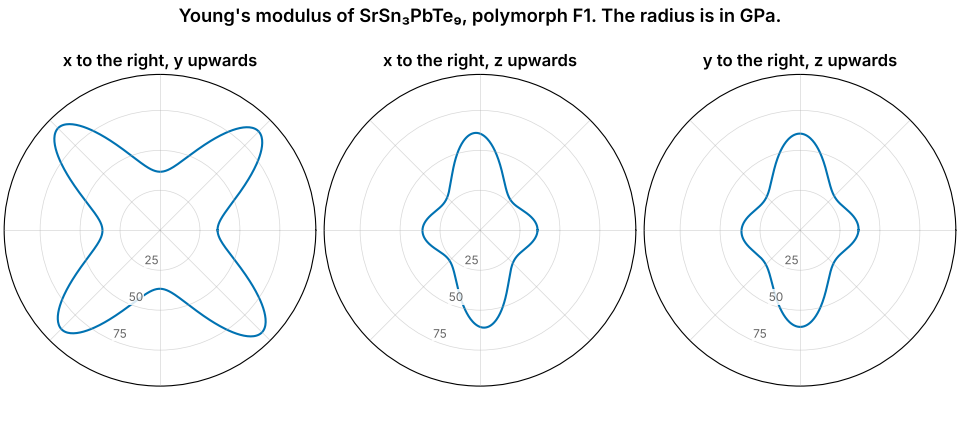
Young's modulus of polymorph F1 along each direction in the three Cartesian planes. An isotropic solid would give three equal circles. Over all directions, in these planes or not, it runs from 26.7 to 90.3 GPa.

### Sound and the Debye temperature

With the standard atomic masses, the cell's 5398.05 u in 1372.71 Å³ make a density ρ of 6.530 g/cm³. In a polycrystal the longitudinal speed is √((K + 4G/3)/ρ) = 3.009 km/s and the transverse √(G/ρ) = 1.634 km/s. With these as v_l and v_t, Debye's mean speed is v = [(2/v_t³ + 1/v_l³)/3]^(−1/3) = 1.823 km/s. Averaging the single crystal's own 1/v³ over directions gives 1.746 km/s instead. With 42 atoms in the cell, Debye's wave number is k_D = (6π² N/V)^(1/3) = 1.2191 per Å, and the Debye temperature is ħ k_D v/k_B = 170 K. It governs the lattice's heat capacity at low temperatures, and ignores the optical branches.

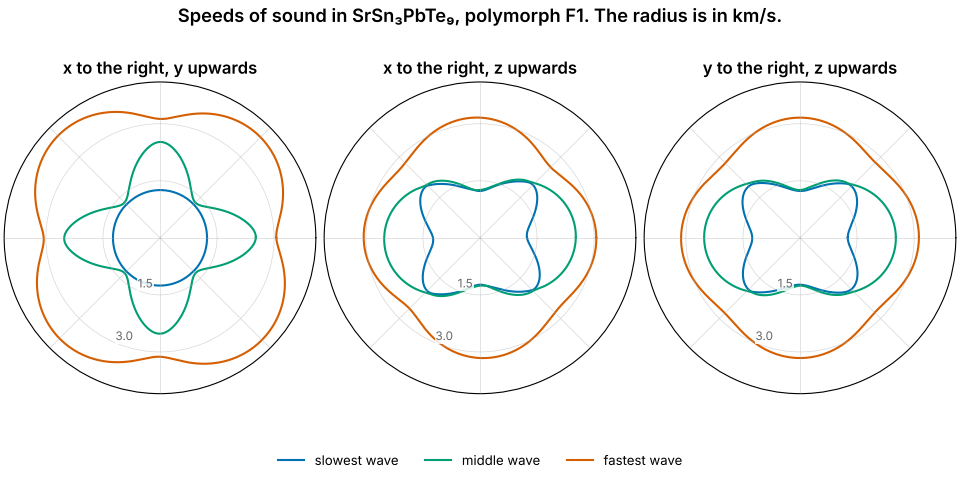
The phase speeds of the three sound waves of polymorph F1 along each direction in the three Cartesian planes. In these planes the slowest falls to 1.23 km/s, and the fastest reaches 3.79 km/s.

For error bars, the working above was repeated on 1,000 tensors. In each, every independent constant was shifted by a Gaussian draw with a standard deviation of 0.88 GPa. The noise in the pressure, 0.37 GPa, was drawn once for all the constants whose indices are both at most 3, and separately for each that has one such index. Half the range that holds the middle 68% of the results gives K = 35.9 ± 0.5 GPa, G = 17.4 ± 0.4 GPa, a Young's modulus of 45.0 ± 0.9 GPa, a Poisson's ratio of 0.291 ± 0.006, a longitudinal speed of 3.01 ± 0.02 km/s, a transverse speed of 1.63 ± 0.02 km/s and a Debye temperature of 170 ± 2 K. These leave out the uncertainty of Hill's mean itself, which the bounds put within ±0.5 GPa for K and ±3.0 GPa for G.

### Films

A film that is held to a substrate has an equal strain e in its plane and no stress on its faces. Its energy per volume is M e², where M is the plane's biaxial modulus, and its strain along the normal is proportional to e. The tensor gives these for the low-index planes:

| plane | biaxial modulus (GPa) | normal strain over e | energy at a misfit of 2% (meV/atom) |
| --- | --- | --- | --- |
| (1 0 0) | 57.8 | -0.86 | 4.7 |
| (0 1 0) | 48.0 | -0.96 | 3.9 |
| (0 0 1) | 96.0 | -0.44 | 7.8 |
| (1 1 0) | 62.7 | -0.77 | 5.1 |
| (1 0 1) | 57.6 | -0.92 | 4.7 |
| (1 0 −1) | 51.2 | -0.98 | 4.2 |
| (1 −1 0) | 65.6 | -0.73 | 5.3 |
| (0 1 1) | 45.3 | -1.05 | 3.7 |
| (0 1 −1) | 44.4 | -1.14 | 3.6 |
| (1 1 1) | 65.2 | -0.77 | 5.3 |
| (1 1 −1) | 55.5 | -0.92 | 4.5 |
| (1 −1 1) | 63.1 | -0.85 | 5.1 |
| (1 −1 −1) | 60.0 | -0.81 | 4.9 |

### How far to trust it

These are the constants of a perfect crystal at 0 K without vibrations. Warming usually softens a crystal, and pores soften a polycrystal much more. No error bar here covers the functional's own error.

Further known sources of error: the size of the finite steps or strains.

## Vibrations at the zone centre, in DFT: polymorph F1 of SrSn3PbTe9

The state of this polymorph that was run is S7.

### The relaxed cell

Frequencies are curvatures of the energy at its minimum, and a low one moves a lot with a small error in the structure. So the cell and the atoms were relaxed again with the settings that give the forces: r²SCAN+rVV10 in our DFT code, with projector-augmented waves up to 500 eV and a mesh of 8×3×2 k-points through Γ. All the runs here are without spin polarisation or spin–orbit coupling, so what follows holds for the unpolarised crystal only. Our DFT code's steps follow, between which the energy can also shift slightly as the basis follows the cell. The aim was forces under 0.004 eV/Å and stresses under 0.01 GPa.

| Step | Energy above the lowest (meV/atom) | Largest force component (eV/Å) | Pressure (GPa) |
| --- | --- | --- | --- |
| 1 | 0.168 | 0.0284 | -0.210 |
| 2 | 0.081 | 0.0245 | 0.163 |
| 3 | 0.025 | 0.0124 | 0.004 |
| 4 | 0.020 | 0.0122 | -0.002 |
| 5 | 0.013 | 0.0100 | -0.005 |
| 6 | 0.008 | 0.0081 | -0.004 |
| 7 | 0.004 | 0.0069 | 0.000 |
| 8 | 0.003 | 0.0078 | -0.002 |
| 9 | 0.001 | 0.0042 | 0.001 |
| 10 | 0.000 | 0.0028 | 0.000 |
| 11 | 0.014 | 0.0028 | -0.001 |

The volume went from 32.706 to 32.543 Å³ per atom. The total energy at rest is -6894.5110 eV per atom, which compares only with runs of the same build and settings. The space group is P1 and the point group 1. The primitive cell that it returned, averaged over that symmetry, has these vectors, as rows in Å. They fix the Cartesian axes x, y and z of every tensor below:

```
 4.4656   0.0000   0.0015
 0.0106  13.5499   0.0035
 0.3494   4.5039  22.5901
```

| Atom | Fractional coordinates in the primitive cell |
| --- | --- |
| Sr1 | 0.84430 0.77317 0.45434 |
| Sr2 | 0.84484 0.10348 0.45512 |
| Sr3 | 0.85639 0.43846 0.45830 |
| Sn1 | 0.79711 0.24135 0.04981 |
| Sn2 | 0.82312 0.99922 0.76522 |
| Sn3 | 0.29923 0.12027 0.90631 |
| Sn4 | 0.79974 0.57255 0.04924 |
| Sn5 | 0.30424 0.45174 0.91008 |
| Sn6 | 0.79746 0.90454 0.04856 |
| Sn7 | 0.82097 0.67020 0.76705 |
| Sn8 | 0.30399 0.78565 0.90940 |
| Sn9 | 0.20475 0.02613 0.18965 |
| Te1 | 0.32046 0.16397 0.76557 |
| Te2 | 0.76167 0.19586 0.17895 |
| Te3 | 0.34739 0.59396 0.49417 |
| Te4 | 0.81060 0.28880 0.90506 |
| Te5 | 0.90397 0.97955 0.33143 |
| Te6 | 0.35353 0.88151 0.62087 |
| Te7 | 0.29984 0.40851 0.04628 |
| Te8 | 0.78946 0.71688 0.62069 |
| Te9 | 0.33329 0.81360 0.33611 |
| Te10 | 0.32433 0.50902 0.76430 |
| Te11 | 0.76156 0.53011 0.17778 |
| Te12 | 0.34306 0.92533 0.49424 |
| Te13 | 0.81074 0.62289 0.90325 |
| Te14 | 0.82684 0.31295 0.33874 |
| Te15 | 0.28760 0.21638 0.61931 |
| Te16 | 0.29988 0.74106 0.04580 |
| Te17 | 0.85771 0.05206 0.62102 |
| Te18 | 0.33338 0.14195 0.33705 |
| Te19 | 0.32465 0.83636 0.76406 |
| Te20 | 0.76228 0.86469 0.17748 |
| Te21 | 0.34686 0.25772 0.49388 |
| Te22 | 0.81076 0.95661 0.90308 |
| Te23 | 0.83071 0.64210 0.33768 |
| Te24 | 0.35973 0.55343 0.62054 |
| Te25 | 0.29655 0.07412 0.04800 |
| Te26 | 0.85464 0.38218 0.61918 |
| Te27 | 0.39230 0.47758 0.33854 |
| Pb1 | 0.20406 0.35098 0.21192 |
| Pb2 | 0.82199 0.33673 0.76411 |
| Pb3 | 0.20455 0.68651 0.21053 |

On the 8×3×2 k-mesh, r²SCAN+rVV10 gives this structure no gap. The levels are filled as a metal's, with a Gaussian smearing of 0.1 eV, and the frequencies can depend on both that width and the mesh. The response to an electric field wasn't calculated, as that is done here only for gaps above 0.3 eV.

### Displaced cells and force constants

Each atom that symmetry doesn't relate to an earlier one was moved by 0.015 Å, in as many directions as its site's symmetry needs, and in both senses unless symmetry turns one into the other. That takes 252 cells, where there would be 252 without symmetry. Our DFT code returned these energies in eV (at zero smearing) and forces along x, y and z in eV/Å, with the shifts in Å:

```
at rest; energy -289569.462782
Sr1 0.00021 -0.00021 -0.00062
Sr2 -0.00042 0.00027 -0.00020
Sr3 -0.00097 -0.00038 0.00030
Sn1 -0.00041 -0.00110 0.00211
Sn2 0.00001 -0.00147 0.00028
Sn3 -0.00020 0.00074 0.00124
Sn4 -0.00011 0.00013 -0.00132
Sn5 -0.00011 0.00077 -0.00032
Sn6 0.00010 0.00049 -0.00196
Sn7 0.00019 0.00027 0.00040
Sn8 0.00020 -0.00031 0.00042
Sn9 -0.00030 0.00111 -0.00107
Te1 -0.00006 0.00033 -0.00039
Te2 0.00007 -0.00072 -0.00282
Te3 0.00047 0.00038 -0.00012
Te4 0.00032 0.00018 0.00003
Te5 0.00012 -0.00068 0.00083
Te6 -0.00085 0.00017 0.00002
Te7 0.00026 -0.00076 0.00025
Te8 0.00049 -0.00010 -0.00053
Te9 0.00071 0.00025 0.00000
Te10 -0.00010 -0.00086 -0.00048
Te11 -0.00165 0.00059 -0.00044
Te12 -0.00034 -0.00030 -0.00015
Te13 0.00018 0.00039 0.00142
Te14 -0.00157 0.00027 -0.00032
Te15 -0.00035 -0.00015 -0.00017
Te16 0.00017 0.00028 -0.00020
Te17 0.00031 -0.00059 0.00041
Te18 0.00131 -0.00007 0.00072
Te19 0.00018 0.00029 -0.00020
Te20 -0.00030 0.00135 0.00160
Te21 0.00112 0.00003 -0.00088
Te22 0.00016 -0.00069 -0.00058
Te23 -0.00094 -0.00045 0.00008
Te24 -0.00018 0.00015 -0.00007
Te25 -0.00017 0.00073 0.00048
Te26 -0.00063 0.00073 0.00053
Te27 0.00066 0.00034 -0.00120
Pb1 0.00074 -0.00070 0.00118
Pb2 0.00054 -0.00001 0.00017
Pb3 0.00116 -0.00070 0.00165

Sr1 moved by 0.01500 0.00000 0.00000; energy -289569.462320
Sr1 -0.06157 -0.00152 0.00353
Sr2 -0.00094 0.00027 -0.00008
Sr3 -0.00146 -0.00054 0.00026
Sn1 -0.00037 -0.00112 0.00209
Sn2 0.00004 -0.00150 0.00032
Sn3 -0.00019 0.00072 0.00129
Sn4 -0.00010 0.00015 -0.00132
Sn5 -0.00004 0.00079 -0.00034
Sn6 0.00011 0.00049 -0.00195
Sn7 0.00046 0.00030 0.00014
Sn8 0.00027 -0.00030 0.00040
Sn9 -0.00021 0.00102 -0.00128
Te1 -0.00008 0.00034 -0.00047
Te2 0.00008 -0.00073 -0.00277
Te3 0.02635 0.00199 -0.00111
Te4 0.00030 0.00019 0.00001
Te5 -0.00015 -0.00076 0.00094
Te6 -0.00090 -0.00015 0.00001
Te7 0.00025 -0.00076 0.00029
Te8 0.00080 -0.00007 0.00001
Te9 0.01119 -0.00008 -0.00352
Te10 -0.00022 -0.00087 -0.00041
Te11 -0.00160 0.00052 -0.00043
Te12 0.02602 -0.00035 -0.00019
Te13 0.00002 0.00037 0.00145
Te14 -0.00159 0.00022 -0.00022
Te15 -0.00031 -0.00015 -0.00006
Te16 0.00015 0.00027 -0.00023
Te17 0.00027 -0.00059 0.00032
Te18 0.00146 -0.00006 0.00060
Te19 0.00007 0.00030 -0.00004
Te20 -0.00027 0.00141 0.00163
Te21 0.00113 0.00007 -0.00089
Te22 0.00015 -0.00068 -0.00060
Te23 -0.00121 -0.00030 -0.00033
Te24 -0.00021 0.00051 0.00020
Te25 -0.00018 0.00074 0.00041
Te26 -0.00063 0.00070 0.00036
Te27 0.00076 0.00044 -0.00109
Pb1 0.00075 -0.00064 0.00109
Pb2 0.00056 -0.00001 0.00023
Pb3 0.00104 -0.00063 0.00176

Sr1 moved by -0.01500 0.00000 0.00000; energy -289569.462317
Sr1 0.06200 0.00108 -0.00505
Sr2 0.00010 0.00026 -0.00032
Sr3 -0.00049 -0.00020 0.00033
Sn1 -0.00045 -0.00108 0.00214
Sn2 -0.00001 -0.00144 0.00023
Sn3 -0.00021 0.00076 0.00119
Sn4 -0.00012 0.00011 -0.00132
Sn5 -0.00017 0.00076 -0.00029
Sn6 0.00009 0.00049 -0.00197
Sn7 -0.00009 0.00023 0.00064
Sn8 0.00014 -0.00031 0.00044
Sn9 -0.00040 0.00121 -0.00085
Te1 -0.00004 0.00032 -0.00032
Te2 0.00005 -0.00071 -0.00288
Te3 -0.02542 -0.00228 0.00123
Te4 0.00035 0.00018 0.00004
Te5 0.00039 -0.00061 0.00070
Te6 -0.00079 0.00047 0.00009
Te7 0.00028 -0.00075 0.00020
Te8 0.00016 -0.00012 -0.00104
Te9 -0.00975 0.00057 0.00299
Te10 0.00003 -0.00085 -0.00058
Te11 -0.00170 0.00066 -0.00046
Te12 -0.02673 0.00081 0.00026
Te13 0.00033 0.00040 0.00138
Te14 -0.00156 0.00030 -0.00042
Te15 -0.00040 -0.00014 -0.00028
Te16 0.00019 0.00029 -0.00018
Te17 0.00035 -0.00059 0.00050
Te18 0.00115 -0.00008 0.00083
Te19 0.00029 0.00029 -0.00038
Te20 -0.00033 0.00130 0.00156
Te21 0.00110 -0.00002 -0.00087
Te22 0.00017 -0.00070 -0.00057
Te23 -0.00067 -0.00058 0.00050
Te24 -0.00014 -0.00019 -0.00029
Te25 -0.00016 0.00072 0.00053
Te26 -0.00062 0.00074 0.00070
Te27 0.00056 0.00025 -0.00133
Pb1 0.00073 -0.00076 0.00128
Pb2 0.00051 -0.00001 0.00011
Pb3 0.00127 -0.00078 0.00155

Sr1 moved by 0.00001 0.01500 0.00000; energy -289569.462239
Sr1 -0.00108 -0.07562 -0.00271
Sr2 -0.00035 0.00746 -0.00155
Sr3 -0.00110 0.00634 0.00146
Sn1 -0.00039 -0.00084 0.00174
Sn2 0.00000 -0.00067 0.00089
Sn3 -0.00022 0.00118 0.00098
Sn4 -0.00011 -0.00029 -0.00106
Sn5 -0.00012 0.00070 -0.00164
Sn6 0.00011 0.00067 -0.00154
Sn7 0.00020 -0.00117 0.00045
Sn8 0.00020 -0.00051 0.00183
Sn9 0.00063 0.00089 -0.00302
Te1 -0.00008 0.00014 -0.00032
Te2 0.00004 -0.00095 -0.00252
Te3 0.00230 0.02747 -0.00522
Te4 0.00033 -0.00010 0.00071
Te5 -0.00174 0.00295 -0.00047
Te6 -0.00069 -0.00026 0.01135
Te7 0.00028 -0.00073 0.00105
Te8 0.00041 -0.00067 -0.00055
Te9 0.00247 -0.00053 -0.00002
Te10 -0.00031 -0.00052 0.00359
Te11 -0.00136 0.00058 -0.00084
Te12 -0.00111 0.02784 0.00529
Te13 0.00017 0.00068 0.00139
Te14 -0.00242 -0.00028 -0.00042
Te15 -0.00029 -0.00002 -0.00027
Te16 0.00013 0.00019 -0.00120
Te17 0.00083 0.00012 -0.00076
Te18 0.00216 0.00053 0.00134
Te19 0.00028 0.00033 -0.00421
Te20 -0.00024 0.00175 0.00121
Te21 0.00113 -0.00172 -0.00087
Te22 0.00016 -0.00091 -0.00117
Te23 -0.00077 0.00449 0.00397
Te24 -0.00021 -0.00057 -0.01113
Te25 -0.00018 0.00076 0.00106
Te26 -0.00119 0.00137 0.00177
Te27 0.00096 0.00089 -0.00220
Pb1 0.00077 -0.00012 0.00098
Pb2 0.00057 0.00066 -0.00047
Pb3 -0.00018 -0.00151 0.00311

Sr1 moved by -0.00001 -0.01500 0.00000; energy -289569.462194
Sr1 0.00162 0.07524 0.00095
Sr2 -0.00048 -0.00678 0.00115
Sr3 -0.00084 -0.00723 -0.00086
Sn1 -0.00043 -0.00136 0.00249
Sn2 0.00002 -0.00225 -0.00034
Sn3 -0.00019 0.00030 0.00149
Sn4 -0.00011 0.00055 -0.00158
Sn5 -0.00010 0.00085 0.00102
Sn6 0.00009 0.00031 -0.00238
Sn7 0.00018 0.00171 0.00033
Sn8 0.00020 -0.00010 -0.00099
Sn9 -0.00122 0.00133 0.00089
Te1 -0.00005 0.00053 -0.00046
Te2 0.00010 -0.00050 -0.00313
Te3 -0.00142 -0.02751 0.00534
Te4 0.00031 0.00047 -0.00066
Te5 0.00199 -0.00419 0.00196
Te6 -0.00100 0.00061 -0.01124
Te7 0.00024 -0.00078 -0.00056
Te8 0.00057 0.00047 -0.00051
Te9 -0.00110 0.00102 0.00012
Te10 0.00011 -0.00120 -0.00458
Te11 -0.00194 0.00059 -0.00006
Te12 0.00040 -0.02764 -0.00521
Te13 0.00018 0.00009 0.00144
Te14 -0.00073 0.00081 -0.00022
Te15 -0.00041 -0.00027 -0.00007
Te16 0.00021 0.00036 0.00079
Te17 -0.00021 -0.00130 0.00159
Te18 0.00046 -0.00063 0.00008
Te19 0.00008 0.00025 0.00380
Te20 -0.00037 0.00096 0.00199
Te21 0.00110 0.00177 -0.00089
Te22 0.00016 -0.00046 0.00000
Te23 -0.00111 -0.00557 -0.00404
Te24 -0.00014 0.00086 0.01105
Te25 -0.00016 0.00069 -0.00012
Te26 -0.00007 0.00008 -0.00069
Te27 0.00037 -0.00024 -0.00023
Pb1 0.00071 -0.00127 0.00139
Pb2 0.00050 -0.00070 0.00080
Pb3 0.00250 0.00012 0.00020

Sr1 moved by 0.00023 0.00293 0.01471; energy -289569.462547
Sr1 0.00316 -0.01683 -0.04516
Sr2 -0.00025 0.00302 -0.00232
Sr3 -0.00108 -0.00039 -0.00117
Sn1 -0.00045 -0.00116 0.00254
Sn2 -0.00001 -0.00110 0.00067
Sn3 -0.00020 0.00083 0.00158
Sn4 -0.00013 0.00003 -0.00015
Sn5 -0.00011 0.00049 0.00012
Sn6 0.00008 0.00065 -0.00118
Sn7 0.00047 0.00004 0.00471
Sn8 0.00022 -0.00014 0.00145
Sn9 -0.00057 0.00070 0.00015
Te1 0.00000 0.00043 -0.00058
Te2 -0.00012 -0.00064 -0.00325
Te3 0.00054 -0.00291 0.00272
Te4 0.00032 0.00022 -0.00006
Te5 -0.00056 -0.00666 0.00526
Te6 -0.00205 0.00343 0.00603
Te7 0.00026 -0.00073 -0.00041
Te8 0.00097 -0.00027 -0.00051
Te9 -0.00209 -0.00089 0.01838
Te10 0.00005 -0.00096 -0.00092
Te11 -0.00180 0.00020 -0.00130
Te12 -0.00016 0.01411 0.00463
Te13 0.00019 0.00051 -0.00025
Te14 -0.00178 -0.00062 -0.00015
Te15 -0.00103 -0.00015 0.00019
Te16 0.00016 0.00026 -0.00139
Te17 0.00146 -0.00022 -0.00016
Te18 0.00097 0.00086 0.00089
Te19 0.00032 0.00028 -0.00225
Te20 -0.00037 0.00161 0.00094
Te21 0.00115 -0.00034 -0.00104
Te22 0.00014 -0.00082 -0.00089
Te23 0.00159 0.01006 0.00732
Te24 -0.00131 -0.00329 0.00135
Te25 -0.00012 0.00074 -0.00017
Te26 0.00027 0.00065 0.00044
Te27 -0.00010 -0.00021 -0.00171
Pb1 0.00088 -0.00050 0.00163
Pb2 0.00050 -0.00008 0.00029
Pb3 0.00058 -0.00019 0.00376

Sr1 moved by -0.00023 -0.00293 -0.01471; energy -289569.462300
Sr1 -0.00291 0.01627 0.04504
Sr2 -0.00059 -0.00248 0.00190
Sr3 -0.00086 -0.00034 0.00175
Sn1 -0.00037 -0.00104 0.00171
Sn2 0.00004 -0.00183 -0.00013
Sn3 -0.00020 0.00065 0.00090
Sn4 -0.00009 0.00023 -0.00246
Sn5 -0.00011 0.00105 -0.00076
Sn6 0.00012 0.00033 -0.00272
Sn7 -0.00009 0.00050 -0.00390
Sn8 0.00019 -0.00047 -0.00062
Sn9 -0.00004 0.00151 -0.00222
Te1 -0.00012 0.00023 -0.00019
Te2 0.00024 -0.00081 -0.00241
Te3 0.00042 0.00375 -0.00307
Te4 0.00032 0.00014 0.00012
Te5 0.00086 0.00551 -0.00379
Te6 0.00034 -0.00304 -0.00602
Te7 0.00027 -0.00078 0.00090
Te8 0.00000 0.00007 -0.00018
Te9 0.00360 0.00143 -0.01911
Te10 -0.00025 -0.00075 -0.00001
Te11 -0.00151 0.00097 0.00038
Te12 -0.00050 -0.01444 -0.00501
Te13 0.00016 0.00026 0.00307
Te14 -0.00134 0.00119 -0.00049
Te15 0.00033 -0.00014 -0.00056
Te16 0.00018 0.00029 0.00097
Te17 -0.00083 -0.00098 0.00101
Te18 0.00163 -0.00106 0.00055
Te19 0.00003 0.00031 0.00189
Te20 -0.00025 0.00111 0.00224
Te21 0.00108 0.00038 -0.00071
Te22 0.00018 -0.00055 -0.00027
Te23 -0.00346 -0.01146 -0.00761
Te24 0.00095 0.00355 -0.00157
Te25 -0.00022 0.00072 0.00109
Te26 -0.00152 0.00082 0.00064
Te27 0.00142 0.00092 -0.00070
Pb1 0.00060 -0.00088 0.00079
Pb2 0.00057 0.00006 0.00004
Pb3 0.00173 -0.00119 -0.00039

Sr2 moved by 0.01500 0.00000 0.00000; energy -289569.462304
Sr1 -0.00031 -0.00014 -0.00046
Sr2 -0.06295 0.00184 0.00438
Sr3 -0.00143 -0.00023 0.00029
Sn1 -0.00040 -0.00109 0.00216
Sn2 0.00036 -0.00153 0.00036
Sn3 -0.00012 0.00076 0.00135
Sn4 -0.00008 0.00010 -0.00129
Sn5 -0.00009 0.00077 -0.00026
Sn6 0.00011 0.00051 -0.00198
Sn7 0.00022 0.00026 0.00038
Sn8 0.00027 -0.00030 0.00041
Sn9 -0.00020 0.00124 -0.00124
Te1 -0.00021 0.00034 -0.00062
Te2 0.00010 -0.00079 -0.00284
Te3 0.00049 0.00034 -0.00009
Te4 0.00030 0.00017 -0.00004
Te5 -0.00014 -0.00055 0.00096
Te6 -0.00098 0.00010 -0.00013
Te7 0.00026 -0.00073 0.00016
Te8 0.00044 -0.00013 -0.00044
Te9 0.00088 0.00022 -0.00013
Te10 -0.00011 -0.00083 -0.00052
Te11 -0.00158 0.00066 -0.00044
Te12 0.02686 -0.00078 0.00022
Te13 0.00015 0.00038 0.00141
Te14 -0.00177 0.00010 -0.00081
Te15 -0.00030 -0.00011 -0.00016
Te16 0.00016 0.00026 -0.00020
Te17 0.00065 -0.00077 0.00039
Te18 0.01191 0.00033 -0.00304
Te19 0.00005 0.00031 -0.00021
Te20 -0.00033 0.00136 0.00166
Te21 0.02666 -0.00133 -0.00170
Te22 -0.00001 -0.00067 -0.00057
Te23 -0.00096 -0.00039 0.00016
Te24 -0.00001 0.00018 -0.00007
Te25 -0.00018 0.00071 0.00037
Te26 -0.00075 0.00074 0.00054
Te27 0.00074 0.00021 -0.00108
Pb1 0.00058 -0.00077 0.00135
Pb2 0.00055 0.00001 0.00022
Pb3 0.00117 -0.00076 0.00158

Sr2 moved by -0.01500 0.00000 0.00000; energy -289569.462323
Sr1 0.00073 -0.00027 -0.00079
Sr2 0.06210 -0.00124 -0.00504
Sr3 -0.00052 -0.00054 0.00030
Sn1 -0.00042 -0.00110 0.00207
Sn2 -0.00034 -0.00141 0.00018
Sn3 -0.00028 0.00072 0.00113
Sn4 -0.00014 0.00016 -0.00135
Sn5 -0.00013 0.00078 -0.00037
Sn6 0.00009 0.00046 -0.00194
Sn7 0.00016 0.00027 0.00042
Sn8 0.00013 -0.00031 0.00043
Sn9 -0.00040 0.00099 -0.00088
Te1 0.00008 0.00032 -0.00019
Te2 0.00004 -0.00066 -0.00281
Te3 0.00045 0.00043 -0.00015
Te4 0.00034 0.00019 0.00009
Te5 0.00038 -0.00080 0.00068
Te6 -0.00072 0.00025 0.00024
Te7 0.00027 -0.00078 0.00033
Te8 0.00054 -0.00007 -0.00060
Te9 0.00053 0.00027 0.00013
Te10 -0.00008 -0.00088 -0.00045
Te11 -0.00172 0.00052 -0.00045
Te12 -0.02756 -0.00091 -0.00015
Te13 0.00020 0.00039 0.00142
Te14 -0.00138 0.00041 0.00016
Te15 -0.00042 -0.00019 -0.00013
Te16 0.00018 0.00029 -0.00022
Te17 -0.00003 -0.00041 0.00045
Te18 -0.00925 -0.00047 0.00395
Te19 0.00030 0.00027 -0.00021
Te20 -0.00028 0.00135 0.00154
Te21 -0.02441 0.00242 0.00029
Te22 0.00033 -0.00070 -0.00059
Te23 -0.00091 -0.00052 0.00000
Te24 -0.00034 0.00013 -0.00007
Te25 -0.00016 0.00075 0.00056
Te26 -0.00051 0.00072 0.00052
Te27 0.00059 0.00047 -0.00134
Pb1 0.00088 -0.00061 0.00103
Pb2 0.00052 -0.00003 0.00012
Pb3 0.00115 -0.00064 0.00173

Sr2 moved by 0.00001 0.01500 0.00000; energy -289569.462201
Sr1 0.00022 0.00683 0.00076
Sr2 0.00112 -0.07507 0.00206
Sr3 -0.00089 0.00597 -0.00082
Sn1 -0.00045 -0.00098 0.00227
Sn2 -0.00002 -0.00258 0.00045
Sn3 -0.00036 0.00060 0.00291
Sn4 -0.00011 0.00031 -0.00186
Sn5 -0.00013 0.00120 -0.00039
Sn6 0.00008 0.00023 -0.00183
Sn7 0.00017 0.00110 -0.00024
Sn8 0.00019 -0.00041 -0.00087
Sn9 -0.00139 0.00056 0.00112
Te1 -0.00032 0.00052 -0.00420
Te2 -0.00001 -0.00026 -0.00284
Te3 0.00048 -0.00138 -0.00014
Te4 0.00038 0.00001 -0.00064
Te5 0.00203 0.00255 0.00171
Te6 -0.00023 0.00024 -0.01127
Te7 0.00030 -0.00073 0.00040
Te8 0.00033 0.00029 0.00054
Te9 -0.00013 0.00078 -0.00063
Te10 -0.00016 -0.00107 -0.00049
Te11 -0.00191 0.00026 0.00012
Te12 0.00018 0.02753 -0.00528
Te13 0.00023 0.00009 0.00211
Te14 -0.00173 0.00537 -0.00447
Te15 -0.00030 -0.00041 0.01076
Te16 0.00020 0.00022 0.00060
Te17 -0.00081 -0.00138 0.00032
Te18 -0.00047 -0.00087 0.00083
Te19 0.00002 0.00031 0.00378
Te20 -0.00019 0.00151 0.00151
Te21 -0.00008 0.02784 0.00389
Te22 0.00026 -0.00038 -0.00075
Te23 -0.00007 -0.00094 0.00016
Te24 0.00074 0.00056 0.00001
Te25 -0.00009 0.00067 -0.00093
Te26 -0.00115 0.00096 -0.00071
Te27 0.00030 0.00082 -0.00019
Pb1 0.00199 -0.00127 -0.00003
Pb2 0.00053 0.00049 0.00083
Pb3 0.00126 -0.00011 0.00149

Sr2 moved by -0.00001 -0.01500 0.00000; energy -289569.462233
Sr1 0.00020 -0.00740 -0.00201
Sr2 -0.00186 0.07558 -0.00297
Sr3 -0.00106 -0.00660 0.00142
Sn1 -0.00037 -0.00121 0.00196
Sn2 0.00004 -0.00036 0.00008
Sn3 -0.00005 0.00088 -0.00043
Sn4 -0.00011 -0.00005 -0.00078
Sn5 -0.00009 0.00035 -0.00024
Sn6 0.00012 0.00074 -0.00209
Sn7 0.00021 -0.00058 0.00103
Sn8 0.00021 -0.00020 0.00171
Sn9 0.00080 0.00167 -0.00325
Te1 0.00020 0.00014 0.00340
Te2 0.00014 -0.00118 -0.00281
Te3 0.00046 0.00215 -0.00011
Te4 0.00027 0.00035 0.00070
Te5 -0.00178 -0.00402 -0.00022
Te6 -0.00146 0.00008 0.01138
Te7 0.00023 -0.00079 0.00009
Te8 0.00066 -0.00049 -0.00157
Te9 0.00154 -0.00031 0.00061
Te10 -0.00004 -0.00065 -0.00048
Te11 -0.00139 0.00093 -0.00101
Te12 -0.00089 -0.02895 0.00536
Te13 0.00012 0.00068 0.00072
Te14 -0.00141 -0.00467 0.00359
Te15 -0.00042 0.00013 -0.01103
Te16 0.00014 0.00033 -0.00101
Te17 0.00143 0.00020 0.00048
Te18 0.00304 0.00073 0.00070
Te19 0.00034 0.00027 -0.00419
Te20 -0.00042 0.00119 0.00168
Te21 0.00228 -0.02698 -0.00530
Te22 0.00007 -0.00099 -0.00041
Te23 -0.00182 0.00004 0.00001
Te24 -0.00110 -0.00027 -0.00016
Te25 -0.00025 0.00079 0.00188
Te26 -0.00011 0.00051 0.00179
Te27 0.00102 -0.00011 -0.00223
Pb1 -0.00051 -0.00012 0.00241
Pb2 0.00054 -0.00051 -0.00049
Pb3 0.00107 -0.00129 0.00182

Sr2 moved by 0.00023 0.00293 0.01471; energy -289569.462560
Sr1 0.00032 -0.00013 -0.00220
Sr2 0.00348 -0.01209 -0.04312
Sr3 -0.00105 0.00209 -0.00154
Sn1 -0.00044 -0.00107 0.00285
Sn2 -0.00019 -0.00183 0.00489
Sn3 -0.00025 0.00100 0.00246
Sn4 -0.00013 0.00012 -0.00083
Sn5 -0.00009 0.00087 -0.00005
Sn6 0.00005 0.00048 -0.00084
Sn7 0.00021 0.00018 0.00056
Sn8 0.00022 -0.00058 0.00083
Sn9 -0.00110 0.00143 0.00114
Te1 -0.00021 0.00062 -0.00237
Te2 -0.00001 -0.00096 -0.00342
Te3 0.00048 0.00008 -0.00025
Te4 0.00034 0.00005 -0.00033
Te5 0.00014 0.00643 0.00524
Te6 0.00081 -0.00431 0.00149
Te7 0.00028 -0.00077 -0.00018
Te8 -0.00044 0.00048 -0.00056
Te9 0.00009 -0.00057 -0.00012
Te10 -0.00013 -0.00102 -0.00068
Te11 -0.00192 0.00096 -0.00095
Te12 0.00003 -0.00372 0.00246
Te13 0.00019 0.00045 0.00140
Te14 0.00070 -0.00835 0.00549
Te15 -0.00043 0.00388 0.00524
Te16 0.00016 0.00025 -0.00085
Te17 -0.00036 -0.00026 -0.00003
Te18 -0.00231 0.00071 0.01929
Te19 0.00016 0.00035 -0.00060
Te20 -0.00046 0.00132 0.00092
Te21 0.00077 0.01383 0.00364
Te22 0.00011 -0.00075 -0.00237
Te23 -0.00086 0.00028 0.00028
Te24 0.00026 0.00076 0.00032
Te25 -0.00006 0.00071 -0.00109
Te26 -0.00090 -0.00011 0.00002
Te27 -0.00006 0.00113 -0.00136
Pb1 0.00074 -0.00142 0.00262
Pb2 0.00054 0.00026 0.00051
Pb3 0.00131 -0.00079 0.00213

Sr2 moved by -0.00023 -0.00293 -0.01471; energy -289569.462323
Sr1 0.00010 -0.00027 0.00094
Sr2 -0.00449 0.01237 0.04377
Sr3 -0.00089 -0.00286 0.00211
Sn1 -0.00038 -0.00113 0.00140
Sn2 0.00021 -0.00111 -0.00433
Sn3 -0.00015 0.00048 0.00002
Sn4 -0.00009 0.00014 -0.00179
Sn5 -0.00013 0.00067 -0.00058
Sn6 0.00015 0.00050 -0.00306
Sn7 0.00017 0.00035 0.00023
Sn8 0.00018 -0.00003 0.00000
Sn9 0.00049 0.00081 -0.00322
Te1 0.00009 0.00004 0.00162
Te2 0.00014 -0.00049 -0.00225
Te3 0.00046 0.00069 0.00002
Te4 0.00030 0.00032 0.00038
Te5 0.00017 -0.00814 -0.00398
Te6 -0.00248 0.00460 -0.00153
Te7 0.00025 -0.00074 0.00066
Te8 0.00141 -0.00067 -0.00046
Te9 0.00132 0.00111 0.00012
Te10 -0.00007 -0.00069 -0.00027
Te11 -0.00139 0.00023 0.00004
Te12 -0.00071 0.00320 -0.00286
Te13 0.00016 0.00032 0.00144
Te14 -0.00385 0.00915 -0.00632
Te15 -0.00028 -0.00412 -0.00562
Te16 0.00018 0.00030 0.00044
Te17 0.00097 -0.00092 0.00120
Te18 0.00503 -0.00083 -0.01858
Te19 0.00020 0.00023 0.00024
Te20 -0.00015 0.00139 0.00225
Te21 0.00146 -0.01354 -0.00548
Te22 0.00021 -0.00063 0.00119
Te23 -0.00101 -0.00122 -0.00012
Te24 -0.00062 -0.00047 -0.00050
Te25 -0.00028 0.00075 0.00202
Te26 -0.00036 0.00156 0.00107
Te27 0.00138 -0.00048 -0.00104
Pb1 0.00073 0.00001 -0.00019
Pb2 0.00053 -0.00029 -0.00018
Pb3 0.00101 -0.00061 0.00122

Sr3 moved by 0.01500 0.00000 0.00000; energy -289569.462302
Sr1 -0.00028 -0.00035 -0.00070
Sr2 -0.00088 0.00036 -0.00029
Sr3 -0.06226 -0.00006 -0.00616
Sn1 -0.00038 -0.00110 0.00223
Sn2 0.00004 -0.00150 0.00028
Sn3 -0.00014 0.00072 0.00135
Sn4 -0.00011 0.00014 -0.00120
Sn5 -0.00004 0.00079 -0.00024
Sn6 0.00014 0.00049 -0.00188
Sn7 0.00022 0.00030 0.00039
Sn8 0.00022 -0.00031 0.00047
Sn9 -0.00032 0.00111 -0.00107
Te1 -0.00017 0.00031 -0.00058
Te2 0.00010 -0.00080 -0.00289
Te3 0.02744 0.00287 0.00088
Te4 0.00018 0.00018 -0.00007
Te5 0.00023 -0.00070 0.00080
Te6 -0.00062 0.00013 -0.00001
Te7 0.00024 -0.00076 0.00011
Te8 0.00041 -0.00005 -0.00046
Te9 0.00072 0.00051 0.00009
Te10 -0.00019 -0.00090 -0.00059
Te11 -0.00160 0.00058 -0.00051
Te12 -0.00032 -0.00030 -0.00014
Te13 0.00015 0.00038 0.00135
Te14 -0.00145 0.00062 0.00026
Te15 -0.00039 -0.00022 -0.00013
Te16 0.00016 0.00027 -0.00031
Te17 0.00015 -0.00064 0.00047
Te18 0.00132 -0.00027 0.00084
Te19 0.00016 0.00028 -0.00020
Te20 -0.00025 0.00143 0.00154
Te21 0.02694 -0.00290 0.00007
Te22 0.00014 -0.00067 -0.00061
Te23 -0.00088 -0.00084 0.00073
Te24 -0.00034 0.00039 0.00010
Te25 -0.00016 0.00073 0.00037
Te26 -0.00011 0.00083 0.00014
Te27 0.00958 0.00031 0.00193
Pb1 0.00052 -0.00046 0.00145
Pb2 0.00086 0.00004 0.00034
Pb3 0.00098 -0.00093 0.00190

Sr3 moved by -0.01500 0.00000 0.00000; energy -289569.462344
Sr1 0.00069 -0.00009 -0.00054
Sr2 0.00003 0.00020 -0.00011
Sr3 0.06028 -0.00073 0.00652
Sn1 -0.00044 -0.00110 0.00199
Sn2 -0.00002 -0.00145 0.00027
Sn3 -0.00027 0.00076 0.00114
Sn4 -0.00011 0.00013 -0.00144
Sn5 -0.00018 0.00076 -0.00038
Sn6 0.00007 0.00049 -0.00204
Sn7 0.00016 0.00024 0.00041
Sn8 0.00018 -0.00031 0.00037
Sn9 -0.00027 0.00111 -0.00106
Te1 0.00005 0.00035 -0.00023
Te2 0.00003 -0.00065 -0.00276
Te3 -0.02649 -0.00100 -0.00080
Te4 0.00047 0.00018 0.00013
Te5 0.00000 -0.00066 0.00085
Te6 -0.00108 0.00021 0.00006
Te7 0.00029 -0.00075 0.00038
Te8 0.00057 -0.00014 -0.00059
Te9 0.00069 -0.00002 -0.00009
Te10 0.00000 -0.00082 -0.00041
Te11 -0.00170 0.00060 -0.00038
Te12 -0.00037 -0.00031 -0.00016
Te13 0.00020 0.00039 0.00148
Te14 -0.00167 -0.00008 -0.00090
Te15 -0.00033 -0.00006 -0.00016
Te16 0.00018 0.00028 -0.00010
Te17 0.00047 -0.00055 0.00035
Te18 0.00130 0.00014 0.00059
Te19 0.00019 0.00031 -0.00020
Te20 -0.00036 0.00128 0.00166
Te21 -0.02467 0.00189 -0.00152
Te22 0.00019 -0.00070 -0.00055
Te23 -0.00097 -0.00009 -0.00057
Te24 -0.00001 -0.00010 -0.00018
Te25 -0.00018 0.00073 0.00057
Te26 -0.00114 0.00063 0.00092
Te27 -0.00830 0.00038 -0.00480
Pb1 0.00095 -0.00093 0.00093
Pb2 0.00021 -0.00007 -0.00002
Pb3 0.00133 -0.00047 0.00141

Sr3 moved by 0.00001 0.01500 0.00000; energy -289569.462198
Sr1 0.00004 0.00664 -0.00200
Sr2 -0.00027 0.00650 0.00107
Sr3 -0.00077 -0.07727 -0.00048
Sn1 -0.00039 -0.00146 0.00234
Sn2 0.00001 -0.00078 -0.00052
Sn3 -0.00002 0.00062 -0.00015
Sn4 -0.00010 0.00039 -0.00102
Sn5 -0.00008 0.00056 0.00109
Sn6 0.00011 0.00058 -0.00253
Sn7 0.00022 0.00121 0.00104
Sn8 0.00021 0.00012 0.00032
Sn9 -0.00012 0.00162 -0.00130
Te1 0.00021 0.00008 0.00337
Te2 0.00018 -0.00081 -0.00312
Te3 0.00212 0.02929 0.00471
Te4 0.00026 0.00044 -0.00001
Te5 0.00004 -0.00162 0.00084
Te6 -0.00179 0.00055 -0.00002
Te7 0.00021 -0.00083 -0.00074
Te8 0.00074 0.00034 -0.00156
Te9 0.00003 0.00111 0.00074
Te10 0.00016 -0.00122 -0.00464
Te11 -0.00167 0.00123 -0.00065
Te12 -0.00036 -0.00213 -0.00018
Te13 0.00011 0.00022 0.00072
Te14 -0.00075 0.00489 0.00315
Te15 -0.00045 0.00005 -0.01115
Te16 0.00019 0.00042 -0.00003
Te17 0.00075 -0.00035 0.00165
Te18 0.00207 0.00081 -0.00002
Te19 0.00027 0.00001 -0.00019
Te20 -0.00050 0.00097 0.00210
Te21 -0.00150 0.02748 -0.00464
Te22 0.00007 -0.00094 0.00021
Te23 -0.00182 0.00420 -0.00346
Te24 -0.00090 0.00039 0.01129
Te25 -0.00025 0.00071 0.00128
Te26 0.00064 0.00003 0.00062
Te27 0.00074 -0.00067 -0.00117
Pb1 -0.00044 -0.00138 0.00267
Pb2 0.00054 -0.00080 0.00010
Pb3 0.00232 -0.00119 0.00032

Sr3 moved by -0.00001 -0.01500 0.00000; energy -289569.462213
Sr1 0.00038 -0.00693 0.00075
Sr2 -0.00058 -0.00607 -0.00147
Sr3 -0.00134 0.07651 0.00068
Sn1 -0.00044 -0.00074 0.00189
Sn2 0.00002 -0.00217 0.00107
Sn3 -0.00039 0.00086 0.00263
Sn4 -0.00012 -0.00013 -0.00162
Sn5 -0.00014 0.00099 -0.00172
Sn6 0.00009 0.00039 -0.00140
Sn7 0.00016 -0.00067 -0.00025
Sn8 0.00020 -0.00073 0.00052
Sn9 -0.00047 0.00061 -0.00083
Te1 -0.00033 0.00058 -0.00417
Te2 -0.00005 -0.00064 -0.00253
Te3 -0.00113 -0.02766 -0.00460
Te4 0.00039 -0.00008 0.00006
Te5 0.00020 0.00027 0.00081
Te6 0.00009 -0.00021 0.00005
Te7 0.00031 -0.00068 0.00123
Te8 0.00024 -0.00053 0.00052
Te9 0.00140 -0.00060 -0.00075
Te10 -0.00035 -0.00050 0.00365
Te11 -0.00163 -0.00005 -0.00024
Te12 -0.00033 0.00153 -0.00012
Te13 0.00024 0.00054 0.00211
Te14 -0.00240 -0.00452 -0.00402
Te15 -0.00026 -0.00035 0.01089
Te16 0.00015 0.00014 -0.00038
Te17 -0.00012 -0.00085 -0.00082
Te18 0.00056 -0.00096 0.00144
Te19 0.00009 0.00058 -0.00019
Te20 -0.00011 0.00174 0.00110
Te21 0.00383 -0.02828 0.00320
Te22 0.00026 -0.00043 -0.00137
Te23 -0.00007 -0.00495 0.00341
Te24 0.00056 -0.00008 -0.01136
Te25 -0.00009 0.00075 -0.00034
Te26 -0.00190 0.00143 0.00042
Te27 0.00060 0.00135 -0.00113
Pb1 0.00192 -0.00001 -0.00030
Pb2 0.00053 0.00077 0.00022
Pb3 0.00001 -0.00021 0.00299

Sr3 moved by 0.00023 0.00293 0.01471; energy -289569.462543
Sr1 0.00014 0.00225 -0.00259
Sr2 -0.00040 0.00042 -0.00157
Sr3 -0.00793 -0.01604 -0.04540
Sn1 -0.00044 -0.00122 0.00344
Sn2 0.00002 -0.00171 0.00033
Sn3 -0.00017 0.00036 0.00171
Sn4 -0.00010 0.00028 -0.00039
Sn5 -0.00007 0.00103 0.00072
Sn6 0.00009 0.00048 -0.00145
Sn7 0.00023 0.00086 0.00083
Sn8 0.00023 -0.00022 0.00077
Sn9 -0.00036 0.00110 -0.00066
Te1 -0.00008 0.00064 -0.00077
Te2 0.00001 -0.00107 -0.00376
Te3 0.00167 0.01435 0.00428
Te4 0.00026 0.00027 -0.00196
Te5 -0.00153 -0.00092 0.00125
Te6 -0.00074 -0.00030 0.00032
Te7 0.00025 -0.00078 -0.00093
Te8 -0.00040 -0.00073 -0.00085
Te9 0.00288 -0.00046 0.00016
Te10 0.00002 -0.00134 -0.00236
Te11 -0.00167 0.00064 -0.00119
Te12 -0.00035 -0.00069 -0.00029
Te13 0.00015 0.00030 0.00100
Te14 -0.00175 0.00758 0.00619
Te15 -0.00066 -0.00485 0.00084
Te16 0.00017 0.00027 -0.00070
Te17 0.00029 0.00055 0.00049
Te18 0.00378 0.00111 0.00053
Te19 0.00018 0.00023 -0.00044
Te20 -0.00040 0.00169 0.00106
Te21 0.00190 -0.00223 0.00160
Te22 0.00015 -0.00061 -0.00064
Te23 -0.00160 -0.00618 0.00540
Te24 0.00137 0.00547 0.00548
Te25 -0.00015 0.00073 -0.00025
Te26 -0.00080 0.00007 0.00383
Te27 0.00427 0.00029 0.01590
Pb1 0.00014 -0.00003 0.00299
Pb2 0.00039 -0.00008 0.00430
Pb3 0.00105 -0.00147 0.00281

Sr3 moved by -0.00023 -0.00293 -0.01471; energy -289569.462290
Sr1 0.00028 -0.00269 0.00132
Sr2 -0.00044 0.00015 0.00115
Sr3 0.00620 0.01513 0.04698
Sn1 -0.00039 -0.00098 0.00082
Sn2 0.00001 -0.00123 0.00022
Sn3 -0.00023 0.00111 0.00076
Sn4 -0.00012 -0.00002 -0.00222
Sn5 -0.00015 0.00051 -0.00136
Sn6 0.00011 0.00050 -0.00245
Sn7 0.00015 -0.00033 -0.00004
Sn8 0.00018 -0.00039 0.00006
Sn9 -0.00024 0.00112 -0.00144
Te1 -0.00004 0.00001 0.00002
Te2 0.00011 -0.00039 -0.00192
Te3 -0.00071 -0.01336 -0.00463
Te4 0.00038 0.00009 0.00200
Te5 0.00180 -0.00043 0.00041
Te6 -0.00096 0.00065 -0.00031
Te7 0.00028 -0.00073 0.00142
Te8 0.00137 0.00053 -0.00017
Te9 -0.00149 0.00096 -0.00016
Te10 -0.00021 -0.00035 0.00142
Te11 -0.00163 0.00055 0.00027
Te12 -0.00034 0.00008 0.00001
Te13 0.00020 0.00047 0.00184
Te14 -0.00141 -0.00744 -0.00730
Te15 -0.00005 0.00452 -0.00126
Te16 0.00017 0.00029 0.00028
Te17 0.00033 -0.00172 0.00035
Te18 -0.00120 -0.00127 0.00090
Te19 0.00018 0.00035 0.00007
Te20 -0.00022 0.00103 0.00212
Te21 0.00031 0.00239 -0.00346
Te22 0.00018 -0.00076 -0.00052
Te23 -0.00027 0.00547 -0.00546
Te24 -0.00169 -0.00512 -0.00567
Te25 -0.00019 0.00073 0.00118
Te26 -0.00046 0.00138 -0.00222
Te27 -0.00311 0.00042 -0.01902
Pb1 0.00133 -0.00135 -0.00055
Pb2 0.00069 0.00005 -0.00397
Pb3 0.00127 0.00005 0.00056

Sn1 moved by 0.01500 0.00000 0.00000; energy -289569.462602
Sr1 0.00025 -0.00020 -0.00067
Sr2 -0.00041 0.00023 -0.00022
Sr3 -0.00094 -0.00035 0.00027
Sn1 -0.02416 0.00024 0.00340
Sn2 0.00009 -0.00150 0.00030
Sn3 0.00038 0.00053 0.00122
Sn4 0.00694 0.00013 -0.00121
Sn5 0.00043 0.00094 -0.00023
Sn6 0.00684 0.00042 -0.00189
Sn7 0.00028 0.00030 0.00041
Sn8 0.00067 -0.00032 0.00052
Sn9 -0.00030 0.00086 -0.00025
Te1 -0.00029 0.00037 -0.00036
Te2 0.00285 -0.00055 -0.00560
Te3 0.00040 0.00036 -0.00011
Te4 0.00022 0.00018 0.00049
Te5 0.00029 -0.00067 0.00076
Te6 -0.00069 0.00021 0.00002
Te7 0.00793 -0.00111 0.00011
Te8 0.00044 -0.00012 -0.00052
Te9 0.00071 0.00022 0.00004
Te10 -0.00038 -0.00090 -0.00042
Te11 -0.00189 0.00057 -0.00051
Te12 -0.00046 -0.00030 -0.00015
Te13 -0.00098 0.00038 0.00129
Te14 -0.00137 0.00029 -0.00046
Te15 -0.00029 -0.00020 -0.00023
Te16 -0.00624 0.00026 -0.00027
Te17 0.00026 -0.00061 0.00038
Te18 0.00150 -0.00009 0.00051
Te19 0.00011 0.00025 -0.00020
Te20 -0.00094 0.00133 0.00166
Te21 0.00104 0.00004 -0.00081
Te22 -0.00094 -0.00062 -0.00073
Te23 -0.00089 -0.00044 0.00009
Te24 -0.00012 0.00019 -0.00010
Te25 0.00670 0.00023 0.00063
Te26 -0.00072 0.00077 0.00057
Te27 0.00068 0.00030 -0.00116
Pb1 0.00031 -0.00093 0.00186
Pb2 0.00119 -0.00002 -0.00001
Pb3 0.00153 -0.00070 0.00161

Sn1 moved by -0.01500 0.00000 0.00000; energy -289569.462604
Sr1 0.00017 -0.00023 -0.00058
Sr2 -0.00044 0.00031 -0.00017
Sr3 -0.00100 -0.00040 0.00033
Sn1 0.02337 -0.00249 0.00094
Sn2 -0.00006 -0.00145 0.00025
Sn3 -0.00078 0.00092 0.00119
Sn4 -0.00715 0.00016 -0.00142
Sn5 -0.00065 0.00062 -0.00049
Sn6 -0.00663 0.00053 -0.00203
Sn7 0.00010 0.00024 0.00038
Sn8 -0.00026 -0.00029 0.00030
Sn9 -0.00034 0.00136 -0.00184
Te1 0.00018 0.00030 -0.00039
Te2 -0.00267 -0.00090 -0.00032
Te3 0.00054 0.00040 -0.00013
Te4 0.00042 0.00019 -0.00032
Te5 -0.00004 -0.00069 0.00088
Te6 -0.00101 0.00013 0.00003
Te7 -0.00744 0.00035 0.00040
Te8 0.00054 -0.00008 -0.00053
Te9 0.00070 0.00027 -0.00004
Te10 0.00019 -0.00082 -0.00052
Te11 -0.00140 0.00061 -0.00035
Te12 -0.00022 -0.00030 -0.00017
Te13 0.00133 0.00039 0.00153
Te14 -0.00177 0.00024 -0.00019
Te15 -0.00042 -0.00009 -0.00013
Te16 0.00657 0.00030 -0.00014
Te17 0.00036 -0.00058 0.00044
Te18 0.00112 -0.00005 0.00092
Te19 0.00025 0.00033 -0.00020
Te20 0.00034 0.00137 0.00157
Te21 0.00119 0.00001 -0.00095
Te22 0.00127 -0.00074 -0.00044
Te23 -0.00098 -0.00047 0.00008
Te24 -0.00024 0.00011 -0.00006
Te25 -0.00706 0.00053 0.00035
Te26 -0.00054 0.00069 0.00048
Te27 0.00065 0.00039 -0.00124
Pb1 0.00114 -0.00046 0.00054
Pb2 -0.00012 0.00000 0.00036
Pb3 0.00079 -0.00070 0.00169

Sn1 moved by 0.00001 0.01500 0.00000; energy -289569.462411
Sr1 0.00019 0.00005 -0.00073
Sr2 -0.00042 0.00039 -0.00019
Sr3 -0.00097 -0.00073 0.00025
Sn1 0.00094 -0.04871 0.00392
Sn2 0.00001 -0.00130 0.00063
Sn3 -0.00032 0.00098 0.00966
Sn4 -0.00026 0.02018 0.00034
Sn5 -0.00007 0.00085 -0.01125
Sn6 0.00012 0.01973 -0.00256
Sn7 0.00014 0.00053 -0.00025
Sn8 0.00017 0.00099 0.00029
Sn9 0.00083 0.00061 -0.00875
Te1 -0.00012 0.00007 -0.00180
Te2 -0.00012 0.00440 -0.00403
Te3 0.00050 0.00043 0.00064
Te4 0.00029 0.00132 0.00017
Te5 -0.00030 -0.00048 0.00160
Te6 -0.00096 0.00024 -0.00013
Te7 -0.00038 0.00901 0.00424
Te8 0.00050 -0.00006 -0.00007
Te9 0.00062 0.00036 -0.00018
Te10 -0.00015 -0.00124 0.00136
Te11 -0.00176 -0.00072 -0.00122
Te12 -0.00034 -0.00041 -0.00004
Te13 0.00021 -0.00149 0.00201
Te14 -0.00136 0.00048 -0.00039
Te15 -0.00031 -0.00013 0.00068
Te16 0.00020 -0.01162 -0.00006
Te17 0.00033 -0.00057 0.00007
Te18 0.00123 0.00003 0.00062
Te19 0.00020 0.00063 -0.00010
Te20 -0.00035 -0.00050 0.00220
Te21 0.00113 0.00006 -0.00130
Te22 0.00018 -0.00255 -0.00082
Te23 -0.00096 -0.00057 0.00018
Te24 -0.00022 0.00016 -0.00144
Te25 -0.00041 0.00898 -0.00012
Te26 -0.00057 0.00050 0.00053
Te27 0.00071 0.00036 -0.00107
Pb1 0.00015 -0.00204 0.00536
Pb2 0.00056 0.00050 0.00010
Pb3 0.00114 0.00130 0.00166

Sn1 moved by -0.00001 -0.01500 0.00000; energy -289569.462437
Sr1 0.00023 -0.00048 -0.00051
Sr2 -0.00043 0.00016 -0.00020
Sr3 -0.00097 -0.00002 0.00035
Sn1 -0.00175 0.04647 0.00049
Sn2 0.00001 -0.00165 -0.00009
Sn3 -0.00008 0.00048 -0.00727
Sn4 0.00005 -0.01987 -0.00298
Sn5 -0.00015 0.00070 0.01051
Sn6 0.00008 -0.01879 -0.00137
Sn7 0.00023 0.00001 0.00103
Sn8 0.00024 -0.00160 0.00053
Sn9 -0.00144 0.00162 0.00667
Te1 0.00000 0.00060 0.00104
Te2 0.00026 -0.00583 -0.00191
Te3 0.00044 0.00034 -0.00088
Te4 0.00036 -0.00095 0.00000
Te5 0.00055 -0.00087 0.00004
Te6 -0.00074 0.00010 0.00016
Te7 0.00087 -0.00936 -0.00372
Te8 0.00047 -0.00014 -0.00098
Te9 0.00079 0.00014 0.00018
Te10 -0.00004 -0.00049 -0.00230
Te11 -0.00154 0.00190 0.00034
Te12 -0.00034 -0.00019 -0.00026
Te13 0.00014 0.00226 0.00083
Te14 -0.00179 0.00005 -0.00025
Te15 -0.00040 -0.00016 -0.00104
Te16 0.00013 0.01217 -0.00034
Te17 0.00029 -0.00061 0.00076
Te18 0.00139 -0.00017 0.00081
Te19 0.00016 -0.00005 -0.00028
Te20 -0.00025 0.00321 0.00101
Te21 0.00110 -0.00001 -0.00046
Te22 0.00014 0.00118 -0.00033
Te23 -0.00092 -0.00035 -0.00001
Te24 -0.00013 0.00014 0.00128
Te25 0.00008 -0.00865 0.00108
Te26 -0.00069 0.00096 0.00053
Te27 0.00061 0.00033 -0.00134
Pb1 0.00132 0.00064 -0.00296
Pb2 0.00051 -0.00052 0.00024
Pb3 0.00118 -0.00270 0.00165

Sn1 moved by 0.00023 0.00293 0.01471; energy -289569.462148
Sr1 0.00018 -0.00053 -0.00015
Sr2 -0.00038 0.00044 0.00049
Sr3 -0.00085 -0.00022 0.00155
Sn1 0.00079 -0.00861 -0.07084
Sn2 0.00006 -0.00081 0.00067
Sn3 -0.00055 0.00902 0.00187
Sn4 -0.00002 0.00198 -0.00201
Sn5 -0.00034 -0.00803 -0.00269
Sn6 0.00023 0.00516 -0.00322
Sn7 0.00024 -0.00035 0.00062
Sn8 0.00012 -0.00005 -0.00010
Sn9 0.00206 -0.01335 -0.00282
Te1 -0.00020 -0.00096 -0.00137
Te2 -0.00560 0.00042 0.04657
Te3 0.00050 0.00081 -0.00081
Te4 0.00068 0.00083 0.00599
Te5 -0.00021 -0.00069 0.00089
Te6 -0.00088 0.00026 0.00092
Te7 0.00050 0.00292 0.00651
Te8 0.00061 -0.00006 -0.00047
Te9 0.00070 0.00050 -0.00087
Te10 -0.00016 0.00039 -0.00084
Te11 -0.00145 -0.00207 0.00140
Te12 -0.00038 -0.00031 -0.00058
Te13 0.00022 0.00180 0.00154
Te14 -0.00156 0.00072 -0.00200
Te15 -0.00043 0.00070 0.00088
Te16 0.00010 -0.00161 0.00029
Te17 0.00040 -0.00063 0.00039
Te18 0.00130 -0.00076 -0.00083
Te19 0.00014 0.00037 -0.00043
Te20 0.00036 0.00480 0.00330
Te21 0.00112 -0.00039 -0.00195
Te22 0.00019 -0.00281 -0.00055
Te23 -0.00095 -0.00083 -0.00031
Te24 -0.00052 -0.00072 0.00060
Te25 -0.00021 0.00171 0.00769
Te26 -0.00032 0.00059 -0.00260
Te27 0.00085 0.00032 -0.00208
Pb1 0.00227 0.01070 0.00435
Pb2 0.00051 0.00011 0.00804
Pb3 0.00089 -0.00077 0.00300

Sn1 moved by -0.00023 -0.00293 -0.01471; energy -289569.462338
Sr1 0.00024 0.00011 -0.00110
Sr2 -0.00047 0.00010 -0.00089
Sr3 -0.00109 -0.00053 -0.00097
Sn1 -0.00149 0.00655 0.07240
Sn2 -0.00003 -0.00214 -0.00015
Sn3 0.00015 -0.00773 0.00056
Sn4 -0.00020 -0.00182 -0.00067
Sn5 0.00013 0.00975 0.00206
Sn6 -0.00003 -0.00412 -0.00075
Sn7 0.00014 0.00090 0.00015
Sn8 0.00029 -0.00056 0.00094
Sn9 -0.00265 0.01552 0.00070
Te1 0.00008 0.00165 0.00064
Te2 0.00559 -0.00197 -0.04887
Te3 0.00045 -0.00005 0.00057
Te4 -0.00004 -0.00048 -0.00656
Te5 0.00047 -0.00066 0.00077
Te6 -0.00081 0.00007 -0.00090
Te7 0.00005 -0.00449 -0.00602
Te8 0.00036 -0.00014 -0.00057
Te9 0.00071 0.00001 0.00087
Te10 -0.00004 -0.00214 -0.00010
Te11 -0.00186 0.00323 -0.00227
Te12 -0.00031 -0.00029 0.00028
Te13 0.00013 -0.00106 0.00133
Te14 -0.00158 -0.00018 0.00136
Te15 -0.00028 -0.00100 -0.00125
Te16 0.00024 0.00217 -0.00070
Te17 0.00022 -0.00055 0.00044
Te18 0.00130 0.00061 0.00228
Te19 0.00022 0.00021 0.00006
Te20 -0.00098 -0.00203 -0.00009
Te21 0.00111 0.00044 0.00021
Te22 0.00014 0.00148 -0.00058
Te23 -0.00092 -0.00009 0.00048
Te24 0.00017 0.00104 -0.00078
Te25 -0.00013 -0.00021 -0.00676
Te26 -0.00095 0.00087 0.00372
Te27 0.00047 0.00036 -0.00034
Pb1 -0.00080 -0.01204 -0.00191
Pb2 0.00057 -0.00014 -0.00787
Pb3 0.00143 -0.00065 0.00034

Sn2 moved by 0.01500 0.00000 0.00000; energy -289569.462560
Sr1 0.00024 -0.00023 -0.00065
Sr2 -0.00007 0.00024 -0.00039
Sr3 -0.00094 -0.00038 0.00030
Sn1 -0.00034 -0.00110 0.00216
Sn2 -0.02757 -0.00263 -0.00031
Sn3 0.00021 0.00067 0.00140
Sn4 -0.00011 0.00015 -0.00132
Sn5 0.00049 0.00079 -0.00039
Sn6 0.00088 0.00046 -0.00208
Sn7 0.00781 0.00009 0.00041
Sn8 0.00061 -0.00022 0.00044
Sn9 -0.00024 0.00110 -0.00105
Te1 0.00686 0.00116 -0.00049
Te2 0.00004 -0.00068 -0.00283
Te3 0.00046 0.00041 -0.00011
Te4 -0.00081 0.00021 0.00006
Te5 0.00011 -0.00069 0.00087
Te6 -0.00060 0.00041 0.00004
Te7 0.00037 -0.00075 0.00027
Te8 0.00070 -0.00010 -0.00033
Te9 0.00068 0.00028 -0.00002
Te10 -0.00750 -0.00063 -0.00042
Te11 -0.00168 0.00058 -0.00045
Te12 -0.00039 -0.00028 -0.00007
Te13 -0.00065 0.00041 0.00148
Te14 -0.00158 0.00029 -0.00033
Te15 -0.00032 0.00016 -0.00086
Te16 -0.00012 0.00034 -0.00013
Te17 0.00246 -0.00017 0.00077
Te18 0.00126 -0.00007 0.00074
Te19 0.00915 -0.00001 -0.00008
Te20 -0.00051 0.00137 0.00164
Te21 0.00119 -0.00006 -0.00083
Te22 0.00232 -0.00068 -0.00024
Te23 -0.00091 -0.00045 0.00007
Te24 -0.00016 0.00013 0.00015
Te25 -0.00042 0.00068 0.00049
Te26 -0.00052 0.00032 0.00062
Te27 0.00064 0.00034 -0.00119
Pb1 0.00077 -0.00073 0.00119
Pb2 0.00700 -0.00001 -0.00014
Pb3 0.00121 -0.00073 0.00164

Sn2 moved by -0.01500 0.00000 0.00000; energy -289569.462589
Sr1 0.00018 -0.00021 -0.00060
Sr2 -0.00077 0.00031 0.00001
Sr3 -0.00100 -0.00037 0.00029
Sn1 -0.00049 -0.00110 0.00207
Sn2 0.02758 -0.00020 0.00092
Sn3 -0.00062 0.00081 0.00114
Sn4 -0.00011 0.00011 -0.00132
Sn5 -0.00072 0.00075 -0.00025
Sn6 -0.00068 0.00052 -0.00192
Sn7 -0.00743 0.00046 0.00038
Sn8 -0.00021 -0.00039 0.00045
Sn9 -0.00035 0.00113 -0.00109
Te1 -0.00696 0.00027 -0.00031
Te2 0.00010 -0.00076 -0.00281
Te3 0.00048 0.00036 -0.00014
Te4 0.00146 0.00015 0.00000
Te5 0.00013 -0.00066 0.00079
Te6 -0.00109 -0.00006 -0.00008
Te7 0.00016 -0.00076 0.00022
Te8 0.00028 -0.00011 -0.00074
Te9 0.00073 0.00022 0.00002
Te10 0.00731 -0.00109 -0.00054
Te11 -0.00162 0.00060 -0.00043
Te12 -0.00030 -0.00033 -0.00019
Te13 0.00101 0.00036 0.00136
Te14 -0.00157 0.00025 -0.00031
Te15 -0.00041 -0.00046 0.00045
Te16 0.00046 0.00022 -0.00028
Te17 -0.00182 -0.00101 0.00007
Te18 0.00136 -0.00007 0.00070
Te19 -0.00882 -0.00029 -0.00032
Te20 -0.00010 0.00134 0.00157
Te21 0.00105 0.00011 -0.00091
Te22 -0.00199 -0.00069 -0.00097
Te23 -0.00097 -0.00046 0.00010
Te24 -0.00019 0.00017 -0.00029
Te25 0.00008 0.00076 0.00045
Te26 -0.00073 0.00115 0.00043
Te27 0.00068 0.00035 -0.00121
Pb1 0.00071 -0.00067 0.00117
Pb2 -0.00594 -0.00001 0.00047
Pb3 0.00111 -0.00067 0.00167

Sn2 moved by 0.00001 0.01500 0.00000; energy -289569.462341
Sr1 0.00018 0.00057 -0.00041
Sr2 -0.00048 -0.00083 -0.00034
Sr3 -0.00100 0.00032 -0.00008
Sn1 -0.00044 -0.00092 0.00276
Sn2 -0.00123 -0.05645 -0.00045
Sn3 -0.00015 0.00086 0.01171
Sn4 -0.00012 0.00051 -0.00183
Sn5 -0.00010 0.00223 -0.00054
Sn6 0.00009 0.00108 -0.00161
Sn7 0.00001 0.02034 -0.00066
Sn8 0.00030 -0.00059 -0.00747
Sn9 -0.00075 0.00105 -0.00019
Te1 0.00034 0.01281 -0.00236
Te2 0.00013 -0.00081 -0.00302
Te3 0.00044 -0.00003 -0.00005
Te4 0.00031 -0.00168 -0.00157
Te5 0.00031 -0.00070 0.00031
Te6 0.00002 -0.00035 0.00962
Te7 0.00026 -0.00041 0.00023
Te8 0.00022 0.00097 -0.00065
Te9 0.00065 0.00015 -0.00021
Te10 0.00014 -0.01489 -0.00099
Te11 -0.00168 0.00037 -0.00025
Te12 -0.00044 -0.00009 -0.00320
Te13 0.00024 -0.00081 0.00247
Te14 -0.00162 0.00022 0.00003
Te15 -0.00008 -0.00051 -0.00897
Te16 0.00018 -0.00024 0.00180
Te17 -0.00020 0.00092 0.00063
Te18 0.00126 -0.00004 0.00067
Te19 0.00053 0.01150 -0.00013
Te20 -0.00025 0.00131 0.00159
Te21 0.00105 0.00035 0.00177
Te22 0.00019 0.00283 -0.00029
Te23 -0.00088 -0.00044 0.00017
Te24 0.00056 0.00095 0.00030
Te25 0.00003 0.00014 -0.00210
Te26 -0.00132 0.00134 0.00127
Te27 0.00063 0.00039 -0.00103
Pb1 0.00080 -0.00057 0.00109
Pb2 0.00057 0.01973 0.00072
Pb3 0.00131 -0.00057 0.00129

Sn2 moved by -0.00001 -0.01500 0.00000; energy -289569.462396
Sr1 0.00024 -0.00101 -0.00084
Sr2 -0.00036 0.00139 -0.00005
Sr3 -0.00095 -0.00107 0.00068
Sn1 -0.00038 -0.00128 0.00147
Sn2 0.00124 0.05359 0.00106
Sn3 -0.00025 0.00062 -0.00917
Sn4 -0.00010 -0.00024 -0.00081
Sn5 -0.00012 -0.00069 -0.00010
Sn6 0.00011 -0.00011 -0.00236
Sn7 0.00037 -0.01984 0.00144
Sn8 0.00011 -0.00002 0.00836
Sn9 0.00016 0.00117 -0.00194
Te1 -0.00043 -0.01103 0.00158
Te2 0.00000 -0.00063 -0.00262
Te3 0.00051 0.00080 -0.00019
Te4 0.00033 0.00203 0.00164
Te5 -0.00007 -0.00066 0.00135
Te6 -0.00172 0.00071 -0.00965
Te7 0.00027 -0.00109 0.00026
Te8 0.00076 -0.00119 -0.00041
Te9 0.00077 0.00035 0.00022
Te10 -0.00034 0.01319 0.00001
Te11 -0.00162 0.00081 -0.00064
Te12 -0.00025 -0.00052 0.00293
Te13 0.00011 0.00159 0.00037
Te14 -0.00153 0.00032 -0.00067
Te15 -0.00063 0.00021 0.00856
Te16 0.00016 0.00080 -0.00222
Te17 0.00082 -0.00209 0.00025
Te18 0.00136 -0.00011 0.00078
Te19 -0.00020 -0.01216 -0.00026
Te20 -0.00035 0.00140 0.00162
Te21 0.00119 -0.00030 -0.00352
Te22 0.00013 -0.00420 -0.00098
Te23 -0.00099 -0.00047 0.00000
Te24 -0.00092 -0.00065 -0.00043
Te25 -0.00037 0.00131 0.00304
Te26 0.00006 0.00012 -0.00022
Te27 0.00069 0.00030 -0.00138
Pb1 0.00068 -0.00082 0.00128
Pb2 0.00050 -0.01971 -0.00039
Pb3 0.00101 -0.00083 0.00201

Sn2 moved by 0.00023 0.00293 0.01471; energy -289569.462672
Sr1 0.00025 0.00054 -0.00030
Sr2 -0.00034 0.00023 0.00433
Sr3 -0.00097 -0.00102 0.00044
Sn1 -0.00039 -0.00071 0.00259
Sn2 -0.00123 -0.01297 -0.03703
Sn3 0.00025 0.01128 0.00279
Sn4 -0.00008 -0.00036 -0.00087
Sn5 -0.00006 0.00100 0.00023
Sn6 -0.00010 0.00054 0.00691
Sn7 0.00024 0.00516 0.00187
Sn8 0.00061 -0.00979 -0.00122
Sn9 -0.00058 0.00236 -0.00010
Te1 0.00068 0.00289 0.00342
Te2 0.00021 -0.00115 -0.00256
Te3 0.00047 0.00034 -0.00022
Te4 0.00032 -0.00248 -0.00054
Te5 0.00015 -0.00070 0.00005
Te6 -0.00505 0.01159 0.00041
Te7 0.00024 -0.00060 -0.00026
Te8 0.00278 -0.00263 -0.00095
Te9 0.00078 0.00011 -0.00047
Te10 -0.00010 -0.00357 -0.00155
Te11 -0.00160 0.00093 -0.00021
Te12 -0.00026 -0.00234 -0.00079
Te13 0.00020 0.00232 0.00091
Te14 -0.00146 0.00026 -0.00064
Te15 -0.00073 -0.01046 -0.00427
Te16 0.00014 0.00035 -0.00111
Te17 0.00183 -0.00122 0.00690
Te18 0.00141 0.00006 0.00037
Te19 0.00054 0.00220 0.00405
Te20 -0.00043 0.00101 -0.00188
Te21 0.00151 0.00241 -0.00042
Te22 -0.00033 -0.00050 0.01641
Te23 -0.00093 -0.00039 -0.00032
Te24 -0.00042 -0.00082 0.00011
Te25 -0.00011 0.00073 -0.00101
Te26 -0.00027 0.00407 0.00056
Te27 0.00063 0.00035 -0.00141
Pb1 0.00067 -0.00072 0.00152
Pb2 0.00039 0.00329 0.00181
Pb3 0.00118 -0.00160 0.00250

Sn2 moved by -0.00023 -0.00293 -0.01471; energy -289569.462324
Sr1 0.00017 -0.00097 -0.00094
Sr2 -0.00050 0.00031 -0.00475
Sr3 -0.00097 0.00027 0.00017
Sn1 -0.00043 -0.00148 0.00166
Sn2 0.00126 0.01004 0.03669
Sn3 -0.00065 -0.00967 -0.00029
Sn4 -0.00014 0.00062 -0.00175
Sn5 -0.00016 0.00055 -0.00086
Sn6 0.00030 0.00045 -0.01080
Sn7 0.00015 -0.00453 -0.00111
Sn8 -0.00020 0.00906 0.00207
Sn9 -0.00001 -0.00014 -0.00204
Te1 -0.00082 -0.00233 -0.00419
Te2 -0.00008 -0.00029 -0.00307
Te3 0.00048 0.00042 -0.00003
Te4 0.00033 0.00279 0.00059
Te5 0.00009 -0.00065 0.00160
Te6 0.00342 -0.01143 -0.00043
Te7 0.00029 -0.00090 0.00074
Te8 -0.00183 0.00249 -0.00008
Te9 0.00063 0.00038 0.00048
Te10 -0.00010 0.00187 0.00057
Te11 -0.00170 0.00025 -0.00067
Te12 -0.00042 0.00174 0.00051
Te13 0.00015 -0.00152 0.00192
Te14 -0.00168 0.00027 0.00000
Te15 0.00003 0.01032 0.00392
Te16 0.00020 0.00020 0.00071
Te17 -0.00122 0.00004 -0.00692
Te18 0.00121 -0.00020 0.00107
Te19 -0.00020 -0.00159 -0.00440
Te20 -0.00017 0.00170 0.00509
Te21 0.00072 -0.00237 -0.00132
Te22 0.00065 -0.00084 -0.01594
Te23 -0.00094 -0.00052 0.00049
Te24 0.00006 0.00112 -0.00024
Te25 -0.00024 0.00071 0.00196
Te26 -0.00100 -0.00267 0.00051
Te27 0.00069 0.00034 -0.00100
Pb1 0.00081 -0.00067 0.00085
Pb2 0.00069 -0.00338 -0.00149
Pb3 0.00114 0.00020 0.00080

Sn3 moved by 0.01500 0.00000 0.00000; energy -289569.462598
Sr1 0.00022 -0.00023 -0.00062
Sr2 -0.00034 0.00012 -0.00022
Sr3 -0.00091 -0.00020 0.00029
Sn1 0.00017 -0.00121 0.00181
Sn2 0.00043 -0.00141 0.00068
Sn3 -0.02293 0.00054 0.00112
Sn4 0.00032 0.00009 -0.00144
Sn5 0.00751 0.00069 -0.00032
Sn6 0.00073 0.00061 -0.00226
Sn7 0.00080 0.00026 0.00050
Sn8 0.00775 -0.00038 0.00040
Sn9 0.00059 0.00113 -0.00032
Te1 0.00095 0.00030 -0.00023
Te2 -0.00013 -0.00068 -0.00270
Te3 0.00044 0.00036 -0.00017
Te4 0.00483 -0.00148 0.00001
Te5 0.00020 -0.00068 0.00057
Te6 -0.00070 0.00018 0.00017
Te7 -0.00062 -0.00073 0.00019
Te8 0.00047 -0.00009 -0.00053
Te9 0.00070 0.00023 0.00000
Te10 -0.00147 -0.00079 -0.00047
Te11 -0.00160 0.00059 -0.00045
Te12 -0.00039 -0.00026 -0.00021
Te13 -0.00662 0.00045 0.00139
Te14 -0.00159 0.00026 -0.00026
Te15 0.00073 -0.00009 -0.00105
Te16 -0.00072 0.00029 -0.00027
Te17 0.00007 -0.00072 0.00018
Te18 0.00129 -0.00006 0.00077
Te19 -0.00128 0.00028 -0.00021
Te20 -0.00047 0.00132 0.00168
Te21 0.00051 0.00001 -0.00034
Te22 0.00770 0.00121 -0.00051
Te23 -0.00091 -0.00046 0.00006
Te24 -0.00006 0.00011 0.00004
Te25 0.00128 0.00073 0.00017
Te26 -0.00080 0.00084 0.00032
Te27 0.00068 0.00034 -0.00116
Pb1 0.00079 -0.00071 0.00119
Pb2 0.00117 -0.00005 0.00052
Pb3 0.00119 -0.00069 0.00171

Sn3 moved by -0.01500 0.00000 0.00000; energy -289569.462623
Sr1 0.00020 -0.00020 -0.00062
Sr2 -0.00050 0.00043 -0.00018
Sr3 -0.00104 -0.00056 0.00031
Sn1 -0.00099 -0.00098 0.00249
Sn2 -0.00040 -0.00152 -0.00021
Sn3 0.02284 0.00109 0.00136
Sn4 -0.00054 0.00018 -0.00119
Sn5 -0.00767 0.00088 -0.00031
Sn6 -0.00052 0.00036 -0.00160
Sn7 -0.00042 0.00028 0.00028
Sn8 -0.00728 -0.00023 0.00043
Sn9 -0.00115 0.00110 -0.00187
Te1 -0.00109 0.00038 -0.00053
Te2 0.00026 -0.00076 -0.00297
Te3 0.00050 0.00041 -0.00007
Te4 -0.00436 0.00249 0.00006
Te5 0.00003 -0.00068 0.00110
Te6 -0.00100 0.00016 -0.00014
Te7 0.00114 -0.00078 0.00031
Te8 0.00051 -0.00011 -0.00052
Te9 0.00071 0.00027 0.00001
Te10 0.00127 -0.00094 -0.00051
Te11 -0.00170 0.00059 -0.00044
Te12 -0.00029 -0.00034 -0.00009
Te13 0.00692 0.00032 0.00145
Te14 -0.00155 0.00027 -0.00039
Te15 -0.00141 -0.00020 0.00081
Te16 0.00105 0.00025 -0.00013
Te17 0.00055 -0.00046 0.00065
Te18 0.00132 -0.00008 0.00066
Te19 0.00163 0.00030 -0.00019
Te20 -0.00015 0.00138 0.00151
Te21 0.00172 0.00004 -0.00148
Te22 -0.00755 -0.00338 -0.00066
Te23 -0.00097 -0.00045 0.00011
Te24 -0.00030 0.00019 -0.00019
Te25 -0.00164 0.00073 0.00078
Te26 -0.00046 0.00062 0.00076
Te27 0.00064 0.00034 -0.00125
Pb1 0.00069 -0.00069 0.00118
Pb2 -0.00010 0.00002 -0.00026
Pb3 0.00113 -0.00071 0.00160

Sn3 moved by 0.00001 0.01500 0.00000; energy -289569.462427
Sr1 0.00019 0.00023 -0.00062
Sr2 -0.00040 0.00014 0.00009
Sr3 -0.00099 -0.00050 -0.00006
Sn1 -0.00061 -0.00085 0.01063
Sn2 -0.00007 -0.00135 0.01089
Sn3 -0.00034 -0.04734 0.00174
Sn4 -0.00010 0.00195 -0.00137
Sn5 -0.00027 0.02257 0.00068
Sn6 0.00028 0.00056 -0.01012
Sn7 0.00019 0.00158 0.00041
Sn8 0.00025 0.02079 -0.00035
Sn9 -0.00040 0.00219 -0.00079
Te1 -0.00004 0.00192 -0.00066
Te2 0.00016 -0.00072 -0.00424
Te3 0.00048 0.00008 0.00065
Te4 -0.00241 0.00714 0.00033
Te5 0.00015 -0.00068 0.00065
Te6 -0.00100 0.00053 0.00096
Te7 0.00026 -0.00203 -0.00163
Te8 0.00047 0.00004 -0.00044
Te9 0.00076 0.00030 -0.00011
Te10 -0.00001 -0.00317 0.00000
Te11 -0.00163 0.00024 -0.00034
Te12 -0.00030 -0.00057 -0.00092
Te13 0.00018 -0.01343 0.00147
Te14 -0.00150 0.00028 -0.00052
Te15 -0.00033 0.00025 -0.00004
Te16 0.00013 -0.00079 0.00135
Te17 0.00044 -0.00073 -0.00202
Te18 0.00125 -0.00010 0.00067
Te19 0.00020 -0.00140 -0.00117
Te20 -0.00041 0.00145 0.00257
Te21 0.00110 -0.00003 -0.00081
Te22 0.00307 0.00924 -0.00174
Te23 -0.00096 -0.00054 0.00031
Te24 -0.00005 0.00069 -0.00103
Te25 -0.00014 0.00186 -0.00006
Te26 -0.00075 0.00053 0.00297
Te27 0.00065 0.00034 -0.00115
Pb1 0.00060 -0.00043 0.00191
Pb2 0.00057 0.00043 -0.00913
Pb3 0.00132 -0.00066 0.00107

Sn3 moved by -0.00001 -0.01500 0.00000; energy -289569.462414
Sr1 0.00023 -0.00065 -0.00063
Sr2 -0.00044 0.00041 -0.00049
Sr3 -0.00095 -0.00026 0.00066
Sn1 -0.00021 -0.00135 -0.00635
Sn2 0.00009 -0.00160 -0.01042
Sn3 0.00025 0.04896 0.00076
Sn4 -0.00012 -0.00168 -0.00128
Sn5 0.00006 -0.02091 -0.00133
Sn6 -0.00008 0.00042 0.00623
Sn7 0.00019 -0.00104 0.00038
Sn8 0.00017 -0.02142 0.00116
Sn9 -0.00017 0.00004 -0.00138
Te1 -0.00009 -0.00126 -0.00004
Te2 -0.00004 -0.00072 -0.00143
Te3 0.00046 0.00068 -0.00090
Te4 0.00291 -0.00574 -0.00025
Te5 0.00009 -0.00068 0.00102
Te6 -0.00069 -0.00020 -0.00093
Te7 0.00026 0.00051 0.00215
Te8 0.00050 -0.00024 -0.00061
Te9 0.00065 0.00020 0.00011
Te10 -0.00019 0.00144 -0.00097
Te11 -0.00168 0.00094 -0.00055
Te12 -0.00038 -0.00003 0.00062
Te13 0.00016 0.01416 0.00137
Te14 -0.00164 0.00026 -0.00012
Te15 -0.00036 -0.00054 -0.00023
Te16 0.00021 0.00133 -0.00173
Te17 0.00017 -0.00046 0.00287
Te18 0.00137 -0.00004 0.00076
Te19 0.00015 0.00198 0.00077
Te20 -0.00020 0.00125 0.00061
Te21 0.00113 0.00008 -0.00098
Te22 -0.00290 -0.01182 0.00057
Te23 -0.00092 -0.00037 -0.00014
Te24 -0.00030 -0.00039 0.00088
Te25 -0.00021 -0.00040 0.00098
Te26 -0.00051 0.00093 -0.00189
Te27 0.00067 0.00035 -0.00127
Pb1 0.00088 -0.00096 0.00046
Pb2 0.00050 -0.00045 0.00938
Pb3 0.00100 -0.00074 0.00223

Sn3 moved by 0.00023 0.00293 0.01471; energy -289569.462615
Sr1 0.00026 -0.00038 -0.00023
Sr2 -0.00031 0.00188 0.00075
Sr3 -0.00087 -0.00176 0.00098
Sn1 -0.00043 0.00732 0.00279
Sn2 0.00013 0.00873 0.00184
Sn3 -0.00072 -0.00818 -0.03069
Sn4 -0.00004 0.00050 -0.00155
Sn5 -0.00002 0.00479 0.00107
Sn6 0.00016 -0.00784 -0.00459
Sn7 0.00034 0.00075 0.00085
Sn8 0.00034 0.00480 0.00140
Sn9 -0.00383 0.00135 0.00775
Te1 -0.00085 -0.00107 0.00594
Te2 0.00039 -0.00287 -0.00319
Te3 0.00048 0.00078 -0.00019
Te4 -0.00011 0.00060 0.00417
Te5 0.00099 -0.00067 -0.00115
Te6 -0.00160 0.00101 0.00103
Te7 0.00018 -0.00303 0.00009
Te8 0.00105 -0.00007 -0.00060
Te9 0.00115 0.00006 -0.00029
Te10 -0.00026 0.00099 -0.00068
Te11 -0.00143 0.00063 0.00007
Te12 -0.00029 -0.00076 -0.00069
Te13 0.00008 -0.00260 0.00023
Te14 -0.00156 0.00029 -0.00137
Te15 0.00135 0.00006 0.00932
Te16 0.00009 0.00212 0.00034
Te17 0.00044 -0.00067 -0.00058
Te18 0.00170 0.00016 0.00008
Te19 0.00003 -0.00282 -0.00087
Te20 -0.00003 0.00345 0.00181
Te21 0.00055 -0.00014 -0.00446
Te22 0.00087 0.00152 0.00373
Te23 -0.00118 -0.00051 -0.00022
Te24 -0.00084 -0.00058 0.00027
Te25 0.00086 0.00073 0.00603
Te26 -0.00042 0.00057 0.00054
Te27 0.00080 0.00031 -0.00178
Pb1 0.00063 0.00063 0.00200
Pb2 0.00071 -0.00799 -0.00184
Pb3 0.00122 -0.00209 0.00193

Sn3 moved by -0.00023 -0.00293 -0.01471; energy -289569.462453
Sr1 0.00016 -0.00005 -0.00101
Sr2 -0.00054 -0.00134 -0.00114
Sr3 -0.00107 0.00101 -0.00038
Sn1 -0.00039 -0.00938 0.00148
Sn2 -0.00011 -0.01180 -0.00132
Sn3 0.00030 0.00967 0.03324
Sn4 -0.00018 -0.00024 -0.00110
Sn5 -0.00019 -0.00333 -0.00173
Sn6 0.00004 0.00869 0.00067
Sn7 0.00004 -0.00022 -0.00006
Sn8 0.00007 -0.00533 -0.00060
Sn9 0.00323 0.00088 -0.00982
Te1 0.00074 0.00170 -0.00796
Te2 -0.00026 0.00144 -0.00245
Te3 0.00047 -0.00002 -0.00005
Te4 0.00076 -0.00027 -0.00408
Te5 -0.00074 -0.00069 0.00280
Te6 -0.00010 -0.00066 -0.00101
Te7 0.00035 0.00147 0.00041
Te8 -0.00008 -0.00013 -0.00045
Te9 0.00026 0.00043 0.00029
Te10 0.00007 -0.00274 -0.00029
Te11 -0.00188 0.00055 -0.00096
Te12 -0.00039 0.00015 0.00039
Te13 0.00027 0.00337 0.00261
Te14 -0.00158 0.00025 0.00073
Te15 -0.00205 -0.00036 -0.00971
Te16 0.00025 -0.00153 -0.00073
Te17 0.00018 -0.00053 0.00139
Te18 0.00091 -0.00029 0.00135
Te19 0.00033 0.00345 0.00048
Te20 -0.00058 -0.00075 0.00140
Te21 0.00168 0.00019 0.00271
Te22 -0.00055 -0.00285 -0.00487
Te23 -0.00070 -0.00040 0.00039
Te24 0.00049 0.00089 -0.00044
Te25 -0.00120 0.00074 -0.00396
Te26 -0.00084 0.00090 0.00052
Te27 0.00052 0.00037 -0.00063
Pb1 0.00084 -0.00202 0.00038
Pb2 0.00036 0.00807 0.00217
Pb3 0.00110 0.00068 0.00139

Sn4 moved by 0.01500 0.00000 0.00000; energy -289569.462589
Sr1 0.00022 -0.00022 -0.00064
Sr2 -0.00039 0.00027 -0.00022
Sr3 -0.00097 -0.00037 0.00031
Sn1 0.00664 -0.00127 0.00214
Sn2 0.00001 -0.00148 0.00031
Sn3 0.00023 0.00075 0.00129
Sn4 -0.02381 0.00047 0.00083
Sn5 0.00040 0.00063 -0.00034
Sn6 0.00723 0.00062 -0.00196
Sn7 0.00099 0.00025 0.00025
Sn8 0.00067 -0.00018 0.00040
Sn9 -0.00006 0.00114 -0.00120
Te1 0.00002 0.00031 -0.00041
Te2 -0.00041 -0.00065 -0.00271
Te3 0.00047 0.00036 -0.00017
Te4 -0.00074 0.00019 -0.00009
Te5 0.00014 -0.00068 0.00082
Te6 -0.00087 0.00014 -0.00002
Te7 0.00848 -0.00124 0.00010
Te8 0.00043 -0.00010 -0.00041
Te9 0.00076 0.00025 0.00005
Te10 -0.00028 -0.00086 -0.00046
Te11 0.00173 0.00057 -0.00346
Te12 -0.00035 -0.00028 -0.00017
Te13 -0.00012 0.00038 0.00187
Te14 -0.00132 0.00012 -0.00043
Te15 -0.00024 -0.00013 -0.00016
Te16 0.00611 0.00044 -0.00029
Te17 0.00030 -0.00060 0.00042
Te18 0.00137 -0.00006 0.00077
Te19 -0.00002 0.00033 -0.00017
Te20 -0.00082 0.00126 0.00172
Te21 0.00104 0.00002 -0.00091
Te22 -0.00084 -0.00069 -0.00072
Te23 -0.00068 -0.00032 -0.00003
Te24 -0.00020 0.00016 -0.00010
Te25 -0.00655 0.00074 0.00054
Te26 -0.00064 0.00074 0.00053
Te27 0.00072 0.00034 -0.00160
Pb1 0.00020 -0.00050 0.00185
Pb2 0.00050 -0.00001 0.00019
Pb3 0.00066 -0.00086 0.00233

Sn4 moved by -0.01500 0.00000 0.00000; energy -289569.462619
Sr1 0.00020 -0.00021 -0.00060
Sr2 -0.00045 0.00028 -0.00018
Sr3 -0.00097 -0.00039 0.00029
Sn1 -0.00745 -0.00095 0.00211
Sn2 0.00002 -0.00145 0.00024
Sn3 -0.00063 0.00073 0.00118
Sn4 0.02360 -0.00009 -0.00334
Sn5 -0.00062 0.00090 -0.00037
Sn6 -0.00702 0.00038 -0.00195
Sn7 -0.00060 0.00028 0.00057
Sn8 -0.00026 -0.00041 0.00036
Sn9 -0.00054 0.00109 -0.00094
Te1 -0.00014 0.00035 -0.00037
Te2 0.00055 -0.00080 -0.00292
Te3 0.00047 0.00041 -0.00007
Te4 0.00138 0.00018 0.00013
Te5 0.00010 -0.00068 0.00083
Te6 -0.00083 0.00021 0.00004
Te7 -0.00797 -0.00107 0.00042
Te8 0.00055 -0.00010 -0.00066
Te9 0.00065 0.00025 -0.00004
Te10 0.00008 -0.00084 -0.00048
Te11 -0.00497 0.00061 0.00229
Te12 -0.00034 -0.00032 -0.00012
Te13 0.00047 0.00038 0.00107
Te14 -0.00182 0.00041 -0.00021
Te15 -0.00046 -0.00016 -0.00018
Te16 -0.00580 0.00080 -0.00009
Te17 0.00033 -0.00058 0.00040
Te18 0.00124 -0.00008 0.00067
Te19 0.00037 0.00023 -0.00020
Te20 0.00022 0.00145 0.00151
Te21 0.00120 0.00003 -0.00086
Te22 0.00117 -0.00068 -0.00046
Te23 -0.00120 -0.00059 0.00020
Te24 -0.00015 0.00013 -0.00006
Te25 0.00621 0.00070 0.00041
Te26 -0.00061 0.00072 0.00054
Te27 0.00061 0.00034 -0.00081
Pb1 0.00125 -0.00089 0.00054
Pb2 0.00057 -0.00003 0.00015
Pb3 0.00163 -0.00054 0.00100

Sn4 moved by 0.00001 0.01500 0.00000; energy -289569.462370
Sr1 0.00023 -0.00063 -0.00064
Sr2 -0.00045 0.00046 -0.00024
Sr3 -0.00096 -0.00012 0.00040
Sn1 -0.00042 0.01892 0.00006
Sn2 0.00003 -0.00110 -0.00031
Sn3 -0.00024 0.00255 0.00124
Sn4 0.00014 -0.04814 -0.00124
Sn5 -0.00020 0.00064 0.01062
Sn6 0.00008 0.02066 0.00006
Sn7 0.00018 0.00081 0.00022
Sn8 0.00026 -0.00027 -0.01043
Sn9 -0.00027 0.00254 -0.00111
Te1 -0.00006 0.00041 -0.00047
Te2 0.00023 -0.00247 -0.00259
Te3 0.00048 0.00046 -0.00083
Te4 0.00035 -0.00170 -0.00073
Te5 0.00009 -0.00077 0.00090
Te6 -0.00080 0.00010 -0.00121
Te7 0.00008 0.00916 -0.00386
Te8 0.00051 -0.00027 -0.00052
Te9 0.00078 0.00032 0.00008
Te10 -0.00007 -0.00105 -0.00217
Te11 -0.00165 0.00581 -0.00052
Te12 -0.00033 -0.00023 0.00055
Te13 0.00020 0.00145 0.00158
Te14 -0.00180 0.00045 -0.00031
Te15 -0.00033 0.00002 -0.00011
Te16 0.00014 0.00860 0.00398
Te17 0.00031 -0.00054 0.00084
Te18 0.00130 -0.00002 0.00067
Te19 0.00013 -0.00016 0.00150
Te20 -0.00049 -0.00036 0.00134
Te21 0.00109 -0.00014 -0.00097
Te22 0.00016 -0.00249 0.00019
Te23 -0.00071 -0.00029 -0.00001
Te24 -0.00025 0.00004 0.00126
Te25 -0.00020 -0.01110 0.00036
Te26 -0.00064 0.00082 0.00005
Te27 0.00066 0.00066 -0.00124
Pb1 0.00132 -0.00151 -0.00293
Pb2 0.00053 0.00016 0.00071
Pb3 0.00058 -0.00167 0.00586

Sn4 moved by -0.00001 -0.01500 0.00000; energy -289569.462466
Sr1 0.00019 0.00020 -0.00060
Sr2 -0.00039 0.00009 -0.00016
Sr3 -0.00098 -0.00063 0.00020
Sn1 -0.00040 -0.02113 0.00417
Sn2 -0.00001 -0.00184 0.00084
Sn3 -0.00016 -0.00108 0.00121
Sn4 -0.00038 0.04852 -0.00118
Sn5 -0.00002 0.00091 -0.01136
Sn6 0.00012 -0.01963 -0.00398
Sn7 0.00019 -0.00027 0.00058
Sn8 0.00015 -0.00033 0.01115
Sn9 -0.00032 -0.00032 -0.00101
Te1 -0.00006 0.00026 -0.00031
Te2 -0.00009 0.00103 -0.00306
Te3 0.00046 0.00031 0.00059
Te4 0.00030 0.00206 0.00079
Te5 0.00015 -0.00058 0.00075
Te6 -0.00090 0.00024 0.00123
Te7 0.00045 -0.01189 0.00439
Te8 0.00046 0.00007 -0.00052
Te9 0.00063 0.00018 -0.00008
Te10 -0.00013 -0.00067 0.00123
Te11 -0.00164 -0.00463 -0.00068
Te12 -0.00035 -0.00038 -0.00085
Te13 0.00015 -0.00068 0.00137
Te14 -0.00134 0.00009 -0.00033
Te15 -0.00038 -0.00031 -0.00025
Te16 0.00020 -0.00696 -0.00435
Te17 0.00031 -0.00064 -0.00001
Te18 0.00132 -0.00012 0.00076
Te19 0.00023 0.00074 -0.00186
Te20 -0.00011 0.00306 0.00186
Te21 0.00114 0.00020 -0.00079
Te22 0.00016 0.00112 -0.00134
Te23 -0.00116 -0.00063 0.00018
Te24 -0.00011 0.00027 -0.00142
Te25 -0.00015 0.01254 0.00059
Te26 -0.00062 0.00064 0.00102
Te27 0.00066 0.00003 -0.00117
Pb1 0.00015 0.00012 0.00534
Pb2 0.00054 -0.00019 -0.00039
Pb3 0.00173 0.00026 -0.00252

Sn4 moved by 0.00023 0.00293 0.01471; energy -289569.462080
Sr1 0.00022 -0.00004 0.00047
Sr2 -0.00040 -0.00022 0.00037
Sr3 -0.00085 -0.00003 0.00117
Sn1 -0.00021 0.00448 0.00070
Sn2 0.00001 -0.00189 0.00068
Sn3 -0.00032 0.00105 0.00102
Sn4 0.00174 -0.00928 -0.07590
Sn5 -0.00031 0.00828 0.00156
Sn6 0.00030 0.00275 -0.00256
Sn7 0.00051 0.00034 0.00879
Sn8 0.00004 -0.00801 -0.00198
Sn9 -0.00012 0.00136 -0.00083
Te1 -0.00003 0.00020 -0.00081
Te2 0.00052 0.00182 -0.00068
Te3 0.00028 -0.00009 -0.00157
Te4 0.00032 -0.00179 -0.00013
Te5 0.00039 -0.00069 0.00087
Te6 -0.00049 -0.00077 0.00077
Te7 0.00032 -0.00076 0.00511
Te8 -0.00009 -0.00022 -0.00308
Te9 0.00018 0.00063 -0.00114
Te10 0.00003 -0.00131 -0.00173
Te11 -0.00738 0.00147 0.05156
Te12 -0.00045 0.00016 -0.00094
Te13 0.00038 0.00092 0.00575
Te14 -0.00123 0.00093 -0.00184
Te15 -0.00029 -0.00005 0.00078
Te16 0.00024 0.00366 0.00589
Te17 0.00010 -0.00057 0.00045
Te18 0.00079 -0.00041 -0.00043
Te19 0.00029 0.00094 -0.00059
Te20 0.00014 -0.00181 0.00365
Te21 0.00104 -0.00005 -0.00147
Te22 0.00016 0.00070 -0.00055
Te23 -0.00051 -0.00103 -0.00152
Te24 0.00017 0.00103 0.00147
Te25 -0.00034 -0.00163 0.00079
Te26 -0.00081 0.00074 0.00027
Te27 0.00058 0.00038 -0.00263
Pb1 0.00221 -0.01326 0.00280
Pb2 0.00055 0.00041 0.00068
Pb3 0.00232 0.01165 0.00483

Sn4 moved by -0.00023 -0.00293 -0.01471; energy -289569.462379
Sr1 0.00020 -0.00039 -0.00173
Sr2 -0.00044 0.00077 -0.00078
Sr3 -0.00109 -0.00072 -0.00058
Sn1 -0.00062 -0.00660 0.00349
Sn2 0.00001 -0.00104 -0.00016
Sn3 -0.00008 0.00043 0.00145
Sn4 -0.00180 0.00962 0.07035
Sn5 0.00009 -0.00690 -0.00222
Sn6 -0.00010 -0.00187 -0.00140
Sn7 -0.00014 0.00019 -0.00819
Sn8 0.00036 0.00755 0.00282
Sn9 -0.00047 0.00086 -0.00130
Te1 -0.00009 0.00047 0.00004
Te2 -0.00040 -0.00324 -0.00496
Te3 0.00066 0.00086 0.00135
Te4 0.00032 0.00218 0.00021
Te5 -0.00014 -0.00067 0.00079
Te6 -0.00121 0.00112 -0.00076
Te7 0.00020 -0.00070 -0.00461
Te8 0.00107 0.00002 0.00208
Te9 0.00123 -0.00013 0.00113
Te10 -0.00023 -0.00039 0.00080
Te11 0.00392 -0.00034 -0.04897
Te12 -0.00023 -0.00077 0.00066
Te13 -0.00004 -0.00015 -0.00344
Te14 -0.00192 -0.00037 0.00120
Te15 -0.00042 -0.00025 -0.00114
Te16 0.00011 -0.00315 -0.00630
Te17 0.00053 -0.00061 0.00038
Te18 0.00182 0.00027 0.00185
Te19 0.00007 -0.00037 0.00023
Te20 -0.00075 0.00450 -0.00044
Te21 0.00119 0.00011 -0.00028
Te22 0.00017 -0.00210 -0.00058
Te23 -0.00137 0.00010 0.00171
Te24 -0.00054 -0.00074 -0.00165
Te25 0.00000 0.00309 0.00016
Te26 -0.00045 0.00071 0.00080
Te27 0.00075 0.00030 0.00024
Pb1 -0.00073 0.01182 -0.00038
Pb2 0.00052 -0.00044 -0.00037
Pb3 -0.00001 -0.01301 -0.00146

Sn5 moved by 0.01500 0.00000 0.00000; energy -289569.462603
Sr1 0.00027 -0.00023 -0.00062
Sr2 -0.00041 0.00025 -0.00018
Sr3 -0.00091 -0.00034 0.00033
Sn1 0.00013 -0.00106 0.00189
Sn2 0.00062 -0.00146 0.00031
Sn3 0.00741 0.00057 0.00124
Sn4 0.00040 0.00004 -0.00148
Sn5 -0.02409 0.00073 -0.00056
Sn6 0.00055 0.00051 -0.00205
Sn7 0.00049 0.00032 0.00062
Sn8 0.00745 -0.00031 0.00039
Sn9 -0.00024 0.00110 -0.00098
Te1 -0.00149 0.00032 -0.00037
Te2 0.00007 -0.00079 -0.00276
Te3 0.00001 0.00034 -0.00016
Te4 0.00809 0.00113 -0.00010
Te5 0.00017 -0.00065 0.00075
Te6 -0.00069 0.00021 0.00002
Te7 0.00356 -0.00073 0.00025
Te8 0.00029 -0.00019 -0.00038
Te9 0.00072 0.00024 0.00000
Te10 0.00016 -0.00075 -0.00041
Te11 -0.00150 0.00063 -0.00041
Te12 -0.00041 -0.00030 -0.00016
Te13 0.00508 -0.00041 0.00120
Te14 -0.00151 0.00028 -0.00051
Te15 -0.00028 -0.00016 -0.00025
Te16 -0.00063 0.00024 -0.00024
Te17 0.00031 -0.00058 0.00043
Te18 0.00130 -0.00007 0.00072
Te19 -0.00125 0.00028 -0.00013
Te20 -0.00028 0.00137 0.00162
Te21 0.00107 0.00003 -0.00086
Te22 -0.00653 -0.00069 -0.00057
Te23 -0.00089 -0.00044 0.00002
Te24 0.00071 0.00024 -0.00010
Te25 -0.00109 0.00077 0.00048
Te26 -0.00075 0.00071 0.00050
Te27 0.00066 0.00032 -0.00121
Pb1 0.00119 -0.00068 0.00162
Pb2 0.00113 -0.00009 0.00045
Pb3 0.00113 -0.00070 0.00172

Sn5 moved by -0.01500 0.00000 0.00000; energy -289569.462600
Sr1 0.00014 -0.00021 -0.00062
Sr2 -0.00044 0.00029 -0.00022
Sr3 -0.00104 -0.00040 0.00027
Sn1 -0.00095 -0.00113 0.00240
Sn2 -0.00059 -0.00148 0.00024
Sn3 -0.00776 0.00091 0.00124
Sn4 -0.00061 0.00022 -0.00110
Sn5 0.02406 0.00100 -0.00004
Sn6 -0.00034 0.00047 -0.00186
Sn7 -0.00011 0.00021 0.00009
Sn8 -0.00700 -0.00028 0.00046
Sn9 -0.00036 0.00113 -0.00116
Te1 0.00136 0.00035 -0.00043
Te2 0.00006 -0.00067 -0.00290
Te3 0.00094 0.00043 -0.00014
Te4 -0.00757 -0.00159 0.00015
Te5 0.00007 -0.00071 0.00091
Te6 -0.00101 0.00013 0.00001
Te7 -0.00304 -0.00079 0.00021
Te8 0.00070 -0.00001 -0.00066
Te9 0.00069 0.00025 0.00000
Te10 -0.00035 -0.00099 -0.00051
Te11 -0.00181 0.00056 -0.00049
Te12 -0.00027 -0.00030 -0.00014
Te13 -0.00483 0.00182 0.00163
Te14 -0.00163 0.00025 -0.00013
Te15 -0.00042 -0.00014 -0.00010
Te16 0.00096 0.00032 -0.00016
Te17 0.00031 -0.00061 0.00039
Te18 0.00132 -0.00006 0.00072
Te19 0.00160 0.00030 -0.00027
Te20 -0.00033 0.00134 0.00159
Te21 0.00117 0.00002 -0.00090
Te22 0.00682 -0.00070 -0.00058
Te23 -0.00099 -0.00046 0.00015
Te24 -0.00106 0.00006 0.00004
Te25 0.00074 0.00068 0.00048
Te26 -0.00051 0.00075 0.00058
Te27 0.00066 0.00037 -0.00120
Pb1 0.00030 -0.00071 0.00070
Pb2 -0.00005 0.00008 -0.00018
Pb3 0.00119 -0.00070 0.00159

Sn5 moved by 0.00001 0.01500 0.00000; energy -289569.462431
Sr1 0.00022 -0.00029 -0.00089
Sr2 -0.00043 0.00070 -0.00018
Sr3 -0.00096 -0.00059 0.00061
Sn1 -0.00024 -0.00102 -0.00695
Sn2 0.00003 -0.00001 0.00021
Sn3 -0.00028 0.02247 0.00104
Sn4 -0.00025 0.00000 0.00647
Sn5 -0.00018 -0.04719 -0.00079
Sn6 0.00013 0.00200 -0.00193
Sn7 -0.00001 0.00034 -0.00973
Sn8 0.00008 0.02037 0.00150
Sn9 0.00002 0.00132 -0.00182
Te1 -0.00009 -0.00206 -0.00089
Te2 -0.00007 -0.00077 -0.00157
Te3 0.00062 0.00035 0.00011
Te4 0.00205 0.00983 -0.00084
Te5 0.00009 -0.00074 0.00126
Te6 -0.00111 0.00059 -0.00098
Te7 0.00032 0.00277 0.00033
Te8 0.00082 -0.00031 0.00153
Te9 0.00072 0.00032 0.00007
Te10 0.00000 -0.00009 -0.00029
Te11 -0.00158 0.00091 -0.00117
Te12 -0.00027 -0.00056 0.00065
Te13 -0.00139 0.00732 0.00331
Te14 -0.00156 0.00029 -0.00043
Te15 -0.00053 0.00038 0.00069
Te16 0.00017 -0.00062 -0.00187
Te17 0.00052 -0.00044 0.00034
Te18 0.00130 -0.00007 0.00063
Te19 0.00016 -0.00152 0.00085
Te20 -0.00034 0.00112 0.00154
Te21 0.00123 -0.00032 -0.00162
Te22 0.00011 -0.01437 -0.00036
Te23 -0.00094 -0.00049 -0.00003
Te24 -0.00053 0.00047 -0.00055
Te25 -0.00033 -0.00028 0.00188
Te26 -0.00031 0.00042 -0.00160
Te27 0.00067 0.00034 -0.00114
Pb1 0.00072 -0.00017 0.00133
Pb2 0.00044 0.00036 0.00908
Pb3 0.00103 -0.00078 0.00230

Sn5 moved by -0.00001 -0.01500 0.00000; energy -289569.462410
Sr1 0.00020 -0.00014 -0.00035
Sr2 -0.00041 -0.00016 -0.00021
Sr3 -0.00098 -0.00016 -0.00001
Sn1 -0.00058 -0.00117 0.01121
Sn2 -0.00001 -0.00293 0.00033
Sn3 -0.00011 -0.02101 0.00142
Sn4 0.00003 0.00026 -0.00907
Sn5 0.00012 0.04893 0.00028
Sn6 0.00007 -0.00102 -0.00200
Sn7 0.00039 0.00021 0.01043
Sn8 0.00034 -0.02088 -0.00068
Sn9 -0.00062 0.00090 -0.00031
Te1 -0.00003 0.00274 0.00011
Te2 0.00020 -0.00068 -0.00410
Te3 0.00033 0.00041 -0.00038
Te4 -0.00149 -0.01069 0.00089
Te5 0.00015 -0.00062 0.00040
Te6 -0.00059 -0.00025 0.00101
Te7 0.00020 -0.00429 0.00009
Te8 0.00017 0.00011 -0.00255
Te9 0.00069 0.00017 -0.00007
Te10 -0.00019 -0.00164 -0.00061
Te11 -0.00172 0.00027 0.00027
Te12 -0.00042 -0.00005 -0.00095
Te13 0.00165 -0.00557 -0.00049
Te14 -0.00159 0.00025 -0.00021
Te15 -0.00018 -0.00068 -0.00104
Te16 0.00017 0.00117 0.00148
Te17 0.00011 -0.00074 0.00048
Te18 0.00132 -0.00007 0.00080
Te19 0.00020 0.00209 -0.00124
Te20 -0.00027 0.00159 0.00166
Te21 0.00100 0.00037 -0.00014
Te22 0.00021 0.01296 -0.00079
Te23 -0.00094 -0.00042 0.00019
Te24 0.00018 -0.00017 0.00046
Te25 -0.00001 0.00172 -0.00091
Te26 -0.00095 0.00104 0.00268
Te27 0.00065 0.00035 -0.00127
Pb1 0.00077 -0.00121 0.00102
Pb2 0.00063 -0.00039 -0.00881
Pb3 0.00129 -0.00062 0.00101

Sn5 moved by 0.00023 0.00293 0.01471; energy -289569.462553
Sr1 0.00019 -0.00152 0.00002
Sr2 -0.00037 0.00028 0.00008
Sr3 -0.00090 0.00095 0.00112
Sn1 -0.00024 -0.01180 0.00009
Sn2 -0.00004 -0.00140 0.00085
Sn3 -0.00011 0.00601 0.00238
Sn4 -0.00011 0.01094 -0.00004
Sn5 -0.00075 -0.00912 -0.04034
Sn6 0.00022 0.00082 -0.00218
Sn7 0.00021 -0.00863 -0.00210
Sn8 0.00028 0.00235 0.00158
Sn9 -0.00026 -0.00003 -0.00112
Te1 -0.00003 -0.00213 -0.00088
Te2 0.00007 0.00113 -0.00248
Te3 0.00064 0.00049 -0.00359
Te4 0.00077 0.00264 0.00466
Te5 0.00013 -0.00057 0.00076
Te6 -0.00073 0.00033 0.00025
Te7 0.00047 -0.00012 0.02091
Te8 0.00100 -0.00048 -0.00042
Te9 0.00070 0.00022 -0.00069
Te10 0.00040 0.00127 0.00035
Te11 -0.00160 -0.00126 -0.00093
Te12 -0.00037 0.00005 -0.00018
Te13 0.00010 0.00159 0.00579
Te14 -0.00122 0.00036 -0.00135
Te15 0.00003 0.00026 0.00054
Te16 0.00008 -0.00241 -0.00039
Te17 0.00013 -0.00093 0.00030
Te18 0.00134 -0.00015 0.00023
Te19 0.00016 0.00235 -0.00037
Te20 -0.00005 0.00155 0.00204
Te21 0.00115 -0.00045 -0.00137
Te22 0.00005 -0.00334 -0.00173
Te23 -0.00072 -0.00054 -0.00088
Te24 -0.00098 -0.00034 0.00843
Te25 -0.00029 0.00303 0.00078
Te26 -0.00111 0.00160 -0.00021
Te27 0.00080 0.00030 -0.00195
Pb1 -0.00058 -0.00086 0.00735
Pb2 0.00054 0.00702 0.00221
Pb3 0.00102 0.00054 0.00249

Sn5 moved by -0.00023 -0.00293 -0.01471; energy -289569.462403
Sr1 0.00023 0.00111 -0.00127
Sr2 -0.00047 0.00027 -0.00048
Sr3 -0.00104 -0.00172 -0.00053
Sn1 -0.00058 0.00951 0.00416
Sn2 0.00007 -0.00154 -0.00031
Sn3 -0.00029 -0.00446 0.00006
Sn4 -0.00011 -0.01056 -0.00255
Sn5 0.00052 0.01069 0.03835
Sn6 -0.00001 0.00016 -0.00174
Sn7 0.00016 0.00931 0.00290
Sn8 0.00013 -0.00304 -0.00079
Sn9 -0.00034 0.00227 -0.00100
Te1 -0.00009 0.00283 0.00010
Te2 0.00006 -0.00261 -0.00316
Te3 0.00030 0.00027 0.00338
Te4 -0.00015 -0.00226 -0.00458
Te5 0.00012 -0.00079 0.00090
Te6 -0.00097 0.00000 -0.00024
Te7 0.00007 -0.00139 -0.01843
Te8 -0.00003 0.00029 -0.00062
Te9 0.00071 0.00028 0.00069
Te10 -0.00060 -0.00300 -0.00194
Te11 -0.00170 0.00247 0.00007
Te12 -0.00031 -0.00065 -0.00012
Te13 0.00025 -0.00087 -0.00292
Te14 -0.00193 0.00017 0.00071
Te15 -0.00074 -0.00056 -0.00089
Te16 0.00026 0.00291 -0.00001
Te17 0.00050 -0.00025 0.00053
Te18 0.00128 0.00001 0.00120
Te19 0.00020 -0.00180 -0.00002
Te20 -0.00056 0.00117 0.00116
Te21 0.00108 0.00050 -0.00039
Te22 0.00027 0.00197 0.00057
Te23 -0.00115 -0.00037 0.00106
Te24 0.00063 0.00064 -0.00870
Te25 -0.00006 -0.00152 0.00017
Te26 -0.00014 -0.00016 0.00128
Te27 0.00052 0.00039 -0.00046
Pb1 0.00207 -0.00053 -0.00502
Pb2 0.00053 -0.00718 -0.00190
Pb3 0.00130 -0.00195 0.00082

Sn6 moved by 0.01500 0.00000 0.00000; energy -289569.462606
Sr1 0.00022 -0.00020 -0.00064
Sr2 -0.00041 0.00026 -0.00025
Sr3 -0.00094 -0.00036 0.00028
Sn1 0.00633 -0.00107 0.00215
Sn2 0.00079 -0.00148 0.00007
Sn3 0.00042 0.00093 0.00122
Sn4 0.00702 0.00010 -0.00122
Sn5 0.00033 0.00080 -0.00021
Sn6 -0.02322 -0.00026 -0.00062
Sn7 0.00019 0.00024 0.00040
Sn8 0.00076 -0.00049 0.00050
Sn9 -0.00028 0.00135 -0.00023
Te1 -0.00024 0.00031 -0.00035
Te2 -0.00059 -0.00072 -0.00280
Te3 0.00037 0.00039 -0.00013
Te4 -0.00067 0.00011 -0.00009
Te5 0.00033 -0.00071 0.00069
Te6 -0.00083 0.00009 -0.00001
Te7 -0.00643 -0.00070 0.00019
Te8 0.00046 -0.00007 -0.00054
Te9 0.00088 0.00025 -0.00017
Te10 -0.00003 -0.00085 -0.00047
Te11 -0.00192 0.00060 -0.00049
Te12 -0.00037 -0.00027 -0.00013
Te13 -0.00100 0.00039 0.00129
Te14 -0.00152 0.00026 -0.00034
Te15 -0.00039 -0.00009 -0.00020
Te16 0.00894 0.00032 -0.00036
Te17 0.00023 -0.00062 0.00042
Te18 0.00131 -0.00003 0.00077
Te19 -0.00004 0.00035 -0.00015
Te20 0.00230 0.00121 -0.00121
Te21 0.00111 0.00001 -0.00080
Te22 0.00004 -0.00067 -0.00011
Te23 -0.00074 -0.00048 -0.00008
Te24 -0.00004 0.00013 -0.00006
Te25 0.00519 0.00103 0.00065
Te26 -0.00065 0.00073 0.00052
Te27 0.00069 0.00039 -0.00116
Pb1 0.00113 -0.00068 0.00118
Pb2 0.00050 0.00002 0.00016
Pb3 0.00075 -0.00051 0.00235

Sn6 moved by -0.01500 0.00000 0.00000; energy -289569.462607
Sr1 0.00020 -0.00023 -0.00060
Sr2 -0.00043 0.00029 -0.00015
Sr3 -0.00101 -0.00038 0.00031
Sn1 -0.00714 -0.00110 0.00209
Sn2 -0.00077 -0.00146 0.00050
Sn3 -0.00083 0.00058 0.00120
Sn4 -0.00723 0.00015 -0.00141
Sn5 -0.00055 0.00075 -0.00043
Sn6 0.02344 0.00143 -0.00320
Sn7 0.00019 0.00029 0.00039
Sn8 -0.00036 -0.00014 0.00025
Sn9 -0.00035 0.00088 -0.00186
Te1 0.00013 0.00033 -0.00041
Te2 0.00073 -0.00072 -0.00281
Te3 0.00057 0.00038 -0.00013
Te4 0.00131 0.00024 0.00014
Te5 -0.00008 -0.00065 0.00095
Te6 -0.00087 0.00024 0.00004
Te7 0.00695 -0.00082 0.00031
Te8 0.00051 -0.00012 -0.00051
Te9 0.00054 0.00024 0.00017
Te10 -0.00016 -0.00087 -0.00051
Te11 -0.00138 0.00058 -0.00037
Te12 -0.00031 -0.00033 -0.00017
Te13 0.00135 0.00038 0.00153
Te14 -0.00163 0.00027 -0.00031
Te15 -0.00032 -0.00020 -0.00015
Te16 -0.00863 -0.00061 -0.00002
Te17 0.00039 -0.00056 0.00038
Te18 0.00131 -0.00011 0.00068
Te19 0.00039 0.00025 -0.00022
Te20 -0.00286 0.00150 0.00412
Te21 0.00112 0.00004 -0.00095
Te22 0.00028 -0.00071 -0.00095
Te23 -0.00113 -0.00043 0.00025
Te24 -0.00031 0.00017 -0.00008
Te25 -0.00555 0.00105 0.00033
Te26 -0.00061 0.00073 0.00054
Te27 0.00064 0.00030 -0.00124
Pb1 0.00034 -0.00072 0.00118
Pb2 0.00057 -0.00003 0.00018
Pb3 0.00155 -0.00089 0.00098

Sn6 moved by 0.00001 0.01500 0.00000; energy -289569.462467
Sr1 0.00021 -0.00004 -0.00049
Sr2 -0.00040 0.00002 -0.00016
Sr3 -0.00097 -0.00028 0.00027
Sn1 -0.00046 0.01819 0.00301
Sn2 -0.00001 -0.00088 0.00021
Sn3 -0.00008 0.00081 -0.00726
Sn4 0.00002 0.02028 -0.00299
Sn5 -0.00009 0.00229 -0.00029
Sn6 -0.00076 -0.04678 -0.00326
Sn7 0.00024 0.00062 0.00109
Sn8 0.00015 -0.00012 0.01151
Sn9 -0.00148 0.00041 0.00669
Te1 -0.00002 0.00011 0.00094
Te2 0.00009 -0.00243 -0.00362
Te3 0.00043 0.00026 -0.00015
Te4 0.00030 -0.00156 0.00017
Te5 0.00056 -0.00046 -0.00006
Te6 -0.00081 0.00022 0.00139
Te7 0.00020 -0.01284 0.00031
Te8 0.00046 -0.00006 -0.00096
Te9 0.00077 0.00028 0.00002
Te10 -0.00013 -0.00074 -0.00043
Te11 -0.00154 -0.00077 0.00033
Te12 -0.00035 -0.00030 -0.00094
Te13 0.00014 -0.00153 0.00069
Te14 -0.00157 0.00016 -0.00031
Te15 -0.00039 -0.00023 -0.00107
Te16 0.00054 0.01030 -0.00436
Te17 0.00028 -0.00077 0.00050
Te18 0.00137 0.00002 0.00092
Te19 0.00022 -0.00021 -0.00200
Te20 -0.00006 0.00646 0.00257
Te21 0.00110 0.00014 -0.00042
Te22 0.00020 0.00047 -0.00068
Te23 -0.00114 -0.00024 0.00014
Te24 -0.00006 0.00030 -0.00005
Te25 0.00001 0.00832 0.00087
Te26 -0.00065 0.00075 0.00089
Te27 0.00062 0.00039 -0.00128
Pb1 0.00075 0.00133 0.00112
Pb2 0.00054 0.00004 -0.00011
Pb3 0.00177 -0.00194 -0.00267

Sn6 moved by -0.00001 -0.01500 0.00000; energy -289569.462384
Sr1 0.00021 -0.00039 -0.00075
Sr2 -0.00045 0.00053 -0.00023
Sr3 -0.00097 -0.00047 0.00033
Sn1 -0.00036 -0.02033 0.00122
Sn2 0.00004 -0.00207 0.00035
Sn3 -0.00033 0.00067 0.00964
Sn4 -0.00023 -0.02001 0.00034
Sn5 -0.00013 -0.00074 -0.00036
Sn6 0.00096 0.04795 -0.00049
Sn7 0.00013 -0.00008 -0.00030
Sn8 0.00026 -0.00050 -0.01078
Sn9 0.00087 0.00181 -0.00876
Te1 -0.00010 0.00055 -0.00170
Te2 0.00004 0.00098 -0.00201
Te3 0.00052 0.00051 -0.00010
Te4 0.00035 0.00192 -0.00011
Te5 -0.00031 -0.00090 0.00170
Te6 -0.00089 0.00012 -0.00136
Te7 0.00032 0.01130 0.00020
Te8 0.00052 -0.00014 -0.00008
Te9 0.00065 0.00021 -0.00002
Te10 -0.00007 -0.00098 -0.00052
Te11 -0.00176 0.00195 -0.00121
Te12 -0.00033 -0.00030 0.00064
Te13 0.00021 0.00229 0.00215
Te14 -0.00158 0.00037 -0.00033
Te15 -0.00032 -0.00006 0.00072
Te16 -0.00022 -0.01101 0.00399
Te17 0.00035 -0.00041 0.00032
Te18 0.00125 -0.00016 0.00051
Te19 0.00013 0.00080 0.00164
Te20 -0.00054 -0.00376 0.00033
Te21 0.00113 -0.00009 -0.00133
Te22 0.00013 -0.00185 -0.00037
Te23 -0.00074 -0.00068 0.00003
Te24 -0.00030 0.00001 -0.00010
Te25 -0.00034 -0.00582 0.00012
Te26 -0.00061 0.00070 0.00018
Te27 0.00071 0.00029 -0.00113
Pb1 0.00073 -0.00272 0.00126
Pb2 0.00053 -0.00006 0.00044
Pb3 0.00054 0.00054 0.00601

Sn6 moved by 0.00023 0.00293 0.01471; energy -289569.462108
Sr1 0.00021 0.00023 0.00009
Sr2 -0.00044 0.00035 0.00088
Sr3 -0.00089 -0.00091 0.00090
Sn1 -0.00025 0.00204 0.00115
Sn2 -0.00006 -0.00100 0.00895
Sn3 -0.00049 -0.00718 -0.00144
Sn4 0.00002 0.00609 -0.00264
Sn5 -0.00019 0.00110 -0.00054
Sn6 0.00094 -0.01013 -0.07608
Sn7 0.00027 0.00090 0.00098
Sn8 -0.00007 0.00780 0.00238
Sn9 0.00148 0.01515 0.00048
Te1 -0.00023 0.00065 -0.00091
Te2 0.00076 -0.00492 -0.00157
Te3 0.00044 0.00034 -0.00061
Te4 0.00034 0.00147 0.00015
Te5 0.00001 -0.00063 0.00050
Te6 -0.00126 0.00111 0.00145
Te7 0.00016 -0.00364 0.00064
Te8 0.00065 -0.00015 -0.00062
Te9 0.00075 0.00094 -0.00145
Te10 -0.00014 -0.00068 -0.00076
Te11 -0.00141 0.00283 0.00165
Te12 -0.00033 -0.00076 -0.00136
Te13 0.00021 -0.00190 0.00122
Te14 -0.00152 0.00063 -0.00080
Te15 -0.00054 -0.00123 0.00033
Te16 0.00058 -0.00006 0.00492
Te17 0.00071 -0.00040 -0.00249
Te18 0.00134 -0.00023 -0.00015
Te19 0.00018 -0.00063 -0.00138
Te20 -0.00580 0.00185 0.05268
Te21 0.00118 0.00059 -0.00171
Te22 0.00055 -0.00038 0.00406
Te23 -0.00108 -0.00081 -0.00134
Te24 -0.00021 0.00019 0.00077
Te25 -0.00018 0.00305 0.00724
Te26 -0.00049 0.00075 0.00057
Te27 0.00082 0.00030 -0.00206
Pb1 0.00046 0.00013 0.00259
Pb2 0.00060 -0.00054 0.00046
Pb3 0.00293 -0.01233 0.00291

Sn6 moved by -0.00023 -0.00293 -0.01471; energy -289569.462354
Sr1 0.00020 -0.00066 -0.00134
Sr2 -0.00041 0.00020 -0.00130
Sr3 -0.00105 0.00016 -0.00031
Sn1 -0.00057 -0.00433 0.00304
Sn2 0.00009 -0.00196 -0.00858
Sn3 0.00009 0.00882 0.00391
Sn4 -0.00024 -0.00575 -0.00004
Sn5 -0.00003 0.00045 -0.00010
Sn6 -0.00061 0.01109 0.06932
Sn7 0.00011 -0.00038 -0.00022
Sn8 0.00048 -0.00859 -0.00158
Sn9 -0.00208 -0.01287 -0.00256
Te1 0.00011 0.00001 0.00017
Te2 -0.00063 0.00342 -0.00406
Te3 0.00051 0.00042 0.00037
Te4 0.00031 -0.00115 -0.00007
Te5 0.00026 -0.00073 0.00117
Te6 -0.00043 -0.00079 -0.00144
Te7 0.00037 0.00212 -0.00015
Te8 0.00032 -0.00005 -0.00042
Te9 0.00065 -0.00044 0.00148
Te10 -0.00005 -0.00105 -0.00020
Te11 -0.00190 -0.00161 -0.00253
Te12 -0.00036 0.00016 0.00107
Te13 0.00014 0.00270 0.00165
Te14 -0.00162 -0.00009 0.00016
Te15 -0.00016 0.00095 -0.00071
Te16 -0.00024 0.00067 -0.00533
Te17 -0.00010 -0.00078 0.00337
Te18 0.00127 0.00008 0.00158
Te19 0.00017 0.00123 0.00103
Te20 0.00505 0.00087 -0.04604
Te21 0.00105 -0.00054 -0.00003
Te22 -0.00023 -0.00100 -0.00579
Te23 -0.00079 -0.00010 0.00151
Te24 -0.00014 0.00012 -0.00093
Te25 -0.00015 -0.00161 -0.00630
Te26 -0.00077 0.00070 0.00050
Te27 0.00051 0.00039 -0.00036
Pb1 0.00103 -0.00151 -0.00018
Pb2 0.00047 0.00053 -0.00015
Pb3 -0.00061 0.01089 0.00044

Sn7 moved by 0.01500 0.00000 0.00000; energy -289569.462587
Sr1 0.00048 -0.00020 -0.00033
Sr2 -0.00039 0.00025 -0.00018
Sr3 -0.00094 -0.00035 0.00033
Sn1 -0.00032 -0.00115 0.00217
Sn2 0.00764 -0.00165 0.00024
Sn3 0.00041 0.00074 0.00138
Sn4 0.00069 0.00013 -0.00104
Sn5 0.00019 0.00057 -0.00023
Sn6 0.00010 0.00054 -0.00189
Sn7 -0.02754 0.00059 0.00095
Sn8 0.00067 -0.00007 0.00048
Sn9 -0.00029 0.00113 -0.00104
Te1 -0.00731 0.00025 -0.00056
Te2 0.00002 -0.00070 -0.00277
Te3 0.00047 0.00027 -0.00019
Te4 -0.00078 0.00023 0.00007
Te5 0.00013 -0.00068 0.00079
Te6 -0.00062 0.00020 0.00065
Te7 -0.00003 -0.00072 0.00010
Te8 0.00210 -0.00011 -0.00076
Te9 0.00066 0.00023 0.00000
Te10 0.00859 -0.00066 -0.00053
Te11 -0.00188 0.00059 -0.00058
Te12 -0.00034 -0.00021 -0.00023
Te13 0.00289 0.00036 0.00051
Te14 -0.00154 0.00027 -0.00036
Te15 -0.00042 -0.00010 -0.00039
Te16 -0.00001 0.00024 -0.00037
Te17 0.00055 -0.00031 0.00014
Te18 0.00130 -0.00008 0.00071
Te19 0.00728 -0.00015 -0.00029
Te20 -0.00037 0.00132 0.00166
Te21 0.00108 0.00003 -0.00091
Te22 -0.00074 -0.00071 -0.00054
Te23 -0.00092 -0.00048 0.00002
Te24 -0.00013 0.00022 0.00050
Te25 -0.00009 0.00072 0.00037
Te26 -0.00041 0.00039 0.00022
Te27 0.00065 0.00035 -0.00125
Pb1 0.00076 -0.00078 0.00127
Pb2 0.00719 0.00010 0.00017
Pb3 0.00120 -0.00059 0.00175

Sn7 moved by -0.01500 0.00000 0.00000; energy -289569.462559
Sr1 -0.00007 -0.00022 -0.00090
Sr2 -0.00045 0.00030 -0.00022
Sr3 -0.00100 -0.00041 0.00026
Sn1 -0.00050 -0.00106 0.00205
Sn2 -0.00760 -0.00128 0.00031
Sn3 -0.00081 0.00074 0.00109
Sn4 -0.00090 0.00014 -0.00168
Sn5 -0.00041 0.00098 -0.00035
Sn6 0.00010 0.00044 -0.00203
Sn7 0.02803 0.00005 -0.00006
Sn8 -0.00027 -0.00054 0.00041
Sn9 -0.00031 0.00110 -0.00111
Te1 0.00718 0.00040 -0.00022
Te2 0.00012 -0.00074 -0.00286
Te3 0.00047 0.00049 -0.00002
Te4 0.00143 0.00013 -0.00001
Te5 0.00011 -0.00068 0.00087
Te6 -0.00107 0.00012 -0.00070
Te7 0.00056 -0.00078 0.00039
Te8 -0.00114 -0.00009 -0.00028
Te9 0.00075 0.00026 0.00001
Te10 -0.00884 -0.00194 -0.00045
Te11 -0.00142 0.00059 -0.00029
Te12 -0.00035 -0.00039 -0.00004
Te13 -0.00252 0.00041 0.00227
Te14 -0.00161 0.00026 -0.00028
Te15 -0.00029 -0.00019 0.00005
Te16 0.00034 0.00030 -0.00004
Te17 0.00007 -0.00085 0.00066
Te18 0.00131 -0.00006 0.00074
Te19 -0.00698 0.00150 -0.00012
Te20 -0.00024 0.00139 0.00155
Te21 0.00115 0.00002 -0.00085
Te22 0.00107 -0.00065 -0.00061
Te23 -0.00096 -0.00043 0.00015
Te24 -0.00021 0.00010 -0.00072
Te25 -0.00026 0.00073 0.00058
Te26 -0.00085 0.00105 0.00083
Te27 0.00067 0.00034 -0.00116
Pb1 0.00072 -0.00062 0.00110
Pb2 -0.00610 -0.00011 0.00017
Pb3 0.00112 -0.00081 0.00155

Sn7 moved by 0.00001 0.01500 0.00000; energy -289569.462372
Sr1 0.00024 -0.00166 -0.00056
Sr2 -0.00042 0.00112 -0.00045
Sr3 -0.00094 0.00056 0.00071
Sn1 -0.00038 -0.00084 0.00142
Sn2 -0.00017 0.01866 0.00121
Sn3 -0.00021 0.00205 0.00147
Sn4 -0.00012 0.00067 -0.00138
Sn5 -0.00005 0.00084 -0.00946
Sn6 0.00008 0.00084 -0.00138
Sn7 0.00048 -0.05537 0.00038
Sn8 0.00012 -0.00057 0.00860
Sn9 -0.00026 0.00121 -0.00128
Te1 -0.00004 -0.01376 -0.00010
Te2 0.00004 -0.00095 -0.00255
Te3 0.00042 0.00076 -0.00380
Te4 0.00035 -0.00146 0.00142
Te5 -0.00003 -0.00074 0.00110
Te6 -0.00025 -0.00047 -0.00923
Te7 0.00026 -0.00123 0.00272
Te8 0.00048 0.00075 -0.00016
Te9 0.00080 0.00025 -0.00001
Te10 0.00048 0.01294 -0.00035
Te11 -0.00163 0.00054 -0.00054
Te12 -0.00041 -0.00002 0.00286
Te13 0.00023 0.00430 0.00090
Te14 -0.00174 0.00024 -0.00026
Te15 -0.00022 0.00047 -0.00060
Te16 0.00020 -0.00025 -0.00229
Te17 0.00066 0.00051 0.00078
Te18 0.00144 -0.00007 0.00102
Te19 -0.00084 0.01090 -0.00018
Te20 -0.00027 0.00126 0.00149
Te21 0.00114 -0.00047 -0.00089
Te22 0.00013 -0.00195 -0.00157
Te23 -0.00087 -0.00045 -0.00039
Te24 -0.00057 -0.00081 0.01036
Te25 -0.00017 0.00107 0.00050
Te26 -0.00117 0.00201 -0.00022
Te27 0.00068 0.00036 -0.00144
Pb1 0.00090 -0.00059 0.00066
Pb2 0.00072 0.02009 -0.00064
Pb3 0.00093 -0.00074 0.00217

Sn7 moved by -0.00001 -0.01500 0.00000; energy -289569.462354
Sr1 0.00018 0.00123 -0.00067
Sr2 -0.00042 -0.00056 0.00005
Sr3 -0.00100 -0.00132 -0.00012
Sn1 -0.00044 -0.00136 0.00280
Sn2 0.00019 -0.02152 -0.00067
Sn3 -0.00019 -0.00056 0.00100
Sn4 -0.00009 -0.00040 -0.00132
Sn5 -0.00017 0.00070 0.00887
Sn6 0.00012 0.00014 -0.00254
Sn7 -0.00001 0.05601 0.00055
Sn8 0.00029 -0.00005 -0.00771
Sn9 -0.00034 0.00102 -0.00085
Te1 -0.00008 0.01437 -0.00069
Te2 0.00009 -0.00049 -0.00309
Te3 0.00052 0.00001 0.00357
Te4 0.00030 0.00183 -0.00135
Te5 0.00027 -0.00062 0.00056
Te6 -0.00145 0.00079 0.00919
Te7 0.00026 -0.00028 -0.00223
Te8 0.00049 -0.00095 -0.00084
Te9 0.00061 0.00025 0.00002
Te10 -0.00071 -0.01589 -0.00062
Te11 -0.00167 0.00064 -0.00033
Te12 -0.00027 -0.00057 -0.00313
Te13 0.00012 -0.00352 0.00182
Te14 -0.00140 0.00029 -0.00039
Te15 -0.00048 -0.00076 0.00026
Te16 0.00014 0.00080 0.00187
Te17 -0.00005 -0.00167 0.00004
Te18 0.00118 -0.00007 0.00042
Te19 0.00116 -0.00922 -0.00022
Te20 -0.00034 0.00145 0.00171
Te21 0.00109 0.00052 -0.00087
Te22 0.00020 0.00057 0.00041
Te23 -0.00101 -0.00046 0.00056
Te24 0.00022 0.00112 -0.01057
Te25 -0.00018 0.00039 0.00045
Te26 -0.00010 -0.00057 0.00127
Te27 0.00064 0.00033 -0.00097
Pb1 0.00058 -0.00080 0.00171
Pb2 0.00036 -0.02012 0.00096
Pb3 0.00139 -0.00065 0.00113

Sn7 moved by 0.00023 0.00293 0.01471; energy -289569.462629
Sr1 -0.00003 -0.00044 0.00367
Sr2 -0.00044 -0.00019 0.00004
Sr3 -0.00098 0.00043 0.00069
Sn1 -0.00039 -0.00167 0.00235
Sn2 0.00010 0.00139 0.00214
Sn3 -0.00009 0.00101 0.00173
Sn4 -0.00026 0.00006 0.00721
Sn5 0.00017 -0.00915 -0.00263
Sn6 0.00010 0.00124 -0.00137
Sn7 0.00033 -0.01066 -0.04083
Sn8 0.00043 0.01004 0.00179
Sn9 -0.00035 0.00115 -0.00093
Te1 -0.00016 -0.00273 -0.00148
Te2 0.00017 -0.00039 -0.00239
Te3 -0.00004 -0.00172 -0.00086
Te4 0.00031 0.00218 0.00005
Te5 0.00013 -0.00065 0.00055
Te6 0.00261 -0.00808 -0.00355
Te7 0.00027 -0.00051 -0.00043
Te8 -0.00084 0.00034 0.00537
Te9 0.00072 0.00021 -0.00035
Te10 -0.00005 0.00207 0.00371
Te11 -0.00185 0.00061 -0.00400
Te12 -0.00082 0.00186 0.00055
Te13 -0.00032 0.00043 0.02368
Te14 -0.00145 0.00023 -0.00083
Te15 0.00097 0.00001 0.00007
Te16 0.00016 -0.00014 -0.00195
Te17 -0.00222 0.00036 0.00011
Te18 0.00129 -0.00003 0.00051
Te19 -0.00010 0.00247 0.00368
Te20 -0.00018 0.00096 0.00190
Te21 0.00105 -0.00012 -0.00098
Te22 0.00013 -0.00312 -0.00145
Te23 -0.00074 -0.00046 -0.00068
Te24 0.00279 0.00800 0.00012
Te25 -0.00022 0.00084 0.00011
Te26 -0.00320 0.00032 0.00013
Te27 0.00051 0.00031 -0.00173
Pb1 0.00076 -0.00176 0.00202
Pb2 0.00068 0.00496 0.00145
Pb3 0.00103 0.00036 0.00283

Sn7 moved by -0.00023 -0.00293 -0.01471; energy -289569.462313
Sr1 0.00045 0.00001 -0.00495
Sr2 -0.00040 0.00074 -0.00044
Sr3 -0.00097 -0.00119 -0.00009
Sn1 -0.00043 -0.00053 0.00190
Sn2 -0.00008 -0.00440 -0.00162
Sn3 -0.00031 0.00047 0.00073
Sn4 0.00004 0.00021 -0.00985
Sn5 -0.00038 0.01060 0.00202
Sn6 0.00010 -0.00026 -0.00253
Sn7 0.00006 0.01125 0.04028
Sn8 -0.00002 -0.01054 -0.00090
Sn9 -0.00025 0.00108 -0.00120
Te1 0.00004 0.00338 0.00070
Te2 -0.00003 -0.00107 -0.00325
Te3 0.00099 0.00250 0.00063
Te4 0.00034 -0.00178 0.00001
Te5 0.00012 -0.00070 0.00111
Te6 -0.00438 0.00855 0.00358
Te7 0.00025 -0.00099 0.00093
Te8 0.00181 -0.00056 -0.00711
Te9 0.00069 0.00028 0.00036
Te10 -0.00013 -0.00368 -0.00464
Te11 -0.00145 0.00057 0.00314
Te12 0.00015 -0.00247 -0.00083
Te13 0.00066 0.00031 -0.01897
Te14 -0.00169 0.00031 0.00019
Te15 -0.00168 -0.00029 -0.00041
Te16 0.00017 0.00068 0.00155
Te17 0.00289 -0.00157 0.00072
Te18 0.00132 -0.00011 0.00093
Te19 0.00048 -0.00196 -0.00404
Te20 -0.00043 0.00175 0.00130
Te21 0.00118 0.00017 -0.00077
Te22 0.00019 0.00170 0.00028
Te23 -0.00114 -0.00045 0.00085
Te24 -0.00321 -0.00785 -0.00031
Te25 -0.00012 0.00061 0.00083
Te26 0.00198 0.00117 0.00094
Te27 0.00081 0.00038 -0.00067
Pb1 0.00072 0.00037 0.00034
Pb2 0.00039 -0.00492 -0.00115
Pb3 0.00129 -0.00177 0.00047

Sn8 moved by 0.01500 0.00000 0.00000; energy -289569.462607
Sr1 0.00028 -0.00021 -0.00060
Sr2 -0.00035 0.00025 -0.00017
Sr3 -0.00095 -0.00037 0.00033
Sn1 0.00006 -0.00113 0.00203
Sn2 0.00043 -0.00138 0.00062
Sn3 0.00734 0.00078 0.00125
Sn4 0.00036 0.00019 -0.00147
Sn5 0.00714 0.00065 -0.00032
Sn6 0.00066 0.00043 -0.00221
Sn7 0.00066 0.00019 0.00060
Sn8 -0.02358 -0.00034 0.00019
Sn9 -0.00024 0.00114 -0.00099
Te1 -0.00153 0.00032 -0.00034
Te2 0.00008 -0.00072 -0.00280
Te3 0.00042 0.00039 -0.00015
Te4 -0.00644 0.00031 0.00001
Te5 0.00018 -0.00071 0.00074
Te6 0.00012 0.00007 -0.00007
Te7 -0.00057 -0.00072 0.00021
Te8 0.00030 0.00000 -0.00038
Te9 0.00070 0.00027 -0.00002
Te10 -0.00165 -0.00083 -0.00044
Te11 -0.00154 0.00055 -0.00039
Te12 -0.00085 -0.00028 -0.00016
Te13 0.00832 0.00133 0.00121
Te14 -0.00152 0.00028 -0.00037
Te15 -0.00027 -0.00012 -0.00025
Te16 0.00349 0.00031 -0.00022
Te17 0.00014 -0.00057 0.00037
Te18 0.00131 -0.00008 0.00072
Te19 0.00041 0.00018 -0.00015
Te20 -0.00022 0.00140 0.00163
Te21 0.00106 0.00002 -0.00086
Te22 0.00480 -0.00156 -0.00072
Te23 -0.00088 -0.00049 -0.00010
Te24 -0.00007 0.00011 -0.00002
Te25 -0.00109 0.00068 0.00048
Te26 -0.00064 0.00071 0.00052
Te27 0.00066 0.00035 -0.00121
Pb1 0.00072 -0.00069 0.00123
Pb2 0.00118 -0.00001 0.00021
Pb3 0.00161 -0.00071 0.00210

Sn8 moved by -0.01500 0.00000 0.00000; energy -289569.462599
Sr1 0.00014 -0.00021 -0.00064
Sr2 -0.00049 0.00028 -0.00022
Sr3 -0.00099 -0.00038 0.00027
Sn1 -0.00087 -0.00106 0.00220
Sn2 -0.00040 -0.00156 -0.00015
Sn3 -0.00770 0.00071 0.00123
Sn4 -0.00058 0.00008 -0.00111
Sn5 -0.00731 0.00091 -0.00031
Sn6 -0.00046 0.00054 -0.00165
Sn7 -0.00028 0.00035 0.00012
Sn8 0.02419 -0.00009 0.00068
Sn9 -0.00035 0.00108 -0.00114
Te1 0.00140 0.00035 -0.00045
Te2 0.00005 -0.00072 -0.00285
Te3 0.00053 0.00037 -0.00009
Te4 0.00705 0.00004 0.00006
Te5 0.00006 -0.00065 0.00091
Te6 -0.00182 0.00028 0.00019
Te7 0.00109 -0.00081 0.00029
Te8 0.00068 -0.00019 -0.00065
Te9 0.00072 0.00021 0.00002
Te10 0.00144 -0.00091 -0.00053
Te11 -0.00176 0.00062 -0.00051
Te12 0.00016 -0.00032 -0.00020
Te13 -0.00808 -0.00136 0.00161
Te14 -0.00162 0.00025 -0.00027
Te15 -0.00043 -0.00017 -0.00010
Te16 -0.00316 0.00024 -0.00021
Te17 0.00048 -0.00062 0.00047
Te18 0.00131 -0.00005 0.00071
Te19 -0.00005 0.00040 -0.00020
Te20 -0.00039 0.00132 0.00156
Te21 0.00117 0.00004 -0.00090
Te22 -0.00460 0.00081 -0.00045
Te23 -0.00100 -0.00042 0.00028
Te24 -0.00029 0.00018 -0.00013
Te25 0.00075 0.00079 0.00047
Te26 -0.00062 0.00075 0.00054
Te27 0.00066 0.00033 -0.00120
Pb1 0.00076 -0.00070 0.00113
Pb2 -0.00010 -0.00001 0.00012
Pb3 0.00072 -0.00069 0.00115

Sn8 moved by 0.00001 0.01500 0.00000; energy -289569.462410
Sr1 0.00022 -0.00042 -0.00041
Sr2 -0.00042 0.00017 -0.00046
Sr3 -0.00097 0.00005 0.00030
Sn1 -0.00043 0.00019 0.00211
Sn2 0.00010 -0.00175 -0.00933
Sn3 -0.00027 0.02189 0.00219
Sn4 0.00001 0.00016 -0.00924
Sn5 -0.00012 0.02139 -0.00169
Sn6 -0.00008 0.00067 0.00638
Sn7 0.00042 0.00000 0.01090
Sn8 0.00015 -0.04804 0.00013
Sn9 -0.00059 0.00101 -0.00045
Te1 -0.00009 -0.00136 0.00068
Te2 0.00009 -0.00082 -0.00279
Te3 0.00036 0.00017 -0.00091
Te4 0.00044 -0.01348 -0.00033
Te5 0.00015 -0.00072 0.00062
Te6 -0.00045 0.00060 -0.00026
Te7 0.00027 -0.00167 0.00160
Te8 0.00012 -0.00043 -0.00255
Te9 0.00069 0.00021 0.00009
Te10 -0.00012 -0.00238 -0.00140
Te11 -0.00174 0.00079 0.00031
Te12 -0.00049 -0.00038 -0.00002
Te13 0.00194 0.01062 -0.00041
Te14 -0.00167 0.00020 -0.00006
Te15 -0.00016 0.00028 -0.00125
Te16 0.00015 0.00363 -0.00030
Te17 0.00002 -0.00094 0.00242
Te18 0.00133 -0.00002 0.00081
Te19 0.00007 0.00103 -0.00012
Te20 -0.00011 0.00144 0.00093
Te21 0.00100 -0.00021 -0.00010
Te22 -0.00142 0.00614 0.00098
Te23 -0.00090 -0.00043 0.00004
Te24 0.00012 0.00053 0.00098
Te25 0.00000 -0.00027 -0.00091
Te26 -0.00083 0.00088 0.00057
Te27 0.00069 0.00043 -0.00131
Pb1 0.00088 -0.00075 0.00056
Pb2 0.00057 0.00154 0.00013
Pb3 0.00109 0.00006 0.00162

Sn8 moved by -0.00001 -0.01500 0.00000; energy -289569.462434
Sr1 0.00020 0.00000 -0.00083
Sr2 -0.00043 0.00037 0.00006
Sr3 -0.00097 -0.00080 0.00030
Sn1 -0.00039 -0.00239 0.00211
Sn2 -0.00007 -0.00118 0.00978
Sn3 -0.00013 -0.02031 0.00027
Sn4 -0.00023 0.00011 0.00663
Sn5 -0.00009 -0.01985 0.00104
Sn6 0.00028 0.00029 -0.01025
Sn7 -0.00004 0.00053 -0.01019
Sn8 0.00043 0.04761 0.00082
Sn9 -0.00001 0.00121 -0.00169
Te1 -0.00003 0.00202 -0.00146
Te2 0.00004 -0.00063 -0.00286
Te3 0.00058 0.00059 0.00067
Te4 0.00020 0.01381 0.00039
Te5 0.00010 -0.00064 0.00103
Te6 -0.00124 -0.00026 0.00035
Te7 0.00026 0.00014 -0.00108
Te8 0.00086 0.00023 0.00153
Te9 0.00073 0.00028 -0.00008
Te10 -0.00008 0.00065 0.00043
Te11 -0.00156 0.00038 -0.00121
Te12 -0.00019 -0.00022 -0.00031
Te13 -0.00168 -0.01105 0.00323
Te14 -0.00147 0.00034 -0.00058
Te15 -0.00054 -0.00056 0.00090
Te16 0.00019 -0.00308 -0.00018
Te17 0.00060 -0.00025 -0.00158
Te18 0.00128 -0.00012 0.00062
Te19 0.00029 -0.00045 -0.00020
Te20 -0.00050 0.00128 0.00225
Te21 0.00123 0.00026 -0.00165
Te22 0.00166 -0.00653 -0.00215
Te23 -0.00098 -0.00048 0.00014
Te24 -0.00047 -0.00023 -0.00113
Te25 -0.00034 0.00173 0.00187
Te26 -0.00043 0.00058 0.00050
Te27 0.00063 0.00026 -0.00110
Pb1 0.00060 -0.00065 0.00181
Pb2 0.00050 -0.00156 0.00021
Pb3 0.00124 -0.00145 0.00165

Sn8 moved by 0.00023 0.00293 0.01471; energy -289569.462528
Sr1 0.00019 0.00112 0.00018
Sr2 -0.00043 -0.00101 0.00041
Sr3 -0.00092 -0.00039 0.00067
Sn1 -0.00030 -0.00097 0.00161
Sn2 0.00003 -0.00922 -0.00169
Sn3 -0.00011 0.00407 0.00256
Sn4 -0.00006 -0.01049 -0.00316
Sn5 -0.00003 0.00592 0.00036
Sn6 0.00020 0.01151 -0.00051
Sn7 0.00028 0.00813 0.00220
Sn8 -0.00041 -0.00996 -0.03991
Sn9 -0.00040 0.00236 -0.00071
Te1 -0.00002 0.00128 -0.00052
Te2 0.00033 -0.00090 -0.00232
Te3 0.00045 0.00004 -0.00059
Te4 0.00025 -0.00257 -0.00089
Te5 0.00036 -0.00078 0.00020
Te6 -0.00134 0.00109 0.00838
Te7 0.00018 0.00171 0.00075
Te8 0.00091 0.00022 -0.00125
Te9 0.00060 0.00025 -0.00086
Te10 -0.00015 -0.00247 -0.00085
Te11 -0.00169 0.00242 -0.00049
Te12 -0.00024 -0.00046 -0.00339
Te13 0.00078 0.00257 0.00608
Te14 -0.00139 0.00033 -0.00064
Te15 0.00002 -0.00014 0.00011
Te16 0.00035 0.00052 0.01977
Te17 -0.00028 -0.00157 0.00040
Te18 0.00114 0.00005 0.00001
Te19 0.00060 0.00042 0.00128
Te20 -0.00025 -0.00068 0.00141
Te21 0.00108 0.00027 -0.00100
Te22 -0.00006 0.00027 0.00361
Te23 -0.00041 -0.00052 -0.00095
Te24 -0.00004 -0.00005 0.00061
Te25 -0.00026 -0.00176 0.00037
Te26 -0.00079 0.00111 0.00024
Te27 0.00076 0.00035 -0.00163
Pb1 0.00077 -0.00199 0.00158
Pb2 0.00053 0.00023 0.00066
Pb3 -0.00022 -0.00030 0.00795

Sn8 moved by -0.00023 -0.00293 -0.01471; energy -289569.462423
Sr1 0.00023 -0.00156 -0.00143
Sr2 -0.00041 0.00157 -0.00082
Sr3 -0.00102 -0.00036 -0.00008
Sn1 -0.00052 -0.00123 0.00261
Sn2 -0.00001 0.00642 0.00223
Sn3 -0.00029 -0.00270 -0.00011
Sn4 -0.00016 0.01066 0.00054
Sn5 -0.00018 -0.00429 -0.00104
Sn6 0.00001 -0.01043 -0.00335
Sn7 0.00010 -0.00776 -0.00143
Sn8 0.00082 0.00939 0.03946
Sn9 -0.00020 -0.00015 -0.00141
Te1 -0.00011 -0.00064 -0.00027
Te2 -0.00020 -0.00055 -0.00333
Te3 0.00049 0.00073 0.00034
Te4 0.00039 0.00294 0.00095
Te5 -0.00012 -0.00057 0.00146
Te6 -0.00035 -0.00077 -0.00846
Te7 0.00034 -0.00318 -0.00025
Te8 0.00006 -0.00043 0.00021
Te9 0.00081 0.00024 0.00087
Te10 -0.00004 0.00079 -0.00011
Te11 -0.00161 -0.00127 -0.00037
Te12 -0.00044 -0.00014 0.00313
Te13 -0.00045 -0.00178 -0.00322
Te14 -0.00176 0.00021 0.00000
Te15 -0.00073 -0.00015 -0.00047
Te16 -0.00001 0.00004 -0.01823
Te17 0.00091 0.00041 0.00042
Te18 0.00147 -0.00019 0.00143
Te19 -0.00025 0.00015 -0.00233
Te20 -0.00036 0.00343 0.00182
Te21 0.00115 -0.00022 -0.00076
Te22 0.00038 -0.00167 -0.00473
Te23 -0.00148 -0.00039 0.00112
Te24 -0.00031 0.00036 -0.00078
Te25 -0.00009 0.00317 0.00057
Te26 -0.00046 0.00034 0.00083
Te27 0.00056 0.00033 -0.00078
Pb1 0.00071 0.00062 0.00080
Pb2 0.00055 -0.00025 -0.00033
Pb3 0.00256 -0.00110 -0.00469

Sn9 moved by 0.01500 0.00000 0.00000; energy -289569.462560
Sr1 0.00030 0.00072 -0.00107
Sr2 -0.00032 -0.00082 -0.00079
Sr3 -0.00100 -0.00020 0.00021
Sn1 -0.00039 0.00001 0.00425
Sn2 0.00007 -0.00192 0.00008
Sn3 0.00068 0.00062 -0.00230
Sn4 0.00014 0.00016 -0.00117
Sn5 -0.00005 0.00109 -0.00034
Sn6 0.00014 -0.00067 0.00005
Sn7 0.00020 0.00030 0.00034
Sn8 0.00026 -0.00060 0.00037
Sn9 -0.03130 0.00074 -0.00981
Te1 -0.00013 0.00045 0.00128
Te2 0.01468 -0.01260 -0.00274
Te3 0.00045 0.00023 -0.00015
Te4 -0.00001 -0.00010 0.00024
Te5 -0.00023 -0.00058 0.00322
Te6 -0.00070 0.00004 -0.00057
Te7 -0.00054 -0.00115 0.00007
Te8 0.00043 -0.00008 -0.00044
Te9 0.00017 0.00093 0.00000
Te10 -0.00007 -0.00104 -0.00050
Te11 -0.00336 0.00063 -0.00039
Te12 -0.00041 -0.00021 0.00042
Te13 0.00010 0.00039 0.00141
Te14 -0.00146 0.00038 -0.00014
Te15 -0.00046 -0.00012 -0.00117
Te16 -0.00069 0.00068 -0.00034
Te17 0.00021 -0.00065 0.00077
Te18 0.00075 -0.00069 0.00090
Te19 0.00019 0.00042 0.00001
Te20 0.01483 0.01357 0.00176
Te21 0.00106 0.00008 -0.00035
Te22 -0.00018 -0.00041 -0.00046
Te23 -0.00081 -0.00061 0.00016
Te24 -0.00008 0.00029 -0.00010
Te25 0.00137 0.00080 0.00499
Te26 -0.00071 0.00077 0.00081
Te27 0.00016 0.00036 -0.00120
Pb1 0.00289 0.00029 0.00114
Pb2 0.00056 0.00031 -0.00001
Pb3 0.00325 -0.00180 0.00163

Sn9 moved by -0.01500 0.00000 0.00000; energy -289569.462527
Sr1 0.00011 -0.00114 -0.00017
Sr2 -0.00052 0.00137 0.00040
Sr3 -0.00095 -0.00055 0.00040
Sn1 -0.00043 -0.00225 -0.00010
Sn2 -0.00004 -0.00101 0.00048
Sn3 -0.00107 0.00085 0.00488
Sn4 -0.00034 0.00010 -0.00150
Sn5 -0.00017 0.00045 -0.00030
Sn6 0.00007 0.00168 -0.00405
Sn7 0.00018 0.00023 0.00046
Sn8 0.00015 -0.00001 0.00046
Sn9 0.03232 0.00151 0.00794
Te1 0.00001 0.00021 -0.00210
Te2 -0.01540 0.01208 -0.00300
Te3 0.00049 0.00054 -0.00010
Te4 0.00065 0.00046 -0.00018
Te5 0.00042 -0.00078 -0.00149
Te6 -0.00100 0.00031 0.00060
Te7 0.00102 -0.00034 0.00044
Te8 0.00055 -0.00012 -0.00061
Te9 0.00121 -0.00041 -0.00001
Te10 -0.00012 -0.00068 -0.00047
Te11 -0.00004 0.00055 -0.00050
Te12 -0.00028 -0.00039 -0.00072
Te13 0.00024 0.00038 0.00144
Te14 -0.00168 0.00015 -0.00051
Te15 -0.00024 -0.00017 0.00086
Te16 0.00098 -0.00014 -0.00005
Te17 0.00041 -0.00054 0.00004
Te18 0.00184 0.00052 0.00052
Te19 0.00017 0.00016 -0.00039
Te20 -0.01628 -0.01180 0.00133
Te21 0.00117 -0.00002 -0.00143
Te22 0.00050 -0.00096 -0.00069
Te23 -0.00107 -0.00029 0.00001
Te24 -0.00028 0.00001 -0.00005
Te25 -0.00168 0.00066 -0.00411
Te26 -0.00055 0.00069 0.00024
Te27 0.00114 0.00033 -0.00122
Pb1 -0.00123 -0.00169 0.00126
Pb2 0.00051 -0.00034 0.00035
Pb3 -0.00075 0.00041 0.00170

Sn9 moved by 0.00001 0.01500 0.00000; energy -289569.462376
Sr1 0.00011 -0.00042 -0.00099
Sr2 -0.00030 -0.00029 0.00023
Sr3 -0.00097 0.00013 0.00019
Sn1 -0.00066 -0.00160 -0.01256
Sn2 0.00000 -0.00153 0.00155
Sn3 -0.00018 0.00181 0.00129
Sn4 -0.00009 0.00156 -0.00135
Sn5 -0.00013 0.00099 -0.00154
Sn6 0.00033 -0.00022 0.01241
Sn7 0.00020 0.00036 0.00041
Sn8 0.00023 -0.00041 0.00171
Sn9 0.00006 -0.05736 -0.00117
Te1 -0.00007 -0.00014 -0.00062
Te2 -0.01347 0.01715 -0.00067
Te3 0.00050 0.00023 0.00063
Te4 0.00040 -0.00033 0.00281
Te5 0.00022 -0.00265 0.00071
Te6 -0.00083 0.00038 0.00071
Te7 0.00035 -0.00160 0.00255
Te8 0.00043 -0.00008 -0.00048
Te9 0.00031 0.00035 0.00012
Te10 -0.00013 -0.00088 0.00037
Te11 -0.00161 -0.00885 -0.00031
Te12 -0.00034 -0.00022 -0.00062
Te13 0.00016 0.00034 0.00142
Te14 -0.00163 0.00045 -0.00183
Te15 -0.00032 -0.00039 0.00022
Te16 0.00006 -0.00049 -0.00262
Te17 0.00028 -0.00070 -0.00020
Te18 0.00164 -0.00002 0.00059
Te19 0.00021 0.00053 -0.00092
Te20 0.01280 0.01859 -0.00054
Te21 0.00105 0.00007 -0.00107
Te22 0.00008 -0.00119 -0.00332
Te23 -0.00075 -0.00025 0.00150
Te24 -0.00010 0.00021 -0.00103
Te25 -0.00014 0.00303 0.00050
Te26 -0.00070 0.00072 0.00110
Te27 0.00061 0.00015 -0.00117
Pb1 -0.00020 0.01638 0.00367
Pb2 0.00055 0.00010 -0.00095
Pb3 0.00203 0.01608 -0.00067

Sn9 moved by -0.00001 -0.01500 0.00000; energy -289569.462311
Sr1 0.00031 0.00001 -0.00025
Sr2 -0.00055 0.00082 -0.00062
Sr3 -0.00097 -0.00088 0.00041
Sn1 -0.00016 -0.00060 0.01667
Sn2 0.00002 -0.00141 -0.00102
Sn3 -0.00022 -0.00034 0.00124
Sn4 -0.00013 -0.00130 -0.00129
Sn5 -0.00009 0.00057 0.00089
Sn6 -0.00013 0.00119 -0.01645
Sn7 0.00017 0.00017 0.00038
Sn8 0.00018 -0.00021 -0.00089
Sn9 0.00088 0.05959 -0.00056
Te1 -0.00005 0.00081 -0.00018
Te2 0.01286 -0.01736 -0.00507
Te3 0.00044 0.00053 -0.00089
Te4 0.00024 0.00069 -0.00271
Te5 -0.00002 0.00129 0.00099
Te6 -0.00087 -0.00004 -0.00067
Te7 0.00017 0.00008 -0.00205
Te8 0.00054 -0.00012 -0.00057
Te9 0.00109 0.00020 -0.00016
Te10 -0.00006 -0.00085 -0.00133
Te11 -0.00171 0.01002 -0.00055
Te12 -0.00035 -0.00038 0.00032
Te13 0.00019 0.00043 0.00141
Te14 -0.00152 0.00010 0.00118
Te15 -0.00039 0.00010 -0.00055
Te16 0.00026 0.00105 0.00222
Te17 0.00034 -0.00049 0.00102
Te18 0.00096 -0.00017 0.00080
Te19 0.00015 0.00005 0.00054
Te20 -0.01416 -0.01713 0.00363
Te21 0.00118 -0.00001 -0.00070
Te22 0.00024 -0.00019 0.00220
Te23 -0.00112 -0.00067 -0.00133
Te24 -0.00025 0.00010 0.00089
Te25 -0.00021 -0.00157 0.00046
Te26 -0.00056 0.00074 -0.00004
Te27 0.00071 0.00054 -0.00124
Pb1 0.00171 -0.01768 -0.00133
Pb2 0.00052 -0.00013 0.00128
Pb3 0.00032 -0.01756 0.00394

Sn9 moved by 0.00023 0.00293 0.01471; energy -289569.462448
Sr1 -0.00002 -0.00217 0.00086
Sr2 -0.00058 0.00230 0.00163
Sr3 -0.00098 -0.00051 0.00070
Sn1 0.00032 -0.00871 -0.00095
Sn2 0.00003 -0.00062 0.00133
Sn3 0.00057 0.00123 0.00993
Sn4 -0.00023 0.00037 -0.00107
Sn5 -0.00002 0.00007 -0.00047
Sn6 0.00094 0.00787 0.00089
Sn7 0.00023 0.00007 0.00058
Sn8 0.00028 0.00029 0.00090
Sn9 -0.00957 -0.01053 -0.01871
Te1 -0.00026 0.00007 -0.00355
Te2 0.00100 0.00021 -0.00176
Te3 0.00053 0.00073 -0.00044
Te4 0.00017 0.00082 -0.00036
Te5 -0.00109 -0.00108 0.00105
Te6 -0.00102 0.00022 0.00251
Te7 0.00048 0.00008 0.00103
Te8 0.00045 -0.00020 -0.00086
Te9 0.00298 -0.00279 0.00080
Te10 -0.00010 -0.00072 -0.00049
Te11 -0.00171 -0.00132 -0.00087
Te12 -0.00023 -0.00039 -0.00232
Te13 0.00011 0.00044 0.00138
Te14 -0.00368 0.00107 -0.00007
Te15 -0.00034 -0.00032 0.00208
Te16 0.00034 -0.00096 -0.00041
Te17 0.00050 -0.00039 -0.00077
Te18 0.00370 0.00299 0.00139
Te19 0.00020 0.00032 -0.00114
Te20 0.00598 0.00737 0.00210
Te21 0.00114 -0.00018 -0.00195
Te22 -0.00006 -0.00157 -0.00192
Te23 -0.00310 -0.00125 0.00100
Te24 -0.00031 0.00021 0.00043
Te25 0.00008 0.00109 0.00688
Te26 -0.00052 0.00061 -0.00027
Te27 0.00219 0.00031 -0.00104
Pb1 0.00013 0.00271 0.00095
Pb2 0.00055 -0.00051 0.00065
Pb3 0.00092 0.00277 0.00042

Sn9 moved by -0.00023 -0.00293 -0.01471; energy -289569.462806
Sr1 0.00044 0.00172 -0.00211
Sr2 -0.00027 -0.00173 -0.00203
Sr3 -0.00096 -0.00025 -0.00013
Sn1 -0.00114 0.00658 0.00523
Sn2 0.00000 -0.00230 -0.00076
Sn3 -0.00097 0.00025 -0.00741
Sn4 0.00001 -0.00010 -0.00154
Sn5 -0.00020 0.00146 -0.00016
Sn6 -0.00075 -0.00697 -0.00480
Sn7 0.00015 0.00046 0.00022
Sn8 0.00012 -0.00089 -0.00007
Sn9 0.00893 0.01292 0.01759
Te1 0.00013 0.00058 0.00274
Te2 -0.00076 -0.00182 -0.00387
Te3 0.00041 0.00005 0.00018
Te4 0.00047 -0.00045 0.00035
Te5 0.00119 -0.00030 0.00092
Te6 -0.00068 0.00014 -0.00245
Te7 0.00004 -0.00161 -0.00054
Te8 0.00053 0.00000 -0.00019
Te9 -0.00156 0.00326 -0.00079
Te10 -0.00009 -0.00098 -0.00048
Te11 -0.00160 0.00250 -0.00005
Te12 -0.00045 -0.00022 0.00199
Te13 0.00024 0.00033 0.00145
Te14 0.00050 -0.00051 -0.00057
Te15 -0.00036 0.00002 -0.00240
Te16 0.00000 0.00153 -0.00001
Te17 0.00012 -0.00080 0.00158
Te18 -0.00106 -0.00308 0.00006
Te19 0.00015 0.00025 0.00074
Te20 -0.00660 -0.00463 0.00119
Te21 0.00109 0.00022 0.00017
Te22 0.00038 0.00020 0.00072
Te23 0.00119 0.00032 -0.00083
Te24 -0.00005 0.00008 -0.00058
Te25 -0.00032 0.00036 -0.00727
Te26 -0.00074 0.00085 0.00131
Te27 -0.00084 0.00037 -0.00136
Pb1 0.00135 -0.00415 0.00140
Pb2 0.00052 0.00048 -0.00029
Pb3 0.00141 -0.00413 0.00288

Te1 moved by 0.01500 0.00000 0.00000; energy -289569.462440
Sr1 0.00019 -0.00023 -0.00056
Sr2 -0.00057 0.00000 -0.00030
Sr3 -0.00108 -0.00009 0.00022
Sn1 -0.00065 -0.00115 0.00198
Sn2 0.00690 -0.00158 0.00085
Sn3 0.00083 0.00077 0.00047
Sn4 -0.00003 0.00013 -0.00129
Sn5 -0.00153 0.00075 -0.00025
Sn6 -0.00008 0.00052 -0.00214
Sn7 -0.00705 0.00029 0.00041
Sn8 -0.00126 -0.00034 0.00050
Sn9 -0.00037 0.00110 -0.00125
Te1 -0.04670 0.00003 -0.00014
Te2 0.00023 -0.00073 -0.00277
Te3 0.00047 0.00026 -0.00018
Te4 0.00268 0.00010 0.00014
Te5 0.00011 -0.00065 0.00087
Te6 -0.00099 -0.00014 0.00014
Te7 0.00011 -0.00077 0.00032
Te8 0.00056 -0.00025 -0.00112
Te9 0.00071 0.00025 0.00001
Te10 0.01362 -0.00141 -0.00076
Te11 -0.00172 0.00057 -0.00036
Te12 -0.00031 -0.00015 -0.00023
Te13 0.00285 0.00045 0.00139
Te14 -0.00159 0.00029 -0.00018
Te15 0.00235 -0.00008 -0.00045
Te16 -0.00004 0.00035 -0.00014
Te17 -0.00010 -0.00099 0.00028
Te18 0.00133 -0.00013 0.00077
Te19 0.01625 0.00094 -0.00048
Te20 -0.00021 0.00138 0.00161
Te21 0.00114 0.00000 -0.00036
Te22 0.00298 -0.00056 -0.00043
Te23 -0.00095 -0.00050 0.00011
Te24 -0.00006 0.00042 -0.00015
Te25 0.00004 0.00073 0.00099
Te26 -0.00153 0.00132 0.00029
Te27 0.00070 0.00037 -0.00109
Pb1 0.00075 -0.00067 0.00109
Pb2 0.01084 0.00014 0.00064
Pb3 0.00117 -0.00071 0.00160

Te1 moved by -0.01500 0.00000 0.00000; energy -289569.462422
Sr1 0.00023 -0.00020 -0.00068
Sr2 -0.00028 0.00052 -0.00011
Sr3 -0.00086 -0.00063 0.00038
Sn1 -0.00018 -0.00103 0.00223
Sn2 -0.00691 -0.00234 -0.00031
Sn3 -0.00121 0.00072 0.00213
Sn4 -0.00019 0.00013 -0.00135
Sn5 0.00131 0.00081 -0.00037
Sn6 0.00028 0.00044 -0.00179
Sn7 0.00744 0.00023 0.00039
Sn8 0.00168 -0.00029 0.00035
Sn9 -0.00024 0.00112 -0.00086
Te1 0.04658 0.00055 -0.00066
Te2 -0.00009 -0.00072 -0.00287
Te3 0.00047 0.00051 -0.00007
Te4 -0.00204 0.00028 -0.00005
Te5 0.00013 -0.00071 0.00078
Te6 -0.00070 0.00048 -0.00008
Te7 0.00042 -0.00074 0.00018
Te8 0.00042 0.00004 0.00007
Te9 0.00070 0.00024 0.00000
Te10 -0.01382 -0.00019 -0.00023
Te11 -0.00158 0.00061 -0.00052
Te12 -0.00037 -0.00045 -0.00007
Te13 -0.00249 0.00033 0.00143
Te14 -0.00156 0.00025 -0.00045
Te15 -0.00305 -0.00019 -0.00001
Te16 0.00037 0.00022 -0.00028
Te17 0.00072 -0.00023 0.00051
Te18 0.00129 -0.00001 0.00067
Te19 -0.01589 -0.00043 0.00006
Te20 -0.00040 0.00133 0.00159
Te21 0.00108 0.00004 -0.00127
Te22 -0.00266 -0.00083 -0.00073
Te23 -0.00092 -0.00041 0.00006
Te24 -0.00029 -0.00011 0.00003
Te25 -0.00038 0.00073 -0.00014
Te26 0.00027 0.00016 0.00073
Te27 0.00062 0.00031 -0.00131
Pb1 0.00073 -0.00072 0.00127
Pb2 -0.00979 0.00086 -0.00033
Pb3 0.00115 -0.00069 0.00170

Te1 moved by 0.00001 0.01500 0.00000; energy -289569.462427
Sr1 0.00022 -0.00041 -0.00048
Sr2 -0.00041 0.00045 0.00005
Sr3 -0.00099 -0.00061 0.00066
Sn1 -0.00038 -0.00136 0.00084
Sn2 0.00045 0.00991 0.00056
Sn3 -0.00023 0.00234 -0.00042
Sn4 -0.00013 0.00020 -0.00147
Sn5 -0.00013 -0.00163 -0.00235
Sn6 0.00009 0.00027 -0.00158
Sn7 0.00011 -0.01384 0.00008
Sn8 0.00019 -0.00201 0.00176
Sn9 -0.00019 0.00064 -0.00123
Te1 -0.00034 -0.05326 0.00058
Te2 -0.00001 -0.00056 -0.00273
Te3 0.00043 0.00056 -0.00075
Te4 0.00037 0.00289 0.00400
Te5 0.00008 -0.00069 0.00090
Te6 -0.00097 0.00046 -0.00235
Te7 0.00030 -0.00108 0.00103
Te8 0.00072 0.00008 -0.00066
Te9 0.00071 0.00016 0.00005
Te10 -0.00062 0.01850 0.00045
Te11 -0.00169 0.00056 -0.00053
Te12 -0.00037 -0.00042 0.00001
Te13 0.00023 0.00410 0.00196
Te14 -0.00154 0.00025 -0.00041
Te15 -0.00024 0.00336 0.00100
Te16 0.00016 -0.00027 -0.00030
Te17 0.00027 -0.00146 0.00095
Te18 0.00137 -0.00001 0.00051
Te19 0.00060 0.01942 0.00006
Te20 -0.00026 0.00152 0.00181
Te21 0.00120 0.00005 -0.00191
Te22 0.00015 0.00183 -0.00226
Te23 -0.00091 -0.00034 -0.00009
Te24 -0.00043 -0.00065 0.00204
Te25 -0.00017 0.00159 0.00103
Te26 -0.00032 -0.00006 -0.00149
Te27 0.00059 0.00034 -0.00127
Pb1 0.00080 -0.00069 0.00106
Pb2 0.00020 0.01044 -0.00079
Pb3 0.00111 -0.00054 0.00169

Te1 moved by -0.00001 -0.01500 0.00000; energy -289569.462332
Sr1 0.00020 -0.00002 -0.00077
Sr2 -0.00043 0.00007 -0.00046
Sr3 -0.00095 -0.00011 -0.00007
Sn1 -0.00044 -0.00083 0.00339
Sn2 -0.00045 -0.01392 -0.00001
Sn3 -0.00016 -0.00084 0.00304
Sn4 -0.00009 0.00006 -0.00116
Sn5 -0.00009 0.00318 0.00174
Sn6 0.00011 0.00071 -0.00232
Sn7 0.00027 0.01428 0.00071
Sn8 0.00022 0.00137 -0.00088
Sn9 -0.00042 0.00159 -0.00089
Te1 0.00025 0.05380 -0.00139
Te2 0.00015 -0.00088 -0.00291
Te3 0.00052 0.00021 0.00051
Te4 0.00027 -0.00250 -0.00394
Te5 0.00016 -0.00066 0.00075
Te6 -0.00071 -0.00014 0.00239
Te7 0.00023 -0.00042 -0.00055
Te8 0.00024 -0.00029 -0.00039
Te9 0.00070 0.00034 -0.00005
Te10 0.00043 -0.02001 -0.00146
Te11 -0.00160 0.00062 -0.00035
Te12 -0.00031 -0.00017 -0.00029
Te13 0.00012 -0.00333 0.00084
Te14 -0.00161 0.00029 -0.00022
Te15 -0.00044 -0.00362 -0.00146
Te16 0.00018 0.00084 -0.00015
Te17 0.00033 0.00023 -0.00014
Te18 0.00125 -0.00013 0.00093
Te19 -0.00025 -0.01887 -0.00049
Te20 -0.00034 0.00119 0.00138
Te21 0.00102 -0.00001 0.00030
Te22 0.00016 -0.00322 0.00106
Te23 -0.00097 -0.00057 0.00026
Te24 0.00008 0.00097 -0.00217
Te25 -0.00016 -0.00013 -0.00017
Te26 -0.00094 0.00154 0.00252
Te27 0.00073 0.00035 -0.00113
Pb1 0.00068 -0.00070 0.00131
Pb2 0.00085 -0.00938 0.00110
Pb3 0.00121 -0.00087 0.00162

Te1 moved by 0.00023 0.00293 0.01471; energy -289569.462435
Sr1 0.00014 -0.00018 -0.00079
Sr2 -0.00063 -0.00340 -0.00139
Sr3 -0.00115 0.00325 -0.00075
Sn1 -0.00039 -0.00254 0.00112
Sn2 0.00012 -0.00112 0.00450
Sn3 -0.00006 0.00074 0.00845
Sn4 -0.00013 0.00007 -0.00176
Sn5 -0.00010 -0.00017 -0.00111
Sn6 0.00013 0.00173 -0.00271
Sn7 -0.00010 -0.00220 -0.00082
Sn8 0.00023 0.00039 0.00034
Sn9 0.00139 0.00081 -0.00425
Te1 -0.00052 -0.00914 -0.04354
Te2 -0.00023 0.00038 -0.00171
Te3 0.00048 -0.00047 -0.00049
Te4 0.00023 0.00249 0.00232
Te5 0.00011 -0.00070 0.00172
Te6 -0.00014 -0.00089 -0.00002
Te7 0.00028 -0.00098 0.00059
Te8 -0.00033 -0.00007 -0.00035
Te9 0.00037 0.00054 0.00003
Te10 0.00022 0.00160 0.00012
Te11 -0.00181 0.00036 -0.00037
Te12 -0.00038 0.00051 -0.00046
Te13 0.00015 0.00091 0.00257
Te14 -0.00196 0.00058 0.00192
Te15 -0.00305 0.00041 0.00294
Te16 0.00016 0.00062 -0.00010
Te17 0.00108 0.00044 0.00170
Te18 0.00100 -0.00047 0.00175
Te19 0.00062 0.00444 0.00022
Te20 -0.00057 0.00068 0.00230
Te21 0.00245 0.00006 0.00901
Te22 -0.00001 -0.00282 0.00145
Te23 -0.00074 -0.00068 0.00059
Te24 0.00046 0.00125 0.00076
Te25 -0.00069 0.00099 0.01211
Te26 -0.00008 -0.00004 0.00066
Te27 0.00082 0.00040 -0.00030
Pb1 0.00096 -0.00129 0.00010
Pb2 0.00056 0.00338 0.00244
Pb3 0.00112 0.00013 0.00128

Te1 moved by -0.00023 -0.00293 -0.01471; energy -289569.462472
Sr1 0.00028 -0.00024 -0.00044
Sr2 -0.00021 0.00399 0.00101
Sr3 -0.00079 -0.00405 0.00136
Sn1 -0.00043 0.00035 0.00308
Sn2 -0.00009 -0.00192 -0.00401
Sn3 -0.00036 0.00074 -0.00486
Sn4 -0.00009 0.00020 -0.00088
Sn5 -0.00011 0.00175 0.00048
Sn6 0.00007 -0.00077 -0.00125
Sn7 0.00048 0.00273 0.00159
Sn8 0.00018 -0.00104 0.00050
Sn9 -0.00197 0.00142 0.00209
Te1 0.00045 0.00983 0.04273
Te2 0.00035 -0.00184 -0.00398
Te3 0.00046 0.00124 0.00025
Te4 0.00042 -0.00212 -0.00212
Te5 0.00014 -0.00066 -0.00007
Te6 -0.00154 0.00125 0.00002
Te7 0.00025 -0.00055 -0.00009
Te8 0.00131 -0.00014 -0.00071
Te9 0.00105 -0.00005 -0.00003
Te10 -0.00042 -0.00342 -0.00107
Te11 -0.00149 0.00082 -0.00051
Te12 -0.00031 -0.00113 0.00017
Te13 0.00020 -0.00013 0.00029
Te14 -0.00117 -0.00005 -0.00259
Te15 0.00231 -0.00071 -0.00406
Te16 0.00018 -0.00004 -0.00030
Te17 -0.00048 -0.00171 -0.00102
Te18 0.00162 0.00033 -0.00033
Te19 -0.00028 -0.00376 -0.00058
Te20 -0.00006 0.00205 0.00086
Te21 -0.00021 -0.00001 -0.01103
Te22 0.00033 0.00148 -0.00250
Te23 -0.00113 -0.00024 -0.00043
Te24 -0.00080 -0.00095 -0.00094
Te25 0.00034 0.00047 -0.01099
Te26 -0.00120 0.00156 0.00037
Te27 0.00050 0.00029 -0.00212
Pb1 0.00051 -0.00008 0.00229
Pb2 0.00051 -0.00334 -0.00218
Pb3 0.00120 -0.00156 0.00204

Te2 moved by 0.01500 0.00000 0.00000; energy -289569.462392
Sr1 0.00022 -0.00024 -0.00080
Sr2 -0.00039 0.00020 -0.00026
Sr3 -0.00094 -0.00027 0.00022
Sn1 0.00231 -0.00129 -0.00355
Sn2 -0.00002 -0.00141 0.00041
Sn3 -0.00039 0.00082 0.00156
Sn4 -0.00059 0.00030 -0.00088
Sn5 -0.00011 0.00066 -0.00028
Sn6 -0.00056 0.00051 -0.00124
Sn7 0.00014 0.00025 0.00051
Sn8 0.00022 -0.00028 0.00068
Sn9 0.01506 -0.01258 0.00229
Te1 0.00010 0.00025 -0.00067
Te2 -0.05629 0.00051 -0.00351
Te3 0.00052 0.00040 0.00001
Te4 0.00125 0.00023 0.00050
Te5 0.00024 -0.00070 0.00072
Te6 -0.00086 0.00022 -0.00003
Te7 0.00172 -0.00063 0.00044
Te8 0.00053 -0.00008 -0.00055
Te9 0.00086 0.00002 0.00019
Te10 0.00001 -0.00078 -0.00042
Te11 0.00342 -0.00019 -0.00061
Te12 -0.00038 -0.00030 -0.00007
Te13 0.00026 0.00041 0.00126
Te14 -0.00039 -0.00006 -0.00126
Te15 -0.00031 -0.00011 -0.00016
Te16 0.00225 0.00008 -0.00055
Te17 0.00031 -0.00064 0.00038
Te18 0.00260 -0.00005 -0.00150
Te19 0.00019 0.00030 -0.00026
Te20 0.00866 0.00181 0.00158
Te21 0.00113 0.00005 -0.00087
Te22 0.00016 -0.00078 -0.00073
Te23 -0.00108 -0.00044 0.00023
Te24 -0.00022 0.00009 -0.00025
Te25 0.00231 0.00076 0.00014
Te26 -0.00054 0.00069 0.00069
Te27 0.00124 0.00082 -0.00090
Pb1 0.01740 0.01159 0.00649
Pb2 0.00037 -0.00002 0.00002
Pb3 -0.00043 -0.00009 0.00105

Te2 moved by -0.01500 0.00000 0.00000; energy -289569.462333
Sr1 0.00020 -0.00018 -0.00044
Sr2 -0.00045 0.00035 -0.00013
Sr3 -0.00100 -0.00049 0.00037
Sn1 -0.00321 -0.00090 0.00783
Sn2 0.00004 -0.00154 0.00014
Sn3 -0.00001 0.00062 0.00092
Sn4 0.00037 -0.00002 -0.00176
Sn5 -0.00011 0.00093 -0.00035
Sn6 0.00076 0.00045 -0.00267
Sn7 0.00024 0.00029 0.00029
Sn8 0.00018 -0.00033 0.00016
Sn9 -0.01502 0.01377 -0.00430
Te1 -0.00022 0.00041 -0.00010
Te2 0.05570 -0.00183 -0.00270
Te3 0.00042 0.00037 -0.00025
Te4 -0.00061 0.00013 -0.00031
Te5 0.00000 -0.00065 0.00093
Te6 -0.00083 0.00012 0.00008
Te7 -0.00121 -0.00082 -0.00002
Te8 0.00045 -0.00011 -0.00050
Te9 0.00055 0.00048 -0.00020
Te10 -0.00020 -0.00094 -0.00054
Te11 -0.00684 0.00139 -0.00032
Te12 -0.00030 -0.00030 -0.00023
Te13 0.00008 0.00036 0.00156
Te14 -0.00278 0.00061 0.00066
Te15 -0.00039 -0.00018 -0.00020
Te16 -0.00193 0.00047 0.00014
Te17 0.00031 -0.00055 0.00044
Te18 0.00003 -0.00009 0.00299
Te19 0.00017 0.00028 -0.00013
Te20 -0.00947 0.00079 0.00160
Te21 0.00110 0.00001 -0.00088
Te22 0.00017 -0.00059 -0.00044
Te23 -0.00080 -0.00047 -0.00005
Te24 -0.00014 0.00021 0.00009
Te25 -0.00267 0.00062 0.00075
Te26 -0.00073 0.00077 0.00039
Te27 0.00008 -0.00015 -0.00150
Pb1 -0.01543 -0.01200 -0.00377
Pb2 0.00070 0.00000 0.00027
Pb3 0.00280 -0.00128 0.00222

Te2 moved by 0.00001 0.01500 0.00000; energy -289569.462334
Sr1 0.00020 -0.00044 -0.00049
Sr2 -0.00049 0.00073 -0.00053
Sr3 -0.00105 -0.00046 -0.00004
Sn1 -0.00023 0.00401 0.00234
Sn2 0.00005 -0.00156 -0.00014
Sn3 -0.00016 0.00073 -0.00096
Sn4 -0.00004 -0.00162 0.00161
Sn5 -0.00017 0.00074 0.00161
Sn6 0.00010 -0.00122 -0.00588
Sn7 0.00021 0.00004 0.00080
Sn8 0.00020 -0.00040 0.00026
Sn9 -0.01227 0.01778 -0.00323
Te1 -0.00007 0.00049 0.00072
Te2 0.00055 -0.06392 -0.00800
Te3 0.00049 0.00054 -0.00048
Te4 0.00031 0.00089 -0.00051
Te5 -0.00049 0.00073 -0.00072
Te6 -0.00078 0.00004 0.00002
Te7 -0.00013 0.00109 -0.00537
Te8 0.00051 -0.00008 -0.00085
Te9 0.00096 0.00050 -0.00051
Te10 -0.00009 -0.00056 -0.00127
Te11 -0.00089 0.01334 -0.00288
Te12 -0.00038 -0.00025 -0.00014
Te13 0.00018 0.00064 0.00060
Te14 -0.00298 0.00171 0.00353
Te15 -0.00036 -0.00008 -0.00148
Te16 0.00012 0.00328 0.00004
Te17 0.00028 -0.00057 0.00091
Te18 0.00208 0.00055 0.00082
Te19 0.00015 0.00026 -0.00029
Te20 -0.00092 0.01577 0.00336
Te21 0.00120 -0.00006 -0.00012
Te22 0.00013 -0.00055 0.00023
Te23 -0.00134 -0.00038 -0.00002
Te24 -0.00021 0.00010 0.00052
Te25 -0.00016 0.00288 0.00587
Te26 -0.00069 0.00091 0.00055
Te27 0.00125 0.00063 -0.00007
Pb1 0.01349 0.01415 0.00786
Pb2 0.00054 -0.00002 0.00040
Pb3 0.00093 -0.01035 0.00198

Te2 moved by -0.00001 -0.01500 0.00000; energy -289569.462280
Sr1 0.00022 0.00001 -0.00075
Sr2 -0.00035 -0.00019 0.00013
Sr3 -0.00090 -0.00029 0.00063
Sn1 -0.00058 -0.00622 0.00193
Sn2 -0.00003 -0.00138 0.00070
Sn3 -0.00024 0.00072 0.00344
Sn4 -0.00018 0.00188 -0.00425
Sn5 -0.00005 0.00083 -0.00223
Sn6 0.00010 0.00219 0.00194
Sn7 0.00017 0.00050 0.00001
Sn8 0.00020 -0.00021 0.00058
Sn9 0.01239 -0.01673 0.00120
Te1 -0.00005 0.00017 -0.00149
Te2 -0.00171 0.06272 0.00174
Te3 0.00046 0.00022 0.00024
Te4 0.00033 -0.00053 0.00068
Te5 0.00073 -0.00209 0.00240
Te6 -0.00092 0.00031 0.00002
Te7 0.00065 -0.00257 0.00580
Te8 0.00046 -0.00012 -0.00020
Te9 0.00047 -0.00001 0.00052
Te10 -0.00010 -0.00115 0.00031
Te11 -0.00243 -0.01204 0.00200
Te12 -0.00031 -0.00035 -0.00017
Te13 0.00017 0.00013 0.00222
Te14 -0.00018 -0.00118 -0.00413
Te15 -0.00034 -0.00021 0.00112
Te16 0.00021 -0.00273 -0.00045
Te17 0.00034 -0.00061 -0.00009
Te18 0.00054 -0.00068 0.00061
Te19 0.00021 0.00033 -0.00011
Te20 0.00029 -0.01316 -0.00013
Te21 0.00103 0.00012 -0.00163
Te22 0.00020 -0.00082 -0.00140
Te23 -0.00054 -0.00052 0.00020
Te24 -0.00014 0.00020 -0.00067
Te25 -0.00020 -0.00147 -0.00496
Te26 -0.00057 0.00055 0.00053
Te27 0.00008 0.00006 -0.00233
Pb1 -0.01138 -0.01461 -0.00511
Pb2 0.00053 -0.00001 -0.00010
Pb3 0.00140 0.00894 0.00128

Te2 moved by 0.00023 0.00293 0.01471; energy -289569.462271
Sr1 0.00026 0.00005 -0.00108
Sr2 -0.00046 0.00035 -0.00084
Sr3 -0.00105 -0.00068 -0.00063
Sn1 -0.00286 -0.00110 0.04847
Sn2 0.00001 -0.00169 0.00048
Sn3 -0.00007 -0.00066 0.00069
Sn4 0.00000 0.00004 0.00133
Sn5 -0.00005 0.00202 0.00013
Sn6 0.00010 -0.00064 -0.00136
Sn7 0.00023 0.00050 0.00085
Sn8 0.00023 -0.00029 0.00087
Sn9 -0.00239 0.00647 -0.00085
Te1 -0.00001 0.00047 0.00096
Te2 -0.00101 -0.01804 -0.07916
Te3 0.00047 0.00031 0.00065
Te4 0.00012 0.00041 0.00930
Te5 0.00129 -0.00226 0.00284
Te6 -0.00083 0.00011 -0.00060
Te7 0.00000 -0.00050 0.00114
Te8 0.00050 -0.00003 -0.00043
Te9 0.00079 -0.00009 0.00114
Te10 -0.00016 -0.00093 0.00022
Te11 -0.00111 0.00629 -0.00238
Te12 -0.00030 -0.00020 0.00020
Te13 0.00016 0.00051 0.00072
Te14 -0.00176 0.00179 0.00410
Te15 -0.00017 -0.00033 -0.00201
Te16 0.00010 0.00139 -0.00083
Te17 0.00022 -0.00072 0.00072
Te18 0.00032 0.00090 0.00771
Te19 0.00014 0.00021 -0.00023
Te20 -0.00034 0.00281 0.00198
Te21 0.00107 0.00002 0.00049
Te22 0.00017 -0.00070 -0.00079
Te23 -0.00089 -0.00017 0.00022
Te24 -0.00009 0.00034 -0.00117
Te25 -0.00018 0.00299 0.00377
Te26 -0.00084 0.00092 0.00189
Te27 0.00085 0.00062 -0.00006
Pb1 0.00564 0.00304 0.00410
Pb2 0.00057 -0.00009 -0.00298
Pb3 0.00132 -0.00341 0.00048

Te2 moved by -0.00023 -0.00293 -0.01471; energy -289569.462095
Sr1 0.00016 -0.00047 -0.00016
Sr2 -0.00039 0.00020 0.00045
Sr3 -0.00089 -0.00007 0.00123
Sn1 0.00220 -0.00099 -0.04738
Sn2 0.00002 -0.00127 0.00005
Sn3 -0.00034 0.00209 0.00174
Sn4 -0.00022 0.00026 -0.00401
Sn5 -0.00016 -0.00043 -0.00081
Sn6 0.00011 0.00161 -0.00265
Sn7 0.00014 0.00005 -0.00007
Sn8 0.00018 -0.00032 -0.00008
Sn9 0.00173 -0.00420 -0.00132
Te1 -0.00011 0.00023 -0.00169
Te2 0.00096 0.01618 0.07655
Te3 0.00047 0.00045 -0.00089
Te4 0.00052 -0.00005 -0.00923
Te5 -0.00100 0.00086 -0.00112
Te6 -0.00086 0.00023 0.00063
Te7 0.00053 -0.00105 -0.00066
Te8 0.00048 -0.00017 -0.00061
Te9 0.00061 0.00061 -0.00113
Te10 -0.00004 -0.00081 -0.00115
Te11 -0.00221 -0.00511 0.00153
Te12 -0.00039 -0.00039 -0.00051
Te13 0.00019 0.00025 0.00213
Te14 -0.00137 -0.00118 -0.00466
Te15 -0.00055 0.00004 0.00165
Te16 0.00023 -0.00085 0.00046
Te17 0.00040 -0.00046 0.00011
Te18 0.00224 -0.00107 -0.00609
Te19 0.00022 0.00037 -0.00015
Te20 -0.00028 0.00003 0.00126
Te21 0.00117 0.00003 -0.00226
Te22 0.00016 -0.00065 -0.00034
Te23 -0.00099 -0.00076 -0.00006
Te24 -0.00026 -0.00003 0.00101
Te25 -0.00017 -0.00157 -0.00293
Te26 -0.00042 0.00053 -0.00083
Te27 0.00048 0.00007 -0.00236
Pb1 -0.00404 -0.00422 -0.00179
Pb2 0.00050 0.00007 0.00330
Pb3 0.00100 0.00196 0.00286

Te3 moved by 0.01500 0.00000 0.00000; energy -289569.462311
Sr1 0.02610 0.00216 -0.00153
Sr2 -0.00040 0.00029 -0.00020
Sr3 0.02600 0.00067 0.00058
Sn1 -0.00048 -0.00107 0.00213
Sn2 0.00000 -0.00150 0.00028
Sn3 -0.00024 0.00074 0.00124
Sn4 -0.00011 0.00015 -0.00152
Sn5 -0.00058 0.00092 -0.00016
Sn6 0.00000 0.00044 -0.00199
Sn7 0.00019 0.00023 -0.00013
Sn8 0.00015 -0.00041 0.00042
Sn9 -0.00032 0.00114 -0.00101
Te1 -0.00006 0.00029 -0.00037
Te2 0.00012 -0.00071 -0.00283
Te3 -0.06160 -0.00496 -0.00206
Te4 0.00058 0.00015 -0.00004
Te5 0.00022 -0.00057 0.00058
Te6 -0.00035 -0.00001 -0.00014
Te7 0.00039 -0.00077 0.00023
Te8 0.00253 0.00107 0.00207
Te9 0.00052 0.00037 0.00012
Te10 -0.00034 -0.00044 -0.00099
Te11 -0.00164 0.00066 -0.00020
Te12 0.00003 -0.00043 -0.00022
Te13 0.00043 0.00042 0.00186
Te14 -0.00155 0.00026 -0.00010
Te15 -0.00023 0.00017 -0.00063
Te16 0.00017 0.00031 -0.00018
Te17 -0.00019 -0.00054 0.00046
Te18 0.00117 -0.00008 0.00068
Te19 0.00010 0.00028 -0.00022
Te20 -0.00032 0.00132 0.00164
Te21 0.00162 -0.00025 -0.00082
Te22 0.00016 -0.00066 -0.00059
Te23 0.00000 -0.00029 -0.00024
Te24 0.00405 0.00013 0.00114
Te25 -0.00014 0.00072 0.00047
Te26 0.00121 0.00073 0.00047
Te27 0.00058 0.00043 -0.00105
Pb1 0.00074 -0.00072 0.00109
Pb2 0.00045 0.00008 0.00020
Pb3 0.00105 -0.00072 0.00158

Te3 moved by -0.01500 0.00000 0.00000; energy -289569.462323
Sr1 -0.02567 -0.00152 -0.00013
Sr2 -0.00044 0.00026 -0.00021
Sr3 -0.02794 -0.00255 -0.00037
Sn1 -0.00034 -0.00113 0.00209
Sn2 0.00002 -0.00143 0.00027
Sn3 -0.00017 0.00073 0.00123
Sn4 -0.00011 0.00012 -0.00112
Sn5 0.00036 0.00063 -0.00046
Sn6 0.00020 0.00053 -0.00194
Sn7 0.00019 0.00034 0.00090
Sn8 0.00026 -0.00019 0.00042
Sn9 -0.00028 0.00108 -0.00112
Te1 -0.00006 0.00038 -0.00041
Te2 0.00001 -0.00074 -0.00282
Te3 0.06255 0.00578 0.00284
Te4 0.00007 0.00022 0.00009
Te5 0.00003 -0.00080 0.00104
Te6 -0.00134 0.00035 0.00020
Te7 0.00014 -0.00074 0.00024
Te8 -0.00158 -0.00121 -0.00307
Te9 0.00087 0.00017 -0.00014
Te10 0.00014 -0.00128 -0.00006
Te11 -0.00166 0.00052 -0.00069
Te12 -0.00071 -0.00020 -0.00007
Te13 -0.00008 0.00034 0.00097
Te14 -0.00160 0.00027 -0.00057
Te15 -0.00047 -0.00046 0.00031
Te16 0.00017 0.00025 -0.00022
Te17 0.00080 -0.00064 0.00035
Te18 0.00145 -0.00005 0.00076
Te19 0.00026 0.00029 -0.00016
Te20 -0.00028 0.00139 0.00156
Te21 0.00061 0.00032 -0.00093
Te22 0.00017 -0.00071 -0.00057
Te23 -0.00188 -0.00061 0.00045
Te24 -0.00442 0.00019 -0.00147
Te25 -0.00020 0.00073 0.00048
Te26 -0.00246 0.00066 0.00063
Te27 0.00075 0.00021 -0.00138
Pb1 0.00074 -0.00068 0.00130
Pb2 0.00062 -0.00014 0.00013
Pb3 0.00128 -0.00068 0.00170

Te3 moved by 0.00001 0.01500 0.00000; energy -289569.462233
Sr1 0.00240 0.02764 -0.00975
Sr2 -0.00046 -0.00150 -0.00015
Sr3 0.00095 0.02770 0.00852
Sn1 -0.00043 -0.00106 0.00254
Sn2 0.00004 -0.00189 0.00032
Sn3 -0.00022 0.00044 0.00170
Sn4 -0.00014 0.00021 -0.00182
Sn5 -0.00015 0.00074 -0.00019
Sn6 0.00010 0.00036 -0.00198
Sn7 0.00008 0.00066 -0.00183
Sn8 0.00021 -0.00051 0.00011
Sn9 -0.00045 0.00096 -0.00069
Te1 -0.00018 0.00051 -0.00129
Te2 0.00008 -0.00056 -0.00293
Te3 -0.00496 -0.07304 0.00038
Te4 0.00034 0.00040 -0.00112
Te5 0.00043 -0.00062 0.00023
Te6 -0.00018 -0.00066 -0.00206
Te7 0.00031 -0.00060 0.00028
Te8 0.00093 0.00206 0.00577
Te9 0.00046 0.00053 -0.00114
Te10 0.00017 -0.00116 -0.00069
Te11 -0.00165 0.00048 -0.00041
Te12 -0.00032 0.00521 0.00063
Te13 0.00025 0.00049 0.00258
Te14 -0.00159 0.00042 0.00029
Te15 0.00010 -0.00148 0.00195
Te16 0.00017 0.00016 0.00025
Te17 -0.00003 -0.00077 0.00040
Te18 0.00111 0.00002 0.00072
Te19 0.00007 0.00020 0.00064
Te20 -0.00030 0.00142 0.00174
Te21 0.00106 0.00511 -0.00175
Te22 0.00019 -0.00054 -0.00066
Te23 -0.00085 -0.00118 0.00032
Te24 0.00035 0.00683 -0.00022
Te25 -0.00012 0.00065 0.00003
Te26 -0.00095 0.00280 -0.00530
Te27 0.00063 0.00088 0.00008
Pb1 0.00083 -0.00078 0.00092
Pb2 0.00053 0.00000 0.00207
Pb3 0.00119 -0.00054 0.00153

Te3 moved by -0.00001 -0.01500 0.00000; energy -289569.462230
Sr1 -0.00191 -0.02733 0.00808
Sr2 -0.00038 0.00204 -0.00023
Sr3 -0.00295 -0.02924 -0.00833
Sn1 -0.00039 -0.00115 0.00168
Sn2 -0.00002 -0.00105 0.00023
Sn3 -0.00018 0.00103 0.00077
Sn4 -0.00008 0.00006 -0.00083
Sn5 -0.00007 0.00080 -0.00042
Sn6 0.00010 0.00062 -0.00195
Sn7 0.00030 -0.00009 0.00261
Sn8 0.00020 -0.00009 0.00072
Sn9 -0.00014 0.00126 -0.00145
Te1 0.00006 0.00016 0.00051
Te2 0.00005 -0.00088 -0.00272
Te3 0.00589 0.07385 0.00041
Te4 0.00031 -0.00003 0.00118
Te5 -0.00019 -0.00072 0.00143
Te6 -0.00152 0.00101 0.00209
Te7 0.00022 -0.00091 0.00020
Te8 0.00006 -0.00225 -0.00677
Te9 0.00097 -0.00009 0.00118
Te10 -0.00036 -0.00056 -0.00034
Te11 -0.00166 0.00069 -0.00048
Te12 -0.00037 -0.00572 -0.00095
Te13 0.00010 0.00028 0.00025
Te14 -0.00155 0.00010 -0.00093
Te15 -0.00079 0.00120 -0.00231
Te16 0.00017 0.00039 -0.00065
Te17 0.00065 -0.00042 0.00043
Te18 0.00150 -0.00016 0.00071
Te19 0.00029 0.00038 -0.00102
Te20 -0.00030 0.00130 0.00146
Te21 0.00117 -0.00515 -0.00002
Te22 0.00013 -0.00083 -0.00050
Te23 -0.00102 0.00027 -0.00022
Te24 -0.00071 -0.00653 -0.00014
Te25 -0.00022 0.00081 0.00093
Te26 -0.00032 -0.00135 0.00639
Te27 0.00069 -0.00015 -0.00246
Pb1 0.00065 -0.00062 0.00145
Pb2 0.00054 -0.00005 -0.00174
Pb3 0.00111 -0.00086 0.00178

Te3 moved by 0.00023 0.00293 0.01471; energy -289569.461949
Sr1 -0.00014 -0.00006 0.00162
Sr2 -0.00040 -0.00008 -0.00033
Sr3 0.00062 0.00970 0.00553
Sn1 -0.00040 -0.00034 0.00135
Sn2 0.00003 -0.00148 0.00018
Sn3 -0.00025 0.00143 0.00111
Sn4 -0.00016 -0.00055 -0.00275
Sn5 -0.00014 0.00101 -0.00390
Sn6 0.00010 0.00044 -0.00245
Sn7 0.00008 -0.00328 -0.00008
Sn8 0.00017 -0.00111 0.00005
Sn9 -0.00035 0.00183 -0.00145
Te1 -0.00014 -0.00025 -0.00082
Te2 0.00020 -0.00105 -0.00201
Te3 -0.00398 -0.01386 -0.09705
Te4 0.00034 -0.00062 0.00095
Te5 0.00035 -0.00050 0.00164
Te6 -0.00109 -0.00154 0.00065
Te7 0.00035 -0.00078 0.00312
Te8 0.00207 0.00443 0.00425
Te9 0.00083 -0.00065 0.00298
Te10 -0.00041 0.00063 0.01132
Te11 -0.00150 0.00131 0.00097
Te12 -0.00035 0.00013 -0.00145
Te13 0.00038 0.00119 0.00331
Te14 -0.00136 0.00036 0.00065
Te15 -0.00095 0.00066 0.00088
Te16 0.00018 0.00019 0.00060
Te17 0.00067 -0.00011 -0.00007
Te18 0.00088 -0.00041 0.00073
Te19 0.00016 0.00087 -0.00051
Te20 -0.00024 0.00098 0.00204
Te21 0.00123 0.00177 -0.00219
Te22 0.00020 -0.00070 -0.00059
Te23 -0.00189 -0.00076 0.00717
Te24 0.00167 0.00054 0.05846
Te25 -0.00019 0.00077 0.00073
Te26 -0.00036 -0.00256 0.00275
Te27 0.00070 0.00221 0.00266
Pb1 0.00081 -0.00125 -0.00012
Pb2 0.00057 0.00251 0.00032
Pb3 0.00169 -0.00102 -0.00018

Te3 moved by -0.00023 -0.00293 -0.01471; energy -289569.462179
Sr1 0.00054 -0.00051 -0.00277
Sr2 -0.00045 0.00063 -0.00008
Sr3 -0.00259 -0.01060 -0.00485
Sn1 -0.00042 -0.00186 0.00286
Sn2 -0.00001 -0.00145 0.00038
Sn3 -0.00015 0.00003 0.00136
Sn4 -0.00006 0.00081 0.00009
Sn5 -0.00008 0.00053 0.00311
Sn6 0.00010 0.00054 -0.00147
Sn7 0.00029 0.00380 0.00084
Sn8 0.00023 0.00052 0.00079
Sn9 -0.00024 0.00039 -0.00069
Te1 0.00002 0.00092 0.00003
Te2 -0.00007 -0.00040 -0.00364
Te3 0.00474 0.01499 0.09230
Te4 0.00031 0.00099 -0.00087
Te5 -0.00010 -0.00086 0.00001
Te6 -0.00061 0.00188 -0.00059
Te7 0.00018 -0.00073 -0.00256
Te8 -0.00106 -0.00457 -0.00509
Te9 0.00055 0.00121 -0.00303
Te10 0.00019 -0.00233 -0.01183
Te11 -0.00181 -0.00013 -0.00187
Te12 -0.00033 -0.00076 0.00112
Te13 -0.00003 -0.00043 -0.00046
Te14 -0.00179 0.00018 -0.00130
Te15 0.00026 -0.00095 -0.00122
Te16 0.00015 0.00035 -0.00101
Te17 -0.00004 -0.00108 0.00088
Te18 0.00173 0.00026 0.00071
Te19 0.00020 -0.00029 0.00012
Te20 -0.00037 0.00173 0.00117
Te21 0.00100 -0.00171 0.00042
Te22 0.00012 -0.00068 -0.00057
Te23 0.00003 -0.00015 -0.00714
Te24 -0.00179 -0.00031 -0.05458
Te25 -0.00015 0.00069 0.00023
Te26 -0.00094 0.00401 -0.00159
Te27 0.00063 -0.00161 -0.00516
Pb1 0.00068 -0.00014 0.00249
Pb2 0.00051 -0.00253 0.00000
Pb3 0.00062 -0.00037 0.00349

Te4 moved by 0.01500 0.00000 0.00000; energy -289569.462475
Sr1 0.00018 -0.00020 -0.00062
Sr2 -0.00044 0.00033 -0.00019
Sr3 -0.00112 -0.00044 0.00024
Sn1 -0.00051 -0.00113 0.00252
Sn2 -0.00112 -0.00149 0.00029
Sn3 0.00446 -0.00234 0.00126
Sn4 -0.00117 0.00016 -0.00132
Sn5 0.00778 0.00302 -0.00029
Sn6 -0.00089 0.00046 -0.00193
Sn7 -0.00091 0.00030 0.00040
Sn8 -0.00654 -0.00018 0.00042
Sn9 -0.00063 0.00119 -0.00124
Te1 0.00230 0.00036 -0.00055
Te2 0.00100 -0.00073 -0.00306
Te3 0.00072 0.00039 -0.00011
Te4 -0.04101 0.00124 -0.00015
Te5 0.00007 -0.00076 0.00099
Te6 -0.00096 0.00015 -0.00002
Te7 0.00167 -0.00068 0.00054
Te8 0.00037 -0.00016 -0.00054
Te9 0.00068 0.00026 0.00003
Te10 0.00210 -0.00090 -0.00059
Te11 -0.00168 0.00062 -0.00045
Te12 -0.00030 -0.00032 -0.00012
Te13 0.01321 0.00011 0.00144
Te14 -0.00160 0.00031 -0.00026
Te15 -0.00061 -0.00009 0.00012
Te16 0.00227 0.00029 -0.00012
Te17 0.00021 -0.00062 0.00036
Te18 0.00140 -0.00009 0.00059
Te19 0.00345 0.00036 -0.00025
Te20 -0.00031 0.00139 0.00160
Te21 0.00143 -0.00001 -0.00113
Te22 0.01343 -0.00058 -0.00055
Te23 -0.00096 -0.00046 0.00009
Te24 -0.00039 0.00023 -0.00011
Te25 0.00138 0.00060 0.00071
Te26 -0.00030 0.00056 0.00097
Te27 0.00068 0.00036 -0.00118
Pb1 0.00055 -0.00080 0.00099
Pb2 0.00098 -0.00001 -0.00033
Pb3 0.00113 -0.00073 0.00158

Te4 moved by -0.01500 0.00000 0.00000; energy -289569.462471
Sr1 0.00023 -0.00022 -0.00062
Sr2 -0.00040 0.00022 -0.00021
Sr3 -0.00083 -0.00031 0.00034
Sn1 -0.00031 -0.00107 0.00177
Sn2 0.00115 -0.00147 0.00027
Sn3 -0.00473 0.00299 0.00123
Sn4 0.00095 0.00011 -0.00133
Sn5 -0.00788 -0.00050 -0.00029
Sn6 0.00109 0.00051 -0.00200
Sn7 0.00129 0.00025 0.00041
Sn8 0.00696 -0.00043 0.00041
Sn9 0.00004 0.00103 -0.00091
Te1 -0.00242 0.00026 -0.00026
Te2 -0.00086 -0.00071 -0.00263
Te3 0.00022 0.00037 -0.00014
Te4 0.04149 -0.00101 0.00010
Te5 0.00017 -0.00060 0.00066
Te6 -0.00074 0.00019 0.00006
Te7 -0.00115 -0.00078 -0.00001
Te8 0.00060 -0.00004 -0.00051
Te9 0.00074 0.00023 -0.00003
Te10 -0.00230 -0.00078 -0.00040
Te11 -0.00162 0.00055 -0.00044
Te12 -0.00038 -0.00028 -0.00019
Te13 -0.01290 0.00075 0.00138
Te14 -0.00154 0.00022 -0.00038
Te15 -0.00009 -0.00023 -0.00046
Te16 -0.00194 0.00026 -0.00028
Te17 0.00041 -0.00056 0.00046
Te18 0.00121 -0.00004 0.00085
Te19 -0.00310 0.00022 -0.00015
Te20 -0.00029 0.00132 0.00160
Te21 0.00080 0.00007 -0.00064
Te22 -0.01315 -0.00088 -0.00061
Te23 -0.00092 -0.00045 0.00008
Te24 0.00005 0.00009 -0.00003
Te25 -0.00173 0.00079 0.00027
Te26 -0.00097 0.00090 0.00021
Te27 0.00064 0.00033 -0.00123
Pb1 0.00093 -0.00059 0.00136
Pb2 0.00010 -0.00002 0.00062
Pb3 0.00119 -0.00067 0.00171

Te4 moved by 0.00001 0.01500 0.00000; energy -289569.462427
Sr1 0.00021 -0.00049 -0.00053
Sr2 -0.00044 0.00009 -0.00030
Sr3 -0.00098 -0.00012 0.00033
Sn1 -0.00041 0.00003 0.00260
Sn2 0.00004 -0.00333 -0.00207
Sn3 -0.00212 0.00669 0.00044
Sn4 -0.00010 -0.00175 -0.00296
Sn5 0.00129 0.01161 0.00016
Sn6 0.00003 -0.00124 -0.00027
Sn7 0.00024 -0.00136 0.00272
Sn8 0.00033 -0.01393 0.00033
Sn9 -0.00058 0.00060 -0.00031
Te1 -0.00015 0.00302 0.00143
Te2 0.00012 -0.00001 -0.00276
Te3 0.00043 0.00060 -0.00098
Te4 0.00130 -0.04736 -0.00111
Te5 0.00014 -0.00063 0.00036
Te6 -0.00070 -0.00002 0.00006
Te7 0.00023 0.00087 0.00343
Te8 0.00040 -0.00026 -0.00094
Te9 0.00070 0.00015 0.00004
Te10 -0.00031 0.00159 -0.00144
Te11 -0.00168 0.00081 -0.00055
Te12 -0.00037 -0.00013 -0.00019
Te13 0.00027 0.01723 0.00043
Te14 -0.00169 0.00030 0.00002
Te15 -0.00028 -0.00032 -0.00142
Te16 0.00022 0.00297 -0.00015
Te17 0.00021 -0.00078 0.00101
Te18 0.00141 0.00004 0.00082
Te19 0.00013 0.00428 -0.00023
Te20 -0.00021 0.00162 0.00170
Te21 0.00104 0.00021 -0.00003
Te22 -0.00009 0.01636 0.00005
Te23 -0.00093 -0.00042 -0.00001
Te24 -0.00007 -0.00017 0.00087
Te25 -0.00011 0.00239 -0.00164
Te26 -0.00078 0.00120 0.00038
Te27 0.00066 0.00031 -0.00126
Pb1 0.00086 -0.00096 0.00034
Pb2 0.00059 0.00110 0.00004
Pb3 0.00114 -0.00078 0.00163

Te4 moved by -0.00001 -0.01500 0.00000; energy -289569.462421
Sr1 0.00020 0.00007 -0.00072
Sr2 -0.00041 0.00044 -0.00010
Sr3 -0.00097 -0.00063 0.00025
Sn1 -0.00041 -0.00224 0.00171
Sn2 -0.00002 0.00037 0.00258
Sn3 0.00185 -0.00619 0.00205
Sn4 -0.00012 0.00201 0.00034
Sn5 -0.00144 -0.00891 -0.00071
Sn6 0.00017 0.00223 -0.00364
Sn7 0.00014 0.00192 -0.00197
Sn8 0.00007 0.01335 0.00051
Sn9 -0.00002 0.00162 -0.00182
Te1 0.00003 -0.00237 -0.00220
Te2 0.00002 -0.00143 -0.00294
Te3 0.00051 0.00016 0.00075
Te4 -0.00087 0.04761 0.00104
Te5 0.00010 -0.00073 0.00130
Te6 -0.00100 0.00035 -0.00003
Te7 0.00029 -0.00232 -0.00296
Te8 0.00056 0.00006 -0.00010
Te9 0.00072 0.00034 -0.00004
Te10 0.00011 -0.00330 0.00049
Te11 -0.00162 0.00036 -0.00034
Te12 -0.00032 -0.00047 -0.00011
Te13 0.00008 -0.01640 0.00240
Te14 -0.00145 0.00024 -0.00066
Te15 -0.00042 0.00000 0.00105
Te16 0.00012 -0.00243 -0.00027
Te17 0.00041 -0.00040 -0.00019
Te18 0.00121 -0.00018 0.00062
Te19 0.00022 -0.00370 -0.00015
Te20 -0.00039 0.00110 0.00150
Te21 0.00119 -0.00015 -0.00171
Te22 0.00041 -0.01786 -0.00121
Te23 -0.00095 -0.00049 0.00018
Te24 -0.00027 0.00050 -0.00104
Te25 -0.00023 -0.00102 0.00259
Te26 -0.00048 0.00025 0.00081
Te27 0.00067 0.00037 -0.00115
Pb1 0.00062 -0.00043 0.00204
Pb2 0.00049 -0.00113 0.00020
Pb3 0.00118 -0.00061 0.00167

Te4 moved by 0.00023 0.00293 0.01471; energy -289569.462271
Sr1 0.00020 0.00040 -0.00083
Sr2 -0.00049 -0.00041 -0.00044
Sr3 -0.00107 -0.00036 -0.00166
Sn1 -0.00001 -0.00081 0.00882
Sn2 0.00003 -0.00340 -0.00043
Sn3 -0.00055 0.00220 0.00512
Sn4 -0.00024 -0.00097 -0.00166
Sn5 0.00016 0.00200 0.00451
Sn6 -0.00004 0.00027 -0.00155
Sn7 0.00022 0.00130 0.00060
Sn8 0.00010 -0.00333 -0.00046
Sn9 -0.00014 0.00372 -0.00182
Te1 0.00005 0.00472 0.00134
Te2 0.00048 -0.00118 0.00664
Te3 0.00041 -0.00070 0.00083
Te4 -0.00019 -0.01015 -0.06168
Te5 0.00013 -0.00063 0.00160
Te6 -0.00061 -0.00029 -0.00050
Te7 0.00046 0.00011 0.00387
Te8 -0.00011 -0.00046 -0.00083
Te9 0.00061 0.00038 0.00030
Te10 -0.00016 -0.00394 0.00077
Te11 -0.00175 0.00141 -0.00075
Te12 -0.00036 -0.00021 -0.00006
Te13 0.00036 0.00468 0.00245
Te14 -0.00155 0.00033 0.00071
Te15 -0.00015 -0.00310 -0.00056
Te16 0.00033 0.00105 0.00043
Te17 0.00018 -0.00005 0.00025
Te18 0.00123 -0.00012 0.00150
Te19 0.00022 0.00131 0.00053
Te20 -0.00045 0.00055 0.00117
Te21 0.00087 0.00135 0.00054
Te22 0.00034 0.00255 0.00071
Te23 -0.00093 -0.00049 0.00039
Te24 0.00086 0.00307 -0.00039
Te25 -0.00017 0.00189 0.00202
Te26 -0.00158 0.00098 0.01032
Te27 0.00050 0.00031 -0.00080
Pb1 0.00074 -0.00286 -0.00064
Pb2 0.00091 -0.00034 0.01836
Pb3 0.00119 -0.00076 0.00131

Te4 moved by -0.00023 -0.00293 -0.01471; energy -289569.462348
Sr1 0.00022 -0.00084 -0.00041
Sr2 -0.00036 0.00097 0.00005
Sr3 -0.00087 -0.00039 0.00227
Sn1 -0.00080 -0.00141 -0.00387
Sn2 0.00000 0.00047 0.00098
Sn3 0.00014 -0.00080 -0.00270
Sn4 0.00002 0.00125 -0.00097
Sn5 -0.00036 -0.00036 -0.00524
Sn6 0.00024 0.00068 -0.00237
Sn7 0.00016 -0.00077 0.00019
Sn8 0.00031 0.00271 0.00127
Sn9 -0.00044 -0.00149 -0.00032
Te1 -0.00017 -0.00412 -0.00225
Te2 -0.00036 -0.00028 -0.01215
Te3 0.00054 0.00147 -0.00110
Te4 0.00083 0.01044 0.06256
Te5 0.00012 -0.00073 0.00005
Te6 -0.00108 0.00064 0.00055
Te7 0.00007 -0.00160 -0.00317
Te8 0.00110 0.00027 -0.00022
Te9 0.00080 0.00012 -0.00030
Te10 -0.00002 0.00226 -0.00181
Te11 -0.00156 -0.00022 -0.00013
Te12 -0.00032 -0.00039 -0.00025
Te13 -0.00002 -0.00398 0.00039
Te14 -0.00159 0.00021 -0.00135
Te15 -0.00056 0.00284 0.00026
Te16 0.00002 -0.00049 -0.00080
Te17 0.00044 -0.00114 0.00057
Te18 0.00139 -0.00001 -0.00007
Te19 0.00013 -0.00074 -0.00094
Te20 -0.00016 0.00215 0.00203
Te21 0.00137 -0.00131 -0.00235
Te22 -0.00002 -0.00382 -0.00186
Te23 -0.00095 -0.00042 -0.00022
Te24 -0.00123 -0.00279 0.00028
Te25 -0.00018 -0.00038 -0.00094
Te26 0.00034 0.00047 -0.00938
Te27 0.00082 0.00037 -0.00161
Pb1 0.00075 0.00147 0.00299
Pb2 0.00016 0.00037 -0.01959
Pb3 0.00113 -0.00065 0.00200

Te5 moved by 0.01500 0.00000 0.00000; energy -289569.462331
Sr1 -0.00007 -0.00209 -0.00097
Sr2 -0.00069 0.00219 -0.00059
Sr3 -0.00085 -0.00046 -0.00138
Sn1 -0.00025 -0.00153 0.00183
Sn2 0.00000 -0.00128 0.00026
Sn3 -0.00012 0.00077 0.00211
Sn4 -0.00009 0.00010 -0.00106
Sn5 -0.00006 0.00074 -0.00031
Sn6 0.00030 0.00093 -0.00220
Sn7 0.00020 0.00012 0.00043
Sn8 0.00026 -0.00028 0.00065
Sn9 -0.00062 0.00123 -0.00230
Te1 -0.00007 0.00030 -0.00040
Te2 0.00018 -0.00135 -0.00151
Te3 0.00056 0.00070 0.00003
Te4 0.00027 0.00020 0.00003
Te5 -0.04911 -0.00043 -0.00834
Te6 -0.00050 0.00019 0.00084
Te7 0.00036 -0.00067 0.00012
Te8 0.00048 -0.00021 -0.00060
Te9 0.02594 -0.01119 0.00504
Te10 -0.00010 -0.00078 -0.00026
Te11 -0.00169 0.00062 -0.00082
Te12 0.00045 -0.00034 -0.00085
Te13 0.00016 0.00042 0.00131
Te14 -0.00803 0.01144 -0.00041
Te15 -0.00035 -0.00014 -0.00034
Te16 0.00025 0.00018 -0.00049
Te17 0.00036 -0.00049 0.00029
Te18 0.02587 0.01104 0.00587
Te19 0.00021 0.00024 -0.00062
Te20 -0.00022 0.00181 0.00283
Te21 0.00122 -0.00023 -0.00083
Te22 0.00010 -0.00073 -0.00063
Te23 -0.00797 -0.01138 0.00001
Te24 -0.00024 0.00011 -0.00044
Te25 -0.00025 0.00072 -0.00176
Te26 -0.00064 0.00076 0.00062
Te27 0.01312 0.00024 -0.00068
Pb1 0.00033 -0.00027 0.00253
Pb2 0.00053 -0.00005 0.00007
Pb3 0.00077 -0.00115 0.00293

Te5 moved by -0.01500 0.00000 0.00000; energy -289569.462495
Sr1 0.00047 0.00164 -0.00028
Sr2 -0.00017 -0.00162 0.00018
Sr3 -0.00108 -0.00029 0.00198
Sn1 -0.00057 -0.00068 0.00236
Sn2 0.00002 -0.00166 0.00029
Sn3 -0.00029 0.00070 0.00037
Sn4 -0.00013 0.00016 -0.00161
Sn5 -0.00016 0.00081 -0.00033
Sn6 -0.00010 0.00005 -0.00176
Sn7 0.00018 0.00041 0.00036
Sn8 0.00014 -0.00033 0.00018
Sn9 0.00003 0.00099 0.00006
Te1 -0.00005 0.00037 -0.00039
Te2 -0.00006 -0.00012 -0.00408
Te3 0.00038 0.00007 -0.00030
Te4 0.00038 0.00016 0.00003
Te5 0.04790 -0.00091 0.00978
Te6 -0.00120 0.00014 -0.00074
Te7 0.00018 -0.00084 0.00038
Te8 0.00049 0.00001 -0.00046
Te9 -0.02393 0.01087 -0.00488
Te10 -0.00009 -0.00094 -0.00071
Te11 -0.00159 0.00056 -0.00004
Te12 -0.00114 -0.00027 0.00052
Te13 0.00019 0.00035 0.00153
Te14 0.00526 -0.01059 -0.00025
Te15 -0.00036 -0.00015 0.00003
Te16 0.00010 0.00037 0.00009
Te17 0.00026 -0.00068 0.00052
Te18 -0.02265 -0.01038 -0.00427
Te19 0.00015 0.00035 0.00021
Te20 -0.00040 0.00092 0.00043
Te21 0.00101 0.00027 -0.00096
Te22 0.00022 -0.00064 -0.00052
Te23 0.00648 0.01014 0.00014
Te24 -0.00011 0.00020 0.00031
Te25 -0.00008 0.00073 0.00271
Te26 -0.00062 0.00069 0.00044
Te27 -0.01226 0.00046 -0.00171
Pb1 0.00114 -0.00111 -0.00018
Pb2 0.00054 0.00003 0.00026
Pb3 0.00154 -0.00027 0.00037

Te5 moved by 0.00001 0.01500 0.00000; energy -289569.462219
Sr1 0.00014 0.00327 -0.00748
Sr2 -0.00029 0.00364 0.00662
Sr3 -0.00099 -0.00132 0.00019
Sn1 -0.00040 -0.00090 0.00207
Sn2 0.00000 -0.00148 0.00025
Sn3 -0.00020 0.00074 0.00123
Sn4 -0.00011 0.00004 -0.00129
Sn5 -0.00008 0.00072 -0.00020
Sn6 0.00007 0.00071 -0.00194
Sn7 0.00019 0.00020 0.00043
Sn8 0.00017 -0.00035 0.00032
Sn9 -0.00017 -0.00086 -0.00109
Te1 -0.00003 0.00031 -0.00039
Te2 0.00003 0.00068 -0.00473
Te3 0.00059 0.00044 0.00006
Te4 0.00024 0.00023 0.00007
Te5 -0.00065 -0.07514 0.00096
Te6 -0.00085 0.00078 0.00003
Te7 0.00027 -0.00067 0.00005
Te8 0.00051 -0.00005 -0.00059
Te9 -0.00495 0.02821 0.00059
Te10 -0.00012 -0.00079 -0.00050
Te11 -0.00164 0.00056 -0.00045
Te12 -0.00034 -0.00097 -0.00016
Te13 0.00018 0.00042 0.00138
Te14 0.00668 -0.00192 -0.00011
Te15 -0.00035 -0.00031 -0.00024
Te16 0.00014 0.00035 -0.00002
Te17 0.00032 -0.00056 0.00050
Te18 0.00735 0.02892 0.00004
Te19 0.00016 0.00037 -0.00019
Te20 -0.00037 0.00265 0.00331
Te21 0.00108 0.00011 -0.00105
Te22 0.00024 -0.00065 -0.00060
Te23 -0.00877 -0.00271 0.00025
Te24 -0.00025 -0.00001 -0.00001
Te25 -0.00015 0.00067 0.00050
Te26 -0.00062 0.00076 0.00049
Te27 0.00053 0.01296 -0.00132
Pb1 0.00021 0.00054 0.00145
Pb2 0.00053 -0.00003 0.00017
Pb3 0.00171 0.00044 0.00143

Te5 moved by -0.00001 -0.01500 0.00000; energy -289569.462221
Sr1 0.00028 -0.00386 0.00634
Sr2 -0.00055 -0.00294 -0.00692
Sr3 -0.00095 0.00057 0.00031
Sn1 -0.00042 -0.00129 0.00218
Sn2 0.00003 -0.00145 0.00030
Sn3 -0.00020 0.00074 0.00122
Sn4 -0.00011 0.00023 -0.00131
Sn5 -0.00014 0.00083 -0.00044
Sn6 0.00013 0.00026 -0.00195
Sn7 0.00019 0.00032 0.00036
Sn8 0.00023 -0.00027 0.00052
Sn9 -0.00038 0.00308 -0.00108
Te1 -0.00009 0.00034 -0.00035
Te2 0.00008 -0.00215 -0.00098
Te3 0.00036 0.00034 -0.00029
Te4 0.00040 0.00013 -0.00002
Te5 -0.00105 0.07380 0.00034
Te6 -0.00084 -0.00043 0.00000
Te7 0.00026 -0.00084 0.00044
Te8 0.00048 -0.00015 -0.00044
Te9 0.00734 -0.02914 -0.00056
Te10 -0.00008 -0.00092 -0.00044
Te11 -0.00167 0.00062 -0.00047
Te12 -0.00034 0.00037 -0.00019
Te13 0.00017 0.00035 0.00145
Te14 -0.00968 0.00255 -0.00050
Te15 -0.00035 0.00002 -0.00017
Te16 0.00019 0.00020 -0.00040
Te17 0.00030 -0.00063 0.00034
Te18 -0.00379 -0.02764 0.00145
Te19 0.00019 0.00021 -0.00020
Te20 -0.00026 0.00008 -0.00017
Te21 0.00115 -0.00006 -0.00069
Te22 0.00008 -0.00072 -0.00056
Te23 0.00701 0.00170 -0.00006
Te24 -0.00011 0.00031 -0.00019
Te25 -0.00019 0.00079 0.00050
Te26 -0.00064 0.00070 0.00058
Te27 0.00058 -0.01228 -0.00111
Pb1 0.00126 -0.00192 0.00105
Pb2 0.00054 0.00001 0.00016
Pb3 0.00061 -0.00186 0.00200

Te5 moved by 0.00023 0.00293 0.01471; energy -289569.462539
Sr1 0.00031 -0.00086 0.00293
Sr2 -0.00027 0.00207 0.00576
Sr3 -0.00100 -0.00055 0.00068
Sn1 -0.00047 -0.00031 0.00198
Sn2 0.00004 -0.00198 -0.00040
Sn3 -0.00046 0.00056 -0.00067
Sn4 -0.00012 0.00018 -0.00130
Sn5 -0.00018 0.00118 -0.00045
Sn6 -0.00003 -0.00032 -0.00216
Sn7 0.00015 0.00052 0.00007
Sn8 0.00012 -0.00051 -0.00020
Sn9 0.00209 0.00059 -0.00116
Te1 -0.00001 0.00040 0.00048
Te2 -0.00005 -0.00200 -0.00086
Te3 0.00027 -0.00019 0.00083
Te4 0.00047 -0.00026 0.00091
Te5 -0.00931 -0.01499 -0.02901
Te6 -0.00047 0.00057 -0.00434
Te7 0.00015 -0.00074 0.00036
Te8 0.00063 0.00016 0.00014
Te9 0.00314 0.00534 0.00417
Te10 -0.00021 -0.00092 0.00013
Te11 -0.00140 0.00056 -0.00064
Te12 -0.00036 -0.00049 0.00674
Te13 0.00018 0.00023 0.00170
Te14 0.00045 -0.00005 -0.00125
Te15 -0.00012 0.00002 -0.00168
Te16 0.00007 0.00022 0.00022
Te17 0.00006 -0.00106 0.00139
Te18 0.00614 0.00634 0.00495
Te19 0.00004 0.00041 0.00189
Te20 -0.00052 0.00294 0.00406
Te21 0.00085 0.00054 0.00003
Te22 0.00033 -0.00014 0.00032
Te23 -0.00221 -0.00113 -0.00068
Te24 -0.00010 -0.00022 -0.00133
Te25 -0.00021 0.00077 0.00540
Te26 -0.00070 0.00091 0.00122
Te27 0.00068 0.00289 -0.00278
Pb1 0.00038 0.00006 0.00132
Pb2 0.00058 0.00014 -0.00030
Pb3 0.00105 -0.00090 0.00160

Te5 moved by -0.00023 -0.00293 -0.01471; energy -289569.462545
Sr1 0.00011 0.00020 -0.00388
Sr2 -0.00058 -0.00117 -0.00571
Sr3 -0.00095 -0.00021 -0.00008
Sn1 -0.00036 -0.00191 0.00218
Sn2 -0.00003 -0.00096 0.00095
Sn3 0.00005 0.00092 0.00317
Sn4 -0.00010 0.00008 -0.00137
Sn5 -0.00004 0.00036 -0.00020
Sn6 0.00022 0.00131 -0.00183
Sn7 0.00023 0.00002 0.00072
Sn8 0.00029 -0.00010 0.00100
Sn9 -0.00256 0.00163 -0.00123
Te1 -0.00010 0.00027 -0.00127
Te2 0.00017 0.00053 -0.00474
Te3 0.00067 0.00097 -0.00111
Te4 0.00018 0.00063 -0.00084
Te5 0.00981 0.01348 0.03039
Te6 -0.00120 -0.00023 0.00439
Te7 0.00038 -0.00078 0.00017
Te8 0.00034 -0.00035 -0.00120
Te9 -0.00188 -0.00479 -0.00421
Te10 0.00002 -0.00080 -0.00111
Te11 -0.00189 0.00062 -0.00021
Te12 -0.00034 -0.00012 -0.00697
Te13 0.00017 0.00054 0.00115
Te14 -0.00360 0.00038 0.00059
Te15 -0.00058 -0.00031 0.00136
Te16 0.00027 0.00034 -0.00059
Te17 0.00056 -0.00013 -0.00057
Te18 -0.00362 -0.00649 -0.00362
Te19 0.00031 0.00017 -0.00224
Te20 -0.00011 -0.00023 -0.00088
Te21 0.00138 -0.00050 -0.00181
Te22 -0.00001 -0.00125 -0.00147
Te23 0.00030 0.00043 0.00087
Te24 -0.00026 0.00052 0.00121
Te25 -0.00012 0.00068 -0.00457
Te26 -0.00056 0.00055 -0.00017
Te27 0.00058 -0.00220 0.00037
Pb1 0.00109 -0.00139 0.00105
Pb2 0.00049 -0.00016 0.00064
Pb3 0.00126 -0.00055 0.00169

Te6 moved by 0.01500 0.00000 0.00000; energy -289569.462431
Sr1 0.00016 -0.00006 -0.00188
Sr2 -0.00055 0.00089 0.00134
Sr3 -0.00074 -0.00131 0.00059
Sn1 -0.00025 -0.00121 0.00209
Sn2 0.00026 -0.00059 -0.00416
Sn3 -0.00005 0.00059 0.00051
Sn4 -0.00013 0.00018 -0.00096
Sn5 0.00005 0.00051 -0.00015
Sn6 0.00012 0.00053 -0.00240
Sn7 0.00041 0.00084 0.00386
Sn8 0.00117 0.00009 -0.00022
Sn9 -0.00015 0.00113 -0.00125
Te1 -0.00020 0.00021 0.00034
Te2 0.00005 -0.00065 -0.00282
Te3 0.00097 0.00107 -0.00050
Te4 0.00022 0.00033 0.00024
Te5 0.00047 -0.00069 0.00119
Te6 -0.04300 -0.00067 -0.00184
Te7 0.00025 -0.00072 0.00002
Te8 0.02525 -0.00246 -0.00275
Te9 0.00077 0.00005 0.00006
Te10 -0.00019 -0.00107 -0.00063
Te11 -0.00173 0.00064 -0.00078
Te12 0.00440 -0.00073 0.00123
Te13 -0.00014 0.00041 0.00028
Te14 -0.00149 0.00023 -0.00067
Te15 -0.00880 0.00694 -0.00089
Te16 0.00009 0.00035 0.00016
Te17 0.00977 0.00225 0.00203
Te18 0.00139 0.00023 0.00040
Te19 0.00392 -0.00026 0.00101
Te20 -0.00033 0.00132 0.00175
Te21 0.00106 0.00029 0.00019
Te22 -0.00010 -0.00072 0.00067
Te23 -0.00096 -0.00042 0.00005
Te24 -0.01895 -0.00513 0.00109
Te25 -0.00025 0.00068 0.00101
Te26 0.02379 -0.00125 0.00019
Te27 0.00063 0.00035 -0.00128
Pb1 0.00069 -0.00089 0.00143
Pb2 0.00089 -0.00066 -0.00013
Pb3 0.00122 -0.00060 0.00160

Te6 moved by -0.01500 0.00000 0.00000; energy -289569.462509
Sr1 0.00026 -0.00038 0.00061
Sr2 -0.00029 -0.00033 -0.00178
Sr3 -0.00121 0.00057 0.00000
Sn1 -0.00057 -0.00099 0.00213
Sn2 -0.00023 -0.00234 0.00483
Sn3 -0.00035 0.00090 0.00198
Sn4 -0.00009 0.00008 -0.00168
Sn5 -0.00027 0.00104 -0.00048
Sn6 0.00008 0.00044 -0.00153
Sn7 -0.00004 -0.00034 -0.00302
Sn8 -0.00077 -0.00070 0.00098
Sn9 -0.00045 0.00110 -0.00089
Te1 0.00008 0.00047 -0.00114
Te2 0.00008 -0.00079 -0.00282
Te3 -0.00002 -0.00028 0.00028
Te4 0.00043 0.00003 -0.00019
Te5 -0.00023 -0.00067 0.00047
Te6 0.04074 0.00171 0.00165
Te7 0.00028 -0.00079 0.00048
Te8 -0.02364 0.00144 0.00164
Te9 0.00064 0.00044 -0.00006
Te10 0.00000 -0.00066 -0.00036
Te11 -0.00157 0.00054 -0.00010
Te12 -0.00508 0.00014 -0.00133
Te13 0.00050 0.00037 0.00254
Te14 -0.00165 0.00030 0.00003
Te15 0.00865 -0.00674 0.00060
Te16 0.00024 0.00021 -0.00053
Te17 -0.00923 -0.00337 -0.00132
Te18 0.00123 -0.00037 0.00105
Te19 -0.00358 0.00084 -0.00132
Te20 -0.00028 0.00139 0.00145
Te21 0.00115 -0.00027 -0.00196
Te22 0.00042 -0.00067 -0.00186
Te23 -0.00092 -0.00049 0.00012
Te24 0.01858 0.00501 -0.00120
Te25 -0.00009 0.00077 -0.00007
Te26 -0.02553 0.00272 0.00085
Te27 0.00069 0.00034 -0.00113
Pb1 0.00079 -0.00050 0.00093
Pb2 0.00017 0.00065 0.00050
Pb3 0.00110 -0.00080 0.00169

Te6 moved by 0.00001 0.01500 0.00000; energy -289569.462357
Sr1 -0.00010 -0.00066 0.00276
Sr2 -0.00049 0.00036 -0.00477
Sr3 -0.00101 0.00000 -0.00025
Sn1 -0.00037 -0.00103 0.00219
Sn2 0.00024 -0.00199 0.01214
Sn3 -0.00019 0.00111 0.00201
Sn4 -0.00014 0.00006 -0.00227
Sn5 -0.00007 0.00119 -0.00024
Sn6 0.00003 0.00054 -0.00100
Sn7 0.00023 -0.00038 -0.00794
Sn8 0.00010 0.00013 0.00125
Sn9 -0.00043 0.00133 -0.00107
Te1 -0.00037 0.00062 -0.00154
Te2 0.00012 -0.00086 -0.00286
Te3 0.00030 -0.00044 -0.00168
Te4 0.00030 -0.00001 -0.00040
Te5 0.00014 -0.00007 0.00111
Te6 -0.00244 -0.06914 0.00083
Te7 0.00025 -0.00065 0.00054
Te8 -0.00746 0.02592 0.00226
Te9 0.00097 0.00077 0.00120
Te10 -0.00038 -0.00104 -0.00011
Te11 -0.00162 0.00078 -0.00023
Te12 -0.00024 0.00618 -0.00008
Te13 0.00025 0.00017 0.00394
Te14 -0.00156 0.00013 -0.00009
Te15 0.01069 -0.00011 -0.00071
Te16 0.00028 -0.00020 -0.00065
Te17 -0.00346 0.01601 -0.00485
Te18 0.00106 0.00041 -0.00009
Te19 -0.00057 0.00478 -0.00128
Te20 -0.00020 0.00124 0.00174
Te21 0.00098 -0.00093 -0.00049
Te22 0.00015 -0.00108 -0.00369
Te23 -0.00117 -0.00067 0.00038
Te24 0.00632 -0.00054 0.00083
Te25 -0.00008 0.00092 -0.00021
Te26 -0.00330 0.01764 0.00074
Te27 0.00078 0.00044 -0.00112
Pb1 0.00083 -0.00092 0.00105
Pb2 0.00059 0.00090 0.00125
Pb3 0.00105 -0.00091 0.00140

Te6 moved by -0.00001 -0.01500 0.00000; energy -289569.462176
Sr1 0.00052 0.00021 -0.00403
Sr2 -0.00035 0.00020 0.00434
Sr3 -0.00093 -0.00076 0.00087
Sn1 -0.00045 -0.00117 0.00203
Sn2 -0.00022 -0.00093 -0.01153
Sn3 -0.00021 0.00038 0.00045
Sn4 -0.00008 0.00020 -0.00037
Sn5 -0.00015 0.00035 -0.00040
Sn6 0.00017 0.00044 -0.00292
Sn7 0.00015 0.00088 0.00877
Sn8 0.00031 -0.00074 -0.00048
Sn9 -0.00016 0.00090 -0.00107
Te1 0.00025 0.00003 0.00075
Te2 0.00001 -0.00059 -0.00278
Te3 0.00066 0.00123 0.00146
Te4 0.00034 0.00037 0.00047
Te5 0.00010 -0.00129 0.00054
Te6 0.00002 0.06978 -0.00100
Te7 0.00027 -0.00086 -0.00004
Te8 0.00920 -0.02746 -0.00337
Te9 0.00044 -0.00027 -0.00119
Te10 0.00019 -0.00065 -0.00088
Te11 -0.00169 0.00040 -0.00066
Te12 -0.00046 -0.00677 -0.00003
Te13 0.00010 0.00061 -0.00112
Te14 -0.00159 0.00040 -0.00056
Te15 -0.01102 -0.00011 0.00039
Te16 0.00006 0.00075 0.00027
Te17 0.00399 -0.01613 0.00561
Te18 0.00155 -0.00055 0.00154
Te19 0.00093 -0.00417 0.00098
Te20 -0.00041 0.00146 0.00145
Te21 0.00123 0.00095 -0.00125
Te22 0.00017 -0.00030 0.00251
Te23 -0.00071 -0.00024 -0.00022
Te24 -0.00693 0.00059 -0.00094
Te25 -0.00026 0.00053 0.00117
Te26 0.00201 -0.01605 0.00032
Te27 0.00054 0.00025 -0.00129
Pb1 0.00065 -0.00048 0.00131
Pb2 0.00048 -0.00092 -0.00095
Pb3 0.00127 -0.00049 0.00190

Te6 moved by 0.00023 0.00293 0.01471; energy -289569.462328
Sr1 0.00011 0.01082 0.00381
Sr2 -0.00062 -0.01085 0.00265
Sr3 -0.00101 -0.00035 0.00051
Sn1 -0.00041 -0.00123 0.00308
Sn2 0.00012 0.00798 0.00107
Sn3 -0.00005 0.00175 0.00222
Sn4 -0.00014 -0.00108 -0.00049
Sn5 -0.00010 -0.00014 0.00015
Sn6 0.00006 0.00185 -0.00059
Sn7 0.00087 -0.00895 -0.00295
Sn8 0.00007 -0.00051 0.00905
Sn9 -0.00090 0.00183 0.00131
Te1 -0.00002 -0.00197 -0.00016
Te2 0.00002 -0.00075 -0.00345
Te3 0.00028 -0.00179 0.00061
Te4 0.00028 0.00019 -0.00059
Te5 0.00092 -0.00055 -0.00352
Te6 -0.00333 -0.01258 -0.07806
Te7 0.00030 -0.00075 0.00002
Te8 -0.00188 0.00681 0.01031
Te9 0.00030 -0.00051 -0.00212
Te10 -0.00072 0.00146 0.00015
Te11 -0.00196 0.00133 -0.00195
Te12 0.00107 0.00090 0.05272
Te13 0.00021 0.00154 0.00127
Te14 -0.00060 -0.00038 -0.00142
Te15 0.00146 -0.00017 -0.00363
Te16 0.00022 0.00026 -0.00590
Te17 0.00042 -0.00003 0.00920
Te18 0.00072 0.00091 -0.00183
Te19 0.00029 0.00092 0.00874
Te20 -0.00045 0.00052 -0.00001
Te21 0.00159 0.00191 0.00015
Te22 0.00012 -0.00179 -0.00217
Te23 0.00004 0.00012 -0.00105
Te24 0.00194 -0.00070 -0.00309
Te25 -0.00011 0.00082 -0.00038
Te26 -0.00151 0.00471 0.00088
Te27 -0.00010 0.00041 -0.00143
Pb1 0.00095 -0.00198 0.00240
Pb2 0.00061 0.00013 0.00053
Pb3 0.00094 -0.00010 0.00399

Te6 moved by -0.00023 -0.00293 -0.01471; energy -289569.462030
Sr1 0.00031 -0.01116 -0.00511
Sr2 -0.00023 0.01131 -0.00308
Sr3 -0.00093 -0.00040 0.00008
Sn1 -0.00041 -0.00097 0.00117
Sn2 -0.00010 -0.01074 -0.00050
Sn3 -0.00035 -0.00025 0.00028
Sn4 -0.00007 0.00133 -0.00213
Sn5 -0.00012 0.00166 -0.00077
Sn6 0.00014 -0.00086 -0.00331
Sn7 -0.00047 0.00934 0.00376
Sn8 0.00034 -0.00009 -0.00823
Sn9 0.00030 0.00040 -0.00339
Te1 -0.00010 0.00257 -0.00061
Te2 0.00011 -0.00070 -0.00221
Te3 0.00067 0.00258 -0.00082
Te4 0.00037 0.00017 0.00063
Te5 -0.00065 -0.00082 0.00512
Te6 0.00178 0.01277 0.08097
Te7 0.00023 -0.00074 0.00047
Te8 0.00285 -0.00720 -0.01135
Te9 0.00109 0.00100 0.00208
Te10 0.00052 -0.00313 -0.00111
Te11 -0.00136 -0.00014 0.00104
Te12 -0.00187 -0.00141 -0.05702
Te13 0.00014 -0.00075 0.00156
Te14 -0.00252 0.00091 0.00077
Te15 -0.00213 -0.00031 0.00323
Te16 0.00012 0.00029 0.00548
Te17 0.00019 -0.00096 -0.00824
Te18 0.00188 -0.00104 0.00324
Te19 0.00005 -0.00032 -0.00801
Te20 -0.00016 0.00217 0.00318
Te21 0.00065 -0.00186 -0.00191
Te22 0.00021 0.00040 0.00099
Te23 -0.00189 -0.00102 0.00121
Te24 -0.00231 0.00118 0.00296
Te25 -0.00023 0.00063 0.00131
Te26 0.00020 -0.00324 0.00019
Te27 0.00141 0.00027 -0.00098
Pb1 0.00053 0.00056 0.00000
Pb2 0.00046 -0.00015 -0.00023
Pb3 0.00138 -0.00128 -0.00065

Te7 moved by 0.01500 0.00000 0.00000; energy -289569.462447
Sr1 0.00019 -0.00019 -0.00063
Sr2 -0.00043 0.00030 -0.00019
Sr3 -0.00100 -0.00043 0.00030
Sn1 0.00729 -0.00221 0.00235
Sn2 0.00012 -0.00147 0.00025
Sn3 -0.00108 0.00073 0.00116
Sn4 0.00812 0.00044 -0.00135
Sn5 0.00320 0.00084 -0.00021
Sn6 -0.00659 0.00043 -0.00197
Sn7 -0.00011 0.00028 0.00041
Sn8 -0.00062 -0.00029 0.00034
Sn9 -0.00107 0.00119 -0.00085
Te1 -0.00021 0.00037 -0.00038
Te2 0.00153 -0.00112 -0.00303
Te3 0.00060 0.00043 -0.00003
Te4 0.00174 0.00013 0.00021
Te5 0.00021 -0.00067 0.00071
Te6 -0.00087 0.00016 0.00006
Te7 -0.04573 0.00009 0.00002
Te8 0.00056 -0.00002 -0.00062
Te9 0.00073 0.00029 0.00006
Te10 0.00026 -0.00085 -0.00047
Te11 -0.00002 0.00072 -0.00038
Te12 -0.00035 -0.00031 -0.00015
Te13 0.00181 0.00046 0.00149
Te14 -0.00168 0.00026 -0.00017
Te15 -0.00042 -0.00015 -0.00016
Te16 0.01334 0.00043 -0.00019
Te17 0.00032 -0.00056 0.00038
Te18 0.00130 -0.00006 0.00061
Te19 0.00002 0.00024 -0.00022
Te20 0.00176 0.00138 0.00151
Te21 0.00114 0.00002 -0.00089
Te22 0.00252 -0.00069 -0.00043
Te23 -0.00083 -0.00043 0.00001
Te24 -0.00030 0.00007 -0.00007
Te25 0.01266 0.00048 0.00040
Te26 -0.00054 0.00069 0.00051
Te27 0.00075 0.00034 -0.00137
Pb1 0.00108 -0.00063 0.00122
Pb2 0.00039 -0.00003 0.00013
Pb3 0.00023 -0.00067 0.00168

Te7 moved by -0.01500 0.00000 0.00000; energy -289569.462424
Sr1 0.00023 -0.00023 -0.00061
Sr2 -0.00042 0.00024 -0.00020
Sr3 -0.00094 -0.00033 0.00030
Sn1 -0.00808 -0.00095 0.00188
Sn2 -0.00009 -0.00146 0.00029
Sn3 0.00068 0.00073 0.00130
Sn4 -0.00833 0.00084 -0.00129
Sn5 -0.00340 0.00072 -0.00051
Sn6 0.00680 0.00055 -0.00198
Sn7 0.00049 0.00028 0.00038
Sn8 0.00103 -0.00030 0.00048
Sn9 0.00048 0.00101 -0.00128
Te1 0.00010 0.00030 -0.00040
Te2 -0.00140 -0.00033 -0.00260
Te3 0.00035 0.00034 -0.00018
Te4 -0.00109 0.00019 -0.00016
Te5 0.00003 -0.00069 0.00095
Te6 -0.00083 0.00018 -0.00001
Te7 0.04622 -0.00165 0.00043
Te8 0.00041 -0.00017 -0.00042
Te9 0.00068 0.00021 -0.00006
Te10 -0.00046 -0.00088 -0.00040
Te11 -0.00328 0.00046 -0.00050
Te12 -0.00033 -0.00030 -0.00015
Te13 -0.00146 0.00036 0.00134
Te14 -0.00145 0.00027 -0.00049
Te15 -0.00028 -0.00015 -0.00018
Te16 -0.01301 0.00020 -0.00021
Te17 0.00031 -0.00062 0.00043
Te18 0.00131 -0.00009 0.00081
Te19 0.00033 0.00033 -0.00017
Te20 -0.00237 0.00133 0.00170
Te21 0.00109 0.00003 -0.00087
Te22 -0.00220 -0.00067 -0.00071
Te23 -0.00104 -0.00048 0.00016
Te24 -0.00005 0.00024 -0.00014
Te25 -0.01301 0.00088 0.00056
Te26 -0.00071 0.00076 0.00056
Te27 0.00058 0.00035 -0.00105
Pb1 0.00039 -0.00076 0.00122
Pb2 0.00068 -0.00001 0.00019
Pb3 0.00210 -0.00070 0.00164

Te7 moved by 0.00001 0.01500 0.00000; energy -289569.462412
Sr1 0.00021 -0.00019 -0.00060
Sr2 -0.00040 0.00030 -0.00021
Sr3 -0.00098 -0.00045 0.00029
Sn1 -0.00112 0.00755 0.00409
Sn2 0.00002 -0.00113 0.00034
Sn3 -0.00017 -0.00054 -0.00085
Sn4 -0.00019 0.01123 -0.00344
Sn5 -0.00007 0.00431 -0.00047
Sn6 0.00016 -0.01158 -0.00251
Sn7 0.00022 -0.00020 0.00071
Sn8 0.00025 -0.00121 0.00304
Sn9 -0.00070 0.00025 0.00000
Te1 -0.00008 0.00002 -0.00053
Te2 0.00016 0.00109 -0.00293
Te3 0.00046 0.00053 -0.00016
Te4 0.00037 0.00176 0.00062
Te5 0.00021 -0.00059 0.00083
Te6 -0.00081 0.00027 -0.00002
Te7 0.00108 -0.05036 -0.00030
Te8 0.00053 0.00001 -0.00093
Te9 0.00068 0.00030 0.00013
Te10 -0.00011 0.00000 -0.00041
Te11 -0.00168 0.00243 0.00069
Te12 -0.00035 -0.00038 -0.00007
Te13 0.00018 0.00172 0.00132
Te14 -0.00150 0.00013 -0.00031
Te15 -0.00030 -0.00008 -0.00012
Te16 0.00004 0.01575 -0.00168
Te17 0.00032 -0.00065 0.00036
Te18 0.00121 -0.00010 0.00108
Te19 0.00009 -0.00001 -0.00012
Te20 -0.00013 0.00433 0.00125
Te21 0.00107 -0.00002 -0.00087
Te22 0.00015 0.00232 -0.00068
Te23 -0.00095 -0.00033 0.00006
Te24 -0.00016 -0.00017 -0.00009
Te25 -0.00021 0.01558 0.00097
Te26 -0.00060 0.00080 0.00091
Te27 0.00061 0.00035 -0.00159
Pb1 0.00075 -0.00053 0.00128
Pb2 0.00048 -0.00038 -0.00004
Pb3 0.00127 -0.00215 0.00100

Te7 moved by -0.00001 -0.01500 0.00000; energy -289569.462404
Sr1 0.00021 -0.00023 -0.00064
Sr2 -0.00044 0.00024 -0.00018
Sr3 -0.00096 -0.00031 0.00032
Sn1 0.00033 -0.01082 0.00017
Sn2 0.00001 -0.00181 0.00016
Sn3 -0.00023 0.00200 0.00323
Sn4 -0.00003 -0.00982 0.00081
Sn5 -0.00014 -0.00275 -0.00036
Sn6 0.00005 0.01257 -0.00145
Sn7 0.00016 0.00076 0.00003
Sn8 0.00016 0.00061 -0.00230
Sn9 0.00011 0.00193 -0.00208
Te1 -0.00004 0.00068 -0.00022
Te2 -0.00003 -0.00256 -0.00276
Te3 0.00048 0.00023 -0.00005
Te4 0.00027 -0.00143 -0.00049
Te5 0.00004 -0.00077 0.00082
Te6 -0.00088 0.00006 0.00004
Te7 -0.00060 0.04880 0.00077
Te8 0.00044 -0.00021 -0.00009
Te9 0.00073 0.00021 -0.00013
Te10 -0.00008 -0.00175 -0.00044
Te11 -0.00163 -0.00124 -0.00161
Te12 -0.00034 -0.00023 -0.00022
Te13 0.00017 -0.00090 0.00158
Te14 -0.00163 0.00041 -0.00037
Te15 -0.00041 -0.00023 -0.00024
Te16 0.00029 -0.01516 0.00134
Te17 0.00031 -0.00052 0.00047
Te18 0.00140 -0.00005 0.00033
Te19 0.00026 0.00057 -0.00023
Te20 -0.00047 -0.00161 0.00196
Te21 0.00116 0.00008 -0.00089
Te22 0.00017 -0.00369 -0.00042
Te23 -0.00092 -0.00059 0.00009
Te24 -0.00019 0.00049 -0.00014
Te25 -0.00015 -0.01418 0.00002
Te26 -0.00065 0.00064 0.00018
Te27 0.00072 0.00033 -0.00084
Pb1 0.00072 -0.00087 0.00121
Pb2 0.00059 0.00035 0.00032
Pb3 0.00106 0.00079 0.00235

Te7 moved by 0.00023 0.00293 0.01471; energy -289569.462428
Sr1 0.00025 0.00058 -0.00144
Sr2 -0.00050 0.00043 -0.00065
Sr3 -0.00111 -0.00136 -0.00069
Sn1 -0.00058 0.00454 0.00798
Sn2 0.00004 -0.00141 -0.00021
Sn3 -0.00027 -0.00136 0.00105
Sn4 -0.00015 -0.00183 0.00391
Sn5 -0.00006 0.00157 0.01836
Sn6 -0.00004 -0.00182 -0.00167
Sn7 0.00005 0.00261 -0.00070
Sn8 0.00017 0.00084 0.00118
Sn9 -0.00057 0.00321 -0.00053
Te1 0.00000 0.00104 -0.00025
Te2 0.00033 -0.00587 -0.00082
Te3 0.00046 0.00045 0.00269
Te4 0.00063 0.00360 0.00296
Te5 0.00001 -0.00085 0.00096
Te6 -0.00107 0.00047 -0.00026
Te7 -0.00044 -0.01094 -0.04566
Te8 0.00037 -0.00007 0.00089
Te9 0.00082 0.00017 0.00073
Te10 -0.00052 -0.00163 0.01024
Te11 -0.00145 0.00684 0.00242
Te12 -0.00026 -0.00080 0.00029
Te13 0.00037 -0.00157 0.00362
Te14 -0.00251 -0.00016 0.00164
Te15 -0.00056 -0.00057 -0.00061
Te16 0.00036 0.00458 -0.00035
Te17 0.00047 -0.00038 0.00036
Te18 0.00125 0.00021 0.00184
Te19 0.00010 -0.00029 -0.00010
Te20 -0.00059 0.00175 0.00079
Te21 0.00105 0.00043 -0.00022
Te22 0.00027 0.00006 -0.00006
Te23 -0.00116 -0.00011 0.00088
Te24 0.00026 0.00032 -0.00577
Te25 0.00012 0.00215 0.00057
Te26 -0.00037 0.00039 0.00215
Te27 0.00029 0.00048 -0.00025
Pb1 0.00288 -0.00046 -0.00494
Pb2 0.00056 -0.00187 -0.00132
Pb3 0.00111 -0.00338 0.00103

Te7 moved by -0.00023 -0.00293 -0.01471; energy -289569.462419
Sr1 0.00017 -0.00101 0.00019
Sr2 -0.00034 0.00012 0.00025
Sr3 -0.00084 0.00060 0.00128
Sn1 -0.00024 -0.00683 -0.00377
Sn2 -0.00001 -0.00152 0.00075
Sn3 -0.00013 0.00285 0.00143
Sn4 -0.00005 0.00214 -0.00659
Sn5 -0.00019 -0.00003 -0.02091
Sn6 0.00025 0.00280 -0.00223
Sn7 0.00033 -0.00206 0.00149
Sn8 0.00024 -0.00144 -0.00034
Sn9 -0.00003 -0.00098 -0.00161
Te1 -0.00012 -0.00038 -0.00055
Te2 -0.00020 0.00439 -0.00476
Te3 0.00048 0.00032 -0.00296
Te4 0.00002 -0.00329 -0.00305
Te5 0.00023 -0.00050 0.00069
Te6 -0.00063 -0.00013 0.00030
Te7 0.00098 0.00945 0.04803
Te8 0.00061 -0.00012 -0.00193
Te9 0.00059 0.00032 -0.00073
Te10 0.00032 -0.00009 -0.01122
Te11 -0.00186 -0.00554 -0.00319
Te12 -0.00042 0.00020 -0.00060
Te13 -0.00002 0.00235 -0.00085
Te14 -0.00067 0.00068 -0.00223
Te15 -0.00014 0.00028 0.00027
Te16 -0.00003 -0.00409 -0.00009
Te17 0.00015 -0.00081 0.00046
Te18 0.00136 -0.00034 -0.00038
Te19 0.00026 0.00087 -0.00030
Te20 -0.00001 0.00098 0.00242
Te21 0.00118 -0.00038 -0.00154
Te22 0.00005 -0.00143 -0.00111
Te23 -0.00072 -0.00080 -0.00070
Te24 -0.00061 -0.00003 0.00567
Te25 -0.00046 -0.00066 0.00036
Te26 -0.00089 0.00107 -0.00109
Te27 0.00103 0.00020 -0.00215
Pb1 -0.00134 -0.00092 0.00738
Pb2 0.00051 0.00183 0.00166
Pb3 0.00121 0.00195 0.00229

Te8 moved by 0.01500 0.00000 0.00000; energy -289569.462401
Sr1 0.00053 -0.00030 -0.00013
Sr2 -0.00047 0.00011 -0.00111
Sr3 -0.00106 -0.00013 -0.00065
Sn1 -0.00046 -0.00108 0.00223
Sn2 0.00022 -0.00174 0.00267
Sn3 -0.00022 0.00072 0.00181
Sn4 -0.00017 0.00016 -0.00191
Sn5 -0.00032 0.00109 0.00014
Sn6 0.00007 0.00046 -0.00179
Sn7 0.00182 0.00026 -0.00094
Sn8 0.00001 -0.00066 0.00092
Sn9 -0.00035 0.00106 -0.00110
Te1 0.00001 0.00057 -0.00129
Te2 0.00011 -0.00070 -0.00281
Te3 0.00252 0.00080 0.00132
Te4 0.00021 0.00010 -0.00057
Te5 0.00011 -0.00066 0.00098
Te6 0.02332 -0.00784 -0.00107
Te7 0.00034 -0.00071 0.00011
Te8 -0.05225 -0.00192 -0.00051
Te9 0.00070 0.00029 0.00001
Te10 -0.00042 -0.00067 -0.00178
Te11 -0.00152 0.00056 -0.00008
Te12 0.00172 -0.00062 0.00104
Te13 0.00052 0.00041 0.00296
Te14 -0.00164 0.00032 0.00000
Te15 0.01268 -0.00044 0.00084
Te16 0.00022 0.00018 -0.00033
Te17 -0.00713 -0.00967 -0.00030
Te18 0.00131 -0.00015 0.00098
Te19 -0.00052 0.00001 -0.00142
Te20 -0.00023 0.00137 0.00158
Te21 0.00115 0.00005 -0.00149
Te22 0.00000 -0.00065 -0.00128
Te23 -0.00097 -0.00048 0.00031
Te24 0.02656 0.01004 -0.00121
Te25 -0.00013 0.00074 0.00017
Te26 -0.00936 0.00989 0.00012
Te27 0.00076 0.00036 -0.00100
Pb1 0.00072 -0.00058 0.00098
Pb2 0.00047 0.00021 0.00213
Pb3 0.00113 -0.00076 0.00150

Te8 moved by -0.01500 0.00000 0.00000; energy -289569.462360
Sr1 -0.00011 -0.00013 -0.00114
Sr2 -0.00037 0.00044 0.00071
Sr3 -0.00089 -0.00063 0.00125
Sn1 -0.00036 -0.00112 0.00198
Sn2 -0.00019 -0.00120 -0.00213
Sn3 -0.00018 0.00075 0.00066
Sn4 -0.00005 0.00011 -0.00071
Sn5 0.00009 0.00044 -0.00078
Sn6 0.00013 0.00052 -0.00215
Sn7 -0.00143 0.00027 0.00180
Sn8 0.00039 0.00007 -0.00009
Sn9 -0.00024 0.00117 -0.00104
Te1 -0.00013 0.00009 0.00049
Te2 0.00003 -0.00075 -0.00282
Te3 -0.00159 -0.00008 -0.00163
Te4 0.00043 0.00026 0.00063
Te5 0.00013 -0.00069 0.00069
Te6 -0.02558 0.00886 0.00117
Te7 0.00019 -0.00080 0.00037
Te8 0.05471 0.00187 -0.00047
Te9 0.00071 0.00021 0.00001
Te10 0.00022 -0.00110 0.00083
Te11 -0.00178 0.00062 -0.00081
Te12 -0.00241 0.00006 -0.00141
Te13 -0.00016 0.00036 -0.00023
Te14 -0.00150 0.00021 -0.00064
Te15 -0.01299 0.00014 -0.00115
Te16 0.00012 0.00037 -0.00009
Te17 0.00742 0.00882 0.00111
Te18 0.00131 0.00001 0.00047
Te19 0.00086 0.00061 0.00104
Te20 -0.00037 0.00134 0.00162
Te21 0.00107 -0.00001 -0.00029
Te22 0.00032 -0.00072 0.00013
Te23 -0.00091 -0.00043 -0.00013
Te24 -0.02751 -0.01056 0.00112
Te25 -0.00021 0.00072 0.00079
Te26 0.00773 -0.00875 0.00092
Te27 0.00056 0.00033 -0.00141
Pb1 0.00076 -0.00081 0.00139
Pb2 0.00060 -0.00023 -0.00181
Pb3 0.00119 -0.00064 0.00180

Te8 moved by 0.00001 0.01500 0.00000; energy -289569.462224
Sr1 0.00024 -0.00078 -0.00070
Sr2 -0.00045 0.00067 0.00031
Sr3 -0.00093 0.00006 -0.00044
Sn1 -0.00043 -0.00106 0.00215
Sn2 0.00001 -0.00039 -0.00255
Sn3 -0.00019 0.00088 0.00124
Sn4 -0.00011 -0.00004 -0.00139
Sn5 -0.00020 0.00055 -0.00067
Sn6 0.00013 0.00053 -0.00202
Sn7 0.00018 0.00112 0.00074
Sn8 0.00030 -0.00063 0.00081
Sn9 -0.00027 0.00114 -0.00118
Te1 -0.00020 0.00052 -0.00039
Te2 0.00008 -0.00070 -0.00275
Te3 0.00159 0.00253 0.00398
Te4 0.00027 0.00002 -0.00031
Te5 0.00001 -0.00063 0.00108
Te6 -0.00315 0.02752 0.00190
Te7 0.00034 -0.00064 0.00025
Te8 -0.00055 -0.06875 -0.00058
Te9 0.00074 0.00027 0.00001
Te10 -0.00014 -0.00151 -0.00147
Te11 -0.00162 0.00069 -0.00043
Te12 -0.00138 0.00187 -0.00432
Te13 0.00019 0.00087 0.00161
Te14 -0.00163 0.00029 -0.00029
Te15 -0.00035 0.01257 -0.00036
Te16 0.00009 0.00041 -0.00015
Te17 -0.00762 -0.00314 0.00116
Te18 0.00136 -0.00017 0.00085
Te19 0.00022 -0.00081 0.00082
Te20 -0.00032 0.00144 0.00150
Te21 0.00114 0.00015 -0.00089
Te22 0.00018 -0.00088 -0.00026
Te23 -0.00090 -0.00045 -0.00017
Te24 0.00409 0.02918 -0.00236
Te25 -0.00017 0.00062 0.00049
Te26 0.00630 -0.00265 0.00057
Te27 0.00069 0.00037 -0.00129
Pb1 0.00073 -0.00066 0.00117
Pb2 0.00063 0.00047 0.00270
Pb3 0.00112 -0.00082 0.00167

Te8 moved by -0.00001 -0.01500 0.00000; energy -289569.462337
Sr1 0.00019 0.00036 -0.00058
Sr2 -0.00039 -0.00011 -0.00071
Sr3 -0.00102 -0.00082 0.00102
Sn1 -0.00039 -0.00114 0.00207
Sn2 0.00001 -0.00255 0.00309
Sn3 -0.00021 0.00060 0.00123
Sn4 -0.00011 0.00030 -0.00122
Sn5 -0.00002 0.00098 0.00003
Sn6 0.00008 0.00045 -0.00191
Sn7 0.00019 -0.00059 0.00017
Sn8 0.00011 0.00004 0.00002
Sn9 -0.00032 0.00109 -0.00096
Te1 0.00009 0.00015 -0.00039
Te2 0.00005 -0.00074 -0.00289
Te3 -0.00068 -0.00179 -0.00431
Te4 0.00038 0.00035 0.00037
Te5 0.00023 -0.00073 0.00058
Te6 0.00070 -0.02585 -0.00181
Te7 0.00019 -0.00087 0.00024
Te8 0.00332 0.06874 -0.00042
Te9 0.00067 0.00022 0.00000
Te10 -0.00006 -0.00027 0.00055
Te11 -0.00169 0.00049 -0.00047
Te12 0.00067 -0.00246 0.00392
Te13 0.00016 -0.00009 0.00110
Te14 -0.00151 0.00024 -0.00036
Te15 -0.00018 -0.01276 0.00002
Te16 0.00024 0.00015 -0.00027
Te17 0.00811 0.00194 -0.00034
Te18 0.00125 0.00003 0.00059
Te19 0.00014 0.00143 -0.00116
Te20 -0.00028 0.00127 0.00171
Te21 0.00108 -0.00010 -0.00089
Te22 0.00014 -0.00050 -0.00089
Te23 -0.00098 -0.00046 0.00034
Te24 -0.00539 -0.03037 0.00226
Te25 -0.00017 0.00084 0.00046
Te26 -0.00761 0.00402 0.00048
Te27 0.00063 0.00032 -0.00112
Pb1 0.00075 -0.00073 0.00120
Pb2 0.00044 -0.00049 -0.00234
Pb3 0.00120 -0.00057 0.00163

Te8 moved by 0.00023 0.00293 0.01471; energy -289569.462319
Sr1 0.00073 -0.00035 -0.00099
Sr2 -0.00035 0.00139 -0.00038
Sr3 -0.00090 -0.00131 -0.00001
Sn1 -0.00041 -0.00065 0.00209
Sn2 0.00021 -0.00138 -0.00064
Sn3 -0.00020 0.00085 0.00116
Sn4 0.00001 0.00010 -0.00395
Sn5 0.00001 0.00273 -0.00067
Sn6 0.00009 0.00007 -0.00199
Sn7 -0.00001 0.00078 0.00698
Sn8 0.00035 -0.00237 0.00016
Sn9 -0.00021 0.00116 -0.00144
Te1 -0.00068 0.00024 -0.00020
Te2 0.00005 -0.00103 -0.00265
Te3 0.00321 0.00691 0.00404
Te4 0.00030 -0.00027 -0.00028
Te5 0.00003 -0.00074 0.00157
Te6 -0.00296 0.00819 0.01070
Te7 0.00018 -0.00114 0.00174
Te8 -0.00081 -0.01362 -0.04726
Te9 0.00058 0.00035 0.00051
Te10 -0.00094 -0.00214 0.00069
Te11 -0.00166 0.00065 0.00092
Te12 0.00182 -0.00584 0.00221
Te13 -0.00020 0.00034 0.01034
Te14 -0.00176 0.00038 0.00019
Te15 -0.00029 0.00229 -0.00030
Te16 0.00006 0.00067 0.00133
Te17 -0.00065 -0.00046 0.00126
Te18 0.00132 -0.00020 0.00116
Te19 -0.00058 0.00103 0.00112
Te20 -0.00032 0.00161 0.00170
Te21 0.00108 0.00008 -0.00136
Te22 0.00019 -0.00041 -0.00084
Te23 -0.00112 -0.00045 0.00073
Te24 -0.00094 0.00324 0.01005
Te25 -0.00015 0.00071 0.00050
Te26 0.00117 -0.00054 0.00107
Te27 0.00084 0.00036 -0.00064
Pb1 0.00084 -0.00022 0.00035
Pb2 0.00074 0.00022 0.00034
Pb3 0.00134 -0.00123 0.00072

Te8 moved by -0.00023 -0.00293 -0.01471; energy -289569.462523
Sr1 -0.00032 -0.00009 -0.00063
Sr2 -0.00049 -0.00083 -0.00003
Sr3 -0.00104 0.00055 0.00058
Sn1 -0.00041 -0.00156 0.00214
Sn2 -0.00019 -0.00155 0.00122
Sn3 -0.00020 0.00062 0.00132
Sn4 -0.00023 0.00017 0.00126
Sn5 -0.00023 -0.00119 0.00004
Sn6 0.00011 0.00091 -0.00194
Sn7 0.00042 -0.00022 -0.00544
Sn8 0.00006 0.00176 0.00066
Sn9 -0.00038 0.00106 -0.00070
Te1 0.00055 0.00043 -0.00060
Te2 0.00008 -0.00041 -0.00299
Te3 -0.00233 -0.00624 -0.00443
Te4 0.00035 0.00063 0.00032
Te5 0.00021 -0.00062 0.00009
Te6 0.00137 -0.00751 -0.01061
Te7 0.00035 -0.00036 -0.00125
Te8 0.00156 0.01343 0.04568
Te9 0.00083 0.00014 -0.00051
Te10 0.00073 0.00043 -0.00160
Te11 -0.00164 0.00053 -0.00180
Te12 -0.00255 0.00523 -0.00259
Te13 0.00055 0.00043 -0.00737
Te14 -0.00138 0.00016 -0.00082
Te15 -0.00032 -0.00258 -0.00008
Te16 0.00028 -0.00012 -0.00172
Te17 0.00130 -0.00108 -0.00043
Te18 0.00129 0.00006 0.00029
Te19 0.00091 -0.00044 -0.00140
Te20 -0.00029 0.00110 0.00151
Te21 0.00115 -0.00003 -0.00041
Te22 0.00014 -0.00097 -0.00033
Te23 -0.00076 -0.00045 -0.00056
Te24 0.00066 -0.00321 -0.01017
Te25 -0.00019 0.00075 0.00044
Te26 -0.00239 0.00235 0.00002
Te27 0.00049 0.00032 -0.00176
Pb1 0.00064 -0.00118 0.00201
Pb2 0.00033 -0.00026 0.00003
Pb3 0.00098 -0.00017 0.00258

Te9 moved by 0.01500 0.00000 0.00000; energy -289569.462490
Sr1 0.01067 0.00158 -0.00372
Sr2 -0.00025 -0.00057 -0.00066
Sr3 -0.00096 -0.00107 0.00268
Sn1 -0.00041 -0.00119 0.00212
Sn2 -0.00001 -0.00153 0.00036
Sn3 -0.00020 0.00079 0.00168
Sn4 -0.00006 0.00021 -0.00189
Sn5 -0.00010 0.00079 -0.00032
Sn6 0.00027 0.00055 -0.00195
Sn7 0.00015 0.00036 0.00039
Sn8 0.00019 -0.00032 0.00031
Sn9 -0.00082 0.00074 0.00133
Te1 -0.00005 0.00034 -0.00074
Te2 0.00023 -0.00048 -0.00277
Te3 0.00030 0.00013 0.00005
Te4 0.00029 0.00017 -0.00006
Te5 0.02470 -0.00634 0.00419
Te6 -0.00078 0.00043 -0.00043
Te7 0.00029 -0.00078 0.00037
Te8 0.00048 -0.00006 -0.00066
Te9 -0.04453 0.00233 0.00073
Te10 -0.00008 -0.00088 -0.00067
Te11 -0.00139 0.00103 0.00029
Te12 -0.00047 -0.00048 0.00028
Te13 0.00019 0.00039 0.00158
Te14 0.02044 -0.00195 -0.00042
Te15 -0.00031 -0.00007 0.00045
Te16 0.00019 0.00035 -0.00017
Te17 0.00030 -0.00066 0.00028
Te18 -0.01360 -0.00358 -0.00029
Te19 0.00022 0.00028 0.00006
Te20 0.00092 0.00064 0.00046
Te21 0.00103 0.00016 -0.00125
Te22 0.00025 -0.00073 -0.00071
Te23 0.00910 0.00285 0.00057
Te24 -0.00006 -0.00013 0.00028
Te25 0.00001 0.00063 -0.00057
Te26 -0.00062 0.00072 0.00035
Te27 -0.00788 0.00659 -0.00201
Pb1 0.00052 -0.00162 0.00055
Pb2 0.00053 -0.00002 0.00026
Pb3 0.00131 0.00042 -0.00026

Te9 moved by -0.01500 0.00000 0.00000; energy -289569.462382
Sr1 -0.01027 -0.00197 0.00310
Sr2 -0.00059 0.00111 0.00027
Sr3 -0.00099 0.00029 -0.00204
Sn1 -0.00041 -0.00101 0.00209
Sn2 0.00003 -0.00141 0.00018
Sn3 -0.00020 0.00068 0.00079
Sn4 -0.00016 0.00006 -0.00079
Sn5 -0.00012 0.00076 -0.00031
Sn6 -0.00007 0.00043 -0.00202
Sn7 0.00023 0.00018 0.00040
Sn8 0.00021 -0.00029 0.00052
Sn9 0.00022 0.00153 -0.00347
Te1 -0.00007 0.00033 -0.00004
Te2 -0.00008 -0.00097 -0.00286
Te3 0.00065 0.00064 -0.00035
Te4 0.00035 0.00019 0.00012
Te5 -0.02516 0.00600 -0.00262
Te6 -0.00091 -0.00010 0.00049
Te7 0.00024 -0.00073 0.00013
Te8 0.00049 -0.00013 -0.00039
Te9 0.04686 -0.00261 -0.00107
Te10 -0.00012 -0.00084 -0.00031
Te11 -0.00189 0.00020 -0.00113
Te12 -0.00022 -0.00012 -0.00064
Te13 0.00017 0.00038 0.00126
Te14 -0.02306 0.00248 -0.00024
Te15 -0.00039 -0.00022 -0.00078
Te16 0.00015 0.00020 -0.00022
Te17 0.00032 -0.00052 0.00053
Te18 0.01607 0.00376 0.00174
Te19 0.00014 0.00030 -0.00046
Te20 -0.00154 0.00205 0.00276
Te21 0.00120 -0.00011 -0.00052
Te22 0.00007 -0.00064 -0.00044
Te23 -0.01109 -0.00388 -0.00049
Te24 -0.00029 0.00045 -0.00038
Te25 -0.00035 0.00083 0.00153
Te26 -0.00063 0.00073 0.00070
Te27 0.00872 -0.00631 -0.00038
Pb1 0.00096 0.00020 0.00183
Pb2 0.00054 -0.00001 0.00008
Pb3 0.00101 -0.00189 0.00346

Te9 moved by 0.00001 0.01500 0.00000; energy -289569.462208
Sr1 -0.00010 -0.00097 -0.00164
Sr2 -0.00045 0.00083 -0.00121
Sr3 -0.00071 0.00046 -0.00064
Sn1 -0.00044 -0.00099 0.00236
Sn2 0.00004 -0.00157 0.00015
Sn3 -0.00022 0.00079 0.00103
Sn4 -0.00011 0.00020 -0.00093
Sn5 -0.00011 0.00085 -0.00036
Sn6 0.00010 0.00052 -0.00127
Sn7 0.00017 0.00027 0.00036
Sn8 0.00023 -0.00034 0.00043
Sn9 0.00037 0.00121 -0.00415
Te1 -0.00005 0.00024 -0.00007
Te2 -0.00017 -0.00047 -0.00324
Te3 0.00057 0.00071 -0.00114
Te4 0.00034 0.00009 0.00017
Te5 -0.01139 0.02870 0.00045
Te6 -0.00105 0.00069 -0.00085
Te7 0.00030 -0.00071 0.00015
Te8 0.00053 -0.00007 -0.00043
Te9 0.00369 -0.06187 0.00067
Te10 -0.00012 -0.00081 -0.00010
Te11 -0.00085 0.00145 -0.00044
Te12 0.00013 0.00003 0.00182
Te13 0.00017 0.00033 0.00130
Te14 -0.00321 0.01367 -0.00040
Te15 -0.00027 -0.00004 -0.00073
Te16 0.00015 0.00030 -0.00050
Te17 0.00024 -0.00073 0.00062
Te18 0.00482 0.00062 0.00157
Te19 0.00014 0.00031 0.00031
Te20 -0.00039 0.00192 0.00073
Te21 0.00111 0.00015 -0.00053
Te22 0.00018 -0.00057 -0.00052
Te23 -0.00283 0.01826 -0.00244
Te24 -0.00016 0.00039 -0.00083
Te25 -0.00015 0.00082 0.00098
Te26 -0.00068 0.00080 0.00080
Te27 0.00912 -0.00369 -0.00151
Pb1 0.00066 -0.00153 0.00211
Pb2 0.00056 0.00005 0.00001
Pb3 -0.00017 -0.00027 0.00793

Te9 moved by -0.00001 -0.01500 0.00000; energy -289569.462424
Sr1 0.00054 0.00057 0.00040
Sr2 -0.00040 -0.00026 0.00072
Sr3 -0.00123 -0.00124 0.00115
Sn1 -0.00039 -0.00121 0.00190
Sn2 -0.00002 -0.00137 0.00039
Sn3 -0.00018 0.00069 0.00143
Sn4 -0.00011 0.00006 -0.00168
Sn5 -0.00011 0.00070 -0.00027
Sn6 0.00010 0.00045 -0.00267
Sn7 0.00020 0.00026 0.00044
Sn8 0.00017 -0.00027 0.00040
Sn9 -0.00096 0.00105 0.00206
Te1 -0.00007 0.00042 -0.00070
Te2 0.00029 -0.00099 -0.00243
Te3 0.00037 0.00008 0.00088
Te4 0.00031 0.00028 -0.00013
Te5 0.01063 -0.02865 0.00121
Te6 -0.00066 -0.00035 0.00089
Te7 0.00022 -0.00080 0.00033
Te8 0.00045 -0.00012 -0.00063
Te9 -0.00118 0.06192 -0.00070
Te10 -0.00007 -0.00091 -0.00086
Te11 -0.00248 -0.00028 -0.00047
Te12 -0.00081 -0.00067 -0.00213
Te13 0.00018 0.00044 0.00152
Te14 0.00015 -0.01316 -0.00025
Te15 -0.00043 -0.00024 0.00035
Te16 0.00019 0.00025 0.00009
Te17 0.00038 -0.00045 0.00021
Te18 -0.00207 -0.00051 -0.00013
Te19 0.00022 0.00028 -0.00068
Te20 -0.00024 0.00079 0.00254
Te21 0.00112 -0.00010 -0.00121
Te22 0.00015 -0.00080 -0.00063
Te23 0.00095 -0.02014 0.00270
Te24 -0.00020 -0.00009 0.00069
Te25 -0.00019 0.00063 -0.00004
Te26 -0.00058 0.00066 0.00026
Te27 -0.00809 0.00422 -0.00091
Pb1 0.00082 0.00013 0.00035
Pb2 0.00052 -0.00008 0.00033
Pb3 0.00251 -0.00121 -0.00468

Te9 moved by 0.00023 0.00293 0.01471; energy -289569.462447
Sr1 -0.00296 -0.00041 0.01832
Sr2 -0.00055 -0.00022 -0.00038
Sr3 -0.00083 0.00050 0.00017
Sn1 -0.00037 -0.00125 0.00131
Sn2 0.00000 -0.00170 -0.00018
Sn3 -0.00021 0.00064 0.00093
Sn4 -0.00007 0.00023 -0.00241
Sn5 -0.00011 0.00085 -0.00103
Sn6 -0.00006 0.00051 -0.00330
Sn7 0.00018 0.00026 0.00003
Sn8 0.00019 -0.00023 -0.00047
Sn9 -0.00016 0.00126 -0.00089
Te1 -0.00005 0.00036 -0.00031
Te2 0.00021 -0.00119 -0.00166
Te3 0.00062 -0.00070 0.00291
Te4 0.00036 0.00020 0.00035
Te5 0.00327 0.00541 0.00484
Te6 -0.00082 0.00146 -0.00249
Te7 0.00033 -0.00062 0.00094
Te8 0.00050 -0.00009 0.00000
Te9 0.00136 -0.01104 -0.04192
Te10 -0.00020 -0.00070 0.00065
Te11 -0.00029 0.00292 0.00084
Te12 -0.00022 0.00082 0.00407
Te13 0.00022 0.00032 0.00186
Te14 -0.00093 0.00215 -0.00164
Te15 -0.00011 -0.00011 -0.00037
Te16 0.00006 -0.00006 0.00103
Te17 0.00006 -0.00103 0.00098
Te18 0.00083 -0.00081 0.00075
Te19 0.00012 0.00018 0.00122
Te20 -0.00234 0.00147 0.00801
Te21 0.00108 0.00005 -0.00083
Te22 0.00009 -0.00064 0.00020
Te23 -0.00172 0.00102 0.00466
Te24 0.00005 -0.00088 -0.00217
Te25 -0.00041 0.00103 0.00116
Te26 -0.00088 0.00110 0.00092
Te27 0.00231 0.00150 -0.00163
Pb1 0.00038 -0.00133 0.00189
Pb2 0.00054 0.00015 -0.00004
Pb3 0.00055 -0.00140 0.00373

Te9 moved by -0.00023 -0.00293 -0.01471; energy -289569.462470
Sr1 0.00325 -0.00002 -0.01880
Sr2 -0.00029 0.00080 0.00000
Sr3 -0.00111 -0.00128 0.00042
Sn1 -0.00045 -0.00094 0.00290
Sn2 0.00002 -0.00124 0.00073
Sn3 -0.00020 0.00083 0.00154
Sn4 -0.00015 0.00004 -0.00024
Sn5 -0.00011 0.00069 0.00039
Sn6 0.00027 0.00046 -0.00064
Sn7 0.00020 0.00028 0.00076
Sn8 0.00022 -0.00038 0.00130
Sn9 -0.00041 0.00098 -0.00129
Te1 -0.00007 0.00030 -0.00047
Te2 -0.00008 -0.00029 -0.00396
Te3 0.00033 0.00146 -0.00316
Te4 0.00029 0.00016 -0.00029
Te5 -0.00290 -0.00673 -0.00312
Te6 -0.00087 -0.00110 0.00254
Te7 0.00020 -0.00089 -0.00044
Te8 0.00048 -0.00010 -0.00106
Te9 0.00000 0.01172 0.04135
Te10 0.00001 -0.00102 -0.00162
Te11 -0.00305 -0.00178 -0.00171
Te12 -0.00047 -0.00144 -0.00432
Te13 0.00014 0.00045 0.00097
Te14 -0.00214 -0.00164 0.00102
Te15 -0.00059 -0.00018 0.00003
Te16 0.00028 0.00063 -0.00144
Te17 0.00056 -0.00016 -0.00016
Te18 0.00178 0.00047 0.00063
Te19 0.00024 0.00041 -0.00159
Te20 0.00176 0.00123 -0.00496
Te21 0.00116 0.00000 -0.00094
Te22 0.00024 -0.00074 -0.00136
Te23 -0.00019 -0.00201 -0.00445
Te24 -0.00041 0.00119 0.00206
Te25 0.00007 0.00041 -0.00022
Te26 -0.00038 0.00035 0.00014
Te27 -0.00104 -0.00062 -0.00078
Pb1 0.00109 -0.00003 0.00048
Pb2 0.00053 -0.00018 0.00038
Pb3 0.00180 -0.00007 -0.00059

Te10 moved by 0.01500 0.00000 0.00000; energy -289569.462411
Sr1 0.00009 -0.00040 -0.00043
Sr2 -0.00044 0.00021 -0.00022
Sr3 -0.00107 -0.00015 0.00037
Sn1 -0.00070 -0.00116 0.00206
Sn2 -0.00740 -0.00121 0.00034
Sn3 -0.00157 0.00082 0.00108
Sn4 -0.00029 0.00017 -0.00120
Sn5 0.00014 0.00086 0.00024
Sn6 0.00017 0.00046 -0.00201
Sn7 0.00892 0.00140 0.00020
Sn8 -0.00134 -0.00030 0.00040
Sn9 -0.00027 0.00108 -0.00107
Te1 0.01366 -0.00026 -0.00018
Te2 0.00017 -0.00072 -0.00288
Te3 0.00023 0.00065 -0.00039
Te4 0.00252 -0.00004 -0.00002
Te5 0.00012 -0.00070 0.00072
Te6 -0.00094 -0.00012 -0.00054
Te7 0.00062 -0.00077 -0.00022
Te8 0.00016 -0.00012 -0.00138
Te9 0.00072 0.00023 -0.00009
Te10 -0.04748 -0.00175 -0.00027
Te11 -0.00154 0.00055 -0.00042
Te12 -0.00035 -0.00015 -0.00018
Te13 0.00265 0.00056 0.00119
Te14 -0.00165 0.00026 -0.00030
Te15 -0.00025 -0.00001 0.00025
Te16 -0.00010 0.00041 -0.00022
Te17 0.00025 -0.00090 0.00076
Te18 0.00134 -0.00002 0.00072
Te19 0.01668 0.00043 0.00001
Te20 -0.00035 0.00139 0.00158
Te21 0.00112 -0.00005 -0.00085
Te22 0.00296 -0.00065 -0.00059
Te23 -0.00090 -0.00039 0.00000
Te24 0.00356 0.00081 -0.00002
Te25 -0.00033 0.00075 0.00052
Te26 -0.00174 0.00105 0.00112
Te27 0.00070 0.00032 -0.00120
Pb1 0.00063 -0.00062 0.00122
Pb2 0.01017 -0.00116 0.00026
Pb3 0.00115 -0.00074 0.00171

Te10 moved by -0.01500 0.00000 0.00000; energy -289569.462441
Sr1 0.00033 0.00001 -0.00082
Sr2 -0.00040 0.00034 -0.00018
Sr3 -0.00088 -0.00065 0.00023
Sn1 -0.00013 -0.00105 0.00216
Sn2 0.00742 -0.00170 0.00022
Sn3 0.00117 0.00064 0.00140
Sn4 0.00007 0.00011 -0.00145
Sn5 -0.00037 0.00067 -0.00075
Sn6 0.00003 0.00052 -0.00192
Sn7 -0.00850 0.00022 0.00063
Sn8 0.00175 -0.00028 0.00046
Sn9 -0.00032 0.00115 -0.00107
Te1 -0.01379 0.00081 -0.00063
Te2 -0.00004 -0.00072 -0.00276
Te3 0.00071 0.00012 0.00031
Te4 -0.00187 0.00038 0.00011
Te5 0.00012 -0.00066 0.00094
Te6 -0.00076 0.00045 0.00061
Te7 -0.00010 -0.00074 0.00064
Te8 0.00081 -0.00003 0.00030
Te9 0.00069 0.00027 0.00011
Te10 0.04724 0.00000 -0.00077
Te11 -0.00176 0.00063 -0.00047
Te12 -0.00033 -0.00046 -0.00012
Te13 -0.00230 0.00022 0.00165
Te14 -0.00149 0.00027 -0.00034
Te15 -0.00046 -0.00028 -0.00056
Te16 0.00044 0.00012 -0.00019
Te17 0.00037 -0.00025 0.00005
Te18 0.00127 -0.00012 0.00072
Te19 -0.01632 0.00021 -0.00044
Te20 -0.00025 0.00131 0.00163
Te21 0.00111 0.00011 -0.00092
Te22 -0.00264 -0.00073 -0.00058
Te23 -0.00098 -0.00052 0.00019
Te24 -0.00392 -0.00051 -0.00026
Te25 -0.00001 0.00071 0.00043
Te26 0.00050 0.00035 -0.00011
Te27 0.00062 0.00037 -0.00120
Pb1 0.00085 -0.00078 0.00117
Pb2 -0.00907 0.00014 0.00006
Pb3 0.00117 -0.00065 0.00159

Te10 moved by 0.00001 0.01500 0.00000; energy -289569.462321
Sr1 0.00020 0.00015 -0.00081
Sr2 -0.00039 0.00007 -0.00033
Sr3 -0.00101 -0.00076 -0.00014
Sn1 -0.00045 -0.00148 0.00348
Sn2 0.00024 -0.01544 0.00029
Sn3 -0.00013 -0.00156 0.00361
Sn4 -0.00012 -0.00005 -0.00174
Sn5 0.00001 0.00153 0.00177
Sn6 0.00011 0.00061 -0.00179
Sn7 0.00086 0.01527 0.00048
Sn8 0.00024 -0.00180 -0.00092
Sn9 -0.00048 0.00110 -0.00093
Te1 -0.00066 0.01947 -0.00168
Te2 0.00015 -0.00043 -0.00294
Te3 0.00090 0.00009 0.00154
Te4 0.00027 0.00261 -0.00361
Te5 0.00020 -0.00062 0.00076
Te6 -0.00106 -0.00003 0.00240
Te7 0.00028 0.00012 -0.00075
Te8 0.00071 -0.00068 -0.00173
Te9 0.00069 0.00030 0.00016
Te10 -0.00104 -0.05568 -0.00155
Te11 -0.00169 0.00063 -0.00074
Te12 -0.00025 -0.00045 -0.00024
Te13 0.00026 0.00260 0.00292
Te14 -0.00155 0.00037 -0.00020
Te15 -0.00041 -0.00062 -0.00199
Te16 0.00017 -0.00042 -0.00008
Te17 0.00017 -0.00028 0.00053
Te18 0.00123 -0.00019 0.00079
Te19 0.00012 0.01945 -0.00097
Te20 -0.00022 0.00129 0.00179
Te21 0.00101 0.00026 -0.00033
Te22 0.00017 0.00304 -0.00134
Te23 -0.00100 -0.00049 0.00026
Te24 0.00031 0.00535 -0.00134
Te25 -0.00007 0.00048 -0.00019
Te26 -0.00028 -0.00099 0.00282
Te27 0.00075 0.00033 -0.00128
Pb1 0.00070 -0.00105 0.00144
Pb2 -0.00010 0.00837 0.00103
Pb3 0.00118 -0.00043 0.00159

Te10 moved by -0.00001 -0.01500 0.00000; energy -289569.462419
Sr1 0.00022 -0.00053 -0.00046
Sr2 -0.00045 0.00049 -0.00008
Sr3 -0.00093 -0.00004 0.00073
Sn1 -0.00037 -0.00072 0.00075
Sn2 -0.00022 0.01264 0.00025
Sn3 -0.00027 0.00304 -0.00111
Sn4 -0.00010 0.00032 -0.00088
Sn5 -0.00023 -0.00002 -0.00227
Sn6 0.00009 0.00037 -0.00212
Sn7 -0.00044 -0.01356 0.00037
Sn8 0.00016 0.00123 0.00180
Sn9 -0.00012 0.00113 -0.00121
Te1 0.00054 -0.01904 0.00086
Te2 -0.00001 -0.00101 -0.00270
Te3 0.00005 0.00069 -0.00160
Te4 0.00038 -0.00229 0.00368
Te5 0.00004 -0.00074 0.00091
Te6 -0.00065 0.00036 -0.00236
Te7 0.00025 -0.00163 0.00116
Te8 0.00028 0.00056 0.00066
Te9 0.00072 0.00020 -0.00014
Te10 0.00078 0.05397 0.00050
Te11 -0.00161 0.00055 -0.00016
Te12 -0.00043 -0.00017 -0.00004
Te13 0.00010 -0.00181 -0.00013
Te14 -0.00159 0.00017 -0.00044
Te15 -0.00030 0.00032 0.00166
Te16 0.00016 0.00095 -0.00036
Te17 0.00046 -0.00087 0.00029
Te18 0.00139 0.00005 0.00064
Te19 0.00024 -0.01889 0.00054
Te20 -0.00038 0.00141 0.00142
Te21 0.00122 -0.00020 -0.00143
Te22 0.00016 -0.00442 0.00016
Te23 -0.00088 -0.00042 -0.00007
Te24 -0.00069 -0.00505 0.00105
Te25 -0.00027 0.00098 0.00113
Te26 -0.00096 0.00238 -0.00181
Te27 0.00058 0.00036 -0.00113
Pb1 0.00077 -0.00035 0.00095
Pb2 0.00120 -0.00943 -0.00071
Pb3 0.00113 -0.00096 0.00171

Te10 moved by 0.00023 0.00293 0.01471; energy -289569.462420
Sr1 0.00029 0.00383 -0.00190
Sr2 -0.00045 0.00023 -0.00043
Sr3 -0.00107 -0.00447 -0.00086
Sn1 -0.00037 0.00062 0.00165
Sn2 0.00000 -0.00470 -0.00070
Sn3 -0.00018 0.00075 0.00140
Sn4 -0.00011 -0.00157 -0.00235
Sn5 -0.00004 0.00106 0.00152
Sn6 0.00012 0.00055 -0.00222
Sn7 0.00041 0.00327 0.00450
Sn8 0.00023 -0.00149 -0.00004
Sn9 -0.00035 0.00194 -0.00120
Te1 -0.00023 0.00508 -0.00021
Te2 0.00014 -0.00143 -0.00203
Te3 0.00009 0.00016 0.01163
Te4 0.00025 -0.00027 0.00083
Te5 0.00036 -0.00070 0.00143
Te6 -0.00102 0.00049 0.00102
Te7 0.00024 -0.00057 0.01088
Te8 -0.00076 -0.00117 0.00055
Te9 0.00053 0.00063 0.00108
Te10 -0.00074 -0.01261 -0.04247
Te11 -0.00175 0.00152 0.00062
Te12 -0.00034 -0.00120 -0.00065
Te13 0.00019 0.00275 0.00420
Te14 -0.00160 0.00047 0.00032
Te15 -0.00081 -0.00103 -0.00011
Te16 0.00014 -0.00011 -0.00004
Te17 0.00068 -0.00014 0.00055
Te18 0.00109 -0.00031 0.00085
Te19 0.00061 0.00448 -0.00017
Te20 -0.00036 0.00106 0.00172
Te21 0.00113 0.00090 -0.00113
Te22 0.00016 0.00019 0.00007
Te23 -0.00148 -0.00073 0.00237
Te24 0.00133 0.00216 0.00636
Te25 -0.00021 0.00068 0.00019
Te26 -0.00020 0.00004 0.00126
Te27 0.00085 0.00039 -0.00010
Pb1 0.00132 -0.00103 -0.00099
Pb2 0.00051 0.00152 0.00217
Pb3 0.00142 -0.00122 0.00047

Te10 moved by -0.00023 -0.00293 -0.01471; energy -289569.462491
Sr1 0.00013 -0.00431 0.00067
Sr2 -0.00039 0.00032 0.00004
Sr3 -0.00087 0.00378 0.00147
Sn1 -0.00045 -0.00281 0.00257
Sn2 0.00002 0.00176 0.00122
Sn3 -0.00022 0.00069 0.00106
Sn4 -0.00011 0.00184 -0.00032
Sn5 -0.00019 0.00045 -0.00151
Sn6 0.00008 0.00042 -0.00170
Sn7 -0.00002 -0.00265 -0.00381
Sn8 0.00017 0.00090 0.00088
Sn9 -0.00025 0.00027 -0.00092
Te1 0.00012 -0.00432 -0.00054
Te2 -0.00001 -0.00001 -0.00365
Te3 0.00084 0.00061 -0.01220
Te4 0.00039 0.00067 -0.00070
Te5 -0.00012 -0.00066 0.00022
Te6 -0.00068 -0.00018 -0.00102
Te7 0.00029 -0.00094 -0.01018
Te8 0.00173 0.00105 -0.00168
Te9 0.00088 -0.00014 -0.00109
Te10 0.00052 0.01084 0.04205
Te11 -0.00156 -0.00034 -0.00154
Te12 -0.00034 0.00060 0.00035
Te13 0.00017 -0.00196 -0.00118
Te14 -0.00154 0.00006 -0.00097
Te15 0.00010 0.00077 -0.00026
Te16 0.00019 0.00063 -0.00036
Te17 -0.00007 -0.00105 0.00026
Te18 0.00153 0.00017 0.00059
Te19 -0.00025 -0.00397 -0.00018
Te20 -0.00025 0.00166 0.00148
Te21 0.00110 -0.00086 -0.00063
Te22 0.00017 -0.00156 -0.00120
Te23 -0.00039 -0.00018 -0.00222
Te24 -0.00164 -0.00189 -0.00742
Te25 -0.00013 0.00078 0.00076
Te26 -0.00105 0.00135 -0.00027
Te27 0.00046 0.00029 -0.00232
Pb1 0.00017 -0.00036 0.00334
Pb2 0.00055 -0.00157 -0.00188
Pb3 0.00089 -0.00016 0.00285

Te11 moved by 0.01500 0.00000 0.00000; energy -289569.462404
Sr1 0.00026 0.00007 -0.00083
Sr2 -0.00035 0.00002 -0.00042
Sr3 -0.00093 -0.00040 0.00028
Sn1 -0.00065 -0.00121 0.00235
Sn2 -0.00002 -0.00149 0.00034
Sn3 -0.00015 0.00076 0.00146
Sn4 0.00319 0.00013 -0.00708
Sn5 0.00004 0.00083 -0.00027
Sn6 -0.00017 0.00061 -0.00173
Sn7 -0.00004 0.00029 0.00016
Sn8 0.00031 -0.00038 0.00040
Sn9 -0.00193 0.00116 -0.00112
Te1 -0.00013 0.00029 -0.00055
Te2 0.00514 0.00002 -0.00252
Te3 0.00048 0.00039 0.00004
Te4 0.00029 0.00015 -0.00007
Te5 0.00007 -0.00066 0.00107
Te6 -0.00093 0.00021 -0.00030
Te7 0.00189 -0.00082 0.00040
Te8 0.00062 -0.00006 -0.00053
Te9 0.00096 0.00105 0.00124
Te10 0.00001 -0.00090 -0.00057
Te11 -0.05228 0.00024 -0.00175
Te12 -0.00027 -0.00032 0.00018
Te13 0.00088 0.00038 0.00189
Te14 -0.00016 -0.00005 -0.00159
Te15 -0.00031 -0.00010 -0.00012
Te16 0.00178 0.00039 0.00000
Te17 0.00032 -0.00062 0.00041
Te18 0.00156 -0.00092 0.00205
Te19 0.00028 0.00035 -0.00012
Te20 0.00494 0.00048 0.00193
Te21 0.00105 0.00002 -0.00085
Te22 0.00016 -0.00069 -0.00065
Te23 0.00045 -0.00013 -0.00116
Te24 -0.00021 0.00006 -0.00015
Te25 0.00129 0.00071 0.00017
Te26 -0.00061 0.00072 0.00052
Te27 0.00129 0.00034 -0.00387
Pb1 0.01505 -0.01137 0.00530
Pb2 0.00054 0.00002 0.00025
Pb3 0.01630 0.01044 0.00583

Te11 moved by -0.01500 0.00000 0.00000; energy -289569.462405
Sr1 0.00016 -0.00050 -0.00042
Sr2 -0.00049 0.00053 0.00002
Sr3 -0.00102 -0.00035 0.00032
Sn1 -0.00017 -0.00100 0.00188
Sn2 0.00004 -0.00144 0.00022
Sn3 -0.00025 0.00071 0.00101
Sn4 -0.00351 0.00014 0.00451
Sn5 -0.00027 0.00069 -0.00035
Sn6 0.00037 0.00038 -0.00219
Sn7 0.00042 0.00025 0.00058
Sn8 0.00009 -0.00020 0.00045
Sn9 0.00139 0.00106 -0.00104
Te1 0.00001 0.00038 -0.00024
Te2 -0.00512 -0.00151 -0.00317
Te3 0.00046 0.00038 -0.00028
Te4 0.00035 0.00021 0.00011
Te5 0.00017 -0.00069 0.00059
Te6 -0.00077 0.00014 0.00033
Te7 -0.00137 -0.00076 0.00002
Te8 0.00036 -0.00013 -0.00050
Te9 0.00045 -0.00058 -0.00124
Te10 -0.00020 -0.00082 -0.00038
Te11 0.04845 0.00090 0.00013
Te12 -0.00041 -0.00029 -0.00048
Te13 -0.00053 0.00039 0.00107
Te14 -0.00300 0.00057 0.00099
Te15 -0.00039 -0.00019 -0.00022
Te16 -0.00145 0.00023 -0.00048
Te17 0.00030 -0.00057 0.00041
Te18 0.00105 0.00080 -0.00061
Te19 0.00007 0.00023 -0.00027
Te20 -0.00566 0.00228 0.00123
Te21 0.00118 0.00003 -0.00091
Te22 0.00016 -0.00069 -0.00051
Te23 -0.00235 -0.00077 0.00138
Te24 -0.00015 0.00023 -0.00001
Te25 -0.00164 0.00075 0.00078
Te26 -0.00065 0.00074 0.00054
Te27 0.00007 0.00034 0.00151
Pb1 -0.01314 0.00911 -0.00261
Pb2 0.00054 -0.00005 0.00009
Pb3 -0.01354 -0.01093 -0.00220

Te11 moved by 0.00001 0.01500 0.00000; energy -289569.462353
Sr1 0.00014 -0.00022 -0.00101
Sr2 -0.00035 -0.00006 0.00024
Sr3 -0.00098 0.00027 0.00022
Sn1 -0.00043 -0.00241 -0.00032
Sn2 0.00001 -0.00168 0.00067
Sn3 -0.00020 0.00039 0.00135
Sn4 -0.00012 0.00535 -0.00139
Sn5 -0.00008 0.00108 -0.00228
Sn6 0.00011 -0.00087 0.00058
Sn7 0.00018 0.00022 0.00041
Sn8 0.00017 -0.00009 0.00226
Sn9 -0.00026 -0.00832 -0.00115
Te1 -0.00008 0.00030 -0.00062
Te2 -0.00072 0.01191 0.00048
Te3 0.00054 0.00028 0.00064
Te4 0.00036 0.00041 0.00081
Te5 0.00015 -0.00071 0.00081
Te6 -0.00080 0.00036 0.00072
Te7 0.00039 0.00107 0.00616
Te8 0.00046 0.00000 -0.00047
Te9 0.00112 0.00111 0.00223
Te10 -0.00013 -0.00082 0.00046
Te11 -0.00257 -0.05798 -0.00116
Te12 -0.00036 -0.00014 -0.00059
Te13 0.00017 0.00094 0.00150
Te14 -0.00118 0.00169 -0.00361
Te15 -0.00030 -0.00035 0.00020
Te16 0.00004 0.00213 -0.00587
Te17 0.00028 -0.00062 0.00006
Te18 0.00082 0.00086 -0.00165
Te19 0.00019 0.00045 -0.00096
Te20 0.00035 0.01417 -0.00164
Te21 0.00101 0.00006 -0.00112
Te22 0.00014 -0.00047 -0.00138
Te23 -0.00125 0.00100 0.00352
Te24 -0.00017 0.00013 -0.00120
Te25 -0.00016 0.00325 0.00042
Te26 -0.00067 0.00080 0.00085
Te27 0.00062 0.00123 -0.00114
Pb1 -0.01011 0.01155 -0.00424
Pb2 0.00055 -0.00001 -0.00017
Pb3 0.01311 0.01376 0.00745

Te11 moved by -0.00001 -0.01500 0.00000; energy -289569.462334
Sr1 0.00028 -0.00021 -0.00023
Sr2 -0.00049 0.00061 -0.00064
Sr3 -0.00097 -0.00102 0.00038
Sn1 -0.00039 0.00021 0.00455
Sn2 0.00002 -0.00125 -0.00011
Sn3 -0.00020 0.00109 0.00113
Sn4 -0.00009 -0.00509 -0.00118
Sn5 -0.00014 0.00045 0.00166
Sn6 0.00010 0.00186 -0.00450
Sn7 0.00019 0.00031 0.00035
Sn8 0.00024 -0.00050 -0.00142
Sn9 -0.00034 0.01055 -0.00101
Te1 -0.00004 0.00036 -0.00017
Te2 0.00085 -0.01347 -0.00611
Te3 0.00040 0.00049 -0.00088
Te4 0.00029 -0.00005 -0.00077
Te5 0.00009 -0.00065 0.00085
Te6 -0.00090 -0.00001 -0.00069
Te7 0.00013 -0.00261 -0.00573
Te8 0.00052 -0.00020 -0.00056
Te9 0.00029 -0.00062 -0.00221
Te10 -0.00006 -0.00090 -0.00142
Te11 -0.00183 0.05912 -0.00059
Te12 -0.00032 -0.00046 0.00029
Te13 0.00018 -0.00017 0.00144
Te14 -0.00198 -0.00115 0.00301
Te15 -0.00041 0.00006 -0.00054
Te16 0.00029 -0.00155 0.00540
Te17 0.00034 -0.00057 0.00076
Te18 0.00179 -0.00099 0.00310
Te19 0.00016 0.00014 0.00057
Te20 -0.00097 -0.01135 0.00485
Te21 0.00122 -0.00001 -0.00064
Te22 0.00018 -0.00091 0.00021
Te23 -0.00064 -0.00191 -0.00331
Te24 -0.00019 0.00016 0.00104
Te25 -0.00018 -0.00179 0.00053
Te26 -0.00059 0.00066 0.00021
Te27 0.00069 -0.00055 -0.00127
Pb1 0.01217 -0.01382 0.00697
Pb2 0.00052 -0.00002 0.00051
Pb3 -0.01020 -0.01423 -0.00378

Te11 moved by 0.00023 0.00293 0.01471; energy -289569.462247
Sr1 0.00021 -0.00059 -0.00147
Sr2 -0.00040 0.00076 -0.00072
Sr3 -0.00103 -0.00045 -0.00041
Sn1 -0.00049 -0.00212 0.00359
Sn2 0.00000 -0.00132 0.00054
Sn3 -0.00021 0.00077 0.00174
Sn4 -0.00281 0.00126 0.04725
Sn5 -0.00006 0.00011 -0.00107
Sn6 0.00004 0.00098 0.00045
Sn7 0.00004 0.00016 -0.00315
Sn8 0.00026 0.00050 0.00055
Sn9 -0.00026 -0.00063 -0.00151
Te1 0.00001 0.00024 -0.00035
Te2 -0.00015 -0.00058 -0.00362
Te3 0.00072 0.00040 0.00144
Te4 0.00032 0.00012 -0.00010
Te5 -0.00025 -0.00067 0.00062
Te6 -0.00117 0.00042 -0.00138
Te7 0.00037 0.00071 0.00393
Te8 0.00084 -0.00006 0.00083
Te9 0.00148 0.00044 0.00171
Te10 -0.00008 -0.00113 0.00086
Te11 -0.00345 -0.01128 -0.08204
Te12 -0.00022 -0.00036 0.00074
Te13 0.00015 0.00035 0.01041
Te14 -0.00132 -0.00156 0.00264
Te15 -0.00039 -0.00033 -0.00078
Te16 0.00019 -0.00030 0.00111
Te17 0.00040 -0.00054 0.00057
Te18 0.00186 0.00005 0.00151
Te19 0.00023 0.00055 0.00076
Te20 -0.00032 0.00606 -0.00054
Te21 0.00126 0.00019 -0.00051
Te22 0.00013 -0.00068 -0.00105
Te23 -0.00073 0.00202 0.00448
Te24 -0.00058 -0.00006 -0.00224
Te25 -0.00019 0.00126 -0.00016
Te26 -0.00058 0.00075 0.00087
Te27 -0.00042 0.00048 0.00615
Pb1 0.00051 0.00055 0.00267
Pb2 0.00053 0.00000 0.00031
Pb3 0.00554 0.00351 0.00541

Te11 moved by -0.00023 -0.00293 -0.01471; energy -289569.462057
Sr1 0.00021 0.00016 0.00022
Sr2 -0.00045 -0.00021 0.00032
Sr3 -0.00091 -0.00031 0.00100
Sn1 -0.00033 -0.00008 0.00056
Sn2 0.00002 -0.00161 -0.00001
Sn3 -0.00020 0.00070 0.00070
Sn4 0.00277 -0.00091 -0.05312
Sn5 -0.00016 0.00140 0.00042
Sn6 0.00016 0.00000 -0.00443
Sn7 0.00034 0.00038 0.00394
Sn8 0.00015 -0.00107 0.00026
Sn9 -0.00033 0.00283 -0.00061
Te1 -0.00014 0.00043 -0.00042
Te2 0.00028 -0.00078 -0.00197
Te3 0.00022 0.00037 -0.00168
Te4 0.00032 0.00025 0.00017
Te5 0.00050 -0.00068 0.00104
Te6 -0.00053 -0.00008 0.00142
Te7 0.00015 -0.00226 -0.00356
Te8 0.00013 -0.00014 -0.00189
Te9 -0.00008 0.00006 -0.00172
Te10 -0.00012 -0.00057 -0.00178
Te11 -0.00002 0.01213 0.08433
Te12 -0.00046 -0.00025 -0.00104
Te13 0.00020 0.00042 -0.00755
Te14 -0.00182 0.00206 -0.00323
Te15 -0.00032 0.00004 0.00044
Te16 0.00014 0.00086 -0.00155
Te17 0.00022 -0.00064 0.00026
Te18 0.00074 -0.00019 -0.00010
Te19 0.00012 0.00001 -0.00112
Te20 -0.00029 -0.00337 0.00379
Te21 0.00097 -0.00013 -0.00126
Te22 0.00020 -0.00070 -0.00009
Te23 -0.00112 -0.00287 -0.00420
Te24 0.00023 0.00036 0.00208
Te25 -0.00015 0.00019 0.00113
Te26 -0.00068 0.00070 0.00020
Te27 0.00169 0.00020 -0.00834
Pb1 0.00090 -0.00195 -0.00038
Pb2 0.00054 -0.00003 0.00002
Pb3 -0.00313 -0.00469 -0.00219

Te12 moved by 0.01500 0.00000 0.00000; energy -289569.462298
Sr1 0.02659 -0.00153 -0.00091
Sr2 0.02680 0.00134 -0.00056
Sr3 -0.00095 -0.00039 0.00030
Sn1 -0.00053 -0.00110 0.00208
Sn2 -0.00003 -0.00154 0.00037
Sn3 -0.00025 0.00078 0.00128
Sn4 -0.00011 0.00014 -0.00144
Sn5 -0.00018 0.00085 -0.00036
Sn6 0.00007 0.00048 -0.00195
Sn7 0.00019 0.00018 -0.00009
Sn8 -0.00030 -0.00045 0.00057
Sn9 -0.00036 0.00112 -0.00096
Te1 -0.00003 0.00030 -0.00042
Te2 0.00003 -0.00076 -0.00277
Te3 0.00084 0.00042 -0.00014
Te4 0.00036 0.00015 0.00001
Te5 0.00092 -0.00068 0.00083
Te6 0.00388 0.00027 0.00136
Te7 0.00025 -0.00076 0.00033
Te8 0.00255 -0.00115 0.00190
Te9 0.00058 0.00070 0.00002
Te10 -0.00011 -0.00077 -0.00050
Te11 -0.00159 0.00057 -0.00033
Te12 -0.06319 0.00158 -0.00210
Te13 0.00044 0.00037 0.00178
Te14 -0.00157 0.00026 -0.00021
Te15 -0.00022 -0.00046 -0.00056
Te16 0.00024 0.00029 -0.00021
Te17 0.00194 -0.00074 0.00003
Te18 0.00126 -0.00057 0.00080
Te19 -0.00014 -0.00007 -0.00071
Te20 -0.00032 0.00138 0.00163
Te21 0.00154 0.00026 -0.00088
Te22 0.00039 -0.00070 -0.00074
Te23 -0.00093 -0.00043 0.00019
Te24 0.00027 0.00028 -0.00021
Te25 -0.00015 0.00073 0.00038
Te26 -0.00115 0.00068 0.00058
Te27 0.00065 0.00034 -0.00120
Pb1 0.00073 -0.00060 0.00112
Pb2 0.00046 0.00001 0.00015
Pb3 0.00112 -0.00078 0.00160

Te12 moved by -0.01500 0.00000 0.00000; energy -289569.462324
Sr1 -0.02615 0.00002 -0.00075
Sr2 -0.02762 0.00032 -0.00027
Sr3 -0.00099 -0.00036 0.00030
Sn1 -0.00029 -0.00110 0.00215
Sn2 0.00005 -0.00136 0.00016
Sn3 -0.00015 0.00070 0.00119
Sn4 -0.00011 0.00012 -0.00120
Sn5 -0.00004 0.00069 -0.00027
Sn6 0.00013 0.00050 -0.00198
Sn7 0.00018 0.00032 0.00087
Sn8 0.00071 -0.00016 0.00029
Sn9 -0.00023 0.00111 -0.00119
Te1 -0.00009 0.00036 -0.00036
Te2 0.00010 -0.00069 -0.00288
Te3 0.00010 0.00037 -0.00010
Te4 0.00028 0.00021 0.00004
Te5 -0.00067 -0.00067 0.00087
Te6 -0.00560 0.00006 -0.00148
Te7 0.00027 -0.00075 0.00016
Te8 -0.00159 0.00090 -0.00290
Te9 0.00083 -0.00025 -0.00005
Te10 -0.00008 -0.00094 -0.00047
Te11 -0.00172 0.00061 -0.00057
Te12 0.06250 -0.00222 0.00286
Te13 -0.00009 0.00041 0.00105
Te14 -0.00157 0.00027 -0.00046
Te15 -0.00048 0.00017 0.00024
Te16 0.00009 0.00026 -0.00021
Te17 -0.00130 -0.00039 0.00083
Te18 0.00136 0.00048 0.00060
Te19 0.00050 0.00065 0.00024
Te20 -0.00029 0.00132 0.00156
Te21 0.00069 -0.00023 -0.00087
Te22 -0.00007 -0.00068 -0.00042
Te23 -0.00095 -0.00047 -0.00004
Te24 -0.00061 0.00002 0.00009
Te25 -0.00019 0.00073 0.00057
Te26 -0.00012 0.00078 0.00048
Te27 0.00066 0.00035 -0.00121
Pb1 0.00074 -0.00080 0.00126
Pb2 0.00061 -0.00003 0.00019
Pb3 0.00119 -0.00062 0.00172

Te12 moved by 0.00001 0.01500 0.00000; energy -289569.462222
Sr1 -0.00034 0.02716 0.00820
Sr2 -0.00032 0.02889 -0.00958
Sr3 -0.00097 -0.00221 0.00028
Sn1 -0.00041 -0.00121 0.00212
Sn2 0.00004 -0.00124 -0.00185
Sn3 -0.00016 0.00047 0.00082
Sn4 -0.00009 0.00020 -0.00086
Sn5 -0.00011 0.00052 0.00009
Sn6 0.00013 0.00049 -0.00243
Sn7 0.00028 0.00053 0.00254
Sn8 0.00022 -0.00038 0.00028
Sn9 -0.00021 0.00120 -0.00117
Te1 0.00009 0.00020 0.00047
Te2 0.00006 -0.00067 -0.00273
Te3 0.00036 0.00580 -0.00076
Te4 0.00030 0.00035 0.00009
Te5 0.00009 -0.00135 0.00074
Te6 -0.00129 0.00665 -0.00017
Te7 0.00026 -0.00083 -0.00024
Te8 0.00016 0.00206 -0.00657
Te9 0.00053 0.00062 0.00111
Te10 0.00005 -0.00100 -0.00137
Te11 -0.00167 0.00075 -0.00053
Te12 0.00149 -0.07339 0.00099
Te13 0.00012 0.00059 0.00027
Te14 -0.00135 0.00041 -0.00084
Te15 -0.00089 -0.00119 -0.00216
Te16 0.00011 0.00050 -0.00013
Te17 0.00048 0.00113 0.00614
Te18 0.00152 0.00021 -0.00041
Te19 -0.00014 0.00005 0.00002
Te20 -0.00035 0.00129 0.00155
Te21 0.00134 0.00540 -0.00018
Te22 0.00012 -0.00049 0.00048
Te23 -0.00113 -0.00038 0.00054
Te24 -0.00089 -0.00072 0.00191
Te25 -0.00023 0.00065 0.00089
Te26 -0.00025 0.00048 0.00052
Te27 0.00067 0.00047 -0.00117
Pb1 0.00061 -0.00085 0.00158
Pb2 0.00049 -0.00036 0.00015
Pb3 0.00127 -0.00082 0.00140

Te12 moved by -0.00001 -0.01500 0.00000; energy -289569.462246
Sr1 0.00078 -0.02832 -0.00988
Sr2 -0.00051 -0.02760 0.00875
Sr3 -0.00098 0.00145 0.00033
Sn1 -0.00041 -0.00099 0.00210
Sn2 -0.00001 -0.00167 0.00239
Sn3 -0.00024 0.00101 0.00165
Sn4 -0.00013 0.00005 -0.00179
Sn5 -0.00011 0.00103 -0.00073
Sn6 0.00007 0.00049 -0.00150
Sn7 0.00010 -0.00002 -0.00176
Sn8 0.00018 -0.00023 0.00057
Sn9 -0.00039 0.00103 -0.00095
Te1 -0.00021 0.00046 -0.00125
Te2 0.00007 -0.00077 -0.00291
Te3 0.00058 -0.00513 0.00050
Te4 0.00034 0.00001 -0.00004
Te5 0.00016 -0.00001 0.00084
Te6 -0.00043 -0.00630 0.00000
Te7 0.00027 -0.00068 0.00074
Te8 0.00083 -0.00227 0.00557
Te9 0.00089 -0.00008 -0.00107
Te10 -0.00025 -0.00071 0.00041
Te11 -0.00163 0.00043 -0.00036
Te12 -0.00221 0.07278 -0.00022
Te13 0.00023 0.00019 0.00257
Te14 -0.00179 0.00013 0.00020
Te15 0.00019 0.00089 0.00181
Te16 0.00022 0.00005 -0.00029
Te17 0.00013 -0.00232 -0.00529
Te18 0.00110 -0.00040 0.00188
Te19 0.00050 0.00053 -0.00046
Te20 -0.00026 0.00141 0.00165
Te21 0.00090 -0.00525 -0.00159
Te22 0.00020 -0.00089 -0.00164
Te23 -0.00074 -0.00053 -0.00037
Te24 0.00053 0.00102 -0.00207
Te25 -0.00011 0.00081 0.00006
Te26 -0.00102 0.00098 0.00054
Te27 0.00065 0.00022 -0.00125
Pb1 0.00086 -0.00055 0.00078
Pb2 0.00059 0.00034 0.00019
Pb3 0.00105 -0.00058 0.00190

Te12 moved by 0.00023 0.00293 0.01471; energy -289569.461929
Sr1 0.00026 0.01024 0.00498
Sr2 0.00018 0.00051 0.00175
Sr3 -0.00096 -0.00076 0.00014
Sn1 -0.00040 -0.00102 0.00167
Sn2 0.00008 -0.00444 -0.00021
Sn3 -0.00025 -0.00006 0.00077
Sn4 -0.00013 0.00083 -0.00218
Sn5 -0.00012 0.00150 -0.00042
Sn6 0.00012 -0.00029 -0.00312
Sn7 0.00011 0.00327 0.00090
Sn8 0.00022 -0.00018 -0.00297
Sn9 0.00028 0.00067 -0.00315
Te1 -0.00011 0.00045 -0.00057
Te2 0.00014 -0.00070 -0.00245
Te3 0.00038 0.00224 -0.00169
Te4 0.00035 0.00017 0.00014
Te5 -0.00055 -0.00079 0.00761
Te6 0.00047 0.00133 0.05682
Te7 0.00026 -0.00070 0.00058
Te8 0.00167 -0.00375 0.00157
Te9 0.00112 0.00223 0.00397
Te10 -0.00009 -0.00098 -0.00114
Te11 -0.00133 0.00019 0.00051
Te12 -0.00338 -0.01371 -0.09440
Te13 0.00028 -0.00061 0.00247
Te14 -0.00197 0.00077 0.00024
Te15 -0.00114 -0.00133 0.00034
Te16 0.00024 0.00018 0.00252
Te17 0.00043 0.00333 0.00495
Te18 0.00182 -0.00201 0.00434
Te19 -0.00012 0.00028 0.01120
Te20 -0.00014 0.00183 0.00276
Te21 0.00122 0.00029 -0.00207
Te22 0.00020 0.00033 0.00102
Te23 -0.00150 -0.00091 0.00084
Te24 -0.00052 0.00153 0.00135
Te25 -0.00023 0.00069 0.00146
Te26 -0.00019 0.00016 -0.00008
Te27 0.00114 0.00032 -0.00111
Pb1 0.00047 0.00023 0.00043
Pb2 0.00057 -0.00012 0.00005
Pb3 0.00114 -0.00125 0.00025

Te12 moved by -0.00023 -0.00293 -0.01471; energy -289569.462240
Sr1 0.00013 -0.01087 -0.00616
Sr2 -0.00103 -0.00011 -0.00205
Sr3 -0.00098 0.00001 0.00045
Sn1 -0.00042 -0.00118 0.00256
Sn2 -0.00005 0.00149 0.00072
Sn3 -0.00015 0.00155 0.00171
Sn4 -0.00009 -0.00057 -0.00048
Sn5 -0.00010 0.00004 -0.00021
Sn6 0.00008 0.00126 -0.00082
Sn7 0.00026 -0.00272 -0.00014
Sn8 0.00019 -0.00043 0.00366
Sn9 -0.00088 0.00156 0.00103
Te1 -0.00001 0.00020 -0.00021
Te2 -0.00001 -0.00075 -0.00319
Te3 0.00056 -0.00145 0.00144
Te4 0.00029 0.00019 -0.00009
Te5 0.00079 -0.00056 -0.00609
Te6 -0.00197 -0.00112 -0.05289
Te7 0.00027 -0.00081 -0.00009
Te8 -0.00066 0.00353 -0.00251
Te9 0.00029 -0.00180 -0.00405
Te10 -0.00010 -0.00073 0.00017
Te11 -0.00198 0.00099 -0.00140
Te12 0.00259 0.01357 0.08974
Te13 0.00007 0.00139 0.00038
Te14 -0.00118 -0.00023 -0.00089
Te15 0.00045 0.00104 -0.00066
Te16 0.00010 0.00038 -0.00286
Te17 0.00013 -0.00448 -0.00394
Te18 0.00080 0.00192 -0.00296
Te19 0.00046 0.00030 -0.01113
Te20 -0.00047 0.00088 0.00044
Te21 0.00101 -0.00027 0.00028
Te22 0.00013 -0.00172 -0.00217
Te23 -0.00039 -0.00002 -0.00067
Te24 0.00016 -0.00123 -0.00149
Te25 -0.00011 0.00075 -0.00051
Te26 -0.00107 0.00129 0.00113
Te27 0.00019 0.00037 -0.00129
Pb1 0.00101 -0.00163 0.00195
Pb2 0.00051 0.00009 0.00029
Pb3 0.00119 -0.00015 0.00306

Te13 moved by 0.01500 0.00000 0.00000; energy -289569.462458
Sr1 0.00005 -0.00022 -0.00061
Sr2 -0.00044 0.00033 -0.00020
Sr3 -0.00099 -0.00044 0.00028
Sn1 -0.00156 -0.00106 0.00216
Sn2 -0.00082 -0.00140 0.00030
Sn3 -0.00697 0.00075 0.00124
Sn4 -0.00040 0.00015 -0.00108
Sn5 0.00488 -0.00115 -0.00014
Sn6 -0.00107 0.00045 -0.00191
Sn7 0.00289 0.00032 -0.00019
Sn8 0.00845 0.00197 0.00059
Sn9 -0.00037 0.00109 -0.00114
Te1 0.00261 0.00038 -0.00047
Te2 0.00015 -0.00072 -0.00285
Te3 0.00073 0.00046 0.00006
Te4 0.01336 0.00022 0.00000
Te5 0.00010 -0.00067 0.00083
Te6 -0.00117 0.00026 0.00005
Te7 0.00189 -0.00079 0.00043
Te8 0.00084 -0.00008 -0.00086
Te9 0.00072 0.00024 0.00004
Te10 0.00238 -0.00082 -0.00054
Te11 -0.00094 0.00058 -0.00047
Te12 -0.00008 -0.00036 -0.00004
Te13 -0.04389 0.00009 0.00144
Te14 -0.00160 0.00020 -0.00020
Te15 -0.00034 -0.00016 -0.00004
Te16 0.00182 0.00031 0.00005
Te17 0.00017 -0.00059 0.00034
Te18 0.00129 -0.00007 0.00077
Te19 0.00219 0.00022 -0.00033
Te20 -0.00018 0.00137 0.00159
Te21 0.00113 0.00003 -0.00096
Te22 0.01320 -0.00086 -0.00058
Te23 -0.00098 -0.00038 0.00026
Te24 -0.00045 0.00004 -0.00011
Te25 0.00222 0.00074 0.00049
Te26 -0.00073 0.00073 0.00051
Te27 0.00072 0.00036 -0.00133
Pb1 0.00056 -0.00061 0.00102
Pb2 -0.00032 -0.00013 0.00017
Pb3 0.00096 -0.00081 0.00144

Te13 moved by -0.01500 0.00000 0.00000; energy -289569.462445
Sr1 0.00037 -0.00021 -0.00065
Sr2 -0.00040 0.00021 -0.00020
Sr3 -0.00095 -0.00031 0.00032
Sn1 0.00075 -0.00113 0.00205
Sn2 0.00084 -0.00153 0.00025
Sn3 0.00658 0.00072 0.00123
Sn4 0.00018 0.00011 -0.00152
Sn5 -0.00502 0.00189 -0.00044
Sn6 0.00127 0.00052 -0.00203
Sn7 -0.00252 0.00022 0.00090
Sn8 -0.00795 -0.00163 0.00030
Sn9 -0.00022 0.00113 -0.00101
Te1 -0.00273 0.00028 -0.00032
Te2 -0.00002 -0.00073 -0.00281
Te3 0.00022 0.00031 -0.00031
Te4 -0.01275 0.00005 0.00005
Te5 0.00014 -0.00068 0.00083
Te6 -0.00054 0.00010 0.00000
Te7 -0.00137 -0.00079 0.00009
Te8 0.00015 -0.00012 -0.00008
Te9 0.00070 0.00025 -0.00004
Te10 -0.00258 -0.00098 -0.00045
Te11 -0.00235 0.00060 -0.00042
Te12 -0.00060 -0.00025 -0.00027
Te13 0.04413 0.00053 0.00127
Te14 -0.00154 0.00033 -0.00045
Te15 -0.00037 -0.00013 -0.00030
Te16 -0.00148 0.00030 -0.00042
Te17 0.00046 -0.00059 0.00047
Te18 0.00132 -0.00007 0.00067
Te19 -0.00184 0.00042 -0.00009
Te20 -0.00043 0.00134 0.00161
Te21 0.00110 0.00002 -0.00080
Te22 -0.01291 -0.00042 -0.00059
Te23 -0.00089 -0.00053 -0.00009
Te24 0.00008 0.00024 -0.00003
Te25 -0.00257 0.00072 0.00046
Te26 -0.00053 0.00073 0.00055
Te27 0.00060 0.00033 -0.00107
Pb1 0.00092 -0.00077 0.00134
Pb2 0.00140 0.00010 0.00017
Pb3 0.00136 -0.00060 0.00185

Te13 moved by 0.00001 0.01500 0.00000; energy -289569.462434
Sr1 0.00020 0.00008 -0.00056
Sr2 -0.00043 -0.00002 -0.00007
Sr3 -0.00098 -0.00054 0.00025
Sn1 -0.00041 -0.00296 0.00396
Sn2 0.00004 -0.00266 0.00245
Sn3 -0.00014 -0.01305 0.00094
Sn4 -0.00011 0.00120 -0.00095
Sn5 -0.00119 0.00677 -0.00029
Sn6 0.00011 -0.00142 -0.00392
Sn7 0.00016 0.00417 -0.00038
Sn8 0.00159 0.01109 0.00050
Sn9 -0.00029 0.00107 -0.00100
Te1 0.00000 0.00405 -0.00059
Te2 0.00009 -0.00047 -0.00275
Te3 0.00051 0.00049 0.00069
Te4 0.00001 0.01693 0.00109
Te5 0.00016 -0.00064 0.00066
Te6 -0.00084 -0.00004 0.00121
Te7 0.00031 0.00052 -0.00202
Te8 0.00052 0.00039 -0.00060
Te9 0.00071 0.00019 -0.00005
Te10 0.00008 0.00131 0.00148
Te11 -0.00165 0.00114 -0.00059
Te12 -0.00036 -0.00011 -0.00120
Te13 -0.00015 -0.04879 0.00159
Te14 -0.00147 0.00029 -0.00051
Te15 -0.00035 -0.00029 -0.00008
Te16 0.00014 0.00189 0.00260
Te17 0.00025 -0.00088 0.00001
Te18 0.00125 -0.00009 0.00065
Te19 0.00011 0.00211 -0.00209
Te20 -0.00037 0.00161 0.00148
Te21 0.00114 0.00017 -0.00092
Te22 0.00032 0.01607 -0.00145
Te23 -0.00098 -0.00039 0.00037
Te24 -0.00023 -0.00001 -0.00115
Te25 -0.00017 0.00371 0.00054
Te26 -0.00063 0.00055 0.00094
Te27 0.00062 0.00040 -0.00118
Pb1 0.00069 -0.00103 0.00177
Pb2 0.00048 -0.00177 -0.00174
Pb3 0.00128 -0.00102 0.00098

Te13 moved by -0.00001 -0.01500 0.00000; energy -289569.462392
Sr1 0.00022 -0.00051 -0.00069
Sr2 -0.00042 0.00057 -0.00032
Sr3 -0.00097 -0.00022 0.00035
Sn1 -0.00040 0.00079 0.00029
Sn2 -0.00001 -0.00026 -0.00195
Sn3 -0.00026 0.01454 0.00153
Sn4 -0.00011 -0.00093 -0.00162
Sn5 0.00104 -0.00612 -0.00026
Sn6 0.00010 0.00239 0.00002
Sn7 0.00021 -0.00364 0.00104
Sn8 -0.00111 -0.01058 0.00042
Sn9 -0.00030 0.00116 -0.00113
Te1 -0.00012 -0.00338 -0.00017
Te2 0.00004 -0.00098 -0.00291
Te3 0.00043 0.00028 -0.00092
Te4 0.00063 -0.01670 -0.00105
Te5 0.00009 -0.00072 0.00099
Te6 -0.00087 0.00040 -0.00121
Te7 0.00021 -0.00211 0.00251
Te8 0.00047 -0.00058 -0.00033
Te9 0.00071 0.00030 0.00005
Te10 -0.00027 -0.00309 -0.00244
Te11 -0.00164 0.00004 -0.00030
Te12 -0.00032 -0.00050 0.00091
Te13 0.00036 0.04940 0.00111
Te14 -0.00167 0.00025 -0.00013
Te15 -0.00036 0.00000 -0.00028
Te16 0.00019 -0.00127 -0.00303
Te17 0.00038 -0.00030 0.00082
Te18 0.00137 -0.00004 0.00078
Te19 0.00024 -0.00149 0.00172
Te20 -0.00024 0.00109 0.00171
Te21 0.00109 -0.00012 -0.00083
Te22 0.00000 -0.01737 0.00030
Te23 -0.00089 -0.00052 -0.00019
Te24 -0.00013 0.00029 0.00097
Te25 -0.00018 -0.00225 0.00039
Te26 -0.00063 0.00091 0.00013
Te27 0.00070 0.00029 -0.00123
Pb1 0.00079 -0.00035 0.00061
Pb2 0.00060 0.00174 0.00204
Pb3 0.00103 -0.00039 0.00233

Te13 moved by 0.00023 0.00293 0.01471; energy -289569.462303
Sr1 0.00024 -0.00018 -0.00227
Sr2 -0.00043 0.00090 -0.00033
Sr3 -0.00104 -0.00109 0.00000
Sn1 -0.00055 -0.00090 0.00247
Sn2 0.00006 -0.00066 0.00000
Sn3 -0.00032 -0.00192 -0.00002
Sn4 0.00028 0.00044 0.00363
Sn5 -0.00047 0.00381 0.00365
Sn6 -0.00003 -0.00060 -0.00241
Sn7 -0.00063 0.00060 0.02082
Sn8 0.00040 0.00011 0.00540
Sn9 -0.00031 0.00111 -0.00109
Te1 -0.00003 0.00160 0.00058
Te2 -0.00008 -0.00147 -0.00335
Te3 0.00091 0.00155 0.00168
Te4 0.00048 0.00255 0.00147
Te5 0.00002 -0.00070 0.00108
Te6 -0.00196 0.00262 -0.00034
Te7 0.00037 -0.00061 0.00214
Te8 0.00206 0.00024 0.00818
Te9 0.00086 0.00013 0.00046
Te10 -0.00026 0.00108 0.00221
Te11 -0.00125 0.00072 0.00856
Te12 0.00002 -0.00140 0.00090
Te13 -0.00043 -0.00899 -0.05990
Te14 -0.00176 0.00021 0.00047
Te15 -0.00079 -0.00037 -0.00047
Te16 0.00028 0.00089 0.00294
Te17 0.00102 -0.00048 0.00003
Te18 0.00137 0.00003 0.00104
Te19 0.00001 -0.00144 0.00125
Te20 -0.00045 0.00219 0.00117
Te21 0.00120 0.00021 -0.00085
Te22 0.00040 0.00316 0.00082
Te23 -0.00125 -0.00034 0.00114
Te24 -0.00122 -0.00235 -0.00105
Te25 0.00003 0.00128 0.00092
Te26 0.00000 0.00055 0.00048
Te27 0.00086 0.00036 -0.00045
Pb1 0.00068 0.00145 -0.00016
Pb2 0.00052 -0.00129 -0.00061
Pb3 0.00119 -0.00297 -0.00013

Te13 moved by -0.00023 -0.00293 -0.01471; energy -289569.462324
Sr1 0.00018 -0.00025 0.00102
Sr2 -0.00042 -0.00035 -0.00007
Sr3 -0.00091 0.00034 0.00059
Sn1 -0.00027 -0.00132 0.00177
Sn2 -0.00004 -0.00225 0.00055
Sn3 -0.00008 0.00339 0.00249
Sn4 -0.00049 -0.00018 -0.00564
Sn5 0.00024 -0.00238 -0.00432
Sn6 0.00023 0.00158 -0.00150
Sn7 0.00103 -0.00002 -0.02174
Sn8 0.00002 -0.00061 -0.00464
Sn9 -0.00028 0.00111 -0.00104
Te1 -0.00010 -0.00095 -0.00140
Te2 0.00021 0.00001 -0.00229
Te3 0.00002 -0.00077 -0.00195
Te4 0.00016 -0.00209 -0.00140
Te5 0.00022 -0.00065 0.00058
Te6 0.00026 -0.00227 0.00043
Te7 0.00016 -0.00087 -0.00150
Te8 -0.00108 -0.00044 -0.00931
Te9 0.00055 0.00037 -0.00045
Te10 0.00005 -0.00277 -0.00335
Te11 -0.00206 0.00046 -0.00933
Te12 -0.00070 0.00078 -0.00121
Te13 0.00078 0.00970 0.06374
Te14 -0.00138 0.00032 -0.00110
Te15 0.00009 0.00008 0.00013
Te16 0.00006 -0.00032 -0.00314
Te17 -0.00039 -0.00070 0.00079
Te18 0.00124 -0.00017 0.00040
Te19 0.00034 0.00199 -0.00174
Te20 -0.00016 0.00054 0.00204
Te21 0.00103 -0.00016 -0.00091
Te22 -0.00008 -0.00461 -0.00199
Te23 -0.00063 -0.00056 -0.00096
Te24 0.00087 0.00264 0.00097
Te25 -0.00037 0.00018 0.00005
Te26 -0.00126 0.00091 0.00058
Te27 0.00046 0.00033 -0.00196
Pb1 0.00080 -0.00284 0.00251
Pb2 0.00056 0.00125 0.00094
Pb3 0.00113 0.00157 0.00340

Te14 moved by 0.01500 0.00000 0.00000; energy -289569.462397
Sr1 0.00019 -0.00106 -0.00069
Sr2 -0.00062 0.00009 0.00218
Sr3 -0.00087 0.00049 -0.00004
Sn1 -0.00021 -0.00088 0.00206
Sn2 0.00000 -0.00152 0.00040
Sn3 -0.00022 0.00081 0.00123
Sn4 0.00014 -0.00010 -0.00094
Sn5 -0.00005 0.00079 0.00004
Sn6 0.00016 0.00049 -0.00192
Sn7 0.00022 0.00009 0.00055
Sn8 0.00025 -0.00041 0.00062
Sn9 -0.00019 0.00105 -0.00320
Te1 -0.00008 0.00037 -0.00081
Te2 0.00125 -0.00212 -0.00274
Te3 0.00050 0.00035 0.00010
Te4 0.00029 0.00006 0.00007
Te5 -0.00676 0.00730 0.00138
Te6 -0.00076 0.00019 0.00101
Te7 0.00015 -0.00069 -0.00070
Te8 0.00042 -0.00016 -0.00071
Te9 0.02269 -0.00143 0.00062
Te10 -0.00017 -0.00084 -0.00052
Te11 -0.00023 0.00097 -0.00027
Te12 -0.00034 -0.00007 -0.00061
Te13 0.00014 0.00048 0.00121
Te14 -0.04377 -0.00068 0.00573
Te15 0.00036 -0.00049 0.00086
Te16 0.00027 0.00025 -0.00041
Te17 0.00032 -0.00049 0.00013
Te18 0.01132 0.00168 0.00034
Te19 0.00017 0.00035 -0.00070
Te20 -0.00043 0.00170 0.00169
Te21 0.00183 0.00006 -0.00164
Te22 0.00015 -0.00067 -0.00070
Te23 -0.01886 -0.00589 -0.00008
Te24 -0.00012 0.00027 -0.00025
Te25 -0.00013 0.00064 0.00089
Te26 -0.00068 0.00074 0.00039
Te27 0.02828 -0.00226 -0.00087
Pb1 0.00378 0.00174 -0.00615
Pb2 0.00054 0.00013 0.00020
Pb3 0.00108 -0.00132 0.00225

Te14 moved by -0.01500 0.00000 0.00000; energy -289569.462524
Sr1 0.00022 0.00062 -0.00058
Sr2 -0.00023 0.00041 -0.00254
Sr3 -0.00110 -0.00117 0.00063
Sn1 -0.00061 -0.00131 0.00213
Sn2 0.00002 -0.00143 0.00016
Sn3 -0.00018 0.00067 0.00124
Sn4 -0.00036 0.00036 -0.00173
Sn5 -0.00017 0.00076 -0.00067
Sn6 0.00004 0.00048 -0.00202
Sn7 0.00015 0.00044 0.00024
Sn8 0.00016 -0.00020 0.00021
Sn9 -0.00041 0.00116 0.00105
Te1 -0.00005 0.00030 0.00001
Te2 -0.00113 0.00068 -0.00287
Te3 0.00045 0.00040 -0.00035
Te4 0.00035 0.00030 -0.00001
Te5 0.00653 -0.00907 0.00030
Te6 -0.00093 0.00015 -0.00094
Te7 0.00038 -0.00082 0.00120
Te8 0.00056 -0.00004 -0.00035
Te9 -0.02081 0.00197 -0.00062
Te10 -0.00002 -0.00088 -0.00045
Te11 -0.00307 0.00018 -0.00058
Te12 -0.00035 -0.00052 0.00029
Te13 0.00021 0.00029 0.00163
Te14 0.04124 0.00043 -0.00630
Te15 -0.00107 0.00020 -0.00116
Te16 0.00007 0.00031 0.00000
Te17 0.00030 -0.00069 0.00068
Te18 -0.00863 -0.00201 0.00118
Te19 0.00018 0.00023 0.00030
Te20 -0.00018 0.00102 0.00152
Te21 0.00041 -0.00001 -0.00014
Te22 0.00017 -0.00070 -0.00047
Te23 0.01688 0.00530 0.00024
Te24 -0.00024 0.00004 0.00010
Te25 -0.00021 0.00081 0.00007
Te26 -0.00058 0.00072 0.00065
Te27 -0.02753 0.00395 -0.00141
Pb1 -0.00226 -0.00313 0.00815
Pb2 0.00053 -0.00015 0.00014
Pb3 0.00123 -0.00008 0.00108

Te14 moved by 0.00001 0.01500 0.00000; energy -289569.462153
Sr1 0.00017 -0.00076 -0.00147
Sr2 -0.00057 0.00519 -0.01000
Sr3 -0.00063 0.00443 0.00710
Sn1 -0.00039 -0.00088 0.00253
Sn2 0.00003 -0.00152 0.00028
Sn3 -0.00021 0.00075 0.00126
Sn4 -0.00026 0.00031 -0.00069
Sn5 -0.00009 0.00080 -0.00023
Sn6 0.00009 0.00038 -0.00157
Sn7 0.00019 0.00024 0.00036
Sn8 0.00022 -0.00038 0.00049
Sn9 -0.00019 0.00127 -0.00026
Te1 -0.00004 0.00031 -0.00007
Te2 -0.00028 0.00074 -0.00160
Te3 0.00047 0.00054 -0.00005
Te4 0.00037 0.00021 0.00008
Te5 0.01099 -0.00299 0.00090
Te6 -0.00088 0.00004 -0.00063
Te7 0.00026 -0.00090 -0.00014
Te8 0.00055 -0.00008 -0.00041
Te9 -0.00145 0.01366 -0.00071
Te10 -0.00010 -0.00076 -0.00028
Te11 -0.00197 0.00198 -0.00257
Te12 -0.00035 -0.00016 0.00034
Te13 0.00011 0.00040 0.00136
Te14 -0.00166 -0.06668 0.00040
Te15 -0.00035 0.00049 -0.00074
Te16 0.00015 0.00043 -0.00056
Te17 0.00031 -0.00065 0.00047
Te18 -0.00234 0.01844 0.00334
Te19 0.00016 0.00035 0.00017
Te20 -0.00035 0.00150 0.00124
Te21 0.00093 -0.00091 -0.00073
Te22 0.00015 -0.00064 -0.00064
Te23 0.00371 -0.00395 0.00031
Te24 -0.00018 -0.00014 -0.00061
Te25 -0.00013 0.00086 0.00020
Te26 -0.00067 0.00083 0.00088
Te27 -0.00775 0.03193 -0.00274
Pb1 0.00065 -0.00439 0.00231
Pb2 0.00053 -0.00003 0.00003
Pb3 0.00081 -0.00027 0.00269

Te14 moved by -0.00001 -0.01500 0.00000; energy -289569.462405
Sr1 0.00025 0.00034 0.00015
Sr2 -0.00026 -0.00486 0.00983
Sr3 -0.00132 -0.00498 -0.00633
Sn1 -0.00043 -0.00132 0.00169
Sn2 -0.00001 -0.00142 0.00027
Sn3 -0.00020 0.00073 0.00122
Sn4 0.00003 -0.00005 -0.00195
Sn5 -0.00013 0.00075 -0.00042
Sn6 0.00011 0.00059 -0.00234
Sn7 0.00019 0.00029 0.00043
Sn8 0.00019 -0.00024 0.00034
Sn9 -0.00041 0.00092 -0.00179
Te1 -0.00008 0.00035 -0.00072
Te2 0.00039 -0.00214 -0.00406
Te3 0.00048 0.00022 -0.00018
Te4 0.00027 0.00015 -0.00003
Te5 -0.01103 0.00148 0.00078
Te6 -0.00081 0.00031 0.00063
Te7 0.00027 -0.00061 0.00066
Te8 0.00043 -0.00012 -0.00062
Te9 0.00294 -0.01317 0.00070
Te10 -0.00009 -0.00095 -0.00066
Te11 -0.00135 -0.00086 0.00167
Te12 -0.00034 -0.00044 -0.00063
Te13 0.00024 0.00037 0.00148
Te14 -0.00048 0.06681 -0.00134
Te15 -0.00036 -0.00078 0.00041
Te16 0.00019 0.00012 0.00015
Te17 0.00031 -0.00055 0.00036
Te18 0.00493 -0.01948 -0.00198
Te19 0.00019 0.00024 -0.00054
Te20 -0.00027 0.00123 0.00195
Te21 0.00130 0.00096 -0.00112
Te22 0.00018 -0.00073 -0.00053
Te23 -0.00546 0.00325 -0.00013
Te24 -0.00017 0.00043 0.00041
Te25 -0.00021 0.00060 0.00073
Te26 -0.00059 0.00063 0.00020
Te27 0.00822 -0.02998 0.00027
Pb1 0.00086 0.00301 0.00004
Pb2 0.00054 0.00001 0.00030
Pb3 0.00151 -0.00112 0.00073

Te14 moved by 0.00023 0.00293 0.01471; energy -289569.462421
Sr1 0.00030 -0.00043 -0.00060
Sr2 -0.00094 -0.00282 0.00472
Sr3 -0.00032 0.00427 0.00788
Sn1 -0.00054 -0.00112 0.00052
Sn2 0.00001 -0.00114 -0.00011
Sn3 -0.00013 0.00055 0.00022
Sn4 -0.00024 0.00017 -0.00271
Sn5 -0.00029 0.00067 -0.00129
Sn6 0.00009 0.00048 -0.00237
Sn7 0.00015 0.00032 -0.00013
Sn8 0.00016 -0.00007 0.00006
Sn9 -0.00009 -0.00033 -0.00042
Te1 0.00008 0.00024 0.00196
Te2 -0.00092 0.00326 0.00103
Te3 0.00070 0.00101 0.00074
Te4 0.00039 0.00051 0.00101
Te5 0.00209 -0.00066 -0.00009
Te6 -0.00120 0.00038 -0.00121
Te7 0.00042 -0.00075 0.00207
Te8 0.00081 -0.00006 -0.00002
Te9 0.00056 0.00275 -0.00143
Te10 -0.00008 -0.00072 0.00017
Te11 -0.00295 -0.00235 0.00273
Te12 -0.00022 -0.00078 0.00059
Te13 0.00029 0.00021 0.00222
Te14 0.00336 -0.01192 -0.04889
Te15 -0.00055 0.00000 -0.00390
Te16 0.00011 0.00036 0.00024
Te17 0.00039 -0.00055 0.00116
Te18 0.00099 0.00570 0.00615
Te19 0.00015 0.00012 0.00041
Te20 -0.00020 0.00145 0.00176
Te21 0.00158 -0.00032 0.00632
Te22 0.00014 -0.00077 -0.00024
Te23 -0.00050 -0.00183 -0.00099
Te24 -0.00049 -0.00019 -0.00150
Te25 -0.00023 0.00079 0.00115
Te26 -0.00059 0.00073 0.00148
Te27 -0.00262 0.00436 0.00496
Pb1 -0.00125 -0.00218 0.01459
Pb2 0.00054 -0.00031 -0.00051
Pb3 0.00105 0.00098 0.00233

Te14 moved by -0.00023 -0.00293 -0.01471; energy -289569.462392
Sr1 0.00012 0.00000 -0.00066
Sr2 0.00008 0.00312 -0.00488
Sr3 -0.00160 -0.00461 -0.00680
Sn1 -0.00029 -0.00108 0.00369
Sn2 0.00002 -0.00180 0.00066
Sn3 -0.00027 0.00093 0.00223
Sn4 0.00002 0.00009 0.00006
Sn5 0.00007 0.00087 0.00067
Sn6 0.00012 0.00050 -0.00156
Sn7 0.00023 0.00021 0.00092
Sn8 0.00025 -0.00054 0.00077
Sn9 -0.00050 0.00256 -0.00174
Te1 -0.00020 0.00043 -0.00270
Te2 0.00105 -0.00478 -0.00675
Te3 0.00024 -0.00024 -0.00099
Te4 0.00026 -0.00015 -0.00095
Te5 -0.00187 -0.00042 0.00178
Te6 -0.00050 -0.00003 0.00127
Te7 0.00011 -0.00076 -0.00160
Te8 0.00017 -0.00014 -0.00104
Te9 0.00093 -0.00230 0.00145
Te10 -0.00012 -0.00099 -0.00114
Te11 -0.00035 0.00357 -0.00364
Te12 -0.00046 0.00018 -0.00091
Te13 0.00007 0.00057 0.00061
Te14 -0.00696 0.01246 0.04838
Te15 -0.00018 -0.00029 0.00359
Te16 0.00023 0.00019 -0.00063
Te17 0.00023 -0.00062 -0.00034
Te18 0.00153 -0.00606 -0.00475
Te19 0.00020 0.00047 -0.00081
Te20 -0.00040 0.00126 0.00146
Te21 0.00067 0.00036 -0.00801
Te22 0.00018 -0.00060 -0.00091
Te23 -0.00139 0.00071 0.00115
Te24 0.00013 0.00048 0.00136
Te25 -0.00012 0.00066 -0.00019
Te26 -0.00067 0.00071 -0.00042
Te27 0.00396 -0.00363 -0.00742
Pb1 0.00319 0.00080 -0.01296
Pb2 0.00053 0.00028 0.00084
Pb3 0.00127 -0.00235 0.00096

Te15 moved by 0.01500 0.00000 0.00000; energy -289569.462374
Sr1 0.00026 -0.00015 -0.00133
Sr2 -0.00037 0.00034 -0.00031
Sr3 -0.00100 -0.00049 -0.00001
Sn1 -0.00035 -0.00105 0.00203
Sn2 0.00005 -0.00121 -0.00012
Sn3 0.00088 0.00075 0.00291
Sn4 0.00000 0.00016 -0.00126
Sn5 -0.00004 0.00060 0.00011
Sn6 0.00007 0.00046 -0.00214
Sn7 0.00013 0.00040 0.00175
Sn8 0.00029 -0.00012 0.00077
Sn9 -0.00040 0.00115 -0.00106
Te1 0.00266 0.00044 -0.00313
Te2 0.00011 -0.00074 -0.00263
Te3 0.00059 0.00082 -0.00082
Te4 0.00006 0.00025 0.00021
Te5 0.00013 -0.00068 0.00106
Te6 -0.00978 0.01085 -0.00017
Te7 0.00019 -0.00071 0.00001
Te8 0.01353 -0.00019 -0.00069
Te9 0.00074 0.00033 0.00023
Te10 0.00001 -0.00092 -0.00095
Te11 -0.00161 0.00065 -0.00049
Te12 -0.00021 -0.00083 -0.00084
Te13 0.00019 0.00039 0.00096
Te14 -0.00085 0.00027 -0.00052
Te15 -0.05469 -0.00175 0.00384
Te16 0.00011 0.00018 -0.00037
Te17 0.02624 0.00741 0.00138
Te18 0.00139 -0.00014 0.00099
Te19 0.00035 0.00016 -0.00063
Te20 -0.00031 0.00130 0.00188
Te21 0.00511 0.00008 -0.00383
Te22 -0.00020 -0.00075 -0.00015
Te23 -0.00102 -0.00050 0.00033
Te24 -0.00832 -0.01017 -0.00021
Te25 -0.00019 0.00069 -0.00036
Te26 0.02260 -0.00596 0.00148
Te27 0.00081 0.00035 -0.00097
Pb1 0.00067 -0.00073 0.00121
Pb2 0.00104 -0.00030 0.00041
Pb3 0.00114 -0.00064 0.00146

Te15 moved by -0.01500 0.00000 0.00000; energy -289569.462365
Sr1 0.00017 -0.00027 0.00007
Sr2 -0.00048 0.00022 -0.00012
Sr3 -0.00095 -0.00029 0.00057
Sn1 -0.00047 -0.00115 0.00220
Sn2 -0.00003 -0.00175 0.00077
Sn3 -0.00126 0.00072 -0.00052
Sn4 -0.00022 0.00010 -0.00138
Sn5 -0.00018 0.00095 -0.00073
Sn6 0.00013 0.00052 -0.00177
Sn7 0.00025 0.00014 -0.00091
Sn8 0.00012 -0.00050 0.00008
Sn9 -0.00019 0.00108 -0.00108
Te1 -0.00274 0.00024 0.00245
Te2 0.00002 -0.00071 -0.00302
Te3 0.00035 -0.00007 0.00060
Te4 0.00058 0.00011 -0.00019
Te5 0.00012 -0.00068 0.00060
Te6 0.00766 -0.01087 0.00023
Te7 0.00033 -0.00081 0.00047
Te8 -0.01214 0.00000 -0.00036
Te9 0.00067 0.00017 -0.00023
Te10 -0.00020 -0.00081 -0.00004
Te11 -0.00169 0.00053 -0.00039
Te12 -0.00047 0.00025 0.00057
Te13 0.00016 0.00038 0.00187
Te14 -0.00229 0.00026 -0.00012
Te15 0.05529 0.00159 -0.00440
Te16 0.00022 0.00038 -0.00005
Te17 -0.02611 -0.00931 -0.00061
Te18 0.00122 0.00000 0.00044
Te19 0.00001 0.00043 0.00022
Te20 -0.00030 0.00141 0.00131
Te21 -0.00287 -0.00002 0.00220
Te22 0.00052 -0.00063 -0.00105
Te23 -0.00086 -0.00041 -0.00016
Te24 0.00756 0.01082 0.00010
Te25 -0.00015 0.00076 0.00135
Te26 -0.02433 0.00801 -0.00050
Te27 0.00051 0.00034 -0.00144
Pb1 0.00081 -0.00066 0.00116
Pb2 0.00003 0.00029 0.00003
Pb3 0.00118 -0.00076 0.00184

Te15 moved by 0.00001 0.01500 0.00000; energy -289569.462133
Sr1 0.00020 -0.00009 -0.00065
Sr2 -0.00039 0.00002 0.00391
Sr3 -0.00106 -0.00018 -0.00454
Sn1 -0.00046 -0.00109 0.00298
Sn2 0.00033 -0.00184 -0.01019
Sn3 -0.00014 0.00113 0.00135
Sn4 -0.00010 0.00030 -0.00126
Sn5 -0.00012 0.00130 0.00000
Sn6 0.00015 0.00041 -0.00306
Sn7 0.00023 0.00088 0.00042
Sn8 0.00023 0.00011 0.00034
Sn9 -0.00027 0.00087 -0.00120
Te1 -0.00001 0.00382 -0.00048
Te2 0.00010 -0.00066 -0.00302
Te3 0.00078 -0.00097 0.00096
Te4 0.00039 0.00002 -0.00300
Te5 0.00012 -0.00085 0.00103
Te6 0.00598 0.00016 0.00000
Te7 0.00026 -0.00068 -0.00020
Te8 0.00029 0.01262 -0.00057
Te9 0.00078 0.00035 0.00002
Te10 0.00003 -0.00134 -0.00132
Te11 -0.00161 0.00039 -0.00059
Te12 -0.00065 -0.00133 -0.00115
Te13 0.00016 0.00024 0.00122
Te14 -0.00192 0.00091 -0.00029
Te15 -0.00133 -0.07823 -0.00136
Te16 0.00016 0.00042 0.00032
Te17 0.00425 0.02778 0.00535
Te18 0.00155 0.00024 0.00159
Te19 -0.00006 0.00048 0.00032
Te20 -0.00037 0.00148 0.00190
Te21 0.00109 0.00645 0.00032
Te22 0.00006 -0.00079 0.00250
Te23 -0.00101 -0.00070 0.00009
Te24 -0.00748 0.00093 0.00047
Te25 -0.00018 0.00031 0.00063
Te26 -0.00308 0.02725 -0.00382
Te27 0.00087 0.00070 -0.00187
Pb1 0.00070 -0.00032 0.00127
Pb2 0.00027 0.00027 0.01009
Pb3 0.00123 -0.00075 0.00153

Te15 moved by -0.00001 -0.01500 0.00000; energy -289569.462287
Sr1 0.00022 -0.00034 -0.00059
Sr2 -0.00046 0.00055 -0.00435
Sr3 -0.00089 -0.00058 0.00508
Sn1 -0.00036 -0.00112 0.00125
Sn2 -0.00031 -0.00112 0.01086
Sn3 -0.00025 0.00034 0.00107
Sn4 -0.00012 -0.00003 -0.00139
Sn5 -0.00010 0.00025 -0.00062
Sn6 0.00005 0.00057 -0.00086
Sn7 0.00015 -0.00035 0.00036
Sn8 0.00018 -0.00073 0.00051
Sn9 -0.00032 0.00136 -0.00095
Te1 -0.00012 -0.00315 -0.00022
Te2 0.00003 -0.00079 -0.00262
Te3 0.00016 0.00171 -0.00120
Te4 0.00025 0.00034 0.00300
Te5 0.00012 -0.00051 0.00062
Te6 -0.00768 0.00015 0.00007
Te7 0.00026 -0.00083 0.00069
Te8 0.00085 -0.01271 -0.00049
Te9 0.00063 0.00015 -0.00001
Te10 -0.00024 -0.00040 0.00033
Te11 -0.00169 0.00079 -0.00029
Te12 -0.00003 0.00075 0.00085
Te13 0.00019 0.00053 0.00161
Te14 -0.00123 -0.00037 -0.00034
Te15 0.00209 0.07808 0.00078
Te16 0.00018 0.00014 -0.00073
Te17 -0.00450 -0.03052 -0.00455
Te18 0.00107 -0.00038 -0.00015
Te19 0.00041 0.00012 -0.00072
Te20 -0.00024 0.00123 0.00130
Te21 0.00118 -0.00638 -0.00194
Te22 0.00026 -0.00059 -0.00371
Te23 -0.00087 -0.00021 0.00009
Te24 0.00701 -0.00074 -0.00057
Te25 -0.00015 0.00115 0.00035
Te26 0.00114 -0.02435 0.00480
Te27 0.00045 -0.00001 -0.00053
Pb1 0.00078 -0.00107 0.00110
Pb2 0.00081 -0.00028 -0.00961
Pb3 0.00109 -0.00065 0.00177

Te15 moved by 0.00023 0.00293 0.01471; energy -289569.462251
Sr1 0.00032 -0.00029 -0.00025
Sr2 -0.00043 0.01095 0.00388
Sr3 -0.00097 -0.01119 0.00254
Sn1 -0.00047 -0.00025 0.00319
Sn2 -0.00057 -0.01023 -0.00416
Sn3 -0.00109 0.00091 0.01082
Sn4 -0.00009 0.00023 -0.00034
Sn5 -0.00019 0.00173 0.00031
Sn6 0.00009 -0.00041 -0.00148
Sn7 -0.00002 -0.00003 0.00074
Sn8 0.00013 -0.00129 0.00092
Sn9 -0.00129 0.00145 0.00111
Te1 -0.00022 0.00223 0.00325
Te2 0.00009 -0.00200 -0.00446
Te3 0.00007 0.00222 0.00072
Te4 0.00062 -0.00108 -0.00074
Te5 -0.00005 -0.00074 -0.00065
Te6 -0.00040 -0.00009 -0.00330
Te7 0.00027 -0.00069 -0.00030
Te8 0.00166 0.00219 -0.00063
Te9 0.00133 -0.00026 -0.00009
Te10 0.00033 -0.00277 -0.00023
Te11 -0.00159 0.00092 -0.00116
Te12 -0.00079 -0.00245 0.00054
Te13 0.00030 0.00046 0.00104
Te14 -0.00063 -0.00017 -0.00400
Te15 0.00236 -0.01651 -0.08319
Te16 0.00019 0.00007 -0.00041
Te17 0.00222 0.00808 0.01362
Te18 0.00180 0.00071 -0.00089
Te19 0.00069 0.00305 0.00039
Te20 -0.00036 0.00228 0.00041
Te21 -0.00150 0.00161 0.05653
Te22 0.00047 0.00084 -0.00020
Te23 -0.00138 -0.00002 -0.00117
Te24 -0.00250 0.00034 -0.00327
Te25 0.00019 0.00070 -0.00488
Te26 -0.00028 0.00352 0.01211
Te27 0.00041 0.00046 -0.00307
Pb1 0.00016 0.00001 0.00344
Pb2 -0.00015 0.00738 0.00074
Pb3 0.00127 -0.00185 0.00260

Te15 moved by -0.00023 -0.00293 -0.01471; energy -289569.462023
Sr1 0.00010 -0.00014 -0.00101
Sr2 -0.00041 -0.01030 -0.00433
Sr3 -0.00096 0.01034 -0.00197
Sn1 -0.00035 -0.00193 0.00105
Sn2 0.00059 0.00710 0.00471
Sn3 0.00068 0.00057 -0.00831
Sn4 -0.00013 0.00003 -0.00227
Sn5 -0.00003 -0.00016 -0.00092
Sn6 0.00011 0.00137 -0.00244
Sn7 0.00040 0.00056 0.00004
Sn8 0.00027 0.00065 -0.00006
Sn9 0.00069 0.00079 -0.00321
Te1 0.00011 -0.00154 -0.00314
Te2 0.00004 0.00052 -0.00123
Te3 0.00087 -0.00145 -0.00096
Te4 0.00003 0.00140 0.00078
Te5 0.00030 -0.00061 0.00229
Te6 -0.00135 0.00065 0.00335
Te7 0.00026 -0.00083 0.00079
Te8 -0.00056 -0.00239 -0.00043
Te9 0.00009 0.00076 0.00010
Te10 -0.00052 0.00099 -0.00074
Te11 -0.00171 0.00027 0.00026
Te12 0.00011 0.00186 -0.00083
Te13 0.00006 0.00032 0.00178
Te14 -0.00249 0.00070 0.00329
Te15 -0.00346 0.01614 0.08632
Te16 0.00015 0.00050 0.00000
Te17 -0.00159 -0.00942 -0.01275
Te18 0.00081 -0.00084 0.00229
Te19 -0.00033 -0.00240 -0.00077
Te20 -0.00025 0.00045 0.00276
Te21 0.00404 -0.00149 -0.06265
Te22 -0.00015 -0.00218 -0.00096
Te23 -0.00050 -0.00090 0.00133
Te24 0.00211 -0.00026 0.00308
Te25 -0.00053 0.00075 0.00578
Te26 -0.00097 -0.00190 -0.01094
Te27 0.00091 0.00022 0.00063
Pb1 0.00131 -0.00139 -0.00101
Pb2 0.00120 -0.00722 -0.00038
Pb3 0.00105 0.00042 0.00073

Te16 moved by 0.01500 0.00000 0.00000; energy -289569.462458
Sr1 0.00019 -0.00026 -0.00062
Sr2 -0.00043 0.00030 -0.00021
Sr3 -0.00098 -0.00036 0.00030
Sn1 -0.00682 -0.00106 0.00212
Sn2 -0.00028 -0.00145 0.00024
Sn3 -0.00108 0.00071 0.00116
Sn4 0.00585 -0.00036 -0.00134
Sn5 -0.00090 0.00077 -0.00041
Sn6 0.00890 0.00138 -0.00175
Sn7 0.00001 0.00029 0.00038
Sn8 0.00353 -0.00033 0.00051
Sn9 -0.00113 0.00102 -0.00086
Te1 -0.00027 0.00032 -0.00039
Te2 0.00216 -0.00077 -0.00291
Te3 0.00047 0.00038 -0.00011
Te4 0.00243 0.00023 0.00015
Te5 0.00020 -0.00070 0.00074
Te6 -0.00092 0.00027 0.00002
Te7 0.01344 -0.00093 0.00027
Te8 0.00054 -0.00018 -0.00062
Te9 0.00073 0.00023 -0.00011
Te10 -0.00037 -0.00085 -0.00051
Te11 -0.00003 0.00046 -0.00042
Te12 -0.00027 -0.00036 -0.00005
Te13 0.00183 0.00034 0.00151
Te14 -0.00147 0.00025 -0.00038
Te15 -0.00041 -0.00016 -0.00015
Te16 -0.04483 -0.00024 -0.00045
Te17 0.00040 -0.00056 0.00041
Te18 0.00135 -0.00013 0.00076
Te19 0.00040 0.00023 -0.00017
Te20 0.00146 0.00174 0.00142
Te21 0.00112 0.00003 -0.00091
Te22 0.00166 -0.00062 -0.00039
Te23 -0.00105 -0.00046 0.00024
Te24 -0.00021 0.00018 -0.00004
Te25 0.01261 0.00097 0.00040
Te26 -0.00061 0.00070 0.00052
Te27 0.00075 0.00035 -0.00139
Pb1 -0.00019 -0.00073 0.00118
Pb2 0.00077 0.00000 0.00015
Pb3 0.00147 -0.00066 0.00173

Te16 moved by -0.01500 0.00000 0.00000; energy -289569.462431
Sr1 0.00023 -0.00018 -0.00062
Sr2 -0.00041 0.00025 -0.00018
Sr3 -0.00096 -0.00040 0.00031
Sn1 0.00600 -0.00114 0.00208
Sn2 0.00030 -0.00148 0.00030
Sn3 0.00068 0.00078 0.00129
Sn4 -0.00606 -0.00030 -0.00130
Sn5 0.00069 0.00076 -0.00025
Sn6 -0.00867 0.00063 -0.00218
Sn7 0.00036 0.00023 0.00040
Sn8 -0.00311 -0.00028 0.00022
Sn9 0.00054 0.00122 -0.00127
Te1 0.00015 0.00034 -0.00038
Te2 -0.00203 -0.00067 -0.00273
Te3 0.00047 0.00039 -0.00014
Te4 -0.00179 0.00014 -0.00008
Te5 0.00005 -0.00066 0.00092
Te6 -0.00077 0.00006 -0.00004
Te7 -0.01292 -0.00066 0.00023
Te8 0.00044 -0.00003 -0.00042
Te9 0.00068 0.00027 0.00010
Te10 0.00018 -0.00086 -0.00046
Te11 -0.00327 0.00071 -0.00047
Te12 -0.00042 -0.00025 -0.00022
Te13 -0.00148 0.00039 0.00133
Te14 -0.00167 0.00029 -0.00026
Te15 -0.00030 -0.00014 -0.00019
Te16 0.04513 0.00066 0.00000
Te17 0.00023 -0.00062 0.00042
Te18 0.00127 -0.00001 0.00067
Te19 -0.00005 0.00035 -0.00012
Te20 -0.00207 0.00097 0.00179
Te21 0.00111 0.00002 -0.00085
Te22 -0.00133 -0.00071 -0.00077
Te23 -0.00082 -0.00046 -0.00009
Te24 -0.00015 0.00012 -0.00010
Te25 -0.01296 0.00057 0.00055
Te26 -0.00065 0.00076 0.00054
Te27 0.00058 0.00033 -0.00103
Pb1 0.00167 -0.00069 0.00120
Pb2 0.00031 -0.00003 0.00018
Pb3 0.00084 -0.00073 0.00165

Te16 moved by 0.00001 0.01500 0.00000; energy -289569.462442
Sr1 0.00020 -0.00030 -0.00062
Sr2 -0.00043 0.00022 -0.00021
Sr3 -0.00097 -0.00024 0.00026
Sn1 -0.00043 -0.01299 0.00254
Sn2 0.00007 -0.00199 0.00042
Sn3 -0.00018 -0.00032 0.00326
Sn4 -0.00028 0.00741 0.00061
Sn5 -0.00015 -0.00013 -0.00289
Sn6 0.00059 0.01173 -0.00445
Sn7 0.00016 -0.00026 0.00005
Sn8 0.00025 0.00305 -0.00011
Sn9 0.00011 0.00037 -0.00216
Te1 0.00000 -0.00022 0.00007
Te2 -0.00012 0.00228 -0.00228
Te3 0.00050 0.00027 -0.00018
Te4 0.00034 0.00288 0.00030
Te5 0.00003 -0.00060 0.00075
Te6 -0.00078 -0.00031 0.00005
Te7 0.00039 0.01467 0.00161
Te8 0.00039 0.00003 -0.00014
Te9 0.00078 0.00028 -0.00036
Te10 0.00004 -0.00155 -0.00071
Te11 -0.00158 0.00242 -0.00142
Te12 -0.00032 -0.00008 -0.00027
Te13 0.00018 0.00195 0.00176
Te14 -0.00160 0.00043 -0.00027
Te15 -0.00045 0.00000 -0.00043
Te16 -0.00034 -0.04805 -0.00029
Te17 0.00025 -0.00052 0.00005
Te18 0.00132 -0.00003 0.00071
Te19 0.00017 0.00120 -0.00002
Te20 -0.00043 0.00330 0.00180
Te21 0.00118 -0.00011 -0.00059
Te22 0.00009 0.00071 -0.00070
Te23 -0.00097 -0.00056 0.00005
Te24 -0.00022 0.00033 -0.00006
Te25 -0.00015 0.01572 0.00039
Te26 -0.00067 0.00074 0.00059
Te27 0.00071 0.00028 -0.00085
Pb1 0.00066 -0.00224 0.00181
Pb2 0.00051 0.00079 0.00005
Pb3 0.00115 -0.00054 0.00188

Te16 moved by -0.00001 -0.01500 0.00000; energy -289569.462401
Sr1 0.00022 -0.00013 -0.00062
Sr2 -0.00041 0.00033 -0.00019
Sr3 -0.00097 -0.00052 0.00034
Sn1 -0.00038 0.01080 0.00166
Sn2 -0.00004 -0.00095 0.00007
Sn3 -0.00022 0.00180 -0.00088
Sn4 0.00007 -0.00816 -0.00323
Sn5 -0.00007 0.00166 0.00217
Sn6 -0.00036 -0.00958 0.00055
Sn7 0.00022 0.00079 0.00068
Sn8 0.00017 -0.00366 0.00073
Sn9 -0.00070 0.00191 0.00008
Te1 -0.00012 0.00089 -0.00082
Te2 0.00026 -0.00373 -0.00337
Te3 0.00044 0.00050 -0.00006
Te4 0.00031 -0.00252 -0.00020
Te5 0.00022 -0.00075 0.00090
Te6 -0.00092 0.00064 -0.00010
Te7 0.00013 -0.01625 -0.00106
Te8 0.00058 -0.00023 -0.00089
Te9 0.00063 0.00023 0.00035
Te10 -0.00024 -0.00018 -0.00022
Te11 -0.00173 -0.00126 0.00050
Te12 -0.00036 -0.00053 0.00002
Te13 0.00017 -0.00121 0.00115
Te14 -0.00154 0.00011 -0.00039
Te15 -0.00026 -0.00028 0.00006
Te16 0.00063 0.04846 -0.00014
Te17 0.00037 -0.00065 0.00079
Te18 0.00129 -0.00011 0.00072
Te19 0.00018 -0.00062 -0.00025
Te20 -0.00018 -0.00058 0.00137
Te21 0.00105 0.00016 -0.00116
Te22 0.00023 -0.00204 -0.00040
Te23 -0.00089 -0.00036 0.00008
Te24 -0.00013 -0.00002 -0.00010
Te25 -0.00021 -0.01423 0.00059
Te26 -0.00059 0.00071 0.00049
Te27 0.00061 0.00040 -0.00158
Pb1 0.00082 0.00081 0.00060
Pb2 0.00056 -0.00082 0.00024
Pb3 0.00116 -0.00085 0.00154

Te16 moved by 0.00023 0.00293 0.01471; energy -289569.462439
Sr1 0.00018 -0.00121 -0.00161
Sr2 -0.00041 0.00105 -0.00101
Sr3 -0.00108 -0.00018 -0.00023
Sn1 -0.00057 -0.00329 0.00268
Sn2 0.00009 0.00042 -0.00100
Sn3 -0.00028 0.00204 0.00188
Sn4 -0.00016 0.00569 0.00433
Sn5 -0.00017 -0.00104 -0.00067
Sn6 0.00016 -0.00149 0.00348
Sn7 0.00002 -0.00189 -0.00100
Sn8 0.00024 0.00028 0.01841
Sn9 -0.00038 -0.00142 -0.00100
Te1 0.00002 0.00015 -0.00020
Te2 -0.00028 0.00010 -0.00340
Te3 0.00050 0.00080 0.00058
Te4 0.00043 0.00077 0.00067
Te5 -0.00018 -0.00048 0.00118
Te6 -0.00049 -0.00037 -0.00555
Te7 0.00050 0.00081 0.00066
Te8 0.00036 -0.00001 0.00107
Te9 0.00074 -0.00004 0.00123
Te10 -0.00009 -0.00084 -0.00041
Te11 -0.00138 -0.00459 0.00182
Te12 -0.00034 -0.00018 0.00248
Te13 0.00043 0.00344 0.00389
Te14 -0.00178 -0.00005 0.00020
Te15 -0.00053 0.00040 -0.00052
Te16 -0.00080 -0.00923 -0.04540
Te17 0.00048 -0.00035 0.00186
Te18 0.00152 -0.00003 0.00144
Te19 -0.00017 0.00050 0.01057
Te20 -0.00011 0.00773 0.00386
Te21 0.00111 -0.00046 -0.00025
Te22 0.00040 -0.00300 0.00160
Te23 -0.00204 -0.00008 0.00221
Te24 -0.00036 -0.00010 -0.00056
Te25 0.00012 0.00482 0.00043
Te26 -0.00054 0.00050 0.00065
Te27 0.00030 0.00031 -0.00030
Pb1 0.00055 0.00134 0.00086
Pb2 0.00053 0.00015 -0.00032
Pb3 0.00345 -0.00096 -0.00454

Te16 moved by -0.00023 -0.00293 -0.01471; energy -289569.462419
Sr1 0.00023 0.00078 0.00036
Sr2 -0.00043 -0.00051 0.00060
Sr3 -0.00087 -0.00057 0.00083
Sn1 -0.00024 0.00109 0.00157
Sn2 -0.00007 -0.00333 0.00154
Sn3 -0.00012 -0.00056 0.00060
Sn4 -0.00006 -0.00552 -0.00698
Sn5 -0.00005 0.00259 0.00005
Sn6 0.00005 0.00252 -0.00743
Sn7 0.00036 0.00240 0.00180
Sn8 0.00014 -0.00090 -0.01944
Sn9 -0.00022 0.00362 -0.00112
Te1 -0.00014 0.00051 -0.00060
Te2 0.00041 -0.00154 -0.00223
Te3 0.00044 -0.00003 -0.00082
Te4 0.00021 -0.00041 -0.00063
Te5 0.00042 -0.00088 0.00047
Te6 -0.00120 0.00071 0.00563
Te7 0.00002 -0.00227 -0.00019
Te8 0.00062 -0.00018 -0.00211
Te9 0.00067 0.00053 -0.00121
Te10 -0.00010 -0.00085 -0.00057
Te11 -0.00193 0.00575 -0.00265
Te12 -0.00034 -0.00042 -0.00281
Te13 -0.00008 -0.00270 -0.00121
Te14 -0.00137 0.00058 -0.00084
Te15 -0.00018 -0.00069 0.00018
Te16 0.00116 0.00977 0.04680
Te17 0.00014 -0.00084 -0.00102
Te18 0.00110 -0.00010 -0.00001
Te19 0.00053 0.00008 -0.01098
Te20 -0.00050 -0.00491 -0.00054
Te21 0.00112 0.00051 -0.00152
Te22 -0.00007 0.00163 -0.00282
Te23 0.00013 -0.00082 -0.00198
Te24 0.00000 0.00040 0.00041
Te25 -0.00047 -0.00342 0.00048
Te26 -0.00072 0.00096 0.00042
Te27 0.00102 0.00038 -0.00209
Pb1 0.00092 -0.00274 0.00152
Pb2 0.00054 -0.00018 0.00065
Pb3 -0.00107 -0.00043 0.00793

Te17 moved by 0.01500 0.00000 0.00000; energy -289569.462509
Sr1 0.00017 0.00030 0.00043
Sr2 -0.00008 -0.00083 -0.00068
Sr3 -0.00113 0.00006 0.00020
Sn1 -0.00046 -0.00108 0.00219
Sn2 0.00214 -0.00198 0.00196
Sn3 -0.00044 0.00088 0.00134
Sn4 -0.00013 0.00013 -0.00154
Sn5 -0.00011 0.00098 -0.00055
Sn6 0.00002 0.00045 -0.00152
Sn7 0.00043 0.00061 -0.00228
Sn8 0.00004 -0.00060 -0.00013
Sn9 -0.00039 0.00108 -0.00087
Te1 -0.00046 0.00033 0.00043
Te2 0.00007 -0.00075 -0.00290
Te3 -0.00001 0.00005 0.00031
Te4 0.00022 0.00008 -0.00008
Te5 0.00017 -0.00067 0.00058
Te6 0.00869 -0.00361 0.00077
Te7 0.00027 -0.00075 0.00041
Te8 -0.00657 -0.00816 0.00016
Te9 0.00070 0.00018 -0.00024
Te10 -0.00016 -0.00101 -0.00007
Te11 -0.00164 0.00056 -0.00034
Te12 0.00127 -0.00014 -0.00009
Te13 0.00003 0.00032 0.00215
Te14 -0.00156 0.00026 -0.00024
Te15 0.02612 0.00472 0.00053
Te16 0.00025 0.00022 -0.00003
Te17 -0.03906 -0.00133 0.00009
Te18 0.00128 0.00001 0.00073
Te19 -0.00066 0.00003 0.00023
Te20 -0.00019 0.00144 0.00136
Te21 0.00341 0.00059 -0.00289
Te22 0.00057 -0.00055 -0.00180
Te23 -0.00087 -0.00044 -0.00001
Te24 0.02283 0.00230 -0.00094
Te25 -0.00010 0.00079 0.00032
Te26 -0.01761 0.00590 0.00105
Te27 0.00064 0.00035 -0.00123
Pb1 0.00078 -0.00063 0.00116
Pb2 0.00039 0.00064 0.00035
Pb3 0.00115 -0.00072 0.00174

Te17 moved by -0.01500 0.00000 0.00000; energy -289569.462474
Sr1 0.00025 -0.00075 -0.00169
Sr2 -0.00076 0.00140 0.00024
Sr3 -0.00082 -0.00081 0.00041
Sn1 -0.00036 -0.00111 0.00202
Sn2 -0.00214 -0.00095 -0.00129
Sn3 0.00004 0.00062 0.00113
Sn4 -0.00009 0.00013 -0.00110
Sn5 -0.00011 0.00057 -0.00008
Sn6 0.00018 0.00053 -0.00237
Sn7 -0.00005 -0.00010 0.00309
Sn8 0.00037 -0.00002 0.00097
Sn9 -0.00020 0.00115 -0.00127
Te1 0.00035 0.00039 -0.00118
Te2 0.00006 -0.00069 -0.00273
Te3 0.00097 0.00072 -0.00057
Te4 0.00042 0.00028 0.00014
Te5 0.00007 -0.00069 0.00109
Te6 -0.01031 0.00386 -0.00066
Te7 0.00026 -0.00076 0.00009
Te8 0.00798 0.00756 -0.00121
Te9 0.00071 0.00031 0.00024
Te10 -0.00003 -0.00071 -0.00089
Te11 -0.00166 0.00062 -0.00054
Te12 -0.00197 -0.00049 -0.00028
Te13 0.00032 0.00045 0.00068
Te14 -0.00158 0.00027 -0.00040
Te15 -0.02623 -0.00400 -0.00082
Te16 0.00008 0.00033 -0.00040
Te17 0.03892 -0.00071 0.00078
Te18 0.00133 -0.00015 0.00072
Te19 0.00103 0.00052 -0.00061
Te20 -0.00042 0.00127 0.00183
Te21 -0.00116 -0.00050 0.00103
Te22 -0.00025 -0.00083 0.00053
Te23 -0.00101 -0.00047 0.00018
Te24 -0.02373 -0.00204 0.00079
Te25 -0.00024 0.00067 0.00063
Te26 0.01650 -0.00409 0.00001
Te27 0.00068 0.00034 -0.00118
Pb1 0.00070 -0.00076 0.00121
Pb2 0.00069 -0.00066 -0.00006
Pb3 0.00117 -0.00069 0.00157

Te17 moved by 0.00001 0.01500 0.00000; energy -289569.462323
Sr1 0.00021 0.00049 -0.00037
Sr2 -0.00060 -0.00051 0.00028
Sr3 -0.00102 -0.00012 0.00141
Sn1 -0.00042 -0.00108 0.00207
Sn2 0.00044 0.00005 -0.00060
Sn3 -0.00033 0.00062 0.00118
Sn4 -0.00012 0.00018 -0.00131
Sn5 -0.00009 0.00093 -0.00070
Sn6 0.00007 0.00031 -0.00171
Sn7 0.00046 0.00135 0.00113
Sn8 0.00023 -0.00066 -0.00053
Sn9 -0.00035 0.00101 -0.00084
Te1 -0.00044 -0.00049 0.00091
Te2 0.00002 -0.00070 -0.00295
Te3 0.00053 0.00021 0.00040
Te4 0.00030 -0.00001 0.00063
Te5 0.00022 -0.00065 0.00035
Te6 0.00200 0.01575 -0.00272
Te7 0.00029 -0.00082 0.00048
Te8 -0.00860 -0.00265 0.00045
Te9 0.00064 0.00011 -0.00042
Te10 -0.00042 -0.00057 -0.00007
Te11 -0.00167 0.00057 -0.00039
Te12 -0.00052 0.00142 0.00346
Te13 0.00018 0.00010 0.00160
Te14 -0.00147 0.00022 -0.00028
Te15 0.00846 0.02971 0.00283
Te16 0.00020 0.00034 0.00003
Te17 -0.00058 -0.05952 0.00161
Te18 0.00132 0.00002 0.00055
Te19 -0.00008 -0.00081 -0.00029
Te20 -0.00024 0.00154 0.00131
Te21 0.00197 0.00215 -0.00506
Te22 0.00040 -0.00018 -0.00114
Te23 -0.00079 -0.00033 -0.00022
Te24 0.00115 0.01567 -0.00074
Te25 -0.00013 0.00087 0.00062
Te26 -0.00451 -0.00367 0.00018
Te27 0.00056 0.00036 -0.00123
Pb1 0.00078 -0.00065 0.00124
Pb2 0.00083 0.00021 -0.00296
Pb3 0.00118 -0.00073 0.00187

Te17 moved by -0.00001 -0.01500 0.00000; energy -289569.462374
Sr1 0.00021 -0.00093 -0.00086
Sr2 -0.00024 0.00107 -0.00070
Sr3 -0.00092 -0.00062 -0.00080
Sn1 -0.00040 -0.00112 0.00215
Sn2 -0.00041 -0.00297 0.00129
Sn3 -0.00007 0.00089 0.00127
Sn4 -0.00010 0.00008 -0.00134
Sn5 -0.00012 0.00062 0.00005
Sn6 0.00013 0.00067 -0.00217
Sn7 -0.00008 -0.00084 -0.00039
Sn8 0.00018 0.00003 0.00136
Sn9 -0.00025 0.00122 -0.00130
Te1 0.00033 0.00121 -0.00164
Te2 0.00011 -0.00075 -0.00268
Te3 0.00042 0.00056 -0.00065
Te4 0.00035 0.00037 -0.00056
Te5 0.00002 -0.00071 0.00131
Te6 -0.00364 -0.01638 0.00282
Te7 0.00024 -0.00069 0.00002
Te8 0.00991 0.00243 -0.00149
Te9 0.00078 0.00039 0.00042
Te10 0.00023 -0.00115 -0.00089
Te11 -0.00163 0.00062 -0.00050
Te12 -0.00017 -0.00203 -0.00383
Te13 0.00018 0.00068 0.00125
Te14 -0.00167 0.00032 -0.00037
Te15 -0.00830 -0.02858 -0.00316
Te16 0.00014 0.00021 -0.00044
Te17 0.00011 0.05778 -0.00075
Te18 0.00130 -0.00016 0.00090
Te19 0.00043 0.00138 -0.00007
Te20 -0.00036 0.00117 0.00188
Te21 0.00030 -0.00208 0.00322
Te22 -0.00007 -0.00121 -0.00017
Te23 -0.00108 -0.00058 0.00039
Te24 -0.00161 -0.01557 0.00058
Te25 -0.00021 0.00060 0.00032
Te26 0.00315 0.00542 0.00091
Te27 0.00076 0.00033 -0.00118
Pb1 0.00070 -0.00074 0.00113
Pb2 0.00024 -0.00024 0.00327
Pb3 0.00114 -0.00068 0.00143

Te17 moved by 0.00023 0.00293 0.01471; energy -289569.462315
Sr1 0.00012 -0.00122 -0.00091
Sr2 -0.00048 0.00002 -0.00090
Sr3 -0.00093 0.00089 0.00034
Sn1 -0.00044 -0.00143 0.00215
Sn2 0.00046 -0.00100 0.00739
Sn3 -0.00046 -0.00168 0.00071
Sn4 -0.00010 0.00056 -0.00137
Sn5 -0.00009 0.00074 -0.00049
Sn6 0.00011 0.00054 -0.00488
Sn7 -0.00001 0.00085 0.00013
Sn8 0.00016 0.00157 -0.00018
Sn9 0.00005 0.00050 -0.00208
Te1 -0.00026 0.00070 0.00119
Te2 0.00003 -0.00023 -0.00265
Te3 0.00053 0.00032 -0.00048
Te4 0.00027 0.00073 -0.00014
Te5 0.00003 -0.00059 0.00169
Te6 0.00145 -0.00207 0.00917
Te7 0.00025 -0.00082 0.00026
Te8 -0.00212 0.00018 0.00040
Te9 0.00057 0.00042 0.00045
Te10 0.00019 -0.00068 -0.00029
Te11 -0.00166 0.00024 -0.00021
Te12 -0.00073 0.00560 0.00383
Te13 0.00011 -0.00007 0.00116
Te14 -0.00182 0.00031 0.00043
Te15 0.00263 0.01061 0.01261
Te16 0.00017 -0.00008 0.00136
Te17 -0.00060 -0.01080 -0.04697
Te18 0.00110 -0.00029 0.00124
Te19 0.00073 -0.00124 0.00082
Te20 -0.00012 0.00145 0.00279
Te21 -0.00083 -0.00600 0.00112
Te22 0.00068 -0.00002 0.00900
Te23 -0.00093 -0.00056 0.00050
Te24 0.00004 0.00324 -0.00017
Te25 -0.00025 0.00099 0.00233
Te26 -0.00135 -0.00089 0.00075
Te27 0.00071 0.00032 -0.00084
Pb1 0.00081 -0.00067 0.00064
Pb2 0.00072 -0.00015 -0.00075
Pb3 0.00125 -0.00027 0.00087

Te17 moved by -0.00023 -0.00293 -0.01471; energy -289569.462523
Sr1 0.00030 0.00079 -0.00033
Sr2 -0.00036 0.00052 0.00012
Sr3 -0.00102 -0.00163 0.00025
Sn1 -0.00038 -0.00076 0.00208
Sn2 -0.00045 -0.00194 -0.00603
Sn3 0.00006 0.00316 0.00174
Sn4 -0.00012 -0.00030 -0.00127
Sn5 -0.00013 0.00081 -0.00014
Sn6 0.00009 0.00044 0.00091
Sn7 0.00039 -0.00032 0.00066
Sn8 0.00025 -0.00220 0.00100
Sn9 -0.00064 0.00173 -0.00005
Te1 0.00013 -0.00003 -0.00184
Te2 0.00010 -0.00122 -0.00300
Te3 0.00042 0.00044 0.00025
Te4 0.00038 -0.00037 0.00019
Te5 0.00022 -0.00076 -0.00004
Te6 -0.00321 0.00203 -0.00920
Te7 0.00028 -0.00069 0.00023
Te8 0.00310 -0.00006 -0.00142
Te9 0.00084 0.00007 -0.00045
Te10 -0.00038 -0.00103 -0.00069
Te11 -0.00165 0.00094 -0.00068
Te12 0.00007 -0.00628 -0.00426
Te13 0.00024 0.00084 0.00167
Te14 -0.00132 0.00022 -0.00108
Te15 -0.00337 -0.01062 -0.01298
Te16 0.00017 0.00063 -0.00177
Te17 0.00135 0.00979 0.04738
Te18 0.00152 0.00015 0.00020
Te19 -0.00035 0.00183 -0.00115
Te20 -0.00049 0.00126 0.00041
Te21 0.00307 0.00607 -0.00299
Te22 -0.00035 -0.00134 -0.01003
Te23 -0.00094 -0.00035 -0.00033
Te24 -0.00045 -0.00294 0.00000
Te25 -0.00009 0.00047 -0.00136
Te26 0.00004 0.00201 0.00032
Te27 0.00061 0.00036 -0.00157
Pb1 0.00067 -0.00072 0.00173
Pb2 0.00035 0.00014 0.00110
Pb3 0.00107 -0.00113 0.00244

Te18 moved by 0.01500 0.00000 0.00000; energy -289569.462511
Sr1 0.00036 0.00064 -0.00113
Sr2 0.01015 -0.00150 -0.00343
Sr3 -0.00097 0.00039 0.00271
Sn1 -0.00023 -0.00118 0.00210
Sn2 -0.00004 -0.00152 0.00039
Sn3 -0.00022 0.00068 0.00165
Sn4 -0.00004 0.00012 -0.00186
Sn5 -0.00012 0.00076 -0.00029
Sn6 0.00010 0.00055 -0.00195
Sn7 0.00019 0.00040 0.00036
Sn8 0.00020 -0.00028 0.00024
Sn9 -0.00084 0.00143 0.00129
Te1 -0.00004 0.00039 -0.00072
Te2 0.00134 0.00005 -0.00396
Te3 0.00033 0.00019 -0.00052
Te4 0.00042 0.00028 -0.00007
Te5 0.02403 0.00436 0.00428
Te6 -0.00076 -0.00007 -0.00051
Te7 0.00026 -0.00085 0.00022
Te8 0.00049 -0.00005 -0.00053
Te9 -0.01418 0.00355 -0.00093
Te10 -0.00006 -0.00094 -0.00069
Te11 -0.00138 0.00008 0.00024
Te12 -0.00040 -0.00009 0.00030
Te13 0.00016 0.00033 0.00150
Te14 0.00837 -0.00332 -0.00007
Te15 -0.00027 0.00008 0.00031
Te16 0.00021 0.00030 0.00001
Te17 0.00029 -0.00058 0.00020
Te18 -0.04296 -0.00158 0.00160
Te19 0.00020 0.00032 0.00011
Te20 -0.00014 0.00114 0.00166
Te21 0.00074 0.00019 -0.00069
Te22 0.00017 -0.00068 -0.00062
Te23 0.02185 0.00183 -0.00003
Te24 -0.00009 0.00012 0.00048
Te25 0.00000 0.00084 -0.00055
Te26 -0.00061 0.00071 0.00033
Te27 -0.00880 -0.00548 -0.00198
Pb1 0.00084 -0.00175 -0.00072
Pb2 0.00052 -0.00007 0.00028
Pb3 0.00093 0.00024 0.00105

Te18 moved by -0.01500 0.00000 0.00000; energy -289569.462377
Sr1 0.00006 -0.00106 -0.00011
Sr2 -0.01101 0.00202 0.00366
Sr3 -0.00098 -0.00111 -0.00207
Sn1 -0.00060 -0.00102 0.00208
Sn2 0.00006 -0.00142 0.00016
Sn3 -0.00019 0.00080 0.00082
Sn4 -0.00018 0.00014 -0.00081
Sn5 -0.00010 0.00079 -0.00035
Sn6 0.00010 0.00043 -0.00199
Sn7 0.00019 0.00014 0.00044
Sn8 0.00020 -0.00033 0.00059
Sn9 0.00024 0.00075 -0.00344
Te1 -0.00008 0.00028 -0.00008
Te2 -0.00123 -0.00148 -0.00167
Te3 0.00061 0.00058 0.00027
Te4 0.00023 0.00008 0.00014
Te5 -0.02449 -0.00673 -0.00273
Te6 -0.00093 0.00042 0.00057
Te7 0.00027 -0.00066 0.00029
Te8 0.00049 -0.00015 -0.00053
Te9 0.01549 -0.00336 0.00095
Te10 -0.00013 -0.00078 -0.00028
Te11 -0.00190 0.00105 -0.00109
Te12 -0.00029 -0.00051 -0.00066
Te13 0.00019 0.00045 0.00134
Te14 -0.01157 0.00396 -0.00066
Te15 -0.00044 -0.00039 -0.00061
Te16 0.00013 0.00026 -0.00041
Te17 0.00033 -0.00060 0.00062
Te18 0.04646 0.00221 -0.00050
Te19 0.00016 0.00026 -0.00051
Te20 -0.00046 0.00158 0.00155
Te21 0.00150 -0.00014 -0.00113
Te22 0.00015 -0.00069 -0.00054
Te23 -0.02322 -0.00274 0.00019
Te24 -0.00026 0.00018 -0.00062
Te25 -0.00034 0.00061 0.00151
Te26 -0.00064 0.00075 0.00072
Te27 0.00962 0.00657 -0.00042
Pb1 0.00064 0.00044 0.00299
Pb2 0.00055 0.00005 0.00006
Pb3 0.00139 -0.00161 0.00226

Te18 moved by 0.00001 0.01500 0.00000; energy -289569.462425
Sr1 0.00022 0.00036 0.00020
Sr2 0.00000 -0.00054 0.00074
Sr3 -0.00118 0.00052 0.00130
Sn1 -0.00043 -0.00099 0.00138
Sn2 0.00001 -0.00144 0.00041
Sn3 -0.00019 0.00071 0.00147
Sn4 -0.00010 0.00018 -0.00166
Sn5 -0.00011 0.00078 -0.00039
Sn6 0.00014 0.00058 -0.00213
Sn7 0.00018 0.00027 0.00044
Sn8 0.00019 -0.00026 0.00053
Sn9 -0.00091 0.00117 0.00204
Te1 -0.00012 0.00039 -0.00081
Te2 0.00007 -0.00011 -0.00190
Te3 0.00046 0.00047 -0.00047
Te4 0.00030 0.00029 -0.00005
Te5 0.01036 0.02690 0.00157
Te6 -0.00055 0.00065 0.00091
Te7 0.00028 -0.00078 0.00053
Te8 0.00041 -0.00020 -0.00063
Te9 -0.00291 0.00070 -0.00071
Te10 -0.00004 -0.00098 -0.00070
Te11 -0.00252 0.00152 -0.00050
Te12 -0.00086 0.00002 -0.00221
Te13 0.00018 0.00036 0.00152
Te14 0.00029 0.01970 0.00191
Te15 -0.00042 0.00016 0.00057
Te16 0.00011 0.00032 -0.00018
Te17 0.00039 -0.00051 0.00017
Te18 -0.00010 -0.06097 0.00008
Te19 0.00019 0.00024 -0.00069
Te20 -0.00008 0.00157 0.00196
Te21 0.00076 0.00025 0.00030
Te22 0.00016 -0.00075 -0.00073
Te23 0.00104 0.01317 0.00005
Te24 -0.00016 0.00032 0.00040
Te25 -0.00019 0.00089 -0.00006
Te26 -0.00063 0.00071 0.00031
Te27 -0.00807 -0.00395 -0.00079
Pb1 0.00206 -0.00023 -0.00524
Pb2 0.00052 -0.00001 0.00026
Pb3 0.00125 -0.00147 0.00085

Te18 moved by -0.00001 -0.01500 0.00000; energy -289569.462219
Sr1 0.00020 -0.00080 -0.00153
Sr2 -0.00081 0.00106 -0.00114
Sr3 -0.00077 -0.00125 -0.00079
Sn1 -0.00039 -0.00120 0.00282
Sn2 0.00001 -0.00151 0.00015
Sn3 -0.00021 0.00077 0.00100
Sn4 -0.00012 0.00008 -0.00096
Sn5 -0.00011 0.00077 -0.00024
Sn6 0.00006 0.00039 -0.00177
Sn7 0.00020 0.00026 0.00036
Sn8 0.00022 -0.00035 0.00030
Sn9 0.00031 0.00102 -0.00414
Te1 0.00000 0.00027 0.00003
Te2 0.00004 -0.00134 -0.00367
Te3 0.00049 0.00030 0.00024
Te4 0.00035 0.00007 0.00011
Te5 -0.01110 -0.02966 0.00007
Te6 -0.00115 -0.00031 -0.00087
Te7 0.00025 -0.00073 -0.00004
Te8 0.00057 0.00000 -0.00041
Te9 0.00445 -0.00044 0.00071
Te10 -0.00015 -0.00074 -0.00026
Te11 -0.00081 -0.00033 -0.00041
Te12 0.00018 -0.00059 0.00191
Te13 0.00017 0.00041 0.00131
Te14 -0.00341 -0.01821 -0.00247
Te15 -0.00029 -0.00046 -0.00089
Te16 0.00022 0.00024 -0.00024
Te17 0.00023 -0.00068 0.00064
Te18 0.00377 0.06128 0.00135
Te19 0.00016 0.00034 0.00032
Te20 -0.00054 0.00115 0.00121
Te21 0.00146 -0.00023 -0.00208
Te22 0.00017 -0.00062 -0.00043
Te23 -0.00284 -0.01405 0.00012
Te24 -0.00020 -0.00003 -0.00059
Te25 -0.00015 0.00057 0.00100
Te26 -0.00063 0.00075 0.00076
Te27 0.00910 0.00478 -0.00163
Pb1 -0.00056 -0.00107 0.00755
Pb2 0.00055 -0.00001 0.00008
Pb3 0.00108 0.00007 0.00254

Te18 moved by 0.00023 0.00293 0.01471; energy -289569.462496
Sr1 0.00010 0.00052 -0.00041
Sr2 -0.00368 0.00014 0.01928
Sr3 -0.00088 -0.00090 0.00048
Sn1 -0.00061 -0.00118 0.00044
Sn2 0.00003 -0.00152 -0.00004
Sn3 -0.00014 0.00069 0.00066
Sn4 -0.00006 0.00010 -0.00253
Sn5 -0.00011 0.00069 -0.00080
Sn6 0.00015 0.00070 -0.00291
Sn7 0.00017 0.00056 0.00014
Sn8 0.00021 -0.00021 -0.00029
Sn9 -0.00022 0.00103 0.00023
Te1 -0.00002 0.00014 0.00062
Te2 -0.00210 -0.00048 0.00416
Te3 0.00043 0.00041 -0.00019
Te4 0.00019 0.00030 0.00078
Te5 0.00756 0.00421 0.00546
Te6 -0.00111 -0.00054 -0.00218
Te7 0.00017 -0.00040 0.00134
Te8 0.00072 0.00001 -0.00014
Te9 -0.00123 0.00134 -0.00026
Te10 -0.00009 -0.00081 -0.00041
Te11 -0.00052 -0.00157 0.00082
Te12 -0.00036 -0.00136 0.00333
Te13 0.00023 0.00032 0.00177
Te14 -0.00148 0.00661 0.00507
Te15 -0.00010 0.00078 -0.00177
Te16 0.00020 0.00028 0.00054
Te17 0.00033 -0.00074 0.00091
Te18 0.00132 -0.01275 -0.04238
Te19 0.00016 0.00029 0.00093
Te20 -0.00012 0.00183 0.00297
Te21 0.00072 0.00095 0.00258
Te22 0.00018 -0.00075 -0.00017
Te23 0.00046 0.00301 -0.00123
Te24 -0.00027 0.00007 -0.00014
Te25 -0.00040 0.00038 0.00110
Te26 -0.00064 0.00076 0.00099
Te27 -0.00113 -0.00264 -0.00145
Pb1 0.00059 0.00015 0.00096
Pb2 0.00053 -0.00017 -0.00023
Pb3 0.00082 -0.00027 0.00202

Te18 moved by -0.00023 -0.00293 -0.01471; energy -289569.462400
Sr1 0.00032 -0.00097 -0.00083
Sr2 0.00271 0.00038 -0.01893
Sr3 -0.00106 0.00017 0.00010
Sn1 -0.00021 -0.00103 0.00378
Sn2 -0.00001 -0.00142 0.00059
Sn3 -0.00026 0.00078 0.00180
Sn4 -0.00016 0.00017 -0.00012
Sn5 -0.00011 0.00086 0.00016
Sn6 0.00005 0.00027 -0.00103
Sn7 0.00020 -0.00003 0.00065
Sn8 0.00020 -0.00041 0.00112
Sn9 -0.00034 0.00120 -0.00241
Te1 -0.00010 0.00053 -0.00138
Te2 0.00226 -0.00095 -0.00998
Te3 0.00052 0.00036 -0.00006
Te4 0.00046 0.00006 -0.00073
Te5 -0.00730 -0.00562 -0.00363
Te6 -0.00059 0.00088 0.00224
Te7 0.00036 -0.00113 -0.00085
Te8 0.00025 -0.00021 -0.00091
Te9 0.00265 -0.00065 0.00023
Te10 -0.00011 -0.00091 -0.00055
Te11 -0.00280 0.00275 -0.00169
Te12 -0.00034 0.00076 -0.00362
Te13 0.00013 0.00045 0.00107
Te14 -0.00167 -0.00591 -0.00567
Te15 -0.00061 -0.00105 0.00145
Te16 0.00013 0.00028 -0.00093
Te17 0.00029 -0.00044 -0.00010
Te18 0.00133 0.01243 0.04309
Te19 0.00020 0.00029 -0.00131
Te20 -0.00050 0.00088 0.00025
Te21 0.00151 -0.00090 -0.00431
Te22 0.00015 -0.00062 -0.00098
Te23 -0.00227 -0.00392 0.00142
Te24 -0.00008 0.00023 -0.00001
Te25 0.00006 0.00110 -0.00016
Te26 -0.00062 0.00070 0.00007
Te27 0.00241 0.00313 -0.00100
Pb1 0.00090 -0.00148 0.00132
Pb2 0.00054 0.00014 0.00057
Pb3 0.00150 -0.00114 0.00131

Te19 moved by 0.01500 0.00000 0.00000; energy -289569.462426
Sr1 0.00010 -0.00014 -0.00050
Sr2 -0.00055 0.00014 -0.00019
Sr3 -0.00098 -0.00029 0.00028
Sn1 -0.00048 -0.00108 0.00206
Sn2 0.00901 -0.00058 0.00044
Sn3 -0.00166 0.00078 0.00110
Sn4 -0.00030 0.00007 -0.00121
Sn5 -0.00154 0.00074 -0.00032
Sn6 -0.00011 0.00054 -0.00197
Sn7 0.00733 -0.00123 0.00021
Sn8 0.00043 -0.00041 0.00093
Sn9 -0.00029 0.00114 -0.00106
Te1 0.01600 0.00078 -0.00028
Te2 0.00008 -0.00075 -0.00285
Te3 0.00039 0.00028 -0.00012
Te4 0.00360 0.00013 0.00004
Te5 0.00015 -0.00069 0.00071
Te6 0.00291 -0.00059 0.00016
Te7 0.00011 -0.00083 0.00019
Te8 -0.00021 -0.00008 -0.00130
Te9 0.00075 0.00021 -0.00005
Te10 0.01640 -0.00096 -0.00030
Te11 -0.00154 0.00061 -0.00039
Te12 -0.00066 -0.00063 -0.00028
Te13 0.00219 0.00031 0.00125
Te14 -0.00158 0.00025 -0.00034
Te15 -0.00018 -0.00038 0.00041
Te16 0.00040 0.00027 -0.00060
Te17 -0.00052 -0.00081 0.00100
Te18 0.00133 -0.00006 0.00070
Te19 -0.04812 0.00202 -0.00018
Te20 -0.00023 0.00132 0.00151
Te21 0.00106 0.00004 -0.00088
Te22 0.00236 -0.00056 -0.00080
Te23 -0.00099 -0.00043 0.00012
Te24 0.00006 0.00035 -0.00072
Te25 -0.00028 0.00075 0.00049
Te26 -0.00090 0.00108 0.00081
Te27 0.00066 0.00033 -0.00119
Pb1 0.00074 -0.00064 0.00120
Pb2 -0.00597 -0.00025 0.00027
Pb3 0.00104 -0.00075 0.00169

Te19 moved by -0.01500 0.00000 0.00000; energy -289569.462412
Sr1 0.00032 -0.00034 -0.00076
Sr2 -0.00030 0.00046 -0.00021
Sr3 -0.00096 -0.00047 0.00032
Sn1 -0.00034 -0.00112 0.00215
Sn2 -0.00896 -0.00129 0.00011
Sn3 0.00125 0.00072 0.00137
Sn4 0.00008 0.00018 -0.00145
Sn5 0.00132 0.00078 -0.00032
Sn6 0.00032 0.00045 -0.00197
Sn7 -0.00692 0.00077 0.00061
Sn8 -0.00003 -0.00019 0.00003
Sn9 -0.00030 0.00109 -0.00110
Te1 -0.01614 -0.00004 -0.00053
Te2 0.00006 -0.00069 -0.00278
Te3 0.00055 0.00050 -0.00013
Te4 -0.00295 0.00023 0.00003
Te5 0.00008 -0.00066 0.00098
Te6 -0.00460 0.00092 -0.00028
Te7 0.00042 -0.00066 0.00031
Te8 0.00118 -0.00016 0.00021
Te9 0.00067 0.00029 0.00006
Te10 -0.01660 -0.00082 -0.00070
Te11 -0.00176 0.00058 -0.00049
Te12 -0.00003 0.00002 0.00017
Te13 -0.00184 0.00045 0.00161
Te14 -0.00157 0.00028 -0.00030
Te15 -0.00053 0.00009 -0.00072
Te16 -0.00006 0.00028 0.00011
Te17 0.00116 -0.00031 -0.00023
Te18 0.00129 -0.00009 0.00075
Te19 0.04842 -0.00153 -0.00029
Te20 -0.00038 0.00138 0.00170
Te21 0.00117 0.00000 -0.00089
Te22 -0.00204 -0.00080 -0.00033
Te23 -0.00089 -0.00048 0.00005
Te24 -0.00042 -0.00005 0.00061
Te25 -0.00006 0.00070 0.00047
Te26 -0.00036 0.00036 0.00024
Te27 0.00066 0.00036 -0.00123
Pb1 0.00074 -0.00076 0.00117
Pb2 0.00705 0.00023 0.00007
Pb3 0.00128 -0.00065 0.00163

Te19 moved by 0.00001 0.01500 0.00000; energy -289569.462390
Sr1 0.00021 -0.00020 -0.00066
Sr2 -0.00040 0.00032 -0.00016
Sr3 -0.00099 -0.00066 0.00030
Sn1 -0.00045 -0.00076 0.00214
Sn2 0.00016 0.01096 -0.00014
Sn3 -0.00021 -0.00093 -0.00158
Sn4 -0.00006 -0.00032 -0.00055
Sn5 -0.00012 -0.00105 0.00219
Sn6 0.00015 -0.00002 -0.00280
Sn7 -0.00061 0.00979 0.00069
Sn8 0.00009 0.00044 0.00050
Sn9 -0.00017 0.00136 -0.00109
Te1 0.00063 0.01948 -0.00008
Te2 0.00008 -0.00076 -0.00289
Te3 0.00047 0.00030 0.00050
Te4 0.00040 0.00417 0.00026
Te5 0.00006 -0.00060 0.00095
Te6 -0.00140 0.00462 -0.00031
Te7 0.00022 -0.00103 -0.00030
Te8 0.00019 -0.00126 0.00044
Te9 0.00070 0.00027 -0.00011
Te10 0.00003 0.01830 -0.00003
Te11 -0.00159 0.00075 -0.00020
Te12 -0.00070 -0.00054 0.00001
Te13 0.00008 0.00216 -0.00072
Te14 -0.00151 0.00033 -0.00051
Te15 -0.00049 0.00004 0.00258
Te16 0.00011 0.00118 -0.00022
Te17 0.00008 -0.00164 -0.00094
Te18 0.00134 -0.00013 0.00074
Te19 0.00188 -0.05291 0.00005
Te20 -0.00042 0.00148 0.00128
Te21 0.00111 -0.00007 -0.00141
Te22 0.00019 0.00124 0.00132
Te23 -0.00099 -0.00051 0.00020
Te24 -0.00014 0.00046 -0.00296
Te25 -0.00030 0.00048 0.00096
Te26 -0.00039 0.00035 0.00047
Te27 0.00066 0.00030 -0.00108
Pb1 0.00067 -0.00055 0.00135
Pb2 0.00022 -0.01371 0.00025
Pb3 0.00120 -0.00115 0.00161

Te19 moved by -0.00001 -0.01500 0.00000; energy -289569.462374
Sr1 0.00021 -0.00028 -0.00061
Sr2 -0.00044 0.00028 -0.00027
Sr3 -0.00096 -0.00009 0.00030
Sn1 -0.00037 -0.00144 0.00210
Sn2 -0.00012 -0.01270 0.00072
Sn3 -0.00019 0.00245 0.00413
Sn4 -0.00016 0.00058 -0.00207
Sn5 -0.00010 0.00257 -0.00276
Sn6 0.00005 0.00100 -0.00110
Sn7 0.00103 -0.01033 0.00016
Sn8 0.00032 -0.00104 0.00052
Sn9 -0.00043 0.00088 -0.00106
Te1 -0.00077 -0.01881 -0.00078
Te2 0.00006 -0.00069 -0.00274
Te3 0.00048 0.00048 -0.00072
Te4 0.00025 -0.00381 -0.00024
Te5 0.00017 -0.00076 0.00074
Te6 -0.00031 -0.00432 0.00019
Te7 0.00031 -0.00045 0.00076
Te8 0.00079 0.00099 -0.00151
Te9 0.00072 0.00024 0.00013
Te10 -0.00022 -0.02004 -0.00101
Te11 -0.00171 0.00044 -0.00070
Te12 0.00003 -0.00006 -0.00008
Te13 0.00028 -0.00144 0.00350
Te14 -0.00164 0.00022 -0.00013
Te15 -0.00022 -0.00032 -0.00291
Te16 0.00023 -0.00064 -0.00030
Te17 0.00056 0.00056 0.00174
Te18 0.00128 -0.00002 0.00072
Te19 -0.00160 0.05339 -0.00056
Te20 -0.00019 0.00121 0.00191
Te21 0.00112 0.00010 -0.00034
Te22 0.00013 -0.00258 -0.00254
Te23 -0.00089 -0.00041 -0.00003
Te24 -0.00023 -0.00015 0.00282
Te25 -0.00004 0.00096 -0.00004
Te26 -0.00086 0.00108 0.00058
Te27 0.00067 0.00039 -0.00133
Pb1 0.00080 -0.00085 0.00102
Pb2 0.00085 0.01368 0.00008
Pb3 0.00111 -0.00025 0.00172

Te19 moved by 0.00023 0.00293 0.01471; energy -289569.462328
Sr1 0.00037 -0.00410 -0.00191
Sr2 -0.00041 0.00415 -0.00138
Sr3 -0.00097 -0.00043 0.00004
Sn1 -0.00042 -0.00095 0.00186
Sn2 0.00029 0.00095 0.00435
Sn3 -0.00024 -0.00054 0.00019
Sn4 -0.00009 0.00169 -0.00192
Sn5 -0.00006 0.00143 -0.00022
Sn6 0.00015 -0.00140 -0.00300
Sn7 0.00005 0.00221 0.00426
Sn8 0.00020 -0.00013 0.00254
Sn9 -0.00008 0.00045 -0.00186
Te1 0.00005 0.00433 0.00005
Te2 0.00000 -0.00082 -0.00286
Te3 0.00044 0.00118 -0.00048
Te4 0.00034 0.00093 0.00083
Te5 -0.00029 -0.00066 0.00291
Te6 0.00025 -0.00009 0.00807
Te7 0.00023 -0.00075 0.00024
Te8 -0.00078 0.00061 0.00068
Te9 0.00096 0.00073 0.00127
Te10 0.00039 0.00217 -0.00022
Te11 -0.00157 -0.00013 0.00068
Te12 -0.00089 -0.00012 0.01082
Te13 0.00007 -0.00112 0.00294
Te14 -0.00204 0.00062 0.00019
Te15 -0.00080 0.00038 0.00084
Te16 0.00013 0.00057 0.01066
Te17 0.00067 -0.00088 0.00112
Te18 0.00161 -0.00057 0.00192
Te19 -0.00015 -0.00978 -0.04623
Te20 -0.00035 0.00236 0.00256
Te21 0.00120 -0.00071 -0.00142
Te22 0.00018 0.00146 0.00208
Te23 -0.00155 -0.00081 0.00074
Te24 -0.00021 0.00003 0.00013
Te25 -0.00023 0.00050 0.00060
Te26 -0.00025 0.00029 0.00071
Te27 0.00103 0.00028 -0.00104
Pb1 0.00064 0.00032 0.00067
Pb2 0.00041 -0.00249 -0.00067
Pb3 0.00174 -0.00118 -0.00070

Te19 moved by -0.00023 -0.00293 -0.01471; energy -289569.462524
Sr1 0.00004 0.00374 0.00068
Sr2 -0.00043 -0.00367 0.00100
Sr3 -0.00097 -0.00032 0.00056
Sn1 -0.00040 -0.00125 0.00238
Sn2 -0.00026 -0.00382 -0.00391
Sn3 -0.00017 0.00202 0.00228
Sn4 -0.00013 -0.00142 -0.00075
Sn5 -0.00016 0.00009 -0.00043
Sn6 0.00006 0.00237 -0.00096
Sn7 0.00033 -0.00173 -0.00356
Sn8 0.00019 -0.00049 -0.00106
Sn9 -0.00052 0.00179 -0.00025
Te1 -0.00017 -0.00372 -0.00080
Te2 0.00013 -0.00063 -0.00279
Te3 0.00050 -0.00042 0.00024
Te4 0.00031 -0.00056 -0.00075
Te5 0.00054 -0.00070 -0.00127
Te6 -0.00192 0.00041 -0.00899
Te7 0.00030 -0.00075 0.00027
Te8 0.00176 -0.00089 -0.00185
Te9 0.00045 -0.00024 -0.00128
Te10 -0.00059 -0.00384 -0.00072
Te11 -0.00174 0.00131 -0.00159
Te12 0.00020 -0.00048 -0.01144
Te13 0.00029 0.00191 0.00003
Te14 -0.00109 -0.00009 -0.00084
Te15 0.00008 -0.00070 -0.00122
Te16 0.00020 -0.00001 -0.01085
Te17 -0.00004 -0.00022 -0.00038
Te18 0.00100 0.00044 -0.00051
Te19 0.00048 0.01033 0.04643
Te20 -0.00027 0.00035 0.00062
Te21 0.00103 0.00078 -0.00033
Te22 0.00015 -0.00281 -0.00305
Te23 -0.00032 -0.00010 -0.00058
Te24 -0.00015 0.00031 -0.00030
Te25 -0.00011 0.00093 0.00035
Te26 -0.00101 0.00117 0.00036
Te27 0.00029 0.00040 -0.00137
Pb1 0.00084 -0.00172 0.00171
Pb2 0.00066 0.00246 0.00099
Pb3 0.00060 -0.00022 0.00399

Te20 moved by 0.01500 0.00000 0.00000; energy -289569.462376
Sr1 0.00024 -0.00015 -0.00069
Sr2 -0.00044 0.00039 -0.00038
Sr3 -0.00092 -0.00057 0.00024
Sn1 -0.00105 -0.00114 0.00282
Sn2 -0.00019 -0.00142 0.00011
Sn3 -0.00036 0.00065 0.00155
Sn4 -0.00063 -0.00006 -0.00082
Sn5 -0.00008 0.00074 -0.00005
Sn6 0.00264 0.00073 -0.00754
Sn7 0.00013 0.00030 0.00052
Sn8 0.00029 -0.00012 0.00044
Sn9 0.01557 0.01510 0.00249
Te1 0.00004 0.00037 -0.00066
Te2 0.00904 -0.00128 -0.00288
Te3 0.00045 0.00038 -0.00006
Te4 0.00031 0.00027 -0.00014
Te5 0.00022 -0.00073 0.00063
Te6 -0.00087 0.00028 -0.00015
Te7 0.00232 -0.00059 -0.00012
Te8 0.00056 -0.00012 -0.00054
Te9 0.00195 0.00017 -0.00207
Te10 -0.00015 -0.00078 -0.00056
Te11 0.00359 0.00123 -0.00069
Te12 -0.00036 -0.00035 0.00003
Te13 0.00029 0.00032 0.00128
Te14 -0.00171 0.00023 -0.00021
Te15 -0.00036 -0.00021 -0.00022
Te16 0.00192 0.00012 -0.00004
Te17 0.00043 -0.00053 0.00060
Te18 0.00147 0.00016 0.00086
Te19 0.00025 0.00018 -0.00020
Te20 -0.05671 -0.00037 0.00097
Te21 0.00120 0.00005 -0.00096
Te22 0.00108 -0.00072 -0.00010
Te23 0.00015 -0.00006 -0.00075
Te24 -0.00022 0.00010 -0.00010
Te25 0.00260 0.00069 0.00009
Te26 -0.00060 0.00073 0.00052
Te27 0.00118 -0.00012 -0.00094
Pb1 -0.00088 -0.00121 0.00057
Pb2 0.00055 -0.00011 0.00030
Pb3 0.01710 -0.01252 0.00690

Te20 moved by -0.01500 0.00000 0.00000; energy -289569.462347
Sr1 0.00018 -0.00028 -0.00055
Sr2 -0.00040 0.00016 -0.00002
Sr3 -0.00102 -0.00018 0.00035
Sn1 0.00024 -0.00105 0.00142
Sn2 0.00021 -0.00152 0.00039
Sn3 -0.00004 0.00086 0.00093
Sn4 0.00041 0.00031 -0.00182
Sn5 -0.00014 0.00081 -0.00058
Sn6 -0.00252 0.00025 0.00367
Sn7 0.00025 0.00023 0.00028
Sn8 0.00011 -0.00052 0.00040
Sn9 -0.01553 -0.01183 -0.00449
Te1 -0.00016 0.00029 -0.00012
Te2 -0.00910 -0.00006 -0.00278
Te3 0.00049 0.00038 -0.00019
Te4 0.00033 0.00009 0.00019
Te5 0.00003 -0.00063 0.00103
Te6 -0.00083 0.00006 0.00018
Te7 -0.00182 -0.00092 0.00061
Te8 0.00042 -0.00008 -0.00051
Te9 -0.00051 0.00033 0.00212
Te10 -0.00005 -0.00094 -0.00042
Te11 -0.00701 -0.00008 -0.00023
Te12 -0.00032 -0.00025 -0.00033
Te13 0.00005 0.00046 0.00155
Te14 -0.00145 0.00031 -0.00043
Te15 -0.00034 -0.00008 -0.00013
Te16 -0.00160 0.00037 -0.00044
Te17 0.00019 -0.00066 0.00024
Te18 0.00115 -0.00030 0.00057
Te19 0.00010 0.00041 -0.00017
Te20 0.05541 0.00290 0.00167
Te21 0.00103 0.00000 -0.00080
Te22 -0.00076 -0.00065 -0.00093
Te23 -0.00205 -0.00086 0.00096
Te24 -0.00013 0.00020 -0.00004
Te25 -0.00295 0.00084 0.00081
Te26 -0.00066 0.00073 0.00054
Te27 0.00014 0.00082 -0.00146
Pb1 0.00241 -0.00020 0.00178
Pb2 0.00052 0.00009 0.00004
Pb3 -0.01429 0.01018 -0.00325

Te20 moved by 0.00001 0.01500 0.00000; energy -289569.462297
Sr1 0.00026 0.00018 -0.00045
Sr2 -0.00041 0.00043 -0.00027
Sr3 -0.00090 -0.00076 0.00071
Sn1 -0.00043 -0.00295 0.00596
Sn2 0.00003 -0.00152 -0.00009
Sn3 -0.00024 0.00085 0.00336
Sn4 -0.00020 -0.00158 -0.00419
Sn5 -0.00010 0.00054 -0.00007
Sn6 -0.00004 0.00560 -0.00244
Sn7 0.00015 0.00017 0.00002
Sn8 0.00024 -0.00024 -0.00169
Sn9 0.01276 0.01957 0.00137
Te1 -0.00004 0.00049 -0.00111
Te2 0.00057 0.01379 -0.00428
Te3 0.00044 0.00044 -0.00052
Te4 0.00036 0.00044 -0.00085
Te5 0.00057 0.00061 0.00219
Te6 -0.00088 0.00006 -0.00081
Te7 0.00029 0.00221 0.00004
Te8 0.00050 -0.00001 -0.00028
Te9 0.00000 0.00081 0.00002
Te10 -0.00005 -0.00092 -0.00078
Te11 -0.00255 0.01329 0.00184
Te12 -0.00031 -0.00036 0.00034
Te13 0.00019 0.00065 0.00220
Te14 -0.00124 0.00040 -0.00025
Te15 -0.00040 -0.00002 0.00073
Te16 0.00055 0.00220 0.00582
Te17 0.00039 -0.00041 0.00048
Te18 0.00109 0.00015 0.00117
Te19 0.00015 0.00043 0.00081
Te20 -0.00263 -0.06219 0.00574
Te21 0.00114 0.00009 -0.00140
Te22 0.00016 0.00004 0.00023
Te23 0.00032 0.00096 -0.00346
Te24 -0.00022 0.00004 0.00045
Te25 -0.00019 0.00330 -0.00489
Te26 -0.00056 0.00066 0.00001
Te27 0.00013 0.00053 -0.00225
Pb1 0.00103 -0.01037 0.00075
Pb2 0.00050 -0.00013 0.00056
Pb3 -0.01043 0.01254 -0.00469

Te20 moved by -0.00001 -0.01500 0.00000; energy -289569.462317
Sr1 0.00015 -0.00061 -0.00080
Sr2 -0.00043 0.00011 -0.00013
Sr3 -0.00105 0.00001 -0.00012
Sn1 -0.00039 0.00076 -0.00175
Sn2 0.00000 -0.00142 0.00060
Sn3 -0.00017 0.00065 -0.00089
Sn4 -0.00002 0.00184 0.00156
Sn5 -0.00012 0.00101 -0.00056
Sn6 0.00025 -0.00462 -0.00143
Sn7 0.00023 0.00036 0.00078
Sn8 0.00016 -0.00040 0.00253
Sn9 -0.01264 -0.01615 -0.00337
Te1 -0.00008 0.00017 0.00035
Te2 -0.00046 -0.01514 -0.00133
Te3 0.00050 0.00032 0.00027
Te4 0.00029 -0.00008 0.00089
Te5 -0.00032 -0.00196 -0.00052
Te6 -0.00081 0.00028 0.00083
Te7 0.00023 -0.00373 0.00045
Te8 0.00047 -0.00018 -0.00077
Te9 0.00141 -0.00032 -0.00002
Te10 -0.00014 -0.00079 -0.00019
Te11 -0.00076 -0.01223 -0.00272
Te12 -0.00037 -0.00024 -0.00064
Te13 0.00016 0.00012 0.00062
Te14 -0.00192 0.00013 -0.00038
Te15 -0.00030 -0.00027 -0.00109
Te16 -0.00022 -0.00168 -0.00629
Te17 0.00023 -0.00078 0.00036
Te18 0.00153 -0.00028 0.00028
Te19 0.00021 0.00015 -0.00119
Te20 0.00073 0.06461 -0.00315
Te21 0.00109 -0.00004 -0.00035
Te22 0.00017 -0.00141 -0.00127
Te23 -0.00221 -0.00187 0.00367
Te24 -0.00013 0.00026 -0.00059
Te25 -0.00016 -0.00180 0.00579
Te26 -0.00070 0.00080 0.00105
Te27 0.00120 0.00015 -0.00015
Pb1 0.00045 0.00900 0.00158
Pb2 0.00057 0.00011 -0.00022
Pb3 0.01337 -0.01484 0.00836

Te20 moved by 0.00023 0.00293 0.01471; energy -289569.462314
Sr1 0.00025 -0.00052 -0.00115
Sr2 -0.00036 0.00022 -0.00086
Sr3 -0.00101 0.00004 -0.00025
Sn1 -0.00038 -0.00087 0.00442
Sn2 0.00004 -0.00149 -0.00328
Sn3 -0.00013 0.00174 0.00165
Sn4 -0.00003 -0.00047 0.00018
Sn5 -0.00009 0.00067 0.00017
Sn6 -0.00244 0.00260 0.04541
Sn7 0.00024 0.00013 0.00064
Sn8 0.00025 -0.00096 -0.00009
Sn9 0.00264 0.00276 0.00022
Te1 -0.00004 0.00057 0.00016
Te2 0.00029 0.00376 -0.00308
Te3 0.00051 0.00053 0.00020
Te4 0.00033 0.00033 -0.00058
Te5 0.00141 0.00131 0.00325
Te6 -0.00070 0.00029 -0.00177
Te7 0.00020 -0.00052 -0.00052
Te8 0.00047 -0.00019 -0.00036
Te9 -0.00057 -0.00053 0.00674
Te10 -0.00012 -0.00069 -0.00046
Te11 -0.00140 -0.00006 -0.00151
Te12 -0.00031 -0.00036 0.00112
Te13 0.00017 0.00033 0.00117
Te14 -0.00142 -0.00005 -0.00010
Te15 -0.00009 0.00018 -0.00124
Te16 0.00009 0.00086 0.00310
Te17 0.00010 -0.00083 0.00167
Te18 0.00132 0.00033 0.00210
Te19 0.00008 0.00002 0.00106
Te20 -0.00184 -0.00672 -0.07292
Te21 0.00096 -0.00013 -0.00014
Te22 0.00001 -0.00068 0.00883
Te23 -0.00049 -0.00135 0.00284
Te24 -0.00018 -0.00014 -0.00063
Te25 -0.00023 -0.00070 0.00162
Te26 -0.00071 0.00090 0.00064
Te27 0.00064 0.00023 -0.00056
Pb1 0.00101 -0.00192 -0.00023
Pb2 0.00052 -0.00001 0.00054
Pb3 0.00103 0.00138 0.00201

Te20 moved by -0.00023 -0.00293 -0.01471; energy -289569.462104
Sr1 0.00016 0.00009 -0.00008
Sr2 -0.00048 0.00032 0.00046
Sr3 -0.00093 -0.00078 0.00084
Sn1 -0.00044 -0.00132 -0.00026
Sn2 -0.00002 -0.00145 0.00383
Sn3 -0.00028 -0.00022 0.00079
Sn4 -0.00019 0.00072 -0.00289
Sn5 -0.00013 0.00088 -0.00084
Sn6 0.00281 -0.00158 -0.05258
Sn7 0.00014 0.00039 0.00014
Sn8 0.00016 0.00029 0.00089
Sn9 -0.00321 -0.00054 -0.00252
Te1 -0.00008 0.00008 -0.00090
Te2 -0.00017 -0.00530 -0.00253
Te3 0.00044 0.00024 -0.00046
Te4 0.00032 0.00002 0.00066
Te5 -0.00111 -0.00260 -0.00150
Te6 -0.00099 0.00004 0.00180
Te7 0.00032 -0.00099 0.00105
Te8 0.00050 -0.00001 -0.00069
Te9 0.00192 0.00103 -0.00656
Te10 -0.00008 -0.00103 -0.00050
Te11 -0.00191 0.00130 0.00068
Te12 -0.00038 -0.00024 -0.00142
Te13 0.00018 0.00046 0.00169
Te14 -0.00172 0.00060 -0.00056
Te15 -0.00063 -0.00046 0.00088
Te16 0.00024 -0.00032 -0.00360
Te17 0.00052 -0.00035 -0.00086
Te18 0.00129 -0.00049 -0.00065
Te19 0.00028 0.00059 -0.00140
Te20 0.00112 0.00936 0.07937
Te21 0.00127 0.00017 -0.00162
Te22 0.00031 -0.00070 -0.00998
Te23 -0.00137 0.00039 -0.00264
Te24 -0.00017 0.00045 0.00048
Te25 -0.00012 0.00217 -0.00070
Te26 -0.00055 0.00055 0.00043
Te27 0.00068 0.00045 -0.00185
Pb1 0.00047 0.00054 0.00265
Pb2 0.00055 0.00001 -0.00022
Pb3 0.00124 -0.00275 0.00122

Te21 moved by 0.01500 0.00000 0.00000; energy -289569.462364
Sr1 0.00023 -0.00020 -0.00059
Sr2 0.02510 -0.00145 -0.00091
Sr3 0.02481 -0.00252 0.00106
Sn1 -0.00048 -0.00108 0.00212
Sn2 0.00008 -0.00155 0.00068
Sn3 -0.00081 0.00072 0.00068
Sn4 -0.00019 0.00010 -0.00139
Sn5 -0.00016 0.00089 -0.00030
Sn6 0.00010 0.00047 -0.00189
Sn7 0.00016 0.00029 0.00033
Sn8 0.00015 -0.00042 0.00040
Sn9 -0.00036 0.00105 -0.00102
Te1 -0.00003 0.00042 0.00092
Te2 0.00008 -0.00064 -0.00289
Te3 0.00097 0.00032 0.00000
Te4 0.00064 0.00010 -0.00021
Te5 0.00023 -0.00071 0.00055
Te6 -0.00090 0.00005 0.00053
Te7 0.00029 -0.00080 0.00019
Te8 0.00054 -0.00007 -0.00057
Te9 0.00063 0.00024 -0.00004
Te10 -0.00009 -0.00096 -0.00045
Te11 -0.00172 0.00049 -0.00028
Te12 0.00008 -0.00007 -0.00009
Te13 0.00019 0.00041 0.00150
Te14 -0.00086 0.00008 0.00020
Te15 0.00365 -0.00020 -0.00311
Te16 0.00017 0.00034 -0.00022
Te17 0.00260 0.00021 -0.00175
Te18 0.00092 -0.00044 0.00038
Te19 0.00012 0.00029 -0.00011
Te20 -0.00022 0.00138 0.00143
Te21 -0.05997 0.00417 0.00429
Te22 0.00054 -0.00064 -0.00089
Te23 -0.00096 -0.00051 0.00011
Te24 -0.00026 0.00024 0.00046
Te25 -0.00012 0.00074 0.00074
Te26 0.00177 0.00005 -0.00148
Te27 0.00056 0.00061 -0.00156
Pb1 0.00079 -0.00070 0.00107
Pb2 0.00052 0.00002 0.00049
Pb3 0.00120 -0.00074 0.00170

Te21 moved by -0.01500 0.00000 0.00000; energy -289569.462285
Sr1 0.00019 -0.00023 -0.00065
Sr2 -0.02597 0.00094 0.00011
Sr3 -0.02679 0.00285 -0.00083
Sn1 -0.00034 -0.00111 0.00210
Sn2 -0.00006 -0.00142 -0.00015
Sn3 0.00040 0.00076 0.00181
Sn4 -0.00003 0.00016 -0.00125
Sn5 -0.00006 0.00066 -0.00033
Sn6 0.00010 0.00050 -0.00203
Sn7 0.00022 0.00024 0.00047
Sn8 0.00026 -0.00019 0.00043
Sn9 -0.00025 0.00117 -0.00110
Te1 -0.00009 0.00024 -0.00176
Te2 0.00005 -0.00081 -0.00276
Te3 -0.00003 0.00043 -0.00024
Te4 0.00001 0.00025 0.00027
Te5 0.00002 -0.00064 0.00108
Te6 -0.00081 0.00030 -0.00048
Te7 0.00024 -0.00072 0.00031
Te8 0.00046 -0.00013 -0.00048
Te9 0.00079 0.00025 0.00004
Te10 -0.00010 -0.00076 -0.00051
Te11 -0.00159 0.00069 -0.00061
Te12 -0.00077 -0.00051 -0.00020
Te13 0.00016 0.00036 0.00134
Te14 -0.00228 0.00045 -0.00078
Te15 -0.00433 -0.00010 0.00260
Te16 0.00017 0.00021 -0.00018
Te17 -0.00196 -0.00145 0.00263
Te18 0.00167 0.00026 0.00103
Te19 0.00023 0.00030 -0.00028
Te20 -0.00039 0.00133 0.00176
Te21 0.06220 -0.00415 -0.00513
Te22 -0.00022 -0.00073 -0.00027
Te23 -0.00092 -0.00040 0.00002
Te24 -0.00011 0.00005 -0.00059
Te25 -0.00022 0.00071 0.00020
Te26 -0.00301 0.00147 0.00260
Te27 0.00077 0.00013 -0.00087
Pb1 0.00071 -0.00069 0.00129
Pb2 0.00055 -0.00002 -0.00017
Pb3 0.00111 -0.00066 0.00161

Te21 moved by 0.00001 0.01500 0.00000; energy -289569.462243
Sr1 0.00026 -0.00196 -0.00063
Sr2 -0.00226 0.02732 0.00812
Sr3 -0.00339 0.02790 -0.00777
Sn1 -0.00039 -0.00107 0.00168
Sn2 -0.00007 -0.00116 0.00264
Sn3 -0.00022 0.00068 0.00109
Sn4 -0.00011 -0.00004 -0.00137
Sn5 -0.00010 0.00043 -0.00073
Sn6 0.00009 0.00060 -0.00141
Sn7 0.00020 -0.00023 0.00035
Sn8 0.00019 -0.00055 0.00071
Sn9 -0.00025 0.00115 -0.00128
Te1 -0.00008 0.00036 -0.00039
Te2 0.00009 -0.00082 -0.00281
Te3 0.00018 0.00555 0.00063
Te4 0.00028 0.00036 0.00135
Te5 -0.00013 -0.00060 0.00135
Te6 -0.00057 -0.00077 0.00213
Te7 0.00026 -0.00080 0.00067
Te8 0.00052 0.00003 -0.00049
Te9 0.00084 0.00037 0.00000
Te10 -0.00018 -0.00063 0.00037
Te11 -0.00165 0.00063 -0.00028
Te12 -0.00010 0.00497 -0.00093
Te13 0.00018 0.00053 0.00157
Te14 -0.00152 -0.00067 -0.00052
Te15 -0.00029 0.00627 0.00004
Te16 0.00018 0.00014 -0.00067
Te17 0.00086 0.00152 -0.00616
Te18 0.00148 0.00020 0.00163
Te19 0.00020 0.00021 -0.00094
Te20 -0.00028 0.00142 0.00143
Te21 0.00523 -0.07274 -0.00133
Te22 0.00022 -0.00055 -0.00185
Te23 -0.00093 -0.00029 -0.00047
Te24 -0.00050 -0.00117 -0.00223
Te25 -0.00017 0.00092 0.00048
Te26 -0.00107 0.00312 0.00715
Te27 0.00062 0.00080 -0.00220
Pb1 0.00077 -0.00065 0.00104
Pb2 0.00061 0.00003 -0.00191
Pb3 0.00103 -0.00080 0.00199

Te21 moved by -0.00001 -0.01500 0.00000; energy -289569.462230
Sr1 0.00016 0.00153 -0.00059
Sr2 0.00146 -0.02751 -0.00893
Sr3 0.00136 -0.02787 0.00799
Sn1 -0.00043 -0.00113 0.00254
Sn2 0.00009 -0.00180 -0.00211
Sn3 -0.00019 0.00080 0.00140
Sn4 -0.00011 0.00030 -0.00128
Sn5 -0.00012 0.00112 0.00010
Sn6 0.00012 0.00037 -0.00252
Sn7 0.00018 0.00076 0.00045
Sn8 0.00021 -0.00007 0.00012
Sn9 -0.00035 0.00107 -0.00086
Te1 -0.00004 0.00031 -0.00045
Te2 0.00005 -0.00064 -0.00283
Te3 0.00075 -0.00470 -0.00088
Te4 0.00037 0.00000 -0.00129
Te5 0.00037 -0.00077 0.00031
Te6 -0.00113 0.00112 -0.00210
Te7 0.00027 -0.00071 -0.00018
Te8 0.00046 -0.00023 -0.00055
Te9 0.00057 0.00013 0.00000
Te10 -0.00001 -0.00109 -0.00134
Te11 -0.00165 0.00055 -0.00060
Te12 -0.00059 -0.00567 0.00062
Te13 0.00017 0.00024 0.00126
Te14 -0.00159 0.00120 -0.00021
Te15 -0.00039 -0.00657 -0.00060
Te16 0.00016 0.00041 0.00027
Te17 -0.00024 -0.00271 0.00702
Te18 0.00116 -0.00028 -0.00016
Te19 0.00016 0.00038 0.00055
Te20 -0.00033 0.00129 0.00176
Te21 -0.00299 0.07276 0.00057
Te22 0.00011 -0.00081 0.00069
Te23 -0.00095 -0.00061 0.00064
Te24 0.00013 0.00146 0.00207
Te25 -0.00017 0.00054 0.00046
Te26 -0.00019 -0.00165 -0.00605
Te27 0.00070 -0.00017 -0.00017
Pb1 0.00069 -0.00074 0.00134
Pb2 0.00046 -0.00003 0.00224
Pb3 0.00128 -0.00060 0.00131

Te21 moved by 0.00023 0.00293 0.01471; energy -289569.461929
Sr1 0.00021 -0.00054 -0.00080
Sr2 -0.00137 0.01003 0.00517
Sr3 -0.00026 0.00111 0.00210
Sn1 -0.00034 -0.00150 0.00101
Sn2 0.00003 0.00119 0.00066
Sn3 0.00035 0.00081 -0.00249
Sn4 -0.00013 0.00001 -0.00191
Sn5 -0.00009 -0.00001 -0.00075
Sn6 0.00017 0.00096 -0.00279
Sn7 0.00016 0.00016 0.00028
Sn8 0.00022 0.00040 0.00020
Sn9 0.00024 0.00094 -0.00215
Te1 0.00039 -0.00076 0.01008
Te2 0.00007 0.00000 -0.00160
Te3 0.00048 0.00053 -0.00112
Te4 0.00008 0.00103 0.00158
Te5 0.00014 -0.00084 0.00187
Te6 0.00025 0.00036 0.00138
Te7 0.00026 -0.00076 0.00099
Te8 -0.00008 -0.00007 -0.00099
Te9 0.00037 0.00061 0.00000
Te10 -0.00008 -0.00028 -0.00068
Te11 -0.00162 0.00036 0.00002
Te12 -0.00029 0.00145 -0.00162
Te13 0.00010 0.00037 0.00149
Te14 -0.00229 0.00029 0.00673
Te15 -0.00352 0.00216 0.06137
Te16 0.00015 0.00054 0.00028
Te17 -0.00147 -0.00423 0.00204
Te18 0.00153 0.00110 0.00406
Te19 0.00019 -0.00025 -0.00078
Te20 -0.00038 0.00086 0.00240
Te21 0.00588 -0.01486 -0.09783
Te22 -0.00019 -0.00160 0.00064
Te23 -0.00063 -0.00049 0.00083
Te24 0.00064 -0.00054 0.00029
Te25 -0.00044 0.00062 0.00290
Te26 -0.00221 0.00517 0.00509
Te27 0.00062 -0.00136 0.00203
Pb1 0.00127 -0.00115 -0.00049
Pb2 0.00058 -0.00189 -0.00049
Pb3 0.00103 0.00009 0.00103

Te21 moved by -0.00023 -0.00293 -0.01471; energy -289569.462201
Sr1 0.00021 0.00012 -0.00045
Sr2 0.00053 -0.00965 -0.00550
Sr3 -0.00167 -0.00203 -0.00141
Sn1 -0.00048 -0.00070 0.00319
Sn2 -0.00001 -0.00412 -0.00015
Sn3 -0.00075 0.00066 0.00480
Sn4 -0.00009 0.00025 -0.00073
Sn5 -0.00013 0.00157 0.00011
Sn6 0.00003 0.00002 -0.00115
Sn7 0.00021 0.00037 0.00051
Sn8 0.00018 -0.00103 0.00063
Sn9 -0.00083 0.00129 0.00000
Te1 -0.00049 0.00141 -0.01042
Te2 0.00005 -0.00145 -0.00405
Te3 0.00046 0.00021 0.00085
Te4 0.00056 -0.00069 -0.00150
Te5 0.00011 -0.00052 -0.00023
Te6 -0.00196 -0.00002 -0.00133
Te7 0.00027 -0.00076 -0.00049
Te8 0.00107 -0.00013 -0.00007
Te9 0.00104 -0.00011 0.00001
Te10 -0.00011 -0.00145 -0.00030
Te11 -0.00168 0.00082 -0.00090
Te12 -0.00039 -0.00203 0.00131
Te13 0.00025 0.00040 0.00134
Te14 -0.00085 0.00027 -0.00751
Te15 0.00231 -0.00253 -0.05749
Te16 0.00019 0.00003 -0.00068
Te17 0.00210 0.00303 -0.00111
Te18 0.00106 -0.00132 -0.00270
Te19 0.00017 0.00084 0.00039
Te20 -0.00023 0.00186 0.00078
Te21 -0.00319 0.01528 0.09142
Te22 0.00051 0.00025 -0.00178
Te23 -0.00125 -0.00043 -0.00067
Te24 -0.00102 0.00084 -0.00042
Te25 0.00010 0.00084 -0.00189
Te26 0.00098 -0.00366 -0.00383
Te27 0.00071 0.00211 -0.00450
Pb1 0.00020 -0.00023 0.00287
Pb2 0.00049 0.00187 0.00079
Pb3 0.00130 -0.00150 0.00228

Te22 moved by 0.01500 0.00000 0.00000; energy -289569.462462
Sr1 0.00020 -0.00021 -0.00064
Sr2 -0.00059 0.00037 -0.00027
Sr3 -0.00100 -0.00047 0.00030
Sn1 -0.00151 -0.00108 0.00214
Sn2 0.00217 -0.00144 -0.00031
Sn3 0.00749 0.00419 0.00127
Sn4 -0.00112 0.00014 -0.00132
Sn5 -0.00677 0.00073 -0.00032
Sn6 -0.00002 0.00053 -0.00154
Sn7 -0.00072 0.00022 0.00039
Sn8 0.00495 -0.00225 0.00045
Sn9 -0.00064 0.00103 -0.00129
Te1 0.00275 0.00036 -0.00063
Te2 0.00006 -0.00076 -0.00281
Te3 0.00046 0.00042 -0.00009
Te4 0.01359 -0.00003 0.00006
Te5 0.00006 -0.00060 0.00099
Te6 -0.00110 0.00015 -0.00002
Te7 0.00262 -0.00077 0.00033
Te8 0.00033 -0.00008 -0.00050
Te9 0.00079 0.00026 -0.00008
Te10 0.00270 -0.00085 -0.00053
Te11 -0.00165 0.00057 -0.00048
Te12 -0.00012 -0.00034 -0.00011
Te13 0.01321 0.00049 0.00143
Te14 -0.00158 0.00025 -0.00034
Te15 -0.00071 -0.00023 0.00018
Te16 0.00166 0.00017 0.00004
Te17 0.00071 -0.00036 0.00094
Te18 0.00132 -0.00007 0.00073
Te19 0.00238 0.00029 -0.00023
Te20 0.00062 0.00135 0.00143
Te21 0.00149 0.00008 -0.00126
Te22 -0.04359 -0.00228 -0.00074
Te23 -0.00099 -0.00049 0.00016
Te24 -0.00021 0.00016 -0.00012
Te25 0.00154 0.00086 0.00075
Te26 -0.00072 0.00071 0.00050
Te27 0.00066 0.00033 -0.00122
Pb1 0.00068 -0.00069 0.00113
Pb2 -0.00043 -0.00007 0.00018
Pb3 0.00098 -0.00059 0.00147

Te22 moved by -0.01500 0.00000 0.00000; energy -289569.462447
Sr1 0.00022 -0.00022 -0.00060
Sr2 -0.00025 0.00018 -0.00014
Sr3 -0.00095 -0.00028 0.00030
Sn1 0.00070 -0.00112 0.00207
Sn2 -0.00214 -0.00150 0.00076
Sn3 -0.00775 -0.00176 0.00124
Sn4 0.00090 0.00013 -0.00134
Sn5 0.00657 0.00082 -0.00032
Sn6 0.00022 0.00046 -0.00233
Sn7 0.00110 0.00030 0.00041
Sn8 -0.00444 0.00084 0.00043
Sn9 0.00004 0.00118 -0.00087
Te1 -0.00288 0.00038 -0.00019
Te2 0.00007 -0.00069 -0.00284
Te3 0.00048 0.00035 -0.00016
Te4 -0.01299 0.00049 -0.00001
Te5 0.00018 -0.00076 0.00067
Te6 -0.00059 0.00018 0.00006
Te7 -0.00210 -0.00075 0.00017
Te8 0.00064 -0.00012 -0.00055
Te9 0.00061 0.00023 0.00009
Te10 -0.00290 -0.00086 -0.00044
Te11 -0.00165 0.00061 -0.00041
Te12 -0.00057 -0.00026 -0.00019
Te13 -0.01290 0.00019 0.00140
Te14 -0.00156 0.00028 -0.00030
Te15 0.00001 -0.00003 -0.00051
Te16 -0.00133 0.00031 -0.00042
Te17 -0.00010 -0.00083 -0.00001
Te18 0.00130 -0.00006 0.00070
Te19 -0.00203 0.00023 -0.00018
Te20 -0.00122 0.00136 0.00175
Te21 0.00073 -0.00003 -0.00051
Te22 0.04375 0.00074 -0.00049
Te23 -0.00089 -0.00042 0.00001
Te24 -0.00015 0.00014 -0.00002
Te25 -0.00189 0.00066 0.00023
Te26 -0.00055 0.00074 0.00056
Te27 0.00066 0.00036 -0.00119
Pb1 0.00080 -0.00070 0.00123
Pb2 0.00150 0.00005 0.00016
Pb3 0.00134 -0.00080 0.00182

Te22 moved by 0.00001 0.01500 0.00000; energy -289569.462398
Sr1 0.00022 -0.00044 -0.00072
Sr2 -0.00041 0.00057 -0.00033
Sr3 -0.00096 -0.00063 0.00042
Sn1 -0.00035 -0.00297 0.00030
Sn2 0.00002 0.00204 -0.00033
Sn3 0.00217 0.01183 0.00136
Sn4 -0.00012 -0.00166 0.00048
Sn5 -0.00011 -0.01287 -0.00030
Sn6 0.00012 0.00165 -0.00183
Sn7 0.00016 -0.00099 -0.00183
Sn8 -0.00094 0.00557 0.00020
Sn9 -0.00003 0.00060 -0.00187
Te1 0.00008 0.00289 -0.00308
Te2 -0.00003 -0.00059 -0.00288
Te3 0.00050 0.00053 -0.00016
Te4 0.00048 0.01733 -0.00014
Te5 0.00007 -0.00064 0.00139
Te6 -0.00087 -0.00023 -0.00104
Te7 0.00025 0.00224 0.00040
Te8 0.00052 -0.00028 -0.00020
Te9 0.00066 0.00036 0.00003
Te10 -0.00005 0.00286 -0.00032
Te11 -0.00165 0.00081 -0.00048
Te12 -0.00035 -0.00010 0.00086
Te13 -0.00004 0.01704 0.00205
Te14 -0.00156 0.00031 -0.00042
Te15 -0.00041 -0.00024 0.00138
Te16 0.00022 0.00161 -0.00284
Te17 0.00044 -0.00008 0.00104
Te18 0.00131 -0.00013 0.00066
Te19 0.00029 0.00217 0.00161
Te20 -0.00033 0.00208 0.00146
Te21 0.00116 0.00015 -0.00184
Te22 -0.00149 -0.05010 0.00014
Te23 -0.00090 -0.00042 -0.00016
Te24 -0.00032 0.00002 -0.00005
Te25 -0.00022 0.00265 0.00264
Te26 -0.00051 0.00050 -0.00012
Te27 0.00069 0.00027 -0.00123
Pb1 0.00075 -0.00081 0.00122
Pb2 0.00045 -0.00196 0.00219
Pb3 0.00107 -0.00093 0.00236

Te22 moved by -0.00001 -0.01500 0.00000; energy -289569.462424
Sr1 0.00020 0.00001 -0.00053
Sr2 -0.00043 -0.00003 -0.00008
Sr3 -0.00098 -0.00012 0.00018
Sn1 -0.00047 0.00076 0.00394
Sn2 0.00001 -0.00499 0.00073
Sn3 -0.00244 -0.00923 0.00116
Sn4 -0.00010 0.00195 -0.00310
Sn5 -0.00011 0.01446 -0.00033
Sn6 0.00008 -0.00067 -0.00201
Sn7 0.00022 0.00152 0.00258
Sn8 0.00142 -0.00709 0.00071
Sn9 -0.00058 0.00160 -0.00026
Te1 -0.00020 -0.00216 0.00232
Te2 0.00016 -0.00086 -0.00278
Te3 0.00044 0.00024 -0.00008
Te4 0.00016 -0.01689 0.00019
Te5 0.00017 -0.00071 0.00027
Te6 -0.00082 0.00055 0.00104
Te7 0.00027 -0.00377 0.00008
Te8 0.00045 0.00009 -0.00084
Te9 0.00075 0.00014 -0.00003
Te10 -0.00014 -0.00460 -0.00063
Te11 -0.00165 0.00037 -0.00041
Te12 -0.00033 -0.00050 -0.00115
Te13 0.00039 -0.01640 0.00079
Te14 -0.00159 0.00023 -0.00023
Te15 -0.00029 -0.00004 -0.00175
Te16 0.00012 -0.00113 0.00243
Te17 0.00017 -0.00111 -0.00010
Te18 0.00130 -0.00001 0.00077
Te19 0.00006 -0.00164 -0.00199
Te20 -0.00027 0.00063 0.00172
Te21 0.00107 -0.00011 0.00010
Te22 0.00160 0.04855 -0.00140
Te23 -0.00097 -0.00049 0.00034
Te24 -0.00003 0.00029 -0.00011
Te25 -0.00012 -0.00111 -0.00171
Te26 -0.00075 0.00096 0.00119
Te27 0.00063 0.00042 -0.00118
Pb1 0.00073 -0.00058 0.00115
Pb2 0.00063 0.00195 -0.00189
Pb3 0.00125 -0.00045 0.00095

Te22 moved by 0.00023 0.00293 0.01471; energy -289569.462298
Sr1 0.00020 -0.00083 -0.00083
Sr2 -0.00041 0.00017 -0.00197
Sr3 -0.00100 0.00035 0.00010
Sn1 -0.00056 -0.00169 0.00183
Sn2 0.00040 -0.00046 0.01551
Sn3 0.00044 0.00176 0.00576
Sn4 -0.00025 0.00052 -0.00110
Sn5 -0.00021 -0.00169 -0.00151
Sn6 0.00051 0.00055 0.00335
Sn7 0.00020 -0.00096 -0.00071
Sn8 -0.00009 0.00239 0.00422
Sn9 -0.00012 -0.00169 -0.00203
Te1 0.00016 -0.00081 0.00132
Te2 -0.00010 0.00011 -0.00321
Te3 0.00047 0.00033 -0.00013
Te4 0.00058 0.00410 0.00116
Te5 0.00005 -0.00068 0.00184
Te6 0.00038 -0.00295 -0.00115
Te7 0.00043 -0.00029 0.00085
Te8 -0.00020 0.00018 -0.00077
Te9 0.00057 0.00032 0.00078
Te10 -0.00005 -0.00086 0.00031
Te11 -0.00172 -0.00015 -0.00077
Te12 -0.00050 0.00078 0.00143
Te13 0.00033 0.00284 0.00311
Te14 -0.00168 0.00022 0.00000
Te15 0.00007 0.00288 -0.00006
Te16 0.00039 0.00041 0.00159
Te17 -0.00080 -0.00096 0.01010
Te18 0.00127 -0.00023 0.00115
Te19 0.00001 0.00257 0.00227
Te20 0.00010 0.00223 0.01088
Te21 0.00083 -0.00120 0.00037
Te22 -0.00090 -0.00957 -0.05704
Te23 -0.00083 -0.00046 0.00075
Te24 0.00006 0.00053 -0.00032
Te25 -0.00012 0.00027 0.00229
Te26 -0.00082 0.00021 0.00015
Te27 0.00055 0.00040 -0.00091
Pb1 0.00078 -0.00062 0.00088
Pb2 0.00052 0.00072 0.00022
Pb3 0.00106 0.00128 0.00034

Te22 moved by -0.00023 -0.00293 -0.01471; energy -289569.462402
Sr1 0.00022 0.00040 -0.00041
Sr2 -0.00043 0.00038 0.00157
Sr3 -0.00094 -0.00110 0.00049
Sn1 -0.00027 -0.00049 0.00241
Sn2 -0.00037 -0.00250 -0.01647
Sn3 -0.00084 -0.00017 -0.00333
Sn4 0.00003 -0.00028 -0.00153
Sn5 -0.00001 0.00324 0.00087
Sn6 -0.00031 0.00041 -0.00660
Sn7 0.00017 0.00148 0.00150
Sn8 0.00050 -0.00311 -0.00342
Sn9 -0.00045 0.00392 -0.00013
Te1 -0.00028 0.00145 -0.00222
Te2 0.00023 -0.00155 -0.00243
Te3 0.00048 0.00044 -0.00012
Te4 0.00006 -0.00383 -0.00110
Te5 0.00018 -0.00067 -0.00018
Te6 -0.00208 0.00328 0.00124
Te7 0.00009 -0.00121 -0.00032
Te8 0.00117 -0.00037 -0.00028
Te9 0.00085 0.00017 -0.00078
Te10 -0.00014 -0.00085 -0.00131
Te11 -0.00158 0.00132 -0.00011
Te12 -0.00019 -0.00138 -0.00175
Te13 0.00001 -0.00198 -0.00029
Te14 -0.00146 0.00031 -0.00065
Te15 -0.00078 -0.00317 -0.00023
Te16 -0.00005 0.00017 -0.00186
Te17 0.00143 -0.00022 -0.00938
Te18 0.00135 0.00009 0.00030
Te19 0.00035 -0.00197 -0.00282
Te20 -0.00072 0.00049 -0.00757
Te21 0.00141 0.00124 -0.00216
Te22 0.00122 0.00822 0.05665
Te23 -0.00104 -0.00046 -0.00058
Te24 -0.00041 -0.00023 0.00018
Te25 -0.00022 0.00118 -0.00115
Te26 -0.00045 0.00125 0.00091
Te27 0.00076 0.00029 -0.00149
Pb1 0.00070 -0.00078 0.00149
Pb2 0.00055 -0.00072 0.00011
Pb3 0.00126 -0.00268 0.00295

Te23 moved by 0.01500 0.00000 0.00000; energy -289569.462411
Sr1 -0.00006 -0.00001 0.00195
Sr2 -0.00045 0.00115 -0.00031
Sr3 -0.00094 -0.00129 -0.00021
Sn1 -0.00036 -0.00112 0.00209
Sn2 0.00004 -0.00141 0.00027
Sn3 -0.00017 0.00072 0.00099
Sn4 0.00015 0.00036 -0.00094
Sn5 -0.00006 0.00077 -0.00009
Sn6 0.00029 0.00029 -0.00209
Sn7 0.00021 0.00034 0.00059
Sn8 0.00027 -0.00026 0.00095
Sn9 -0.00017 0.00131 -0.00330
Te1 -0.00008 0.00037 -0.00020
Te2 -0.00008 -0.00113 -0.00268
Te3 0.00141 0.00047 -0.00114
Te4 0.00030 0.00019 0.00004
Te5 -0.00735 -0.00836 0.00125
Te6 -0.00087 -0.00006 0.00106
Te7 0.00037 -0.00077 0.00003
Te8 0.00046 -0.00006 -0.00072
Te9 0.01087 -0.00154 -0.00051
Te10 -0.00006 -0.00092 -0.00104
Te11 -0.00026 0.00030 -0.00018
Te12 -0.00033 -0.00050 -0.00069
Te13 0.00013 0.00034 0.00111
Te14 -0.01946 0.00470 -0.00051
Te15 -0.00043 -0.00022 -0.00060
Te16 0.00006 0.00024 -0.00129
Te17 0.00038 -0.00044 0.00038
Te18 0.02406 0.00183 0.00137
Te19 0.00013 0.00024 -0.00082
Te20 0.00079 0.00261 0.00180
Te21 0.00109 0.00004 -0.00057
Te22 0.00011 -0.00065 -0.00047
Te23 -0.04249 0.00223 0.00685
Te24 0.00044 0.00055 0.00069
Te25 -0.00012 0.00082 0.00106
Te26 -0.00055 0.00053 0.00053
Te27 0.02731 0.00155 -0.00086
Pb1 0.00065 -0.00001 0.00193
Pb2 0.00053 -0.00009 0.00017
Pb3 0.00425 -0.00307 -0.00585

Te23 moved by -0.01500 0.00000 0.00000; energy -289569.462521
Sr1 0.00048 -0.00036 -0.00315
Sr2 -0.00040 -0.00060 -0.00011
Sr3 -0.00103 0.00047 0.00079
Sn1 -0.00046 -0.00108 0.00212
Sn2 -0.00002 -0.00152 0.00028
Sn3 -0.00023 0.00076 0.00147
Sn4 -0.00037 -0.00009 -0.00172
Sn5 -0.00016 0.00077 -0.00053
Sn6 -0.00009 0.00069 -0.00186
Sn7 0.00017 0.00020 0.00021
Sn8 0.00014 -0.00035 -0.00012
Sn9 -0.00042 0.00094 0.00115
Te1 -0.00004 0.00030 -0.00058
Te2 0.00021 -0.00033 -0.00295
Te3 -0.00047 0.00030 0.00088
Te4 0.00034 0.00017 0.00002
Te5 0.00710 0.00741 0.00043
Te6 -0.00083 0.00040 -0.00100
Te7 0.00016 -0.00074 0.00047
Te8 0.00052 -0.00014 -0.00034
Te9 -0.00932 0.00224 0.00060
Te10 -0.00013 -0.00080 0.00005
Te11 -0.00305 0.00090 -0.00066
Te12 -0.00035 -0.00012 0.00037
Te13 0.00022 0.00043 0.00172
Te14 0.01628 -0.00449 -0.00013
Te15 -0.00027 -0.00008 0.00026
Te16 0.00028 0.00032 0.00089
Te17 0.00024 -0.00074 0.00043
Te18 -0.02101 -0.00201 0.00005
Te19 0.00023 0.00034 0.00042
Te20 -0.00141 0.00008 0.00144
Te21 0.00114 0.00002 -0.00120
Te22 0.00021 -0.00072 -0.00067
Te23 0.04117 -0.00241 -0.00665
Te24 -0.00080 -0.00024 -0.00078
Te25 -0.00022 0.00064 -0.00010
Te26 -0.00070 0.00092 0.00052
Te27 -0.02658 -0.00183 -0.00141
Pb1 0.00082 -0.00138 0.00047
Pb2 0.00054 0.00007 0.00017
Pb3 -0.00189 0.00166 0.00879

Te23 moved by 0.00001 0.01500 0.00000; energy -289569.462392
Sr1 0.00036 0.00493 0.00946
Sr2 -0.00036 -0.00022 0.00062
Sr3 -0.00135 0.00410 -0.00646
Sn1 -0.00039 -0.00121 0.00176
Sn2 0.00002 -0.00145 0.00033
Sn3 -0.00021 0.00066 0.00119
Sn4 0.00003 0.00030 -0.00194
Sn5 -0.00010 0.00074 -0.00039
Sn6 0.00008 0.00071 -0.00237
Sn7 0.00017 0.00027 0.00039
Sn8 0.00017 -0.00028 0.00034
Sn9 -0.00046 0.00134 -0.00187
Te1 -0.00011 0.00044 -0.00062
Te2 0.00008 -0.00066 -0.00255
Te3 0.00063 -0.00034 -0.00033
Te4 0.00032 0.00022 -0.00002
Te5 -0.01079 -0.00281 0.00064
Te6 -0.00082 -0.00005 0.00062
Te7 0.00029 -0.00062 0.00057
Te8 0.00047 -0.00009 -0.00052
Te9 0.00407 0.01990 -0.00237
Te10 -0.00003 -0.00089 -0.00076
Te11 -0.00134 0.00207 0.00175
Te12 -0.00032 -0.00023 -0.00062
Te13 0.00025 0.00045 0.00152
Te14 -0.00711 -0.00343 -0.00081
Te15 -0.00039 -0.00039 0.00031
Te16 0.00017 0.00018 0.00021
Te17 0.00032 -0.00047 0.00028
Te18 0.00364 0.01354 0.00150
Te19 0.00020 0.00024 -0.00053
Te20 0.00008 0.00275 0.00043
Te21 0.00106 0.00019 -0.00093
Te22 0.00013 -0.00065 -0.00058
Te23 0.00180 -0.06674 -0.00102
Te24 -0.00015 0.00086 0.00042
Te25 -0.00022 0.00090 0.00073
Te26 -0.00062 0.00064 0.00024
Te27 0.00758 0.02974 0.00001
Pb1 0.00108 -0.00015 0.00039
Pb2 0.00053 -0.00008 0.00030
Pb3 0.00125 -0.00440 0.00071

Te23 moved by -0.00001 -0.01500 0.00000; energy -289569.462171
Sr1 0.00008 -0.00514 -0.01047
Sr2 -0.00049 0.00076 -0.00110
Sr3 -0.00060 -0.00505 0.00723
Sn1 -0.00043 -0.00099 0.00248
Sn2 0.00000 -0.00148 0.00021
Sn3 -0.00019 0.00082 0.00128
Sn4 -0.00025 -0.00004 -0.00071
Sn5 -0.00012 0.00081 -0.00024
Sn6 0.00012 0.00027 -0.00156
Sn7 0.00021 0.00027 0.00039
Sn8 0.00024 -0.00033 0.00048
Sn9 -0.00014 0.00092 -0.00019
Te1 -0.00001 0.00022 -0.00014
Te2 0.00004 -0.00080 -0.00311
Te3 0.00031 0.00111 0.00000
Te4 0.00032 0.00014 0.00007
Te5 0.01075 0.00160 0.00103
Te6 -0.00088 0.00039 -0.00063
Te7 0.00024 -0.00089 -0.00008
Te8 0.00051 -0.00010 -0.00052
Te9 -0.00267 -0.01849 0.00230
Te10 -0.00016 -0.00082 -0.00021
Te11 -0.00198 -0.00084 -0.00265
Te12 -0.00036 -0.00038 0.00032
Te13 0.00010 0.00032 0.00132
Te14 0.00411 0.00375 0.00018
Te15 -0.00031 0.00010 -0.00069
Te16 0.00017 0.00038 -0.00059
Te17 0.00030 -0.00072 0.00055
Te18 -0.00096 -0.01367 -0.00007
Te19 0.00015 0.00034 0.00017
Te20 -0.00072 -0.00009 0.00277
Te21 0.00117 -0.00013 -0.00082
Te22 0.00020 -0.00072 -0.00057
Te23 -0.00277 0.06617 0.00088
Te24 -0.00021 -0.00057 -0.00055
Te25 -0.00012 0.00055 0.00020
Te26 -0.00064 0.00082 0.00083
Te27 -0.00705 -0.03029 -0.00247
Pb1 0.00040 -0.00126 0.00210
Pb2 0.00054 0.00005 0.00004
Pb3 0.00110 0.00300 0.00256

Te23 moved by 0.00023 0.00293 0.01471; energy -289569.462470
Sr1 -0.00018 0.00492 0.00829
Sr2 -0.00033 0.00026 0.00015
Sr3 -0.00040 -0.00298 0.00519
Sn1 -0.00040 -0.00103 0.00162
Sn2 0.00000 -0.00139 -0.00014
Sn3 -0.00023 0.00094 0.00087
Sn4 -0.00019 0.00007 -0.00303
Sn5 -0.00017 0.00066 -0.00128
Sn6 -0.00006 0.00058 -0.00348
Sn7 0.00012 -0.00020 -0.00027
Sn8 0.00001 -0.00035 -0.00061
Sn9 -0.00025 0.00255 -0.00064
Te1 -0.00004 0.00019 0.00010
Te2 0.00020 -0.00082 -0.00260
Te3 0.00017 0.00051 0.00698
Te4 0.00032 0.00010 0.00034
Te5 -0.00216 -0.00121 -0.00001
Te6 -0.00087 0.00042 -0.00103
Te7 0.00019 -0.00074 0.00111
Te8 0.00070 -0.00036 0.00017
Te9 0.00199 0.00151 0.00458
Te10 -0.00018 -0.00070 0.00174
Te11 -0.00281 0.00419 0.00364
Te12 -0.00023 0.00016 0.00040
Te13 0.00036 0.00067 0.00243
Te14 -0.00311 -0.00005 -0.00152
Te15 -0.00012 -0.00019 -0.00132
Te16 0.00033 0.00024 0.00194
Te17 0.00022 -0.00087 0.00086
Te18 0.00203 0.00262 -0.00043
Te19 0.00022 0.00039 0.00037
Te20 -0.00106 -0.00182 0.00482
Te21 0.00115 -0.00048 -0.00004
Te22 0.00023 -0.00092 0.00014
Te23 0.00533 -0.01444 -0.04952
Te24 -0.00051 -0.00014 -0.00361
Te25 -0.00024 0.00075 0.00087
Te26 -0.00084 0.00126 0.00120
Te27 0.00042 0.00834 0.00570
Pb1 0.00079 -0.00215 0.00146
Pb2 0.00055 0.00027 -0.00013
Pb3 -0.00093 -0.00076 0.01473

Te23 moved by -0.00023 -0.00293 -0.01471; energy -289569.462324
Sr1 0.00059 -0.00491 -0.00906
Sr2 -0.00051 0.00028 -0.00056
Sr3 -0.00154 0.00200 -0.00431
Sn1 -0.00042 -0.00117 0.00259
Sn2 0.00003 -0.00155 0.00068
Sn3 -0.00018 0.00053 0.00160
Sn4 -0.00003 0.00019 0.00038
Sn5 -0.00005 0.00089 0.00063
Sn6 0.00026 0.00039 -0.00046
Sn7 0.00025 0.00073 0.00107
Sn8 0.00039 -0.00026 0.00145
Sn9 -0.00034 -0.00031 -0.00152
Te1 -0.00008 0.00048 -0.00089
Te2 -0.00007 -0.00062 -0.00303
Te3 0.00076 0.00026 -0.00714
Te4 0.00032 0.00026 -0.00029
Te5 0.00239 -0.00042 0.00166
Te6 -0.00082 -0.00008 0.00108
Te7 0.00033 -0.00077 -0.00060
Te8 0.00028 0.00015 -0.00122
Te9 -0.00067 -0.00089 -0.00459
Te10 -0.00001 -0.00101 -0.00267
Te11 -0.00048 -0.00307 -0.00461
Te12 -0.00046 -0.00076 -0.00072
Te13 -0.00001 0.00009 0.00041
Te14 -0.00007 0.00079 0.00090
Te15 -0.00058 -0.00009 0.00100
Te16 0.00001 0.00031 -0.00237
Te17 0.00040 -0.00032 -0.00004
Te18 0.00067 -0.00270 0.00188
Te19 0.00014 0.00019 -0.00076
Te20 0.00044 0.00457 -0.00163
Te21 0.00109 0.00054 -0.00175
Te22 0.00009 -0.00045 -0.00129
Te23 -0.00759 0.01332 0.04970
Te24 0.00016 0.00044 0.00349
Te25 -0.00011 0.00070 0.00008
Te26 -0.00042 0.00021 -0.00014
Te27 0.00090 -0.00777 -0.00811
Pb1 0.00070 0.00074 0.00089
Pb2 0.00052 -0.00029 0.00047
Pb3 0.00370 -0.00062 -0.01217

Te24 moved by 0.01500 0.00000 0.00000; energy -289569.462478
Sr1 0.00017 -0.00024 -0.00178
Sr2 -0.00026 0.00119 0.00006
Sr3 -0.00114 -0.00111 0.00198
Sn1 -0.00035 -0.00115 0.00177
Sn2 0.00002 -0.00074 -0.00009
Sn3 -0.00008 0.00086 0.00054
Sn4 -0.00013 0.00006 -0.00095
Sn5 0.00077 0.00042 -0.00111
Sn6 0.00024 0.00061 -0.00202
Sn7 0.00023 -0.00010 0.00357
Sn8 0.00031 0.00000 0.00050
Sn9 -0.00020 0.00118 -0.00122
Te1 0.00005 0.00009 0.00028
Te2 0.00003 -0.00076 -0.00273
Te3 0.00471 0.00090 0.00160
Te4 0.00010 0.00028 0.00106
Te5 0.00006 -0.00075 0.00093
Te6 -0.01954 0.00701 0.00116
Te7 0.00014 -0.00074 0.00071
Te8 0.02783 0.00510 -0.00272
Te9 0.00082 0.00027 0.00023
Te10 0.00363 -0.00037 0.00092
Te11 -0.00168 0.00060 -0.00086
Te12 0.00010 -0.00102 -0.00035
Te13 -0.00009 0.00033 0.00035
Te14 -0.00151 0.00026 -0.00064
Te15 -0.00803 -0.00762 -0.00092
Te16 0.00014 0.00023 -0.00038
Te17 0.02330 0.00076 0.00002
Te18 0.00140 -0.00005 0.00062
Te19 0.00042 0.00033 -0.00025
Te20 -0.00035 0.00131 0.00161
Te21 0.00103 -0.00027 0.00002
Te22 0.00013 -0.00083 -0.00032
Te23 -0.00032 -0.00042 -0.00027
Te24 -0.04404 -0.00287 -0.00228
Te25 -0.00027 0.00076 0.00095
Te26 0.00868 -0.00166 0.00190
Te27 0.00074 0.00029 -0.00143
Pb1 0.00074 -0.00080 0.00128
Pb2 0.00107 -0.00065 -0.00359
Pb3 0.00110 -0.00068 0.00189

Te24 moved by -0.01500 0.00000 0.00000; energy -289569.462437
Sr1 0.00025 -0.00017 0.00051
Sr2 -0.00059 -0.00065 -0.00047
Sr3 -0.00080 0.00035 -0.00144
Sn1 -0.00047 -0.00105 0.00246
Sn2 0.00000 -0.00221 0.00068
Sn3 -0.00032 0.00061 0.00195
Sn4 -0.00009 0.00020 -0.00170
Sn5 -0.00100 0.00113 0.00041
Sn6 -0.00003 0.00037 -0.00191
Sn7 0.00015 0.00068 -0.00271
Sn8 0.00009 -0.00060 0.00034
Sn9 -0.00040 0.00103 -0.00092
Te1 -0.00017 0.00060 -0.00110
Te2 0.00011 -0.00068 -0.00292
Te3 -0.00376 -0.00015 -0.00163
Te4 0.00054 0.00009 -0.00105
Te5 0.00019 -0.00061 0.00073
Te6 0.01799 -0.00627 -0.00110
Te7 0.00039 -0.00077 -0.00018
Te8 -0.02623 -0.00434 0.00161
Te9 0.00059 0.00023 -0.00022
Te10 -0.00384 -0.00137 -0.00181
Te11 -0.00162 0.00058 -0.00003
Te12 -0.00078 0.00039 0.00007
Te13 0.00044 0.00043 0.00246
Te14 -0.00163 0.00027 0.00000
Te15 0.00785 0.00686 0.00065
Te16 0.00020 0.00032 -0.00003
Te17 -0.02326 -0.00196 0.00077
Te18 0.00122 -0.00009 0.00082
Te19 -0.00006 0.00024 -0.00016
Te20 -0.00026 0.00140 0.00160
Te21 0.00118 0.00036 -0.00180
Te22 0.00019 -0.00054 -0.00085
Te23 -0.00156 -0.00049 0.00045
Te24 0.04293 0.00232 0.00189
Te25 -0.00007 0.00070 -0.00001
Te26 -0.00988 0.00308 -0.00096
Te27 0.00058 0.00039 -0.00097
Pb1 0.00074 -0.00059 0.00108
Pb2 0.00000 0.00062 0.00406
Pb3 0.00122 -0.00071 0.00141

Te24 moved by 0.00001 0.01500 0.00000; energy -289569.462246
Sr1 0.00057 -0.00093 -0.00399
Sr2 -0.00040 0.00069 0.00035
Sr3 -0.00073 -0.00015 0.00562
Sn1 -0.00037 -0.00109 0.00121
Sn2 -0.00001 -0.00067 -0.00089
Sn3 -0.00024 0.00127 0.00038
Sn4 -0.00009 0.00002 -0.00039
Sn5 -0.00002 0.00110 -0.00091
Sn6 0.00008 0.00063 -0.00196
Sn7 0.00025 -0.00068 0.00869
Sn8 0.00017 0.00008 0.00013
Sn9 -0.00016 0.00116 -0.00102
Te1 0.00020 -0.00047 0.00088
Te2 0.00001 -0.00077 -0.00263
Te3 0.00043 0.00706 -0.00090
Te4 0.00039 -0.00015 0.00307
Te5 0.00008 -0.00084 0.00048
Te6 -0.00602 -0.00026 -0.00073
Te7 0.00018 -0.00108 0.00050
Te8 0.01126 0.03041 -0.00335
Te9 0.00042 0.00048 -0.00109
Te10 0.00056 0.00432 0.00058
Te11 -0.00174 0.00058 -0.00065
Te12 -0.00020 -0.00119 0.00144
Te13 0.00008 0.00023 -0.00111
Te14 -0.00145 -0.00001 -0.00061
Te15 -0.01066 0.00072 0.00014
Te16 0.00020 0.00045 -0.00050
Te17 0.00246 0.01492 0.00041
Te18 0.00128 0.00010 0.00060
Te19 0.00038 0.00059 -0.00041
Te20 -0.00035 0.00124 0.00133
Te21 0.00120 -0.00128 -0.00131
Te22 0.00017 -0.00082 -0.00016
Te23 -0.00054 0.00026 -0.00035
Te24 -0.00328 -0.07158 -0.00021
Te25 -0.00023 0.00079 0.00110
Te26 0.00353 0.01534 0.00434
Te27 0.00040 0.00072 -0.00064
Pb1 0.00074 -0.00089 0.00122
Pb2 0.00038 0.00010 -0.01070
Pb3 0.00111 -0.00042 0.00207

Te24 moved by -0.00001 -0.01500 0.00000; energy -289569.462258
Sr1 -0.00014 0.00051 0.00272
Sr2 -0.00045 -0.00014 -0.00073
Sr3 -0.00121 -0.00062 -0.00507
Sn1 -0.00045 -0.00111 0.00302
Sn2 0.00003 -0.00227 0.00140
Sn3 -0.00016 0.00019 0.00209
Sn4 -0.00012 0.00024 -0.00225
Sn5 -0.00020 0.00046 0.00021
Sn6 0.00012 0.00034 -0.00197
Sn7 0.00013 0.00125 -0.00785
Sn8 0.00024 -0.00068 0.00070
Sn9 -0.00044 0.00106 -0.00112
Te1 -0.00032 0.00114 -0.00168
Te2 0.00013 -0.00067 -0.00302
Te3 0.00048 -0.00631 0.00086
Te4 0.00026 0.00052 -0.00304
Te5 0.00017 -0.00052 0.00117
Te6 0.00414 0.00085 0.00081
Te7 0.00035 -0.00043 0.00002
Te8 -0.00938 -0.02913 0.00225
Te9 0.00099 0.00001 0.00110
Te10 -0.00076 -0.00607 -0.00147
Te11 -0.00157 0.00060 -0.00023
Te12 -0.00047 0.00055 -0.00172
Te13 0.00027 0.00053 0.00392
Te14 -0.00169 0.00055 -0.00004
Te15 0.01033 -0.00095 -0.00046
Te16 0.00014 0.00010 0.00009
Te17 -0.00192 -0.01632 0.00041
Te18 0.00134 -0.00024 0.00083
Te19 -0.00002 -0.00002 0.00001
Te20 -0.00025 0.00147 0.00188
Te21 0.00101 0.00136 -0.00043
Te22 0.00015 -0.00055 -0.00099
Te23 -0.00134 -0.00117 0.00053
Te24 0.00199 0.07143 -0.00015
Te25 -0.00011 0.00067 -0.00015
Te26 -0.00481 -0.01497 -0.00337
Te27 0.00092 -0.00003 -0.00176
Pb1 0.00074 -0.00050 0.00115
Pb2 0.00069 -0.00015 0.01112
Pb3 0.00121 -0.00097 0.00123

Te24 moved by 0.00023 0.00293 0.01471; energy -289569.462291
Sr1 0.00052 -0.01127 0.00231
Sr2 -0.00041 0.00045 0.00030
Sr3 -0.00079 0.01080 0.00470
Sn1 -0.00042 -0.00244 0.00289
Sn2 0.00023 -0.00093 0.00013
Sn3 -0.00009 -0.00010 0.00161
Sn4 -0.00012 0.00143 0.00018
Sn5 -0.00015 0.00034 0.00822
Sn6 0.00011 0.00055 -0.00110
Sn7 0.00081 0.01043 0.00024
Sn8 0.00025 0.00082 0.00086
Sn9 -0.00029 0.00017 -0.00036
Te1 -0.00010 0.00226 0.00031
Te2 -0.00011 -0.00015 -0.00400
Te3 0.00172 0.00167 0.05417
Te4 0.00029 0.00106 0.00012
Te5 -0.00025 -0.00062 -0.00053
Te6 -0.00100 0.00095 -0.00336
Te7 0.00028 -0.00080 -0.00543
Te8 0.00176 0.00360 0.00953
Te9 0.00098 -0.00045 -0.00219
Te10 0.00019 -0.00098 0.00740
Te11 -0.00174 -0.00052 -0.00245
Te12 -0.00045 0.00146 0.00120
Te13 0.00011 -0.00070 0.00009
Te14 -0.00172 -0.00028 -0.00171
Te15 -0.00265 0.00053 -0.00339
Te16 0.00020 0.00032 -0.00076
Te17 0.00020 0.00181 0.00047
Te18 0.00184 0.00045 0.00052
Te19 -0.00044 -0.00252 0.00056
Te20 -0.00035 0.00185 0.00088
Te21 0.00165 -0.00234 -0.00018
Te22 0.00011 -0.00069 -0.00075
Te23 -0.00012 0.00016 -0.00369
Te24 -0.00327 -0.01388 -0.08020
Te25 -0.00014 0.00065 0.00041
Te26 0.00136 0.00539 0.01168
Te27 0.00016 0.00031 -0.00318
Pb1 0.00045 -0.00020 0.00341
Pb2 0.00079 -0.00852 -0.00291
Pb3 0.00061 -0.00005 0.00404

Te24 moved by -0.00023 -0.00293 -0.01471; energy -289569.462030
Sr1 -0.00010 0.01076 -0.00360
Sr2 -0.00043 0.00010 -0.00070
Sr3 -0.00115 -0.01147 -0.00417
Sn1 -0.00040 0.00022 0.00135
Sn2 -0.00020 -0.00199 0.00038
Sn3 -0.00031 0.00156 0.00088
Sn4 -0.00009 -0.00115 -0.00279
Sn5 -0.00007 0.00122 -0.00886
Sn6 0.00009 0.00043 -0.00280
Sn7 -0.00041 -0.00971 0.00059
Sn8 0.00016 -0.00140 -0.00001
Sn9 -0.00030 0.00203 -0.00176
Te1 -0.00002 -0.00155 -0.00109
Te2 0.00024 -0.00129 -0.00167
Te3 -0.00093 -0.00084 -0.05855
Te4 0.00035 -0.00068 -0.00007
Te5 0.00050 -0.00073 0.00218
Te6 -0.00069 -0.00077 0.00334
Te7 0.00025 -0.00072 0.00591
Te8 -0.00079 -0.00365 -0.01047
Te9 0.00043 0.00094 0.00217
Te10 -0.00041 -0.00068 -0.00729
Te11 -0.00156 0.00168 0.00152
Te12 -0.00023 -0.00207 -0.00149
Te13 0.00024 0.00144 0.00272
Te14 -0.00142 0.00082 0.00106
Te15 0.00199 -0.00060 0.00306
Te16 0.00013 0.00022 0.00034
Te17 0.00035 -0.00305 0.00037
Te18 0.00077 -0.00059 0.00092
Te19 0.00078 0.00303 -0.00093
Te20 -0.00026 0.00087 0.00230
Te21 0.00058 0.00240 -0.00156
Te22 0.00021 -0.00068 -0.00042
Te23 -0.00174 -0.00107 0.00380
Te24 0.00310 0.01416 0.08315
Te25 -0.00020 0.00082 0.00053
Te26 -0.00261 -0.00420 -0.01061
Te27 0.00116 0.00038 0.00074
Pb1 0.00103 -0.00118 -0.00101
Pb2 0.00028 0.00835 0.00325
Pb3 0.00171 -0.00134 -0.00069

Te25 moved by 0.01500 0.00000 0.00000; energy -289569.462453
Sr1 0.00020 -0.00022 -0.00057
Sr2 -0.00043 0.00035 -0.00010
Sr3 -0.00096 -0.00046 0.00034
Sn1 0.00647 -0.00088 0.00201
Sn2 -0.00024 -0.00127 0.00030
Sn3 0.00128 0.00078 0.00222
Sn4 -0.00649 0.00011 -0.00141
Sn5 -0.00102 0.00062 -0.00040
Sn6 0.00547 0.00022 -0.00211
Sn7 0.00027 0.00027 0.00034
Sn8 -0.00072 -0.00015 0.00030
Sn9 0.00122 0.00115 -0.00084
Te1 0.00015 0.00033 -0.00088
Te2 0.00256 -0.00069 -0.00286
Te3 0.00050 0.00044 -0.00015
Te4 0.00188 0.00025 0.00000
Te5 0.00004 -0.00066 0.00076
Te6 -0.00093 0.00025 0.00007
Te7 0.01310 -0.00075 0.00036
Te8 0.00053 -0.00010 -0.00051
Te9 0.00089 0.00026 -0.00026
Te10 -0.00026 -0.00076 -0.00054
Te11 -0.00019 0.00060 -0.00048
Te12 -0.00032 -0.00036 -0.00020
Te13 0.00257 0.00039 0.00160
Te14 -0.00154 0.00031 -0.00039
Te15 -0.00037 -0.00016 0.00017
Te16 0.01295 0.00026 -0.00010
Te17 0.00038 -0.00055 0.00033
Te18 0.00148 -0.00008 0.00048
Te19 0.00006 0.00017 -0.00022
Te20 0.00247 0.00132 0.00152
Te21 0.00116 0.00003 -0.00115
Te22 0.00188 -0.00075 -0.00054
Te23 -0.00089 -0.00051 0.00003
Te24 -0.00027 0.00009 -0.00003
Te25 -0.04352 0.00073 0.00067
Te26 -0.00054 0.00068 0.00045
Te27 0.00082 0.00035 -0.00129
Pb1 -0.00024 -0.00063 0.00120
Pb2 0.00041 -0.00017 0.00022
Pb3 0.00020 -0.00078 0.00170

Te25 moved by -0.01500 0.00000 0.00000; energy -289569.462458
Sr1 0.00022 -0.00021 -0.00067
Sr2 -0.00041 0.00019 -0.00029
Sr3 -0.00098 -0.00029 0.00027
Sn1 -0.00729 -0.00038 0.00220
Sn2 0.00027 -0.00167 0.00024
Sn3 -0.00165 0.00070 0.00017
Sn4 0.00627 0.00015 -0.00127
Sn5 0.00081 0.00094 -0.00025
Sn6 -0.00527 -0.00012 -0.00185
Sn7 0.00010 0.00026 0.00045
Sn8 0.00113 -0.00048 0.00051
Sn9 -0.00184 0.00108 -0.00120
Te1 -0.00027 0.00034 0.00016
Te2 -0.00242 -0.00073 -0.00277
Te3 0.00044 0.00033 -0.00010
Te4 -0.00124 0.00014 0.00006
Te5 0.00021 -0.00070 0.00085
Te6 -0.00077 0.00008 -0.00003
Te7 -0.01258 -0.00067 0.00015
Te8 0.00045 -0.00010 -0.00054
Te9 0.00053 0.00023 0.00025
Te10 0.00006 -0.00096 -0.00042
Te11 -0.00311 0.00058 -0.00040
Te12 -0.00036 -0.00024 -0.00011
Te13 -0.00222 0.00038 0.00126
Te14 -0.00161 0.00023 -0.00026
Te15 -0.00033 -0.00013 -0.00056
Te16 -0.01262 0.00022 -0.00029
Te17 0.00024 -0.00063 0.00050
Te18 0.00114 -0.00005 0.00094
Te19 0.00029 0.00043 -0.00016
Te20 -0.00308 0.00136 0.00170
Te21 0.00107 0.00002 -0.00059
Te22 -0.00156 -0.00065 -0.00060
Te23 -0.00099 -0.00041 0.00014
Te24 -0.00008 0.00021 -0.00012
Te25 0.04316 0.00066 0.00025
Te26 -0.00072 0.00078 0.00061
Te27 0.00051 0.00033 -0.00112
Pb1 0.00172 -0.00074 0.00118
Pb2 0.00066 0.00015 0.00011
Pb3 0.00213 -0.00065 0.00162

Te25 moved by 0.00001 0.01500 0.00000; energy -289569.462421
Sr1 0.00022 -0.00018 -0.00061
Sr2 -0.00044 0.00021 -0.00020
Sr3 -0.00097 -0.00039 0.00030
Sn1 -0.00056 0.00826 0.00135
Sn2 -0.00003 -0.00206 0.00037
Sn3 -0.00019 0.00186 0.00092
Sn4 -0.00009 -0.01167 -0.00139
Sn5 -0.00006 -0.00022 0.00215
Sn6 0.00009 0.00706 -0.00101
Sn7 0.00019 0.00061 0.00042
Sn8 0.00015 -0.00131 -0.00194
Sn9 -0.00023 0.00341 -0.00108
Te1 -0.00006 0.00121 -0.00026
Te2 0.00013 0.00146 -0.00095
Te3 0.00046 0.00030 -0.00006
Te4 0.00023 0.00191 0.00088
Te5 0.00012 -0.00074 0.00086
Te6 -0.00089 0.00035 0.00007
Te7 0.00007 0.01415 -0.00125
Te8 0.00050 -0.00021 -0.00052
Te9 0.00061 0.00034 0.00029
Te10 -0.00007 -0.00112 -0.00047
Te11 -0.00167 0.00311 -0.00039
Te12 -0.00034 -0.00038 -0.00016
Te13 0.00019 0.00336 0.00141
Te14 -0.00166 0.00040 -0.00029
Te15 -0.00039 -0.00057 -0.00015
Te16 0.00037 0.01521 0.00104
Te17 0.00037 -0.00045 0.00066
Te18 0.00143 0.00009 0.00031
Te19 0.00020 0.00006 -0.00034
Te20 -0.00038 0.00390 -0.00038
Te21 0.00113 0.00022 -0.00101
Te22 0.00026 0.00117 -0.00138
Te23 -0.00085 -0.00029 0.00007
Te24 -0.00015 0.00022 -0.00018
Te25 -0.00017 -0.04566 0.00082
Te26 -0.00067 0.00085 0.00038
Te27 0.00066 0.00032 -0.00122
Pb1 0.00085 -0.00218 0.00077
Pb2 0.00055 -0.00032 0.00002
Pb3 0.00112 -0.00228 0.00218

Te25 moved by -0.00001 -0.01500 0.00000; energy -289569.462444
Sr1 0.00020 -0.00025 -0.00062
Sr2 -0.00040 0.00033 -0.00019
Sr3 -0.00097 -0.00035 0.00030
Sn1 -0.00027 -0.00937 0.00289
Sn2 0.00005 -0.00089 0.00011
Sn3 -0.00020 -0.00039 0.00137
Sn4 -0.00012 0.01196 -0.00129
Sn5 -0.00015 0.00177 -0.00288
Sn6 0.00011 -0.00708 -0.00294
Sn7 0.00019 -0.00007 0.00033
Sn8 0.00026 0.00069 0.00268
Sn9 -0.00038 -0.00119 -0.00091
Te1 -0.00006 -0.00051 -0.00044
Te2 -0.00001 -0.00290 -0.00473
Te3 0.00048 0.00046 -0.00018
Te4 0.00041 -0.00150 -0.00075
Te5 0.00013 -0.00062 0.00073
Te6 -0.00080 -0.00003 -0.00004
Te7 0.00045 -0.01561 0.00181
Te8 0.00047 0.00001 -0.00052
Te9 0.00081 0.00015 -0.00031
Te10 -0.00012 -0.00063 -0.00047
Te11 -0.00163 -0.00193 -0.00048
Te12 -0.00034 -0.00022 -0.00014
Te13 0.00016 -0.00259 0.00148
Te14 -0.00149 0.00015 -0.00037
Te15 -0.00032 0.00028 -0.00026
Te16 -0.00005 -0.01474 -0.00138
Te17 0.00025 -0.00072 0.00018
Te18 0.00120 -0.00023 0.00111
Te19 0.00015 0.00055 -0.00001
Te20 -0.00024 -0.00120 0.00356
Te21 0.00110 -0.00017 -0.00071
Te22 0.00006 -0.00259 0.00030
Te23 -0.00103 -0.00064 0.00009
Te24 -0.00020 0.00010 0.00002
Te25 -0.00017 0.04704 0.00012
Te26 -0.00059 0.00060 0.00071
Te27 0.00067 0.00036 -0.00120
Pb1 0.00064 0.00084 0.00165
Pb2 0.00052 0.00030 0.00025
Pb3 0.00121 0.00084 0.00117

Te25 moved by 0.00023 0.00293 0.01471; energy -289569.462438
Sr1 0.00015 0.00038 -0.00137
Sr2 -0.00052 -0.00112 -0.00148
Sr3 -0.00107 0.00041 -0.00057
Sn1 -0.00019 0.00007 0.00927
Sn2 0.00002 -0.00410 -0.00067
Sn3 -0.00049 0.00044 0.00576
Sn4 -0.00014 -0.00229 -0.00098
Sn5 -0.00011 0.00194 0.00021
Sn6 0.00034 0.00219 0.00489
Sn7 0.00009 0.00035 0.00004
Sn8 0.00019 -0.00185 0.00013
Sn9 0.00416 0.00157 0.00652
Te1 0.00049 0.00108 0.01100
Te2 -0.00019 0.00505 -0.00010
Te3 0.00046 -0.00007 0.00022
Te4 0.00054 -0.00155 0.00203
Te5 -0.00208 -0.00069 0.00590
Te6 -0.00033 -0.00046 -0.00069
Te7 0.00033 0.00258 -0.00005
Te8 0.00019 -0.00011 -0.00049
Te9 -0.00035 0.00077 0.00066
Te10 -0.00005 -0.00155 -0.00065
Te11 -0.00194 0.00103 -0.00105
Te12 -0.00044 0.00009 0.00075
Te13 0.00022 0.00104 0.00183
Te14 -0.00118 0.00003 0.00040
Te15 -0.00119 -0.00009 -0.00547
Te16 0.00032 0.00314 0.00002
Te17 0.00017 -0.00042 0.00227
Te18 0.00032 -0.00056 0.00138
Te19 0.00020 0.00073 -0.00021
Te20 -0.00064 -0.00338 0.00345
Te21 0.00138 0.00007 0.00145
Te22 0.00046 0.00179 0.00046
Te23 -0.00035 -0.00016 0.00041
Te24 0.00029 0.00077 -0.00028
Te25 -0.00054 -0.00798 -0.04802
Te26 -0.00083 0.00067 0.00214
Te27 0.00022 0.00036 -0.00071
Pb1 0.00060 -0.00331 0.00082
Pb2 0.00051 0.00184 -0.00085
Pb3 0.00095 0.00128 0.00167

Te25 moved by -0.00023 -0.00293 -0.01471; energy -289569.462387
Sr1 0.00027 -0.00080 0.00012
Sr2 -0.00033 0.00166 0.00108
Sr3 -0.00087 -0.00117 0.00117
Sn1 -0.00061 -0.00218 -0.00510
Sn2 0.00000 0.00116 0.00125
Sn3 0.00007 0.00102 -0.00438
Sn4 -0.00007 0.00256 -0.00164
Sn5 -0.00011 -0.00040 -0.00084
Sn6 -0.00013 -0.00132 -0.00887
Sn7 0.00029 0.00018 0.00075
Sn8 0.00022 0.00126 0.00070
Sn9 -0.00483 0.00065 -0.00745
Te1 -0.00061 -0.00043 -0.01188
Te2 0.00031 -0.00642 -0.00542
Te3 0.00048 0.00084 -0.00048
Te4 0.00010 0.00193 -0.00208
Te5 0.00231 -0.00067 -0.00416
Te6 -0.00137 0.00082 0.00073
Te7 0.00018 -0.00417 0.00052
Te8 0.00079 -0.00009 -0.00056
Te9 0.00175 -0.00026 -0.00066
Te10 -0.00014 -0.00016 -0.00033
Te11 -0.00137 0.00016 0.00018
Te12 -0.00025 -0.00070 -0.00105
Te13 0.00012 -0.00028 0.00100
Te14 -0.00195 0.00050 -0.00104
Te15 0.00049 -0.00020 0.00519
Te16 0.00001 -0.00253 -0.00044
Te17 0.00045 -0.00077 -0.00146
Te18 0.00229 0.00041 0.00005
Te19 0.00016 -0.00015 -0.00019
Te20 0.00001 0.00609 -0.00020
Te21 0.00085 -0.00002 -0.00326
Te22 -0.00014 -0.00322 -0.00179
Te23 -0.00152 -0.00075 -0.00025
Te24 -0.00065 -0.00048 0.00014
Te25 0.00032 0.00943 0.04908
Te26 -0.00043 0.00079 -0.00109
Te27 0.00109 0.00033 -0.00170
Pb1 0.00088 0.00190 0.00156
Pb2 0.00056 -0.00186 0.00119
Pb3 0.00137 -0.00269 0.00165

Te26 moved by 0.01500 0.00000 0.00000; energy -289569.462485
Sr1 0.00020 -0.00076 0.00040
Sr2 -0.00055 -0.00025 -0.00036
Sr3 -0.00046 0.00088 -0.00016
Sn1 -0.00050 -0.00104 0.00244
Sn2 0.00011 -0.00216 0.00076
Sn3 -0.00037 0.00061 0.00148
Sn4 -0.00012 0.00012 -0.00151
Sn5 -0.00023 0.00110 -0.00086
Sn6 0.00008 0.00047 -0.00182
Sn7 0.00041 -0.00025 -0.00214
Sn8 0.00020 -0.00051 0.00029
Sn9 -0.00038 0.00104 -0.00094
Te1 -0.00095 0.00064 0.00014
Te2 0.00016 -0.00078 -0.00303
Te3 0.00230 0.00008 0.00017
Te4 0.00065 0.00003 -0.00098
Te5 0.00011 -0.00067 0.00076
Te6 0.02359 -0.00249 -0.00071
Te7 0.00035 -0.00073 0.00049
Te8 -0.00784 0.00706 0.00004
Te9 0.00071 0.00020 -0.00024
Te10 -0.00121 -0.00052 -0.00011
Te11 -0.00163 0.00055 -0.00038
Te12 -0.00085 0.00008 0.00022
Te13 0.00008 0.00038 0.00206
Te14 -0.00162 0.00023 -0.00027
Te15 0.02340 -0.00272 0.00029
Te16 0.00019 0.00024 -0.00010
Te17 -0.01673 -0.00458 0.00073
Te18 0.00132 -0.00007 0.00070
Te19 -0.00008 0.00053 0.00015
Te20 -0.00027 0.00143 0.00151
Te21 0.00352 -0.00043 -0.00251
Te22 0.00008 -0.00057 -0.00079
Te23 -0.00087 -0.00044 -0.00013
Te24 0.00908 0.00438 0.00102
Te25 -0.00008 0.00068 0.00028
Te26 -0.03564 -0.00119 0.00023
Te27 0.00064 0.00029 -0.00117
Pb1 0.00077 -0.00059 0.00114
Pb2 0.00131 0.00045 0.00118
Pb3 0.00113 -0.00071 0.00174

Te26 moved by -0.01500 0.00000 0.00000; energy -289569.462561
Sr1 0.00022 0.00036 -0.00165
Sr2 -0.00030 0.00079 -0.00003
Sr3 -0.00149 -0.00165 0.00071
Sn1 -0.00032 -0.00116 0.00182
Sn2 -0.00009 -0.00078 -0.00026
Sn3 -0.00003 0.00084 0.00099
Sn4 -0.00010 0.00014 -0.00114
Sn5 0.00001 0.00046 0.00025
Sn6 0.00012 0.00051 -0.00211
Sn7 -0.00003 0.00081 0.00294
Sn8 0.00021 -0.00010 0.00055
Sn9 -0.00022 0.00118 -0.00120
Te1 0.00085 0.00002 -0.00091
Te2 -0.00003 -0.00066 -0.00263
Te3 -0.00137 0.00072 -0.00049
Te4 -0.00001 0.00033 0.00092
Te5 0.00013 -0.00069 0.00090
Te6 -0.02574 0.00285 0.00073
Te7 0.00018 -0.00078 -0.00002
Te8 0.00925 -0.00686 -0.00108
Te9 0.00070 0.00030 0.00025
Te10 0.00103 -0.00120 -0.00087
Te11 -0.00167 0.00063 -0.00050
Te12 0.00018 -0.00069 -0.00054
Te13 0.00028 0.00038 0.00077
Te14 -0.00152 0.00030 -0.00037
Te15 -0.02354 0.00154 -0.00054
Te16 0.00014 0.00031 -0.00030
Te17 0.01739 0.00305 0.00010
Te18 0.00129 -0.00007 0.00073
Te19 0.00045 0.00005 -0.00054
Te20 -0.00033 0.00128 0.00170
Te21 -0.00127 0.00045 0.00065
Te22 0.00025 -0.00080 -0.00036
Te23 -0.00101 -0.00047 0.00031
Te24 -0.00948 -0.00395 -0.00109
Te25 -0.00026 0.00077 0.00066
Te26 0.03381 0.00336 0.00090
Te27 0.00068 0.00040 -0.00123
Pb1 0.00071 -0.00080 0.00123
Pb2 -0.00025 -0.00048 -0.00078
Pb3 0.00119 -0.00069 0.00155

Te26 moved by 0.00001 0.01500 0.00000; energy -289569.462461
Sr1 0.00019 0.00044 -0.00083
Sr2 -0.00041 0.00049 -0.00109
Sr3 -0.00087 -0.00108 -0.00025
Sn1 -0.00037 -0.00133 0.00204
Sn2 -0.00040 -0.00086 0.00357
Sn3 -0.00009 0.00053 0.00110
Sn4 -0.00010 0.00022 -0.00133
Sn5 -0.00013 0.00048 0.00065
Sn6 0.00010 0.00051 -0.00195
Sn7 -0.00014 0.00157 -0.00032
Sn8 0.00019 -0.00015 0.00077
Sn9 -0.00026 0.00110 -0.00119
Te1 0.00053 -0.00048 -0.00104
Te2 0.00003 -0.00054 -0.00267
Te3 0.00050 0.00245 -0.00391
Te4 0.00016 0.00066 0.00013
Te5 0.00016 -0.00065 0.00100
Te6 -0.00284 0.01708 0.00074
Te7 0.00023 -0.00068 -0.00012
Te8 0.00996 -0.00339 -0.00147
Te9 0.00070 0.00032 0.00037
Te10 0.00025 -0.00255 -0.00082
Te11 -0.00166 0.00066 -0.00043
Te12 -0.00039 -0.00055 -0.00068
Te13 0.00018 0.00020 0.00128
Te14 -0.00156 0.00037 -0.00033
Te15 -0.00694 0.02500 -0.00241
Te16 0.00014 0.00029 -0.00044
Te17 0.00522 -0.00528 -0.00023
Te18 0.00129 -0.00009 0.00075
Te19 0.00054 -0.00008 -0.00057
Te20 -0.00030 0.00128 0.00180
Te21 0.00042 0.00241 0.00312
Te22 0.00015 -0.00091 -0.00106
Te23 -0.00113 -0.00054 0.00065
Te24 -0.00254 0.01579 0.00188
Te25 -0.00022 0.00085 0.00039
Te26 -0.00338 -0.05243 0.00024
Te27 0.00074 0.00031 -0.00108
Pb1 0.00069 -0.00085 0.00116
Pb2 0.00022 0.00008 0.00118
Pb3 0.00121 -0.00067 0.00143

Te26 moved by -0.00001 -0.01500 0.00000; energy -289569.462312
Sr1 0.00023 -0.00085 -0.00040
Sr2 -0.00043 0.00005 0.00070
Sr3 -0.00107 0.00032 0.00081
Sn1 -0.00045 -0.00087 0.00223
Sn2 0.00042 -0.00208 -0.00307
Sn3 -0.00031 0.00092 0.00136
Sn4 -0.00012 0.00005 -0.00132
Sn5 -0.00009 0.00109 -0.00128
Sn6 0.00010 0.00046 -0.00199
Sn7 0.00051 -0.00101 0.00106
Sn8 0.00022 -0.00045 0.00006
Sn9 -0.00034 0.00112 -0.00095
Te1 -0.00063 0.00112 0.00029
Te2 0.00011 -0.00090 -0.00300
Te3 0.00043 -0.00169 0.00361
Te4 0.00049 -0.00029 -0.00021
Te5 0.00009 -0.00071 0.00065
Te6 0.00109 -0.01660 -0.00071
Te7 0.00030 -0.00083 0.00061
Te8 -0.00867 0.00329 0.00043
Te9 0.00071 0.00018 -0.00037
Te10 -0.00045 0.00082 -0.00014
Te11 -0.00164 0.00052 -0.00045
Te12 -0.00029 -0.00006 0.00038
Te13 0.00017 0.00056 0.00157
Te14 -0.00158 0.00016 -0.00031
Te15 0.00699 -0.02661 0.00213
Te16 0.00020 0.00026 0.00004
Te17 -0.00474 0.00382 0.00107
Te18 0.00132 -0.00005 0.00068
Te19 -0.00018 0.00065 0.00019
Te20 -0.00031 0.00143 0.00141
Te21 0.00184 -0.00236 -0.00495
Te22 0.00018 -0.00045 -0.00009
Te23 -0.00075 -0.00037 -0.00047
Te24 0.00218 -0.01454 -0.00194
Te25 -0.00012 0.00060 0.00055
Te26 0.00123 0.05433 0.00086
Te27 0.00058 0.00037 -0.00132
Pb1 0.00079 -0.00054 0.00121
Pb2 0.00086 -0.00011 -0.00076
Pb3 0.00111 -0.00072 0.00187

Te26 moved by 0.00023 0.00293 0.01471; energy -289569.462282
Sr1 0.00004 0.00112 -0.00098
Sr2 -0.00041 -0.00092 -0.00066
Sr3 -0.00132 -0.00040 0.00293
Sn1 -0.00036 -0.00114 -0.00109
Sn2 0.00003 -0.00063 0.00082
Sn3 -0.00040 0.00309 0.00074
Sn4 -0.00011 -0.00032 -0.00150
Sn5 -0.00015 -0.00139 -0.00047
Sn6 0.00009 0.00085 -0.00199
Sn7 -0.00018 -0.00023 -0.00003
Sn8 0.00019 -0.00024 0.00018
Sn9 -0.00001 0.00167 -0.00200
Te1 -0.00018 -0.00180 0.00006
Te2 0.00020 -0.00068 -0.00143
Te3 0.00044 -0.00495 0.00243
Te4 0.00067 0.00005 0.01002
Te5 0.00022 -0.00072 0.00156
Te6 -0.00121 0.00364 0.00045
Te7 0.00023 -0.00038 0.00174
Te8 0.00179 -0.00076 -0.00017
Te9 0.00054 0.00052 0.00041
Te10 0.00057 0.00112 -0.00020
Te11 -0.00167 0.00091 -0.00016
Te12 -0.00031 -0.00035 -0.00085
Te13 0.00016 0.00075 0.00127
Te14 -0.00170 0.00062 0.00056
Te15 -0.00040 0.00053 0.01175
Te16 0.00015 0.00033 -0.00015
Te17 0.00152 -0.00176 0.00057
Te18 0.00111 -0.00029 0.00124
Te19 0.00053 0.00017 -0.00008
Te20 -0.00031 0.00083 0.00184
Te21 -0.00098 0.00692 0.00302
Te22 0.00013 -0.00137 -0.00093
Te23 -0.00097 -0.00076 0.00092
Te24 0.00087 0.00716 0.01073
Te25 -0.00026 0.00059 0.00211
Te26 -0.00186 -0.01009 -0.05711
Te27 0.00085 0.00032 -0.00055
Pb1 0.00090 -0.00122 0.00013
Pb2 0.00035 -0.00015 0.01384
Pb3 0.00121 -0.00061 0.00107

Te26 moved by -0.00023 -0.00293 -0.01471; energy -289569.462410
Sr1 0.00038 -0.00153 -0.00026
Sr2 -0.00043 0.00146 0.00025
Sr3 -0.00061 -0.00037 -0.00288
Sn1 -0.00046 -0.00106 0.00526
Sn2 0.00000 -0.00230 -0.00025
Sn3 -0.00001 -0.00160 0.00172
Sn4 -0.00011 0.00059 -0.00114
Sn5 -0.00007 0.00292 -0.00018
Sn6 0.00011 0.00013 -0.00193
Sn7 0.00055 0.00074 0.00082
Sn8 0.00022 -0.00037 0.00065
Sn9 -0.00058 0.00056 -0.00014
Te1 0.00005 0.00243 -0.00078
Te2 -0.00007 -0.00076 -0.00420
Te3 0.00053 0.00571 -0.00273
Te4 -0.00001 0.00031 -0.00979
Te5 0.00003 -0.00064 0.00009
Te6 -0.00053 -0.00328 -0.00044
Te7 0.00029 -0.00113 -0.00122
Te8 -0.00081 0.00026 -0.00086
Te9 0.00088 -0.00003 -0.00041
Te10 -0.00074 -0.00277 -0.00069
Te11 -0.00164 0.00027 -0.00072
Te12 -0.00037 -0.00025 0.00056
Te13 0.00019 0.00003 0.00156
Te14 -0.00144 -0.00009 -0.00121
Te15 -0.00032 -0.00103 -0.01207
Te16 0.00019 0.00023 -0.00026
Te17 -0.00094 0.00085 0.00026
Te18 0.00150 0.00016 0.00020
Te19 -0.00017 0.00042 -0.00031
Te20 -0.00030 0.00187 0.00136
Te21 0.00323 -0.00695 -0.00492
Te22 0.00020 0.00000 -0.00023
Te23 -0.00091 -0.00015 -0.00075
Te24 -0.00128 -0.00645 -0.01079
Te25 -0.00008 0.00087 -0.00114
Te26 0.00071 0.01143 0.05741
Te27 0.00046 0.00037 -0.00186
Pb1 0.00058 -0.00017 0.00224
Pb2 0.00068 0.00012 -0.01239
Pb3 0.00111 -0.00079 0.00223

Te27 moved by 0.01500 0.00000 0.00000; energy -289569.462325
Sr1 0.00032 0.00009 -0.00145
Sr2 -0.00034 -0.00009 -0.00086
Sr3 0.00797 -0.00031 0.00420
Sn1 -0.00039 -0.00105 0.00228
Sn2 -0.00001 -0.00150 0.00026
Sn3 -0.00018 0.00072 0.00138
Sn4 -0.00006 0.00013 -0.00143
Sn5 -0.00011 0.00078 -0.00018
Sn6 0.00013 0.00044 -0.00181
Sn7 0.00018 0.00029 0.00024
Sn8 0.00020 -0.00027 0.00051
Sn9 -0.00078 0.00106 0.00049
Te1 -0.00002 0.00026 -0.00022
Te2 0.00065 -0.00013 -0.00275
Te3 0.00039 0.00035 -0.00010
Te4 0.00034 0.00017 -0.00014
Te5 0.01264 -0.00072 0.00069
Te6 -0.00088 0.00029 -0.00077
Te7 0.00035 -0.00081 -0.00011
Te8 0.00059 -0.00007 -0.00036
Te9 -0.00742 0.00902 0.00012
Te10 -0.00006 -0.00078 -0.00031
Te11 -0.00106 0.00055 -0.00150
Te12 -0.00035 -0.00029 0.00032
Te13 0.00024 0.00035 0.00163
Te14 0.02660 -0.00812 -0.00256
Te15 -0.00021 0.00007 -0.00045
Te16 0.00026 0.00033 -0.00057
Te17 0.00029 -0.00069 0.00048
Te18 -0.00772 -0.00880 0.00077
Te19 0.00018 0.00028 0.00018
Te20 0.00022 0.00081 0.00169
Te21 0.00101 -0.00001 -0.00094
Te22 0.00016 -0.00066 -0.00069
Te23 0.02629 0.00720 -0.00207
Te24 -0.00010 -0.00012 -0.00052
Te25 -0.00002 0.00072 0.00004
Te26 -0.00065 0.00081 0.00072
Te27 -0.05882 0.00112 -0.00241
Pb1 -0.00037 -0.00185 0.00278
Pb2 0.00048 -0.00001 0.00013
Pb3 0.00007 0.00044 0.00333

Te27 moved by -0.01500 0.00000 0.00000; energy -289569.462350
Sr1 0.00011 -0.00050 0.00022
Sr2 -0.00049 0.00063 0.00047
Sr3 -0.00990 -0.00044 -0.00303
Sn1 -0.00043 -0.00115 0.00192
Sn2 0.00003 -0.00144 0.00030
Sn3 -0.00022 0.00075 0.00109
Sn4 -0.00017 0.00013 -0.00125
Sn5 -0.00011 0.00076 -0.00045
Sn6 0.00008 0.00053 -0.00214
Sn7 0.00020 0.00025 0.00056
Sn8 0.00020 -0.00034 0.00032
Sn9 0.00020 0.00117 -0.00264
Te1 -0.00010 0.00040 -0.00057
Te2 -0.00051 -0.00130 -0.00287
Te3 0.00055 0.00041 -0.00020
Te4 0.00031 0.00019 0.00019
Te5 -0.01274 -0.00065 0.00097
Te6 -0.00082 0.00005 0.00082
Te7 0.00018 -0.00070 0.00062
Te8 0.00039 -0.00013 -0.00070
Te9 0.00918 -0.00820 -0.00011
Te10 -0.00013 -0.00095 -0.00067
Te11 -0.00227 0.00063 0.00065
Te12 -0.00034 -0.00031 -0.00064
Te13 0.00011 0.00043 0.00121
Te14 -0.02921 0.00789 0.00183
Te15 -0.00050 -0.00035 0.00014
Te16 0.00008 0.00023 0.00018
Te17 0.00033 -0.00049 0.00033
Te18 0.01070 0.00835 0.00068
Te19 0.00018 0.00030 -0.00058
Te20 -0.00082 0.00188 0.00154
Te21 0.00122 0.00007 -0.00087
Te22 0.00017 -0.00071 -0.00046
Te23 -0.02761 -0.00739 0.00215
Te24 -0.00026 0.00041 0.00040
Te25 -0.00032 0.00074 0.00092
Te26 -0.00061 0.00065 0.00035
Te27 0.05865 -0.00039 -0.00035
Pb1 0.00185 0.00039 -0.00043
Pb2 0.00059 -0.00001 0.00021
Pb3 0.00225 -0.00178 -0.00005

Te27 moved by 0.00001 0.01500 0.00000; energy -289569.462268
Sr1 0.00031 0.00036 -0.00136
Sr2 -0.00055 0.00073 0.00048
Sr3 -0.00102 -0.00139 0.00041
Sn1 -0.00045 -0.00109 0.00211
Sn2 0.00001 -0.00143 0.00027
Sn3 -0.00020 0.00073 0.00121
Sn4 -0.00011 0.00045 -0.00134
Sn5 -0.00014 0.00077 -0.00036
Sn6 0.00014 0.00054 -0.00200
Sn7 0.00019 0.00028 0.00036
Sn8 0.00021 -0.00022 0.00041
Sn9 -0.00028 0.00092 -0.00103
Te1 -0.00003 0.00032 -0.00032
Te2 0.00054 -0.00045 -0.00262
Te3 0.00058 0.00088 0.00172
Te4 0.00034 0.00015 0.00000
Te5 -0.00007 0.01194 0.00093
Te6 -0.00084 0.00027 0.00005
Te7 0.00026 -0.00074 0.00038
Te8 0.00051 -0.00007 -0.00050
Te9 0.00720 -0.00365 0.00176
Te10 -0.00013 -0.00087 -0.00042
Te11 -0.00166 0.00148 -0.00045
Te12 -0.00034 -0.00018 -0.00019
Te13 0.00019 0.00044 0.00142
Te14 -0.00421 0.03055 -0.00233
Te15 -0.00034 0.00021 -0.00012
Te16 0.00018 0.00022 -0.00023
Te17 0.00031 -0.00058 0.00039
Te18 -0.00469 -0.00450 -0.00127
Te19 0.00016 0.00025 -0.00024
Te20 -0.00079 0.00155 0.00144
Te21 0.00135 0.00052 -0.00275
Te22 0.00015 -0.00076 -0.00051
Te23 0.00118 0.03022 0.00232
Te24 -0.00023 0.00052 -0.00018
Te25 -0.00016 0.00071 0.00048
Te26 -0.00068 0.00070 0.00051
Te27 0.00057 -0.07013 -0.00132
Pb1 0.00020 0.00019 0.00624
Pb2 0.00054 -0.00005 0.00018
Pb3 0.00182 0.00020 -0.00348

Te27 moved by -0.00001 -0.01500 0.00000; energy -289569.462234
Sr1 0.00011 -0.00076 0.00002
Sr2 -0.00029 -0.00020 -0.00098
Sr3 -0.00096 0.00063 0.00013
Sn1 -0.00037 -0.00112 0.00216
Sn2 0.00001 -0.00151 0.00028
Sn3 -0.00020 0.00074 0.00127
Sn4 -0.00011 -0.00018 -0.00130
Sn5 -0.00008 0.00078 -0.00027
Sn6 0.00006 0.00044 -0.00188
Sn7 0.00018 0.00025 0.00043
Sn8 0.00019 -0.00039 0.00042
Sn9 -0.00031 0.00131 -0.00104
Te1 -0.00009 0.00033 -0.00045
Te2 -0.00043 -0.00102 -0.00306
Te3 0.00035 -0.00014 -0.00196
Te4 0.00030 0.00021 0.00005
Te5 0.00013 -0.01330 0.00077
Te6 -0.00085 0.00008 -0.00005
Te7 0.00027 -0.00077 0.00010
Te8 0.00047 -0.00012 -0.00054
Te9 -0.00568 0.00426 -0.00179
Te10 -0.00007 -0.00084 -0.00053
Te11 -0.00167 -0.00030 -0.00038
Te12 -0.00034 -0.00043 -0.00009
Te13 0.00016 0.00033 0.00142
Te14 0.00195 -0.03135 0.00177
Te15 -0.00035 -0.00050 -0.00022
Te16 0.00016 0.00033 -0.00019
Te17 0.00030 -0.00061 0.00044
Te18 0.00738 0.00424 0.00268
Te19 0.00019 0.00033 -0.00013
Te20 0.00016 0.00118 0.00173
Te21 0.00087 -0.00045 0.00099
Te22 0.00017 -0.00061 -0.00065
Te23 -0.00224 -0.02982 -0.00209
Te24 -0.00013 -0.00023 0.00003
Te25 -0.00018 0.00074 0.00044
Te26 -0.00058 0.00076 0.00055
Te27 -0.00085 0.07085 -0.00117
Pb1 0.00129 -0.00163 -0.00385
Pb2 0.00054 0.00003 0.00016
Pb3 0.00051 -0.00156 0.00681

Te27 moved by 0.00023 0.00293 0.01471; energy -289569.462449
Sr1 0.00035 -0.00105 -0.00108
Sr2 -0.00032 0.00134 -0.00042
Sr3 0.00254 -0.00061 0.01817
Sn1 -0.00038 -0.00096 0.00120
Sn2 0.00002 -0.00129 0.00003
Sn3 -0.00016 0.00080 0.00064
Sn4 -0.00049 0.00016 -0.00276
Sn5 -0.00012 0.00083 -0.00108
Sn6 0.00015 0.00043 -0.00282
Sn7 0.00015 0.00004 -0.00010
Sn8 0.00020 -0.00039 0.00001
Sn9 -0.00029 0.00111 -0.00089
Te1 0.00005 0.00027 0.00054
Te2 0.00046 0.00044 -0.00184
Te3 0.00066 0.00173 0.00392
Te4 0.00035 0.00012 0.00044
Te5 0.00074 0.00168 -0.00071
Te6 -0.00092 0.00028 -0.00022
Te7 0.00011 -0.00111 0.00129
Te8 0.00069 -0.00018 0.00005
Te9 0.00104 -0.00080 -0.00002
Te10 -0.00011 -0.00093 0.00066
Te11 -0.00425 0.00083 0.00671
Te12 -0.00034 -0.00024 -0.00008
Te13 0.00006 0.00042 0.00217
Te14 -0.00156 0.00471 0.00576
Te15 -0.00012 -0.00073 -0.00187
Te16 0.00000 0.00062 0.00062
Te17 0.00028 -0.00061 0.00078
Te18 -0.00076 -0.00053 0.00004
Te19 0.00020 0.00040 -0.00006
Te20 -0.00014 0.00034 0.00244
Te21 0.00082 -0.00088 0.00221
Te22 0.00014 -0.00072 -0.00027
Te23 0.00002 0.00678 0.00715
Te24 -0.00041 0.00078 -0.00215
Te25 -0.00025 0.00071 0.00098
Te26 -0.00061 0.00084 0.00116
Te27 -0.00104 -0.01351 -0.04558
Pb1 0.00104 -0.00036 0.00336
Pb2 0.00053 0.00003 -0.00018
Pb3 0.00169 -0.00077 0.00184

Te27 moved by -0.00023 -0.00293 -0.01471; energy -289569.462425
Sr1 0.00007 0.00065 -0.00015
Sr2 -0.00053 -0.00083 0.00004
Sr3 -0.00431 -0.00015 -0.01682
Sn1 -0.00044 -0.00124 0.00300
Sn2 0.00000 -0.00165 0.00052
Sn3 -0.00025 0.00068 0.00182
Sn4 0.00029 0.00010 0.00010
Sn5 -0.00010 0.00071 0.00044
Sn6 0.00005 0.00055 -0.00113
Sn7 0.00023 0.00049 0.00089
Sn8 0.00020 -0.00021 0.00082
Sn9 -0.00030 0.00113 -0.00125
Te1 -0.00017 0.00040 -0.00133
Te2 -0.00034 -0.00191 -0.00378
Te3 0.00029 -0.00096 -0.00412
Te4 0.00030 0.00024 -0.00038
Te5 -0.00061 -0.00305 0.00239
Te6 -0.00077 0.00007 0.00027
Te7 0.00042 -0.00038 -0.00080
Te8 0.00028 -0.00002 -0.00111
Te9 0.00037 0.00108 -0.00001
Te10 -0.00009 -0.00078 -0.00162
Te11 0.00101 0.00035 -0.00779
Te12 -0.00035 -0.00037 -0.00024
Te13 0.00030 0.00035 0.00066
Te14 -0.00172 -0.00419 -0.00634
Te15 -0.00059 0.00044 0.00157
Te16 0.00035 -0.00008 -0.00102
Te17 0.00034 -0.00057 0.00004
Te18 0.00339 0.00061 0.00140
Te19 0.00016 0.00017 -0.00033
Te20 -0.00048 0.00234 0.00080
Te21 0.00141 0.00093 -0.00399
Te22 0.00018 -0.00065 -0.00088
Te23 -0.00200 -0.00760 -0.00696
Te24 0.00006 -0.00046 0.00203
Te25 -0.00009 0.00074 -0.00002
Te26 -0.00065 0.00062 -0.00011
Te27 0.00244 0.01415 0.04265
Pb1 0.00047 -0.00110 -0.00112
Pb2 0.00054 -0.00005 0.00052
Pb3 0.00065 -0.00055 0.00137

Pb1 moved by 0.01500 0.00000 0.00000; energy -289569.462563
Sr1 0.00022 -0.00019 -0.00048
Sr2 -0.00058 0.00152 -0.00044
Sr3 -0.00119 -0.00155 -0.00007
Sn1 -0.00083 -0.00167 0.00378
Sn2 0.00004 -0.00141 0.00019
Sn3 -0.00015 0.00060 0.00115
Sn4 -0.00064 0.00070 0.00004
Sn5 0.00034 0.00075 -0.00165
Sn6 0.00050 0.00050 -0.00226
Sn7 0.00021 0.00042 0.00039
Sn8 0.00018 -0.00017 0.00042
Sn9 0.00185 0.00016 -0.00153
Te1 -0.00005 0.00039 -0.00017
Te2 0.01617 0.01127 -0.00076
Te3 0.00047 0.00047 -0.00007
Te4 0.00013 0.00030 0.00001
Te5 -0.00029 -0.00120 0.00057
Te6 -0.00090 0.00026 0.00021
Te7 0.00061 -0.00074 0.00237
Te8 0.00047 -0.00011 -0.00042
Te9 0.00048 0.00016 -0.00035
Te10 -0.00021 -0.00089 0.00010
Te11 0.01216 -0.01017 0.00124
Te12 -0.00035 -0.00043 -0.00040
Te13 0.00000 0.00033 0.00138
Te14 0.00136 0.00015 -0.00250
Te15 -0.00042 -0.00018 -0.00075
Te16 -0.00078 0.00020 -0.00035
Te17 0.00035 -0.00055 0.00047
Te18 0.00139 0.00124 0.00031
Te19 0.00018 0.00023 -0.00028
Te20 -0.00200 0.00164 0.00183
Te21 0.00116 0.00006 -0.00034
Te22 0.00010 -0.00068 -0.00054
Te23 -0.00103 -0.00012 0.00007
Te24 -0.00018 0.00015 -0.00036
Te25 -0.00117 0.00083 0.00033
Te26 -0.00060 0.00068 0.00070
Te27 -0.00047 -0.00020 -0.00078
Pb1 -0.03000 -0.00260 -0.00282
Pb2 0.00057 -0.00019 0.00008
Pb3 0.00288 0.00004 0.00172

Pb1 moved by -0.01500 0.00000 0.00000; energy -289569.462530
Sr1 0.00020 -0.00024 -0.00076
Sr2 -0.00028 -0.00098 0.00004
Sr3 -0.00076 0.00081 0.00067
Sn1 0.00000 -0.00051 0.00040
Sn2 -0.00002 -0.00153 0.00036
Sn3 -0.00026 0.00088 0.00131
Sn4 0.00041 -0.00046 -0.00274
Sn5 -0.00055 0.00080 0.00105
Sn6 -0.00028 0.00048 -0.00167
Sn7 0.00017 0.00011 0.00040
Sn8 0.00023 -0.00044 0.00041
Sn9 -0.00227 0.00208 -0.00059
Te1 -0.00007 0.00027 -0.00060
Te2 -0.01667 -0.01357 -0.00517
Te3 0.00047 0.00029 -0.00018
Te4 0.00051 0.00006 0.00006
Te5 0.00053 -0.00015 0.00108
Te6 -0.00079 0.00008 -0.00018
Te7 -0.00008 -0.00077 -0.00191
Te8 0.00051 -0.00009 -0.00063
Te9 0.00092 0.00032 0.00034
Te10 0.00001 -0.00083 -0.00108
Te11 -0.01604 0.01213 -0.00237
Te12 -0.00034 -0.00018 0.00010
Te13 0.00035 0.00044 0.00147
Te14 -0.00467 0.00037 0.00207
Te15 -0.00028 -0.00011 0.00040
Te16 0.00108 0.00036 -0.00004
Te17 0.00027 -0.00063 0.00035
Te18 0.00119 -0.00137 0.00116
Te19 0.00018 0.00035 -0.00010
Te20 0.00129 0.00106 0.00135
Te21 0.00107 -0.00001 -0.00142
Te22 0.00022 -0.00069 -0.00062
Te23 -0.00086 -0.00080 0.00011
Te24 -0.00018 0.00015 0.00022
Te25 0.00079 0.00062 0.00063
Te26 -0.00066 0.00078 0.00036
Te27 0.00175 0.00089 -0.00161
Pb1 0.03285 0.00131 0.00550
Pb2 0.00051 0.00017 0.00025
Pb3 -0.00044 -0.00145 0.00161

Pb1 moved by 0.00001 0.01500 0.00000; energy -289569.462399
Sr1 0.00027 0.00036 -0.00054
Sr2 -0.00050 -0.00029 -0.00080
Sr3 -0.00073 -0.00107 0.00111
Sn1 -0.00065 -0.00245 0.01394
Sn2 -0.00002 -0.00135 0.00022
Sn3 -0.00021 0.00100 0.00253
Sn4 0.00009 -0.00067 -0.01399
Sn5 -0.00009 0.00130 -0.00058
Sn6 0.00012 0.00251 -0.00153
Sn7 0.00011 0.00037 -0.00072
Sn8 0.00021 -0.00035 -0.00091
Sn9 0.00071 0.01810 -0.00100
Te1 -0.00003 0.00034 -0.00101
Te2 0.01157 0.01314 -0.00233
Te3 0.00045 0.00030 -0.00067
Te4 0.00022 -0.00008 -0.00211
Te5 0.00054 0.00054 0.00131
Te6 -0.00104 -0.00005 -0.00123
Te7 0.00033 -0.00059 0.00044
Te8 0.00060 -0.00006 -0.00005
Te9 -0.00020 -0.00058 -0.00048
Te10 -0.00002 -0.00121 -0.00075
Te11 -0.01216 0.01376 -0.00170
Te12 -0.00024 -0.00045 0.00082
Te13 0.00026 0.00004 0.00369
Te14 0.00085 -0.00343 -0.00112
Te15 -0.00039 0.00022 0.00046
Te16 0.00015 -0.00126 0.00219
Te17 0.00037 -0.00055 0.00043
Te18 0.00021 0.00037 0.00147
Te19 0.00024 0.00044 0.00082
Te20 -0.00082 -0.00833 0.00229
Te21 0.00111 0.00007 -0.00135
Te22 0.00017 -0.00080 -0.00047
Te23 -0.00025 0.00011 -0.00152
Te24 -0.00029 -0.00004 0.00047
Te25 -0.00012 -0.00078 -0.00188
Te26 -0.00052 0.00057 0.00003
Te27 -0.00048 0.00122 -0.00100
Pb1 -0.00061 -0.04635 0.00063
Pb2 0.00054 -0.00005 0.00106
Pb3 0.00029 0.01602 0.00386

Pb1 moved by -0.00001 -0.01500 0.00000; energy -289569.462479
Sr1 0.00015 -0.00079 -0.00070
Sr2 -0.00034 0.00086 0.00042
Sr3 -0.00121 0.00030 -0.00050
Sn1 -0.00017 0.00024 -0.00980
Sn2 0.00004 -0.00159 0.00033
Sn3 -0.00019 0.00047 -0.00007
Sn4 -0.00031 0.00095 0.01127
Sn5 -0.00013 0.00026 -0.00004
Sn6 0.00008 -0.00154 -0.00239
Sn7 0.00027 0.00016 0.00150
Sn8 0.00020 -0.00025 0.00173
Sn9 -0.00127 -0.01596 -0.00118
Te1 -0.00009 0.00033 0.00024
Te2 -0.01206 -0.01562 -0.00365
Te3 0.00049 0.00046 0.00042
Te4 0.00042 0.00044 0.00220
Te5 -0.00030 -0.00192 0.00033
Te6 -0.00065 0.00039 0.00127
Te7 0.00020 -0.00092 0.00005
Te8 0.00037 -0.00013 -0.00100
Te9 0.00161 0.00108 0.00049
Te10 -0.00018 -0.00051 -0.00021
Te11 0.00829 -0.01161 0.00050
Te12 -0.00045 -0.00015 -0.00114
Te13 0.00010 0.00073 -0.00082
Te14 -0.00403 0.00398 0.00051
Te15 -0.00031 -0.00052 -0.00082
Te16 0.00018 0.00180 -0.00258
Te17 0.00025 -0.00064 0.00039
Te18 0.00240 -0.00047 -0.00005
Te19 0.00012 0.00014 -0.00120
Te20 0.00019 0.01104 0.00093
Te21 0.00112 -0.00002 -0.00040
Te22 0.00016 -0.00057 -0.00068
Te23 -0.00163 -0.00100 0.00167
Te24 -0.00007 0.00034 -0.00061
Te25 -0.00023 0.00225 0.00284
Te26 -0.00074 0.00089 0.00104
Te27 0.00177 -0.00060 -0.00142
Pb1 0.00335 0.04502 0.00254
Pb2 0.00054 0.00003 -0.00074
Pb3 0.00205 -0.01733 -0.00060

Pb1 moved by 0.00023 0.00293 0.01471; energy -289569.462377
Sr1 0.00013 -0.00030 -0.00017
Sr2 -0.00028 -0.00102 0.00130
Sr3 -0.00067 0.00092 0.00190
Sn1 0.00018 0.00265 0.00680
Sn2 0.00002 -0.00154 0.00061
Sn3 -0.00020 0.00149 0.00216
Sn4 0.00056 -0.00403 -0.00131
Sn5 0.00034 0.00102 0.00570
Sn6 0.00011 0.00081 -0.00045
Sn7 0.00025 -0.00022 0.00112
Sn8 0.00025 -0.00092 0.00067
Sn9 -0.00013 0.00692 -0.00176
Te1 -0.00014 0.00021 -0.00156
Te2 0.00758 0.00845 -0.00105
Te3 0.00037 0.00011 -0.00147
Te4 0.00012 -0.00069 -0.00203
Te5 0.00154 -0.00024 0.00100
Te6 -0.00064 0.00001 0.00099
Te7 0.00028 -0.00070 -0.00584
Te8 0.00031 -0.00011 -0.00125
Te9 -0.00011 0.00096 0.00045
Te10 -0.00006 -0.00069 -0.00271
Te11 0.00047 -0.00256 0.00195
Te12 -0.00039 0.00006 -0.00079
Te13 0.00004 0.00088 0.00041
Te14 -0.00829 0.00065 0.01355
Te15 -0.00034 0.00001 0.00213
Te16 0.00014 0.00056 -0.00021
Te17 0.00030 -0.00053 -0.00014
Te18 -0.00074 -0.00631 0.00200
Te19 0.00020 0.00048 -0.00055
Te20 -0.00103 -0.00094 0.00036
Te21 0.00101 -0.00011 -0.00260
Te22 0.00012 -0.00067 -0.00088
Te23 -0.00007 -0.00120 0.00022
Te24 -0.00010 0.00014 0.00221
Te25 -0.00017 0.00001 -0.00029
Te26 -0.00065 0.00068 -0.00061
Te27 0.00200 0.00553 0.00012
Pb1 -0.00392 -0.01042 -0.02105
Pb2 0.00052 0.00038 0.00132
Pb3 0.00112 0.00025 -0.00023

Pb1 moved by -0.00023 -0.00293 -0.01471; energy -289569.462830
Sr1 0.00029 -0.00013 -0.00113
Sr2 -0.00056 0.00157 -0.00174
Sr3 -0.00127 -0.00169 -0.00135
Sn1 -0.00101 -0.00496 -0.00249
Sn2 0.00001 -0.00140 -0.00006
Sn3 -0.00020 -0.00003 0.00032
Sn4 -0.00078 0.00439 -0.00119
Sn5 -0.00057 0.00052 -0.00644
Sn6 0.00009 0.00016 -0.00341
Sn7 0.00012 0.00077 -0.00033
Sn8 0.00015 0.00032 0.00017
Sn9 -0.00046 -0.00462 -0.00035
Te1 0.00003 0.00046 0.00081
Te2 -0.00759 -0.01024 -0.00457
Te3 0.00058 0.00066 0.00125
Te4 0.00053 0.00108 0.00211
Te5 -0.00127 -0.00109 0.00066
Te6 -0.00106 0.00034 -0.00097
Te7 0.00024 -0.00083 0.00634
Te8 0.00067 -0.00009 0.00021
Te9 0.00150 -0.00044 -0.00043
Te10 -0.00014 -0.00103 0.00180
Te11 -0.00371 0.00381 -0.00279
Te12 -0.00029 -0.00067 0.00050
Te13 0.00032 -0.00012 0.00243
Te14 0.00471 -0.00012 -0.01339
Te15 -0.00036 -0.00030 -0.00251
Te16 0.00019 -0.00003 -0.00023
Te17 0.00032 -0.00066 0.00096
Te18 0.00332 0.00603 -0.00049
Te19 0.00015 0.00010 0.00016
Te20 0.00040 0.00366 0.00278
Te21 0.00122 0.00017 0.00087
Te22 0.00021 -0.00069 -0.00029
Te23 -0.00177 0.00025 -0.00004
Te24 -0.00025 0.00015 -0.00240
Te25 -0.00017 0.00146 0.00120
Te26 -0.00061 0.00078 0.00169
Te27 -0.00066 -0.00470 -0.00244
Pb1 0.00593 0.00935 0.02233
Pb2 0.00055 -0.00041 -0.00100
Pb3 0.00120 -0.00176 0.00352

Pb2 moved by 0.01500 0.00000 0.00000; energy -289569.462570
Sr1 0.00023 -0.00018 -0.00067
Sr2 -0.00040 0.00026 -0.00019
Sr3 -0.00065 -0.00037 0.00015
Sn1 0.00024 -0.00108 0.00204
Sn2 0.00648 -0.00143 0.00002
Sn3 0.00043 0.00077 0.00142
Sn4 -0.00014 0.00013 -0.00131
Sn5 0.00048 0.00069 -0.00028
Sn6 0.00006 0.00049 -0.00190
Sn7 0.00684 0.00044 0.00041
Sn8 0.00084 -0.00027 0.00038
Sn9 -0.00027 0.00112 -0.00105
Te1 0.01026 -0.00043 -0.00045
Te2 -0.00010 -0.00072 -0.00278
Te3 0.00039 0.00038 -0.00008
Te4 0.00076 0.00023 0.00035
Te5 0.00012 -0.00068 0.00087
Te6 -0.00049 0.00022 0.00009
Te7 0.00012 -0.00082 0.00028
Te8 0.00043 0.00000 -0.00035
Te9 0.00070 0.00027 0.00001
Te10 0.00951 -0.00109 -0.00051
Te11 -0.00165 0.00061 -0.00045
Te12 -0.00042 -0.00035 -0.00011
Te13 -0.00068 0.00033 0.00143
Te14 -0.00157 0.00026 -0.00031
Te15 0.00015 -0.00041 -0.00084
Te16 0.00040 0.00025 -0.00021
Te17 0.00016 -0.00030 0.00053
Te18 0.00130 -0.00008 0.00071
Te19 -0.00633 -0.00002 -0.00015
Te20 -0.00029 0.00132 0.00159
Te21 0.00110 0.00010 -0.00085
Te22 -0.00080 -0.00078 -0.00055
Te23 -0.00094 -0.00046 0.00010
Te24 0.00036 -0.00001 0.00018
Te25 -0.00030 0.00075 0.00045
Te26 0.00015 0.00041 0.00045
Te27 0.00061 0.00034 -0.00121
Pb1 0.00077 -0.00070 0.00117
Pb2 -0.02903 0.00150 0.00001
Pb3 0.00117 -0.00068 0.00165

Pb2 moved by -0.01500 0.00000 0.00000; energy -289569.462550
Sr1 0.00019 -0.00024 -0.00058
Sr2 -0.00044 0.00028 -0.00020
Sr3 -0.00129 -0.00039 0.00046
Sn1 -0.00106 -0.00112 0.00213
Sn2 -0.00646 -0.00150 0.00053
Sn3 -0.00084 0.00070 0.00109
Sn4 -0.00007 0.00014 -0.00134
Sn5 -0.00070 0.00087 -0.00032
Sn6 0.00014 0.00048 -0.00203
Sn7 -0.00645 0.00009 0.00039
Sn8 -0.00044 -0.00034 0.00043
Sn9 -0.00032 0.00110 -0.00108
Te1 -0.01037 0.00024 -0.00032
Te2 0.00023 -0.00072 -0.00286
Te3 0.00055 0.00039 -0.00015
Te4 -0.00012 0.00013 -0.00039
Te5 0.00013 -0.00068 0.00078
Te6 -0.00121 0.00012 -0.00003
Te7 0.00041 -0.00071 0.00021
Te8 0.00055 -0.00019 -0.00072
Te9 0.00071 0.00023 0.00000
Te10 -0.00974 0.00022 -0.00044
Te11 -0.00165 0.00057 -0.00043
Te12 -0.00027 -0.00025 -0.00020
Te13 0.00104 0.00045 0.00142
Te14 -0.00158 0.00027 -0.00033
Te15 -0.00086 0.00012 0.00044
Te16 -0.00006 0.00030 -0.00019
Te17 0.00046 -0.00090 0.00027
Te18 0.00132 -0.00005 0.00072
Te19 0.00668 0.00060 -0.00023
Te20 -0.00032 0.00139 0.00161
Te21 0.00113 -0.00005 -0.00090
Te22 0.00113 -0.00060 -0.00059
Te23 -0.00093 -0.00045 0.00007
Te24 -0.00071 0.00031 -0.00039
Te25 -0.00004 0.00072 0.00050
Te26 -0.00141 0.00105 0.00068
Te27 0.00071 0.00034 -0.00119
Pb1 0.00071 -0.00070 0.00120
Pb2 0.03012 -0.00151 0.00036
Pb3 0.00115 -0.00072 0.00165

Pb2 moved by 0.00001 0.01500 0.00000; energy -289569.462420
Sr1 0.00021 0.00047 -0.00083
Sr2 -0.00040 0.00077 -0.00002
Sr3 -0.00091 -0.00117 0.00039
Sn1 -0.00042 -0.00059 0.00212
Sn2 0.00002 0.01822 -0.00025
Sn3 -0.00023 0.00118 -0.00700
Sn4 -0.00010 0.00031 -0.00092
Sn5 -0.00020 0.00114 0.00688
Sn6 0.00013 0.00054 -0.00252
Sn7 0.00030 0.02041 0.00142
Sn8 0.00021 0.00125 0.00035
Sn9 0.00003 0.00123 -0.00160
Te1 -0.00040 0.00967 0.00107
Te2 0.00006 -0.00073 -0.00290
Te3 0.00058 0.00041 0.00245
Te4 0.00033 0.00129 -0.00061
Te5 0.00008 -0.00070 0.00098
Te6 -0.00150 0.00108 0.00000
Te7 0.00025 -0.00112 -0.00158
Te8 0.00071 0.00039 -0.00038
Te9 0.00070 0.00031 0.00016
Te10 -0.00077 0.00860 -0.00066
Te11 -0.00161 0.00059 -0.00043
Te12 -0.00032 -0.00065 -0.00019
Te13 0.00006 -0.00137 0.00047
Te14 -0.00143 0.00024 -0.00062
Te15 -0.00065 0.00014 0.00719
Te16 0.00019 0.00108 -0.00020
Te17 0.00096 -0.00038 0.00021
Te18 0.00124 -0.00007 0.00056
Te19 -0.00007 -0.01341 0.00001
Te20 -0.00041 0.00124 0.00161
Te21 0.00114 0.00005 -0.00280
Te22 0.00010 -0.00264 0.00055
Te23 -0.00102 -0.00052 0.00039
Te24 -0.00081 0.00027 -0.00873
Te25 -0.00033 0.00042 0.00241
Te26 -0.00016 0.00082 0.00042
Te27 0.00066 0.00030 -0.00116
Pb1 0.00056 -0.00073 0.00160
Pb2 0.00202 -0.04761 0.00066
Pb3 0.00122 -0.00075 0.00154

Pb2 moved by -0.00001 -0.01500 0.00000; energy -289569.462430
Sr1 0.00021 -0.00089 -0.00042
Sr2 -0.00044 -0.00023 -0.00038
Sr3 -0.00103 0.00041 0.00021
Sn1 -0.00040 -0.00161 0.00207
Sn2 0.00001 -0.02122 0.00080
Sn3 -0.00017 0.00030 0.00955
Sn4 -0.00012 -0.00004 -0.00172
Sn5 -0.00002 0.00040 -0.00745
Sn6 0.00008 0.00044 -0.00141
Sn7 0.00008 -0.01979 -0.00063
Sn8 0.00020 -0.00186 0.00048
Sn9 -0.00062 0.00100 -0.00053
Te1 0.00030 -0.01015 -0.00184
Te2 0.00007 -0.00072 -0.00274
Te3 0.00036 0.00036 -0.00267
Te4 0.00032 -0.00093 0.00055
Te5 0.00016 -0.00066 0.00067
Te6 -0.00019 -0.00074 0.00005
Te7 0.00027 -0.00039 0.00205
Te8 0.00027 -0.00057 -0.00067
Te9 0.00071 0.00018 -0.00015
Te10 0.00053 -0.00920 -0.00029
Te11 -0.00169 0.00059 -0.00046
Te12 -0.00036 0.00005 -0.00011
Te13 0.00029 0.00214 0.00236
Te14 -0.00171 0.00029 -0.00002
Te15 -0.00006 -0.00041 -0.00760
Te16 0.00015 -0.00053 -0.00022
Te17 -0.00034 -0.00082 0.00061
Te18 0.00137 -0.00007 0.00088
Te19 0.00042 0.01398 -0.00041
Te20 -0.00020 0.00147 0.00159
Te21 0.00110 0.00000 0.00105
Te22 0.00022 0.00127 -0.00170
Te23 -0.00086 -0.00039 -0.00022
Te24 0.00045 0.00002 0.00851
Te25 -0.00001 0.00104 -0.00148
Te26 -0.00110 0.00063 0.00074
Te27 0.00066 0.00039 -0.00125
Pb1 0.00092 -0.00066 0.00077
Pb2 -0.00094 0.04760 -0.00030
Pb3 0.00110 -0.00064 0.00176

Pb2 moved by 0.00023 0.00293 0.01471; energy -289569.462609
Sr1 0.00027 -0.00070 -0.00041
Sr2 -0.00037 0.00102 0.00005
Sr3 -0.00078 -0.00059 0.00445
Sn1 -0.00059 -0.00107 0.01009
Sn2 -0.00018 0.00297 0.00170
Sn3 0.00019 -0.00830 -0.00059
Sn4 -0.00009 0.00070 -0.00082
Sn5 0.00019 0.00967 0.00140
Sn6 0.00010 0.00023 -0.00170
Sn7 0.00031 0.00337 0.00204
Sn8 0.00026 -0.00004 0.00090
Sn9 -0.00041 0.00004 -0.00048
Te1 0.00048 0.00135 0.00239
Te2 -0.00006 -0.00048 -0.00602
Te3 0.00052 0.00226 0.00017
Te4 -0.00015 0.00030 0.01974
Te5 0.00002 -0.00068 0.00039
Te6 -0.00127 0.00142 0.00019
Te7 0.00023 -0.00101 -0.00155
Te8 0.00245 0.00246 -0.00086
Te9 0.00079 0.00011 -0.00015
Te10 0.00002 0.00171 0.00134
Te11 -0.00156 0.00026 -0.00023
Te12 -0.00036 -0.00039 -0.00028
Te13 0.00014 -0.00183 0.00082
Te14 -0.00151 0.00013 -0.00103
Te15 -0.00022 0.00951 -0.00012
Te16 0.00016 0.00034 -0.00068
Te17 0.00063 -0.00358 0.00006
Te18 0.00140 0.00002 0.00027
Te19 0.00013 -0.00231 -0.00100
Te20 -0.00020 0.00171 0.00191
Te21 0.00144 -0.00201 -0.00150
Te22 0.00015 0.00095 -0.00070
Te23 -0.00095 -0.00034 -0.00018
Te24 -0.00402 -0.01047 -0.00265
Te25 -0.00015 0.00056 -0.00014
Te26 0.00044 0.00168 0.01285
Te27 0.00062 0.00034 -0.00154
Pb1 0.00062 0.00018 0.00225
Pb2 0.00021 -0.00880 -0.04230
Pb3 0.00109 -0.00070 0.00193

Pb2 moved by -0.00023 -0.00293 -0.01471; energy -289569.462317
Sr1 0.00015 0.00028 -0.00083
Sr2 -0.00047 -0.00047 -0.00045
Sr3 -0.00116 -0.00017 -0.00387
Sn1 -0.00023 -0.00113 -0.00586
Sn2 0.00021 -0.00583 -0.00118
Sn3 -0.00059 0.00968 0.00305
Sn4 -0.00013 -0.00044 -0.00181
Sn5 -0.00041 -0.00801 -0.00201
Sn6 0.00010 0.00075 -0.00220
Sn7 0.00007 -0.00292 -0.00127
Sn8 0.00014 -0.00057 -0.00008
Sn9 -0.00019 0.00219 -0.00166
Te1 -0.00063 -0.00064 -0.00315
Te2 0.00019 -0.00097 0.00038
Te3 0.00042 -0.00149 -0.00041
Te4 0.00078 0.00003 -0.01805
Te5 0.00022 -0.00068 0.00127
Te6 -0.00042 -0.00110 -0.00014
Te7 0.00030 -0.00051 0.00206
Te8 -0.00149 -0.00267 -0.00018
Te9 0.00062 0.00039 0.00015
Te10 -0.00021 -0.00345 -0.00230
Te11 -0.00174 0.00092 -0.00065
Te12 -0.00032 -0.00021 -0.00003
Te13 0.00021 0.00256 0.00201
Te14 -0.00163 0.00040 0.00039
Te15 -0.00049 -0.00991 -0.00025
Te16 0.00017 0.00021 0.00026
Te17 -0.00003 0.00244 0.00077
Te18 0.00121 -0.00016 0.00117
Te19 0.00023 0.00289 0.00061
Te20 -0.00041 0.00099 0.00130
Te21 0.00079 0.00205 -0.00027
Te22 0.00018 -0.00229 -0.00045
Te23 -0.00092 -0.00057 0.00035
Te24 0.00371 0.01088 0.00250
Te25 -0.00019 0.00090 0.00110
Te26 -0.00168 -0.00024 -0.01291
Te27 0.00070 0.00034 -0.00086
Pb1 0.00086 -0.00157 0.00012
Pb2 0.00084 0.00880 0.04205
Pb3 0.00123 -0.00070 0.00138

Pb3 moved by 0.01500 0.00000 0.00000; energy -289569.462565
Sr1 0.00009 -0.00155 -0.00094
Sr2 -0.00041 0.00037 -0.00006
Sr3 -0.00115 0.00077 -0.00004
Sn1 -0.00003 -0.00112 0.00183
Sn2 0.00006 -0.00132 0.00026
Sn3 -0.00017 0.00090 0.00126
Sn4 -0.00060 -0.00043 -0.00004
Sn5 -0.00014 0.00065 -0.00044
Sn6 -0.00030 0.00109 -0.00029
Sn7 0.00023 0.00004 0.00031
Sn8 0.00065 -0.00038 -0.00097
Sn9 0.00179 0.00196 -0.00151
Te1 -0.00005 0.00028 -0.00042
Te2 -0.00160 -0.00095 -0.00260
Te3 0.00035 0.00042 0.00041
Te4 0.00029 0.00016 0.00007
Te5 -0.00026 -0.00013 0.00062
Te6 -0.00079 0.00006 -0.00018
Te7 -0.00069 -0.00065 0.00019
Te8 0.00046 -0.00014 -0.00034
Te9 0.00084 -0.00110 -0.00035
Te10 -0.00011 -0.00083 -0.00022
Te11 0.01298 0.01182 0.00130
Te12 -0.00038 -0.00019 -0.00021
Te13 -0.00003 0.00051 0.00143
Te14 -0.00165 -0.00008 -0.00036
Te15 -0.00037 -0.00008 -0.00007
Te16 0.00049 0.00027 0.00209
Te17 0.00030 -0.00058 0.00049
Te18 0.00107 0.00002 0.00036
Te19 0.00006 0.00034 0.00037
Te20 0.01508 -0.01015 0.00349
Te21 0.00116 -0.00010 -0.00100
Te22 -0.00002 -0.00077 -0.00066
Te23 0.00205 -0.00037 -0.00222
Te24 -0.00024 0.00010 -0.00063
Te25 -0.00116 0.00069 0.00029
Te26 -0.00066 0.00078 0.00058
Te27 -0.00045 0.00100 -0.00078
Pb1 0.00247 -0.00157 0.00130
Pb2 0.00055 0.00005 0.00009
Pb3 -0.02971 0.00023 -0.00240

Pb3 moved by -0.01500 0.00000 0.00000; energy -289569.462527
Sr1 0.00032 0.00113 -0.00031
Sr2 -0.00043 0.00018 -0.00033
Sr3 -0.00080 -0.00153 0.00064
Sn1 -0.00077 -0.00107 0.00239
Sn2 -0.00004 -0.00162 0.00029
Sn3 -0.00024 0.00057 0.00120
Sn4 0.00037 0.00072 -0.00266
Sn5 -0.00008 0.00090 -0.00020
Sn6 0.00050 -0.00013 -0.00368
Sn7 0.00015 0.00050 0.00048
Sn8 -0.00024 -0.00023 0.00184
Sn9 -0.00221 0.00025 -0.00061
Te1 -0.00007 0.00038 -0.00036
Te2 0.00163 -0.00048 -0.00306
Te3 0.00059 0.00034 -0.00066
Te4 0.00035 0.00020 -0.00001
Te5 0.00051 -0.00123 0.00104
Te6 -0.00091 0.00028 0.00022
Te7 0.00118 -0.00087 0.00031
Te8 0.00052 -0.00006 -0.00071
Te9 0.00054 0.00158 0.00039
Te10 -0.00009 -0.00088 -0.00075
Te11 -0.01686 -0.01147 -0.00244
Te12 -0.00031 -0.00041 -0.00010
Te13 0.00037 0.00026 0.00142
Te14 -0.00150 0.00061 -0.00028
Te15 -0.00033 -0.00022 -0.00028
Te16 -0.00014 0.00028 -0.00252
Te17 0.00032 -0.00061 0.00033
Te18 0.00153 -0.00015 0.00107
Te19 0.00030 0.00025 -0.00077
Te20 -0.01631 0.01368 -0.00056
Te21 0.00107 0.00015 -0.00077
Te22 0.00034 -0.00060 -0.00049
Te23 -0.00409 -0.00052 0.00260
Te24 -0.00012 0.00020 0.00047
Te25 0.00077 0.00078 0.00068
Te26 -0.00060 0.00069 0.00049
Te27 0.00173 -0.00031 -0.00161
Pb1 -0.00086 0.00019 0.00109
Pb2 0.00053 -0.00007 0.00025
Pb3 0.03340 -0.00165 0.00602

Pb3 moved by 0.00001 0.01500 0.00000; energy -289569.462435
Sr1 0.00028 -0.00104 0.00005
Sr2 -0.00048 0.00086 -0.00040
Sr3 -0.00120 -0.00086 -0.00037
Sn1 -0.00041 0.00090 0.00165
Sn2 -0.00002 -0.00134 -0.00068
Sn3 -0.00019 0.00079 -0.00019
Sn4 -0.00027 -0.00084 0.01141
Sn5 -0.00011 0.00069 0.00097
Sn6 0.00030 -0.00074 -0.01360
Sn7 0.00030 0.00022 0.00148
Sn8 0.00020 0.00045 0.00068
Sn9 -0.00138 0.01798 -0.00090
Te1 -0.00007 0.00050 0.00044
Te2 0.00065 -0.01037 -0.00364
Te3 0.00045 0.00054 -0.00049
Te4 0.00030 0.00010 -0.00001
Te5 -0.00032 0.00049 0.00042
Te6 -0.00074 -0.00004 0.00067
Te7 0.00027 -0.00222 -0.00217
Te8 0.00043 -0.00022 -0.00104
Te9 0.00186 0.00069 -0.00079
Te10 -0.00015 -0.00059 -0.00107
Te11 0.00875 0.01407 0.00063
Te12 -0.00042 -0.00042 -0.00069
Te13 0.00007 0.00007 -0.00081
Te14 -0.00220 0.00068 0.00130
Te15 -0.00029 -0.00019 -0.00132
Te16 0.00020 0.00043 -0.00051
Te17 0.00030 -0.00062 0.00086
Te18 0.00223 -0.00084 0.00130
Te19 0.00013 -0.00016 -0.00059
Te20 -0.01195 0.01554 0.00100
Te21 0.00108 -0.00008 -0.00005
Te22 0.00026 -0.00093 0.00151
Te23 -0.00332 -0.00416 0.00080
Te24 -0.00016 0.00042 0.00053
Te25 -0.00024 -0.00084 0.00282
Te26 -0.00064 0.00075 0.00062
Te27 0.00176 0.00125 -0.00151
Pb1 0.00150 0.01594 -0.00115
Pb2 0.00056 -0.00006 0.00018
Pb3 0.00271 -0.04679 0.00272

Pb3 moved by -0.00001 -0.01500 0.00000; energy -289569.462438
Sr1 0.00013 0.00059 -0.00128
Sr2 -0.00036 -0.00031 0.00001
Sr3 -0.00074 0.00012 0.00098
Sn1 -0.00041 -0.00310 0.00257
Sn2 0.00004 -0.00160 0.00121
Sn3 -0.00021 0.00070 0.00265
Sn4 0.00005 0.00109 -0.01413
Sn5 -0.00011 0.00085 -0.00161
Sn6 -0.00010 0.00173 0.00959
Sn7 0.00008 0.00031 -0.00070
Sn8 0.00021 -0.00106 0.00016
Sn9 0.00082 -0.01566 -0.00127
Te1 -0.00005 0.00017 -0.00122
Te2 -0.00054 0.00892 -0.00199
Te3 0.00049 0.00022 0.00025
Te4 0.00035 0.00026 0.00007
Te5 0.00056 -0.00182 0.00122
Te6 -0.00095 0.00038 -0.00062
Te7 0.00025 0.00072 0.00267
Te8 0.00055 0.00002 -0.00001
Te9 -0.00045 -0.00024 0.00078
Te10 -0.00005 -0.00112 0.00011
Te11 -0.01264 -0.01392 -0.00184
Te12 -0.00026 -0.00018 0.00038
Te13 0.00028 0.00070 0.00369
Te14 -0.00095 -0.00017 -0.00195
Te15 -0.00041 -0.00010 0.00098
Te16 0.00014 0.00012 0.00009
Te17 0.00033 -0.00057 -0.00004
Te18 0.00038 0.00070 0.00013
Te19 0.00023 0.00074 0.00020
Te20 0.01073 -0.01184 0.00189
Te21 0.00115 0.00013 -0.00172
Te22 0.00006 -0.00044 -0.00263
Te23 0.00141 0.00323 -0.00060
Te24 -0.00020 -0.00012 -0.00068
Te25 -0.00011 0.00229 -0.00186
Te26 -0.00062 0.00070 0.00044
Te27 -0.00047 -0.00050 -0.00091
Pb1 0.00000 -0.01741 0.00347
Pb2 0.00051 0.00004 0.00016
Pb3 0.00088 0.04542 0.00138

Pb3 moved by 0.00023 0.00293 0.01471; energy -289569.462396
Sr1 0.00032 0.00103 0.00128
Sr2 -0.00051 0.00023 0.00022
Sr3 -0.00079 -0.00176 0.00152
Sn1 -0.00044 -0.00070 0.00339
Sn2 -0.00001 -0.00179 0.00100
Sn3 -0.00014 0.00019 0.00135
Sn4 0.00050 0.00399 0.00356
Sn5 -0.00005 0.00138 0.00065
Sn6 0.00081 -0.00395 -0.00207
Sn7 0.00031 0.00076 0.00168
Sn8 0.00067 -0.00018 0.00671
Sn9 -0.00052 0.00209 -0.00181
Te1 -0.00011 0.00039 -0.00061
Te2 -0.00043 -0.00226 -0.00426
Te3 0.00041 0.00030 -0.00199
Te4 0.00025 0.00014 -0.00032
Te5 0.00130 -0.00073 0.00074
Te6 -0.00087 -0.00011 0.00249
Te7 0.00027 -0.00169 -0.00075
Te8 0.00033 -0.00010 -0.00154
Te9 -0.00090 0.00659 0.00085
Te10 -0.00005 -0.00086 -0.00177
Te11 0.00453 0.00884 0.00248
Te12 -0.00041 -0.00057 -0.00161
Te13 -0.00005 -0.00033 -0.00064
Te14 -0.00111 0.00133 0.00048
Te15 -0.00052 -0.00027 0.00055
Te16 0.00021 0.00047 -0.00650
Te17 0.00039 -0.00039 -0.00033
Te18 0.00088 -0.00107 0.00137
Te19 0.00020 0.00015 -0.00258
Te20 0.00272 -0.00252 0.00316
Te21 0.00115 0.00034 -0.00140
Te22 0.00001 -0.00005 -0.00162
Te23 -0.00876 -0.00212 0.01433
Te24 0.00006 0.00061 0.00230
Te25 -0.00016 0.00091 0.00082
Te26 -0.00054 0.00052 0.00001
Te27 0.00253 -0.00458 -0.00001
Pb1 0.00097 0.00477 -0.00158
Pb2 0.00054 -0.00013 0.00046
Pb3 -0.00299 -0.00888 -0.01998

Pb3 moved by -0.00023 -0.00293 -0.01471; energy -289569.462824
Sr1 0.00009 -0.00147 -0.00256
Sr2 -0.00033 0.00032 -0.00067
Sr3 -0.00116 0.00101 -0.00097
Sn1 -0.00038 -0.00150 0.00091
Sn2 0.00003 -0.00114 -0.00046
Sn3 -0.00026 0.00130 0.00114
Sn4 -0.00073 -0.00383 -0.00610
Sn5 -0.00017 0.00015 -0.00127
Sn6 -0.00061 0.00502 -0.00173
Sn7 0.00007 -0.00024 -0.00090
Sn8 -0.00027 -0.00044 -0.00598
Sn9 -0.00008 0.00001 -0.00031
Te1 -0.00001 0.00026 -0.00016
Te2 0.00054 0.00084 -0.00145
Te3 0.00053 0.00048 0.00176
Te4 0.00039 0.00022 0.00037
Te5 -0.00103 -0.00063 0.00092
Te6 -0.00082 0.00045 -0.00249
Te7 0.00025 0.00020 0.00120
Te8 0.00065 -0.00009 0.00051
Te9 0.00230 -0.00592 -0.00074
Te10 -0.00015 -0.00085 0.00082
Te11 -0.00797 -0.00798 -0.00334
Te12 -0.00027 -0.00004 0.00132
Te13 0.00040 0.00112 0.00350
Te14 -0.00201 -0.00074 -0.00112
Te15 -0.00018 -0.00002 -0.00092
Te16 0.00012 0.00007 0.00609
Te17 0.00023 -0.00080 0.00116
Te18 0.00172 0.00089 0.00008
Te19 0.00016 0.00043 0.00224
Te20 -0.00326 0.00529 0.00008
Te21 0.00108 -0.00029 -0.00035
Te22 0.00032 -0.00134 0.00046
Te23 0.00643 0.00114 -0.01335
Te24 -0.00042 -0.00032 -0.00248
Te25 -0.00018 0.00053 0.00009
Te26 -0.00072 0.00094 0.00106
Te27 -0.00118 0.00516 -0.00234
Pb1 0.00052 -0.00610 0.00395
Pb2 0.00053 0.00011 -0.00013
Pb3 0.00584 0.00779 0.02219
```

The force constants are Φ(iα, jβ) = −ΔF(jβ)/Δu(iα), with the forces at rest taken off. In the first cell the force on Sr1 changes by -0.06178 eV/Å along its shift, so its spring that way is 0.06178/0.015 = 4.119 eV/Å² from this one sense. The two senses are averaged, and symmetry supplies the other atoms.

An exact Φ is symmetric, and each row sums to zero over the atoms, since moving the whole crystal costs nothing. The raw one is asymmetric by 3.9e-05 eV/Å² in root mean square and 0.00043 at most, and its sums miss zero by up to 0.00062. Both faults were taken out. That repair, weighted by the masses and applied to a mode's eigenvector, measures the mode's noise, which is taken as no less than the root-mean-square asymmetry divided by the mode's mean mass, weighted by the squared displacements. For the lowest mode its size is 8.15e-07 eV/Å²/amu, which is worth 521.47 × √8.15e-07 = 0.5 cm⁻¹. A mode whose frequency is under its own noise can't be told from zero.

Each site's own block of Φ gives the springs that hold it when all other atoms stand still, and the frequencies at which it would rattle alone:

| Site | Atoms | Principal springs (eV/Å²) | Lone frequencies (cm⁻¹) |
| --- | --- | --- | --- |
| Sr1 | 1 | 2.96 4.19 5.04 | 96 114 125 |
| Sr2 | 1 | 2.90 4.24 5.04 | 95 115 125 |
| Sr3 | 1 | 2.97 4.24 5.13 | 96 115 126 |
| Sn1 | 1 | 1.58 3.17 4.90 | 60 85 106 |
| Sn2 | 1 | 1.83 2.50 3.67 | 65 76 92 |
| Sn3 | 1 | 1.53 2.18 3.21 | 59 71 86 |
| Sn4 | 1 | 1.57 3.22 4.98 | 60 86 107 |
| Sn5 | 1 | 1.60 2.67 3.21 | 61 78 86 |
| Sn6 | 1 | 1.55 3.16 4.93 | 60 85 106 |
| Sn7 | 1 | 1.85 2.76 3.71 | 65 79 92 |
| Sn8 | 1 | 1.59 2.69 3.19 | 60 79 85 |
| Sn9 | 1 | 0.93 2.41 3.90 | 46 74 95 |
| Te1 | 1 | 2.94 3.11 3.58 | 79 81 87 |
| Te2 | 1 | 3.72 4.14 5.32 | 89 94 107 |
| Te3 | 1 | 3.99 5.04 6.45 | 92 104 117 |
| Te4 | 1 | 2.74 3.17 4.21 | 76 82 95 |
| Te5 | 1 | 1.77 3.48 4.97 | 61 86 103 |
| Te6 | 1 | 2.78 4.63 5.43 | 77 99 108 |
| Te7 | 1 | 3.05 3.17 3.33 | 81 82 84 |
| Te8 | 1 | 3.16 3.55 4.60 | 82 87 99 |
| Te9 | 1 | 2.82 3.04 4.15 | 77 81 94 |
| Te10 | 1 | 2.85 3.15 3.67 | 78 82 88 |
| Te11 | 1 | 3.36 3.90 5.65 | 85 91 110 |
| Te12 | 1 | 4.16 4.89 6.28 | 94 102 116 |
| Te13 | 1 | 2.93 3.27 4.21 | 79 84 95 |
| Te14 | 1 | 2.61 3.54 4.46 | 75 87 97 |
| Te15 | 1 | 3.62 5.21 5.79 | 88 105 111 |
| Te16 | 1 | 2.99 3.13 3.22 | 80 82 83 |
| Te17 | 1 | 2.60 3.21 3.92 | 74 83 91 |
| Te18 | 1 | 2.85 3.01 4.09 | 78 80 93 |
| Te19 | 1 | 3.15 3.18 3.58 | 82 82 87 |
| Te20 | 1 | 3.71 4.17 5.32 | 89 94 106 |
| Te21 | 1 | 3.95 4.92 6.47 | 92 102 117 |
| Te22 | 1 | 2.89 3.31 3.88 | 78 84 91 |
| Te23 | 1 | 2.54 3.59 4.46 | 74 88 97 |
| Te24 | 1 | 2.88 4.78 5.56 | 78 101 109 |
| Te25 | 1 | 2.89 3.09 3.31 | 78 81 84 |
| Te26 | 1 | 2.30 3.58 3.89 | 70 87 91 |
| Te27 | 1 | 2.99 3.92 4.70 | 80 91 100 |
| Pb1 | 1 | 1.35 2.17 3.07 | 42 53 63 |
| Pb2 | 1 | 1.96 2.87 3.19 | 51 61 65 |
| Pb3 | 1 | 1.34 2.20 3.08 | 42 54 64 |

### The modes

Dividing Φ by the square roots of the two masses gives the dynamical matrix, whose eigenvalues are the squared frequencies. Three are the crystal's rigid translations, which leaves 123 optical modes. The matrix was first split by the point group's representations, so that each mode has a label however close two frequencies lie. By symmetry the optical modes are 123A, allowed in both Raman and infrared spectra.

For the highest mode the eigenvalue is 0.0855 eV/Å²/amu, and 521.47 × √0.0855 = 152.5 cm⁻¹. The number of atoms that take part is the inverse of the sum of the squares of their shares of the kinetic energy.

| Mode | cm⁻¹ | THz | Symmetry | Allowed in | Atoms taking part | Kinetic energy and motion |
| --- | --- | --- | --- | --- | --- | --- |
| 1 | 12.6 | 0.38 | A | Raman and infrared | 15.8 | Te 43%, Pb 32%, Sn 21% |
| 2 | 14.1 | 0.42 | A | Raman and infrared | 23.5 | Te 55%, Sn 22%, Pb 16% |
| 3 | 17.9 | 0.54 | A | Raman and infrared | 20.4 | Te 59%, Pb 21%, Sn 17% |
| 4 | 18.7 | 0.56 | A | Raman and infrared | 20.7 | Te 73% |
| 5 | 19.4 | 0.58 | A | Raman and infrared | 4.4 | Pb 66%, Te 24% |
| 6 | 23.6 | 0.71 | A | Raman and infrared | 11.4 | Sn 62%, Te 27% |
| 7 | 24.2 | 0.72 | A | Raman and infrared | 14.0 | Sn 41%, Te 38%, Pb 20% |
| 8 | 25.8 | 0.77 | A | Raman and infrared | 10.0 | Te 66%, Sn 21%; stretches Te–Te |
| 9 | 28.3 | 0.85 | A | Raman and infrared | 7.2 | Pb 51%, Te 32% |
| 10 | 30.1 | 0.90 | A | Raman and infrared | 25.4 | Te 60%, Sn 33% |
| 11 | 31.8 | 0.95 | A | Raman and infrared | 23.4 | Te 72% |
| 12 | 32.2 | 0.96 | A | Raman and infrared | 15.7 | Sn 60%, Te 35% |
| 13 | 32.4 | 0.97 | A | Raman and infrared | 23.2 | Te 51%, Sn 42% |
| 14 | 34.0 | 1.02 | A | Raman and infrared | 24.3 | Te 43%, Sn 42% |
| 15 | 35.1 | 1.05 | A | Raman and infrared | 26.0 | Te 70% |
| 16 | 36.1 | 1.08 | A | Raman and infrared | 14.4 | Te 46%, Sn 28%, Pb 21% |
| 17 | 38.0 | 1.14 | A | Raman and infrared | 13.1 | Te 52%, Pb 26%, Sn 20%; stretches Sn–Te |
| 18 | 38.2 | 1.15 | A | Raman and infrared | 15.0 | Te 46%, Pb 27%, Sn 24% |
| 19 | 41.5 | 1.24 | A | Raman and infrared | 5.3 | Pb 61%, Te 30% |
| 20 | 41.8 | 1.25 | A | Raman and infrared | 21.6 | Te 61%, Sn 17% |
| 21 | 43.8 | 1.31 | A | Raman and infrared | 19.5 | Te 56%, Sn 23%; stretches Sn–Te |
| 22 | 44.6 | 1.34 | A | Raman and infrared | 24.0 | Te 63%, Sn 22% |
| 23 | 46.0 | 1.38 | A | Raman and infrared | 23.8 | Te 66%, Sn 15% |
| 24 | 46.1 | 1.38 | A | Raman and infrared | 13.8 | Te 74%, Sr 23% |
| 25 | 47.3 | 1.42 | A | Raman and infrared | 19.9 | Te 73%, Sn 18% |
| 26 | 48.1 | 1.44 | A | Raman and infrared | 13.3 | Te 64%, Pb 19% |
| 27 | 49.3 | 1.48 | A | Raman and infrared | 19.2 | Te 56%, Pb 22%, Sn 16% |
| 28 | 50.3 | 1.51 | A | Raman and infrared | 14.6 | Te 66% |
| 29 | 51.7 | 1.55 | A | Raman and infrared | 18.1 | Te 49%, Sn 42% |
| 30 | 52.7 | 1.58 | A | Raman and infrared | 20.7 | Te 54%, Sn 31% |
| 31 | 53.4 | 1.60 | A | Raman and infrared | 13.2 | Te 57%, Sn 25%, Pb 17%; stretches Sn–Te |
| 32 | 53.8 | 1.61 | A | Raman and infrared | 12.7 | Te 77% |
| 33 | 55.4 | 1.66 | A | Raman and infrared | 15.6 | Te 46%, Sn 37%, Pb 15% |
| 34 | 55.9 | 1.68 | A | Raman and infrared | 15.5 | Sn 43%, Te 36%, Pb 20%; stretches Sn–Te |
| 35 | 56.8 | 1.70 | A | Raman and infrared | 18.5 | Te 51%, Sn 38% |
| 36 | 57.3 | 1.72 | A | Raman and infrared | 12.7 | Sn 56%, Te 34% |
| 37 | 58.0 | 1.74 | A | Raman and infrared | 15.6 | Sn 47%, Te 45%; stretches Sn–Te |
| 38 | 58.5 | 1.75 | A | Raman and infrared | 15.3 | Sn 48%, Te 41%; stretches Sn–Te |
| 39 | 58.7 | 1.76 | A | Raman and infrared | 10.8 | Sn 61%, Te 33%; stretches Sn–Te |
| 40 | 60.4 | 1.81 | A | Raman and infrared | 15.3 | Te 60%, Sn 31% |
| 41 | 60.7 | 1.82 | A | Raman and infrared | 10.7 | Sn 60%, Te 38%; stretches Sn–Te |
| 42 | 62.4 | 1.87 | A | Raman and infrared | 21.5 | Te 49%, Sn 47%; stretches Sn–Te |
| 43 | 62.7 | 1.88 | A | Raman and infrared | 11.2 | Sn 65%, Te 30%; stretches Sn–Te |
| 44 | 63.2 | 1.89 | A | Raman and infrared | 7.9 | Sn 70%, Te 28%; stretches Sn–Te |
| 45 | 63.7 | 1.91 | A | Raman and infrared | 24.6 | Te 66%, Sn 27%; stretches Sn–Te |
| 46 | 64.5 | 1.93 | A | Raman and infrared | 15.2 | Te 74% |
| 47 | 65.9 | 1.98 | A | Raman and infrared | 17.8 | Sn 46%, Te 43%; stretches Sn–Te |
| 48 | 66.3 | 1.99 | A | Raman and infrared | 9.3 | Te 54%, Sn 44%; stretches Sn–Te |
| 49 | 66.5 | 1.99 | A | Raman and infrared | 17.0 | Te 51%, Sn 40%; stretches Sn–Te |
| 50 | 68.6 | 2.06 | A | Raman and infrared | 8.2 | Te 77% |
| 51 | 71.1 | 2.13 | A | Raman and infrared | 17.3 | Te 61%, Sn 32%; stretches Sn–Te |
| 52 | 71.4 | 2.14 | A | Raman and infrared | 11.2 | Te 73%, Sn 16%; stretches Sn–Te |
| 53 | 72.3 | 2.17 | A | Raman and infrared | 24.3 | Te 62%, Sn 31% |
| 54 | 73.8 | 2.21 | A | Raman and infrared | 15.9 | Te 68%, Sn 23% |
| 55 | 75.8 | 2.27 | A | Raman and infrared | 10.6 | Te 72%, Sr 22% |
| 56 | 77.0 | 2.31 | A | Raman and infrared | 18.8 | Te 68%, Sn 17% |
| 57 | 77.7 | 2.33 | A | Raman and infrared | 17.2 | Te 73%, Sn 17% |
| 58 | 78.2 | 2.35 | A | Raman and infrared | 18.7 | Te 79% |
| 59 | 79.2 | 2.37 | A | Raman and infrared | 21.3 | Te 69%, Sn 27% |
| 60 | 81.6 | 2.45 | A | Raman and infrared | 8.3 | Te 75%, Sn 17%; stretches Sn–Te |
| 61 | 81.7 | 2.45 | A | Raman and infrared | 17.8 | Te 75%, Sn 18%; stretches Sn–Te |
| 62 | 82.1 | 2.46 | A | Raman and infrared | 18.4 | Te 82%, Sn 16% |
| 63 | 83.6 | 2.51 | A | Raman and infrared | 14.5 | Te 76%, Sn 19% |
| 64 | 85.2 | 2.56 | A | Raman and infrared | 13.0 | Te 74%, Sn 20% |
| 65 | 85.5 | 2.56 | A | Raman and infrared | 14.5 | Te 74%, Sn 22% |
| 66 | 86.4 | 2.59 | A | Raman and infrared | 21.0 | Te 82% |
| 67 | 86.9 | 2.60 | A | Raman and infrared | 15.9 | Te 89% |
| 68 | 87.5 | 2.62 | A | Raman and infrared | 14.0 | Te 91% |
| 69 | 88.1 | 2.64 | A | Raman and infrared | 13.1 | Te 88% |
| 70 | 88.3 | 2.65 | A | Raman and infrared | 11.5 | Te 90% |
| 71 | 88.6 | 2.66 | A | Raman and infrared | 8.8 | Te 91% |
| 72 | 89.1 | 2.67 | A | Raman and infrared | 8.5 | Te 93% |
| 73 | 89.6 | 2.69 | A | Raman and infrared | 16.8 | Te 92% |
| 74 | 90.4 | 2.71 | A | Raman and infrared | 16.9 | Te 88% |
| 75 | 91.7 | 2.75 | A | Raman and infrared | 14.8 | Te 88% |
| 76 | 92.2 | 2.76 | A | Raman and infrared | 8.4 | Te 79% |
| 77 | 92.6 | 2.78 | A | Raman and infrared | 6.9 | Te 84%; stretches Sn–Te |
| 78 | 93.0 | 2.79 | A | Raman and infrared | 16.1 | Te 86%; stretches Sn–Te |
| 79 | 93.7 | 2.81 | A | Raman and infrared | 11.1 | Te 85%; stretches Sn–Te |
| 80 | 94.5 | 2.83 | A | Raman and infrared | 19.6 | Te 85% |
| 81 | 94.8 | 2.84 | A | Raman and infrared | 18.2 | Te 87% |
| 82 | 96.4 | 2.89 | A | Raman and infrared | 10.2 | Te 82%, Sn 17%; stretches Sn–Te |
| 83 | 97.1 | 2.91 | A | Raman and infrared | 21.9 | Te 87% |
| 84 | 97.4 | 2.92 | A | Raman and infrared | 14.0 | Te 88%; stretches Sn–Te |
| 85 | 97.9 | 2.94 | A | Raman and infrared | 5.0 | Te 81%, Sn 19%; stretches Sn–Te |
| 86 | 98.6 | 2.95 | A | Raman and infrared | 14.6 | Te 83%; stretches Sn–Te |
| 87 | 99.7 | 2.99 | A | Raman and infrared | 10.0 | Te 84%; stretches Sn–Te |
| 88 | 100.0 | 3.00 | A | Raman and infrared | 17.5 | Te 90%; stretches Sn–Te and Te–Te |
| 89 | 100.3 | 3.01 | A | Raman and infrared | 7.1 | Te 85%; stretches Sn–Te |
| 90 | 100.7 | 3.02 | A | Raman and infrared | 13.4 | Te 80%; stretches Sn–Te |
| 91 | 102.8 | 3.08 | A | Raman and infrared | 17.1 | Te 82%; stretches Te–Te |
| 92 | 103.9 | 3.11 | A | Raman and infrared | 11.5 | Te 85% |
| 93 | 104.7 | 3.14 | A | Raman and infrared | 10.7 | Te 79% |
| 94 | 104.8 | 3.14 | A | Raman and infrared | 19.7 | Te 76%, Sr 17% |
| 95 | 105.7 | 3.17 | A | Raman and infrared | 16.0 | Te 72%, Sn 19%; stretches Sn–Te |
| 96 | 110.8 | 3.32 | A | Raman and infrared | 18.5 | Te 63%, Sn 20%; stretches Sn–Te |
| 97 | 112.2 | 3.36 | A | Raman and infrared | 13.6 | Te 52%, Sn 29%, Sr 17%; stretches Sn–Te |
| 98 | 112.5 | 3.37 | A | Raman and infrared | 14.7 | Te 55%, Sr 23%, Sn 19%; stretches Sn–Te |
| 99 | 112.8 | 3.38 | A | Raman and infrared | 16.9 | Te 56%, Sn 38%; stretches Sn–Te |
| 100 | 114.4 | 3.43 | A | Raman and infrared | 15.7 | Te 69%, Sn 23%; stretches Sn–Te |
| 101 | 116.3 | 3.49 | A | Raman and infrared | 11.7 | Te 50%, Sr 37% |
| 102 | 118.1 | 3.54 | A | Raman and infrared | 14.9 | Te 61%, Sr 24%; stretches Te–Te and Sn–Te |
| 103 | 118.3 | 3.55 | A | Raman and infrared | 17.5 | Te 57%, Sn 30%; stretches Sn–Te |
| 104 | 120.4 | 3.61 | A | Raman and infrared | 19.7 | Te 62%, Sn 23%; stretches Sn–Te and Te–Te |
| 105 | 123.0 | 3.69 | A | Raman and infrared | 17.6 | Te 52%, Sn 45%; stretches Sn–Te |
| 106 | 124.7 | 3.74 | A | Raman and infrared | 15.9 | Te 49%, Sn 45%; stretches Sn–Te |
| 107 | 127.2 | 3.81 | A | Raman and infrared | 5.3 | Sr 60%, Te 34% |
| 108 | 127.4 | 3.82 | A | Raman and infrared | 20.6 | Te 45%, Sn 45%; stretches Sn–Te |
| 109 | 128.1 | 3.84 | A | Raman and infrared | 3.8 | Sr 68%, Te 31% |
| 110 | 136.9 | 4.10 | A | Raman and infrared | 9.2 | Te 93%; stretches Te–Te |
| 111 | 137.2 | 4.11 | A | Raman and infrared | 17.2 | Te 78%, Sr 19%; stretches Te–Te |
| 112 | 138.8 | 4.16 | A | Raman and infrared | 10.3 | Te 82%, Sr 18%; stretches Te–Te |
| 113 | 139.6 | 4.18 | A | Raman and infrared | 6.7 | Sn 50%, Te 46%; stretches Sn–Te |
| 114 | 140.5 | 4.21 | A | Raman and infrared | 10.7 | Te 77%, Sr 20%; stretches Te–Te |
| 115 | 142.2 | 4.26 | A | Raman and infrared | 14.1 | Te 56%, Sr 22%, Sn 21% |
| 116 | 142.6 | 4.28 | A | Raman and infrared | 9.9 | Te 60%, Sn 29%; stretches Sn–Te |
| 117 | 143.2 | 4.29 | A | Raman and infrared | 15.1 | Te 61%, Sr 26%; stretches Te–Te |
| 118 | 144.6 | 4.34 | A | Raman and infrared | 11.4 | Te 42%, Sn 38%, Sr 18%; stretches Sn–Te |
| 119 | 145.2 | 4.35 | A | Raman and infrared | 9.6 | Te 57%, Sr 43%; stretches Te–Te |
| 120 | 146.8 | 4.40 | A | Raman and infrared | 12.2 | Te 65%, Sr 25%; stretches Te–Te |
| 121 | 149.9 | 4.49 | A | Raman and infrared | 7.3 | Te 65%, Sr 31%; stretches Te–Te |
| 122 | 150.6 | 4.51 | A | Raman and infrared | 5.0 | Te 74%, Sr 22%; stretches Te–Te |
| 123 | 152.5 | 4.57 | A | Raman and infrared | 3.9 | Te 87%; stretches Te–Te |

The eigenvectors of the lowest and highest modes follow, weighted by mass and of unit length, with one partner of any degenerate set:

| Atom | 13 cm⁻¹ (A) | 14 cm⁻¹ (A) | 18 cm⁻¹ (A) | 151 cm⁻¹ (A) | 153 cm⁻¹ (A) |
| --- | --- | --- | --- | --- | --- |
| Sr1 | -0.042 0.114 -0.007 | 0.141 0.028 0.010 | 0.093 -0.035 -0.006 | -0.031 -0.236 -0.008 | 0.002 0.004 -0.007 |
| Sr2 | -0.038 0.107 -0.002 | 0.141 0.056 0.021 | 0.090 -0.029 0.001 | -0.062 -0.034 0.022 | -0.035 -0.161 0.015 |
| Sr3 | -0.039 0.126 -0.009 | 0.135 0.037 0.020 | 0.091 -0.024 -0.004 | -0.077 0.383 -0.026 | -0.013 0.236 0.004 |
| Sn1 | 0.042 -0.141 0.017 | -0.149 -0.069 -0.016 | 0.041 0.009 0.012 | -0.001 -0.007 0.043 | 0.004 -0.001 -0.103 |
| Sn2 | -0.013 0.078 -0.009 | 0.028 0.041 -0.014 | -0.221 0.026 -0.024 | 0.003 0.005 0.024 | 0.005 0.088 0.038 |
| Sn3 | 0.030 -0.134 -0.046 | -0.096 -0.029 0.081 | -0.115 0.000 -0.029 | 0.002 -0.024 0.000 | 0.006 0.009 -0.072 |
| Sn4 | 0.041 -0.159 0.010 | -0.152 -0.052 -0.019 | 0.039 0.002 0.010 | -0.006 -0.001 0.130 | 0.002 0.001 -0.078 |
| Sn5 | 0.035 -0.136 0.020 | -0.103 -0.032 0.004 | -0.106 0.007 0.004 | -0.001 -0.025 0.073 | -0.001 -0.025 -0.038 |
| Sn6 | 0.038 -0.153 -0.002 | -0.148 -0.031 -0.022 | 0.039 0.001 0.000 | -0.001 0.007 0.044 | 0.002 0.000 -0.066 |
| Sn7 | -0.016 0.079 0.002 | 0.028 0.030 -0.005 | -0.226 0.032 0.018 | 0.004 0.099 -0.057 | 0.000 -0.040 -0.009 |
| Sn8 | 0.028 -0.136 -0.007 | -0.103 -0.028 -0.008 | -0.102 0.006 -0.005 | 0.000 0.046 0.008 | -0.001 0.018 -0.010 |
| Sn9 | 0.104 -0.225 -0.071 | -0.269 -0.076 0.154 | 0.152 0.005 -0.058 | -0.002 -0.019 -0.003 | 0.007 -0.019 -0.016 |
| Te1 | -0.013 0.114 0.001 | 0.016 0.029 -0.006 | -0.268 0.051 -0.002 | -0.002 0.046 -0.012 | 0.000 -0.038 0.008 |
| Te2 | 0.060 -0.157 0.018 | -0.182 -0.059 -0.008 | 0.120 0.003 0.014 | -0.006 -0.006 -0.038 | -0.007 0.021 0.089 |
| Te3 | -0.050 0.146 0.000 | 0.168 0.047 0.016 | 0.103 -0.033 0.019 | 0.049 -0.067 0.496 | -0.013 -0.125 -0.197 |
| Te4 | 0.015 0.025 0.008 | -0.060 0.001 -0.001 | -0.188 0.044 0.003 | -0.001 0.031 -0.016 | -0.001 0.016 0.021 |
| Te5 | -0.064 0.052 0.021 | 0.192 0.019 -0.041 | 0.150 -0.034 0.013 | -0.027 0.020 -0.018 | 0.000 0.009 0.021 |
| Te6 | -0.036 0.129 -0.001 | 0.159 0.047 -0.007 | 0.058 -0.027 -0.002 | 0.050 -0.006 -0.047 | 0.038 -0.019 0.097 |
| Te7 | 0.038 -0.091 0.003 | -0.134 -0.041 -0.004 | -0.012 0.019 0.016 | 0.000 0.007 -0.063 | 0.001 -0.001 0.037 |
| Te8 | -0.043 0.135 0.001 | 0.144 0.051 0.012 | -0.020 -0.007 0.047 | -0.065 -0.063 0.072 | -0.036 0.000 0.001 |
| Te9 | -0.062 0.080 -0.020 | 0.149 -0.009 0.014 | 0.149 -0.038 0.005 | 0.032 -0.018 -0.023 | 0.002 0.009 0.001 |
| Te10 | -0.016 0.114 -0.001 | 0.020 0.032 0.003 | -0.277 0.053 0.021 | -0.003 -0.023 0.024 | -0.003 0.054 0.009 |
| Te11 | 0.057 -0.192 0.007 | -0.167 -0.064 -0.014 | 0.128 -0.002 0.013 | 0.008 -0.014 -0.123 | -0.002 -0.012 0.077 |
| Te12 | -0.049 0.138 0.006 | 0.175 0.049 -0.016 | 0.102 -0.038 0.006 | 0.025 0.166 0.079 | 0.007 0.100 -0.120 |
| Te13 | 0.011 0.027 0.003 | -0.060 0.003 -0.001 | -0.187 0.046 0.028 | -0.002 -0.023 0.007 | 0.001 0.004 0.014 |
| Te14 | -0.102 0.096 0.017 | 0.087 0.050 0.022 | 0.150 -0.032 -0.001 | -0.028 -0.021 -0.010 | -0.021 0.008 0.035 |
| Te15 | -0.051 0.136 -0.020 | 0.154 0.049 0.038 | -0.011 -0.011 -0.014 | 0.045 0.033 0.104 | -0.004 0.034 0.609 |
| Te16 | 0.035 -0.095 0.012 | -0.134 -0.031 -0.008 | -0.012 0.018 0.021 | 0.000 -0.004 -0.019 | 0.001 0.000 0.018 |
| Te17 | -0.051 0.134 -0.002 | 0.131 0.048 -0.006 | -0.083 -0.019 -0.010 | -0.049 -0.046 -0.035 | -0.035 -0.049 -0.077 |
| Te18 | -0.030 0.055 0.008 | 0.152 0.053 0.023 | 0.149 -0.033 0.010 | 0.026 0.014 0.009 | 0.002 -0.009 0.017 |
| Te19 | -0.014 0.115 0.008 | 0.022 0.029 -0.012 | -0.258 0.040 0.017 | -0.005 -0.046 -0.003 | -0.004 -0.025 -0.002 |
| Te20 | 0.065 -0.156 -0.008 | -0.182 -0.053 -0.015 | 0.117 0.012 0.006 | 0.003 0.024 -0.044 | 0.004 -0.004 0.062 |
| Te21 | -0.047 0.145 -0.011 | 0.169 0.055 0.023 | 0.098 -0.032 -0.004 | 0.074 -0.186 -0.061 | 0.062 -0.041 -0.567 |
| Te22 | 0.007 0.027 -0.007 | -0.059 0.001 -0.010 | -0.192 0.044 -0.005 | 0.001 -0.009 -0.010 | -0.003 -0.023 0.004 |
| Te23 | 0.043 0.113 -0.029 | 0.119 0.013 0.010 | 0.160 -0.032 -0.014 | -0.003 -0.011 -0.015 | -0.005 -0.026 0.033 |
| Te24 | -0.046 0.133 0.003 | 0.123 0.044 0.020 | -0.083 -0.020 0.023 | 0.036 0.056 -0.566 | 0.044 0.019 0.167 |
| Te25 | 0.037 -0.083 0.008 | -0.135 -0.037 -0.025 | -0.006 0.020 -0.011 | 0.000 -0.002 0.001 | -0.003 0.001 0.054 |
| Te26 | -0.042 0.137 -0.002 | 0.178 0.043 0.009 | 0.091 -0.041 -0.004 | -0.039 0.034 0.052 | -0.032 0.022 -0.088 |
| Te27 | -0.033 0.100 -0.009 | 0.109 0.030 0.025 | 0.146 -0.028 -0.002 | 0.023 0.003 -0.004 | 0.016 0.000 0.026 |
| Pb1 | 0.087 -0.358 0.148 | -0.240 -0.120 -0.061 | 0.213 -0.002 -0.021 | 0.004 0.018 0.002 | 0.005 0.001 -0.021 |
| Pb2 | -0.020 0.112 0.008 | 0.034 0.026 0.006 | -0.326 0.044 0.012 | 0.002 -0.060 -0.005 | 0.002 -0.030 0.019 |
| Pb3 | 0.091 -0.357 -0.092 | -0.239 -0.112 -0.128 | 0.216 0.009 -0.084 | -0.006 -0.004 0.020 | -0.002 0.011 -0.010 |

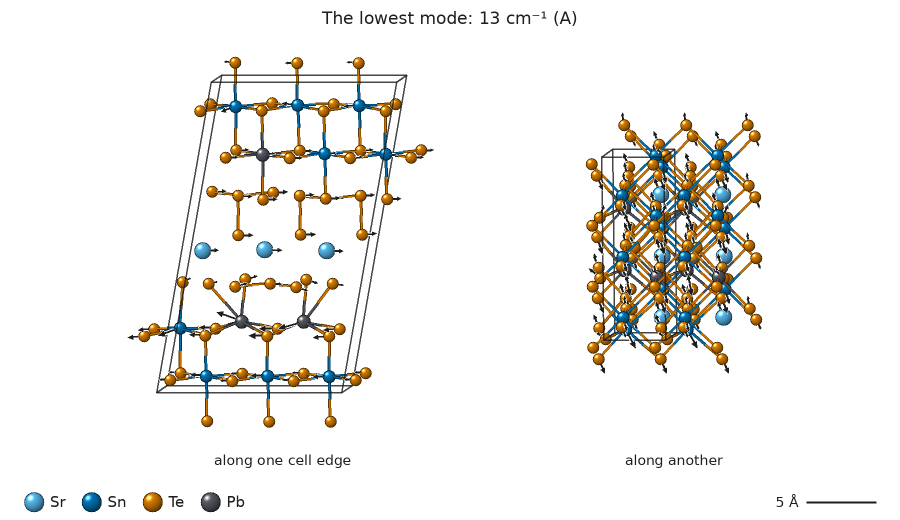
The lowest mode of polymorph F1 of SrSn3PbTe9, at 13 cm⁻¹ (A). Its kinetic energy and motion: Te 43%, Pb 32%, Sn 21%. The arrows give the atoms' displacements, much enlarged and seen along two edges of the cell. Those under 15% of the largest are left out.

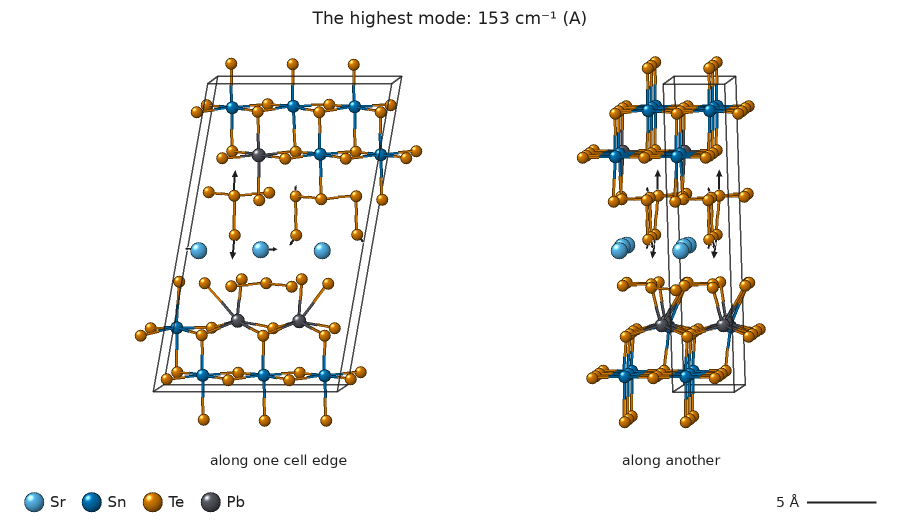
The highest mode of polymorph F1 of SrSn3PbTe9, at 153 cm⁻¹ (A). Its kinetic energy and motion: Te 87%; stretches Te–Te. The arrows give the atoms' displacements, much enlarged and seen along two edges of the cell. Those under 15% of the largest are left out.

### Convergence and error bars

To test the settings, a mode was frozen in, by 0.03 Å for the atom that moves most, in both senses. The table has its normal coordinate Q in Å √amu, and the returned forces projected on it, in eV/(Å √amu). The frequency is 521.47 times the root of (F₋ − F₊)/2Q.

| Mode | k-mesh | Cutoff (eV) | Q | F₊ | F₋ | cm⁻¹ |
| --- | --- | --- | --- | --- | --- | --- |
| 13 cm⁻¹ (A) | 8×3×2 | 500 | 1.08666 | -0.000622 | 0.000660 | 12.67 |
| 13 cm⁻¹ (A) | 12×4×3 | 500 | 1.08666 | -0.000591 | 0.000636 | 12.39 |
| 13 cm⁻¹ (A) | 8×3×2 | 650 | 1.08666 | -0.000622 | 0.000661 | 12.67 |
| 153 cm⁻¹ (A) | 8×3×2 | 500 | 0.55560 | -0.044333 | 0.051196 | 152.90 |
| 153 cm⁻¹ (A) | 12×4×3 | 500 | 0.55560 | -0.043909 | 0.051217 | 152.58 |
| 153 cm⁻¹ (A) | 8×3×2 | 650 | 0.55560 | -0.044378 | 0.051125 | 152.88 |

So the mode at 13 cm⁻¹ (A) moves by 0.27 for the finer mesh, 0.00 for the higher cutoff, 0.03 for freezing the mode in place of single atoms and 0.01 for the noise in the force constants, which add in quadrature to ±0.3 cm⁻¹.

So the mode at 153 cm⁻¹ (A) moves by 0.32 for the finer mesh, 0.02 for the higher cutoff, 0.39 for freezing the mode in place of single atoms and 0.00 for the noise in the force constants, which add in quadrature to ±0.6 cm⁻¹.

The error bars are numerical, and rounded up. They leave out the functional's own error, which is usually the larger, and all effects of temperature.

### Against the learned potential

The search for structures calculated the same modes in its learned interatomic potential, which is neither PET-MAD nor PET-OMat, and returned the frequencies in the last column.

| Place | DFT (cm⁻¹) | Potential (cm⁻¹) |
| --- | --- | --- |
| 1 | 13 | 11 |
| 2 | 14 | 15 |
| 3 | 18 | 16 |
| 4 | 19 | 17 |
| 5 | 19 | 19 |
| 6 | 24 | 22 |
| 7 | 24 | 24 |
| 8 | 26 | 28 |
| 9 | 28 | 29 |
| 10 | 30 | 30 |
| 11 | 32 | 31 |
| 12 | 32 | 32 |
| 13 | 32 | 33 |
| 14 | 34 | 34 |
| 15 | 35 | 35 |
| 16 | 36 | 38 |
| 17 | 38 | 40 |
| 18 | 38 | 41 |
| 19 | 42 | 42 |
| 20 | 42 | 43 |
| 21 | 44 | 44 |
| 22 | 45 | 45 |
| 23 | 46 | 46 |
| 24 | 46 | 47 |
| 25 | 47 | 48 |
| 26 | 48 | 48 |
| 27 | 49 | 49 |
| 28 | 50 | 49 |
| 29 | 52 | 52 |
| 30 | 53 | 52 |
| 31 | 53 | 53 |
| 32 | 54 | 54 |
| 33 | 55 | 54 |
| 34 | 56 | 55 |
| 35 | 57 | 56 |
| 36 | 57 | 57 |
| 37 | 58 | 57 |
| 38 | 58 | 59 |
| 39 | 59 | 59 |
| 40 | 60 | 59 |
| 41 | 61 | 60 |
| 42 | 62 | 61 |
| 43 | 63 | 63 |
| 44 | 63 | 63 |
| 45 | 64 | 63 |
| 46 | 65 | 64 |
| 47 | 66 | 66 |
| 48 | 66 | 66 |
| 49 | 66 | 67 |
| 50 | 69 | 71 |
| 51 | 71 | 72 |
| 52 | 71 | 72 |
| 53 | 72 | 73 |
| 54 | 74 | 74 |
| 55 | 76 | 76 |
| 56 | 77 | 77 |
| 57 | 78 | 79 |
| 58 | 78 | 79 |
| 59 | 79 | 80 |
| 60 | 82 | 81 |
| 61 | 82 | 82 |
| 62 | 82 | 84 |
| 63 | 84 | 84 |
| 64 | 85 | 85 |
| 65 | 86 | 86 |
| 66 | 86 | 86 |
| 67 | 87 | 87 |
| 68 | 88 | 88 |
| 69 | 88 | 89 |
| 70 | 88 | 90 |
| 71 | 89 | 90 |
| 72 | 89 | 90 |
| 73 | 90 | 91 |
| 74 | 90 | 92 |
| 75 | 92 | 93 |
| 76 | 92 | 93 |
| 77 | 93 | 94 |
| 78 | 93 | 95 |
| 79 | 94 | 95 |
| 80 | 94 | 96 |
| 81 | 95 | 96 |
| 82 | 96 | 97 |
| 83 | 97 | 98 |
| 84 | 97 | 98 |
| 85 | 98 | 99 |
| 86 | 99 | 99 |
| 87 | 100 | 100 |
| 88 | 100 | 100 |
| 89 | 100 | 101 |
| 90 | 101 | 102 |
| 91 | 103 | 102 |
| 92 | 104 | 105 |
| 93 | 105 | 106 |
| 94 | 105 | 107 |
| 95 | 106 | 108 |
| 96 | 111 | 111 |
| 97 | 112 | 113 |
| 98 | 113 | 114 |
| 99 | 113 | 115 |
| 100 | 114 | 117 |
| 101 | 116 | 118 |
| 102 | 118 | 120 |
| 103 | 118 | 121 |
| 104 | 120 | 124 |
| 105 | 123 | 124 |
| 106 | 125 | 127 |
| 107 | 127 | 129 |
| 108 | 127 | 131 |
| 109 | 128 | 132 |
| 110 | 137 | 137 |
| 111 | 137 | 138 |
| 112 | 139 | 141 |
| 113 | 140 | 143 |
| 114 | 140 | 144 |
| 115 | 142 | 145 |
| 116 | 143 | 146 |
| 117 | 143 | 147 |
| 118 | 145 | 149 |
| 119 | 145 | 149 |
| 120 | 147 | 152 |
| 121 | 150 | 154 |
| 122 | 151 | 155 |
| 123 | 153 | 159 |

Paired in order of frequency, the learned potential's 123 optical modes differ from DFT's by 2 cm⁻¹ in root mean square, and by 7 at most. Above 100 cm⁻¹ the potential is 1.9% higher at the median. Its lowest is 11 cm⁻¹ and its highest 159. Each method is on its own relaxed cell.

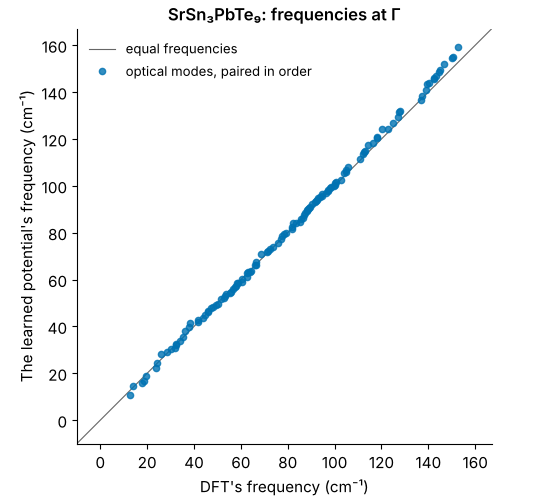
The optical frequencies at Γ of polymorph F1 of SrSn3PbTe9, in the learned potential against DFT, paired in order of frequency and not by symmetry. An imaginary frequency is drawn as negative.

```
Our DFT code, r²SCAN+rVV10, a relaxation of the cell and the atoms: 42 atoms (P1 at rest), 8×3×2 k-points, 500 eV, 3.2 min on one NVIDIA H100 GPU
Our DFT code, r²SCAN+rVV10, the forces and stress at rest: 42 atoms (P1 at rest), 8×3×2 k-points, 500 eV, 17 s on one NVIDIA H100 GPU
Our DFT code, r²SCAN+rVV10, the forces of a displaced cell: 42 atoms (P1 at rest), 8×3×2 k-points, 500 eV, 15 s (median of 252 runs) on one NVIDIA H100 GPU
Our DFT code, r²SCAN+rVV10, the forces of a frozen mode: 42 atoms (P1 at rest), 8×3×2 k-points, 500 eV, 15 s (median of 4 runs) on one NVIDIA H100 GPU
Our DFT code, r²SCAN+rVV10, the forces of a frozen mode: 42 atoms (P1 at rest), 12×4×3 k-points, 500 eV, 33 s (median of 4 runs) on one NVIDIA H100 GPU
Our DFT code, r²SCAN+rVV10, the forces of a frozen mode: 42 atoms (P1 at rest), 8×3×2 k-points, 650 eV, 21 s (median of 4 runs) on one NVIDIA H100 GPU
```

### Limits

Only Γ was calculated, so these modes say nothing of distortions that enlarge the cell. They are harmonic, at 0 K.

## The vibrations under pressure: polymorph F1 of SrSn3PbTe9

The state of this polymorph that was run is S7.

The modes are from r²SCAN+rVV10, in our DFT code. The log of the vibrations tells of the occupations.

Pressure shortens bonds and usually raises their frequencies, and a mode that falls instead may point to a coming distortion. The elastic constants and the atoms' shifts under strain, from strained cells, gave the cell and the atoms for a small pressure of each sign. Each of those cells then had its force constants calculated as the relaxed one had, by displacements of 0.015 Å in r²SCAN+rVV10, in our DFT code.

The relaxed cell was strained in each of the six ways, in both senses, with the atoms held at their fractional places. The stress in GPa, positive in tension, and the forces in eV/Å are from r²SCAN+rVV10 on a mesh of 9×3×2 k-points. Shears are engineering strains, and tensors are listed as xx, yy, zz, yz, xz and xy. Our DFT code returned:

```
strain xx +1%
stress 0.6125 0.5977 0.1743 0.0005 -0.0091 0.0040
Sr1 0.00043 -0.00159 -0.01471
Sr2 0.00160 -0.00054 -0.01548
Sr3 0.00299 0.00163 -0.02190
Sn1 -0.00214 0.00173 0.03239
Sn2 0.00128 -0.00214 -0.01539
Sn3 -0.00845 0.00482 -0.01172
Sn4 0.00092 0.00409 0.03234
Sn5 -0.00593 -0.00349 -0.00981
Sn6 -0.00113 -0.00748 0.02733
Sn7 -0.00360 -0.00154 -0.01394
Sn8 -0.00545 -0.00110 -0.00566
Sn9 -0.05119 0.00355 0.02186
Te1 -0.00195 -0.01101 0.01722
Te2 0.03950 -0.01406 -0.00139
Te3 0.00397 0.00107 -0.00793
Te4 0.00804 0.00065 -0.00155
Te5 0.03128 -0.00341 0.00200
Te6 0.00592 -0.01867 -0.03143
Te7 0.00071 -0.00460 0.00337
Te8 -0.01824 -0.00234 0.00764
Te9 -0.02226 0.03494 0.00997
Te10 0.00294 0.01015 0.01210
Te11 0.02636 0.00134 -0.00097
Te12 0.00443 0.00123 -0.00702
Te13 0.00487 -0.00032 -0.00399
Te14 0.01212 0.04747 -0.02023
Te15 -0.00559 0.00282 -0.03770
Te16 0.00021 0.00284 0.00060
Te17 0.00654 0.01471 0.00912
Te18 -0.02283 -0.03169 0.01166
Te19 0.00261 0.00113 0.00876
Te20 0.03786 0.01416 -0.00041
Te21 -0.00878 -0.00205 0.00149
Te22 0.00708 0.00156 -0.00499
Te23 0.01294 -0.04361 -0.01958
Te24 0.00709 0.01750 -0.03467
Te25 -0.00073 0.00231 0.00457
Te26 0.00510 -0.01355 0.01032
Te27 0.01470 -0.00381 0.01081
Pb1 -0.04198 -0.00197 0.03685
Pb2 0.00053 0.00203 -0.01634
Pb3 -0.04177 -0.00280 0.03643

strain xx -1%
stress -0.9900 -0.4942 0.0115 -0.0003 -0.0130 0.0015
Sr1 -0.00010 -0.00199 -0.04224
Sr2 -0.00228 0.00532 -0.04151
Sr3 0.00125 -0.00370 -0.04399
Sn1 -0.00017 -0.00540 0.02439
Sn2 0.00131 0.00961 -0.04375
Sn3 0.01268 0.00601 0.00428
Sn4 0.00165 0.00764 0.02032
Sn5 0.00740 0.00429 -0.00478
Sn6 0.00043 0.00217 0.01760
Sn7 0.00166 -0.00226 -0.04046
Sn8 0.00785 0.00379 0.00028
Sn9 0.04051 0.00117 0.05812
Te1 0.00045 -0.01569 -0.00259
Te2 -0.04717 -0.00253 -0.03597
Te3 0.00198 0.00398 0.05135
Te4 -0.00845 -0.00268 0.01000
Te5 -0.08359 -0.00221 -0.01544
Te6 -0.04612 -0.00215 -0.02549
Te7 -0.00154 -0.00547 -0.01069
Te8 0.10218 0.00277 0.02932
Te9 0.04691 0.00997 0.00021
Te10 -0.00217 0.01308 0.00121
Te11 -0.03987 -0.00080 -0.03951
Te12 -0.00064 -0.00099 0.05296
Te13 -0.00757 -0.00401 0.00408
Te14 0.04972 0.01134 -0.00586
Te15 0.10428 0.00580 -0.01872
Te16 -0.00181 -0.00434 -0.01190
Te17 -0.05683 -0.00425 0.03025
Te18 0.04347 -0.00802 0.00061
Te19 -0.00223 -0.00329 -0.00078
Te20 -0.04643 0.00103 -0.02837
Te21 0.00041 -0.00272 0.04404
Te22 -0.00951 -0.00562 0.00445
Te23 0.04543 -0.00917 -0.00531
Te24 -0.05882 -0.00413 -0.02790
Te25 0.00256 0.00460 -0.02098
Te26 -0.04534 0.00237 0.02699
Te27 -0.08911 -0.00203 -0.00110
Pb1 0.03772 0.00708 0.06631
Pb2 0.00237 -0.00335 -0.04486
Pb3 0.03754 -0.00521 0.06544

strain yy +1%
stress 0.3566 0.8955 0.2170 0.0014 -0.0087 0.0004
Sr1 -0.00490 -0.00255 -0.00461
Sr2 -0.00337 0.00019 -0.00460
Sr3 0.00794 0.00181 -0.01047
Sn1 -0.00107 -0.00084 0.03384
Sn2 0.00238 0.00240 -0.03647
Sn3 -0.00322 0.00096 -0.01588
Sn4 0.00231 0.00251 0.03192
Sn5 -0.00109 -0.00681 -0.01707
Sn6 0.00022 -0.00948 0.02792
Sn7 -0.00292 -0.00987 -0.03315
Sn8 -0.00083 -0.00550 -0.01029
Sn9 -0.03408 0.00251 0.03213
Te1 -0.00345 -0.01681 0.02237
Te2 0.02373 -0.02009 -0.00632
Te3 0.00393 0.00236 0.00023
Te4 0.00342 0.00406 0.00492
Te5 0.04690 -0.00331 -0.00505
Te6 0.01022 -0.02749 -0.04165
Te7 0.00044 -0.00375 0.00777
Te8 -0.02552 -0.00495 0.01605
Te9 -0.02234 0.04334 0.00174
Te10 0.00166 0.02179 0.01722
Te11 0.02072 0.00207 0.00036
Te12 0.00267 0.00011 0.00318
Te13 0.00050 0.00412 0.00229
Te14 0.00428 0.04848 -0.01712
Te15 -0.01739 0.00033 -0.04259
Te16 0.00017 0.00466 0.00627
Te17 0.01233 0.02634 0.01823
Te18 -0.02262 -0.04102 0.00212
Te19 0.00136 0.00205 0.01509
Te20 0.02269 0.02065 -0.00328
Te21 -0.00778 -0.00220 0.00812
Te22 0.00245 0.00542 0.00106
Te23 0.00702 -0.04422 -0.01735
Te24 0.01262 0.02914 -0.04258
Te25 -0.00023 0.00540 0.00086
Te26 0.01005 -0.02337 0.01896
Te27 0.01706 -0.00356 -0.00026
Pb1 -0.03386 0.00235 0.03714
Pb2 0.00142 -0.00047 -0.03764
Pb3 -0.03382 -0.00673 0.03655

strain yy -1%
stress -0.7404 -0.7989 -0.0268 -0.0010 -0.0143 0.0069
Sr1 0.00542 -0.00075 -0.05228
Sr2 0.00271 0.00429 -0.05227
Sr3 -0.00405 -0.00384 -0.05597
Sn1 -0.00131 -0.00258 0.02124
Sn2 0.00005 0.00423 -0.02335
Sn3 0.00783 0.00965 0.00776
Sn4 0.00021 0.00925 0.01925
Sn5 0.00271 0.00749 0.00168
Sn6 -0.00087 0.00373 0.01525
Sn7 0.00101 0.00657 -0.02177
Sn8 0.00339 0.00790 0.00386
Sn9 0.02541 0.00223 0.04759
Te1 0.00221 -0.00897 -0.00706
Te2 -0.03369 0.00363 -0.03143
Te3 0.00185 0.00268 0.04267
Te4 -0.00404 -0.00578 0.00460
Te5 -0.10492 -0.00232 -0.00951
Te6 -0.05235 0.00600 -0.01396
Te7 -0.00135 -0.00644 -0.01420
Te8 0.11460 0.00656 0.02098
Te9 0.05014 0.00407 0.01041
Te10 -0.00104 0.00072 -0.00364
Te11 -0.03607 -0.00147 -0.04162
Te12 0.00098 0.00019 0.04230
Te13 -0.00330 -0.00841 -0.00120
Te14 0.06006 0.01333 -0.01149
Te15 0.12089 0.00938 -0.01276
Te16 -0.00181 -0.00581 -0.01667
Te17 -0.06558 -0.01667 0.02133
Te18 0.04609 -0.00128 0.01216
Te19 -0.00109 -0.00397 -0.00602
Te20 -0.03356 -0.00555 -0.02605
Te21 -0.00046 -0.00259 0.03694
Te22 -0.00508 -0.00925 -0.00068
Te23 0.05329 -0.01156 -0.01006
Te24 -0.06737 -0.01630 -0.01887
Te25 0.00209 0.00148 -0.01633
Te26 -0.05220 0.01185 0.01839
Te27 -0.09554 -0.00223 0.01216
Pb1 0.03172 0.00284 0.06658
Pb2 0.00130 -0.00087 -0.02381
Pb3 0.03174 -0.00142 0.06587

strain zz +1%
stress -0.0855 0.1901 1.1178 0.0002 -0.0308 0.0055
Sr1 0.00749 -0.00369 -0.06220
Sr2 0.00543 0.00584 -0.06172
Sr3 -0.00773 -0.00248 -0.06012
Sn1 -0.00562 -0.00412 0.08378
Sn2 0.00201 0.00721 -0.00639
Sn3 0.00085 0.00176 0.00442
Sn4 -0.00374 0.00600 0.08533
Sn5 -0.00021 0.00122 0.03711
Sn6 -0.00516 -0.00110 0.08219
Sn7 -0.00312 -0.00187 0.00681
Sn8 0.00030 0.00021 0.03905
Sn9 -0.01633 0.00053 0.01071
Te1 0.00000 -0.00442 -0.00274
Te2 0.00288 0.00737 -0.11737
Te3 0.00840 0.00205 0.16056
Te4 0.00178 0.00052 -0.02150
Te5 -0.02371 -0.00220 -0.00757
Te6 -0.02523 -0.00909 -0.10569
Te7 -0.00217 -0.00401 -0.08470
Te8 0.04358 0.00400 0.05854
Te9 0.01290 0.01176 0.03476
Te10 0.00087 0.00087 -0.02547
Te11 0.00139 -0.00011 -0.11241
Te12 0.00519 -0.00079 0.15801
Te13 0.00046 0.00166 -0.03780
Te14 0.04426 0.02187 -0.01749
Te15 0.05917 0.00317 -0.11695
Te16 -0.00260 -0.00129 -0.08491
Te17 -0.02558 0.00366 0.06248
Te18 0.01121 -0.00958 0.03524
Te19 -0.00022 -0.00128 -0.02675
Te20 0.00339 -0.00750 -0.11202
Te21 -0.01244 -0.00060 0.15715
Te22 0.00122 -0.00242 -0.02835
Te23 0.04148 -0.01934 -0.01637
Te24 -0.03265 0.00610 -0.11337
Te25 -0.00075 0.00377 -0.02141
Te26 -0.02053 -0.00637 0.06378
Te27 -0.03035 -0.00233 0.03008
Pb1 -0.01936 0.00116 0.07365
Pb2 0.00302 -0.00450 -0.01295
Pb3 -0.01976 -0.00163 0.07257

strain zz -1%
stress -0.2530 -0.0538 -1.0447 0.0002 0.0123 0.0016
Sr1 -0.00794 0.00024 0.00827
Sr2 -0.00682 -0.00124 0.00782
Sr3 0.01276 0.00039 -0.00377
Sn1 0.00389 0.00080 -0.03585
Sn2 0.00040 -0.00083 -0.05898
Sn3 0.00329 0.00948 -0.01319
Sn4 0.00720 0.00509 -0.04139
Sn5 0.00164 -0.00125 -0.05712
Sn6 0.00516 -0.00451 -0.04621
Sn7 0.00156 -0.00124 -0.06801
Sn8 0.00202 0.00214 -0.04981
Sn9 0.00596 0.00467 0.07288
Te1 -0.00083 -0.02205 0.01906
Te2 -0.01040 -0.02495 0.09446
Te3 -0.00349 0.00306 -0.13679
Te4 -0.00213 -0.00240 0.03432
Te5 -0.02925 -0.00350 -0.00456
Te6 -0.01292 -0.01445 0.05919
Te7 0.00146 -0.00518 0.08787
Te8 0.03873 -0.00262 -0.02534
Te9 0.01158 0.03521 -0.02448
Te10 -0.00054 0.02261 0.04255
Te11 -0.01489 0.00082 0.08538
Te12 -0.00197 0.00125 -0.13140
Te13 -0.00323 -0.00635 0.04287
Te14 0.01528 0.03846 -0.00854
Te15 0.03525 0.00707 0.07214
Te16 0.00119 0.00004 0.08370
Te17 -0.02397 0.00787 -0.02703
Te18 0.00908 -0.03204 -0.02277
Te19 0.00039 -0.00057 0.03887
Te20 -0.01210 0.02389 0.09655
Te21 0.00574 -0.00455 -0.13069
Te22 -0.00369 -0.00084 0.03188
Te23 0.01444 -0.03500 -0.00848
Te24 -0.01713 0.00834 0.06161
Te25 0.00318 0.00253 0.00661
Te26 -0.01848 -0.00702 -0.03083
Te27 -0.04398 -0.00353 -0.02017
Pb1 0.01676 0.00363 0.02617
Pb2 -0.00050 0.00327 -0.05297
Pb3 0.01732 -0.00671 0.02618

strain yz +2%
stress -0.1710 0.0730 0.0885 0.2796 -0.0126 0.0258
Sr1 0.00347 0.03530 -0.03157
Sr2 -0.00442 0.04002 -0.02096
Sr3 0.00277 0.02976 -0.02942
Sn1 -0.00280 0.01102 0.02655
Sn2 -0.00044 -0.00489 -0.03117
Sn3 0.00208 0.02381 -0.00241
Sn4 0.00138 0.01589 0.02837
Sn5 0.00055 0.02291 -0.01158
Sn6 0.00090 0.01149 0.02537
Sn7 -0.00088 -0.00949 -0.02962
Sn8 0.00099 0.02648 -0.00499
Sn9 -0.00415 0.00486 0.04042
Te1 -0.00050 -0.00079 0.00279
Te2 0.00323 -0.02594 -0.02094
Te3 0.00584 -0.02784 0.02386
Te4 0.00074 -0.01501 0.00472
Te5 -0.02520 0.01574 -0.00545
Te6 -0.01982 -0.02195 -0.02963
Te7 -0.00075 -0.01382 -0.00631
Te8 0.04064 -0.01452 0.01704
Te9 0.01459 0.02193 0.00258
Te10 -0.00392 0.02379 0.01417
Te11 -0.00872 0.00905 -0.02030
Te12 -0.00774 -0.03258 0.02178
Te13 -0.00120 -0.02042 -0.00090
Te14 0.02697 0.05490 -0.01607
Te15 0.04959 0.00125 -0.02767
Te16 -0.00145 -0.00709 -0.00426
Te17 -0.02616 -0.00515 0.02632
Te18 0.00788 -0.02682 0.00843
Te19 0.00544 0.01460 0.00418
Te20 -0.01390 -0.00874 -0.01362
Te21 0.00265 -0.02805 0.02417
Te22 -0.00234 -0.02053 0.00239
Te23 0.03332 -0.00304 -0.01446
Te24 -0.02408 0.00212 -0.03321
Te25 0.00102 0.00749 -0.00846
Te26 -0.01955 -0.02414 0.01630
Te27 -0.03649 -0.00855 0.00572
Pb1 0.00097 -0.02289 0.04843
Pb2 0.00211 -0.00093 -0.03224
Pb3 -0.00266 -0.02924 0.05166

strain yz -2%
stress -0.1726 0.0682 0.0884 -0.2792 -0.0133 -0.0201
Sr1 -0.00262 -0.03795 -0.02030
Sr2 0.00413 -0.03637 -0.03106
Sr3 0.00165 -0.03172 -0.03104
Sn1 0.00005 -0.01487 0.03340
Sn2 0.00293 0.01176 -0.03105
Sn3 0.00246 -0.01301 -0.00536
Sn4 0.00126 -0.00437 0.02867
Sn5 0.00087 -0.02273 -0.00294
Sn6 -0.00204 -0.01685 0.02336
Sn7 -0.00096 0.00573 -0.02808
Sn8 0.00141 -0.02396 -0.00004
Sn9 -0.00495 -0.00012 0.04225
Te1 -0.00055 -0.02615 0.01384
Te2 -0.01416 0.00690 -0.01841
Te3 0.00015 0.03292 0.02014
Te4 -0.00143 0.01324 0.00273
Te5 -0.02591 -0.02149 -0.00787
Te6 -0.02052 0.00016 -0.02950
Te7 -0.00085 0.00455 -0.00335
Te8 0.04472 0.01470 0.02272
Te9 0.01054 0.02726 0.00691
Te10 0.00434 -0.00036 0.00062
Te11 -0.00930 -0.00834 -0.02152
Te12 0.01142 0.03294 0.02453
Te13 -0.00122 0.01628 -0.00077
Te14 0.03525 0.00788 -0.01436
Te15 0.04894 0.00735 -0.03100
Te16 -0.00087 0.00556 -0.01031
Te17 -0.02459 0.01693 0.01588
Te18 0.01315 -0.01723 0.00327
Te19 -0.00538 -0.01657 0.00563
Te20 0.00225 0.02602 -0.01703
Te21 -0.01131 0.02327 0.02227
Te22 -0.00040 0.01688 -0.00450
Te23 0.02540 -0.05348 -0.01500
Te24 -0.02774 0.01231 -0.03139
Te25 0.00088 -0.00086 -0.01015
Te26 -0.02109 0.01193 0.02322
Te27 -0.03643 0.00251 0.00343
Pb1 -0.00175 0.02884 0.05407
Pb2 0.00061 -0.00002 -0.03193
Pb3 0.00168 0.02053 0.05000

strain xz +2%
stress -0.1648 0.0736 0.0432 0.0004 0.2634 0.0002
Sr1 0.02643 -0.00166 -0.00636
Sr2 0.02503 -0.00160 -0.01008
Sr3 0.02969 0.00231 -0.04457
Sn1 0.01229 -0.00431 0.02628
Sn2 -0.00514 0.00654 -0.03335
Sn3 0.01760 0.00483 -0.00401
Sn4 0.01216 0.00587 0.02660
Sn5 0.02429 -0.00410 -0.00489
Sn6 0.01174 -0.00005 0.02018
Sn7 -0.00439 -0.00182 -0.02253
Sn8 0.02466 0.00509 -0.00052
Sn9 -0.01886 0.00208 0.02781
Te1 0.01424 -0.01440 0.00225
Te2 -0.01143 -0.00333 -0.00038
Te3 -0.02961 0.00514 0.03031
Te4 -0.01412 0.00204 0.00751
Te5 -0.01416 -0.00229 -0.00699
Te6 -0.02405 -0.01204 -0.02986
Te7 -0.01059 -0.00486 -0.01265
Te8 0.02664 -0.00095 -0.01366
Te9 0.03785 0.02665 -0.00038
Te10 0.01257 0.00720 0.00934
Te11 0.00194 -0.00043 -0.00596
Te12 -0.03481 -0.00651 0.02653
Te13 -0.01773 -0.00178 -0.01002
Te14 0.01344 0.03344 0.01021
Te15 0.04130 0.00337 -0.01420
Te16 -0.00793 -0.00076 -0.01598
Te17 -0.03430 0.00600 0.03743
Te18 0.03437 -0.02436 0.00173
Te19 0.01384 0.00456 0.00508
Te20 -0.01204 0.00380 0.00278
Te21 -0.02780 0.00205 -0.00144
Te22 -0.01925 -0.00422 0.00513
Te23 0.01305 -0.03098 0.00602
Te24 -0.02745 0.00940 -0.03251
Te25 0.00715 0.00267 -0.03070
Te26 -0.03825 -0.00500 0.02942
Te27 -0.01073 -0.00254 0.03144
Pb1 -0.01781 0.00186 0.01343
Pb2 -0.00163 -0.00366 -0.03204
Pb3 -0.01814 -0.00326 0.01356

strain xz -2%
stress -0.1724 0.0626 0.1294 -0.0003 -0.2867 0.0057
Sr1 -0.02677 -0.00195 -0.04338
Sr2 -0.02654 0.00654 -0.03959
Sr3 -0.02474 -0.00445 -0.01530
Sn1 -0.01484 0.00058 0.03318
Sn2 0.00750 0.00074 -0.02811
Sn3 -0.01329 0.00632 -0.00299
Sn4 -0.00939 0.00543 0.02936
Sn5 -0.02287 0.00382 -0.00921
Sn6 -0.01266 -0.00473 0.02775
Sn7 0.00294 -0.00204 -0.03425
Sn8 -0.02230 -0.00240 -0.00401
Sn9 0.00952 0.00319 0.05406
Te1 -0.01577 -0.01249 0.01387
Te2 0.00211 -0.01568 -0.03748
Te3 0.03591 -0.00040 0.01316
Te4 0.01392 -0.00350 -0.00082
Te5 -0.03809 -0.00341 -0.00698
Te6 -0.01578 -0.00958 -0.02914
Te7 0.00940 -0.00439 0.00278
Te8 0.05601 0.00158 0.05309
Te9 -0.01226 0.02199 0.00713
Te10 -0.01188 0.01632 0.00474
Te11 -0.01810 0.00126 -0.03492
Te12 0.03858 0.00681 0.01944
Te13 0.01490 -0.00180 0.00835
Te14 0.04702 0.02947 -0.03531
Te15 0.05700 0.00545 -0.04293
Te16 0.00588 -0.00111 0.00150
Te17 -0.01513 0.00495 0.00432
Te18 -0.01299 -0.01893 0.00742
Te19 -0.01374 -0.00665 0.00413
Te20 0.00171 0.01352 -0.03295
Te21 0.01845 -0.00655 0.04644
Te22 0.01703 -0.00018 -0.00764
Te23 0.04397 -0.02572 -0.02989
Te24 -0.02392 0.00475 -0.03136
Te25 -0.00576 0.00323 0.01059
Te26 -0.00124 -0.00703 0.00965
Te27 -0.06344 -0.00345 -0.02331
Pb1 0.01755 0.00261 0.08551
Pb2 0.00429 0.00239 -0.03138
Pb3 0.01780 -0.00453 0.08450

strain xy +2%
stress -0.2116 -0.0042 0.1018 0.0234 -0.0135 1.1227
Sr1 0.00134 -0.00681 -0.03030
Sr2 -0.00380 -0.00520 -0.02879
Sr3 0.00368 0.00854 -0.03354
Sn1 0.00337 -0.00069 0.03187
Sn2 -0.00116 0.00522 -0.03765
Sn3 -0.00291 -0.01279 -0.00598
Sn4 -0.00587 0.00917 0.02765
Sn5 -0.00790 -0.00657 -0.00902
Sn6 -0.01073 0.00054 0.02328
Sn7 -0.00752 -0.00567 -0.03668
Sn8 -0.00585 -0.00559 -0.00698
Sn9 -0.00546 -0.06714 0.04526
Te1 0.00042 -0.01513 0.00451
Te2 -0.02269 0.06958 -0.01868
Te3 0.00006 0.00464 0.03433
Te4 0.00563 0.01020 0.00605
Te5 -0.03294 0.16195 -0.00900
Te6 -0.06241 0.06410 -0.03263
Te7 -0.00035 -0.00607 -0.00528
Te8 0.03711 -0.16985 0.02193
Te9 0.05761 -0.06719 0.00742
Te10 0.00205 0.01738 0.00152
Te11 -0.00605 0.06379 -0.02463
Te12 0.00246 0.00540 0.02693
Te13 0.00786 0.00529 0.00388
Te14 0.08146 -0.04471 -0.01862
Te15 0.04079 -0.16583 -0.03078
Te16 0.00857 -0.00412 -0.00538
Te17 0.02047 0.09786 0.02186
Te18 -0.03106 -0.10586 0.00305
Te19 0.00344 0.00164 0.00958
Te20 0.01614 0.08151 -0.02112
Te21 -0.00171 -0.00574 0.03578
Te22 0.00399 0.00851 0.00566
Te23 -0.01427 -0.09153 -0.00983
Te24 0.02476 0.10350 -0.03643
Te25 0.00645 -0.00369 -0.01097
Te26 -0.06074 0.06788 0.02548
Te27 -0.04223 0.12786 0.00677
Pb1 -0.00599 -0.05820 0.05672
Pb2 0.00163 -0.00318 -0.04523
Pb3 0.00235 -0.06299 0.05803

strain xy -2%
stress -0.2153 0.0071 0.0954 -0.0230 -0.0087 -1.1075
Sr1 -0.00065 0.00306 -0.03075
Sr2 0.00351 0.01014 -0.03159
Sr3 -0.00030 -0.01060 -0.03561
Sn1 -0.00568 -0.00350 0.02873
Sn2 0.00494 0.00555 -0.04091
Sn3 0.00960 0.02302 -0.00441
Sn4 0.00821 0.00241 0.02826
Sn5 0.01062 0.00871 -0.00914
Sn6 0.00998 -0.00257 0.02487
Sn7 0.00426 0.00014 -0.03244
Sn8 0.00965 0.00985 -0.00165
Sn9 -0.00142 0.07143 0.04504
Te1 -0.00409 -0.01213 0.00491
Te2 0.01112 -0.08317 -0.02470
Te3 0.00612 0.00051 0.02528
Te4 -0.00719 -0.01213 0.00769
Te5 -0.02920 -0.16667 -0.01042
Te6 0.02325 -0.09210 -0.03054
Te7 -0.00047 -0.00191 -0.00389
Te8 0.05018 0.18002 0.02217
Te9 -0.02796 0.11151 0.00551
Te10 -0.00094 0.00629 0.00700
Te11 -0.01098 -0.06331 -0.02493
Te12 0.00130 -0.00546 0.03630
Te13 -0.01182 -0.00989 0.00199
Te14 -0.01463 0.10383 -0.01173
Te15 0.06003 0.18399 -0.02992
Te16 -0.01052 0.00021 -0.00753
Te17 -0.07459 -0.09041 0.02713
Te18 0.05596 0.06578 0.01158
Te19 -0.00273 -0.00467 -0.00385
Te20 -0.02825 -0.06956 -0.01318
Te21 -0.00783 0.00066 0.02488
Te22 -0.00776 -0.01467 0.00044
Te23 0.07666 0.03746 -0.01926
Te24 -0.08136 -0.09327 -0.03111
Te25 -0.00471 0.00839 -0.01118
Te26 0.02222 -0.08491 0.01889
Te27 -0.04077 -0.13275 0.00542
Pb1 0.00629 0.06329 0.05819
Pb2 0.00218 0.00156 -0.03140
Pb3 -0.00222 0.05586 0.05588
```

### The squeezed cell

Its vectors, as rows in Å, are:

```
 4.4477  -0.0008  -0.0027
 0.0084  13.5131   0.0071
 0.3260   4.4976  22.4715
```

It returned this stress in GPa, positive in tension:

```
-0.4477  -0.0003  -0.0004
-0.0003  -0.4450   0.0006
-0.0004   0.0006  -0.4550
```

So its pressure is +0.4499 GPa from the relaxed cell's -0.0006, at a volume -1.20% from it. The largest force left on an atom is 3.8 meV/Å. Its displaced cells returned these forces in eV/Å, with the shifts in Å:

```
at rest
Sr1 0.00009 -0.00054 0.00140
Sr2 -0.00047 0.00050 0.00183
Sr3 -0.00147 -0.00024 0.00223
Sn1 -0.00112 -0.00221 0.00086
Sn2 -0.00047 -0.00194 0.00255
Sn3 -0.00104 -0.00007 0.00143
Sn4 -0.00047 -0.00082 -0.00241
Sn5 -0.00069 -0.00047 -0.00016
Sn6 -0.00028 0.00023 -0.00324
Sn7 -0.00047 -0.00053 0.00293
Sn8 -0.00041 -0.00131 0.00049
Sn9 0.00247 0.00152 -0.00214
Te1 0.00003 0.00058 0.00000
Te2 -0.00101 -0.00146 -0.00200
Te3 0.00064 0.00007 -0.00091
Te4 0.00148 0.00130 -0.00091
Te5 0.00216 -0.00101 -0.00124
Te6 -0.00051 -0.00100 0.00045
Te7 0.00040 0.00035 0.00041
Te8 0.00030 0.00091 -0.00161
Te9 -0.00088 0.00172 0.00132
Te10 0.00051 0.00003 -0.00120
Te11 -0.00132 0.00017 0.00131
Te12 -0.00044 -0.00031 -0.00067
Te13 0.00091 0.00182 0.00003
Te14 -0.00287 0.00108 0.00072
Te15 -0.00059 0.00077 0.00017
Te16 0.00010 0.00088 -0.00048
Te17 0.00053 0.00003 -0.00064
Te18 0.00009 -0.00115 0.00205
Te19 0.00079 0.00105 -0.00069
Te20 -0.00128 0.00138 0.00206
Te21 0.00098 0.00021 -0.00152
Te22 0.00104 0.00039 -0.00191
Te23 -0.00202 -0.00116 0.00108
Te24 -0.00038 0.00058 0.00066
Te25 -0.00043 0.00115 0.00076
Te26 -0.00020 -0.00082 -0.00089
Te27 0.00115 0.00009 0.00049
Pb1 0.00230 -0.00029 -0.00295
Pb2 0.00004 -0.00071 0.00253
Pb3 0.00279 -0.00078 -0.00220

Sr1 moved by 0.01500 0.00000 -0.00001
Sr1 -0.06461 -0.00192 0.00552
Sr2 -0.00099 0.00051 0.00195
Sr3 -0.00195 -0.00040 0.00220
Sn1 -0.00107 -0.00223 0.00084
Sn2 -0.00044 -0.00196 0.00260
Sn3 -0.00102 -0.00009 0.00149
Sn4 -0.00046 -0.00080 -0.00241
Sn5 -0.00062 -0.00046 -0.00018
Sn6 -0.00026 0.00023 -0.00324
Sn7 -0.00019 -0.00049 0.00267
Sn8 -0.00034 -0.00130 0.00047
Sn9 0.00253 0.00143 -0.00232
Te1 0.00001 0.00059 -0.00008
Te2 -0.00098 -0.00147 -0.00193
Te3 0.02770 0.00168 -0.00192
Te4 0.00146 0.00131 -0.00093
Te5 0.00190 -0.00109 -0.00114
Te6 -0.00053 -0.00131 0.00046
Te7 0.00039 0.00034 0.00046
Te8 0.00061 0.00094 -0.00109
Te9 0.01017 0.00138 -0.00216
Te10 0.00039 0.00003 -0.00113
Te11 -0.00126 0.00010 0.00133
Te12 0.02706 -0.00027 -0.00070
Te13 0.00075 0.00180 0.00006
Te14 -0.00288 0.00103 0.00081
Te15 -0.00053 0.00076 0.00028
Te16 0.00007 0.00087 -0.00051
Te17 0.00049 0.00003 -0.00074
Te18 0.00023 -0.00113 0.00194
Te19 0.00067 0.00105 -0.00054
Te20 -0.00125 0.00142 0.00209
Te21 0.00101 0.00026 -0.00153
Te22 0.00102 0.00040 -0.00193
Te23 -0.00230 -0.00102 0.00069
Te24 -0.00039 0.00093 0.00094
Te25 -0.00044 0.00116 0.00068
Te26 -0.00020 -0.00084 -0.00106
Te27 0.00126 0.00021 0.00060
Pb1 0.00231 -0.00023 -0.00305
Pb2 0.00006 -0.00071 0.00259
Pb3 0.00263 -0.00071 -0.00209

Sr1 moved by -0.01500 0.00000 0.00001
Sr1 0.06480 0.00083 -0.00300
Sr2 0.00005 0.00048 0.00171
Sr3 -0.00098 -0.00006 0.00227
Sn1 -0.00116 -0.00219 0.00090
Sn2 -0.00050 -0.00190 0.00251
Sn3 -0.00105 -0.00005 0.00138
Sn4 -0.00048 -0.00084 -0.00240
Sn5 -0.00076 -0.00049 -0.00012
Sn6 -0.00029 0.00023 -0.00324
Sn7 -0.00076 -0.00056 0.00317
Sn8 -0.00048 -0.00131 0.00051
Sn9 0.00240 0.00161 -0.00195
Te1 0.00005 0.00056 0.00007
Te2 -0.00103 -0.00144 -0.00206
Te3 -0.02643 -0.00262 0.00048
Te4 0.00151 0.00129 -0.00090
Te5 0.00242 -0.00094 -0.00135
Te6 -0.00049 -0.00071 0.00051
Te7 0.00041 0.00035 0.00036
Te8 -0.00001 0.00088 -0.00211
Te9 -0.01190 0.00205 0.00426
Te10 0.00064 0.00004 -0.00131
Te11 -0.00138 0.00023 0.00129
Te12 -0.02796 0.00076 -0.00024
Te13 0.00108 0.00183 -0.00001
Te14 -0.00285 0.00113 0.00062
Te15 -0.00065 0.00078 0.00006
Te16 0.00012 0.00089 -0.00045
Te17 0.00058 0.00005 -0.00055
Te18 -0.00006 -0.00117 0.00216
Te19 0.00091 0.00105 -0.00087
Te20 -0.00132 0.00133 0.00202
Te21 0.00096 0.00016 -0.00151
Te22 0.00106 0.00038 -0.00190
Te23 -0.00175 -0.00127 0.00146
Te24 -0.00036 0.00025 0.00044
Te25 -0.00042 0.00115 0.00083
Te26 -0.00019 -0.00082 -0.00071
Te27 0.00106 -0.00002 0.00038
Pb1 0.00229 -0.00034 -0.00285
Pb2 0.00001 -0.00071 0.00246
Pb3 0.00294 -0.00086 -0.00229

Sr1 moved by 0.00001 0.01500 0.00001
Sr1 -0.00127 -0.07912 -0.00051
Sr2 -0.00041 0.00771 0.00052
Sr3 -0.00159 0.00651 0.00340
Sn1 -0.00111 -0.00197 0.00047
Sn2 -0.00048 -0.00117 0.00318
Sn3 -0.00105 0.00038 0.00122
Sn4 -0.00047 -0.00123 -0.00216
Sn5 -0.00071 -0.00056 -0.00151
Sn6 -0.00026 0.00042 -0.00282
Sn7 -0.00047 -0.00190 0.00297
Sn8 -0.00040 -0.00149 0.00190
Sn9 0.00343 0.00128 -0.00395
Te1 0.00002 0.00039 0.00006
Te2 -0.00106 -0.00169 -0.00166
Te3 0.00245 0.02837 -0.00635
Te4 0.00150 0.00101 -0.00022
Te5 0.00038 0.00311 -0.00330
Te6 -0.00036 -0.00140 0.01184
Te7 0.00041 0.00035 0.00125
Te8 0.00025 0.00027 -0.00163
Te9 0.00081 0.00086 0.00127
Te10 0.00031 0.00035 0.00291
Te11 -0.00105 0.00018 0.00092
Te12 -0.00114 0.02903 0.00516
Te13 0.00091 0.00211 0.00000
Te14 -0.00368 0.00047 0.00062
Te15 -0.00055 0.00091 0.00008
Te16 0.00006 0.00078 -0.00148
Te17 0.00105 0.00075 -0.00182
Te18 0.00089 -0.00056 0.00270
Te19 0.00091 0.00109 -0.00473
Te20 -0.00124 0.00176 0.00168
Te21 0.00100 -0.00152 -0.00151
Te22 0.00104 0.00016 -0.00251
Te23 -0.00186 0.00412 0.00541
Te24 -0.00043 -0.00009 -0.01046
Te25 -0.00042 0.00121 0.00128
Te26 -0.00073 -0.00018 0.00034
Te27 0.00141 0.00063 -0.00050
Pb1 0.00234 0.00031 -0.00316
Pb2 0.00007 -0.00005 0.00189
Pb3 0.00150 -0.00160 -0.00075

Sr1 moved by -0.00001 -0.01500 -0.00001
Sr1 0.00158 0.07808 0.00280
Sr2 -0.00052 -0.00656 0.00315
Sr3 -0.00134 -0.00712 0.00107
Sn1 -0.00113 -0.00245 0.00126
Sn2 -0.00045 -0.00269 0.00191
Sn3 -0.00102 -0.00052 0.00165
Sn4 -0.00046 -0.00041 -0.00265
Sn5 -0.00068 -0.00039 0.00120
Sn6 -0.00029 0.00003 -0.00365
Sn7 -0.00048 0.00085 0.00287
Sn8 -0.00042 -0.00112 -0.00092
Sn9 0.00151 0.00176 -0.00032
Te1 0.00004 0.00076 -0.00006
Te2 -0.00096 -0.00122 -0.00234
Te3 -0.00124 -0.02906 0.00491
Te4 0.00147 0.00159 -0.00160
Te5 0.00395 -0.00499 0.00063
Te6 -0.00066 -0.00059 -0.01086
Te7 0.00039 0.00034 -0.00043
Te8 0.00036 0.00155 -0.00159
Te9 -0.00261 0.00257 0.00148
Te10 0.00072 -0.00029 -0.00534
Te11 -0.00160 0.00016 0.00169
Te12 0.00022 -0.02881 -0.00610
Te13 0.00092 0.00152 0.00005
Te14 -0.00206 0.00168 0.00082
Te15 -0.00063 0.00064 0.00026
Te16 0.00013 0.00098 0.00052
Te17 0.00001 -0.00068 0.00054
Te18 -0.00072 -0.00171 0.00139
Te19 0.00067 0.00101 0.00333
Te20 -0.00133 0.00099 0.00244
Te21 0.00097 0.00194 -0.00153
Te22 0.00104 0.00062 -0.00131
Te23 -0.00218 -0.00662 -0.00351
Te24 -0.00032 0.00124 0.01185
Te25 -0.00043 0.00109 0.00024
Te26 0.00033 -0.00148 -0.00210
Te27 0.00090 -0.00048 0.00147
Pb1 0.00226 -0.00088 -0.00274
Pb2 0.00000 -0.00138 0.00316
Pb3 0.00408 0.00004 -0.00363

Sr1 moved by 0.00021 0.00294 0.01471
Sr1 0.00297 -0.01765 -0.04577
Sr2 -0.00031 0.00322 -0.00037
Sr3 -0.00157 -0.00020 0.00068
Sn1 -0.00115 -0.00227 0.00135
Sn2 -0.00049 -0.00157 0.00294
Sn3 -0.00103 0.00003 0.00179
Sn4 -0.00048 -0.00092 -0.00117
Sn5 -0.00069 -0.00076 0.00029
Sn6 -0.00029 0.00039 -0.00238
Sn7 -0.00019 -0.00075 0.00731
Sn8 -0.00039 -0.00113 0.00155
Sn9 0.00223 0.00107 -0.00088
Te1 0.00009 0.00065 -0.00017
Te2 -0.00120 -0.00139 -0.00246
Te3 0.00069 -0.00342 0.00193
Te4 0.00148 0.00133 -0.00100
Te5 0.00146 -0.00740 0.00396
Te6 -0.00167 0.00235 0.00640
Te7 0.00039 0.00037 -0.00030
Te8 0.00075 0.00074 -0.00114
Te9 -0.00352 0.00066 0.02037
Te10 0.00064 -0.00006 -0.00158
Te11 -0.00147 -0.00018 0.00042
Te12 -0.00026 0.01487 0.00429
Te13 0.00093 0.00194 -0.00167
Te14 -0.00307 0.00028 0.00088
Te15 -0.00125 0.00079 0.00045
Te16 0.00009 0.00087 -0.00173
Te17 0.00165 0.00037 -0.00117
Te18 -0.00025 -0.00035 0.00214
Te19 0.00092 0.00105 -0.00272
Te20 -0.00135 0.00161 0.00132
Te21 0.00102 -0.00015 -0.00163
Te22 0.00101 0.00025 -0.00222
Te23 0.00042 0.00958 0.00895
Te24 -0.00151 -0.00297 0.00196
Te25 -0.00038 0.00117 0.00007
Te26 0.00070 -0.00087 -0.00092
Te27 0.00044 -0.00037 -0.00008
Pb1 0.00244 -0.00010 -0.00232
Pb2 0.00000 -0.00078 0.00264
Pb3 0.00221 -0.00027 0.00002

Sr1 moved by -0.00021 -0.00294 -0.01471
Sr1 -0.00294 0.01644 0.04974
Sr2 -0.00063 -0.00223 0.00400
Sr3 -0.00136 -0.00025 0.00376
Sn1 -0.00108 -0.00215 0.00041
Sn2 -0.00044 -0.00230 0.00215
Sn3 -0.00104 -0.00017 0.00109
Sn4 -0.00045 -0.00072 -0.00361
Sn5 -0.00069 -0.00019 -0.00061
Sn6 -0.00026 0.00006 -0.00407
Sn7 -0.00075 -0.00030 -0.00144
Sn8 -0.00043 -0.00149 -0.00057
Sn9 0.00270 0.00195 -0.00333
Te1 -0.00002 0.00050 0.00018
Te2 -0.00082 -0.00153 -0.00156
Te3 0.00060 0.00366 -0.00385
Te4 0.00149 0.00127 -0.00083
Te5 0.00291 0.00560 -0.00664
Te6 0.00063 -0.00431 -0.00552
Te7 0.00041 0.00033 0.00111
Te8 -0.00015 0.00108 -0.00169
Te9 0.00186 0.00282 -0.01847
Te10 0.00038 0.00013 -0.00079
Te11 -0.00118 0.00051 0.00217
Te12 -0.00061 -0.01521 -0.00570
Te13 0.00090 0.00170 0.00171
Te14 -0.00264 0.00192 0.00055
Te15 0.00007 0.00076 -0.00014
Te16 0.00010 0.00089 0.00076
Te17 -0.00058 -0.00032 -0.00009
Te18 0.00042 -0.00201 0.00196
Te19 0.00065 0.00106 0.00137
Te20 -0.00122 0.00115 0.00278
Te21 0.00095 0.00057 -0.00140
Te22 0.00107 0.00053 -0.00160
Te23 -0.00447 -0.01241 -0.00729
Te24 0.00074 0.00409 -0.00072
Te25 -0.00047 0.00114 0.00142
Te26 -0.00108 -0.00077 -0.00083
Te27 0.00187 0.00058 0.00106
Pb1 0.00216 -0.00046 -0.00353
Pb2 0.00007 -0.00064 0.00241
Pb3 0.00336 -0.00128 -0.00434

Sr2 moved by 0.01500 0.00000 -0.00001
Sr1 -0.00042 -0.00048 0.00156
Sr2 -0.06588 0.00216 0.00628
Sr3 -0.00192 -0.00009 0.00222
Sn1 -0.00110 -0.00221 0.00091
Sn2 -0.00011 -0.00199 0.00262
Sn3 -0.00095 -0.00005 0.00155
Sn4 -0.00044 -0.00084 -0.00238
Sn5 -0.00068 -0.00048 -0.00010
Sn6 -0.00026 0.00026 -0.00326
Sn7 -0.00044 -0.00053 0.00291
Sn8 -0.00034 -0.00130 0.00048
Sn9 0.00254 0.00164 -0.00228
Te1 -0.00012 0.00059 -0.00022
Te2 -0.00097 -0.00152 -0.00202
Te3 0.00066 0.00003 -0.00088
Te4 0.00146 0.00128 -0.00098
Te5 0.00191 -0.00088 -0.00111
Te6 -0.00061 -0.00107 0.00030
Te7 0.00039 0.00037 0.00032
Te8 0.00025 0.00087 -0.00152
Te9 -0.00071 0.00168 0.00120
Te10 0.00049 0.00006 -0.00124
Te11 -0.00123 0.00024 0.00132
Te12 0.02782 -0.00086 -0.00028
Te13 0.00089 0.00181 0.00002
Te14 -0.00306 0.00092 0.00028
Te15 -0.00052 0.00078 0.00020
Te16 0.00009 0.00087 -0.00047
Te17 0.00087 -0.00014 -0.00066
Te18 0.01128 -0.00073 -0.00162
Te19 0.00066 0.00107 -0.00070
Te20 -0.00130 0.00138 0.00212
Te21 0.02772 -0.00114 -0.00237
Te22 0.00086 0.00040 -0.00190
Te23 -0.00205 -0.00108 0.00115
Te24 -0.00019 0.00061 0.00067
Te25 -0.00044 0.00114 0.00065
Te26 -0.00032 -0.00081 -0.00089
Te27 0.00123 -0.00006 0.00061
Pb1 0.00210 -0.00036 -0.00278
Pb2 0.00006 -0.00069 0.00258
Pb3 0.00280 -0.00084 -0.00227

Sr2 moved by -0.01500 0.00000 0.00001
Sr1 0.00061 -0.00059 0.00124
Sr2 0.06493 -0.00111 -0.00288
Sr3 -0.00101 -0.00039 0.00224
Sn1 -0.00113 -0.00221 0.00083
Sn2 -0.00083 -0.00187 0.00246
Sn3 -0.00112 -0.00009 0.00133
Sn4 -0.00050 -0.00079 -0.00243
Sn5 -0.00071 -0.00047 -0.00021
Sn6 -0.00029 0.00020 -0.00321
Sn7 -0.00051 -0.00052 0.00295
Sn8 -0.00048 -0.00131 0.00051
Sn9 0.00239 0.00140 -0.00198
Te1 0.00018 0.00057 0.00019
Te2 -0.00104 -0.00140 -0.00198
Te3 0.00061 0.00012 -0.00094
Te4 0.00151 0.00131 -0.00085
Te5 0.00241 -0.00113 -0.00138
Te6 -0.00041 -0.00092 0.00067
Te7 0.00040 0.00033 0.00050
Te8 0.00036 0.00094 -0.00170
Te9 -0.00105 0.00175 0.00145
Te10 0.00053 0.00001 -0.00117
Te11 -0.00141 0.00010 0.00130
Te12 -0.02873 -0.00088 -0.00066
Te13 0.00094 0.00182 0.00003
Te14 -0.00267 0.00121 0.00116
Te15 -0.00067 0.00075 0.00019
Te16 0.00010 0.00089 -0.00049
Te17 0.00020 0.00020 -0.00062
Te18 -0.01107 -0.00157 0.00517
Te19 0.00092 0.00102 -0.00071
Te20 -0.00127 0.00137 0.00199
Te21 -0.02574 0.00265 -0.00031
Te22 0.00122 0.00038 -0.00192
Te23 -0.00200 -0.00124 0.00100
Te24 -0.00056 0.00055 0.00065
Te25 -0.00042 0.00117 0.00086
Te26 -0.00007 -0.00083 -0.00088
Te27 0.00108 0.00024 0.00036
Pb1 0.00249 -0.00020 -0.00312
Pb2 0.00002 -0.00073 0.00247
Pb3 0.00279 -0.00073 -0.00212

Sr2 moved by 0.00001 0.01500 0.00001
Sr1 0.00011 0.00652 0.00275
Sr2 0.00117 -0.07799 0.00386
Sr3 -0.00139 0.00617 0.00112
Sn1 -0.00116 -0.00207 0.00104
Sn2 -0.00049 -0.00300 0.00270
Sn3 -0.00118 -0.00019 0.00307
Sn4 -0.00047 -0.00064 -0.00295
Sn5 -0.00071 -0.00004 -0.00023
Sn6 -0.00029 -0.00003 -0.00311
Sn7 -0.00049 0.00029 0.00227
Sn8 -0.00044 -0.00143 -0.00082
Sn9 0.00135 0.00093 -0.00009
Te1 -0.00023 0.00076 -0.00386
Te2 -0.00106 -0.00101 -0.00204
Te3 0.00065 -0.00168 -0.00093
Te4 0.00154 0.00112 -0.00157
Te5 0.00400 0.00268 0.00039
Te6 0.00009 -0.00089 -0.01089
Te7 0.00043 0.00040 0.00057
Te8 0.00013 0.00130 -0.00054
Te9 -0.00167 0.00225 0.00067
Te10 0.00045 -0.00017 -0.00121
Te11 -0.00157 -0.00016 0.00188
Te12 0.00001 0.02863 -0.00614
Te13 0.00097 0.00151 0.00073
Te14 -0.00300 0.00652 -0.00389
Te15 -0.00052 0.00055 0.01119
Te16 0.00012 0.00081 0.00035
Te17 -0.00058 -0.00083 -0.00072
Te18 -0.00165 -0.00203 0.00221
Te19 0.00061 0.00105 0.00331
Te20 -0.00115 0.00154 0.00195
Te21 -0.00025 0.02929 0.00365
Te22 0.00113 0.00069 -0.00208
Te23 -0.00118 -0.00170 0.00115
Te24 0.00054 0.00100 0.00075
Te25 -0.00036 0.00109 -0.00058
Te26 -0.00070 -0.00058 -0.00211
Te27 0.00082 0.00056 0.00151
Pb1 0.00349 -0.00086 -0.00414
Pb2 0.00003 -0.00021 0.00318
Pb3 0.00288 -0.00018 -0.00238

Sr2 moved by -0.00001 -0.01500 -0.00001
Sr1 0.00008 -0.00775 0.00005
Sr2 -0.00201 0.07896 -0.00070
Sr3 -0.00155 -0.00652 0.00334
Sn1 -0.00108 -0.00235 0.00069
Sn2 -0.00044 -0.00087 0.00238
Sn3 -0.00090 0.00005 -0.00020
Sn4 -0.00046 -0.00100 -0.00186
Sn5 -0.00067 -0.00091 -0.00008
Sn6 -0.00026 0.00049 -0.00337
Sn7 -0.00046 -0.00135 0.00359
Sn8 -0.00039 -0.00119 0.00180
Sn9 0.00359 0.00211 -0.00418
Te1 0.00029 0.00039 0.00384
Te2 -0.00095 -0.00191 -0.00196
Te3 0.00062 0.00183 -0.00088
Te4 0.00143 0.00148 -0.00025
Te5 0.00033 -0.00483 -0.00305
Te6 -0.00111 -0.00112 0.01187
Te7 0.00036 0.00030 0.00026
Te8 0.00047 0.00051 -0.00266
Te9 -0.00009 0.00115 0.00196
Te10 0.00057 0.00024 -0.00119
Te11 -0.00107 0.00050 0.00074
Te12 -0.00092 -0.03008 0.00520
Te13 0.00085 0.00212 -0.00068
Te14 -0.00274 -0.00419 0.00508
Te15 -0.00068 0.00101 -0.01078
Te16 0.00007 0.00095 -0.00131
Te17 0.00165 0.00089 -0.00058
Te18 0.00178 -0.00027 0.00200
Te19 0.00096 0.00105 -0.00471
Te20 -0.00142 0.00121 0.00216
Te21 0.00217 -0.02803 -0.00634
Te22 0.00095 0.00009 -0.00175
Te23 -0.00287 -0.00062 0.00101
Te24 -0.00129 0.00016 0.00057
Te25 -0.00050 0.00122 0.00210
Te26 0.00031 -0.00106 0.00035
Te27 0.00149 -0.00035 -0.00055
Pb1 0.00111 0.00028 -0.00176
Pb2 0.00004 -0.00121 0.00187
Pb3 0.00270 -0.00139 -0.00201

Sr2 moved by 0.00021 0.00294 0.01471
Sr1 0.00021 -0.00041 -0.00027
Sr2 0.00330 -0.01275 -0.04381
Sr3 -0.00155 0.00222 0.00031
Sn1 -0.00115 -0.00218 0.00167
Sn2 -0.00065 -0.00227 0.00720
Sn3 -0.00107 0.00021 0.00265
Sn4 -0.00048 -0.00083 -0.00187
Sn5 -0.00067 -0.00037 0.00012
Sn6 -0.00032 0.00021 -0.00204
Sn7 -0.00045 -0.00062 0.00307
Sn8 -0.00039 -0.00159 0.00091
Sn9 0.00169 0.00186 0.00006
Te1 -0.00011 0.00083 -0.00196
Te2 -0.00108 -0.00169 -0.00268
Te3 0.00065 -0.00023 -0.00098
Te4 0.00150 0.00116 -0.00126
Te5 0.00211 0.00674 0.00423
Te6 0.00111 -0.00554 0.00182
Te7 0.00041 0.00035 -0.00006
Te8 -0.00060 0.00151 -0.00160
Te9 -0.00145 0.00099 0.00110
Te10 0.00047 -0.00010 -0.00138
Te11 -0.00158 0.00052 0.00078
Te12 -0.00010 -0.00396 0.00195
Te13 0.00092 0.00188 0.00002
Te14 -0.00065 -0.00767 0.00699
Te15 -0.00071 0.00489 0.00553
Te16 0.00009 0.00085 -0.00118
Te17 -0.00008 0.00034 -0.00056
Te18 -0.00334 -0.00050 0.02131
Te19 0.00076 0.00109 -0.00105
Te20 -0.00145 0.00135 0.00133
Te21 0.00061 0.01478 0.00314
Te22 0.00099 0.00034 -0.00371
Te23 -0.00199 -0.00054 0.00127
Te24 0.00005 0.00116 0.00096
Te25 -0.00033 0.00113 -0.00082
Te26 -0.00045 -0.00165 -0.00134
Te27 0.00054 0.00083 0.00028
Pb1 0.00228 -0.00103 -0.00141
Pb2 0.00004 -0.00043 0.00285
Pb3 0.00294 -0.00086 -0.00154

Sr2 moved by -0.00021 -0.00294 -0.01471
Sr1 -0.00002 -0.00064 0.00306
Sr2 -0.00440 0.01349 0.04857
Sr3 -0.00138 -0.00270 0.00412
Sn1 -0.00109 -0.00224 0.00009
Sn2 -0.00028 -0.00160 -0.00209
Sn3 -0.00100 -0.00034 0.00022
Sn4 -0.00045 -0.00080 -0.00291
Sn5 -0.00071 -0.00058 -0.00043
Sn6 -0.00023 0.00024 -0.00440
Sn7 -0.00049 -0.00043 0.00278
Sn8 -0.00043 -0.00102 0.00006
Sn9 0.00324 0.00120 -0.00426
Te1 0.00018 0.00032 0.00198
Te2 -0.00093 -0.00123 -0.00134
Te3 0.00063 0.00037 -0.00082
Te4 0.00147 0.00144 -0.00056
Te5 0.00226 -0.00914 -0.00714
Te6 -0.00211 0.00350 -0.00100
Te7 0.00039 0.00035 0.00087
Te8 0.00119 0.00032 -0.00159
Te9 -0.00030 0.00249 0.00154
Te10 0.00055 0.00018 -0.00101
Te11 -0.00107 -0.00017 0.00182
Te12 -0.00078 0.00344 -0.00339
Te13 0.00091 0.00176 0.00004
Te14 -0.00508 0.01011 -0.00575
Te15 -0.00048 -0.00329 -0.00524
Te16 0.00011 0.00091 0.00021
Te17 0.00115 -0.00027 -0.00034
Te18 0.00362 -0.00179 -0.01796
Te19 0.00082 0.00100 -0.00029
Te20 -0.00113 0.00140 0.00276
Te21 0.00136 -0.01411 -0.00627
Te22 0.00109 0.00044 -0.00012
Te23 -0.00204 -0.00181 0.00088
Te24 -0.00081 0.00000 0.00032
Te25 -0.00052 0.00117 0.00232
Te26 0.00005 0.00000 -0.00040
Te27 0.00177 -0.00068 0.00070
Pb1 0.00231 0.00044 -0.00442
Pb2 0.00003 -0.00099 0.00219
Pb3 0.00265 -0.00071 -0.00280

Sr3 moved by 0.01500 0.00000 -0.00001
Sr1 -0.00039 -0.00067 0.00132
Sr2 -0.00093 0.00059 0.00174
Sr3 -0.06555 -0.00019 -0.00403
Sn1 -0.00109 -0.00221 0.00098
Sn2 -0.00044 -0.00196 0.00256
Sn3 -0.00097 -0.00009 0.00154
Sn4 -0.00047 -0.00081 -0.00228
Sn5 -0.00062 -0.00046 -0.00008
Sn6 -0.00024 0.00022 -0.00316
Sn7 -0.00044 -0.00049 0.00292
Sn8 -0.00039 -0.00131 0.00054
Sn9 0.00244 0.00152 -0.00214
Te1 -0.00008 0.00055 -0.00019
Te2 -0.00095 -0.00153 -0.00206
Te3 0.02857 0.00269 0.00013
Te4 0.00133 0.00129 -0.00101
Te5 0.00226 -0.00103 -0.00126
Te6 -0.00026 -0.00104 0.00042
Te7 0.00037 0.00034 0.00026
Te8 0.00022 0.00096 -0.00153
Te9 -0.00085 0.00198 0.00141
Te10 0.00041 0.00000 -0.00131
Te11 -0.00127 0.00017 0.00124
Te12 -0.00042 -0.00030 -0.00065
Te13 0.00089 0.00181 -0.00004
Te14 -0.00276 0.00144 0.00125
Te15 -0.00060 0.00071 0.00021
Te16 0.00009 0.00088 -0.00059
Te17 0.00038 -0.00002 -0.00059
Te18 0.00011 -0.00135 0.00218
Te19 0.00077 0.00103 -0.00069
Te20 -0.00121 0.00144 0.00200
Te21 0.02787 -0.00258 -0.00065
Te22 0.00101 0.00040 -0.00195
Te23 -0.00198 -0.00155 0.00167
Te24 -0.00052 0.00083 0.00082
Te25 -0.00042 0.00115 0.00066
Te26 0.00030 -0.00073 -0.00128
Te27 0.01084 0.00005 0.00359
Pb1 0.00205 -0.00006 -0.00267
Pb2 0.00036 -0.00066 0.00269
Pb3 0.00257 -0.00100 -0.00194

Sr3 moved by -0.01500 0.00000 0.00001
Sr1 0.00058 -0.00042 0.00147
Sr2 -0.00001 0.00043 0.00193
Sr3 0.06258 -0.00031 0.00825
Sn1 -0.00115 -0.00221 0.00075
Sn2 -0.00050 -0.00191 0.00255
Sn3 -0.00111 -0.00005 0.00134
Sn4 -0.00047 -0.00082 -0.00252
Sn5 -0.00076 -0.00049 -0.00022
Sn6 -0.00031 0.00023 -0.00331
Sn7 -0.00051 -0.00055 0.00294
Sn8 -0.00043 -0.00131 0.00044
Sn9 0.00250 0.00152 -0.00214
Te1 0.00015 0.00060 0.00015
Te2 -0.00105 -0.00139 -0.00194
Te3 -0.02728 -0.00141 -0.00159
Te4 0.00164 0.00130 -0.00081
Te5 0.00205 -0.00099 -0.00122
Te6 -0.00076 -0.00096 0.00049
Te7 0.00043 0.00035 0.00055
Te8 0.00038 0.00086 -0.00168
Te9 -0.00090 0.00145 0.00124
Te10 0.00061 0.00007 -0.00112
Te11 -0.00137 0.00017 0.00138
Te12 -0.00047 -0.00031 -0.00068
Te13 0.00094 0.00182 0.00009
Te14 -0.00295 0.00073 0.00019
Te15 -0.00059 0.00085 0.00018
Te16 0.00010 0.00088 -0.00036
Te17 0.00069 0.00008 -0.00069
Te18 0.00007 -0.00095 0.00192
Te19 0.00080 0.00106 -0.00069
Te20 -0.00136 0.00131 0.00211
Te21 -0.02587 0.00190 -0.00206
Te22 0.00107 0.00038 -0.00188
Te23 -0.00205 -0.00079 0.00047
Te24 -0.00023 0.00033 0.00056
Te25 -0.00044 0.00115 0.00086
Te26 -0.00069 -0.00092 -0.00050
Te27 -0.00857 0.00014 -0.00310
Pb1 0.00254 -0.00051 -0.00322
Pb2 -0.00029 -0.00077 0.00234
Pb3 0.00300 -0.00056 -0.00244

Sr3 moved by 0.00001 0.01500 0.00001
Sr1 -0.00008 0.00634 0.00006
Sr2 -0.00032 0.00679 0.00307
Sr3 -0.00154 -0.07988 0.00145
Sn1 -0.00109 -0.00256 0.00109
Sn2 -0.00047 -0.00124 0.00176
Sn3 -0.00088 -0.00021 0.00004
Sn4 -0.00046 -0.00055 -0.00209
Sn5 -0.00065 -0.00067 0.00127
Sn6 -0.00026 0.00032 -0.00380
Sn7 -0.00045 0.00039 0.00358
Sn8 -0.00041 -0.00088 0.00040
Sn9 0.00264 0.00203 -0.00237
Te1 0.00030 0.00031 0.00381
Te2 -0.00089 -0.00150 -0.00229
Te3 0.00243 0.03000 0.00433
Te4 0.00142 0.00155 -0.00096
Te5 0.00206 -0.00199 -0.00123
Te6 -0.00142 -0.00063 0.00043
Te7 0.00035 0.00027 -0.00060
Te8 0.00053 0.00137 -0.00264
Te9 -0.00156 0.00256 0.00209
Te10 0.00076 -0.00032 -0.00538
Te11 -0.00134 0.00079 0.00110
Te12 -0.00046 -0.00211 -0.00070
Te13 0.00085 0.00165 -0.00068
Te14 -0.00213 0.00602 0.00464
Te15 -0.00070 0.00097 -0.01088
Te16 0.00011 0.00104 -0.00032
Te17 0.00097 0.00032 0.00059
Te18 0.00086 -0.00029 0.00129
Te19 0.00087 0.00077 -0.00069
Te20 -0.00148 0.00101 0.00256
Te21 -0.00145 0.02875 -0.00569
Te22 0.00095 0.00013 -0.00112
Te23 -0.00285 0.00383 -0.00293
Te24 -0.00107 0.00083 0.01204
Te25 -0.00051 0.00112 0.00158
Te26 0.00102 -0.00157 -0.00081
Te27 0.00124 -0.00095 0.00051
Pb1 0.00117 -0.00102 -0.00149
Pb2 0.00004 -0.00148 0.00247
Pb3 0.00390 -0.00131 -0.00348

Sr3 moved by -0.00001 -0.01500 -0.00001
Sr1 0.00026 -0.00729 0.00273
Sr2 -0.00062 -0.00591 0.00059
Sr3 -0.00155 0.07940 0.00261
Sn1 -0.00114 -0.00185 0.00064
Sn2 -0.00046 -0.00264 0.00334
Sn3 -0.00120 0.00007 0.00283
Sn4 -0.00047 -0.00108 -0.00273
Sn5 -0.00073 -0.00028 -0.00158
Sn6 -0.00029 0.00013 -0.00268
Sn7 -0.00050 -0.00143 0.00227
Sn8 -0.00041 -0.00174 0.00058
Sn9 0.00230 0.00101 -0.00190
Te1 -0.00023 0.00084 -0.00384
Te2 -0.00112 -0.00141 -0.00171
Te3 -0.00109 -0.02897 -0.00578
Te4 0.00155 0.00105 -0.00087
Te5 0.00225 -0.00003 -0.00124
Te6 0.00040 -0.00136 0.00048
Te7 0.00044 0.00042 0.00142
Te8 0.00008 0.00046 -0.00056
Te9 -0.00019 0.00089 0.00054
Te10 0.00027 0.00039 0.00295
Te11 -0.00130 -0.00046 0.00152
Te12 -0.00043 0.00150 -0.00063
Te13 0.00098 0.00198 0.00073
Te14 -0.00362 -0.00404 -0.00344
Te15 -0.00050 0.00056 0.01129
Te16 0.00008 0.00071 -0.00063
Te17 0.00010 -0.00026 -0.00186
Te18 -0.00068 -0.00203 0.00280
Te19 0.00070 0.00133 -0.00069
Te20 -0.00109 0.00175 0.00155
Te21 0.00350 -0.02920 0.00299
Te22 0.00113 0.00065 -0.00270
Te23 -0.00121 -0.00598 0.00485
Te24 0.00033 0.00035 -0.01065
Te25 -0.00035 0.00119 -0.00006
Te26 -0.00142 -0.00008 -0.00099
Te27 0.00109 0.00114 0.00058
Pb1 0.00343 0.00045 -0.00440
Pb2 0.00003 0.00005 0.00257
Pb3 0.00169 -0.00026 -0.00091

Sr3 moved by 0.00021 0.00294 0.01471
Sr1 0.00002 0.00193 -0.00065
Sr2 -0.00046 0.00067 0.00037
Sr3 -0.00832 -0.01648 -0.04603
Sn1 -0.00114 -0.00233 0.00223
Sn2 -0.00046 -0.00216 0.00258
Sn3 -0.00101 -0.00044 0.00191
Sn4 -0.00045 -0.00067 -0.00141
Sn5 -0.00065 -0.00021 0.00091
Sn6 -0.00028 0.00022 -0.00269
Sn7 -0.00043 0.00005 0.00335
Sn8 -0.00038 -0.00122 0.00086
Sn9 0.00241 0.00151 -0.00160
Te1 0.00001 0.00084 -0.00033
Te2 -0.00107 -0.00179 -0.00295
Te3 0.00190 0.01474 0.00368
Te4 0.00142 0.00139 -0.00290
Te5 0.00054 -0.00125 -0.00080
Te6 -0.00040 -0.00146 0.00068
Te7 0.00039 0.00033 -0.00083
Te8 -0.00058 0.00030 -0.00191
Te9 0.00124 0.00113 0.00144
Te10 0.00061 -0.00042 -0.00307
Te11 -0.00139 0.00022 0.00049
Te12 -0.00045 -0.00069 -0.00076
Te13 0.00088 0.00173 -0.00039
Te14 -0.00304 0.00897 0.00787
Te15 -0.00089 -0.00395 0.00112
Te16 0.00009 0.00087 -0.00102
Te17 0.00049 0.00115 -0.00052
Te18 0.00251 -0.00009 0.00179
Te19 0.00077 0.00098 -0.00091
Te20 -0.00139 0.00170 0.00150
Te21 0.00172 -0.00230 0.00096
Te22 0.00102 0.00045 -0.00197
Te23 -0.00270 -0.00736 0.00688
Te24 0.00116 0.00593 0.00620
Te25 -0.00041 0.00115 -0.00001
Te26 -0.00035 -0.00151 0.00285
Te27 0.00470 0.00002 0.01842
Pb1 0.00175 0.00038 -0.00104
Pb2 -0.00011 -0.00078 0.00665
Pb3 0.00272 -0.00157 -0.00093

Sr3 moved by -0.00021 -0.00294 -0.01471
Sr1 0.00017 -0.00302 0.00341
Sr2 -0.00048 0.00036 0.00326
Sr3 0.00559 0.01585 0.05154
Sn1 -0.00110 -0.00209 -0.00046
Sn2 -0.00048 -0.00171 0.00251
Sn3 -0.00106 0.00030 0.00095
Sn4 -0.00048 -0.00096 -0.00337
Sn5 -0.00073 -0.00074 -0.00122
Sn6 -0.00027 0.00024 -0.00376
Sn7 -0.00052 -0.00110 0.00251
Sn8 -0.00044 -0.00140 0.00012
Sn9 0.00253 0.00153 -0.00263
Te1 0.00006 0.00029 0.00036
Te2 -0.00095 -0.00115 -0.00108
Te3 -0.00060 -0.01437 -0.00561
Te4 0.00154 0.00121 0.00106
Te5 0.00380 -0.00077 -0.00168
Te6 -0.00063 -0.00054 0.00019
Te7 0.00041 0.00036 0.00164
Te8 0.00118 0.00151 -0.00128
Te9 -0.00302 0.00231 0.00122
Te10 0.00041 0.00051 0.00070
Te11 -0.00126 0.00012 0.00211
Te12 -0.00044 0.00008 -0.00055
Te13 0.00095 0.00191 0.00044
Te14 -0.00270 -0.00721 -0.00693
Te15 -0.00030 0.00546 -0.00087
Te16 0.00010 0.00089 0.00004
Te17 0.00057 -0.00108 -0.00074
Te18 -0.00236 -0.00223 0.00231
Te19 0.00080 0.00111 -0.00045
Te20 -0.00119 0.00106 0.00259
Te21 0.00023 0.00283 -0.00411
Te22 0.00106 0.00033 -0.00185
Te23 -0.00134 0.00523 -0.00496
Te24 -0.00189 -0.00472 -0.00492
Te25 -0.00044 0.00116 0.00151
Te26 -0.00004 -0.00016 -0.00404
Te27 -0.00255 0.00018 -0.01818
Pb1 0.00284 -0.00093 -0.00478
Pb2 0.00018 -0.00065 -0.00160
Pb3 0.00286 -0.00002 -0.00338

Sn1 moved by 0.01500 0.00000 -0.00001
Sr1 0.00014 -0.00053 0.00136
Sr2 -0.00045 0.00046 0.00181
Sr3 -0.00144 -0.00021 0.00221
Sn1 -0.02687 -0.00110 0.00214
Sn2 -0.00040 -0.00197 0.00258
Sn3 -0.00040 -0.00027 0.00141
Sn4 0.00658 -0.00080 -0.00233
Sn5 -0.00006 -0.00031 -0.00010
Sn6 0.00643 0.00016 -0.00320
Sn7 -0.00039 -0.00049 0.00295
Sn8 0.00009 -0.00132 0.00058
Sn9 0.00251 0.00128 -0.00136
Te1 -0.00020 0.00062 0.00003
Te2 0.00152 -0.00132 -0.00474
Te3 0.00056 0.00006 -0.00089
Te4 0.00133 0.00131 -0.00042
Te5 0.00234 -0.00099 -0.00132
Te6 -0.00033 -0.00096 0.00047
Te7 0.00967 0.00021 0.00029
Te8 0.00025 0.00089 -0.00160
Te9 -0.00088 0.00169 0.00136
Te10 0.00023 0.00000 -0.00114
Te11 -0.00165 0.00015 0.00126
Te12 -0.00058 -0.00031 -0.00067
Te13 -0.00027 0.00181 -0.00008
Te14 -0.00265 0.00110 0.00058
Te15 -0.00053 0.00072 0.00012
Te16 -0.00631 0.00085 -0.00052
Te17 0.00048 0.00002 -0.00067
Te18 0.00029 -0.00117 0.00187
Te19 0.00071 0.00101 -0.00070
Te20 -0.00199 0.00136 0.00213
Te21 0.00091 0.00023 -0.00145
Te22 -0.00007 0.00045 -0.00204
Te23 -0.00198 -0.00115 0.00108
Te24 -0.00032 0.00062 0.00063
Te25 0.00706 0.00061 0.00092
Te26 -0.00029 -0.00079 -0.00086
Te27 0.00117 0.00005 0.00053
Pb1 0.00192 -0.00047 -0.00230
Pb2 0.00068 -0.00072 0.00238
Pb3 0.00320 -0.00078 -0.00224

Sn1 moved by -0.01500 0.00000 0.00001
Sr1 0.00005 -0.00055 0.00144
Sr2 -0.00049 0.00054 0.00185
Sr3 -0.00150 -0.00026 0.00226
Sn1 0.02465 -0.00342 -0.00028
Sn2 -0.00053 -0.00191 0.00252
Sn3 -0.00168 0.00011 0.00140
Sn4 -0.00750 -0.00081 -0.00247
Sn5 -0.00132 -0.00062 -0.00029
Sn6 -0.00697 0.00027 -0.00327
Sn7 -0.00056 -0.00055 0.00290
Sn8 -0.00092 -0.00129 0.00039
Sn9 0.00240 0.00175 -0.00287
Te1 0.00027 0.00055 -0.00001
Te2 -0.00349 -0.00160 0.00046
Te3 0.00071 0.00009 -0.00092
Te4 0.00164 0.00129 -0.00128
Te5 0.00198 -0.00103 -0.00117
Te6 -0.00069 -0.00104 0.00046
Te7 -0.00889 0.00130 0.00056
Te8 0.00035 0.00093 -0.00161
Te9 -0.00088 0.00174 0.00129
Te10 0.00080 0.00006 -0.00124
Te11 -0.00098 0.00018 0.00139
Te12 -0.00031 -0.00030 -0.00067
Te13 0.00210 0.00182 0.00012
Te14 -0.00307 0.00106 0.00085
Te15 -0.00066 0.00082 0.00022
Te16 0.00650 0.00091 -0.00043
Te17 0.00059 0.00005 -0.00061
Te18 -0.00012 -0.00113 0.00223
Te19 0.00086 0.00109 -0.00068
Te20 -0.00057 0.00138 0.00202
Te21 0.00106 0.00019 -0.00159
Te22 0.00215 0.00034 -0.00179
Te23 -0.00207 -0.00117 0.00107
Te24 -0.00044 0.00054 0.00067
Te25 -0.00792 0.00099 0.00063
Te26 -0.00011 -0.00087 -0.00092
Te27 0.00114 0.00014 0.00046
Pb1 0.00265 -0.00009 -0.00357
Pb2 -0.00061 -0.00070 0.00269
Pb3 0.00237 -0.00078 -0.00216

Sn1 moved by 0.00001 0.01500 0.00001
Sr1 0.00007 -0.00030 0.00129
Sr2 -0.00047 0.00064 0.00184
Sr3 -0.00146 -0.00059 0.00218
Sn1 0.00002 -0.05196 0.00264
Sn2 -0.00046 -0.00176 0.00289
Sn3 -0.00113 0.00026 0.00989
Sn4 -0.00061 0.01943 -0.00087
Sn5 -0.00065 -0.00030 -0.01108
Sn6 -0.00024 0.01964 -0.00388
Sn7 -0.00052 -0.00025 0.00231
Sn8 -0.00043 0.00001 0.00039
Sn9 0.00351 0.00106 -0.00980
Te1 -0.00003 0.00029 -0.00141
Te2 -0.00118 0.00339 -0.00336
Te3 0.00067 0.00012 -0.00015
Te4 0.00145 0.00237 -0.00072
Te5 0.00177 -0.00080 -0.00060
Te6 -0.00062 -0.00094 0.00034
Te7 -0.00001 0.01170 0.00433
Te8 0.00032 0.00095 -0.00114
Te9 -0.00095 0.00182 0.00116
Te10 0.00047 -0.00035 0.00063
Te11 -0.00141 -0.00129 0.00069
Te12 -0.00044 -0.00041 -0.00058
Te13 0.00094 -0.00012 0.00058
Te14 -0.00265 0.00131 0.00066
Te15 -0.00054 0.00078 0.00100
Te16 0.00012 -0.01100 -0.00040
Te17 0.00055 0.00006 -0.00098
Te18 0.00002 -0.00098 0.00195
Te19 0.00081 0.00141 -0.00062
Te20 -0.00132 -0.00058 0.00264
Te21 0.00099 0.00024 -0.00193
Te22 0.00105 -0.00150 -0.00210
Te23 -0.00205 -0.00129 0.00118
Te24 -0.00042 0.00060 -0.00068
Te25 -0.00075 0.00979 0.00010
Te26 -0.00014 -0.00106 -0.00090
Te27 0.00120 0.00010 0.00064
Pb1 0.00172 -0.00154 0.00156
Pb2 0.00006 -0.00019 0.00253
Pb3 0.00277 0.00124 -0.00218

Sn1 moved by -0.00001 -0.01500 -0.00001
Sr1 0.00012 -0.00078 0.00151
Sr2 -0.00047 0.00036 0.00183
Sr3 -0.00147 0.00012 0.00228
Sn1 -0.00226 0.04745 -0.00072
Sn2 -0.00047 -0.00211 0.00220
Sn3 -0.00094 -0.00040 -0.00711
Sn4 -0.00033 -0.02103 -0.00394
Sn5 -0.00074 -0.00065 0.01067
Sn6 -0.00031 -0.01922 -0.00260
Sn7 -0.00043 -0.00080 0.00353
Sn8 -0.00039 -0.00263 0.00057
Sn9 0.00143 0.00198 0.00559
Te1 0.00010 0.00087 0.00143
Te2 -0.00082 -0.00630 -0.00095
Te3 0.00061 0.00003 -0.00166
Te4 0.00152 0.00024 -0.00098
Te5 0.00255 -0.00121 -0.00189
Te6 -0.00040 -0.00107 0.00056
Te7 0.00078 -0.00979 -0.00348
Te8 0.00028 0.00086 -0.00206
Te9 -0.00080 0.00161 0.00149
Te10 0.00056 0.00041 -0.00301
Te11 -0.00123 0.00162 0.00194
Te12 -0.00044 -0.00020 -0.00075
Te13 0.00088 0.00376 -0.00051
Te14 -0.00308 0.00085 0.00078
Te15 -0.00064 0.00076 -0.00067
Te16 0.00006 0.01277 -0.00055
Te17 0.00052 0.00001 -0.00030
Te18 0.00016 -0.00132 0.00214
Te19 0.00077 0.00069 -0.00074
Te20 -0.00125 0.00332 0.00149
Te21 0.00097 0.00018 -0.00111
Te22 0.00103 0.00228 -0.00172
Te23 -0.00200 -0.00103 0.00097
Te24 -0.00033 0.00057 0.00198
Te25 -0.00009 -0.00861 0.00143
Te26 -0.00025 -0.00059 -0.00087
Te27 0.00110 0.00008 0.00034
Pb1 0.00287 0.00097 -0.00742
Pb2 0.00001 -0.00123 0.00253
Pb3 0.00281 -0.00280 -0.00221

Sn1 moved by 0.00021 0.00294 0.01471
Sr1 0.00006 -0.00088 0.00192
Sr2 -0.00043 0.00069 0.00259
Sr3 -0.00135 -0.00008 0.00351
Sn1 -0.00005 -0.01018 -0.07517
Sn2 -0.00043 -0.00129 0.00303
Sn3 -0.00130 0.00853 0.00214
Sn4 -0.00042 0.00118 -0.00314
Sn5 -0.00086 -0.00938 -0.00253
Sn6 -0.00017 0.00492 -0.00461
Sn7 -0.00043 -0.00112 0.00324
Sn8 -0.00047 -0.00105 -0.00008
Sn9 0.00467 -0.01315 -0.00388
Te1 -0.00011 -0.00071 -0.00103
Te2 -0.00635 -0.00042 0.04931
Te3 0.00066 0.00051 -0.00163
Te4 0.00173 0.00173 0.00633
Te5 0.00190 -0.00104 -0.00137
Te6 -0.00054 -0.00090 0.00146
Te7 0.00071 0.00437 0.00676
Te8 0.00042 0.00094 -0.00156
Te9 -0.00091 0.00193 0.00051
Te10 0.00045 0.00125 -0.00158
Te11 -0.00110 -0.00249 0.00318
Te12 -0.00048 -0.00032 -0.00113
Te13 0.00096 0.00326 0.00010
Te14 -0.00287 0.00148 -0.00091
Te15 -0.00067 0.00162 0.00126
Te16 0.00005 -0.00102 0.00008
Te17 0.00062 0.00000 -0.00069
Te18 0.00006 -0.00174 0.00054
Te19 0.00074 0.00113 -0.00098
Te20 -0.00065 0.00487 0.00383
Te21 0.00099 -0.00021 -0.00261
Te22 0.00106 -0.00179 -0.00192
Te23 -0.00203 -0.00147 0.00070
Te24 -0.00071 -0.00030 0.00139
Te25 -0.00044 0.00227 0.00776
Te26 0.00011 -0.00095 -0.00407
Te27 0.00128 0.00006 -0.00034
Pb1 0.00379 0.01131 0.00005
Pb2 -0.00002 -0.00062 0.01051
Pb3 0.00254 -0.00092 -0.00098

Sn1 moved by -0.00021 -0.00294 -0.01471
Sr1 0.00012 -0.00020 0.00087
Sr2 -0.00051 0.00030 0.00107
Sr3 -0.00158 -0.00039 0.00093
Sn1 -0.00206 0.00592 0.07422
Sn2 -0.00050 -0.00260 0.00204
Sn3 -0.00078 -0.00887 0.00068
Sn4 -0.00052 -0.00291 -0.00170
Sn5 -0.00052 0.00860 0.00221
Sn6 -0.00038 -0.00440 -0.00191
Sn7 -0.00052 0.00009 0.00259
Sn8 -0.00035 -0.00157 0.00106
Sn9 0.00027 0.01614 -0.00037
Te1 0.00017 0.00189 0.00107
Te2 0.00420 -0.00262 -0.04988
Te3 0.00062 -0.00037 -0.00017
Te4 0.00124 0.00087 -0.00884
Te5 0.00243 -0.00098 -0.00110
Te6 -0.00048 -0.00111 -0.00057
Te7 0.00011 -0.00373 -0.00595
Te8 0.00018 0.00087 -0.00164
Te9 -0.00085 0.00152 0.00213
Te10 0.00058 -0.00121 -0.00080
Te11 -0.00155 0.00281 -0.00055
Te12 -0.00041 -0.00029 -0.00019
Te13 0.00087 0.00034 -0.00002
Te14 -0.00285 0.00068 0.00235
Te15 -0.00052 -0.00009 -0.00096
Te16 0.00014 0.00280 -0.00104
Te17 0.00044 0.00007 -0.00059
Te18 0.00010 -0.00057 0.00359
Te19 0.00083 0.00097 -0.00038
Te20 -0.00193 -0.00207 0.00031
Te21 0.00098 0.00064 -0.00041
Te22 0.00102 0.00262 -0.00187
Te23 -0.00202 -0.00086 0.00144
Te24 -0.00003 0.00149 -0.00010
Te25 -0.00041 0.00009 -0.00627
Te26 -0.00051 -0.00070 0.00236
Te27 0.00103 0.00012 0.00132
Pb1 0.00080 -0.01183 -0.00588
Pb2 0.00010 -0.00080 -0.00563
Pb3 0.00305 -0.00066 -0.00338

Sn2 moved by 0.01500 0.00000 -0.00001
Sr1 0.00012 -0.00056 0.00138
Sr2 -0.00011 0.00048 0.00165
Sr3 -0.00144 -0.00024 0.00224
Sn1 -0.00105 -0.00220 0.00090
Sn2 -0.03019 -0.00314 0.00206
Sn3 -0.00059 -0.00014 0.00158
Sn4 -0.00047 -0.00081 -0.00242
Sn5 -0.00004 -0.00045 -0.00024
Sn6 0.00050 0.00020 -0.00340
Sn7 0.00712 -0.00069 0.00293
Sn8 0.00006 -0.00122 0.00051
Sn9 0.00254 0.00151 -0.00213
Te1 0.00850 0.00161 -0.00008
Te2 -0.00104 -0.00142 -0.00200
Te3 0.00062 0.00011 -0.00090
Te4 0.00031 0.00132 -0.00089
Te5 0.00215 -0.00102 -0.00121
Te6 -0.00022 -0.00075 0.00051
Te7 0.00050 0.00036 0.00045
Te8 0.00052 0.00089 -0.00143
Te9 -0.00091 0.00175 0.00131
Te10 -0.00692 0.00027 -0.00115
Te11 -0.00135 0.00016 0.00131
Te12 -0.00048 -0.00029 -0.00057
Te13 0.00003 0.00185 0.00010
Te14 -0.00287 0.00110 0.00071
Te15 -0.00055 0.00108 -0.00053
Te16 -0.00021 0.00097 -0.00040
Te17 0.00272 0.00047 -0.00036
Te18 0.00003 -0.00115 0.00208
Te19 0.01048 0.00058 -0.00058
Te20 -0.00150 0.00139 0.00211
Te21 0.00106 0.00013 -0.00146
Te22 0.00306 0.00038 -0.00154
Te23 -0.00199 -0.00115 0.00105
Te24 -0.00034 0.00055 0.00090
Te25 -0.00071 0.00109 0.00079
Te26 -0.00008 -0.00123 -0.00081
Te27 0.00114 0.00009 0.00050
Pb1 0.00233 -0.00032 -0.00294
Pb2 0.00644 -0.00071 0.00223
Pb3 0.00284 -0.00081 -0.00221

Sn2 moved by -0.01500 0.00000 0.00001
Sr1 0.00006 -0.00053 0.00142
Sr2 -0.00083 0.00053 0.00203
Sr3 -0.00149 -0.00023 0.00222
Sn1 -0.00119 -0.00221 0.00084
Sn2 0.02922 -0.00067 0.00310
Sn3 -0.00149 0.00001 0.00135
Sn4 -0.00046 -0.00083 -0.00239
Sn5 -0.00135 -0.00049 -0.00007
Sn6 -0.00105 0.00026 -0.00316
Sn7 -0.00806 -0.00035 0.00293
Sn8 -0.00089 -0.00140 0.00053
Sn9 0.00241 0.00154 -0.00215
Te1 -0.00840 0.00037 0.00007
Te2 -0.00097 -0.00150 -0.00199
Te3 0.00066 0.00004 -0.00092
Te4 0.00267 0.00128 -0.00093
Te5 0.00216 -0.00099 -0.00126
Te6 -0.00080 -0.00124 0.00032
Te7 0.00030 0.00034 0.00037
Te8 0.00008 0.00091 -0.00180
Te9 -0.00085 0.00169 0.00134
Te10 0.00794 -0.00020 -0.00126
Te11 -0.00129 0.00017 0.00132
Te12 -0.00041 -0.00033 -0.00072
Te13 0.00180 0.00178 -0.00003
Te14 -0.00286 0.00106 0.00073
Te15 -0.00065 0.00046 0.00080
Te16 0.00040 0.00081 -0.00056
Te17 -0.00164 -0.00039 -0.00091
Te18 0.00014 -0.00115 0.00203
Te19 -0.00891 0.00063 -0.00080
Te20 -0.00106 0.00136 0.00203
Te21 0.00091 0.00029 -0.00155
Te22 -0.00098 0.00040 -0.00234
Te23 -0.00206 -0.00117 0.00110
Te24 -0.00041 0.00061 0.00042
Te25 -0.00015 0.00120 0.00073
Te26 -0.00031 -0.00040 -0.00098
Te27 0.00117 0.00010 0.00048
Pb1 0.00226 -0.00025 -0.00296
Pb2 -0.00638 -0.00071 0.00282
Pb3 0.00274 -0.00076 -0.00218

Sn2 moved by 0.00001 0.01500 0.00001
Sr1 0.00007 0.00021 0.00162
Sr2 -0.00053 -0.00056 0.00171
Sr3 -0.00149 0.00047 0.00186
Sn1 -0.00115 -0.00204 0.00150
Sn2 -0.00175 -0.05924 0.00184
Sn3 -0.00096 0.00010 0.01196
Sn4 -0.00048 -0.00043 -0.00293
Sn5 -0.00068 0.00099 -0.00042
Sn6 -0.00028 0.00083 -0.00298
Sn7 -0.00065 0.01974 0.00193
Sn8 -0.00032 -0.00155 -0.00763
Sn9 0.00203 0.00145 -0.00126
Te1 0.00065 0.01464 -0.00190
Te2 -0.00095 -0.00156 -0.00220
Te3 0.00060 -0.00034 -0.00085
Te4 0.00148 -0.00060 -0.00246
Te5 0.00234 -0.00102 -0.00174
Te6 0.00036 -0.00150 0.00997
Te7 0.00040 0.00072 0.00043
Te8 0.00002 0.00201 -0.00175
Te9 -0.00093 0.00164 0.00112
Te10 0.00076 -0.01422 -0.00169
Te11 -0.00135 -0.00006 0.00150
Te12 -0.00054 -0.00009 -0.00359
Te13 0.00097 0.00055 0.00107
Te14 -0.00291 0.00103 0.00107
Te15 -0.00035 0.00041 -0.00878
Te16 0.00011 0.00031 0.00164
Te17 0.00004 0.00153 -0.00050
Te18 0.00003 -0.00114 0.00200
Te19 0.00094 0.01284 -0.00052
Te20 -0.00124 0.00134 0.00208
Te21 0.00093 0.00054 0.00114
Te22 0.00106 0.00376 -0.00149
Te23 -0.00198 -0.00116 0.00116
Te24 0.00036 0.00141 0.00106
Te25 -0.00023 0.00054 -0.00184
Te26 -0.00088 -0.00015 -0.00018
Te27 0.00113 0.00014 0.00067
Pb1 0.00236 -0.00015 -0.00305
Pb2 0.00009 0.01924 0.00306
Pb3 0.00295 -0.00065 -0.00261

Sn2 moved by -0.00001 -0.01500 -0.00001
Sr1 0.00012 -0.00130 0.00118
Sr2 -0.00041 0.00157 0.00196
Sr3 -0.00144 -0.00094 0.00260
Sn1 -0.00109 -0.00238 0.00023
Sn2 0.00078 0.05541 0.00332
Sn3 -0.00111 -0.00024 -0.00903
Sn4 -0.00045 -0.00120 -0.00188
Sn5 -0.00071 -0.00195 0.00010
Sn6 -0.00027 -0.00038 -0.00355
Sn7 -0.00029 -0.02083 0.00392
Sn8 -0.00050 -0.00106 0.00867
Sn9 0.00291 0.00159 -0.00301
Te1 -0.00055 -0.01232 0.00190
Te2 -0.00106 -0.00135 -0.00179
Te3 0.00067 0.00049 -0.00096
Te4 0.00149 0.00319 0.00065
Te5 0.00197 -0.00100 -0.00074
Te6 -0.00138 -0.00049 -0.00913
Te7 0.00040 -0.00002 0.00040
Te8 0.00059 -0.00021 -0.00147
Te9 -0.00082 0.00180 0.00153
Te10 0.00026 0.01431 -0.00073
Te11 -0.00129 0.00040 0.00113
Te12 -0.00035 -0.00053 0.00229
Te13 0.00086 0.00309 -0.00102
Te14 -0.00282 0.00112 0.00037
Te15 -0.00084 0.00112 0.00905
Te16 0.00008 0.00145 -0.00260
Te17 0.00104 -0.00145 -0.00072
Te18 0.00014 -0.00117 0.00210
Te19 0.00061 -0.01198 -0.00085
Te20 -0.00133 0.00141 0.00205
Te21 0.00104 -0.00011 -0.00417
Te22 0.00102 -0.00298 -0.00244
Te23 -0.00207 -0.00117 0.00099
Te24 -0.00112 -0.00025 0.00027
Te25 -0.00062 0.00176 0.00334
Te26 0.00049 -0.00149 -0.00161
Te27 0.00118 0.00004 0.00031
Pb1 0.00224 -0.00042 -0.00285
Pb2 -0.00002 -0.02063 0.00198
Pb3 0.00264 -0.00092 -0.00178

Sn2 moved by 0.00021 0.00294 0.01471
Sr1 0.00013 0.00023 0.00171
Sr2 -0.00039 0.00045 0.00641
Sr3 -0.00147 -0.00087 0.00235
Sn1 -0.00109 -0.00183 0.00143
Sn2 -0.00167 -0.01390 -0.03616
Sn3 -0.00068 0.01036 0.00302
Sn4 -0.00043 -0.00130 -0.00187
Sn5 -0.00066 -0.00022 0.00042
Sn6 -0.00044 0.00036 0.00574
Sn7 -0.00043 0.00431 0.00437
Sn8 -0.00011 -0.01099 -0.00114
Sn9 0.00219 0.00278 -0.00114
Te1 0.00084 0.00356 0.00376
Te2 -0.00087 -0.00189 -0.00174
Te3 0.00064 0.00003 -0.00103
Te4 0.00147 -0.00137 -0.00146
Te5 0.00218 -0.00104 -0.00201
Te6 -0.00467 0.01071 0.00090
Te7 0.00037 0.00048 -0.00017
Te8 0.00256 -0.00170 -0.00209
Te9 -0.00080 0.00160 0.00081
Te10 0.00053 -0.00272 -0.00228
Te11 -0.00127 0.00050 0.00156
Te12 -0.00036 -0.00238 -0.00136
Te13 0.00093 0.00373 -0.00046
Te14 -0.00275 0.00109 0.00040
Te15 -0.00082 -0.00983 -0.00387
Te16 0.00007 0.00088 -0.00149
Te17 0.00189 -0.00069 0.00699
Te18 0.00018 -0.00102 0.00170
Te19 0.00111 0.00309 0.00328
Te20 -0.00140 0.00103 -0.00146
Te21 0.00136 0.00263 -0.00111
Te22 0.00069 0.00082 0.01562
Te23 -0.00202 -0.00111 0.00067
Te24 -0.00059 -0.00036 0.00083
Te25 -0.00036 0.00120 -0.00074
Te26 0.00011 0.00263 -0.00089
Te27 0.00112 0.00009 0.00028
Pb1 0.00222 -0.00030 -0.00259
Pb2 -0.00011 0.00266 0.00410
Pb3 0.00279 -0.00169 -0.00129

Sn2 moved by -0.00021 -0.00294 -0.01471
Sr1 0.00005 -0.00131 0.00109
Sr2 -0.00054 0.00055 -0.00276
Sr3 -0.00147 0.00041 0.00212
Sn1 -0.00114 -0.00258 0.00033
Sn2 0.00074 0.01004 0.04043
Sn3 -0.00139 -0.01037 -0.00012
Sn4 -0.00051 -0.00035 -0.00292
Sn5 -0.00072 -0.00073 -0.00073
Sn6 -0.00011 0.00011 -0.01219
Sn7 -0.00052 -0.00526 0.00145
Sn8 -0.00071 0.00826 0.00212
Sn9 0.00275 0.00026 -0.00314
Te1 -0.00079 -0.00251 -0.00376
Te2 -0.00114 -0.00102 -0.00225
Te3 0.00064 0.00012 -0.00078
Te4 0.00149 0.00393 -0.00037
Te5 0.00213 -0.00098 -0.00047
Te6 0.00370 -0.01288 -0.00005
Te7 0.00042 0.00022 0.00097
Te8 -0.00197 0.00357 -0.00111
Te9 -0.00095 0.00184 0.00184
Te10 0.00049 0.00280 -0.00013
Te11 -0.00137 -0.00017 0.00107
Te12 -0.00052 0.00177 0.00004
Te13 0.00090 -0.00007 0.00051
Te14 -0.00298 0.00107 0.00104
Te15 -0.00035 0.01152 0.00419
Te16 0.00012 0.00088 0.00054
Te17 -0.00083 0.00077 -0.00918
Te18 -0.00001 -0.00128 0.00241
Te19 0.00045 -0.00095 -0.00463
Te20 -0.00117 0.00172 0.00559
Te21 0.00060 -0.00222 -0.00191
Te22 0.00138 0.00000 -0.01780
Te23 -0.00203 -0.00121 0.00148
Te24 -0.00016 0.00153 0.00051
Te25 -0.00049 0.00109 0.00225
Te26 -0.00052 -0.00434 -0.00088
Te27 0.00118 0.00010 0.00070
Pb1 0.00237 -0.00027 -0.00330
Pb2 0.00019 -0.00415 0.00092
Pb3 0.00279 0.00012 -0.00310

Sn3 moved by 0.01500 0.00000 -0.00001
Sr1 0.00011 -0.00055 0.00141
Sr2 -0.00038 0.00037 0.00182
Sr3 -0.00140 -0.00008 0.00223
Sn1 -0.00048 -0.00231 0.00065
Sn2 -0.00002 -0.00186 0.00285
Sn3 -0.02521 -0.00006 0.00139
Sn4 0.00000 -0.00084 -0.00250
Sn5 0.00701 -0.00051 -0.00019
Sn6 0.00041 0.00034 -0.00347
Sn7 0.00020 -0.00052 0.00301
Sn8 0.00724 -0.00132 0.00044
Sn9 0.00344 0.00153 -0.00145
Te1 0.00092 0.00054 0.00012
Te2 -0.00122 -0.00142 -0.00190
Te3 0.00060 0.00006 -0.00096
Te4 0.00769 0.00003 -0.00092
Te5 0.00225 -0.00101 -0.00149
Te6 -0.00036 -0.00098 0.00060
Te7 -0.00054 0.00036 0.00037
Te8 0.00029 0.00092 -0.00161
Te9 -0.00089 0.00170 0.00132
Te10 -0.00095 0.00008 -0.00120
Te11 -0.00128 0.00017 0.00131
Te12 -0.00050 -0.00027 -0.00072
Te13 -0.00598 0.00184 0.00001
Te14 -0.00288 0.00107 0.00077
Te15 0.00053 0.00082 -0.00057
Te16 -0.00085 0.00089 -0.00052
Te17 0.00028 -0.00010 -0.00085
Te18 0.00006 -0.00113 0.00210
Te19 -0.00072 0.00101 -0.00071
Te20 -0.00145 0.00134 0.00212
Te21 0.00035 0.00020 -0.00105
Te22 0.00839 0.00165 -0.00185
Te23 -0.00199 -0.00116 0.00105
Te24 -0.00027 0.00054 0.00078
Te25 0.00085 0.00114 0.00049
Te26 -0.00038 -0.00071 -0.00108
Te27 0.00117 0.00009 0.00053
Pb1 0.00236 -0.00029 -0.00294
Pb2 0.00074 -0.00076 0.00277
Pb3 0.00283 -0.00078 -0.00214

Sn3 moved by -0.01500 0.00000 0.00001
Sr1 0.00008 -0.00052 0.00140
Sr2 -0.00055 0.00065 0.00184
Sr3 -0.00154 -0.00040 0.00224
Sn1 -0.00176 -0.00210 0.00116
Sn2 -0.00091 -0.00200 0.00217
Sn3 0.02338 -0.00003 0.00148
Sn4 -0.00093 -0.00079 -0.00230
Sn5 -0.00835 -0.00043 -0.00012
Sn6 -0.00096 0.00011 -0.00294
Sn7 -0.00114 -0.00053 0.00284
Sn8 -0.00802 -0.00130 0.00054
Sn9 0.00153 0.00151 -0.00288
Te1 -0.00088 0.00062 -0.00010
Te2 -0.00079 -0.00149 -0.00212
Te3 0.00067 0.00009 -0.00086
Te4 -0.00486 0.00330 -0.00089
Te5 0.00206 -0.00101 -0.00098
Te6 -0.00066 -0.00102 0.00030
Te7 0.00133 0.00034 0.00045
Te8 0.00032 0.00090 -0.00160
Te9 -0.00087 0.00174 0.00133
Te10 0.00196 -0.00002 -0.00122
Te11 -0.00137 0.00017 0.00131
Te12 -0.00039 -0.00034 -0.00060
Te13 0.00777 0.00179 0.00005
Te14 -0.00285 0.00109 0.00066
Te15 -0.00170 0.00072 0.00102
Te16 0.00103 0.00086 -0.00043
Te17 0.00079 0.00016 -0.00042
Te18 0.00011 -0.00117 0.00199
Te19 0.00228 0.00108 -0.00068
Te20 -0.00112 0.00140 0.00199
Te21 0.00161 0.00023 -0.00205
Te22 -0.00644 -0.00165 -0.00199
Te23 -0.00206 -0.00116 0.00111
Te24 -0.00049 0.00062 0.00054
Te25 -0.00173 0.00117 0.00102
Te26 -0.00002 -0.00093 -0.00068
Te27 0.00114 0.00009 0.00045
Pb1 0.00224 -0.00028 -0.00296
Pb2 -0.00066 -0.00068 0.00221
Pb3 0.00275 -0.00079 -0.00225

Sn3 moved by 0.00001 0.01500 0.00001
Sr1 0.00007 -0.00009 0.00141
Sr2 -0.00045 0.00039 0.00214
Sr3 -0.00148 -0.00038 0.00188
Sn1 -0.00130 -0.00188 0.00970
Sn2 -0.00054 -0.00177 0.01305
Sn3 -0.00096 -0.04980 0.00193
Sn4 -0.00045 0.00099 -0.00245
Sn5 -0.00078 0.02173 0.00069
Sn6 -0.00011 0.00035 -0.01158
Sn7 -0.00047 0.00084 0.00295
Sn8 -0.00032 0.02020 -0.00026
Sn9 0.00240 0.00264 -0.00191
Te1 0.00003 0.00202 -0.00024
Te2 -0.00092 -0.00146 -0.00344
Te3 0.00064 -0.00023 -0.00015
Te4 -0.00071 0.01020 -0.00067
Te5 0.00218 -0.00100 -0.00141
Te6 -0.00066 -0.00061 0.00140
Te7 0.00041 -0.00091 -0.00138
Te8 0.00029 0.00106 -0.00153
Te9 -0.00083 0.00179 0.00121
Te10 0.00057 -0.00236 -0.00078
Te11 -0.00130 -0.00018 0.00140
Te12 -0.00041 -0.00059 -0.00144
Te13 0.00089 -0.01226 0.00007
Te14 -0.00279 0.00108 0.00050
Te15 -0.00054 0.00117 0.00044
Te16 0.00005 -0.00023 0.00116
Te17 0.00065 -0.00013 -0.00312
Te18 0.00003 -0.00117 0.00200
Te19 0.00078 -0.00073 -0.00165
Te20 -0.00139 0.00147 0.00300
Te21 0.00096 0.00015 -0.00152
Te22 0.00315 0.00974 -0.00291
Te23 -0.00204 -0.00125 0.00130
Te24 -0.00025 0.00112 -0.00027
Te25 -0.00041 0.00204 0.00028
Te26 -0.00032 -0.00102 0.00161
Te27 0.00113 0.00009 0.00054
Pb1 0.00215 -0.00003 -0.00218
Pb2 0.00009 -0.00022 -0.00692
Pb3 0.00297 -0.00075 -0.00284

Sn3 moved by -0.00001 -0.01500 -0.00001
Sr1 0.00011 -0.00099 0.00139
Sr2 -0.00049 0.00062 0.00153
Sr3 -0.00145 -0.00010 0.00258
Sn1 -0.00094 -0.00254 -0.00792
Sn2 -0.00040 -0.00211 -0.00803
Sn3 -0.00088 0.04970 0.00095
Sn4 -0.00048 -0.00263 -0.00236
Sn5 -0.00060 -0.02260 -0.00102
Sn6 -0.00044 0.00011 0.00515
Sn7 -0.00048 -0.00188 0.00290
Sn8 -0.00049 -0.02286 0.00122
Sn9 0.00257 0.00039 -0.00241
Te1 0.00003 -0.00087 0.00032
Te2 -0.00110 -0.00145 -0.00058
Te3 0.00063 0.00037 -0.00167
Te4 0.00356 -0.00647 -0.00113
Te5 0.00213 -0.00102 -0.00106
Te6 -0.00036 -0.00140 -0.00050
Te7 0.00039 0.00161 0.00223
Te8 0.00031 0.00075 -0.00168
Te9 -0.00093 0.00165 0.00143
Te10 0.00045 0.00241 -0.00164
Te11 -0.00134 0.00052 0.00122
Te12 -0.00048 -0.00002 0.00012
Te13 0.00093 0.01587 -0.00001
Te14 -0.00294 0.00107 0.00093
Te15 -0.00064 0.00037 -0.00003
Te16 0.00014 0.00199 -0.00209
Te17 0.00042 0.00020 0.00185
Te18 0.00015 -0.00113 0.00210
Te19 0.00079 0.00283 0.00027
Te20 -0.00118 0.00127 0.00110
Te21 0.00100 0.00028 -0.00155
Te22 -0.00118 -0.01014 -0.00092
Te23 -0.00201 -0.00108 0.00085
Te24 -0.00050 0.00005 0.00157
Te25 -0.00045 0.00027 0.00120
Te26 -0.00008 -0.00063 -0.00336
Te27 0.00118 0.00009 0.00044
Pb1 0.00245 -0.00054 -0.00371
Pb2 -0.00002 -0.00120 0.01189
Pb3 0.00262 -0.00082 -0.00155

Sn3 moved by 0.00021 0.00294 0.01471
Sr1 0.00014 -0.00067 0.00180
Sr2 -0.00035 0.00208 0.00278
Sr3 -0.00137 -0.00163 0.00292
Sn1 -0.00114 0.00626 0.00168
Sn2 -0.00036 0.00832 0.00412
Sn3 -0.00146 -0.00932 -0.03260
Sn4 -0.00040 -0.00043 -0.00266
Sn5 -0.00061 0.00367 0.00113
Sn6 -0.00023 -0.00821 -0.00584
Sn7 -0.00032 0.00000 0.00340
Sn8 -0.00028 0.00382 0.00141
Sn9 -0.00082 0.00184 0.00675
Te1 -0.00077 -0.00085 0.00739
Te2 -0.00069 -0.00361 -0.00240
Te3 0.00064 0.00046 -0.00101
Te4 0.00118 0.00207 0.00331
Te5 0.00296 -0.00100 -0.00301
Te6 -0.00123 -0.00014 0.00152
Te7 0.00032 -0.00199 0.00029
Te8 0.00085 0.00093 -0.00171
Te9 -0.00046 0.00156 0.00101
Te10 0.00035 0.00183 -0.00141
Te11 -0.00110 0.00021 0.00182
Te12 -0.00040 -0.00077 -0.00124
Te13 0.00084 -0.00119 -0.00117
Te14 -0.00284 0.00108 -0.00034
Te15 0.00105 0.00087 0.00968
Te16 0.00000 0.00272 0.00013
Te17 0.00066 0.00000 -0.00167
Te18 0.00046 -0.00094 0.00141
Te19 0.00064 -0.00209 -0.00137
Te20 -0.00103 0.00348 0.00218
Te21 0.00042 0.00007 -0.00510
Te22 0.00158 0.00255 0.00208
Te23 -0.00225 -0.00119 0.00076
Te24 -0.00102 -0.00013 0.00106
Te25 0.00057 0.00122 0.00744
Te26 -0.00001 -0.00099 -0.00088
Te27 0.00127 0.00006 -0.00009
Pb1 0.00218 0.00104 -0.00215
Pb2 0.00020 -0.00875 0.00056
Pb3 0.00285 -0.00221 -0.00197

Sn3 moved by -0.00021 -0.00294 -0.01471
Sr1 0.00004 -0.00041 0.00101
Sr2 -0.00058 -0.00108 0.00089
Sr3 -0.00156 0.00116 0.00155
Sn1 -0.00110 -0.01054 0.00010
Sn2 -0.00057 -0.01233 0.00095
Sn3 -0.00062 0.00920 0.03555
Sn4 -0.00054 -0.00120 -0.00215
Sn5 -0.00077 -0.00471 -0.00147
Sn6 -0.00032 0.00854 -0.00064
Sn7 -0.00063 -0.00105 0.00246
Sn8 -0.00054 -0.00635 -0.00047
Sn9 0.00577 0.00121 -0.01096
Te1 0.00083 0.00196 -0.00866
Te2 -0.00132 0.00071 -0.00158
Te3 0.00064 -0.00032 -0.00080
Te4 0.00180 0.00049 -0.00511
Te5 0.00136 -0.00102 0.00052
Te6 0.00021 -0.00186 -0.00063
Te7 0.00048 0.00264 0.00054
Te8 -0.00025 0.00089 -0.00150
Te9 -0.00129 0.00187 0.00163
Te10 0.00067 -0.00179 -0.00101
Te11 -0.00155 0.00013 0.00081
Te12 -0.00049 0.00016 -0.00009
Te13 0.00099 0.00483 0.00122
Te14 -0.00289 0.00108 0.00178
Te15 -0.00223 0.00067 -0.00939
Te16 0.00019 -0.00092 -0.00107
Te17 0.00041 0.00006 0.00037
Te18 -0.00029 -0.00136 0.00269
Te19 0.00094 0.00423 -0.00001
Te20 -0.00154 -0.00073 0.00195
Te21 0.00153 0.00035 0.00207
Te22 0.00050 -0.00173 -0.00589
Te23 -0.00180 -0.00113 0.00139
Te24 0.00027 0.00130 0.00023
Te25 -0.00143 0.00111 -0.00476
Te26 -0.00039 -0.00065 -0.00090
Te27 0.00104 0.00012 0.00106
Pb1 0.00242 -0.00161 -0.00373
Pb2 -0.00013 0.00744 0.00449
Pb3 0.00274 0.00064 -0.00241

Sn4 moved by 0.01500 0.00000 -0.00001
Sr1 0.00011 -0.00054 0.00138
Sr2 -0.00044 0.00050 0.00182
Sr3 -0.00146 -0.00023 0.00224
Sn1 0.00593 -0.00237 0.00086
Sn2 -0.00047 -0.00194 0.00259
Sn3 -0.00057 -0.00006 0.00149
Sn4 -0.02598 -0.00061 -0.00034
Sn5 -0.00009 -0.00062 -0.00019
Sn6 0.00686 0.00037 -0.00326
Sn7 0.00031 -0.00054 0.00280
Sn8 0.00016 -0.00118 0.00046
Sn9 0.00278 0.00154 -0.00227
Te1 0.00011 0.00056 -0.00003
Te2 -0.00157 -0.00139 -0.00188
Te3 0.00064 0.00005 -0.00095
Te4 0.00042 0.00131 -0.00102
Te5 0.00218 -0.00101 -0.00124
Te6 -0.00053 -0.00103 0.00042
Te7 0.00913 -0.00015 0.00029
Te8 0.00024 0.00091 -0.00150
Te9 -0.00083 0.00172 0.00136
Te10 0.00032 0.00003 -0.00118
Te11 0.00168 0.00016 -0.00165
Te12 -0.00045 -0.00029 -0.00069
Te13 0.00057 0.00182 0.00052
Te14 -0.00261 0.00095 0.00062
Te15 -0.00047 0.00079 0.00019
Te16 0.00760 0.00116 -0.00056
Te17 0.00052 0.00002 -0.00064
Te18 0.00015 -0.00114 0.00209
Te19 0.00058 0.00110 -0.00066
Te20 -0.00190 0.00129 0.00218
Te21 0.00089 0.00021 -0.00155
Te22 -0.00001 0.00038 -0.00203
Te23 -0.00176 -0.00105 0.00096
Te24 -0.00040 0.00059 0.00064
Te25 -0.00683 0.00116 0.00083
Te26 -0.00021 -0.00082 -0.00089
Te27 0.00125 0.00010 0.00013
Pb1 0.00181 -0.00013 -0.00232
Pb2 0.00000 -0.00071 0.00255
Pb3 0.00235 -0.00092 -0.00156

Sn4 moved by -0.01500 0.00000 0.00001
Sr1 0.00008 -0.00054 0.00142
Sr2 -0.00050 0.00051 0.00185
Sr3 -0.00147 -0.00024 0.00222
Sn1 -0.00816 -0.00207 0.00089
Sn2 -0.00046 -0.00192 0.00251
Sn3 -0.00150 -0.00008 0.00137
Sn4 0.02505 -0.00097 -0.00434
Sn5 -0.00130 -0.00035 -0.00020
Sn6 -0.00740 0.00011 -0.00319
Sn7 -0.00125 -0.00051 0.00308
Sn8 -0.00098 -0.00141 0.00045
Sn9 0.00215 0.00150 -0.00201
Te1 -0.00005 0.00060 0.00002
Te2 -0.00044 -0.00153 -0.00210
Te3 0.00064 0.00010 -0.00086
Te4 0.00254 0.00130 -0.00082
Te5 0.00213 -0.00101 -0.00124
Te6 -0.00049 -0.00097 0.00047
Te7 -0.00834 0.00004 0.00057
Te8 0.00036 0.00091 -0.00173
Te9 -0.00093 0.00172 0.00130
Te10 0.00070 0.00006 -0.00120
Te11 -0.00427 0.00018 0.00397
Te12 -0.00044 -0.00033 -0.00064
Te13 0.00126 0.00181 -0.00035
Te14 -0.00311 0.00120 0.00082
Te15 -0.00071 0.00076 0.00015
Te16 -0.00742 0.00135 -0.00037
Te17 0.00055 0.00005 -0.00065
Te18 0.00002 -0.00116 0.00201
Te19 0.00098 0.00098 -0.00070
Te20 -0.00066 0.00146 0.00196
Te21 0.00107 0.00021 -0.00150
Te22 0.00209 0.00040 -0.00181
Te23 -0.00229 -0.00128 0.00119
Te24 -0.00035 0.00056 0.00066
Te25 0.00598 0.00114 0.00070
Te26 -0.00018 -0.00084 -0.00088
Te27 0.00106 0.00009 0.00085
Pb1 0.00276 -0.00045 -0.00355
Pb2 0.00007 -0.00073 0.00250
Pb3 0.00320 -0.00065 -0.00281

Sn4 moved by 0.00001 0.01500 0.00001
Sr1 0.00011 -0.00095 0.00138
Sr2 -0.00050 0.00068 0.00178
Sr3 -0.00146 0.00003 0.00233
Sn1 -0.00110 0.01801 -0.00110
Sn2 -0.00045 -0.00155 0.00198
Sn3 -0.00106 0.00174 0.00146
Sn4 -0.00032 -0.05105 -0.00235
Sn5 -0.00078 -0.00051 0.01068
Sn6 -0.00029 0.02063 -0.00137
Sn7 -0.00047 0.00003 0.00283
Sn8 -0.00034 -0.00117 -0.01037
Sn9 0.00251 0.00303 -0.00217
Te1 0.00003 0.00065 -0.00010
Te2 -0.00085 -0.00333 -0.00180
Te3 0.00065 0.00015 -0.00159
Te4 0.00150 -0.00059 -0.00157
Te5 0.00213 -0.00112 -0.00116
Te6 -0.00046 -0.00107 -0.00073
Te7 0.00016 0.01052 -0.00350
Te8 0.00032 0.00073 -0.00162
Te9 -0.00080 0.00178 0.00139
Te10 0.00053 -0.00019 -0.00288
Te11 -0.00132 0.00503 0.00114
Te12 -0.00044 -0.00023 0.00002
Te13 0.00093 0.00284 0.00019
Te14 -0.00310 0.00127 0.00071
Te15 -0.00057 0.00094 0.00025
Te16 0.00018 0.01077 0.00361
Te17 0.00054 0.00009 -0.00021
Te18 0.00008 -0.00110 0.00201
Te19 0.00074 0.00058 0.00099
Te20 -0.00147 -0.00050 0.00190
Te21 0.00095 0.00004 -0.00161
Te22 0.00104 -0.00147 -0.00117
Te23 -0.00179 -0.00098 0.00099
Te24 -0.00044 0.00047 0.00195
Te25 -0.00046 -0.01070 0.00062
Te26 -0.00021 -0.00073 -0.00136
Te27 0.00115 0.00045 0.00045
Pb1 0.00285 -0.00102 -0.00736
Pb2 0.00004 -0.00053 0.00302
Pb3 0.00223 -0.00164 0.00236

Sn4 moved by -0.00001 -0.01500 -0.00001
Sr1 0.00007 -0.00013 0.00142
Sr2 -0.00044 0.00032 0.00188
Sr3 -0.00147 -0.00050 0.00214
Sn1 -0.00113 -0.02246 0.00283
Sn2 -0.00048 -0.00232 0.00311
Sn3 -0.00101 -0.00188 0.00139
Sn4 -0.00064 0.04948 -0.00224
Sn5 -0.00061 -0.00044 -0.01110
Sn6 -0.00026 -0.02013 -0.00510
Sn7 -0.00047 -0.00107 0.00303
Sn8 -0.00048 -0.00144 0.01125
Sn9 0.00244 0.00000 -0.00210
Te1 0.00004 0.00050 0.00010
Te2 -0.00116 0.00042 -0.00220
Te3 0.00063 0.00000 -0.00022
Te4 0.00146 0.00319 -0.00024
Te5 0.00219 -0.00090 -0.00132
Te6 -0.00057 -0.00094 0.00163
Te7 0.00064 -0.01105 0.00437
Te8 0.00028 0.00109 -0.00159
Te9 -0.00095 0.00166 0.00125
Te10 0.00050 0.00025 0.00050
Te11 -0.00131 -0.00470 0.00115
Te12 -0.00045 -0.00038 -0.00134
Te13 0.00090 0.00079 -0.00002
Te14 -0.00263 0.00089 0.00073
Te15 -0.00062 0.00060 0.00008
Te16 0.00001 -0.00786 -0.00452
Te17 0.00053 -0.00002 -0.00107
Te18 0.00010 -0.00120 0.00209
Te19 0.00083 0.00152 -0.00234
Te20 -0.00110 0.00324 0.00223
Te21 0.00101 0.00039 -0.00142
Te22 0.00104 0.00225 -0.00264
Te23 -0.00226 -0.00135 0.00116
Te24 -0.00031 0.00070 -0.00065
Te25 -0.00041 0.01300 0.00089
Te26 -0.00019 -0.00092 -0.00040
Te27 0.00116 -0.00026 0.00053
Pb1 0.00174 0.00046 0.00150
Pb2 0.00004 -0.00089 0.00201
Pb3 0.00334 0.00007 -0.00672

Sn4 moved by 0.00021 0.00294 0.01471
Sr1 0.00010 -0.00038 0.00256
Sr2 -0.00045 0.00000 0.00245
Sr3 -0.00135 0.00013 0.00316
Sn1 -0.00095 0.00330 -0.00055
Sn2 -0.00048 -0.00237 0.00305
Sn3 -0.00113 0.00024 0.00119
Sn4 0.00120 -0.01065 -0.08030
Sn5 -0.00082 0.00737 0.00170
Sn6 -0.00013 0.00263 -0.00388
Sn7 -0.00019 -0.00051 0.01156
Sn8 -0.00051 -0.00922 -0.00193
Sn9 0.00262 0.00178 -0.00194
Te1 0.00006 0.00045 -0.00044
Te2 -0.00056 0.00105 0.00012
Te3 0.00045 -0.00041 -0.00239
Te4 0.00148 -0.00072 -0.00110
Te5 0.00244 -0.00103 -0.00126
Te6 -0.00016 -0.00197 0.00127
Te7 0.00049 0.00040 0.00514
Te8 -0.00026 0.00079 -0.00427
Te9 -0.00140 0.00206 0.00026
Te10 0.00063 -0.00044 -0.00252
Te11 -0.00674 0.00098 0.05537
Te12 -0.00056 0.00018 -0.00151
Te13 0.00104 0.00218 0.00577
Te14 -0.00253 0.00168 -0.00080
Te15 -0.00052 0.00088 0.00119
Te16 0.00025 0.00470 0.00574
Te17 0.00032 0.00004 -0.00062
Te18 -0.00042 -0.00144 0.00098
Te19 0.00089 0.00170 -0.00112
Te20 -0.00086 -0.00181 0.00410
Te21 0.00090 0.00013 -0.00212
Te22 0.00104 0.00182 -0.00193
Te23 -0.00159 -0.00166 -0.00051
Te24 -0.00003 0.00150 0.00225
Te25 -0.00057 -0.00118 0.00113
Te26 -0.00038 -0.00081 -0.00117
Te27 0.00103 0.00014 -0.00094
Pb1 0.00370 -0.01301 -0.00160
Pb2 0.00004 -0.00027 0.00312
Pb3 0.00391 0.01173 0.00083

Sn4 moved by -0.00021 -0.00294 -0.01471
Sr1 0.00009 -0.00071 0.00022
Sr2 -0.00049 0.00101 0.00121
Sr3 -0.00158 -0.00060 0.00129
Sn1 -0.00129 -0.00765 0.00226
Sn2 -0.00045 -0.00149 0.00202
Sn3 -0.00094 -0.00038 0.00167
Sn4 -0.00198 0.00909 0.07256
Sn5 -0.00057 -0.00850 -0.00205
Sn6 -0.00043 -0.00227 -0.00262
Sn7 -0.00077 -0.00054 -0.00590
Sn8 -0.00031 0.00676 0.00290
Sn9 0.00233 0.00126 -0.00233
Te1 0.00000 0.00071 0.00045
Te2 -0.00145 -0.00393 -0.00411
Te3 0.00084 0.00056 0.00060
Te4 0.00149 0.00336 -0.00070
Te5 0.00187 -0.00099 -0.00122
Te6 -0.00087 -0.00002 -0.00039
Te7 0.00031 0.00036 -0.00432
Te8 0.00087 0.00103 0.00111
Te9 -0.00035 0.00138 0.00238
Te10 0.00039 0.00051 0.00015
Te11 0.00395 -0.00071 -0.04917
Te12 -0.00033 -0.00080 0.00019
Te13 0.00078 0.00145 -0.00631
Te14 -0.00320 0.00050 0.00224
Te15 -0.00067 0.00066 -0.00087
Te16 -0.00005 -0.00299 -0.00671
Te17 0.00076 0.00003 -0.00066
Te18 0.00060 -0.00086 0.00311
Te19 0.00068 0.00038 -0.00022
Te20 -0.00172 0.00454 0.00002
Te21 0.00106 0.00030 -0.00091
Te22 0.00104 -0.00107 -0.00187
Te23 -0.00247 -0.00069 0.00267
Te24 -0.00073 -0.00034 -0.00097
Te25 -0.00028 0.00349 0.00039
Te26 -0.00001 -0.00085 -0.00059
Te27 0.00128 0.00004 0.00195
Pb1 0.00090 0.01239 -0.00425
Pb2 0.00004 -0.00116 0.00190
Pb3 0.00167 -0.01326 -0.00515

Sn5 moved by 0.01500 0.00000 -0.00001
Sr1 0.00016 -0.00056 0.00140
Sr2 -0.00045 0.00048 0.00185
Sr3 -0.00140 -0.00019 0.00226
Sn1 -0.00049 -0.00216 0.00071
Sn2 0.00019 -0.00192 0.00257
Sn3 0.00666 -0.00017 0.00143
Sn4 0.00014 -0.00091 -0.00249
Sn5 -0.02615 -0.00036 -0.00038
Sn6 0.00021 0.00025 -0.00330
Sn7 -0.00012 -0.00047 0.00305
Sn8 0.00693 -0.00128 0.00044
Sn9 0.00253 0.00150 -0.00205
Te1 -0.00143 0.00056 0.00001
Te2 -0.00101 -0.00152 -0.00197
Te3 0.00014 0.00003 -0.00098
Te4 0.00907 0.00171 -0.00105
Te5 0.00220 -0.00098 -0.00132
Te6 -0.00036 -0.00096 0.00046
Te7 0.00341 0.00037 0.00044
Te8 0.00009 0.00082 -0.00145
Te9 -0.00086 0.00171 0.00132
Te10 0.00073 0.00014 -0.00114
Te11 -0.00119 0.00021 0.00134
Te12 -0.00051 -0.00031 -0.00067
Te13 0.00754 0.00135 -0.00018
Te14 -0.00280 0.00109 0.00054
Te15 -0.00051 0.00076 0.00009
Te16 -0.00078 0.00084 -0.00050
Te17 0.00053 0.00005 -0.00063
Te18 0.00007 -0.00115 0.00205
Te19 -0.00071 0.00102 -0.00063
Te20 -0.00126 0.00139 0.00207
Te21 0.00093 0.00022 -0.00150
Te22 -0.00577 0.00036 -0.00190
Te23 -0.00198 -0.00115 0.00101
Te24 0.00055 0.00067 0.00070
Te25 -0.00140 0.00118 0.00077
Te26 -0.00033 -0.00084 -0.00090
Te27 0.00115 0.00007 0.00048
Pb1 0.00281 -0.00027 -0.00254
Pb2 0.00068 -0.00079 0.00272
Pb3 0.00277 -0.00079 -0.00213

Sn5 moved by -0.01500 0.00000 0.00001
Sr1 0.00002 -0.00053 0.00140
Sr2 -0.00049 0.00052 0.00181
Sr3 -0.00154 -0.00027 0.00220
Sn1 -0.00175 -0.00226 0.00109
Sn2 -0.00112 -0.00195 0.00253
Sn3 -0.00870 0.00003 0.00145
Sn4 -0.00107 -0.00073 -0.00226
Sn5 0.02489 -0.00051 0.00009
Sn6 -0.00076 0.00021 -0.00317
Sn7 -0.00083 -0.00059 0.00272
Sn8 -0.00773 -0.00132 0.00055
Sn9 0.00241 0.00154 -0.00223
Te1 0.00148 0.00060 -0.00003
Te2 -0.00100 -0.00141 -0.00205
Te3 0.00114 0.00012 -0.00089
Te4 -0.00618 0.00010 -0.00079
Te5 0.00211 -0.00104 -0.00116
Te6 -0.00067 -0.00104 0.00045
Te7 -0.00262 0.00032 0.00035
Te8 0.00052 0.00100 -0.00175
Te9 -0.00089 0.00172 0.00133
Te10 0.00029 -0.00008 -0.00122
Te11 -0.00146 0.00014 0.00128
Te12 -0.00038 -0.00030 -0.00065
Te13 -0.00578 0.00300 0.00022
Te14 -0.00294 0.00106 0.00091
Te15 -0.00066 0.00078 0.00025
Te16 0.00096 0.00093 -0.00045
Te17 0.00053 0.00002 -0.00066
Te18 0.00010 -0.00115 0.00205
Te19 0.00227 0.00108 -0.00076
Te20 -0.00131 0.00136 0.00205
Te21 0.00103 0.00020 -0.00154
Te22 0.00783 0.00042 -0.00192
Te23 -0.00207 -0.00117 0.00114
Te24 -0.00131 0.00049 0.00071
Te25 0.00055 0.00111 0.00075
Te26 -0.00007 -0.00080 -0.00085
Te27 0.00116 0.00012 0.00050
Pb1 0.00181 -0.00030 -0.00341
Pb2 -0.00060 -0.00063 0.00226
Pb3 0.00282 -0.00078 -0.00226

Sn5 moved by 0.00001 0.01500 0.00001
Sr1 0.00011 -0.00063 0.00112
Sr2 -0.00048 0.00094 0.00185
Sr3 -0.00145 -0.00043 0.00254
Sn1 -0.00097 -0.00203 -0.00832
Sn2 -0.00045 -0.00047 0.00252
Sn3 -0.00106 0.02207 0.00127
Sn4 -0.00059 -0.00086 0.00572
Sn5 -0.00059 -0.05015 -0.00059
Sn6 -0.00025 0.00176 -0.00321
Sn7 -0.00067 -0.00039 -0.00735
Sn8 -0.00047 0.01980 0.00144
Sn9 0.00279 0.00173 -0.00293
Te1 -0.00001 -0.00184 -0.00053
Te2 -0.00113 -0.00153 -0.00078
Te3 0.00078 0.00003 -0.00074
Te4 0.00253 0.01040 -0.00166
Te5 0.00212 -0.00107 -0.00082
Te6 -0.00078 -0.00057 -0.00052
Te7 0.00045 0.00348 0.00061
Te8 0.00063 0.00068 0.00054
Te9 -0.00086 0.00179 0.00138
Te10 0.00060 0.00074 -0.00104
Te11 -0.00125 0.00047 0.00057
Te12 -0.00037 -0.00056 0.00012
Te13 -0.00021 0.01070 0.00168
Te14 -0.00286 0.00110 0.00061
Te15 -0.00075 0.00130 0.00103
Te16 0.00010 -0.00002 -0.00210
Te17 0.00074 0.00020 -0.00073
Te18 0.00008 -0.00112 0.00197
Te19 0.00075 -0.00079 0.00030
Te20 -0.00133 0.00114 0.00198
Te21 0.00109 -0.00014 -0.00227
Te22 0.00096 -0.01360 -0.00170
Te23 -0.00203 -0.00119 0.00096
Te24 -0.00074 0.00092 0.00031
Te25 -0.00059 0.00008 0.00221
Te26 0.00011 -0.00112 -0.00305
Te27 0.00116 0.00009 0.00056
Pb1 0.00229 0.00031 -0.00287
Pb2 -0.00005 -0.00030 0.01143
Pb3 0.00266 -0.00089 -0.00151

Sn5 moved by -0.00001 -0.01500 -0.00001
Sr1 0.00008 -0.00046 0.00167
Sr2 -0.00046 0.00006 0.00181
Sr3 -0.00148 -0.00004 0.00192
Sn1 -0.00127 -0.00238 0.01010
Sn2 -0.00049 -0.00341 0.00258
Sn3 -0.00100 -0.02225 0.00159
Sn4 -0.00034 -0.00078 -0.01049
Sn5 -0.00069 0.04929 0.00039
Sn6 -0.00030 -0.00131 -0.00327
Sn7 -0.00028 -0.00064 0.01311
Sn8 -0.00035 -0.02234 -0.00047
Sn9 0.00215 0.00130 -0.00135
Te1 0.00008 0.00301 0.00052
Te2 -0.00088 -0.00139 -0.00324
Te3 0.00049 0.00012 -0.00110
Te4 0.00039 -0.00898 -0.00018
Te5 0.00219 -0.00095 -0.00166
Te6 -0.00025 -0.00143 0.00142
Te7 0.00035 -0.00280 0.00013
Te8 -0.00002 0.00113 -0.00373
Te9 -0.00089 0.00165 0.00127
Te10 0.00043 -0.00068 -0.00129
Te11 -0.00139 -0.00013 0.00203
Te12 -0.00052 -0.00005 -0.00145
Te13 0.00198 -0.00600 -0.00165
Te14 -0.00287 0.00106 0.00082
Te15 -0.00043 0.00024 -0.00070
Te16 0.00009 0.00179 0.00116
Te17 0.00033 -0.00013 -0.00055
Te18 0.00010 -0.00118 0.00213
Te19 0.00081 0.00289 -0.00168
Te20 -0.00124 0.00161 0.00214
Te21 0.00087 0.00056 -0.00077
Te22 0.00112 0.01437 -0.00211
Te23 -0.00202 -0.00113 0.00119
Te24 -0.00001 0.00025 0.00107
Te25 -0.00026 0.00221 -0.00068
Te26 -0.00051 -0.00052 0.00130
Te27 0.00115 0.00009 0.00042
Pb1 0.00231 -0.00087 -0.00306
Pb2 0.00012 -0.00113 -0.00645
Pb3 0.00292 -0.00068 -0.00288

Sn5 moved by 0.00021 0.00294 0.01471
Sr1 0.00007 -0.00188 0.00206
Sr2 -0.00042 0.00051 0.00213
Sr3 -0.00139 0.00111 0.00307
Sn1 -0.00099 -0.01289 -0.00117
Sn2 -0.00053 -0.00190 0.00317
Sn3 -0.00097 0.00515 0.00252
Sn4 -0.00048 0.00991 -0.00105
Sn5 -0.00130 -0.01067 -0.04083
Sn6 -0.00017 0.00058 -0.00353
Sn7 -0.00045 -0.00966 0.00046
Sn8 -0.00036 0.00144 0.00158
Sn9 0.00251 0.00031 -0.00222
Te1 0.00007 -0.00189 -0.00049
Te2 -0.00100 0.00045 -0.00171
Te3 0.00080 0.00019 -0.00442
Te4 0.00183 0.00384 0.00341
Te5 0.00219 -0.00090 -0.00135
Te6 -0.00040 -0.00082 0.00078
Te7 0.00070 0.00106 0.02029
Te8 0.00082 0.00048 -0.00151
Te9 -0.00088 0.00168 0.00063
Te10 0.00096 0.00204 0.00089
Te11 -0.00125 -0.00172 0.00085
Te12 -0.00047 0.00005 -0.00075
Te13 0.00098 0.00331 0.00443
Te14 -0.00250 0.00117 -0.00029
Te15 -0.00021 0.00119 0.00093
Te16 0.00001 -0.00179 -0.00060
Te17 0.00034 -0.00031 -0.00079
Te18 0.00011 -0.00120 0.00155
Te19 0.00077 0.00319 -0.00092
Te20 -0.00105 0.00159 0.00249
Te21 0.00102 -0.00027 -0.00204
Te22 0.00097 -0.00225 -0.00306
Te23 -0.00181 -0.00125 0.00009
Te24 -0.00119 0.00007 0.00930
Te25 -0.00055 0.00337 0.00116
Te26 -0.00069 0.00009 -0.00167
Te27 0.00128 0.00004 -0.00027
Pb1 0.00094 -0.00039 0.00365
Pb2 0.00004 0.00652 0.00460
Pb3 0.00264 0.00045 -0.00137

Sn5 moved by -0.00021 -0.00294 -0.01471
Sr1 0.00012 0.00081 0.00074
Sr2 -0.00052 0.00049 0.00154
Sr3 -0.00154 -0.00160 0.00139
Sn1 -0.00125 0.00837 0.00292
Sn2 -0.00040 -0.00197 0.00192
Sn3 -0.00110 -0.00522 0.00032
Sn4 -0.00046 -0.01143 -0.00370
Sn5 -0.00009 0.00974 0.03930
Sn6 -0.00038 -0.00012 -0.00295
Sn7 -0.00049 0.00876 0.00540
Sn8 -0.00046 -0.00414 -0.00064
Sn9 0.00243 0.00274 -0.00204
Te1 -0.00001 0.00307 0.00048
Te2 -0.00101 -0.00340 -0.00227
Te3 0.00047 -0.00004 0.00264
Te4 0.00113 -0.00121 -0.00521
Te5 0.00213 -0.00112 -0.00112
Te6 -0.00062 -0.00119 0.00011
Te7 0.00011 -0.00036 -0.01753
Te8 -0.00023 0.00135 -0.00170
Te9 -0.00088 0.00175 0.00202
Te10 0.00007 -0.00197 -0.00401
Te11 -0.00140 0.00209 0.00180
Te12 -0.00042 -0.00066 -0.00058
Te13 0.00085 0.00027 -0.00435
Te14 -0.00323 0.00098 0.00173
Te15 -0.00098 0.00035 -0.00061
Te16 0.00018 0.00350 -0.00035
Te17 0.00073 0.00039 -0.00050
Te18 0.00006 -0.00109 0.00255
Te19 0.00080 -0.00113 -0.00046
Te20 -0.00152 0.00116 0.00163
Te21 0.00095 0.00070 -0.00100
Te22 0.00110 0.00303 -0.00076
Te23 -0.00224 -0.00108 0.00207
Te24 0.00045 0.00110 -0.00810
Te25 -0.00031 -0.00102 0.00035
Te26 0.00030 -0.00176 -0.00008
Te27 0.00102 0.00014 0.00125
Pb1 0.00367 -0.00017 -0.00958
Pb2 0.00004 -0.00809 0.00042
Pb3 0.00294 -0.00203 -0.00301

Sn6 moved by 0.01500 0.00000 -0.00001
Sr1 0.00011 -0.00053 0.00138
Sr2 -0.00046 0.00049 0.00179
Sr3 -0.00143 -0.00022 0.00222
Sn1 0.00558 -0.00216 0.00087
Sn2 0.00031 -0.00194 0.00238
Sn3 -0.00035 0.00011 0.00141
Sn4 0.00667 -0.00085 -0.00234
Sn5 -0.00021 -0.00045 -0.00007
Sn6 -0.02547 -0.00053 -0.00195
Sn7 -0.00047 -0.00055 0.00294
Sn8 0.00024 -0.00148 0.00054
Sn9 0.00253 0.00174 -0.00135
Te1 -0.00015 0.00057 0.00005
Te2 -0.00172 -0.00145 -0.00196
Te3 0.00053 0.00008 -0.00092
Te4 0.00045 0.00122 -0.00102
Te5 0.00238 -0.00104 -0.00138
Te6 -0.00049 -0.00107 0.00043
Te7 -0.00630 0.00039 0.00038
Te8 0.00027 0.00093 -0.00162
Te9 -0.00069 0.00173 0.00118
Te10 0.00057 0.00005 -0.00119
Te11 -0.00168 0.00018 0.00127
Te12 -0.00048 -0.00028 -0.00065
Te13 -0.00025 0.00182 -0.00007
Te14 -0.00281 0.00107 0.00070
Te15 -0.00063 0.00082 0.00014
Te16 0.00933 0.00084 -0.00061
Te17 0.00045 0.00000 -0.00064
Te18 0.00008 -0.00111 0.00210
Te19 0.00056 0.00110 -0.00063
Te20 0.00106 0.00127 -0.00070
Te21 0.00098 0.00020 -0.00144
Te22 0.00087 0.00040 -0.00142
Te23 -0.00182 -0.00118 0.00091
Te24 -0.00023 0.00056 0.00069
Te25 0.00655 0.00157 0.00094
Te26 -0.00022 -0.00082 -0.00090
Te27 0.00118 0.00014 0.00053
Pb1 0.00274 -0.00028 -0.00296
Pb2 -0.00001 -0.00068 0.00253
Pb3 0.00243 -0.00064 -0.00153

Sn6 moved by -0.01500 0.00000 0.00001
Sr1 0.00008 -0.00055 0.00142
Sr2 -0.00048 0.00052 0.00187
Sr3 -0.00150 -0.00024 0.00224
Sn1 -0.00782 -0.00223 0.00087
Sn2 -0.00124 -0.00193 0.00275
Sn3 -0.00172 -0.00022 0.00140
Sn4 -0.00760 -0.00080 -0.00245
Sn5 -0.00118 -0.00050 -0.00025
Sn6 0.02493 0.00112 -0.00442
Sn7 -0.00047 -0.00051 0.00292
Sn8 -0.00106 -0.00115 0.00035
Sn9 0.00237 0.00131 -0.00288
Te1 0.00022 0.00056 -0.00003
Te2 -0.00028 -0.00145 -0.00200
Te3 0.00075 0.00007 -0.00090
Te4 0.00252 0.00136 -0.00082
Te5 0.00194 -0.00097 -0.00111
Te6 -0.00053 -0.00094 0.00047
Te7 0.00710 0.00030 0.00044
Te8 0.00033 0.00088 -0.00159
Te9 -0.00106 0.00171 0.00147
Te10 0.00046 0.00002 -0.00122
Te11 -0.00096 0.00015 0.00137
Te12 -0.00041 -0.00033 -0.00067
Te13 0.00208 0.00181 0.00011
Te14 -0.00292 0.00108 0.00074
Te15 -0.00056 0.00073 0.00019
Te16 -0.00916 0.00008 -0.00032
Te17 0.00062 0.00006 -0.00066
Te18 0.00009 -0.00119 0.00201
Te19 0.00101 0.00102 -0.00073
Te20 -0.00358 0.00148 0.00452
Te21 0.00098 0.00022 -0.00159
Te22 0.00121 0.00037 -0.00229
Te23 -0.00222 -0.00114 0.00123
Te24 -0.00052 0.00060 0.00064
Te25 -0.00741 0.00142 0.00061
Te26 -0.00018 -0.00083 -0.00087
Te27 0.00113 0.00005 0.00046
Pb1 0.00185 -0.00030 -0.00295
Pb2 0.00008 -0.00072 0.00252
Pb3 0.00313 -0.00093 -0.00283

Sn6 moved by 0.00001 0.01500 0.00001
Sr1 0.00009 -0.00035 0.00153
Sr2 -0.00044 0.00024 0.00187
Sr3 -0.00147 -0.00014 0.00220
Sn1 -0.00117 0.01725 0.00173
Sn2 -0.00050 -0.00133 0.00257
Sn3 -0.00092 0.00005 -0.00718
Sn4 -0.00033 0.01956 -0.00399
Sn5 -0.00067 0.00106 -0.00012
Sn6 -0.00113 -0.04910 -0.00457
Sn7 -0.00042 -0.00016 0.00356
Sn8 -0.00046 -0.00103 0.01147
Sn9 0.00136 0.00092 0.00571
Te1 0.00009 0.00034 0.00135
Te2 -0.00098 -0.00327 -0.00270
Te3 0.00059 -0.00006 -0.00094
Te4 0.00146 -0.00050 -0.00079
Te5 0.00257 -0.00078 -0.00202
Te6 -0.00048 -0.00095 0.00176
Te7 0.00033 -0.01172 0.00049
Te8 0.00027 0.00094 -0.00205
Te9 -0.00082 0.00182 0.00133
Te10 0.00049 0.00014 -0.00116
Te11 -0.00121 -0.00133 0.00200
Te12 -0.00045 -0.00031 -0.00142
Te13 0.00088 -0.00011 -0.00059
Te14 -0.00286 0.00096 0.00074
Te15 -0.00063 0.00069 -0.00072
Te16 0.00034 0.01111 -0.00447
Te17 0.00050 -0.00015 -0.00058
Te18 0.00013 -0.00106 0.00226
Te19 0.00083 0.00052 -0.00246
Te20 -0.00105 0.00620 0.00299
Te21 0.00097 0.00032 -0.00107
Te22 0.00107 0.00151 -0.00204
Te23 -0.00223 -0.00093 0.00111
Te24 -0.00026 0.00073 0.00069
Te25 -0.00014 0.01044 0.00126
Te26 -0.00021 -0.00079 -0.00053
Te27 0.00111 0.00014 0.00041
Pb1 0.00231 0.00178 -0.00304
Pb2 0.00004 -0.00064 0.00225
Pb3 0.00338 -0.00198 -0.00683

Sn6 moved by -0.00001 -0.01500 -0.00001
Sr1 0.00009 -0.00074 0.00127
Sr2 -0.00050 0.00076 0.00180
Sr3 -0.00146 -0.00033 0.00226
Sn1 -0.00107 -0.02162 0.00000
Sn2 -0.00044 -0.00254 0.00254
Sn3 -0.00115 -0.00019 0.00996
Sn4 -0.00060 -0.02120 -0.00082
Sn5 -0.00071 -0.00201 -0.00021
Sn6 0.00057 0.04969 -0.00174
Sn7 -0.00053 -0.00089 0.00228
Sn8 -0.00036 -0.00159 -0.01059
Sn9 0.00357 0.00212 -0.00992
Te1 -0.00002 0.00082 -0.00133
Te2 -0.00103 0.00036 -0.00129
Te3 0.00068 0.00021 -0.00087
Te4 0.00151 0.00310 -0.00103
Te5 0.00175 -0.00124 -0.00048
Te6 -0.00055 -0.00106 -0.00087
Te7 0.00046 0.01240 0.00034
Te8 0.00033 0.00087 -0.00115
Te9 -0.00094 0.00162 0.00132
Te10 0.00053 -0.00008 -0.00124
Te11 -0.00143 0.00167 0.00063
Te12 -0.00044 -0.00030 0.00009
Te13 0.00095 0.00374 0.00065
Te14 -0.00287 0.00120 0.00069
Te15 -0.00055 0.00085 0.00105
Te16 -0.00017 -0.01061 0.00356
Te17 0.00057 0.00022 -0.00070
Te18 0.00004 -0.00123 0.00184
Te19 0.00075 0.00159 0.00111
Te20 -0.00151 -0.00346 0.00080
Te21 0.00099 0.00010 -0.00197
Te22 0.00101 -0.00074 -0.00166
Te23 -0.00182 -0.00139 0.00104
Te24 -0.00049 0.00044 0.00061
Te25 -0.00071 -0.00701 0.00030
Te26 -0.00018 -0.00086 -0.00124
Te27 0.00120 0.00004 0.00057
Pb1 0.00228 -0.00235 -0.00285
Pb2 0.00004 -0.00078 0.00279
Pb3 0.00220 0.00041 0.00247

Sn6 moved by 0.00021 0.00294 0.01471
Sr1 0.00010 -0.00010 0.00218
Sr2 -0.00049 0.00058 0.00298
Sr3 -0.00139 -0.00076 0.00286
Sn1 -0.00100 0.00093 -0.00020
Sn2 -0.00057 -0.00155 0.01137
Sn3 -0.00127 -0.00816 -0.00121
Sn4 -0.00038 0.00505 -0.00373
Sn5 -0.00075 -0.00014 -0.00044
Sn6 0.00043 -0.01083 -0.08028
Sn7 -0.00040 0.00013 0.00359
Sn8 -0.00060 0.00707 0.00245
Sn9 0.00416 0.01579 -0.00058
Te1 -0.00013 0.00090 -0.00050
Te2 -0.00037 -0.00576 -0.00067
Te3 0.00060 0.00003 -0.00143
Te4 0.00150 0.00265 -0.00082
Te5 0.00210 -0.00097 -0.00171
Te6 -0.00091 -0.00003 0.00196
Te7 0.00032 -0.00245 0.00089
Te8 0.00046 0.00087 -0.00172
Te9 -0.00086 0.00237 -0.00011
Te10 0.00047 0.00019 -0.00151
Te11 -0.00107 0.00235 0.00340
Te12 -0.00044 -0.00077 -0.00193
Te13 0.00094 -0.00049 -0.00020
Te14 -0.00281 0.00139 0.00026
Te15 -0.00077 -0.00033 0.00071
Te16 0.00051 0.00069 0.00447
Te17 0.00092 0.00021 -0.00363
Te18 0.00010 -0.00127 0.00125
Te19 0.00079 0.00012 -0.00195
Te20 -0.00647 0.00187 0.05495
Te21 0.00104 0.00078 -0.00237
Te22 0.00133 0.00056 0.00397
Te23 -0.00218 -0.00144 -0.00032
Te24 -0.00040 0.00063 0.00158
Te25 -0.00034 0.00391 0.00765
Te26 -0.00007 -0.00080 -0.00087
Te27 0.00125 0.00004 -0.00033
Pb1 0.00204 0.00062 -0.00167
Pb2 0.00009 -0.00122 0.00289
Pb3 0.00451 -0.01263 -0.00122

Sn6 moved by -0.00021 -0.00294 -0.01471
Sr1 0.00009 -0.00099 0.00061
Sr2 -0.00045 0.00042 0.00066
Sr3 -0.00154 0.00030 0.00159
Sn1 -0.00124 -0.00545 0.00190
Sn2 -0.00036 -0.00234 -0.00645
Sn3 -0.00080 0.00818 0.00407
Sn4 -0.00056 -0.00660 -0.00112
Sn5 -0.00064 -0.00080 0.00013
Sn6 -0.00086 0.01127 0.07097
Sn7 -0.00055 -0.00119 0.00223
Sn8 -0.00022 -0.00987 -0.00151
Sn9 0.00078 -0.01270 -0.00365
Te1 0.00019 0.00025 0.00054
Te2 -0.00165 0.00279 -0.00332
Te3 0.00068 0.00012 -0.00038
Te4 0.00147 -0.00008 -0.00099
Te5 0.00223 -0.00105 -0.00076
Te6 -0.00010 -0.00199 -0.00108
Te7 0.00048 0.00315 -0.00007
Te8 0.00014 0.00095 -0.00148
Te9 -0.00091 0.00108 0.00278
Te10 0.00056 -0.00013 -0.00088
Te11 -0.00158 -0.00198 -0.00077
Te12 -0.00045 0.00016 0.00062
Te13 0.00088 0.00416 0.00029
Te14 -0.00292 0.00078 0.00117
Te15 -0.00042 0.00189 -0.00040
Te16 -0.00032 0.00114 -0.00543
Te17 0.00015 -0.00014 0.00240
Te18 0.00007 -0.00104 0.00285
Te19 0.00078 0.00199 0.00061
Te20 0.00376 0.00089 -0.04729
Te21 0.00092 -0.00037 -0.00065
Te22 0.00075 0.00022 -0.00842
Te23 -0.00186 -0.00088 0.00247
Te24 -0.00035 0.00054 -0.00029
Te25 -0.00050 -0.00163 -0.00615
Te26 -0.00033 -0.00086 -0.00089
Te27 0.00105 0.00015 0.00130
Pb1 0.00256 -0.00118 -0.00419
Pb2 -0.00001 -0.00018 0.00213
Pb3 0.00107 0.01101 -0.00313

Sn7 moved by 0.01500 0.00000 -0.00001
Sr1 0.00038 -0.00053 0.00168
Sr2 -0.00043 0.00049 0.00185
Sr3 -0.00143 -0.00022 0.00227
Sn1 -0.00104 -0.00226 0.00092
Sn2 0.00713 -0.00212 0.00253
Sn3 -0.00036 -0.00006 0.00158
Sn4 0.00032 -0.00082 -0.00217
Sn5 -0.00034 -0.00067 -0.00007
Sn6 -0.00027 0.00028 -0.00317
Sn7 -0.03037 -0.00026 0.00346
Sn8 0.00011 -0.00108 0.00055
Sn9 0.00249 0.00154 -0.00211
Te1 -0.00726 0.00046 -0.00016
Te2 -0.00106 -0.00144 -0.00195
Te3 0.00065 -0.00003 -0.00096
Te4 0.00032 0.00133 -0.00089
Te5 0.00216 -0.00101 -0.00127
Te6 -0.00023 -0.00098 0.00107
Te7 0.00009 0.00040 0.00027
Te8 0.00197 0.00090 -0.00184
Te9 -0.00092 0.00171 0.00133
Te10 0.00995 0.00005 -0.00127
Te11 -0.00156 0.00017 0.00118
Te12 -0.00043 -0.00022 -0.00072
Te13 0.00343 0.00179 -0.00080
Te14 -0.00283 0.00108 0.00068
Te15 -0.00066 0.00083 -0.00005
Te16 -0.00011 0.00084 -0.00064
Te17 0.00078 0.00032 -0.00092
Te18 0.00008 -0.00116 0.00204
Te19 0.00948 0.00087 -0.00078
Te20 -0.00135 0.00134 0.00212
Te21 0.00095 0.00021 -0.00155
Te22 0.00007 0.00036 -0.00188
Te23 -0.00201 -0.00119 0.00102
Te24 -0.00029 0.00063 0.00121
Te25 -0.00034 0.00115 0.00067
Te26 0.00004 -0.00117 -0.00122
Te27 0.00114 0.00010 0.00045
Pb1 0.00232 -0.00037 -0.00287
Pb2 0.00664 -0.00057 0.00253
Pb3 0.00284 -0.00067 -0.00210

Sn7 moved by -0.01500 0.00000 0.00001
Sr1 -0.00020 -0.00055 0.00113
Sr2 -0.00050 0.00052 0.00181
Sr3 -0.00150 -0.00026 0.00219
Sn1 -0.00120 -0.00216 0.00081
Sn2 -0.00806 -0.00175 0.00258
Sn3 -0.00171 -0.00007 0.00129
Sn4 -0.00125 -0.00081 -0.00272
Sn5 -0.00105 -0.00029 -0.00018
Sn6 -0.00028 0.00018 -0.00330
Sn7 0.02951 -0.00073 0.00249
Sn8 -0.00093 -0.00153 0.00049
Sn9 0.00245 0.00151 -0.00217
Te1 0.00732 0.00068 0.00015
Te2 -0.00095 -0.00148 -0.00204
Te3 0.00063 0.00017 -0.00082
Te4 0.00264 0.00126 -0.00094
Te5 0.00215 -0.00101 -0.00120
Te6 -0.00078 -0.00104 -0.00025
Te7 0.00071 0.00031 0.00055
Te8 -0.00138 0.00092 -0.00136
Te9 -0.00083 0.00173 0.00133
Te10 -0.00897 -0.00088 -0.00115
Te11 -0.00108 0.00017 0.00146
Te12 -0.00046 -0.00038 -0.00057
Te13 -0.00159 0.00185 0.00079
Te14 -0.00290 0.00107 0.00076
Te15 -0.00053 0.00072 0.00040
Te16 0.00030 0.00091 -0.00032
Te17 0.00028 -0.00024 -0.00038
Te18 0.00009 -0.00114 0.00207
Te19 -0.00795 0.00207 -0.00060
Te20 -0.00122 0.00141 0.00201
Te21 0.00101 0.00021 -0.00149
Te22 0.00201 0.00043 -0.00194
Te23 -0.00204 -0.00114 0.00113
Te24 -0.00045 0.00056 0.00002
Te25 -0.00051 0.00115 0.00086
Te26 -0.00044 -0.00050 -0.00057
Te27 0.00117 0.00009 0.00053
Pb1 0.00227 -0.00021 -0.00303
Pb2 -0.00655 -0.00084 0.00252
Pb3 0.00275 -0.00089 -0.00230

Sn7 moved by 0.00001 0.01500 0.00001
Sr1 0.00013 -0.00192 0.00145
Sr2 -0.00047 0.00133 0.00157
Sr3 -0.00144 0.00068 0.00263
Sn1 -0.00109 -0.00193 0.00019
Sn2 -0.00063 0.01838 0.00337
Sn3 -0.00103 0.00130 0.00169
Sn4 -0.00048 -0.00027 -0.00252
Sn5 -0.00064 -0.00036 -0.00955
Sn6 -0.00029 0.00059 -0.00264
Sn7 -0.00023 -0.05851 0.00297
Sn8 -0.00048 -0.00153 0.00887
Sn9 0.00251 0.00163 -0.00234
Te1 0.00003 -0.01373 0.00027
Te2 -0.00103 -0.00171 -0.00173
Te3 0.00058 0.00045 -0.00446
Te4 0.00149 -0.00042 0.00046
Te5 0.00201 -0.00107 -0.00096
Te6 0.00007 -0.00162 -0.00884
Te7 0.00039 -0.00018 0.00297
Te8 0.00030 0.00177 -0.00124
Te9 -0.00078 0.00171 0.00130
Te10 0.00085 0.01436 -0.00093
Te11 -0.00130 0.00013 0.00123
Te12 -0.00052 -0.00002 0.00228
Te13 0.00095 0.00554 -0.00040
Te14 -0.00303 0.00105 0.00079
Te15 -0.00048 0.00142 -0.00026
Te16 0.00013 0.00031 -0.00266
Te17 0.00089 0.00119 -0.00027
Te18 0.00021 -0.00114 0.00234
Te19 0.00007 0.01331 -0.00076
Te20 -0.00125 0.00126 0.00194
Te21 0.00100 -0.00029 -0.00152
Te22 0.00100 -0.00093 -0.00291
Te23 -0.00196 -0.00116 0.00061
Te24 -0.00077 -0.00033 0.01096
Te25 -0.00042 0.00151 0.00079
Te26 -0.00071 0.00049 -0.00164
Te27 0.00117 0.00011 0.00026
Pb1 0.00247 -0.00018 -0.00352
Pb2 0.00023 0.01962 0.00181
Pb3 0.00256 -0.00083 -0.00161

Sn7 moved by -0.00001 -0.01500 -0.00001
Sr1 0.00006 0.00083 0.00135
Sr2 -0.00047 -0.00032 0.00209
Sr3 -0.00150 -0.00115 0.00183
Sn1 -0.00115 -0.00248 0.00154
Sn2 -0.00031 -0.02218 0.00172
Sn3 -0.00104 -0.00143 0.00117
Sn4 -0.00045 -0.00136 -0.00234
Sn5 -0.00075 -0.00060 0.00928
Sn6 -0.00026 -0.00014 -0.00384
Sn7 -0.00065 0.05753 0.00302
Sn8 -0.00035 -0.00109 -0.00783
Sn9 0.00243 0.00141 -0.00194
Te1 0.00003 0.01484 -0.00029
Te2 -0.00098 -0.00121 -0.00226
Te3 0.00069 -0.00030 0.00266
Te4 0.00148 0.00303 -0.00227
Te5 0.00231 -0.00094 -0.00152
Te6 -0.00109 -0.00041 0.00967
Te7 0.00040 0.00088 -0.00216
Te8 0.00030 0.00005 -0.00192
Te9 -0.00097 0.00172 0.00136
Te10 0.00015 -0.01553 -0.00148
Te11 -0.00134 0.00021 0.00140
Te12 -0.00037 -0.00059 -0.00358
Te13 0.00088 -0.00190 0.00033
Te14 -0.00270 0.00111 0.00065
Te15 -0.00070 0.00013 0.00061
Te16 0.00006 0.00145 0.00170
Te17 0.00017 -0.00110 -0.00102
Te18 -0.00004 -0.00116 0.00176
Te19 0.00148 -0.01005 -0.00063
Te20 -0.00131 0.00149 0.00218
Te21 0.00096 0.00070 -0.00152
Te22 0.00108 0.00170 -0.00091
Te23 -0.00209 -0.00117 0.00154
Te24 0.00003 0.00151 -0.00971
Te25 -0.00043 0.00079 0.00074
Te26 0.00031 -0.00216 -0.00014
Te27 0.00114 0.00008 0.00072
Pb1 0.00213 -0.00040 -0.00238
Pb2 -0.00015 -0.02106 0.00322
Pb3 0.00303 -0.00074 -0.00278

Sn7 moved by 0.00021 0.00294 0.01471
Sr1 -0.00014 -0.00076 0.00576
Sr2 -0.00049 0.00002 0.00206
Sr3 -0.00147 0.00058 0.00260
Sn1 -0.00109 -0.00275 0.00119
Sn2 -0.00039 0.00102 0.00435
Sn3 -0.00094 0.00022 0.00195
Sn4 -0.00059 -0.00081 0.00633
Sn5 -0.00052 -0.01054 -0.00246
Sn6 -0.00027 0.00093 -0.00255
Sn7 -0.00040 -0.01188 -0.03953
Sn8 -0.00026 0.00895 0.00193
Sn9 0.00240 0.00155 -0.00198
Te1 -0.00004 -0.00249 -0.00111
Te2 -0.00091 -0.00113 -0.00157
Te3 0.00015 -0.00206 -0.00168
Te4 0.00146 0.00325 -0.00089
Te5 0.00217 -0.00098 -0.00153
Te6 0.00288 -0.00955 -0.00306
Te7 0.00041 0.00047 -0.00039
Te8 -0.00094 0.00129 0.00540
Te9 -0.00085 0.00169 0.00096
Te10 0.00053 0.00293 0.00277
Te11 -0.00150 0.00019 -0.00229
Te12 -0.00090 0.00191 -0.00005
Te13 0.00057 0.00206 0.02257
Te14 -0.00275 0.00104 0.00021
Te15 0.00073 0.00091 0.00040
Te16 0.00010 0.00057 -0.00228
Te17 -0.00202 0.00109 -0.00097
Te18 0.00008 -0.00112 0.00184
Te19 0.00060 0.00363 0.00310
Te20 -0.00117 0.00100 0.00236
Te21 0.00092 0.00007 -0.00165
Te22 0.00101 -0.00207 -0.00275
Te23 -0.00182 -0.00117 0.00031
Te24 0.00261 0.00876 0.00091
Te25 -0.00048 0.00125 0.00034
Te26 -0.00280 -0.00132 -0.00130
Te27 0.00100 0.00006 -0.00007
Pb1 0.00231 -0.00135 -0.00204
Pb2 0.00016 0.00427 0.00377
Pb3 0.00266 0.00028 -0.00096

Sn7 moved by -0.00021 -0.00294 -0.01471
Sr1 0.00033 -0.00032 -0.00300
Sr2 -0.00045 0.00099 0.00160
Sr3 -0.00146 -0.00106 0.00186
Sn1 -0.00115 -0.00166 0.00057
Sn2 -0.00055 -0.00498 0.00072
Sn3 -0.00113 -0.00036 0.00091
Sn4 -0.00034 -0.00082 -0.01114
Sn5 -0.00087 0.00948 0.00216
Sn6 -0.00028 -0.00047 -0.00390
Sn7 -0.00054 0.01088 0.04411
Sn8 -0.00056 -0.01145 -0.00090
Sn9 0.00254 0.00149 -0.00230
Te1 0.00010 0.00363 0.00111
Te2 -0.00110 -0.00180 -0.00242
Te3 0.00113 0.00222 -0.00011
Te4 0.00151 -0.00061 -0.00094
Te5 0.00215 -0.00104 -0.00094
Te6 -0.00397 0.00768 0.00396
Te7 0.00039 0.00023 0.00121
Te8 0.00153 0.00051 -0.00937
Te9 -0.00090 0.00175 0.00170
Te10 0.00051 -0.00276 -0.00513
Te11 -0.00114 0.00015 0.00493
Te12 0.00002 -0.00253 -0.00126
Te13 0.00125 0.00154 -0.02063
Te14 -0.00298 0.00111 0.00123
Te15 -0.00191 0.00065 -0.00005
Te16 0.00009 0.00118 0.00133
Te17 0.00313 -0.00106 -0.00030
Te18 0.00010 -0.00118 0.00226
Te19 0.00099 -0.00161 -0.00446
Te20 -0.00140 0.00176 0.00176
Te21 0.00104 0.00035 -0.00139
Te22 0.00107 0.00281 -0.00108
Te23 -0.00223 -0.00115 0.00185
Te24 -0.00342 -0.00775 0.00036
Te25 -0.00038 0.00105 0.00117
Te26 0.00245 -0.00030 -0.00047
Te27 0.00131 0.00012 0.00105
Pb1 0.00229 0.00078 -0.00386
Pb2 -0.00009 -0.00562 0.00125
Pb3 0.00293 -0.00186 -0.00344

Sn8 moved by 0.01500 0.00000 -0.00001
Sr1 0.00016 -0.00052 0.00142
Sr2 -0.00040 0.00047 0.00186
Sr3 -0.00145 -0.00023 0.00226
Sn1 -0.00061 -0.00223 0.00081
Sn2 0.00001 -0.00185 0.00280
Sn3 0.00661 0.00001 0.00144
Sn4 0.00010 -0.00074 -0.00250
Sn5 0.00665 -0.00054 -0.00020
Sn6 0.00038 0.00016 -0.00341
Sn7 0.00004 -0.00059 0.00305
Sn8 -0.02563 -0.00120 0.00028
Sn9 0.00252 0.00154 -0.00206
Te1 -0.00150 0.00055 0.00004
Te2 -0.00099 -0.00146 -0.00198
Te3 0.00058 0.00008 -0.00093
Te4 -0.00540 0.00138 -0.00092
Te5 0.00221 -0.00104 -0.00133
Te6 0.00050 -0.00109 0.00045
Te7 -0.00050 0.00037 0.00040
Te8 0.00011 0.00101 -0.00145
Te9 -0.00089 0.00174 0.00131
Te10 -0.00109 0.00005 -0.00116
Te11 -0.00121 0.00013 0.00135
Te12 -0.00098 -0.00029 -0.00072
Te13 0.00883 0.00224 -0.00018
Te14 -0.00281 0.00109 0.00067
Te15 -0.00051 0.00080 0.00009
Te16 0.00312 0.00091 -0.00046
Te17 0.00035 0.00004 -0.00068
Te18 0.00009 -0.00116 0.00205
Te19 0.00099 0.00092 -0.00064
Te20 -0.00122 0.00142 0.00207
Te21 0.00093 0.00021 -0.00149
Te22 0.00738 -0.00014 -0.00205
Te23 -0.00195 -0.00119 0.00090
Te24 -0.00027 0.00054 0.00070
Te25 -0.00141 0.00111 0.00077
Te26 -0.00020 -0.00084 -0.00089
Te27 0.00115 0.00011 0.00049
Pb1 0.00228 -0.00028 -0.00290
Pb2 0.00073 -0.00070 0.00255
Pb3 0.00330 -0.00079 -0.00178

Sn8 moved by -0.01500 0.00000 0.00001
Sr1 0.00002 -0.00055 0.00138
Sr2 -0.00054 0.00052 0.00181
Sr3 -0.00149 -0.00024 0.00220
Sn1 -0.00162 -0.00218 0.00093
Sn2 -0.00094 -0.00203 0.00223
Sn3 -0.00865 -0.00014 0.00143
Sn4 -0.00104 -0.00089 -0.00225
Sn5 -0.00801 -0.00040 -0.00011
Sn6 -0.00093 0.00029 -0.00301
Sn7 -0.00099 -0.00045 0.00273
Sn8 0.02494 -0.00134 0.00073
Sn9 0.00242 0.00149 -0.00222
Te1 0.00156 0.00061 -0.00005
Te2 -0.00103 -0.00146 -0.00202
Te3 0.00069 0.00007 -0.00088
Te4 0.00835 0.00121 -0.00090
Te5 0.00210 -0.00098 -0.00116
Te6 -0.00153 -0.00090 0.00055
Te7 0.00129 0.00031 0.00043
Te8 0.00050 0.00081 -0.00175
Te9 -0.00086 0.00169 0.00134
Te10 0.00211 0.00000 -0.00125
Te11 -0.00143 0.00020 0.00126
Te12 0.00009 -0.00033 -0.00066
Te13 -0.00708 0.00061 0.00022
Te14 -0.00292 0.00106 0.00077
Te15 -0.00067 0.00075 0.00025
Te16 -0.00293 0.00085 -0.00052
Te17 0.00072 0.00001 -0.00060
Te18 0.00009 -0.00114 0.00205
Te19 0.00059 0.00117 -0.00068
Te20 -0.00134 0.00134 0.00203
Te21 0.00103 0.00022 -0.00155
Te22 -0.00539 0.00162 -0.00179
Te23 -0.00210 -0.00113 0.00126
Te24 -0.00049 0.00062 0.00061
Te25 0.00055 0.00121 0.00075
Te26 -0.00020 -0.00081 -0.00088
Te27 0.00116 0.00008 0.00050
Pb1 0.00232 -0.00029 -0.00300
Pb2 -0.00065 -0.00072 0.00250
Pb3 0.00230 -0.00077 -0.00267

Sn8 moved by 0.00001 0.01500 0.00001
Sr1 0.00010 -0.00072 0.00162
Sr2 -0.00047 0.00038 0.00156
Sr3 -0.00147 0.00019 0.00224
Sn1 -0.00113 -0.00089 0.00086
Sn2 -0.00039 -0.00217 -0.00726
Sn3 -0.00104 0.02150 0.00231
Sn4 -0.00036 -0.00068 -0.01057
Sn5 -0.00066 0.02057 -0.00154
Sn6 -0.00044 0.00051 0.00537
Sn7 -0.00025 -0.00075 0.01333
Sn8 -0.00031 -0.05075 0.00028
Sn9 0.00219 0.00141 -0.00151
Te1 0.00000 -0.00115 0.00101
Te2 -0.00098 -0.00157 -0.00199
Te3 0.00052 -0.00015 -0.00170
Te4 0.00155 -0.01265 -0.00125
Te5 0.00218 -0.00105 -0.00144
Te6 -0.00012 -0.00053 0.00031
Te7 0.00040 -0.00062 0.00187
Te8 -0.00005 0.00057 -0.00370
Te9 -0.00090 0.00169 0.00140
Te10 0.00047 -0.00156 -0.00211
Te11 -0.00142 0.00035 0.00201
Te12 -0.00059 -0.00041 -0.00059
Te13 0.00201 0.01146 -0.00152
Te14 -0.00296 0.00100 0.00097
Te15 -0.00040 0.00121 -0.00088
Te16 0.00007 0.00384 -0.00047
Te17 0.00025 -0.00034 0.00146
Te18 0.00010 -0.00110 0.00214
Te19 0.00066 0.00171 -0.00059
Te20 -0.00110 0.00143 0.00137
Te21 0.00087 -0.00004 -0.00075
Te22 -0.00008 0.00920 -0.00053
Te23 -0.00198 -0.00113 0.00103
Te24 -0.00008 0.00097 0.00171
Te25 -0.00026 0.00016 -0.00055
Te26 -0.00040 -0.00066 -0.00086
Te27 0.00119 0.00020 0.00037
Pb1 0.00244 -0.00034 -0.00362
Pb2 0.00007 0.00087 0.00251
Pb3 0.00274 0.00005 -0.00226

Sn8 moved by -0.00001 -0.01500 -0.00001
Sr1 0.00009 -0.00035 0.00118
Sr2 -0.00047 0.00061 0.00210
Sr3 -0.00146 -0.00066 0.00223
Sn1 -0.00110 -0.00353 0.00086
Sn2 -0.00055 -0.00169 0.01227
Sn3 -0.00103 -0.02156 0.00055
Sn4 -0.00058 -0.00095 0.00580
Sn5 -0.00072 -0.02156 0.00120
Sn6 -0.00012 -0.00006 -0.01180
Sn7 -0.00070 -0.00031 -0.00756
Sn8 -0.00040 0.04821 0.00081
Sn9 0.00275 0.00163 -0.00277
Te1 0.00006 0.00230 -0.00102
Te2 -0.00103 -0.00135 -0.00201
Te3 0.00075 0.00030 -0.00011
Te4 0.00141 0.01524 -0.00057
Te5 0.00213 -0.00097 -0.00104
Te6 -0.00090 -0.00147 0.00066
Te7 0.00040 0.00131 -0.00102
Te8 0.00065 0.00125 0.00051
Te9 -0.00085 0.00175 0.00124
Te10 0.00055 0.00162 -0.00030
Te11 -0.00123 -0.00002 0.00059
Te12 -0.00030 -0.00021 -0.00076
Te13 -0.00025 -0.00899 0.00157
Te14 -0.00276 0.00115 0.00046
Te15 -0.00078 0.00034 0.00121
Te16 0.00011 -0.00208 -0.00055
Te17 0.00082 0.00040 -0.00272
Te18 0.00007 -0.00120 0.00196
Te19 0.00091 0.00038 -0.00070
Te20 -0.00147 0.00132 0.00273
Te21 0.00109 0.00046 -0.00229
Te22 0.00210 -0.00735 -0.00331
Te23 -0.00207 -0.00119 0.00113
Te24 -0.00067 0.00019 -0.00040
Te25 -0.00059 0.00215 0.00209
Te26 0.00001 -0.00100 -0.00092
Te27 0.00112 -0.00001 0.00061
Pb1 0.00215 -0.00023 -0.00228
Pb2 0.00000 -0.00229 0.00254
Pb3 0.00286 -0.00161 -0.00216

Sn8 moved by 0.00021 0.00294 0.01471
Sr1 0.00008 0.00080 0.00223
Sr2 -0.00048 -0.00080 0.00246
Sr3 -0.00142 -0.00024 0.00262
Sn1 -0.00102 -0.00204 0.00031
Sn2 -0.00046 -0.00991 0.00061
Sn3 -0.00097 0.00338 0.00268
Sn4 -0.00043 -0.01144 -0.00430
Sn5 -0.00064 0.00463 0.00048
Sn6 -0.00020 0.01115 -0.00172
Sn7 -0.00039 0.00754 0.00474
Sn8 -0.00101 -0.01123 -0.04052
Sn9 0.00236 0.00278 -0.00178
Te1 0.00009 0.00161 -0.00014
Te2 -0.00076 -0.00163 -0.00151
Te3 0.00061 -0.00028 -0.00142
Te4 0.00145 -0.00146 -0.00182
Te5 0.00240 -0.00112 -0.00192
Te6 -0.00106 -0.00014 0.00894
Te7 0.00031 0.00270 0.00101
Te8 0.00072 0.00124 -0.00238
Te9 -0.00098 0.00174 0.00045
Te10 0.00046 -0.00166 -0.00160
Te11 -0.00134 0.00206 0.00122
Te12 -0.00032 -0.00045 -0.00394
Te13 0.00142 0.00409 0.00433
Te14 -0.00269 0.00115 0.00039
Te15 -0.00020 0.00077 0.00051
Te16 0.00038 0.00122 0.01876
Te17 -0.00007 -0.00097 -0.00067
Te18 -0.00008 -0.00105 0.00135
Te19 0.00118 0.00109 0.00207
Te20 -0.00121 -0.00068 0.00185
Te21 0.00094 0.00046 -0.00167
Te22 0.00097 0.00158 0.00237
Te23 -0.00147 -0.00123 0.00005
Te24 -0.00023 0.00040 0.00142
Te25 -0.00051 -0.00134 0.00073
Te26 -0.00038 -0.00043 -0.00121
Te27 0.00126 0.00012 0.00004
Pb1 0.00232 -0.00163 -0.00260
Pb2 0.00001 -0.00046 0.00306
Pb3 0.00136 -0.00032 0.00454

Sn8 moved by -0.00021 -0.00294 -0.01471
Sr1 0.00011 -0.00189 0.00057
Sr2 -0.00046 0.00181 0.00120
Sr3 -0.00151 -0.00023 0.00185
Sn1 -0.00122 -0.00238 0.00142
Sn2 -0.00047 0.00617 0.00449
Sn3 -0.00110 -0.00362 0.00016
Sn4 -0.00050 0.00970 -0.00050
Sn5 -0.00075 -0.00550 -0.00083
Sn6 -0.00035 -0.01059 -0.00470
Sn7 -0.00056 -0.00875 0.00109
Sn8 0.00018 0.00866 0.04036
Sn9 0.00258 0.00024 -0.00248
Te1 -0.00003 -0.00049 0.00012
Te2 -0.00125 -0.00129 -0.00249
Te3 0.00066 0.00042 -0.00039
Te4 0.00151 0.00407 0.00000
Te5 0.00191 -0.00090 -0.00055
Te6 0.00004 -0.00188 -0.00815
Te7 0.00048 -0.00197 -0.00018
Te8 -0.00013 0.00057 -0.00083
Te9 -0.00078 0.00170 0.00221
Te10 0.00056 0.00177 -0.00080
Te11 -0.00130 -0.00175 0.00142
Te12 -0.00057 -0.00016 0.00265
Te13 0.00040 -0.00044 -0.00425
Te14 -0.00305 0.00100 0.00105
Te15 -0.00099 0.00078 -0.00019
Te16 -0.00018 0.00054 -0.01780
Te17 0.00115 0.00107 -0.00061
Te18 0.00025 -0.00125 0.00275
Te19 0.00039 0.00100 -0.00419
Te20 -0.00135 0.00347 0.00229
Te21 0.00102 -0.00003 -0.00137
Te22 0.00111 -0.00084 -0.00616
Te23 -0.00258 -0.00109 0.00211
Te24 -0.00052 0.00078 -0.00013
Te25 -0.00035 0.00361 0.00078
Te26 -0.00002 -0.00122 -0.00055
Te27 0.00105 0.00007 0.00094
Pb1 0.00227 0.00107 -0.00329
Pb2 0.00006 -0.00096 0.00199
Pb3 0.00424 -0.00125 -0.00898

Sn9 moved by 0.01500 0.00000 -0.00001
Sr1 0.00016 0.00042 0.00097
Sr2 -0.00040 -0.00062 0.00127
Sr3 -0.00150 -0.00007 0.00214
Sn1 -0.00106 -0.00119 0.00286
Sn2 -0.00040 -0.00237 0.00235
Sn3 -0.00007 -0.00016 -0.00188
Sn4 -0.00014 -0.00078 -0.00228
Sn5 -0.00063 -0.00015 -0.00018
Sn6 -0.00019 -0.00086 -0.00134
Sn7 -0.00045 -0.00048 0.00285
Sn8 -0.00036 -0.00158 0.00043
Sn9 -0.02746 0.00123 -0.01039
Te1 -0.00005 0.00069 0.00157
Te2 0.01317 -0.01276 -0.00190
Te3 0.00062 -0.00008 -0.00093
Te4 0.00110 0.00102 -0.00071
Te5 0.00165 -0.00092 0.00133
Te6 -0.00037 -0.00113 -0.00017
Te7 -0.00058 -0.00003 0.00026
Te8 0.00025 0.00094 -0.00151
Te9 -0.00155 0.00257 0.00118
Te10 0.00054 -0.00014 -0.00122
Te11 -0.00343 0.00019 0.00136
Te12 -0.00052 -0.00022 -0.00006
Te13 0.00081 0.00180 0.00002
Te14 -0.00283 0.00120 0.00087
Te15 -0.00068 0.00079 -0.00077
Te16 -0.00094 0.00125 -0.00059
Te17 0.00043 -0.00003 -0.00029
Te18 -0.00062 -0.00194 0.00208
Te19 0.00079 0.00118 -0.00047
Te20 0.01325 0.01293 0.00222
Te21 0.00092 0.00027 -0.00102
Te22 0.00066 0.00066 -0.00179
Te23 -0.00198 -0.00133 0.00113
Te24 -0.00028 0.00072 0.00063
Te25 0.00109 0.00121 0.00492
Te26 -0.00028 -0.00078 -0.00062
Te27 0.00062 0.00011 0.00050
Pb1 0.00511 0.00073 -0.00295
Pb2 0.00007 -0.00040 0.00234
Pb3 0.00555 -0.00187 -0.00220

Sn9 moved by -0.01500 0.00000 0.00001
Sr1 0.00003 -0.00150 0.00184
Sr2 -0.00055 0.00163 0.00240
Sr3 -0.00143 -0.00041 0.00233
Sn1 -0.00117 -0.00327 -0.00121
Sn2 -0.00053 -0.00149 0.00275
Sn3 -0.00198 0.00002 0.00485
Sn4 -0.00077 -0.00085 -0.00255
Sn5 -0.00076 -0.00080 -0.00013
Sn6 -0.00035 0.00136 -0.00522
Sn7 -0.00049 -0.00057 0.00301
Sn8 -0.00046 -0.00103 0.00054
Sn9 0.03397 0.00182 0.00640
Te1 0.00011 0.00046 -0.00162
Te2 -0.01600 0.01079 -0.00219
Te3 0.00065 0.00023 -0.00088
Te4 0.00186 0.00159 -0.00111
Te5 0.00262 -0.00110 -0.00374
Te6 -0.00065 -0.00087 0.00108
Te7 0.00133 0.00074 0.00058
Te8 0.00035 0.00088 -0.00170
Te9 -0.00023 0.00089 0.00145
Te10 0.00049 0.00021 -0.00119
Te11 0.00068 0.00015 0.00126
Te12 -0.00037 -0.00040 -0.00127
Te13 0.00101 0.00183 0.00004
Te14 -0.00290 0.00096 0.00056
Te15 -0.00049 0.00075 0.00114
Te16 0.00107 0.00049 -0.00034
Te17 0.00064 0.00009 -0.00101
Te18 0.00076 -0.00038 0.00200
Te19 0.00078 0.00092 -0.00091
Te20 -0.01663 -0.01113 0.00179
Te21 0.00104 0.00016 -0.00203
Te22 0.00141 0.00012 -0.00202
Te23 -0.00208 -0.00099 0.00102
Te24 -0.00047 0.00044 0.00068
Te25 -0.00191 0.00109 -0.00349
Te26 -0.00012 -0.00087 -0.00117
Te27 0.00167 0.00007 0.00048
Pb1 -0.00033 -0.00132 -0.00293
Pb2 0.00001 -0.00103 0.00272
Pb3 0.00022 0.00032 -0.00218

Sn9 moved by 0.00001 0.01500 0.00001
Sr1 0.00000 -0.00077 0.00101
Sr2 -0.00035 -0.00010 0.00229
Sr3 -0.00147 0.00028 0.00212
Sn1 -0.00136 -0.00267 -0.01403
Sn2 -0.00048 -0.00200 0.00385
Sn3 -0.00102 0.00105 0.00156
Sn4 -0.00044 0.00070 -0.00245
Sn5 -0.00071 -0.00025 -0.00145
Sn6 -0.00005 -0.00038 0.01135
Sn7 -0.00046 -0.00042 0.00294
Sn8 -0.00039 -0.00142 0.00180
Sn9 0.00287 -0.05724 -0.00225
Te1 0.00002 0.00008 -0.00025
Te2 -0.01381 0.01652 0.00017
Te3 0.00067 -0.00009 -0.00012
Te4 0.00157 0.00077 0.00188
Te5 0.00226 -0.00335 -0.00135
Te6 -0.00049 -0.00077 0.00117
Te7 0.00048 -0.00062 0.00284
Te8 0.00025 0.00093 -0.00155
Te9 -0.00130 0.00178 0.00148
Te10 0.00048 0.00002 -0.00032
Te11 -0.00130 -0.00958 0.00145
Te12 -0.00044 -0.00022 -0.00115
Te13 0.00090 0.00176 0.00004
Te14 -0.00301 0.00127 -0.00077
Te15 -0.00055 0.00051 0.00058
Te16 0.00000 -0.00004 -0.00294
Te17 0.00049 -0.00009 -0.00128
Te18 0.00043 -0.00115 0.00188
Te19 0.00081 0.00129 -0.00143
Te20 0.01104 0.01856 -0.00010
Te21 0.00092 0.00025 -0.00173
Te22 0.00097 -0.00013 -0.00467
Te23 -0.00174 -0.00094 0.00248
Te24 -0.00030 0.00063 -0.00035
Te25 -0.00042 0.00330 0.00075
Te26 -0.00027 -0.00083 -0.00031
Te27 0.00108 -0.00019 0.00052
Pb1 0.00142 0.01746 -0.00065
Pb2 0.00005 -0.00059 0.00140
Pb3 0.00364 0.01666 -0.00438

Sn9 moved by -0.00001 -0.01500 -0.00001
Sr1 0.00019 -0.00030 0.00180
Sr2 -0.00059 0.00109 0.00138
Sr3 -0.00146 -0.00075 0.00235
Sn1 -0.00087 -0.00175 0.01565
Sn2 -0.00046 -0.00186 0.00124
Sn3 -0.00105 -0.00120 0.00137
Sn4 -0.00049 -0.00233 -0.00237
Sn5 -0.00067 -0.00069 0.00112
Sn6 -0.00050 0.00083 -0.01794
Sn7 -0.00049 -0.00063 0.00292
Sn8 -0.00044 -0.00120 -0.00083
Sn9 0.00353 0.06028 -0.00160
Te1 0.00004 0.00107 0.00022
Te2 0.01108 -0.01819 -0.00426
Te3 0.00060 0.00023 -0.00170
Te4 0.00140 0.00183 -0.00367
Te5 0.00202 0.00133 -0.00109
Te6 -0.00053 -0.00123 -0.00026
Te7 0.00030 0.00130 -0.00201
Te8 0.00035 0.00088 -0.00166
Te9 -0.00047 0.00171 0.00112
Te10 0.00055 0.00004 -0.00208
Te11 -0.00136 0.00992 0.00120
Te12 -0.00045 -0.00039 -0.00018
Te13 0.00093 0.00187 0.00001
Te14 -0.00272 0.00090 0.00220
Te15 -0.00063 0.00103 -0.00023
Te16 0.00018 0.00181 0.00199
Te17 0.00057 0.00015 -0.00001
Te18 -0.00027 -0.00120 0.00217
Te19 0.00076 0.00081 0.00006
Te20 -0.01432 -0.01706 0.00410
Te21 0.00104 0.00018 -0.00132
Te22 0.00111 0.00091 0.00089
Te23 -0.00231 -0.00140 -0.00033
Te24 -0.00046 0.00054 0.00167
Te25 -0.00044 -0.00099 0.00077
Te26 -0.00013 -0.00082 -0.00146
Te27 0.00123 0.00037 0.00046
Pb1 0.00321 -0.01793 -0.00528
Pb2 0.00002 -0.00084 0.00364
Pb3 0.00197 -0.01831 -0.00005

Sn9 moved by 0.00021 0.00294 0.01471
Sr1 -0.00011 -0.00236 0.00289
Sr2 -0.00059 0.00238 0.00367
Sr3 -0.00147 -0.00037 0.00275
Sn1 -0.00043 -0.00980 -0.00225
Sn2 -0.00045 -0.00109 0.00364
Sn3 -0.00031 0.00038 0.01023
Sn4 -0.00059 -0.00055 -0.00219
Sn5 -0.00061 -0.00121 -0.00035
Sn6 0.00052 0.00772 -0.00034
Sn7 -0.00044 -0.00070 0.00313
Sn8 -0.00033 -0.00071 0.00097
Sn9 -0.00629 -0.01023 -0.02073
Te1 -0.00018 0.00030 -0.00321
Te2 -0.00004 -0.00052 -0.00131
Te3 0.00069 0.00041 -0.00127
Te4 0.00134 0.00198 -0.00134
Te5 0.00089 -0.00150 -0.00060
Te6 -0.00067 -0.00095 0.00297
Te7 0.00060 0.00114 0.00127
Te8 0.00025 0.00081 -0.00196
Te9 0.00126 -0.00150 0.00230
Te10 0.00051 0.00015 -0.00123
Te11 -0.00138 -0.00179 0.00094
Te12 -0.00032 -0.00040 -0.00282
Te13 0.00085 0.00188 -0.00001
Te14 -0.00488 0.00182 0.00091
Te15 -0.00059 0.00059 0.00251
Te16 0.00026 -0.00037 -0.00066
Te17 0.00072 0.00024 -0.00187
Te18 0.00239 0.00209 0.00287
Te19 0.00081 0.00107 -0.00166
Te20 0.00474 0.00749 0.00211
Te21 0.00099 0.00001 -0.00265
Te22 0.00084 -0.00050 -0.00329
Te23 -0.00403 -0.00189 0.00193
Te24 -0.00051 0.00065 0.00123
Te25 -0.00030 0.00140 0.00827
Te26 -0.00008 -0.00095 -0.00173
Te27 0.00258 0.00003 0.00069
Pb1 0.00172 0.00325 -0.00337
Pb2 0.00005 -0.00121 0.00306
Pb3 0.00257 0.00281 -0.00353

Sn9 moved by -0.00021 -0.00294 -0.01471
Sr1 0.00029 0.00126 -0.00010
Sr2 -0.00035 -0.00136 -0.00001
Sr3 -0.00146 -0.00011 0.00168
Sn1 -0.00181 0.00544 0.00403
Sn2 -0.00048 -0.00277 0.00148
Sn3 -0.00175 -0.00053 -0.00731
Sn4 -0.00035 -0.00108 -0.00259
Sn5 -0.00078 0.00024 0.00003
Sn6 -0.00107 -0.00734 -0.00612
Sn7 -0.00051 -0.00035 0.00273
Sn8 -0.00050 -0.00190 0.00001
Sn9 0.01118 0.01344 0.01756
Te1 0.00024 0.00084 0.00317
Te2 -0.00186 -0.00257 -0.00268
Te3 0.00058 -0.00026 -0.00056
Te4 0.00162 0.00064 -0.00055
Te5 0.00329 -0.00055 -0.00159
Te6 -0.00036 -0.00104 -0.00205
Te7 0.00019 -0.00046 -0.00045
Te8 0.00035 0.00101 -0.00125
Te9 -0.00300 0.00491 0.00036
Te10 0.00052 -0.00007 -0.00119
Te11 -0.00128 0.00213 0.00165
Te12 -0.00056 -0.00022 0.00146
Te13 0.00098 0.00176 0.00006
Te14 -0.00089 0.00037 0.00053
Te15 -0.00059 0.00095 -0.00215
Te16 -0.00007 0.00215 -0.00030
Te17 0.00035 -0.00018 0.00057
Te18 -0.00219 -0.00435 0.00124
Te19 0.00076 0.00101 0.00027
Te20 -0.00732 -0.00470 0.00210
Te21 0.00097 0.00040 -0.00042
Te22 0.00123 0.00127 -0.00057
Te23 -0.00005 -0.00046 0.00022
Te24 -0.00025 0.00051 0.00008
Te25 -0.00045 0.00090 -0.00816
Te26 -0.00031 -0.00070 -0.00006
Te27 -0.00024 0.00015 0.00029
Pb1 0.00288 -0.00386 -0.00254
Pb2 0.00002 -0.00022 0.00201
Pb3 0.00302 -0.00433 -0.00086

Te1 moved by 0.01500 0.00000 -0.00001
Sr1 0.00007 -0.00055 0.00146
Sr2 -0.00062 0.00023 0.00174
Sr3 -0.00158 0.00004 0.00215
Sn1 -0.00136 -0.00226 0.00074
Sn2 0.00796 -0.00186 0.00313
Sn3 -0.00012 -0.00006 0.00066
Sn4 -0.00039 -0.00082 -0.00238
Sn5 -0.00215 -0.00051 -0.00008
Sn6 -0.00046 0.00027 -0.00341
Sn7 -0.00776 -0.00053 0.00297
Sn8 -0.00194 -0.00135 0.00058
Sn9 0.00238 0.00151 -0.00234
Te1 -0.04890 0.00025 0.00017
Te2 -0.00083 -0.00146 -0.00194
Te3 0.00064 -0.00005 -0.00096
Te4 0.00390 0.00125 -0.00080
Te5 0.00213 -0.00098 -0.00118
Te6 -0.00069 -0.00133 0.00056
Te7 0.00025 0.00032 0.00047
Te8 0.00037 0.00076 -0.00222
Te9 -0.00087 0.00172 0.00133
Te10 0.01434 -0.00046 -0.00150
Te11 -0.00140 0.00015 0.00140
Te12 -0.00041 -0.00015 -0.00075
Te13 0.00370 0.00187 0.00000
Te14 -0.00288 0.00110 0.00086
Te15 0.00214 0.00079 -0.00001
Te16 -0.00010 0.00094 -0.00042
Te17 0.00007 -0.00038 -0.00079
Te18 0.00011 -0.00121 0.00210
Te19 0.01694 0.00172 -0.00099
Te20 -0.00117 0.00139 0.00207
Te21 0.00100 0.00019 -0.00102
Te22 0.00395 0.00051 -0.00175
Te23 -0.00204 -0.00121 0.00111
Te24 -0.00024 0.00086 0.00058
Te25 -0.00020 0.00114 0.00130
Te26 -0.00121 -0.00021 -0.00109
Te27 0.00119 0.00013 0.00061
Pb1 0.00231 -0.00026 -0.00306
Pb2 0.01105 -0.00070 0.00298
Pb3 0.00280 -0.00079 -0.00225

Te1 moved by -0.01500 0.00000 0.00001
Sr1 0.00011 -0.00053 0.00134
Sr2 -0.00032 0.00075 0.00192
Sr3 -0.00135 -0.00048 0.00231
Sn1 -0.00088 -0.00214 0.00099
Sn2 -0.00893 -0.00305 0.00196
Sn3 -0.00193 -0.00006 0.00232
Sn4 -0.00054 -0.00081 -0.00244
Sn5 0.00076 -0.00042 -0.00023
Sn6 -0.00009 0.00017 -0.00307
Sn7 0.00682 -0.00054 0.00290
Sn8 0.00112 -0.00129 0.00041
Sn9 0.00255 0.00153 -0.00192
Te1 0.04898 0.00085 -0.00019
Te2 -0.00118 -0.00146 -0.00205
Te3 0.00064 0.00019 -0.00086
Te4 -0.00093 0.00137 -0.00100
Te5 0.00219 -0.00104 -0.00130
Te6 -0.00033 -0.00067 0.00038
Te7 0.00055 0.00037 0.00035
Te8 0.00023 0.00105 -0.00100
Te9 -0.00089 0.00171 0.00132
Te10 -0.01332 0.00064 -0.00093
Te11 -0.00124 0.00019 0.00124
Te12 -0.00048 -0.00046 -0.00058
Te13 -0.00187 0.00176 0.00004
Te14 -0.00286 0.00106 0.00059
Te15 -0.00332 0.00078 0.00025
Te16 0.00029 0.00084 -0.00054
Te17 0.00099 0.00040 -0.00053
Te18 0.00006 -0.00109 0.00200
Te19 -0.01537 0.00031 -0.00042
Te20 -0.00140 0.00136 0.00205
Te21 0.00096 0.00022 -0.00188
Te22 -0.00187 0.00025 -0.00207
Te23 -0.00201 -0.00112 0.00104
Te24 -0.00051 0.00031 0.00077
Te25 -0.00064 0.00117 0.00012
Te26 0.00081 -0.00141 -0.00073
Te27 0.00112 0.00006 0.00038
Pb1 0.00229 -0.00030 -0.00285
Pb2 -0.01100 0.00032 0.00203
Pb3 0.00278 -0.00078 -0.00214

Te1 moved by 0.00001 0.01500 0.00001
Sr1 0.00010 -0.00073 0.00151
Sr2 -0.00046 0.00067 0.00205
Sr3 -0.00149 -0.00048 0.00256
Sn1 -0.00109 -0.00249 -0.00040
Sn2 0.00014 0.01098 0.00295
Sn3 -0.00108 0.00139 -0.00022
Sn4 -0.00049 -0.00075 -0.00255
Sn5 -0.00071 -0.00290 -0.00219
Sn6 -0.00027 -0.00002 -0.00285
Sn7 -0.00059 -0.01486 0.00267
Sn8 -0.00044 -0.00305 0.00193
Sn9 0.00258 0.00103 -0.00231
Te1 -0.00028 -0.05554 0.00086
Te2 -0.00108 -0.00128 -0.00192
Te3 0.00060 0.00023 -0.00149
Te4 0.00154 0.00411 0.00300
Te5 0.00210 -0.00102 -0.00115
Te6 -0.00065 -0.00073 -0.00198
Te7 0.00041 0.00003 0.00118
Te8 0.00053 0.00104 -0.00171
Te9 -0.00087 0.00163 0.00139
Te10 0.00004 0.01961 -0.00024
Te11 -0.00137 0.00015 0.00122
Te12 -0.00047 -0.00043 -0.00049
Te13 0.00098 0.00564 0.00054
Te14 -0.00284 0.00106 0.00065
Te15 -0.00051 0.00432 0.00131
Te16 0.00007 0.00035 -0.00061
Te17 0.00049 -0.00088 0.00001
Te18 0.00015 -0.00110 0.00184
Te19 0.00126 0.02043 -0.00050
Te20 -0.00124 0.00153 0.00227
Te21 0.00106 0.00022 -0.00257
Te22 0.00103 0.00304 -0.00360
Te23 -0.00200 -0.00105 0.00091
Te24 -0.00062 -0.00015 0.00272
Te25 -0.00045 0.00207 0.00136
Te26 0.00011 -0.00176 -0.00288
Te27 0.00109 0.00009 0.00043
Pb1 0.00236 -0.00029 -0.00309
Pb2 -0.00041 0.01048 0.00150
Pb3 0.00274 -0.00061 -0.00214

Te1 moved by -0.00001 -0.01500 -0.00001
Sr1 0.00008 -0.00036 0.00128
Sr2 -0.00048 0.00030 0.00160
Sr3 -0.00144 0.00004 0.00190
Sn1 -0.00115 -0.00192 0.00213
Sn2 -0.00111 -0.01597 0.00215
Sn3 -0.00099 -0.00150 0.00322
Sn4 -0.00045 -0.00089 -0.00225
Sn5 -0.00067 0.00195 0.00190
Sn6 -0.00028 0.00047 -0.00361
Sn7 -0.00036 0.01371 0.00319
Sn8 -0.00038 0.00040 -0.00091
Sn9 0.00235 0.00202 -0.00195
Te1 0.00040 0.05662 -0.00089
Te2 -0.00093 -0.00164 -0.00207
Te3 0.00068 -0.00009 -0.00033
Te4 0.00142 -0.00149 -0.00481
Te5 0.00222 -0.00099 -0.00133
Te6 -0.00036 -0.00129 0.00290
Te7 0.00039 0.00067 -0.00037
Te8 0.00006 0.00077 -0.00149
Te9 -0.00089 0.00181 0.00126
Te10 0.00098 -0.01932 -0.00221
Te11 -0.00127 0.00019 0.00142
Te12 -0.00042 -0.00017 -0.00082
Te13 0.00085 -0.00201 -0.00052
Te14 -0.00290 0.00110 0.00080
Te15 -0.00065 -0.00274 -0.00108
Te16 0.00013 0.00142 -0.00038
Te17 0.00056 0.00089 -0.00131
Te18 0.00002 -0.00120 0.00228
Te19 0.00032 -0.01838 -0.00093
Te20 -0.00132 0.00122 0.00184
Te21 0.00089 0.00019 -0.00032
Te22 0.00104 -0.00227 -0.00026
Te23 -0.00205 -0.00127 0.00124
Te24 -0.00013 0.00133 -0.00139
Te25 -0.00040 0.00024 0.00006
Te26 -0.00051 0.00014 0.00107
Te27 0.00122 0.00010 0.00056
Pb1 0.00223 -0.00028 -0.00282
Pb2 0.00046 -0.01082 0.00351
Pb3 0.00284 -0.00097 -0.00224

Te1 moved by 0.00021 0.00294 0.01471
Sr1 0.00002 -0.00052 0.00124
Sr2 -0.00067 -0.00322 0.00067
Sr3 -0.00164 0.00344 0.00120
Sn1 -0.00109 -0.00365 -0.00017
Sn2 -0.00029 -0.00120 0.00674
Sn3 -0.00093 -0.00006 0.00974
Sn4 -0.00049 -0.00090 -0.00286
Sn5 -0.00070 -0.00145 -0.00094
Sn6 -0.00023 0.00149 -0.00397
Sn7 -0.00075 -0.00305 0.00170
Sn8 -0.00039 -0.00067 0.00044
Sn9 0.00407 0.00119 -0.00535
Te1 -0.00055 -0.00954 -0.04544
Te2 -0.00127 -0.00034 -0.00082
Te3 0.00065 -0.00078 -0.00126
Te4 0.00141 0.00369 0.00138
Te5 0.00215 -0.00104 -0.00045
Te6 0.00015 -0.00208 0.00037
Te7 0.00041 0.00010 0.00072
Te8 -0.00053 0.00095 -0.00141
Te9 -0.00122 0.00197 0.00139
Te10 0.00081 0.00258 -0.00062
Te11 -0.00147 -0.00005 0.00141
Te12 -0.00047 0.00051 -0.00099
Te13 0.00091 0.00239 0.00118
Te14 -0.00325 0.00138 0.00300
Te15 -0.00317 0.00143 0.00454
Te16 0.00008 0.00128 -0.00042
Te17 0.00130 0.00101 0.00071
Te18 -0.00023 -0.00152 0.00313
Te19 0.00121 0.00526 -0.00030
Te20 -0.00151 0.00069 0.00278
Te21 0.00230 0.00023 0.00848
Te22 0.00090 -0.00170 0.00017
Te23 -0.00182 -0.00136 0.00157
Te24 0.00023 0.00168 0.00148
Te25 -0.00093 0.00137 0.01247
Te26 0.00039 -0.00162 -0.00078
Te27 0.00131 0.00015 0.00143
Pb1 0.00253 -0.00091 -0.00409
Pb2 0.00006 0.00277 0.00451
Pb3 0.00276 0.00008 -0.00261

Te1 moved by -0.00021 -0.00294 -0.01471
Sr1 0.00017 -0.00056 0.00156
Sr2 -0.00027 0.00427 0.00301
Sr3 -0.00129 -0.00397 0.00327
Sn1 -0.00114 -0.00076 0.00187
Sn2 -0.00064 -0.00277 -0.00170
Sn3 -0.00116 -0.00007 -0.00571
Sn4 -0.00044 -0.00073 -0.00195
Sn5 -0.00068 0.00054 0.00063
Sn6 -0.00031 -0.00105 -0.00254
Sn7 -0.00019 0.00200 0.00413
Sn8 -0.00043 -0.00199 0.00054
Sn9 0.00090 0.00185 0.00105
Te1 0.00067 0.01071 0.04541
Te2 -0.00075 -0.00260 -0.00321
Te3 0.00062 0.00093 -0.00055
Te4 0.00155 -0.00108 -0.00306
Te5 0.00216 -0.00098 -0.00203
Te6 -0.00116 0.00010 0.00049
Te7 0.00039 0.00056 0.00011
Te8 0.00113 0.00086 -0.00182
Te9 -0.00053 0.00147 0.00125
Te10 0.00021 -0.00262 -0.00177
Te11 -0.00117 0.00039 0.00122
Te12 -0.00042 -0.00113 -0.00034
Te13 0.00092 0.00125 -0.00110
Te14 -0.00247 0.00078 -0.00158
Te15 0.00195 0.00011 -0.00502
Te16 0.00011 0.00051 -0.00053
Te17 -0.00025 -0.00104 -0.00215
Te18 0.00041 -0.00078 0.00095
Te19 0.00035 -0.00306 -0.00105
Te20 -0.00107 0.00209 0.00130
Te21 -0.00032 0.00019 -0.01179
Te22 0.00118 0.00251 -0.00388
Te23 -0.00223 -0.00097 0.00057
Te24 -0.00096 -0.00053 -0.00020
Te25 0.00006 0.00093 -0.01078
Te26 -0.00081 0.00002 -0.00103
Te27 0.00099 0.00004 -0.00046
Pb1 0.00207 0.00036 -0.00179
Pb2 0.00002 -0.00414 0.00047
Pb3 0.00283 -0.00168 -0.00177

Te2 moved by 0.01500 0.00000 -0.00001
Sr1 0.00012 -0.00059 0.00122
Sr2 -0.00044 0.00044 0.00176
Sr3 -0.00142 -0.00012 0.00215
Sn1 0.00134 -0.00239 -0.00452
Sn2 -0.00050 -0.00188 0.00268
Sn3 -0.00125 0.00000 0.00174
Sn4 -0.00103 -0.00065 -0.00198
Sn5 -0.00070 -0.00058 -0.00012
Sn6 -0.00100 0.00025 -0.00257
Sn7 -0.00053 -0.00055 0.00303
Sn8 -0.00039 -0.00129 0.00073
Sn9 0.01737 -0.01147 0.00113
Te1 0.00021 0.00050 -0.00025
Te2 -0.05852 -0.00030 -0.00234
Te3 0.00070 0.00009 -0.00078
Te4 0.00247 0.00135 -0.00051
Te5 0.00241 -0.00097 -0.00147
Te6 -0.00052 -0.00095 0.00041
Te7 0.00209 0.00044 0.00058
Te8 0.00034 0.00092 -0.00163
Te9 -0.00064 0.00149 0.00151
Te10 0.00063 0.00011 -0.00114
Te11 0.00444 -0.00055 0.00118
Te12 -0.00049 -0.00030 -0.00060
Te13 0.00102 0.00184 -0.00011
Te14 -0.00145 0.00080 -0.00017
Te15 -0.00055 0.00081 0.00017
Te16 0.00237 0.00069 -0.00081
Te17 0.00054 -0.00001 -0.00068
Te18 0.00162 -0.00117 -0.00016
Te19 0.00080 0.00105 -0.00075
Te20 0.00854 0.00184 0.00208
Te21 0.00100 0.00023 -0.00151
Te22 0.00105 0.00031 -0.00205
Te23 -0.00221 -0.00120 0.00120
Te24 -0.00042 0.00052 0.00049
Te25 0.00222 0.00120 0.00043
Te26 -0.00010 -0.00086 -0.00074
Te27 0.00179 0.00060 0.00079
Pb1 0.01845 0.01131 0.00194
Pb2 -0.00015 -0.00071 0.00240
Pb3 0.00080 -0.00022 -0.00272

Te2 moved by -0.01500 0.00000 0.00001
Sr1 0.00007 -0.00049 0.00159
Sr2 -0.00050 0.00056 0.00190
Sr3 -0.00152 -0.00035 0.00231
Sn1 -0.00366 -0.00203 0.00631
Sn2 -0.00043 -0.00200 0.00243
Sn3 -0.00082 -0.00018 0.00113
Sn4 0.00010 -0.00096 -0.00283
Sn5 -0.00069 -0.00033 -0.00018
Sn6 0.00045 0.00019 -0.00389
Sn7 -0.00042 -0.00050 0.00283
Sn8 -0.00043 -0.00133 0.00025
Sn9 -0.01181 0.01345 -0.00528
Te1 -0.00014 0.00065 0.00026
Te2 0.05582 -0.00248 -0.00222
Te3 0.00058 0.00005 -0.00103
Te4 0.00050 0.00125 -0.00118
Te5 0.00191 -0.00105 -0.00101
Te6 -0.00050 -0.00105 0.00051
Te7 -0.00130 0.00033 0.00017
Te8 0.00026 0.00090 -0.00159
Te9 -0.00111 0.00196 0.00113
Te10 0.00039 -0.00004 -0.00125
Te11 -0.00721 0.00091 0.00140
Te12 -0.00040 -0.00031 -0.00074
Te13 0.00081 0.00179 0.00015
Te14 -0.00430 0.00137 0.00165
Te15 -0.00063 0.00073 0.00016
Te16 -0.00220 0.00107 -0.00015
Te17 0.00053 0.00007 -0.00061
Te18 -0.00143 -0.00113 0.00432
Te19 0.00078 0.00104 -0.00064
Te20 -0.01129 0.00080 0.00202
Te21 0.00097 0.00020 -0.00153
Te22 0.00103 0.00048 -0.00178
Te23 -0.00185 -0.00112 0.00095
Te24 -0.00034 0.00064 0.00082
Te25 -0.00309 0.00102 0.00103
Te26 -0.00030 -0.00078 -0.00102
Te27 0.00051 -0.00042 0.00020
Pb1 -0.01337 -0.01087 -0.00749
Pb2 0.00022 -0.00071 0.00260
Pb3 0.00484 -0.00133 -0.00169

Te2 moved by 0.00001 0.01500 0.00001
Sr1 0.00008 -0.00077 0.00152
Sr2 -0.00053 0.00095 0.00151
Sr3 -0.00154 -0.00028 0.00191
Sn1 -0.00097 0.00263 0.00107
Sn2 -0.00043 -0.00204 0.00213
Sn3 -0.00100 -0.00009 -0.00077
Sn4 -0.00039 -0.00269 0.00052
Sn5 -0.00075 -0.00053 0.00182
Sn6 -0.00028 -0.00159 -0.00724
Sn7 -0.00046 -0.00077 0.00333
Sn8 -0.00041 -0.00142 0.00034
Sn9 -0.00896 0.01828 -0.00433
Te1 0.00003 0.00075 0.00112
Te2 -0.00058 -0.06594 -0.00682
Te3 0.00066 0.00023 -0.00129
Te4 0.00147 0.00204 -0.00152
Te5 0.00167 0.00059 -0.00303
Te6 -0.00044 -0.00115 0.00046
Te7 0.00001 0.00245 -0.00542
Te8 0.00033 0.00092 -0.00196
Te9 -0.00065 0.00205 0.00080
Te10 0.00052 0.00032 -0.00200
Te11 -0.00059 0.01327 -0.00110
Te12 -0.00048 -0.00025 -0.00065
Te13 0.00092 0.00209 -0.00079
Te14 -0.00413 0.00274 0.00453
Te15 -0.00061 0.00084 -0.00114
Te16 0.00005 0.00408 -0.00026
Te17 0.00050 0.00006 -0.00013
Te18 0.00082 -0.00056 0.00214
Te19 0.00076 0.00102 -0.00079
Te20 -0.00185 0.01623 0.00391
Te21 0.00107 0.00012 -0.00078
Te22 0.00101 0.00055 -0.00109
Te23 -0.00248 -0.00115 0.00099
Te24 -0.00041 0.00054 0.00127
Te25 -0.00037 0.00354 0.00618
Te26 -0.00026 -0.00064 -0.00088
Te27 0.00179 0.00050 0.00166
Pb1 0.01425 0.01458 0.00388
Pb2 0.00003 -0.00070 0.00276
Pb3 0.00259 -0.01082 -0.00185

Te2 moved by -0.00001 -0.01500 -0.00001
Sr1 0.00011 -0.00031 0.00128
Sr2 -0.00041 0.00005 0.00215
Sr3 -0.00140 -0.00019 0.00255
Sn1 -0.00126 -0.00706 0.00072
Sn2 -0.00051 -0.00183 0.00298
Sn3 -0.00107 -0.00008 0.00364
Sn4 -0.00054 0.00106 -0.00532
Sn5 -0.00064 -0.00039 -0.00213
Sn6 -0.00027 0.00204 0.00075
Sn7 -0.00049 -0.00027 0.00254
Sn8 -0.00041 -0.00120 0.00064
Sn9 0.01458 -0.01643 0.00017
Te1 0.00003 0.00040 -0.00112
Te2 -0.00266 0.06327 0.00221
Te3 0.00062 -0.00009 -0.00052
Te4 0.00149 0.00055 -0.00018
Te5 0.00264 -0.00262 0.00058
Te6 -0.00059 -0.00086 0.00045
Te7 0.00078 -0.00171 0.00617
Te8 0.00028 0.00089 -0.00125
Te9 -0.00110 0.00138 0.00185
Te10 0.00051 -0.00026 -0.00039
Te11 -0.00207 -0.01281 0.00373
Te12 -0.00041 -0.00036 -0.00068
Te13 0.00091 0.00154 0.00083
Te14 -0.00161 -0.00058 -0.00306
Te15 -0.00057 0.00070 0.00147
Te16 0.00013 -0.00232 -0.00070
Te17 0.00056 0.00000 -0.00116
Te18 -0.00064 -0.00174 0.00195
Te19 0.00082 0.00107 -0.00060
Te20 -0.00073 -0.01359 0.00024
Te21 0.00090 0.00031 -0.00225
Te22 0.00107 0.00023 -0.00274
Te23 -0.00158 -0.00117 0.00117
Te24 -0.00034 0.00063 0.00004
Te25 -0.00050 -0.00128 -0.00471
Te26 -0.00014 -0.00101 -0.00087
Te27 0.00052 -0.00031 -0.00067
Pb1 -0.00906 -0.01421 -0.00941
Pb2 0.00004 -0.00072 0.00224
Pb3 0.00300 0.00924 -0.00258

Te2 moved by 0.00021 0.00294 0.01471
Sr1 0.00015 -0.00026 0.00090
Sr2 -0.00051 0.00055 0.00111
Sr3 -0.00154 -0.00053 0.00129
Sn1 -0.00349 -0.00241 0.04908
Sn2 -0.00046 -0.00217 0.00275
Sn3 -0.00093 -0.00150 0.00085
Sn4 -0.00035 -0.00097 0.00023
Sn5 -0.00066 0.00073 0.00025
Sn6 -0.00026 -0.00083 -0.00259
Sn7 -0.00043 -0.00031 0.00337
Sn8 -0.00039 -0.00132 0.00094
Sn9 0.00048 0.00694 -0.00231
Te1 0.00009 0.00070 0.00142
Te2 -0.00180 -0.01870 -0.08100
Te3 0.00064 0.00000 -0.00013
Te4 0.00135 0.00161 0.00844
Te5 0.00320 -0.00268 0.00122
Te6 -0.00049 -0.00107 -0.00022
Te7 0.00013 0.00060 0.00150
Te8 0.00032 0.00099 -0.00150
Te9 -0.00078 0.00140 0.00238
Te10 0.00046 -0.00001 -0.00051
Te11 -0.00077 0.00586 -0.00053
Te12 -0.00040 -0.00019 -0.00030
Te13 0.00091 0.00197 -0.00065
Te14 -0.00302 0.00282 0.00535
Te15 -0.00039 0.00060 -0.00177
Te16 0.00003 0.00200 -0.00109
Te17 0.00044 -0.00010 -0.00030
Te18 -0.00091 -0.00027 0.00946
Te19 0.00074 0.00097 -0.00068
Te20 -0.00128 0.00284 0.00242
Te21 0.00093 0.00020 -0.00011
Te22 0.00105 0.00038 -0.00209
Te23 -0.00199 -0.00095 0.00118
Te24 -0.00029 0.00077 -0.00047
Te25 -0.00043 0.00338 0.00434
Te26 -0.00041 -0.00063 0.00050
Te27 0.00137 0.00043 0.00161
Pb1 0.00670 0.00338 -0.00046
Pb2 0.00008 -0.00076 -0.00064
Pb3 0.00292 -0.00349 -0.00325

Te2 moved by -0.00021 -0.00294 -0.01471
Sr1 0.00003 -0.00082 0.00190
Sr2 -0.00044 0.00045 0.00255
Sr3 -0.00139 0.00006 0.00317
Sn1 0.00142 -0.00188 -0.05057
Sn2 -0.00047 -0.00172 0.00233
Sn3 -0.00115 0.00131 0.00197
Sn4 -0.00058 -0.00063 -0.00508
Sn5 -0.00072 -0.00164 -0.00061
Sn6 -0.00028 0.00127 -0.00397
Sn7 -0.00052 -0.00073 0.00247
Sn8 -0.00043 -0.00130 0.00001
Sn9 0.00440 -0.00386 -0.00201
Te1 -0.00002 0.00048 -0.00138
Te2 -0.00038 0.01538 0.08013
Te3 0.00064 0.00014 -0.00168
Te4 0.00162 0.00099 -0.01026
Te5 0.00116 0.00061 -0.00363
Te6 -0.00053 -0.00094 0.00112
Te7 0.00067 0.00007 -0.00068
Te8 0.00028 0.00083 -0.00170
Te9 -0.00099 0.00206 0.00027
Te10 0.00057 0.00005 -0.00187
Te11 -0.00189 -0.00552 0.00319
Te12 -0.00049 -0.00041 -0.00103
Te13 0.00092 0.00164 0.00073
Te14 -0.00270 -0.00058 -0.00383
Te15 -0.00080 0.00094 0.00209
Te16 0.00016 -0.00024 0.00017
Te17 0.00063 0.00018 -0.00097
Te18 0.00103 -0.00206 -0.00517
Te19 0.00083 0.00113 -0.00068
Te20 -0.00129 0.00005 0.00174
Te21 0.00103 0.00022 -0.00294
Te22 0.00104 0.00042 -0.00171
Te23 -0.00206 -0.00140 0.00096
Te24 -0.00046 0.00041 0.00177
Te25 -0.00044 -0.00111 -0.00293
Te26 0.00001 -0.00103 -0.00228
Te27 0.00094 -0.00024 -0.00064
Pb1 -0.00199 -0.00375 -0.00552
Pb2 -0.00001 -0.00066 0.00568
Pb3 0.00266 0.00186 -0.00110

Te3 moved by 0.01500 0.00000 -0.00001
Sr1 0.02717 0.00184 0.00047
Sr2 -0.00045 0.00052 0.00184
Sr3 0.02646 0.00092 0.00255
Sn1 -0.00119 -0.00218 0.00088
Sn2 -0.00049 -0.00197 0.00256
Sn3 -0.00107 -0.00007 0.00143
Sn4 -0.00047 -0.00080 -0.00261
Sn5 -0.00119 -0.00033 0.00000
Sn6 -0.00038 0.00018 -0.00327
Sn7 -0.00046 -0.00056 0.00243
Sn8 -0.00047 -0.00142 0.00049
Sn9 0.00246 0.00155 -0.00208
Te1 0.00003 0.00054 0.00002
Te2 -0.00095 -0.00144 -0.00201
Te3 -0.06336 -0.00538 -0.00272
Te4 0.00175 0.00127 -0.00098
Te5 0.00226 -0.00090 -0.00149
Te6 0.00002 -0.00117 0.00030
Te7 0.00052 0.00033 0.00040
Te8 0.00236 0.00203 0.00088
Te9 -0.00109 0.00183 0.00144
Te10 0.00028 0.00043 -0.00169
Te11 -0.00131 0.00024 0.00155
Te12 -0.00007 -0.00043 -0.00074
Te13 0.00119 0.00185 0.00045
Te14 -0.00284 0.00107 0.00094
Te15 -0.00044 0.00109 -0.00027
Te16 0.00011 0.00091 -0.00045
Te17 -0.00003 0.00007 -0.00059
Te18 -0.00005 -0.00116 0.00201
Te19 0.00071 0.00104 -0.00072
Te20 -0.00131 0.00134 0.00210
Te21 0.00147 -0.00006 -0.00147
Te22 0.00104 0.00042 -0.00192
Te23 -0.00105 -0.00099 0.00076
Te24 0.00351 0.00059 0.00187
Te25 -0.00040 0.00114 0.00076
Te26 0.00175 -0.00082 -0.00100
Te27 0.00106 0.00019 0.00064
Pb1 0.00229 -0.00031 -0.00305
Pb2 -0.00004 -0.00061 0.00257
Pb3 0.00268 -0.00080 -0.00226

Te3 moved by -0.01500 0.00000 0.00001
Sr1 -0.02696 -0.00181 0.00190
Sr2 -0.00049 0.00049 0.00182
Sr3 -0.02939 -0.00255 0.00152
Sn1 -0.00105 -0.00224 0.00085
Sn2 -0.00045 -0.00190 0.00254
Sn3 -0.00100 -0.00008 0.00143
Sn4 -0.00047 -0.00083 -0.00221
Sn5 -0.00020 -0.00062 -0.00030
Sn6 -0.00017 0.00027 -0.00321
Sn7 -0.00048 -0.00046 0.00341
Sn8 -0.00036 -0.00119 0.00049
Sn9 0.00249 0.00149 -0.00218
Te1 0.00003 0.00062 -0.00003
Te2 -0.00106 -0.00147 -0.00200
Te3 0.06465 0.00557 0.00197
Te4 0.00122 0.00134 -0.00085
Te5 0.00206 -0.00113 -0.00102
Te6 -0.00104 -0.00083 0.00063
Te7 0.00028 0.00036 0.00041
Te8 -0.00178 -0.00016 -0.00405
Te9 -0.00069 0.00164 0.00118
Te10 0.00075 -0.00037 -0.00079
Te11 -0.00133 0.00010 0.00106
Te12 -0.00082 -0.00021 -0.00058
Te13 0.00064 0.00177 -0.00040
Te14 -0.00289 0.00108 0.00047
Te15 -0.00074 0.00045 0.00064
Te16 0.00008 0.00085 -0.00050
Te17 0.00109 -0.00001 -0.00070
Te18 0.00023 -0.00113 0.00209
Te19 0.00086 0.00105 -0.00065
Te20 -0.00125 0.00140 0.00202
Te21 0.00049 0.00050 -0.00157
Te22 0.00104 0.00036 -0.00190
Te23 -0.00300 -0.00132 0.00144
Te24 -0.00428 0.00059 -0.00075
Te25 -0.00046 0.00116 0.00076
Te26 -0.00214 -0.00089 -0.00074
Te27 0.00125 -0.00005 0.00032
Pb1 0.00230 -0.00027 -0.00283
Pb2 0.00011 -0.00084 0.00247
Pb3 0.00292 -0.00076 -0.00215

Te3 moved by 0.00001 0.01500 0.00001
Sr1 0.00229 0.02856 -0.00821
Sr2 -0.00051 -0.00125 0.00188
Sr3 0.00058 0.02884 0.01094
Sn1 -0.00113 -0.00216 0.00130
Sn2 -0.00044 -0.00235 0.00259
Sn3 -0.00105 -0.00037 0.00189
Sn4 -0.00049 -0.00074 -0.00292
Sn5 -0.00074 -0.00052 -0.00002
Sn6 -0.00027 0.00009 -0.00326
Sn7 -0.00057 -0.00014 0.00067
Sn8 -0.00041 -0.00153 0.00018
Sn9 0.00232 0.00136 -0.00177
Te1 -0.00009 0.00074 -0.00091
Te2 -0.00099 -0.00130 -0.00210
Te3 -0.00490 -0.07559 -0.00030
Te4 0.00149 0.00153 -0.00208
Te5 0.00246 -0.00092 -0.00181
Te6 0.00015 -0.00180 -0.00160
Te7 0.00044 0.00052 0.00045
Te8 0.00072 0.00308 0.00473
Te9 -0.00112 0.00205 0.00018
Te10 0.00076 -0.00025 -0.00140
Te11 -0.00131 0.00006 0.00134
Te12 -0.00043 0.00519 0.00011
Te13 0.00099 0.00193 0.00120
Te14 -0.00289 0.00124 0.00130
Te15 -0.00014 -0.00054 0.00228
Te16 0.00009 0.00075 0.00000
Te17 0.00019 -0.00020 -0.00066
Te18 -0.00010 -0.00106 0.00206
Te19 0.00067 0.00094 0.00014
Te20 -0.00128 0.00144 0.00221
Te21 0.00093 0.00530 -0.00236
Te22 0.00107 0.00054 -0.00198
Te23 -0.00193 -0.00193 0.00130
Te24 0.00016 0.00711 0.00052
Te25 -0.00038 0.00107 0.00031
Te26 -0.00051 0.00132 -0.00684
Te27 0.00113 0.00066 0.00178
Pb1 0.00238 -0.00037 -0.00322
Pb2 0.00003 -0.00069 0.00446
Pb3 0.00282 -0.00062 -0.00234

Te3 moved by -0.00001 -0.01500 -0.00001
Sr1 -0.00204 -0.02888 0.01057
Sr2 -0.00043 0.00225 0.00180
Sr3 -0.00357 -0.03012 -0.00690
Sn1 -0.00110 -0.00226 0.00043
Sn2 -0.00050 -0.00152 0.00252
Sn3 -0.00102 0.00023 0.00097
Sn4 -0.00044 -0.00089 -0.00189
Sn5 -0.00065 -0.00043 -0.00027
Sn6 -0.00028 0.00036 -0.00322
Sn7 -0.00037 -0.00088 0.00517
Sn8 -0.00042 -0.00108 0.00080
Sn9 0.00263 0.00168 -0.00252
Te1 0.00015 0.00042 0.00091
Te2 -0.00102 -0.00161 -0.00189
Te3 0.00616 0.07576 -0.00044
Te4 0.00147 0.00108 0.00025
Te5 0.00185 -0.00109 -0.00066
Te6 -0.00118 -0.00020 0.00250
Te7 0.00035 0.00018 0.00036
Te8 -0.00010 -0.00125 -0.00789
Te9 -0.00062 0.00134 0.00250
Te10 0.00027 0.00031 -0.00107
Te11 -0.00133 0.00027 0.00128
Te12 -0.00046 -0.00570 -0.00145
Te13 0.00084 0.00169 -0.00115
Te14 -0.00284 0.00091 0.00014
Te15 -0.00104 0.00209 -0.00195
Te16 0.00010 0.00101 -0.00096
Te17 0.00087 0.00026 -0.00063
Te18 0.00028 -0.00124 0.00204
Te19 0.00090 0.00115 -0.00151
Te20 -0.00129 0.00131 0.00192
Te21 0.00104 -0.00496 -0.00068
Te22 0.00101 0.00024 -0.00184
Te23 -0.00211 -0.00040 0.00079
Te24 -0.00092 -0.00594 0.00058
Te25 -0.00048 0.00123 0.00122
Te26 0.00010 -0.00299 0.00510
Te27 0.00118 -0.00042 -0.00077
Pb1 0.00222 -0.00020 -0.00268
Pb2 0.00004 -0.00076 0.00058
Pb3 0.00275 -0.00094 -0.00204

Te3 moved by 0.00021 0.00294 0.01471
Sr1 -0.00028 -0.00047 0.00361
Sr2 -0.00045 0.00014 0.00176
Sr3 0.00017 0.01045 0.00768
Sn1 -0.00111 -0.00146 0.00007
Sn2 -0.00045 -0.00196 0.00242
Sn3 -0.00109 0.00061 0.00127
Sn4 -0.00052 -0.00148 -0.00388
Sn5 -0.00076 -0.00031 -0.00377
Sn6 -0.00028 0.00017 -0.00376
Sn7 -0.00056 -0.00395 0.00237
Sn8 -0.00044 -0.00213 0.00007
Sn9 0.00242 0.00226 -0.00258
Te1 -0.00005 0.00004 -0.00042
Te2 -0.00088 -0.00180 -0.00118
Te3 -0.00380 -0.01454 -0.10002
Te4 0.00151 0.00051 0.00005
Te5 0.00242 -0.00086 -0.00050
Te6 -0.00075 -0.00273 0.00107
Te7 0.00047 0.00031 0.00335
Te8 0.00181 0.00551 0.00326
Te9 -0.00078 0.00072 0.00443
Te10 0.00018 0.00145 0.01060
Te11 -0.00116 0.00087 0.00276
Te12 -0.00046 0.00016 -0.00198
Te13 0.00112 0.00266 0.00195
Te14 -0.00266 0.00116 0.00162
Te15 -0.00118 0.00160 0.00123
Te16 0.00012 0.00077 0.00038
Te17 0.00089 0.00050 -0.00113
Te18 -0.00035 -0.00145 0.00210
Te19 0.00077 0.00161 -0.00100
Te20 -0.00122 0.00104 0.00252
Te21 0.00109 0.00195 -0.00286
Te22 0.00109 0.00039 -0.00190
Te23 -0.00294 -0.00145 0.00829
Te24 0.00151 0.00098 0.06100
Te25 -0.00044 0.00124 0.00105
Te26 0.00005 -0.00428 0.00146
Te27 0.00121 0.00201 0.00445
Pb1 0.00238 -0.00084 -0.00437
Pb2 0.00008 0.00175 0.00264
Pb3 0.00330 -0.00113 -0.00409

Te3 moved by -0.00021 -0.00294 -0.01471
Sr1 0.00045 -0.00076 -0.00070
Sr2 -0.00049 0.00087 0.00189
Sr3 -0.00313 -0.01108 -0.00312
Sn1 -0.00113 -0.00295 0.00165
Sn2 -0.00048 -0.00190 0.00268
Sn3 -0.00098 -0.00076 0.00160
Sn4 -0.00041 -0.00016 -0.00095
Sn5 -0.00063 -0.00064 0.00330
Sn6 -0.00027 0.00029 -0.00272
Sn7 -0.00039 0.00288 0.00344
Sn8 -0.00039 -0.00047 0.00091
Sn9 0.00253 0.00077 -0.00170
Te1 0.00011 0.00111 0.00041
Te2 -0.00113 -0.00111 -0.00283
Te3 0.00490 0.01507 0.09361
Te4 0.00146 0.00210 -0.00186
Te5 0.00190 -0.00116 -0.00198
Te6 -0.00028 0.00073 -0.00014
Te7 0.00033 0.00039 -0.00246
Te8 -0.00116 -0.00363 -0.00626
Te9 -0.00099 0.00278 -0.00183
Te10 0.00082 -0.00137 -0.01254
Te11 -0.00149 -0.00054 -0.00015
Te12 -0.00043 -0.00080 0.00063
Te13 0.00071 0.00096 -0.00188
Te14 -0.00307 0.00100 -0.00019
Te15 0.00001 -0.00006 -0.00088
Te16 0.00007 0.00097 -0.00134
Te17 0.00019 -0.00044 -0.00017
Te18 0.00052 -0.00086 0.00201
Te19 0.00080 0.00048 -0.00038
Te20 -0.00135 0.00171 0.00161
Te21 0.00087 -0.00151 -0.00020
Te22 0.00099 0.00039 -0.00193
Te23 -0.00110 -0.00087 -0.00628
Te24 -0.00204 0.00011 -0.05557
Te25 -0.00042 0.00107 0.00047
Te26 -0.00050 0.00262 -0.00312
Te27 0.00110 -0.00191 -0.00357
Pb1 0.00223 0.00027 -0.00153
Pb2 -0.00001 -0.00317 0.00239
Pb3 0.00227 -0.00042 -0.00029

Te4 moved by 0.01500 0.00000 -0.00001
Sr1 0.00007 -0.00053 0.00139
Sr2 -0.00049 0.00055 0.00184
Sr3 -0.00162 -0.00030 0.00218
Sn1 -0.00128 -0.00225 0.00115
Sn2 -0.00165 -0.00195 0.00256
Sn3 0.00529 -0.00266 0.00146
Sn4 -0.00153 -0.00079 -0.00241
Sn5 0.00697 0.00107 -0.00010
Sn6 -0.00131 0.00021 -0.00321
Sn7 -0.00163 -0.00051 0.00293
Sn8 -0.00728 -0.00123 0.00054
Sn9 0.00209 0.00160 -0.00230
Te1 0.00244 0.00061 -0.00014
Te2 -0.00002 -0.00147 -0.00218
Te3 0.00090 0.00008 -0.00089
Te4 -0.04156 0.00250 -0.00103
Te5 0.00210 -0.00109 -0.00106
Te6 -0.00063 -0.00102 0.00039
Te7 0.00183 0.00042 0.00063
Te8 0.00018 0.00085 -0.00162
Te9 -0.00091 0.00173 0.00135
Te10 0.00282 0.00001 -0.00129
Te11 -0.00134 0.00020 0.00130
Te12 -0.00040 -0.00033 -0.00062
Te13 0.01412 0.00164 0.00003
Te14 -0.00290 0.00113 0.00078
Te15 -0.00086 0.00083 0.00044
Te16 0.00228 0.00089 -0.00042
Te17 0.00043 0.00001 -0.00069
Te18 0.00020 -0.00118 0.00192
Te19 0.00417 0.00114 -0.00073
Te20 -0.00128 0.00141 0.00207
Te21 0.00131 0.00017 -0.00176
Te22 0.01448 0.00048 -0.00190
Te23 -0.00205 -0.00117 0.00108
Te24 -0.00059 0.00066 0.00059
Te25 0.00120 0.00105 0.00093
Te26 0.00013 -0.00099 -0.00047
Te27 0.00117 0.00011 0.00052
Pb1 0.00208 -0.00039 -0.00313
Pb2 0.00032 -0.00071 0.00215
Pb3 0.00275 -0.00081 -0.00226

Te4 moved by -0.01500 0.00000 0.00001
Sr1 0.00012 -0.00055 0.00141
Sr2 -0.00044 0.00044 0.00183
Sr3 -0.00131 -0.00017 0.00227
Sn1 -0.00096 -0.00217 0.00064
Sn2 0.00071 -0.00194 0.00255
Sn3 -0.00726 0.00161 0.00143
Sn4 0.00059 -0.00084 -0.00241
Sn5 -0.00828 -0.00106 -0.00016
Sn6 0.00076 0.00025 -0.00328
Sn7 0.00069 -0.00052 0.00294
Sn8 0.00647 -0.00139 0.00043
Sn9 0.00286 0.00144 -0.00199
Te1 -0.00238 0.00050 0.00010
Te2 -0.00199 -0.00145 -0.00187
Te3 0.00037 0.00006 -0.00093
Te4 0.04441 0.00006 -0.00090
Te5 0.00222 -0.00093 -0.00141
Te6 -0.00040 -0.00098 0.00052
Te7 -0.00104 0.00035 0.00023
Te8 0.00042 0.00096 -0.00160
Te9 -0.00085 0.00170 0.00129
Te10 -0.00180 0.00009 -0.00114
Te11 -0.00130 0.00014 0.00132
Te12 -0.00049 -0.00029 -0.00071
Te13 -0.01231 0.00208 0.00001
Te14 -0.00283 0.00103 0.00066
Te15 -0.00031 0.00069 -0.00009
Te16 -0.00209 0.00087 -0.00053
Te17 0.00064 0.00006 -0.00060
Te18 -0.00003 -0.00112 0.00219
Te19 -0.00260 0.00095 -0.00066
Te20 -0.00129 0.00135 0.00205
Te21 0.00065 0.00026 -0.00129
Te22 -0.01243 0.00020 -0.00193
Te23 -0.00200 -0.00116 0.00107
Te24 -0.00015 0.00053 0.00073
Te25 -0.00206 0.00118 0.00063
Te26 -0.00054 -0.00066 -0.00117
Te27 0.00114 0.00008 0.00046
Pb1 0.00252 -0.00018 -0.00278
Pb2 -0.00024 -0.00071 0.00285
Pb3 0.00283 -0.00076 -0.00214

Te4 moved by 0.00001 0.01500 0.00001
Sr1 0.00010 -0.00082 0.00149
Sr2 -0.00048 0.00032 0.00172
Sr3 -0.00147 0.00002 0.00226
Sn1 -0.00111 -0.00115 0.00114
Sn2 -0.00044 -0.00384 0.00021
Sn3 -0.00261 0.00773 0.00061
Sn4 -0.00046 -0.00271 -0.00410
Sn5 0.00015 0.00977 0.00051
Sn6 -0.00034 -0.00156 -0.00148
Sn7 -0.00044 -0.00224 0.00522
Sn8 -0.00033 -0.01525 0.00046
Sn9 0.00218 0.00099 -0.00134
Te1 -0.00003 0.00337 0.00187
Te2 -0.00095 -0.00071 -0.00185
Te3 0.00060 0.00030 -0.00175
Te4 0.00259 -0.04801 -0.00198
Te5 0.00218 -0.00095 -0.00169
Te6 -0.00037 -0.00120 0.00047
Te7 0.00035 0.00199 0.00344
Te8 0.00022 0.00073 -0.00204
Te9 -0.00088 0.00162 0.00136
Te10 0.00033 0.00267 -0.00219
Te11 -0.00134 0.00041 0.00119
Te12 -0.00047 -0.00013 -0.00069
Te13 0.00099 0.01896 -0.00092
Te14 -0.00299 0.00111 0.00108
Te15 -0.00055 0.00060 -0.00111
Te16 0.00014 0.00366 -0.00049
Te17 0.00044 -0.00016 -0.00001
Te18 0.00019 -0.00105 0.00215
Te19 0.00077 0.00516 -0.00070
Te20 -0.00120 0.00164 0.00219
Te21 0.00092 0.00041 -0.00064
Te22 0.00090 0.01773 -0.00133
Te23 -0.00202 -0.00112 0.00099
Te24 -0.00028 0.00026 0.00157
Te25 -0.00036 0.00298 -0.00149
Te26 -0.00034 -0.00036 -0.00107
Te27 0.00116 0.00006 0.00043
Pb1 0.00242 -0.00058 -0.00383
Pb2 0.00007 0.00022 0.00256
Pb3 0.00276 -0.00086 -0.00220

Te4 moved by -0.00001 -0.01500 -0.00001
Sr1 0.00009 -0.00025 0.00131
Sr2 -0.00045 0.00068 0.00194
Sr3 -0.00146 -0.00049 0.00219
Sn1 -0.00113 -0.00328 0.00068
Sn2 -0.00049 -0.00005 0.00486
Sn3 0.00065 -0.00894 0.00228
Sn4 -0.00047 0.00107 -0.00069
Sn5 -0.00148 -0.00961 -0.00075
Sn6 -0.00020 0.00204 -0.00498
Sn7 -0.00051 0.00122 0.00060
Sn8 -0.00049 0.01264 0.00052
Sn9 0.00275 0.00205 -0.00293
Te1 0.00009 -0.00223 -0.00187
Te2 -0.00105 -0.00220 -0.00220
Te3 0.00067 -0.00016 -0.00005
Te4 0.00022 0.05059 0.00002
Te5 0.00214 -0.00107 -0.00078
Te6 -0.00065 -0.00081 0.00043
Te7 0.00045 -0.00123 -0.00263
Te8 0.00037 0.00108 -0.00117
Te9 -0.00087 0.00182 0.00128
Te10 0.00069 -0.00259 -0.00021
Te11 -0.00130 -0.00008 0.00143
Te12 -0.00042 -0.00048 -0.00063
Te13 0.00084 -0.01525 0.00097
Te14 -0.00274 0.00105 0.00037
Te15 -0.00063 0.00091 0.00143
Te16 0.00005 -0.00191 -0.00047
Te17 0.00063 0.00024 -0.00127
Te18 -0.00002 -0.00125 0.00196
Te19 0.00080 -0.00306 -0.00067
Te20 -0.00137 0.00112 0.00193
Te21 0.00104 0.00003 -0.00238
Te22 0.00118 -0.01707 -0.00249
Te23 -0.00203 -0.00120 0.00117
Te24 -0.00046 0.00093 -0.00028
Te25 -0.00050 -0.00076 0.00300
Te26 -0.00007 -0.00129 -0.00057
Te27 0.00115 0.00013 0.00055
Pb1 0.00217 0.00001 -0.00206
Pb2 0.00001 -0.00165 0.00240
Pb3 0.00282 -0.00071 -0.00219

Te4 moved by 0.00021 0.00294 0.01471
Sr1 0.00008 0.00008 0.00120
Sr2 -0.00054 -0.00018 0.00159
Sr3 -0.00157 -0.00023 0.00027
Sn1 -0.00069 -0.00188 0.00886
Sn2 -0.00046 -0.00383 0.00185
Sn3 -0.00129 0.00172 0.00541
Sn4 -0.00058 -0.00183 -0.00281
Sn5 -0.00054 0.00076 0.00437
Sn6 -0.00041 -0.00002 -0.00283
Sn7 -0.00046 0.00047 0.00314
Sn8 -0.00050 -0.00438 -0.00038
Sn9 0.00262 0.00414 -0.00293
Te1 0.00016 0.00492 0.00174
Te2 -0.00066 -0.00198 0.00758
Te3 0.00057 -0.00102 0.00009
Te4 0.00100 -0.00934 -0.06487
Te5 0.00216 -0.00095 -0.00047
Te6 -0.00029 -0.00147 -0.00010
Te7 0.00052 0.00098 0.00396
Te8 -0.00029 0.00056 -0.00192
Te9 -0.00095 0.00186 0.00161
Te10 0.00046 -0.00299 0.00012
Te11 -0.00141 0.00098 0.00102
Te12 -0.00047 -0.00021 -0.00054
Te13 0.00108 0.00613 0.00108
Te14 -0.00285 0.00115 0.00174
Te15 -0.00039 -0.00219 -0.00021
Te16 0.00023 0.00165 0.00014
Te17 0.00040 0.00057 -0.00081
Te18 0.00002 -0.00122 0.00290
Te19 0.00084 0.00210 0.00008
Te20 -0.00142 0.00056 0.00165
Te21 0.00075 0.00154 -0.00009
Te22 0.00122 0.00370 -0.00065
Te23 -0.00203 -0.00122 0.00139
Te24 0.00066 0.00353 0.00031
Te25 -0.00045 0.00241 0.00237
Te26 -0.00114 -0.00061 0.00898
Te27 0.00100 0.00005 0.00089
Pb1 0.00231 -0.00244 -0.00482
Pb2 0.00046 -0.00101 0.02159
Pb3 0.00282 -0.00082 -0.00251

Te4 moved by -0.00021 -0.00294 -0.01471
Sr1 0.00010 -0.00116 0.00161
Sr2 -0.00040 0.00119 0.00207
Sr3 -0.00136 -0.00024 0.00421
Sn1 -0.00154 -0.00254 -0.00635
Sn2 -0.00048 -0.00003 0.00324
Sn3 -0.00080 -0.00194 -0.00259
Sn4 -0.00036 0.00021 -0.00199
Sn5 -0.00083 -0.00162 -0.00478
Sn6 -0.00015 0.00044 -0.00364
Sn7 -0.00049 -0.00152 0.00272
Sn8 -0.00032 0.00176 0.00133
Sn9 0.00234 -0.00110 -0.00135
Te1 -0.00009 -0.00384 -0.00188
Te2 -0.00137 -0.00095 -0.01144
Te3 0.00071 0.00118 -0.00194
Te4 0.00195 0.01186 0.06384
Te5 0.00216 -0.00107 -0.00202
Te6 -0.00074 -0.00053 0.00102
Te7 0.00028 -0.00026 -0.00294
Te8 0.00090 0.00126 -0.00129
Te9 -0.00081 0.00157 0.00104
Te10 0.00057 0.00309 -0.00261
Te11 -0.00124 -0.00063 0.00161
Te12 -0.00042 -0.00040 -0.00079
Te13 0.00074 -0.00257 -0.00102
Te14 -0.00288 0.00101 -0.00030
Te15 -0.00079 0.00377 0.00059
Te16 -0.00004 0.00012 -0.00106
Te17 0.00067 -0.00050 -0.00048
Te18 0.00015 -0.00108 0.00120
Te19 0.00073 -0.00001 -0.00148
Te20 -0.00115 0.00219 0.00247
Te21 0.00122 -0.00113 -0.00299
Te22 0.00086 -0.00282 -0.00316
Te23 -0.00202 -0.00110 0.00076
Te24 -0.00143 -0.00239 0.00104
Te25 -0.00041 -0.00005 -0.00072
Te26 0.00075 -0.00104 -0.01089
Te27 0.00130 0.00013 0.00009
Pb1 0.00229 0.00188 -0.00110
Pb2 -0.00039 -0.00036 -0.01813
Pb3 0.00276 -0.00075 -0.00187

Te5 moved by 0.01500 0.00000 -0.00001
Sr1 -0.00017 -0.00233 0.00102
Sr2 -0.00073 0.00235 0.00138
Sr3 -0.00136 -0.00033 0.00059
Sn1 -0.00094 -0.00260 0.00065
Sn2 -0.00047 -0.00175 0.00254
Sn3 -0.00094 -0.00004 0.00225
Sn4 -0.00044 -0.00085 -0.00212
Sn5 -0.00065 -0.00051 -0.00012
Sn6 -0.00005 0.00064 -0.00341
Sn7 -0.00047 -0.00067 0.00297
Sn8 -0.00035 -0.00128 0.00073
Sn9 0.00198 0.00164 -0.00344
Te1 0.00001 0.00052 0.00000
Te2 -0.00076 -0.00196 -0.00083
Te3 0.00073 0.00038 -0.00072
Te4 0.00143 0.00132 -0.00091
Te5 -0.04695 -0.00075 -0.00940
Te6 -0.00009 -0.00097 0.00117
Te7 0.00049 0.00044 0.00026
Te8 0.00029 0.00080 -0.00167
Te9 0.02462 -0.00906 0.00598
Te10 0.00050 0.00013 -0.00098
Te11 -0.00143 0.00021 0.00089
Te12 0.00040 -0.00034 -0.00129
Te13 0.00090 0.00185 -0.00009
Te14 -0.01021 0.01196 0.00064
Te15 -0.00059 0.00078 -0.00006
Te16 0.00018 0.00078 -0.00078
Te17 0.00058 0.00012 -0.00075
Te18 0.02455 0.00924 0.00681
Te19 0.00082 0.00099 -0.00107
Te20 -0.00106 0.00172 0.00313
Te21 0.00109 -0.00003 -0.00142
Te22 0.00098 0.00035 -0.00196
Te23 -0.01020 -0.01173 0.00101
Te24 -0.00044 0.00052 0.00027
Te25 -0.00054 0.00115 -0.00135
Te26 -0.00021 -0.00078 -0.00079
Te27 0.01512 -0.00003 0.00103
Pb1 0.00192 0.00004 -0.00161
Pb2 0.00004 -0.00075 0.00244
Pb3 0.00243 -0.00117 -0.00097

Te5 moved by -0.01500 0.00000 0.00001
Sr1 0.00034 0.00123 0.00177
Sr2 -0.00023 -0.00132 0.00228
Sr3 -0.00156 -0.00014 0.00388
Sn1 -0.00130 -0.00182 0.00104
Sn2 -0.00046 -0.00212 0.00256
Sn3 -0.00114 -0.00010 0.00062
Sn4 -0.00049 -0.00079 -0.00271
Sn5 -0.00074 -0.00044 -0.00019
Sn6 -0.00050 -0.00018 -0.00310
Sn7 -0.00048 -0.00038 0.00289
Sn8 -0.00047 -0.00133 0.00025
Sn9 0.00296 0.00140 -0.00096
Te1 0.00006 0.00063 -0.00001
Te2 -0.00126 -0.00099 -0.00310
Te3 0.00054 -0.00023 -0.00112
Te4 0.00154 0.00128 -0.00091
Te5 0.04983 -0.00124 0.00672
Te6 -0.00094 -0.00104 -0.00020
Te7 0.00031 0.00025 0.00057
Te8 0.00031 0.00102 -0.00155
Te9 -0.02577 0.01170 -0.00318
Te10 0.00053 -0.00007 -0.00144
Te11 -0.00119 0.00012 0.00176
Te12 -0.00130 -0.00027 -0.00007
Te13 0.00093 0.00179 0.00014
Te14 0.00489 -0.00945 0.00079
Te15 -0.00060 0.00076 0.00043
Te16 0.00002 0.00098 -0.00017
Te17 0.00049 -0.00005 -0.00055
Te18 -0.02377 -0.01078 -0.00255
Te19 0.00076 0.00110 -0.00033
Te20 -0.00151 0.00106 0.00105
Te21 0.00087 0.00045 -0.00164
Te22 0.00110 0.00043 -0.00185
Te23 0.00657 0.00905 0.00113
Te24 -0.00032 0.00065 0.00107
Te25 -0.00032 0.00116 0.00287
Te26 -0.00018 -0.00087 -0.00099
Te27 -0.01335 0.00022 -0.00002
Pb1 0.00267 -0.00060 -0.00431
Pb2 0.00003 -0.00067 0.00261
Pb3 0.00314 -0.00041 -0.00343

Te5 moved by 0.00001 0.01500 0.00001
Sr1 0.00001 0.00342 -0.00597
Sr2 -0.00034 0.00434 0.00924
Sr3 -0.00149 -0.00121 0.00213
Sn1 -0.00110 -0.00200 0.00081
Sn2 -0.00048 -0.00195 0.00252
Sn3 -0.00104 -0.00006 0.00143
Sn4 -0.00047 -0.00093 -0.00239
Sn5 -0.00066 -0.00054 -0.00003
Sn6 -0.00031 0.00046 -0.00323
Sn7 -0.00047 -0.00059 0.00297
Sn8 -0.00044 -0.00135 0.00039
Sn9 0.00258 -0.00082 -0.00217
Te1 0.00007 0.00056 -0.00001
Te2 -0.00098 0.00013 -0.00403
Te3 0.00075 0.00016 -0.00076
Te4 0.00141 0.00136 -0.00087
Te5 0.00143 -0.07585 -0.00112
Te6 -0.00052 -0.00040 0.00047
Te7 0.00040 0.00045 0.00020
Te8 0.00032 0.00097 -0.00169
Te9 -0.00584 0.02973 0.00203
Te10 0.00050 0.00010 -0.00123
Te11 -0.00131 0.00013 0.00131
Te12 -0.00045 -0.00101 -0.00068
Te13 0.00092 0.00186 -0.00002
Te14 0.00516 -0.00174 0.00096
Te15 -0.00059 0.00061 0.00008
Te16 0.00007 0.00097 -0.00028
Te17 0.00055 0.00006 -0.00054
Te18 0.00521 0.02764 0.00126
Te19 0.00077 0.00114 -0.00069
Te20 -0.00140 0.00286 0.00391
Te21 0.00094 0.00032 -0.00166
Te22 0.00112 0.00043 -0.00192
Te23 -0.00945 -0.00410 0.00119
Te24 -0.00045 0.00041 0.00077
Te25 -0.00041 0.00110 0.00078
Te26 -0.00018 -0.00079 -0.00093
Te27 0.00101 0.01361 0.00040
Pb1 0.00181 0.00092 -0.00275
Pb2 0.00003 -0.00073 0.00253
Pb3 0.00331 0.00032 -0.00239

Te5 moved by -0.00001 -0.01500 -0.00001
Sr1 0.00017 -0.00468 0.00891
Sr2 -0.00060 -0.00317 -0.00545
Sr3 -0.00144 0.00074 0.00223
Sn1 -0.00114 -0.00241 0.00095
Sn2 -0.00045 -0.00192 0.00258
Sn3 -0.00104 -0.00008 0.00141
Sn4 -0.00047 -0.00071 -0.00239
Sn5 -0.00072 -0.00041 -0.00029
Sn6 -0.00024 -0.00001 -0.00322
Sn7 -0.00048 -0.00046 0.00288
Sn8 -0.00038 -0.00127 0.00059
Sn9 0.00240 0.00386 -0.00214
Te1 0.00000 0.00059 0.00005
Te2 -0.00105 -0.00308 -0.00003
Te3 0.00052 -0.00001 -0.00103
Te4 0.00156 0.00124 -0.00096
Te5 0.00104 0.07386 -0.00171
Te6 -0.00050 -0.00160 0.00043
Te7 0.00039 0.00024 0.00061
Te8 0.00029 0.00084 -0.00151
Te9 0.00503 -0.02768 0.00063
Te10 0.00053 -0.00003 -0.00114
Te11 -0.00135 0.00021 0.00128
Te12 -0.00044 0.00040 -0.00070
Te13 0.00091 0.00177 0.00007
Te14 -0.01074 0.00401 0.00051
Te15 -0.00059 0.00094 0.00020
Te16 0.00012 0.00079 -0.00069
Te17 0.00052 0.00000 -0.00073
Te18 -0.00415 -0.02857 0.00287
Te19 0.00080 0.00096 -0.00068
Te20 -0.00118 -0.00008 0.00015
Te21 0.00102 0.00009 -0.00136
Te22 0.00096 0.00036 -0.00190
Te23 0.00551 0.00166 0.00099
Te24 -0.00031 0.00074 0.00049
Te25 -0.00045 0.00120 0.00078
Te26 -0.00021 -0.00085 -0.00083
Te27 0.00105 -0.01343 0.00056
Pb1 0.00278 -0.00147 -0.00302
Pb2 0.00004 -0.00068 0.00252
Pb3 0.00228 -0.00191 -0.00187

Te5 moved by 0.00021 0.00294 0.01471
Sr1 0.00018 -0.00183 0.00577
Sr2 -0.00032 0.00314 0.00885
Sr3 -0.00149 -0.00043 0.00264
Sn1 -0.00119 -0.00155 0.00056
Sn2 -0.00045 -0.00242 0.00188
Sn3 -0.00129 -0.00024 -0.00026
Sn4 -0.00046 -0.00076 -0.00246
Sn5 -0.00076 -0.00008 -0.00033
Sn6 -0.00041 -0.00047 -0.00359
Sn7 -0.00051 -0.00026 0.00259
Sn8 -0.00050 -0.00151 -0.00019
Sn9 0.00502 0.00093 -0.00178
Te1 0.00010 0.00067 0.00076
Te2 -0.00122 -0.00292 0.00043
Te3 0.00043 -0.00046 -0.00004
Te4 0.00164 0.00087 -0.00004
Te5 -0.00627 -0.01546 -0.03312
Te6 -0.00013 -0.00062 -0.00380
Te7 0.00028 0.00038 0.00060
Te8 0.00044 0.00118 -0.00095
Te9 0.00132 0.00726 0.00514
Te10 0.00042 -0.00005 -0.00062
Te11 -0.00108 0.00013 0.00115
Te12 -0.00050 -0.00050 0.00638
Te13 0.00092 0.00167 0.00034
Te14 -0.00094 0.00037 -0.00015
Te15 -0.00037 0.00091 -0.00121
Te16 -0.00001 0.00081 0.00004
Te17 0.00030 -0.00043 0.00029
Te18 0.00436 0.00484 0.00586
Te19 0.00065 0.00117 0.00145
Te20 -0.00162 0.00319 0.00505
Te21 0.00072 0.00072 -0.00070
Te22 0.00121 0.00093 -0.00102
Te23 -0.00325 -0.00171 0.00035
Te24 -0.00030 0.00025 -0.00052
Te25 -0.00040 0.00121 0.00518
Te26 -0.00026 -0.00066 -0.00024
Te27 0.00110 0.00282 -0.00110
Pb1 0.00192 0.00059 -0.00289
Pb2 0.00007 -0.00058 0.00206
Pb3 0.00266 -0.00110 -0.00231

Te5 moved by -0.00021 -0.00294 -0.01471
Sr1 0.00001 0.00050 -0.00267
Sr2 -0.00063 -0.00175 -0.00471
Sr3 -0.00144 -0.00005 0.00182
Sn1 -0.00105 -0.00289 0.00111
Sn2 -0.00049 -0.00145 0.00323
Sn3 -0.00079 0.00010 0.00316
Sn4 -0.00047 -0.00087 -0.00239
Sn5 -0.00062 -0.00087 0.00000
Sn6 -0.00014 0.00094 -0.00294
Sn7 -0.00044 -0.00078 0.00327
Sn8 -0.00032 -0.00110 0.00114
Sn9 0.00003 0.00211 -0.00271
Te1 -0.00003 0.00049 -0.00077
Te2 -0.00080 0.00000 -0.00439
Te3 0.00085 0.00062 -0.00181
Te4 0.00133 0.00174 -0.00178
Te5 0.01085 0.01328 0.03028
Te6 -0.00087 -0.00138 0.00474
Te7 0.00052 0.00031 0.00025
Te8 0.00016 0.00065 -0.00227
Te9 -0.00321 -0.00379 -0.00252
Te10 0.00061 0.00011 -0.00179
Te11 -0.00155 0.00021 0.00150
Te12 -0.00040 -0.00012 -0.00764
Te13 0.00091 0.00197 -0.00028
Te14 -0.00479 0.00157 0.00158
Te15 -0.00081 0.00063 0.00157
Te16 0.00020 0.00096 -0.00096
Te17 0.00076 0.00048 -0.00159
Te18 -0.00429 -0.00716 -0.00185
Te19 0.00092 0.00093 -0.00279
Te20 -0.00096 -0.00046 -0.00096
Te21 0.00124 -0.00030 -0.00236
Te22 0.00087 -0.00016 -0.00280
Te23 -0.00084 -0.00039 0.00183
Te24 -0.00046 0.00092 0.00186
Te25 -0.00044 0.00109 -0.00377
Te26 -0.00014 -0.00099 -0.00154
Te27 0.00113 -0.00262 0.00208
Pb1 0.00267 -0.00110 -0.00301
Pb2 0.00000 -0.00084 0.00299
Pb3 0.00292 -0.00052 -0.00209

Te6 moved by 0.01500 0.00000 -0.00001
Sr1 0.00008 -0.00040 0.00019
Sr2 -0.00057 0.00111 0.00333
Sr3 -0.00122 -0.00114 0.00252
Sn1 -0.00094 -0.00232 0.00085
Sn2 -0.00018 -0.00106 -0.00184
Sn3 -0.00089 -0.00022 0.00073
Sn4 -0.00049 -0.00076 -0.00205
Sn5 -0.00054 -0.00074 0.00001
Sn6 -0.00025 0.00026 -0.00366
Sn7 -0.00020 0.00005 0.00633
Sn8 0.00060 -0.00092 -0.00021
Sn9 0.00261 0.00154 -0.00231
Te1 -0.00015 0.00044 0.00069
Te2 -0.00101 -0.00139 -0.00199
Te3 0.00117 0.00075 -0.00128
Te4 0.00137 0.00144 -0.00071
Te5 0.00258 -0.00102 -0.00086
Te6 -0.04362 -0.00181 -0.00144
Te7 0.00038 0.00039 0.00018
Te8 0.02589 -0.00138 -0.00391
Te9 -0.00081 0.00153 0.00138
Te10 0.00041 -0.00016 -0.00133
Te11 -0.00140 0.00022 0.00097
Te12 0.00391 -0.00074 0.00081
Te13 0.00059 0.00185 -0.00106
Te14 -0.00280 0.00105 0.00038
Te15 -0.00963 0.00811 -0.00053
Te16 0.00002 0.00095 -0.00007
Te17 0.01087 0.00285 0.00100
Te18 0.00018 -0.00086 0.00173
Te19 0.00442 0.00047 0.00052
Te20 -0.00130 0.00134 0.00220
Te21 0.00095 0.00045 -0.00045
Te22 0.00075 0.00034 -0.00070
Te23 -0.00205 -0.00113 0.00104
Te24 -0.02012 -0.00490 0.00184
Te25 -0.00052 0.00109 0.00127
Te26 0.02522 -0.00286 -0.00127
Te27 0.00113 0.00010 0.00041
Pb1 0.00224 -0.00049 -0.00270
Pb2 0.00043 -0.00135 0.00224
Pb3 0.00286 -0.00068 -0.00225

Te6 moved by -0.01500 0.00000 0.00001
Sr1 0.00012 -0.00069 0.00260
Sr2 -0.00037 -0.00010 0.00029
Sr3 -0.00172 0.00068 0.00193
Sn1 -0.00130 -0.00210 0.00087
Sn2 -0.00076 -0.00279 0.00706
Sn3 -0.00119 0.00008 0.00215
Sn4 -0.00045 -0.00087 -0.00276
Sn5 -0.00085 -0.00021 -0.00032
Sn6 -0.00030 0.00019 -0.00282
Sn7 -0.00075 -0.00113 -0.00042
Sn8 -0.00143 -0.00170 0.00111
Sn9 0.00233 0.00150 -0.00197
Te1 0.00021 0.00072 -0.00072
Te2 -0.00100 -0.00153 -0.00200
Te3 0.00011 -0.00058 -0.00051
Te4 0.00160 0.00116 -0.00112
Te5 0.00173 -0.00100 -0.00161
Te6 0.04198 0.00051 0.00211
Te7 0.00042 0.00031 0.00064
Te8 -0.02465 0.00236 0.00063
Te9 -0.00095 0.00191 0.00127
Te10 0.00063 0.00022 -0.00110
Te11 -0.00124 0.00012 0.00165
Te12 -0.00479 0.00014 -0.00194
Te13 0.00124 0.00179 0.00110
Te14 -0.00293 0.00111 0.00106
Te15 0.00903 -0.00605 0.00093
Te16 0.00017 0.00081 -0.00084
Te17 -0.00986 -0.00272 -0.00240
Te18 -0.00001 -0.00144 0.00238
Te19 -0.00286 0.00163 -0.00181
Te20 -0.00127 0.00141 0.00191
Te21 0.00099 -0.00006 -0.00260
Te22 0.00132 0.00043 -0.00316
Te23 -0.00200 -0.00120 0.00111
Te24 0.01938 0.00562 -0.00050
Te25 -0.00034 0.00120 0.00024
Te26 -0.02615 0.00123 -0.00052
Te27 0.00117 0.00009 0.00057
Pb1 0.00236 -0.00009 -0.00321
Pb2 -0.00037 -0.00007 0.00284
Pb3 0.00273 -0.00089 -0.00215

Te6 moved by 0.00001 0.01500 0.00001
Sr1 -0.00020 -0.00095 0.00488
Sr2 -0.00055 0.00062 -0.00281
Sr3 -0.00150 0.00013 0.00170
Sn1 -0.00108 -0.00214 0.00095
Sn2 -0.00022 -0.00243 0.01471
Sn3 -0.00102 0.00033 0.00223
Sn4 -0.00050 -0.00088 -0.00338
Sn5 -0.00066 -0.00005 -0.00006
Sn6 -0.00034 0.00028 -0.00225
Sn7 -0.00045 -0.00115 -0.00571
Sn8 -0.00051 -0.00084 0.00125
Sn9 0.00234 0.00176 -0.00214
Te1 -0.00030 0.00085 -0.00117
Te2 -0.00096 -0.00160 -0.00203
Te3 0.00047 -0.00071 -0.00249
Te4 0.00146 0.00110 -0.00135
Te5 0.00220 -0.00041 -0.00097
Te6 -0.00208 -0.07221 0.00125
Te7 0.00039 0.00047 0.00071
Te8 -0.00742 0.02802 0.00135
Te9 -0.00063 0.00222 0.00252
Te10 0.00025 -0.00011 -0.00083
Te11 -0.00129 0.00035 0.00153
Te12 -0.00038 0.00604 -0.00062
Te13 0.00099 0.00159 0.00261
Te14 -0.00286 0.00094 0.00095
Te15 0.01053 0.00011 -0.00033
Te16 0.00019 0.00037 -0.00090
Te17 -0.00324 0.01818 -0.00601
Te18 -0.00015 -0.00067 0.00125
Te19 0.00000 0.00544 -0.00171
Te20 -0.00118 0.00126 0.00222
Te21 0.00084 -0.00073 -0.00113
Te22 0.00101 -0.00002 -0.00507
Te23 -0.00225 -0.00137 0.00136
Te24 0.00584 -0.00099 0.00153
Te25 -0.00034 0.00136 0.00006
Te26 -0.00285 0.01691 -0.00070
Te27 0.00128 0.00018 0.00058
Pb1 0.00238 -0.00051 -0.00311
Pb2 0.00008 0.00024 0.00363
Pb3 0.00269 -0.00099 -0.00245

Te6 moved by -0.00001 -0.01500 -0.00001
Sr1 0.00039 -0.00015 -0.00210
Sr2 -0.00039 0.00040 0.00644
Sr3 -0.00143 -0.00060 0.00278
Sn1 -0.00116 -0.00227 0.00077
Sn2 -0.00072 -0.00142 -0.00954
Sn3 -0.00105 -0.00045 0.00063
Sn4 -0.00043 -0.00075 -0.00143
Sn5 -0.00073 -0.00091 -0.00026
Sn6 -0.00021 0.00017 -0.00423
Sn7 -0.00050 0.00007 0.01161
Sn8 -0.00032 -0.00178 -0.00035
Sn9 0.00260 0.00129 -0.00214
Te1 0.00036 0.00029 0.00115
Te2 -0.00105 -0.00131 -0.00196
Te3 0.00082 0.00089 0.00070
Te4 0.00151 0.00150 -0.00047
Te5 0.00212 -0.00161 -0.00151
Te6 0.00032 0.07049 -0.00055
Te7 0.00041 0.00023 0.00012
Te8 0.00880 -0.02757 -0.00462
Te9 -0.00112 0.00122 0.00014
Te10 0.00078 0.00019 -0.00159
Te11 -0.00136 -0.00001 0.00109
Te12 -0.00053 -0.00664 -0.00051
Te13 0.00084 0.00204 -0.00257
Te14 -0.00288 0.00122 0.00049
Te15 -0.01133 0.00150 0.00070
Te16 0.00000 0.00139 -0.00002
Te17 0.00422 -0.01702 0.00466
Te18 0.00033 -0.00163 0.00286
Te19 0.00157 -0.00332 0.00042
Te20 -0.00139 0.00148 0.00190
Te21 0.00110 0.00112 -0.00189
Te22 0.00106 0.00079 0.00123
Te23 -0.00180 -0.00096 0.00079
Te24 -0.00685 0.00191 -0.00018
Te25 -0.00051 0.00094 0.00147
Te26 0.00241 -0.01842 -0.00108
Te27 0.00103 0.00000 0.00040
Pb1 0.00221 -0.00006 -0.00280
Pb2 -0.00002 -0.00165 0.00138
Pb3 0.00290 -0.00058 -0.00195

Te6 moved by 0.00021 0.00294 0.01471
Sr1 0.00002 0.01056 0.00577
Sr2 -0.00067 -0.01067 0.00457
Sr3 -0.00150 -0.00020 0.00238
Sn1 -0.00110 -0.00231 0.00194
Sn2 -0.00032 0.00743 0.00348
Sn3 -0.00088 0.00095 0.00248
Sn4 -0.00050 -0.00199 -0.00152
Sn5 -0.00068 -0.00136 0.00040
Sn6 -0.00031 0.00154 -0.00178
Sn7 0.00019 -0.00979 -0.00042
Sn8 -0.00046 -0.00138 0.00921
Sn9 0.00183 0.00227 0.00027
Te1 0.00005 -0.00180 0.00020
Te2 -0.00105 -0.00148 -0.00268
Te3 0.00045 -0.00208 -0.00020
Te4 0.00141 0.00128 -0.00157
Te5 0.00285 -0.00087 -0.00549
Te6 -0.00307 -0.01416 -0.08057
Te7 0.00043 0.00029 0.00012
Te8 -0.00205 0.00815 0.00927
Te9 -0.00120 0.00106 -0.00083
Te10 -0.00015 0.00242 -0.00059
Te11 -0.00160 0.00092 -0.00023
Te12 0.00110 0.00085 0.05409
Te13 0.00092 0.00295 -0.00014
Te14 -0.00191 0.00054 -0.00036
Te15 0.00127 0.00056 -0.00338
Te16 0.00015 0.00088 -0.00631
Te17 0.00068 0.00088 0.00817
Te18 -0.00044 -0.00029 -0.00050
Te19 0.00083 0.00169 0.00922
Te20 -0.00142 0.00052 0.00035
Te21 0.00146 0.00208 -0.00049
Te22 0.00097 -0.00077 -0.00351
Te23 -0.00107 -0.00070 -0.00002
Te24 0.00174 -0.00044 -0.00246
Te25 -0.00037 0.00126 -0.00011
Te26 -0.00116 0.00337 -0.00053
Te27 0.00042 0.00018 0.00023
Pb1 0.00248 -0.00160 -0.00164
Pb2 0.00014 -0.00055 0.00287
Pb3 0.00254 -0.00017 0.00032

Te6 moved by -0.00021 -0.00294 -0.01471
Sr1 0.00017 -0.01154 -0.00303
Sr2 -0.00027 0.01159 -0.00095
Sr3 -0.00143 -0.00027 0.00208
Sn1 -0.00114 -0.00211 -0.00018
Sn2 -0.00061 -0.01113 0.00165
Sn3 -0.00119 -0.00106 0.00041
Sn4 -0.00044 0.00035 -0.00327
Sn5 -0.00071 0.00039 -0.00070
Sn6 -0.00024 -0.00106 -0.00468
Sn7 -0.00112 0.00858 0.00629
Sn8 -0.00037 -0.00123 -0.00824
Sn9 0.00310 0.00078 -0.00449
Te1 0.00002 0.00288 -0.00020
Te2 -0.00097 -0.00144 -0.00133
Te3 0.00083 0.00224 -0.00158
Te4 0.00155 0.00131 -0.00027
Te5 0.00149 -0.00115 0.00295
Te6 0.00220 0.01201 0.08441
Te7 0.00037 0.00042 0.00069
Te8 0.00266 -0.00652 -0.01247
Te9 -0.00057 0.00238 0.00343
Te10 0.00116 -0.00231 -0.00180
Te11 -0.00105 -0.00058 0.00282
Te12 -0.00210 -0.00137 -0.05952
Te13 0.00091 0.00070 0.00019
Te14 -0.00380 0.00162 0.00178
Te15 -0.00241 0.00079 0.00367
Te16 0.00004 0.00088 0.00534
Te17 0.00037 -0.00061 -0.00931
Te18 0.00060 -0.00201 0.00457
Te19 0.00072 0.00042 -0.00944
Te20 -0.00115 0.00222 0.00373
Te21 0.00050 -0.00166 -0.00254
Te22 0.00111 0.00152 -0.00033
Te23 -0.00296 -0.00162 0.00217
Te24 -0.00250 0.00179 0.00379
Te25 -0.00048 0.00104 0.00160
Te26 0.00071 -0.00501 -0.00124
Te27 0.00187 0.00000 0.00075
Pb1 0.00212 0.00101 -0.00422
Pb2 -0.00007 -0.00086 0.00215
Pb3 0.00305 -0.00139 -0.00467

Te7 moved by 0.01500 0.00000 -0.00001
Sr1 0.00008 -0.00052 0.00139
Sr2 -0.00047 0.00054 0.00184
Sr3 -0.00149 -0.00028 0.00223
Sn1 0.00817 -0.00313 0.00112
Sn2 -0.00037 -0.00193 0.00252
Sn3 -0.00197 -0.00006 0.00135
Sn4 0.00827 -0.00054 -0.00240
Sn5 0.00233 -0.00043 0.00004
Sn6 -0.00697 0.00017 -0.00322
Sn7 -0.00078 -0.00052 0.00294
Sn8 -0.00131 -0.00130 0.00041
Sn9 0.00152 0.00160 -0.00193
Te1 -0.00011 0.00059 0.00001
Te2 0.00069 -0.00184 -0.00221
Te3 0.00076 0.00012 -0.00083
Te4 0.00292 0.00123 -0.00081
Te5 0.00225 -0.00100 -0.00136
Te6 -0.00053 -0.00101 0.00049
Te7 -0.04780 0.00106 0.00026
Te8 0.00037 0.00098 -0.00170
Te9 -0.00083 0.00175 0.00138
Te10 0.00088 0.00005 -0.00122
Te11 0.00062 0.00031 0.00136
Te12 -0.00045 -0.00031 -0.00066
Te13 0.00261 0.00189 0.00004
Te14 -0.00298 0.00107 0.00086
Te15 -0.00067 0.00078 0.00017
Te16 0.01323 0.00106 -0.00048
Te17 0.00054 0.00006 -0.00066
Te18 0.00010 -0.00113 0.00194
Te19 0.00064 0.00099 -0.00071
Te20 0.00100 0.00139 0.00197
Te21 0.00101 0.00020 -0.00153
Te22 0.00347 0.00038 -0.00178
Te23 -0.00190 -0.00113 0.00100
Te24 -0.00049 0.00050 0.00067
Te25 0.01237 0.00091 0.00068
Te26 -0.00011 -0.00086 -0.00090
Te27 0.00125 0.00008 0.00032
Pb1 0.00261 -0.00024 -0.00290
Pb2 -0.00013 -0.00072 0.00250
Pb3 0.00171 -0.00075 -0.00215

Te7 moved by -0.01500 0.00000 0.00001
Sr1 0.00011 -0.00055 0.00141
Sr2 -0.00046 0.00046 0.00183
Sr3 -0.00144 -0.00019 0.00224
Sn1 -0.01039 -0.00232 0.00062
Sn2 -0.00057 -0.00193 0.00257
Sn3 -0.00010 -0.00009 0.00150
Sn4 -0.00920 -0.00006 -0.00242
Sn5 -0.00370 -0.00052 -0.00043
Sn6 0.00643 0.00029 -0.00328
Sn7 -0.00017 -0.00051 0.00291
Sn8 0.00049 -0.00130 0.00055
Sn9 0.00343 0.00142 -0.00234
Te1 0.00018 0.00057 -0.00001
Te2 -0.00270 -0.00108 -0.00177
Te3 0.00052 0.00003 -0.00096
Te4 0.00005 0.00133 -0.00102
Te5 0.00207 -0.00101 -0.00112
Te6 -0.00049 -0.00099 0.00042
Te7 0.04857 -0.00036 0.00052
Te8 0.00023 0.00084 -0.00150
Te9 -0.00092 0.00168 0.00127
Te10 0.00014 0.00001 -0.00109
Te11 -0.00327 0.00004 0.00127
Te12 -0.00044 -0.00030 -0.00067
Te13 -0.00078 0.00179 0.00002
Te14 -0.00274 0.00109 0.00056
Te15 -0.00052 0.00076 0.00017
Te16 -0.01304 0.00077 -0.00047
Te17 0.00053 0.00001 -0.00063
Te18 0.00007 -0.00118 0.00215
Te19 0.00093 0.00109 -0.00066
Te20 -0.00356 0.00136 0.00216
Te21 0.00096 0.00022 -0.00152
Te22 -0.00139 0.00040 -0.00202
Te23 -0.00215 -0.00120 0.00116
Te24 -0.00026 0.00067 0.00059
Te25 -0.01323 0.00131 0.00084
Te26 -0.00028 -0.00080 -0.00086
Te27 0.00106 0.00011 0.00065
Pb1 0.00198 -0.00034 -0.00292
Pb2 0.00021 -0.00072 0.00254
Pb3 0.00388 -0.00080 -0.00223

Te7 moved by 0.00001 0.01500 0.00001
Sr1 0.00009 -0.00053 0.00142
Sr2 -0.00045 0.00055 0.00182
Sr3 -0.00147 -0.00031 0.00223
Sn1 -0.00164 0.00797 0.00288
Sn2 -0.00045 -0.00157 0.00258
Sn3 -0.00102 -0.00134 -0.00072
Sn4 -0.00055 0.01054 -0.00453
Sn5 -0.00066 0.00267 -0.00014
Sn6 -0.00023 -0.01183 -0.00370
Sn7 -0.00043 -0.00104 0.00312
Sn8 -0.00038 -0.00227 0.00302
Sn9 0.00209 0.00054 -0.00110
Te1 0.00001 0.00027 -0.00016
Te2 -0.00095 0.00061 -0.00216
Te3 0.00063 0.00024 -0.00096
Te4 0.00152 0.00289 -0.00057
Te5 0.00225 -0.00090 -0.00123
Te6 -0.00047 -0.00088 0.00035
Te7 0.00105 -0.05124 -0.00014
Te8 0.00034 0.00102 -0.00201
Te9 -0.00091 0.00179 0.00145
Te10 0.00050 0.00094 -0.00118
Te11 -0.00133 0.00235 0.00238
Te12 -0.00045 -0.00040 -0.00053
Te13 0.00092 0.00332 0.00010
Te14 -0.00279 0.00096 0.00071
Te15 -0.00055 0.00086 0.00023
Te16 -0.00005 0.01628 -0.00182
Te17 0.00055 -0.00003 -0.00069
Te18 -0.00001 -0.00120 0.00243
Te19 0.00068 0.00073 -0.00051
Te20 -0.00112 0.00455 0.00172
Te21 0.00094 0.00015 -0.00152
Te22 0.00105 0.00347 -0.00200
Te23 -0.00203 -0.00102 0.00103
Te24 -0.00036 0.00023 0.00067
Te25 -0.00042 0.01595 0.00131
Te26 -0.00016 -0.00075 -0.00052
Te27 0.00111 0.00011 0.00007
Pb1 0.00230 -0.00021 -0.00285
Pb2 -0.00003 -0.00111 0.00237
Pb3 0.00289 -0.00235 -0.00287

Te7 moved by -0.00001 -0.01500 -0.00001
Sr1 0.00010 -0.00054 0.00138
Sr2 -0.00049 0.00045 0.00185
Sr3 -0.00146 -0.00016 0.00224
Sn1 -0.00057 -0.01352 -0.00111
Sn2 -0.00048 -0.00231 0.00247
Sn3 -0.00105 0.00118 0.00350
Sn4 -0.00038 -0.01103 -0.00027
Sn5 -0.00071 -0.00361 -0.00036
Sn6 -0.00031 0.01229 -0.00281
Sn7 -0.00052 0.00002 0.00267
Sn8 -0.00044 -0.00034 -0.00213
Sn9 0.00286 0.00245 -0.00313
Te1 0.00006 0.00091 0.00018
Te2 -0.00106 -0.00354 -0.00187
Te3 0.00065 -0.00010 -0.00081
Te4 0.00144 -0.00033 -0.00119
Te5 0.00206 -0.00112 -0.00126
Te6 -0.00055 -0.00113 0.00054
Te7 -0.00029 0.05193 0.00095
Te8 0.00025 0.00080 -0.00118
Te9 -0.00085 0.00166 0.00119
Te10 0.00053 -0.00090 -0.00112
Te11 -0.00132 -0.00200 0.00021
Te12 -0.00043 -0.00022 -0.00079
Te13 0.00090 0.00036 0.00002
Te14 -0.00293 0.00121 0.00069
Te15 -0.00065 0.00067 0.00009
Te16 0.00023 -0.01447 0.00092
Te17 0.00053 0.00011 -0.00059
Te18 0.00018 -0.00111 0.00164
Te19 0.00089 0.00135 -0.00083
Te20 -0.00144 -0.00180 0.00241
Te21 0.00102 0.00028 -0.00152
Te22 0.00103 -0.00268 -0.00177
Te23 -0.00201 -0.00131 0.00111
Te24 -0.00038 0.00095 0.00057
Te25 -0.00045 -0.01370 0.00024
Te26 -0.00023 -0.00091 -0.00123
Te27 0.00120 0.00008 0.00089
Pb1 0.00229 -0.00037 -0.00293
Pb2 0.00010 -0.00032 0.00262
Pb3 0.00270 0.00082 -0.00148

Te7 moved by 0.00021 0.00294 0.01471
Sr1 0.00014 0.00028 0.00053
Sr2 -0.00056 0.00067 0.00134
Sr3 -0.00161 -0.00124 0.00120
Sn1 -0.00122 0.00368 0.00685
Sn2 -0.00042 -0.00184 0.00198
Sn3 -0.00108 -0.00208 0.00125
Sn4 -0.00049 -0.00254 0.00266
Sn5 -0.00060 0.00036 0.01779
Sn6 -0.00039 -0.00207 -0.00285
Sn7 -0.00061 0.00189 0.00167
Sn8 -0.00044 -0.00008 0.00131
Sn9 0.00222 0.00371 -0.00155
Te1 0.00008 0.00127 0.00010
Te2 -0.00077 -0.00676 0.00022
Te3 0.00063 0.00015 0.00196
Te4 0.00171 0.00457 0.00192
Te5 0.00202 -0.00119 -0.00102
Te6 -0.00073 -0.00068 0.00010
Te7 -0.00029 -0.01027 -0.04597
Te8 0.00017 0.00096 -0.00007
Te9 -0.00076 0.00165 0.00204
Te10 0.00014 -0.00067 0.00985
Te11 -0.00113 0.00663 0.00440
Te12 -0.00036 -0.00083 -0.00015
Te13 0.00104 -0.00024 0.00232
Te14 -0.00387 0.00067 0.00272
Te15 -0.00081 0.00035 -0.00029
Te16 0.00025 0.00509 -0.00071
Te17 0.00070 0.00024 -0.00067
Te18 0.00003 -0.00092 0.00325
Te19 0.00070 0.00044 -0.00056
Te20 -0.00157 0.00178 0.00128
Te21 0.00092 0.00063 -0.00085
Te22 0.00112 0.00107 -0.00137
Te23 -0.00226 -0.00081 0.00190
Te24 0.00007 0.00073 -0.00518
Te25 -0.00017 0.00261 0.00078
Te26 0.00007 -0.00118 0.00082
Te27 0.00080 0.00025 0.00151
Pb1 0.00451 -0.00007 -0.00876
Pb2 0.00006 -0.00267 0.00101
Pb3 0.00276 -0.00351 -0.00273

Te7 moved by -0.00021 -0.00294 -0.01471
Sr1 0.00005 -0.00136 0.00226
Sr2 -0.00038 0.00034 0.00232
Sr3 -0.00132 0.00077 0.00326
Sn1 -0.00102 -0.00818 -0.00513
Sn2 -0.00051 -0.00202 0.00311
Sn3 -0.00099 0.00195 0.00161
Sn4 -0.00043 0.00095 -0.00751
Sn5 -0.00081 -0.00132 -0.01998
Sn6 -0.00015 0.00253 -0.00360
Sn7 -0.00034 -0.00293 0.00418
Sn8 -0.00039 -0.00253 -0.00033
Sn9 0.00272 -0.00067 -0.00272
Te1 -0.00002 -0.00012 -0.00013
Te2 -0.00125 0.00380 -0.00415
Te3 0.00064 0.00000 -0.00381
Te4 0.00126 -0.00202 -0.00390
Te5 0.00229 -0.00083 -0.00146
Te6 -0.00030 -0.00131 0.00082
Te7 0.00111 0.01097 0.04860
Te8 0.00043 0.00086 -0.00313
Te9 -0.00099 0.00178 0.00061
Te10 0.00089 0.00074 -0.01227
Te11 -0.00151 -0.00618 -0.00166
Te12 -0.00053 0.00022 -0.00118
Te13 0.00079 0.00389 -0.00233
Te14 -0.00190 0.00148 -0.00122
Te15 -0.00037 0.00120 0.00064
Te16 -0.00007 -0.00339 -0.00028
Te17 0.00037 -0.00018 -0.00062
Te18 0.00014 -0.00137 0.00088
Te19 0.00087 0.00165 -0.00083
Te20 -0.00100 0.00099 0.00285
Te21 0.00105 -0.00021 -0.00220
Te22 0.00096 -0.00029 -0.00246
Te23 -0.00180 -0.00150 0.00025
Te24 -0.00082 0.00042 0.00654
Te25 -0.00069 -0.00027 0.00072
Te26 -0.00047 -0.00046 -0.00259
Te27 0.00150 -0.00007 -0.00052
Pb1 0.00015 -0.00049 0.00298
Pb2 0.00001 0.00123 0.00404
Pb3 0.00282 0.00192 -0.00165

Te8 moved by 0.01500 0.00000 -0.00001
Sr1 0.00041 -0.00059 0.00186
Sr2 -0.00053 0.00034 0.00095
Sr3 -0.00155 -0.00001 0.00129
Sn1 -0.00117 -0.00219 0.00098
Sn2 -0.00025 -0.00222 0.00491
Sn3 -0.00105 -0.00008 0.00200
Sn4 -0.00053 -0.00079 -0.00297
Sn5 -0.00091 -0.00016 0.00032
Sn6 -0.00031 0.00020 -0.00308
Sn7 0.00121 -0.00052 0.00167
Sn8 -0.00061 -0.00165 0.00100
Sn9 0.00242 0.00147 -0.00218
Te1 0.00010 0.00081 -0.00090
Te2 -0.00097 -0.00143 -0.00198
Te3 0.00271 0.00045 0.00046
Te4 0.00136 0.00122 -0.00150
Te5 0.00215 -0.00099 -0.00110
Te6 0.02449 -0.00879 -0.00066
Te7 0.00047 0.00039 0.00027
Te8 -0.05294 -0.00058 -0.00147
Te9 -0.00088 0.00175 0.00133
Te10 0.00011 0.00016 -0.00249
Te11 -0.00118 0.00014 0.00168
Te12 0.00167 -0.00062 0.00051
Te13 0.00126 0.00183 0.00150
Te14 -0.00293 0.00113 0.00103
Te15 0.01353 0.00045 0.00126
Te16 0.00015 0.00079 -0.00061
Te17 -0.00787 -0.00901 -0.00135
Te18 0.00009 -0.00122 0.00230
Te19 0.00000 0.00083 -0.00194
Te20 -0.00121 0.00139 0.00205
Te21 0.00097 0.00025 -0.00215
Te22 0.00088 0.00042 -0.00259
Te23 -0.00206 -0.00118 0.00129
Te24 0.02649 0.00986 -0.00050
Te25 -0.00039 0.00116 0.00046
Te26 -0.00940 0.00840 -0.00133
Te27 0.00125 0.00011 0.00070
Pb1 0.00227 -0.00017 -0.00316
Pb2 -0.00003 -0.00049 0.00451
Pb3 0.00276 -0.00084 -0.00236

Te8 moved by -0.01500 0.00000 0.00001
Sr1 -0.00021 -0.00049 0.00092
Sr2 -0.00041 0.00067 0.00271
Sr3 -0.00138 -0.00047 0.00317
Sn1 -0.00107 -0.00222 0.00074
Sn2 -0.00068 -0.00165 0.00018
Sn3 -0.00102 -0.00006 0.00087
Sn4 -0.00041 -0.00084 -0.00181
Sn5 -0.00048 -0.00081 -0.00063
Sn6 -0.00025 0.00026 -0.00341
Sn7 -0.00214 -0.00053 0.00425
Sn8 -0.00022 -0.00095 -0.00002
Sn9 0.00252 0.00157 -0.00210
Te1 -0.00004 0.00034 0.00088
Te2 -0.00104 -0.00148 -0.00201
Te3 -0.00144 -0.00036 -0.00234
Te4 0.00160 0.00138 -0.00032
Te5 0.00216 -0.00102 -0.00137
Te6 -0.02606 0.00748 0.00164
Te7 0.00033 0.00030 0.00055
Te8 0.05500 0.00251 -0.00168
Te9 -0.00088 0.00168 0.00133
Te10 0.00091 -0.00015 0.00010
Te11 -0.00146 0.00020 0.00094
Te12 -0.00256 0.00006 -0.00191
Te13 0.00057 0.00180 -0.00154
Te14 -0.00280 0.00103 0.00041
Te15 -0.01428 0.00109 -0.00088
Te16 0.00004 0.00098 -0.00036
Te17 0.00857 0.00941 0.00006
Te18 0.00009 -0.00108 0.00180
Te19 0.00156 0.00132 0.00057
Te20 -0.00135 0.00136 0.00207
Te21 0.00098 0.00017 -0.00091
Te22 0.00120 0.00035 -0.00123
Te23 -0.00199 -0.00114 0.00086
Te24 -0.02783 -0.00950 0.00188
Te25 -0.00047 0.00114 0.00106
Te26 0.00862 -0.01038 -0.00046
Te27 0.00106 0.00008 0.00028
Pb1 0.00232 -0.00040 -0.00274
Pb2 0.00010 -0.00093 0.00052
Pb3 0.00282 -0.00073 -0.00203

Te8 moved by 0.00001 0.01500 0.00001
Sr1 0.00013 -0.00118 0.00134
Sr2 -0.00050 0.00090 0.00235
Sr3 -0.00142 0.00022 0.00151
Sn1 -0.00114 -0.00216 0.00089
Sn2 -0.00048 -0.00083 -0.00035
Sn3 -0.00103 0.00009 0.00142
Sn4 -0.00047 -0.00100 -0.00247
Sn5 -0.00078 -0.00071 -0.00055
Sn6 -0.00025 0.00026 -0.00329
Sn7 -0.00049 0.00034 0.00321
Sn8 -0.00031 -0.00164 0.00090
Sn9 0.00250 0.00154 -0.00225
Te1 -0.00010 0.00072 0.00002
Te2 -0.00099 -0.00144 -0.00192
Te3 0.00172 0.00223 0.00326
Te4 0.00143 0.00113 -0.00123
Te5 0.00204 -0.00095 -0.00098
Te6 -0.00274 0.02746 0.00244
Te7 0.00047 0.00046 0.00043
Te8 -0.00041 -0.06857 -0.00166
Te9 -0.00084 0.00172 0.00133
Te10 0.00040 -0.00074 -0.00212
Te11 -0.00129 0.00027 0.00133
Te12 -0.00147 0.00190 -0.00495
Te13 0.00093 0.00230 0.00023
Te14 -0.00292 0.00109 0.00074
Te15 -0.00058 0.01453 -0.00004
Te16 0.00002 0.00101 -0.00041
Te17 -0.00719 -0.00337 0.00007
Te18 0.00014 -0.00124 0.00218
Te19 0.00089 -0.00015 0.00030
Te20 -0.00130 0.00147 0.00195
Te21 0.00101 0.00028 -0.00152
Te22 0.00106 0.00019 -0.00159
Te23 -0.00199 -0.00115 0.00080
Te24 0.00320 0.02997 -0.00172
Te25 -0.00043 0.00104 0.00078
Te26 0.00683 -0.00477 -0.00071
Te27 0.00118 0.00013 0.00040
Pb1 0.00229 -0.00025 -0.00297
Pb2 0.00014 -0.00018 0.00507
Pb3 0.00276 -0.00092 -0.00219

Te8 moved by -0.00001 -0.01500 -0.00001
Sr1 0.00007 0.00010 0.00143
Sr2 -0.00043 0.00011 0.00130
Sr3 -0.00151 -0.00070 0.00294
Sn1 -0.00110 -0.00225 0.00084
Sn2 -0.00046 -0.00305 0.00546
Sn3 -0.00105 -0.00023 0.00144
Sn4 -0.00046 -0.00064 -0.00230
Sn5 -0.00060 -0.00026 0.00024
Sn6 -0.00030 0.00019 -0.00319
Sn7 -0.00047 -0.00139 0.00276
Sn8 -0.00051 -0.00095 0.00008
Sn9 0.00244 0.00150 -0.00204
Te1 0.00019 0.00044 -0.00002
Te2 -0.00102 -0.00147 -0.00207
Te3 -0.00048 -0.00211 -0.00517
Te4 0.00154 0.00148 -0.00059
Te5 0.00227 -0.00107 -0.00149
Te6 0.00096 -0.02812 -0.00147
Te7 0.00033 0.00023 0.00038
Te8 0.00276 0.07053 -0.00151
Te9 -0.00092 0.00172 0.00133
Te10 0.00063 0.00075 -0.00024
Te11 -0.00136 0.00007 0.00128
Te12 0.00055 -0.00249 0.00351
Te13 0.00090 0.00134 -0.00031
Te14 -0.00281 0.00106 0.00069
Te15 -0.00042 -0.01291 0.00039
Te16 0.00016 0.00076 -0.00055
Te17 0.00813 0.00342 -0.00136
Te18 0.00004 -0.00106 0.00192
Te19 0.00068 0.00228 -0.00164
Te20 -0.00126 0.00128 0.00218
Te21 0.00095 0.00014 -0.00154
Te22 0.00102 0.00059 -0.00222
Te23 -0.00206 -0.00117 0.00136
Te24 -0.00486 -0.03027 0.00309
Te25 -0.00043 0.00126 0.00074
Te26 -0.00729 0.00304 -0.00108
Te27 0.00113 0.00006 0.00058
Pb1 0.00231 -0.00033 -0.00294
Pb2 -0.00007 -0.00123 0.00000
Pb3 0.00283 -0.00065 -0.00221

Te8 moved by 0.00021 0.00294 0.01471
Sr1 0.00059 -0.00069 0.00147
Sr2 -0.00039 0.00162 0.00170
Sr3 -0.00138 -0.00117 0.00195
Sn1 -0.00112 -0.00175 0.00082
Sn2 -0.00028 -0.00185 0.00157
Sn3 -0.00104 0.00003 0.00133
Sn4 -0.00036 -0.00087 -0.00514
Sn5 -0.00056 0.00158 -0.00056
Sn6 -0.00029 -0.00021 -0.00328
Sn7 -0.00067 -0.00001 0.01068
Sn8 -0.00025 -0.00344 0.00020
Sn9 0.00257 0.00157 -0.00253
Te1 -0.00060 0.00050 0.00022
Te2 -0.00102 -0.00180 -0.00181
Te3 0.00328 0.00664 0.00335
Te4 0.00146 0.00084 -0.00122
Te5 0.00208 -0.00109 -0.00050
Te6 -0.00268 0.00744 0.01116
Te7 0.00032 -0.00004 0.00203
Te8 -0.00081 -0.01280 -0.05018
Te9 -0.00101 0.00179 0.00184
Te10 -0.00029 -0.00124 -0.00004
Te11 -0.00134 0.00023 0.00274
Te12 0.00168 -0.00594 0.00176
Te13 0.00052 0.00172 0.00915
Te14 -0.00306 0.00116 0.00122
Te15 -0.00053 0.00343 0.00006
Te16 -0.00001 0.00127 0.00116
Te17 -0.00038 0.00006 0.00022
Te18 0.00009 -0.00124 0.00250
Te19 0.00010 0.00179 0.00060
Te20 -0.00130 0.00166 0.00218
Te21 0.00093 0.00026 -0.00199
Te22 0.00107 0.00071 -0.00219
Te23 -0.00221 -0.00112 0.00172
Te24 -0.00136 0.00359 0.01065
Te25 -0.00041 0.00114 0.00080
Te26 0.00168 -0.00226 -0.00029
Te27 0.00132 0.00010 0.00109
Pb1 0.00241 0.00022 -0.00387
Pb2 0.00024 -0.00049 0.00265
Pb3 0.00298 -0.00134 -0.00321

Te8 moved by -0.00021 -0.00294 -0.01471
Sr1 -0.00042 -0.00040 0.00093
Sr2 -0.00055 -0.00060 0.00194
Sr3 -0.00155 0.00069 0.00248
Sn1 -0.00112 -0.00267 0.00091
Sn2 -0.00065 -0.00201 0.00357
Sn3 -0.00103 -0.00018 0.00155
Sn4 -0.00058 -0.00077 0.00028
Sn5 -0.00082 -0.00253 0.00024
Sn6 -0.00027 0.00066 -0.00320
Sn7 -0.00025 -0.00101 -0.00402
Sn8 -0.00057 0.00083 0.00076
Sn9 0.00237 0.00147 -0.00175
Te1 0.00066 0.00066 -0.00024
Te2 -0.00099 -0.00111 -0.00218
Te3 -0.00206 -0.00658 -0.00531
Te4 0.00151 0.00176 -0.00062
Te5 0.00224 -0.00093 -0.00197
Te6 0.00176 -0.00908 -0.01020
Te7 0.00048 0.00074 -0.00121
Te8 0.00119 0.01462 0.04640
Te9 -0.00074 0.00164 0.00081
Te10 0.00130 0.00132 -0.00230
Te11 -0.00131 0.00010 -0.00011
Te12 -0.00261 0.00532 -0.00317
Te13 0.00130 0.00191 -0.00895
Te14 -0.00267 0.00100 0.00022
Te15 -0.00055 -0.00189 0.00025
Te16 0.00020 0.00049 -0.00210
Te17 0.00147 -0.00036 -0.00150
Te18 0.00008 -0.00106 0.00161
Te19 0.00144 0.00032 -0.00187
Te20 -0.00127 0.00109 0.00194
Te21 0.00103 0.00017 -0.00106
Te22 0.00101 0.00007 -0.00164
Te23 -0.00185 -0.00120 0.00044
Te24 0.00069 -0.00272 -0.00931
Te25 -0.00044 0.00116 0.00072
Te26 -0.00204 0.00097 -0.00146
Te27 0.00099 0.00009 -0.00011
Pb1 0.00218 -0.00079 -0.00203
Pb2 -0.00017 -0.00095 0.00242
Pb3 0.00260 -0.00022 -0.00118

Te9 moved by 0.01500 0.00000 -0.00001
Sr1 0.01112 0.00118 -0.00154
Sr2 -0.00030 -0.00029 0.00140
Sr3 -0.00144 -0.00094 0.00455
Sn1 -0.00112 -0.00228 0.00084
Sn2 -0.00050 -0.00199 0.00264
Sn3 -0.00104 -0.00002 0.00185
Sn4 -0.00041 -0.00074 -0.00297
Sn5 -0.00068 -0.00046 -0.00016
Sn6 -0.00009 0.00029 -0.00325
Sn7 -0.00052 -0.00043 0.00293
Sn8 -0.00043 -0.00133 0.00039
Sn9 0.00181 0.00113 0.00012
Te1 0.00004 0.00059 -0.00036
Te2 -0.00076 -0.00124 -0.00193
Te3 0.00044 -0.00018 -0.00078
Te4 0.00145 0.00130 -0.00098
Te5 0.02699 -0.00597 0.00175
Te6 -0.00044 -0.00077 0.00009
Te7 0.00044 0.00032 0.00054
Te8 0.00030 0.00095 -0.00175
Te9 -0.04730 0.00319 0.00221
Te10 0.00053 0.00001 -0.00142
Te11 -0.00101 0.00054 0.00203
Te12 -0.00060 -0.00048 -0.00031
Te13 0.00093 0.00182 0.00018
Te14 0.02064 -0.00114 0.00062
Te15 -0.00055 0.00085 0.00081
Te16 0.00013 0.00095 -0.00045
Te17 0.00054 -0.00003 -0.00079
Te18 -0.01587 -0.00463 0.00121
Te19 0.00083 0.00104 -0.00048
Te20 0.00018 0.00071 0.00090
Te21 0.00089 0.00034 -0.00190
Te22 0.00115 0.00034 -0.00203
Te23 0.00886 0.00211 0.00157
Te24 -0.00026 0.00033 0.00105
Te25 -0.00024 0.00105 -0.00022
Te26 -0.00019 -0.00084 -0.00107
Te27 -0.00832 0.00624 -0.00027
Pb1 0.00205 -0.00117 -0.00363
Pb2 0.00003 -0.00072 0.00261
Pb3 0.00269 0.00039 -0.00401

Te9 moved by -0.01500 0.00000 0.00001
Sr1 -0.01095 -0.00223 0.00498
Sr2 -0.00064 0.00129 0.00226
Sr3 -0.00149 0.00044 -0.00006
Sn1 -0.00112 -0.00213 0.00087
Sn2 -0.00044 -0.00188 0.00246
Sn3 -0.00103 -0.00012 0.00102
Sn4 -0.00052 -0.00089 -0.00187
Sn5 -0.00071 -0.00049 -0.00016
Sn6 -0.00046 0.00017 -0.00327
Sn7 -0.00043 -0.00062 0.00292
Sn8 -0.00040 -0.00128 0.00058
Sn9 0.00313 0.00196 -0.00441
Te1 0.00002 0.00057 0.00035
Te2 -0.00123 -0.00169 -0.00205
Te3 0.00084 0.00033 -0.00109
Te4 0.00151 0.00131 -0.00084
Te5 -0.02339 0.00495 -0.00431
Te6 -0.00058 -0.00125 0.00084
Te7 0.00036 0.00037 0.00029
Te8 0.00030 0.00087 -0.00146
Te9 0.04650 -0.00047 0.00007
Te10 0.00049 0.00006 -0.00101
Te11 -0.00161 -0.00015 0.00063
Te12 -0.00030 -0.00014 -0.00107
Te13 0.00090 0.00181 -0.00012
Te14 -0.02581 0.00330 0.00081
Te15 -0.00063 0.00070 -0.00046
Te16 0.00006 0.00081 -0.00049
Te17 0.00053 0.00010 -0.00050
Te18 0.01588 0.00266 0.00290
Te19 0.00074 0.00106 -0.00091
Te20 -0.00277 0.00202 0.00322
Te21 0.00107 0.00008 -0.00115
Te22 0.00093 0.00044 -0.00178
Te23 -0.01304 -0.00458 0.00050
Te24 -0.00050 0.00085 0.00030
Te25 -0.00061 0.00125 0.00175
Te26 -0.00021 -0.00081 -0.00071
Te27 0.01011 -0.00649 0.00127
Pb1 0.00254 0.00057 -0.00225
Pb2 0.00005 -0.00070 0.00244
Pb3 0.00290 -0.00203 -0.00048

Te9 moved by 0.00001 0.01500 0.00001
Sr1 -0.00023 -0.00138 0.00048
Sr2 -0.00050 0.00106 0.00091
Sr3 -0.00120 0.00059 0.00141
Sn1 -0.00114 -0.00210 0.00107
Sn2 -0.00044 -0.00202 0.00244
Sn3 -0.00106 0.00000 0.00126
Sn4 -0.00047 -0.00076 -0.00206
Sn5 -0.00070 -0.00040 -0.00020
Sn6 -0.00027 0.00033 -0.00261
Sn7 -0.00049 -0.00053 0.00290
Sn8 -0.00038 -0.00134 0.00051
Sn9 0.00331 0.00158 -0.00540
Te1 0.00004 0.00049 0.00028
Te2 -0.00125 -0.00113 -0.00241
Te3 0.00073 0.00044 -0.00203
Te4 0.00150 0.00120 -0.00075
Te5 -0.00868 0.02838 -0.00118
Te6 -0.00071 -0.00050 -0.00032
Te7 0.00043 0.00041 0.00032
Te8 0.00034 0.00091 -0.00153
Te9 0.00143 -0.06156 0.00154
Te10 0.00049 0.00008 -0.00082
Te11 -0.00053 0.00104 0.00134
Te12 0.00003 0.00008 0.00134
Te13 0.00091 0.00176 -0.00009
Te14 -0.00456 0.01506 0.00067
Te15 -0.00052 0.00087 -0.00032
Te16 0.00006 0.00089 -0.00075
Te17 0.00048 -0.00008 -0.00047
Te18 0.00347 -0.00087 0.00280
Te19 0.00075 0.00106 -0.00025
Te20 -0.00133 0.00191 0.00127
Te21 0.00098 0.00033 -0.00121
Te22 0.00106 0.00049 -0.00186
Te23 -0.00386 0.01900 -0.00157
Te24 -0.00036 0.00083 -0.00006
Te25 -0.00039 0.00124 0.00119
Te26 -0.00025 -0.00076 -0.00062
Te27 0.00956 -0.00455 0.00024
Pb1 0.00221 -0.00118 -0.00214
Pb2 0.00006 -0.00065 0.00237
Pb3 0.00148 -0.00022 0.00435

Te9 moved by -0.00001 -0.01500 -0.00001
Sr1 0.00044 0.00033 0.00231
Sr2 -0.00044 -0.00004 0.00266
Sr3 -0.00173 -0.00109 0.00296
Sn1 -0.00109 -0.00231 0.00070
Sn2 -0.00049 -0.00185 0.00265
Sn3 -0.00102 -0.00014 0.00160
Sn4 -0.00047 -0.00088 -0.00272
Sn5 -0.00069 -0.00055 -0.00010
Sn6 -0.00029 0.00013 -0.00388
Sn7 -0.00046 -0.00052 0.00296
Sn8 -0.00044 -0.00128 0.00047
Sn9 0.00164 0.00150 0.00117
Te1 0.00002 0.00066 -0.00026
Te2 -0.00078 -0.00180 -0.00162
Te3 0.00054 -0.00027 0.00021
Te4 0.00147 0.00140 -0.00109
Te5 0.01203 -0.02904 -0.00127
Te6 -0.00032 -0.00150 0.00122
Te7 0.00036 0.00028 0.00049
Te8 0.00027 0.00091 -0.00168
Te9 -0.00215 0.06464 0.00106
Te10 0.00054 -0.00001 -0.00158
Te11 -0.00214 -0.00072 0.00125
Te12 -0.00091 -0.00073 -0.00267
Te13 0.00092 0.00188 0.00014
Te14 -0.00109 -0.01289 0.00077
Te15 -0.00066 0.00068 0.00062
Te16 0.00013 0.00087 -0.00021
Te17 0.00059 0.00014 -0.00081
Te18 -0.00314 -0.00119 0.00130
Te19 0.00082 0.00104 -0.00111
Te20 -0.00126 0.00084 0.00292
Te21 0.00098 0.00009 -0.00181
Te22 0.00102 0.00029 -0.00195
Te23 -0.00019 -0.02234 0.00381
Te24 -0.00040 0.00034 0.00139
Te25 -0.00046 0.00106 0.00032
Te26 -0.00015 -0.00089 -0.00114
Te27 -0.00756 0.00456 0.00073
Pb1 0.00240 0.00061 -0.00365
Pb2 0.00002 -0.00078 0.00268
Pb3 0.00413 -0.00144 -0.00879

Te9 moved by 0.00021 0.00294 0.01471
Sr1 -0.00301 -0.00080 0.02106
Sr2 -0.00060 -0.00002 0.00157
Sr3 -0.00133 0.00067 0.00207
Sn1 -0.00109 -0.00235 0.00012
Sn2 -0.00048 -0.00215 0.00206
Sn3 -0.00104 -0.00016 0.00111
Sn4 -0.00044 -0.00074 -0.00342
Sn5 -0.00070 -0.00040 -0.00087
Sn6 -0.00041 0.00025 -0.00457
Sn7 -0.00048 -0.00055 0.00256
Sn8 -0.00043 -0.00124 -0.00041
Sn9 0.00251 0.00170 -0.00184
Te1 0.00004 0.00062 0.00011
Te2 -0.00086 -0.00192 -0.00091
Te3 0.00079 -0.00100 0.00222
Te4 0.00152 0.00132 -0.00060
Te5 0.00503 0.00525 0.00247
Te6 -0.00049 0.00028 -0.00206
Te7 0.00046 0.00049 0.00109
Te8 0.00031 0.00091 -0.00108
Te9 -0.00018 -0.01028 -0.04204
Te10 0.00041 0.00021 -0.00005
Te11 -0.00006 0.00242 0.00250
Te12 -0.00031 0.00083 0.00363
Te13 0.00096 0.00176 0.00047
Te14 -0.00237 0.00324 -0.00062
Te15 -0.00036 0.00082 -0.00006
Te16 -0.00002 0.00052 0.00083
Te17 0.00029 -0.00040 -0.00004
Te18 -0.00024 -0.00186 0.00221
Te19 0.00072 0.00092 0.00072
Te20 -0.00331 0.00149 0.00888
Te21 0.00094 0.00024 -0.00145
Te22 0.00096 0.00044 -0.00107
Te23 -0.00277 0.00071 0.00537
Te24 -0.00015 -0.00047 -0.00148
Te25 -0.00067 0.00147 0.00152
Te26 -0.00045 -0.00045 -0.00049
Te27 0.00289 0.00093 0.00017
Pb1 0.00197 -0.00095 -0.00228
Pb2 0.00004 -0.00054 0.00231
Pb3 0.00239 -0.00118 0.00031

Te9 moved by -0.00021 -0.00294 -0.01471
Sr1 0.00308 -0.00029 -0.01746
Sr2 -0.00035 0.00105 0.00211
Sr3 -0.00160 -0.00117 0.00239
Sn1 -0.00115 -0.00206 0.00160
Sn2 -0.00046 -0.00172 0.00305
Sn3 -0.00103 0.00002 0.00175
Sn4 -0.00050 -0.00090 -0.00139
Sn5 -0.00069 -0.00054 0.00055
Sn6 -0.00014 0.00020 -0.00193
Sn7 -0.00047 -0.00049 0.00330
Sn8 -0.00040 -0.00138 0.00138
Sn9 0.00246 0.00135 -0.00249
Te1 0.00003 0.00053 -0.00011
Te2 -0.00115 -0.00102 -0.00306
Te3 0.00049 0.00115 -0.00405
Te4 0.00145 0.00128 -0.00122
Te5 -0.00060 -0.00722 -0.00489
Te6 -0.00052 -0.00226 0.00299
Te7 0.00033 0.00020 -0.00026
Te8 0.00029 0.00091 -0.00214
Te9 -0.00161 0.01390 0.04410
Te10 0.00061 -0.00014 -0.00235
Te11 -0.00262 -0.00213 0.00013
Te12 -0.00058 -0.00146 -0.00491
Te13 0.00087 0.00187 -0.00041
Te14 -0.00330 -0.00110 0.00208
Te15 -0.00082 0.00073 0.00040
Te16 0.00022 0.00125 -0.00179
Te17 0.00077 0.00046 -0.00125
Te18 0.00042 -0.00065 0.00184
Te19 0.00085 0.00118 -0.00207
Te20 0.00077 0.00126 -0.00492
Te21 0.00102 0.00018 -0.00160
Te22 0.00112 0.00034 -0.00275
Te23 -0.00130 -0.00310 -0.00318
Te24 -0.00060 0.00164 0.00284
Te25 -0.00019 0.00082 0.00000
Te26 0.00005 -0.00120 -0.00129
Te27 -0.00063 -0.00054 0.00081
Pb1 0.00262 0.00041 -0.00361
Pb2 0.00003 -0.00088 0.00274
Pb3 0.00322 -0.00048 -0.00488

Te10 moved by 0.01500 0.00000 -0.00001
Sr1 -0.00003 -0.00072 0.00157
Sr2 -0.00049 0.00044 0.00180
Sr3 -0.00157 -0.00001 0.00229
Sn1 -0.00140 -0.00226 0.00081
Sn2 -0.00790 -0.00167 0.00264
Sn3 -0.00249 -0.00001 0.00128
Sn4 -0.00066 -0.00079 -0.00229
Sn5 -0.00048 -0.00040 0.00033
Sn6 -0.00022 0.00021 -0.00329
Sn7 0.00899 0.00036 0.00275
Sn8 -0.00201 -0.00133 0.00048
Sn9 0.00250 0.00149 -0.00214
Te1 0.01386 0.00003 0.00018
Te2 -0.00089 -0.00145 -0.00205
Te3 0.00041 0.00032 -0.00121
Te4 0.00379 0.00111 -0.00096
Te5 0.00215 -0.00102 -0.00133
Te6 -0.00063 -0.00127 -0.00014
Te7 0.00077 0.00033 -0.00002
Te8 -0.00010 0.00082 -0.00240
Te9 -0.00086 0.00170 0.00123
Te10 -0.04925 -0.00090 -0.00094
Te11 -0.00121 0.00013 0.00134
Te12 -0.00045 -0.00016 -0.00069
Te13 0.00352 0.00200 -0.00018
Te14 -0.00294 0.00107 0.00074
Te15 -0.00048 0.00089 0.00059
Te16 -0.00015 0.00102 -0.00050
Te17 0.00045 -0.00030 -0.00029
Te18 0.00012 -0.00110 0.00205
Te19 0.01736 0.00122 -0.00048
Te20 -0.00133 0.00141 0.00203
Te21 0.00099 0.00014 -0.00150
Te22 0.00398 0.00044 -0.00192
Te23 -0.00199 -0.00110 0.00099
Te24 0.00327 0.00130 0.00065
Te25 -0.00056 0.00117 0.00080
Te26 -0.00139 -0.00049 -0.00025
Te27 0.00119 0.00007 0.00049
Pb1 0.00218 -0.00021 -0.00292
Pb2 0.01116 -0.00163 0.00262
Pb3 0.00278 -0.00083 -0.00215

Te10 moved by -0.01500 0.00000 0.00001
Sr1 0.00022 -0.00031 0.00122
Sr2 -0.00045 0.00056 0.00186
Sr3 -0.00136 -0.00051 0.00218
Sn1 -0.00083 -0.00217 0.00092
Sn2 0.00696 -0.00218 0.00247
Sn3 0.00042 -0.00014 0.00159
Sn4 -0.00028 -0.00082 -0.00253
Sn5 -0.00092 -0.00057 -0.00053
Sn6 -0.00033 0.00025 -0.00320
Sn7 -0.00991 -0.00031 0.00314
Sn8 0.00118 -0.00126 0.00052
Sn9 0.00245 0.00155 -0.00215
Te1 -0.01380 0.00100 -0.00022
Te2 -0.00112 -0.00146 -0.00193
Te3 0.00087 -0.00017 -0.00044
Te4 -0.00082 0.00148 -0.00084
Te5 0.00217 -0.00099 -0.00114
Te6 -0.00041 -0.00074 0.00108
Te7 0.00003 0.00036 0.00076
Te8 0.00070 0.00105 -0.00084
Te9 -0.00090 0.00174 0.00143
Te10 0.05025 0.00096 -0.00152
Te11 -0.00143 0.00020 0.00128
Te12 -0.00043 -0.00045 -0.00064
Te13 -0.00169 0.00165 0.00024
Te14 -0.00278 0.00108 0.00069
Te15 -0.00071 0.00065 -0.00022
Te16 0.00034 0.00072 -0.00045
Te17 0.00061 0.00039 -0.00100
Te18 0.00005 -0.00120 0.00205
Te19 -0.01578 0.00094 -0.00094
Te20 -0.00124 0.00133 0.00210
Te21 0.00097 0.00029 -0.00155
Te22 -0.00190 0.00033 -0.00192
Te23 -0.00206 -0.00123 0.00118
Te24 -0.00403 -0.00014 0.00054
Te25 -0.00029 0.00114 0.00072
Te26 0.00101 -0.00121 -0.00157
Te27 0.00112 0.00012 0.00050
Pb1 0.00241 -0.00037 -0.00296
Pb2 -0.01107 -0.00084 0.00240
Pb3 0.00280 -0.00073 -0.00226

Te10 moved by 0.00001 0.01500 0.00001
Sr1 0.00009 -0.00020 0.00122
Sr2 -0.00044 0.00030 0.00173
Sr3 -0.00150 -0.00062 0.00183
Sn1 -0.00115 -0.00259 0.00220
Sn2 -0.00024 -0.01614 0.00258
Sn3 -0.00099 -0.00246 0.00377
Sn4 -0.00048 -0.00103 -0.00284
Sn5 -0.00058 0.00022 0.00182
Sn6 -0.00026 0.00034 -0.00309
Sn7 0.00001 0.01501 0.00286
Sn8 -0.00039 -0.00288 -0.00092
Sn9 0.00230 0.00151 -0.00203
Te1 -0.00050 0.01993 -0.00126
Te2 -0.00093 -0.00116 -0.00209
Te3 0.00104 -0.00020 0.00068
Te4 0.00144 0.00392 -0.00453
Te5 0.00226 -0.00095 -0.00133
Te6 -0.00071 -0.00116 0.00290
Te7 0.00042 0.00126 -0.00053
Te8 0.00046 0.00020 -0.00278
Te9 -0.00091 0.00176 0.00150
Te10 -0.00048 -0.05719 -0.00235
Te11 -0.00136 0.00022 0.00102
Te12 -0.00035 -0.00046 -0.00076
Te13 0.00100 0.00419 0.00158
Te14 -0.00284 0.00116 0.00083
Te15 -0.00065 0.00035 -0.00163
Te16 0.00010 0.00021 -0.00032
Te17 0.00037 0.00027 -0.00053
Te18 0.00000 -0.00126 0.00214
Te19 0.00071 0.02050 -0.00140
Te20 -0.00121 0.00132 0.00227
Te21 0.00089 0.00043 -0.00100
Te22 0.00106 0.00427 -0.00260
Te23 -0.00209 -0.00119 0.00124
Te24 0.00017 0.00569 -0.00050
Te25 -0.00034 0.00091 0.00011
Te26 0.00015 -0.00263 0.00143
Te27 0.00124 0.00008 0.00042
Pb1 0.00226 -0.00066 -0.00273
Pb2 -0.00036 0.00923 0.00339
Pb3 0.00282 -0.00051 -0.00230

Te10 moved by -0.00001 -0.01500 -0.00001
Sr1 0.00010 -0.00084 0.00156
Sr2 -0.00049 0.00071 0.00193
Sr3 -0.00143 0.00010 0.00263
Sn1 -0.00109 -0.00183 -0.00046
Sn2 -0.00070 0.01239 0.00251
Sn3 -0.00109 0.00232 -0.00088
Sn4 -0.00045 -0.00059 -0.00195
Sn5 -0.00081 -0.00120 -0.00199
Sn6 -0.00029 0.00012 -0.00338
Sn7 -0.00093 -0.01488 0.00304
Sn8 -0.00043 0.00030 0.00194
Sn9 0.00264 0.00153 -0.00226
Te1 0.00057 -0.01900 0.00121
Te2 -0.00108 -0.00174 -0.00191
Te3 0.00025 0.00036 -0.00231
Te4 0.00153 -0.00135 0.00272
Te5 0.00206 -0.00107 -0.00114
Te6 -0.00033 -0.00086 -0.00199
Te7 0.00038 -0.00057 0.00127
Te8 0.00015 0.00169 -0.00046
Te9 -0.00085 0.00168 0.00116
Te10 0.00146 0.05729 -0.00013
Te11 -0.00128 0.00011 0.00159
Te12 -0.00053 -0.00016 -0.00055
Te13 0.00083 -0.00054 -0.00156
Te14 -0.00288 0.00100 0.00060
Te15 -0.00054 0.00119 0.00199
Te16 0.00009 0.00153 -0.00067
Te17 0.00070 -0.00017 -0.00076
Te18 0.00017 -0.00104 0.00196
Te19 0.00087 -0.01840 -0.00002
Te20 -0.00135 0.00142 0.00187
Te21 0.00107 0.00000 -0.00205
Te22 0.00103 -0.00350 -0.00125
Te23 -0.00197 -0.00114 0.00093
Te24 -0.00095 -0.00453 0.00169
Te25 -0.00052 0.00139 0.00140
Te26 -0.00053 0.00091 -0.00325
Te27 0.00107 0.00010 0.00057
Pb1 0.00233 0.00008 -0.00316
Pb2 0.00045 -0.01174 0.00163
Pb3 0.00276 -0.00104 -0.00209

Te10 moved by 0.00021 0.00294 0.01471
Sr1 0.00018 0.00353 0.00017
Sr2 -0.00050 0.00045 0.00163
Sr3 -0.00157 -0.00436 0.00109
Sn1 -0.00108 -0.00050 0.00037
Sn2 -0.00048 -0.00520 0.00156
Sn3 -0.00103 -0.00014 0.00160
Sn4 -0.00046 -0.00252 -0.00351
Sn5 -0.00063 -0.00023 0.00300
Sn6 -0.00026 0.00029 -0.00353
Sn7 -0.00030 0.00271 0.00675
Sn8 -0.00039 -0.00250 -0.00001
Sn9 0.00242 0.00237 -0.00230
Te1 -0.00015 0.00541 0.00016
Te2 -0.00094 -0.00219 -0.00120
Te3 0.00028 -0.00015 0.01083
Te4 0.00143 0.00086 -0.00002
Te5 0.00240 -0.00104 -0.00067
Te6 -0.00066 -0.00068 0.00143
Te7 0.00035 0.00050 0.01141
Te8 -0.00094 -0.00012 -0.00055
Te9 -0.00108 0.00210 0.00243
Te10 -0.00013 -0.01230 -0.04529
Te11 -0.00143 0.00111 0.00239
Te12 -0.00044 -0.00120 -0.00116
Te13 0.00092 0.00430 0.00292
Te14 -0.00290 0.00125 0.00133
Te15 -0.00106 -0.00012 0.00025
Te16 0.00007 0.00043 -0.00032
Te17 0.00090 0.00046 -0.00051
Te18 -0.00014 -0.00137 0.00221
Te19 0.00120 0.00522 -0.00064
Te20 -0.00133 0.00108 0.00221
Te21 0.00100 0.00109 -0.00178
Te22 0.00105 0.00133 -0.00122
Te23 -0.00255 -0.00141 0.00340
Te24 0.00109 0.00255 0.00796
Te25 -0.00047 0.00117 0.00047
Te26 0.00026 -0.00155 -0.00014
Te27 0.00135 0.00013 0.00162
Pb1 0.00291 -0.00063 -0.00534
Pb2 0.00007 0.00115 0.00444
Pb3 0.00306 -0.00132 -0.00344

Te10 moved by -0.00021 -0.00294 -0.01471
Sr1 0.00001 -0.00467 0.00264
Sr2 -0.00044 0.00055 0.00204
Sr3 -0.00136 0.00395 0.00338
Sn1 -0.00116 -0.00392 0.00135
Sn2 -0.00046 0.00133 0.00351
Sn3 -0.00104 -0.00005 0.00126
Sn4 -0.00047 0.00088 -0.00133
Sn5 -0.00076 -0.00076 -0.00260
Sn6 -0.00029 0.00017 -0.00294
Sn7 -0.00064 -0.00369 -0.00100
Sn8 -0.00044 -0.00010 0.00099
Sn9 0.00252 0.00065 -0.00196
Te1 0.00022 -0.00416 -0.00013
Te2 -0.00108 -0.00072 -0.00283
Te3 0.00099 0.00030 -0.01297
Te4 0.00153 0.00178 -0.00172
Te5 0.00191 -0.00098 -0.00182
Te6 -0.00036 -0.00136 -0.00057
Te7 0.00045 0.00020 -0.01037
Te8 0.00154 0.00201 -0.00274
Te9 -0.00067 0.00134 0.00020
Te10 0.00113 0.01232 0.04339
Te11 -0.00122 -0.00078 0.00020
Te12 -0.00044 0.00060 -0.00016
Te13 0.00091 -0.00064 -0.00268
Te14 -0.00283 0.00090 0.00010
Te15 -0.00013 0.00169 0.00007
Te16 0.00012 0.00130 -0.00063
Te17 0.00016 -0.00040 -0.00079
Te18 0.00031 -0.00093 0.00188
Te19 0.00037 -0.00320 -0.00070
Te20 -0.00124 0.00168 0.00191
Te21 0.00097 -0.00068 -0.00126
Te22 0.00103 -0.00054 -0.00257
Te23 -0.00149 -0.00092 -0.00127
Te24 -0.00180 -0.00141 -0.00759
Te25 -0.00039 0.00114 0.00105
Te26 -0.00066 -0.00017 -0.00171
Te27 0.00096 0.00005 -0.00066
Pb1 0.00170 0.00007 -0.00057
Pb2 0.00000 -0.00260 0.00057
Pb3 0.00252 -0.00024 -0.00094

Te11 moved by 0.01500 0.00000 -0.00001
Sr1 0.00015 -0.00026 0.00120
Sr2 -0.00038 0.00026 0.00162
Sr3 -0.00141 -0.00026 0.00217
Sn1 -0.00145 -0.00231 0.00112
Sn2 -0.00050 -0.00196 0.00262
Sn3 -0.00099 -0.00005 0.00166
Sn4 0.00246 -0.00082 -0.00789
Sn5 -0.00056 -0.00042 -0.00009
Sn6 -0.00064 0.00034 -0.00299
Sn7 -0.00072 -0.00051 0.00272
Sn8 -0.00030 -0.00139 0.00049
Sn9 0.00044 0.00155 -0.00218
Te1 -0.00005 0.00053 -0.00015
Te2 0.00476 -0.00074 -0.00167
Te3 0.00065 0.00008 -0.00074
Te4 0.00146 0.00128 -0.00100
Te5 0.00204 -0.00099 -0.00100
Te6 -0.00059 -0.00096 0.00016
Te7 0.00234 0.00030 0.00054
Te8 0.00044 0.00094 -0.00162
Te9 -0.00058 0.00251 0.00246
Te10 0.00062 0.00000 -0.00130
Te11 -0.05384 -0.00006 0.00054
Te12 -0.00037 -0.00032 -0.00036
Te13 0.00167 0.00181 0.00043
Te14 -0.00134 0.00085 -0.00050
Te15 -0.00055 0.00081 0.00021
Te16 0.00201 0.00096 -0.00031
Te17 0.00054 0.00001 -0.00065
Te18 0.00039 -0.00199 0.00328
Te19 0.00090 0.00111 -0.00063
Te20 0.00468 0.00058 0.00240
Te21 0.00091 0.00021 -0.00148
Te22 0.00105 0.00039 -0.00198
Te23 -0.00053 -0.00093 -0.00014
Te24 -0.00040 0.00050 0.00058
Te25 0.00122 0.00113 0.00043
Te26 -0.00017 -0.00083 -0.00090
Te27 0.00206 0.00009 -0.00213
Pb1 0.01669 -0.01053 0.00085
Pb2 0.00004 -0.00068 0.00261
Pb3 0.01784 0.00977 0.00166

Te11 moved by -0.01500 0.00000 0.00001
Sr1 0.00003 -0.00082 0.00160
Sr2 -0.00056 0.00075 0.00205
Sr3 -0.00152 -0.00021 0.00230
Sn1 -0.00079 -0.00212 0.00062
Sn2 -0.00043 -0.00191 0.00249
Sn3 -0.00108 -0.00009 0.00121
Sn4 -0.00348 -0.00082 0.00316
Sn5 -0.00083 -0.00056 -0.00021
Sn6 0.00008 0.00013 -0.00348
Sn7 -0.00023 -0.00054 0.00309
Sn8 -0.00052 -0.00120 0.00050
Sn9 0.00456 0.00148 -0.00212
Te1 0.00011 0.00062 0.00014
Te2 -0.00689 -0.00222 -0.00236
Te3 0.00063 0.00006 -0.00107
Te4 0.00150 0.00132 -0.00083
Te5 0.00227 -0.00103 -0.00147
Te6 -0.00043 -0.00103 0.00073
Te7 -0.00155 0.00032 0.00021
Te8 0.00016 0.00087 -0.00157
Te9 -0.00118 0.00090 0.00019
Te10 0.00040 0.00007 -0.00110
Te11 0.05069 0.00036 0.00133
Te12 -0.00051 -0.00029 -0.00097
Te13 0.00016 0.00182 -0.00025
Te14 -0.00442 0.00130 0.00198
Te15 -0.00064 0.00073 0.00012
Te16 -0.00183 0.00087 -0.00072
Te17 0.00053 0.00006 -0.00064
Te18 -0.00022 -0.00029 0.00083
Te19 0.00067 0.00099 -0.00073
Te20 -0.00736 0.00222 0.00169
Te21 0.00105 0.00022 -0.00156
Te22 0.00103 0.00038 -0.00185
Te23 -0.00354 -0.00138 0.00233
Te24 -0.00036 0.00066 0.00073
Te25 -0.00209 0.00118 0.00108
Te26 -0.00022 -0.00082 -0.00087
Te27 0.00029 0.00009 0.00315
Pb1 -0.01168 0.00906 -0.00642
Pb2 0.00004 -0.00075 0.00245
Pb3 -0.01183 -0.01039 -0.00573

Te11 moved by 0.00001 0.01500 0.00001
Sr1 0.00003 -0.00053 0.00104
Sr2 -0.00040 0.00017 0.00225
Sr3 -0.00147 0.00039 0.00215
Sn1 -0.00113 -0.00366 -0.00154
Sn2 -0.00047 -0.00216 0.00294
Sn3 -0.00104 -0.00042 0.00155
Sn4 -0.00047 0.00405 -0.00245
Sn5 -0.00066 -0.00018 -0.00216
Sn6 -0.00026 -0.00127 -0.00072
Sn7 -0.00048 -0.00057 0.00293
Sn8 -0.00044 -0.00111 0.00240
Sn9 0.00249 -0.00823 -0.00220
Te1 0.00001 0.00055 -0.00023
Te2 -0.00174 0.01152 0.00121
Te3 0.00071 -0.00003 -0.00016
Te4 0.00151 0.00155 -0.00015
Te5 0.00220 -0.00105 -0.00127
Te6 -0.00047 -0.00082 0.00117
Te7 0.00053 0.00250 0.00647
Te8 0.00027 0.00101 -0.00155
Te9 -0.00053 0.00259 0.00347
Te10 0.00048 0.00009 -0.00025
Te11 -0.00209 -0.06010 0.00074
Te12 -0.00046 -0.00015 -0.00111
Te13 0.00091 0.00242 0.00008
Te14 -0.00251 0.00267 -0.00265
Te15 -0.00053 0.00057 0.00053
Te16 -0.00004 0.00306 -0.00643
Te17 0.00050 0.00000 -0.00102
Te18 -0.00035 -0.00021 -0.00026
Te19 0.00080 0.00121 -0.00147
Te20 -0.00065 0.01457 -0.00109
Te21 0.00088 0.00025 -0.00174
Te22 0.00102 0.00062 -0.00270
Te23 -0.00228 0.00046 0.00456
Te24 -0.00036 0.00057 -0.00047
Te25 -0.00043 0.00386 0.00068
Te26 -0.00023 -0.00075 -0.00056
Te27 0.00111 0.00097 0.00055
Pb1 -0.00804 0.01237 -0.00856
Pb2 0.00005 -0.00072 0.00220
Pb3 0.01405 0.01393 0.00382

Te11 moved by -0.00001 -0.01500 -0.00001
Sr1 0.00016 -0.00055 0.00175
Sr2 -0.00054 0.00083 0.00141
Sr3 -0.00146 -0.00086 0.00231
Sn1 -0.00110 -0.00076 0.00328
Sn2 -0.00046 -0.00171 0.00217
Sn3 -0.00103 0.00028 0.00133
Sn4 -0.00046 -0.00568 -0.00228
Sn5 -0.00073 -0.00078 0.00185
Sn6 -0.00029 0.00173 -0.00575
Sn7 -0.00047 -0.00048 0.00288
Sn8 -0.00038 -0.00149 -0.00141
Sn9 0.00245 0.01127 -0.00210
Te1 0.00005 0.00060 0.00022
Te2 -0.00028 -0.01456 -0.00520
Te3 0.00057 0.00018 -0.00164
Te4 0.00145 0.00105 -0.00169
Te5 0.00211 -0.00097 -0.00120
Te6 -0.00056 -0.00118 -0.00028
Te7 0.00026 -0.00184 -0.00572
Te8 0.00034 0.00080 -0.00164
Te9 -0.00123 0.00084 -0.00082
Te10 0.00055 -0.00002 -0.00215
Te11 -0.00159 0.06040 0.00102
Te12 -0.00043 -0.00046 -0.00021
Te13 0.00092 0.00121 0.00009
Te14 -0.00324 -0.00051 0.00413
Te15 -0.00065 0.00098 -0.00019
Te16 0.00022 -0.00127 0.00540
Te17 0.00057 0.00006 -0.00027
Te18 0.00053 -0.00209 0.00437
Te19 0.00077 0.00089 0.00010
Te20 -0.00193 -0.01170 0.00522
Te21 0.00109 0.00017 -0.00130
Te22 0.00106 0.00015 -0.00113
Te23 -0.00178 -0.00278 -0.00237
Te24 -0.00040 0.00059 0.00177
Te25 -0.00044 -0.00155 0.00083
Te26 -0.00016 -0.00090 -0.00121
Te27 0.00120 -0.00079 0.00043
Pb1 0.01318 -0.01384 0.00302
Pb2 0.00002 -0.00071 0.00286
Pb3 -0.00790 -0.01454 -0.00785

Te11 moved by 0.00021 0.00294 0.01471
Sr1 0.00010 -0.00091 0.00052
Sr2 -0.00045 0.00100 0.00128
Sr3 -0.00154 -0.00032 0.00144
Sn1 -0.00119 -0.00311 0.00235
Sn2 -0.00047 -0.00179 0.00283
Sn3 -0.00104 -0.00005 0.00193
Sn4 -0.00306 0.00016 0.04814
Sn5 -0.00066 -0.00115 -0.00089
Sn6 -0.00032 0.00061 -0.00082
Sn7 -0.00062 -0.00062 -0.00066
Sn8 -0.00037 -0.00055 0.00061
Sn9 0.00250 -0.00029 -0.00252
Te1 0.00010 0.00048 0.00007
Te2 -0.00118 -0.00121 -0.00272
Te3 0.00089 0.00008 0.00069
Te4 0.00148 0.00123 -0.00103
Te5 0.00174 -0.00100 -0.00141
Te6 -0.00084 -0.00075 -0.00097
Te7 0.00049 0.00182 0.00436
Te8 0.00066 0.00095 -0.00019
Te9 -0.00012 0.00195 0.00292
Te10 0.00053 -0.00022 0.00016
Te11 -0.00261 -0.01191 -0.08300
Te12 -0.00032 -0.00036 0.00022
Te13 0.00092 0.00184 0.00920
Te14 -0.00265 -0.00078 0.00395
Te15 -0.00062 0.00057 -0.00050
Te16 0.00011 0.00032 0.00104
Te17 0.00062 0.00009 -0.00048
Te18 0.00065 -0.00106 0.00276
Te19 0.00084 0.00134 0.00023
Te20 -0.00126 0.00614 0.00002
Te21 0.00112 0.00039 -0.00113
Te22 0.00101 0.00044 -0.00238
Te23 -0.00186 0.00140 0.00574
Te24 -0.00078 0.00038 -0.00158
Te25 -0.00045 0.00170 0.00013
Te26 -0.00015 -0.00081 -0.00053
Te27 -0.00009 0.00023 0.00829
Pb1 0.00198 0.00094 -0.00190
Pb2 0.00003 -0.00071 0.00267
Pb3 0.00683 0.00355 0.00116

Te11 moved by -0.00021 -0.00294 -0.01471
Sr1 0.00009 -0.00017 0.00227
Sr2 -0.00049 0.00001 0.00239
Sr3 -0.00140 -0.00015 0.00302
Sn1 -0.00105 -0.00131 -0.00069
Sn2 -0.00046 -0.00207 0.00226
Sn3 -0.00104 -0.00010 0.00091
Sn4 0.00231 -0.00169 -0.05629
Sn5 -0.00073 0.00016 0.00056
Sn6 -0.00022 -0.00015 -0.00571
Sn7 -0.00033 -0.00043 0.00651
Sn8 -0.00045 -0.00202 0.00034
Sn9 0.00245 0.00329 -0.00175
Te1 -0.00004 0.00068 -0.00006
Te2 -0.00083 -0.00161 -0.00122
Te3 0.00038 0.00006 -0.00250
Te4 0.00149 0.00138 -0.00078
Te5 0.00257 -0.00102 -0.00107
Te6 -0.00018 -0.00125 0.00187
Te7 0.00029 -0.00117 -0.00366
Te8 -0.00006 0.00087 -0.00303
Te9 -0.00164 0.00150 -0.00029
Te10 0.00049 0.00031 -0.00252
Te11 -0.00017 0.01192 0.08890
Te12 -0.00057 -0.00026 -0.00155
Te13 0.00090 0.00179 -0.00912
Te14 -0.00307 0.00291 -0.00245
Te15 -0.00057 0.00096 0.00083
Te16 0.00007 0.00145 -0.00203
Te17 0.00045 -0.00002 -0.00081
Te18 -0.00048 -0.00124 0.00132
Te19 0.00073 0.00073 -0.00158
Te20 -0.00131 -0.00341 0.00415
Te21 0.00084 0.00004 -0.00192
Te22 0.00107 0.00033 -0.00143
Te23 -0.00217 -0.00366 -0.00347
Te24 0.00003 0.00078 0.00289
Te25 -0.00040 0.00061 0.00141
Te26 -0.00025 -0.00085 -0.00124
Te27 0.00234 -0.00005 -0.00709
Pb1 0.00255 -0.00152 -0.00408
Pb2 0.00004 -0.00073 0.00236
Pb3 -0.00116 -0.00491 -0.00566

Te12 moved by 0.01500 0.00000 -0.00001
Sr1 0.02761 -0.00180 0.00109
Sr2 0.02781 0.00152 0.00146
Sr3 -0.00144 -0.00025 0.00222
Sn1 -0.00125 -0.00221 0.00083
Sn2 -0.00050 -0.00201 0.00264
Sn3 -0.00109 -0.00003 0.00148
Sn4 -0.00047 -0.00081 -0.00252
Sn5 -0.00076 -0.00040 -0.00020
Sn6 -0.00031 0.00022 -0.00323
Sn7 -0.00046 -0.00062 0.00246
Sn8 -0.00095 -0.00146 0.00067
Sn9 0.00240 0.00152 -0.00202
Te1 0.00007 0.00055 -0.00003
Te2 -0.00105 -0.00150 -0.00195
Te3 0.00102 0.00010 -0.00093
Te4 0.00153 0.00128 -0.00093
Te5 0.00301 -0.00102 -0.00128
Te6 0.00383 -0.00093 0.00188
Te7 0.00039 0.00034 0.00050
Te8 0.00240 -0.00013 0.00077
Te9 -0.00103 0.00216 0.00135
Te10 0.00050 0.00013 -0.00122
Te11 -0.00125 0.00015 0.00143
Te12 -0.06528 0.00154 -0.00262
Te13 0.00119 0.00180 0.00038
Te14 -0.00285 0.00107 0.00083
Te15 -0.00045 0.00045 -0.00023
Te16 0.00017 0.00090 -0.00050
Te17 0.00225 -0.00007 -0.00097
Te18 0.00001 -0.00164 0.00214
Te19 0.00049 0.00071 -0.00125
Te20 -0.00131 0.00141 0.00209
Te21 0.00141 0.00044 -0.00153
Te22 0.00130 0.00039 -0.00206
Te23 -0.00201 -0.00114 0.00117
Te24 0.00009 0.00072 0.00050
Te25 -0.00040 0.00115 0.00067
Te26 -0.00075 -0.00087 -0.00084
Te27 0.00114 0.00009 0.00050
Pb1 0.00230 -0.00018 -0.00302
Pb2 -0.00004 -0.00070 0.00251
Pb3 0.00276 -0.00086 -0.00224

Te12 moved by -0.01500 0.00000 0.00001
Sr1 -0.02741 -0.00040 0.00127
Sr2 -0.02873 0.00063 0.00176
Sr3 -0.00149 -0.00022 0.00224
Sn1 -0.00099 -0.00221 0.00090
Sn2 -0.00043 -0.00182 0.00244
Sn3 -0.00098 -0.00010 0.00139
Sn4 -0.00046 -0.00083 -0.00229
Sn5 -0.00063 -0.00055 -0.00011
Sn6 -0.00024 0.00024 -0.00325
Sn7 -0.00049 -0.00047 0.00338
Sn8 0.00013 -0.00116 0.00033
Sn9 0.00255 0.00152 -0.00227
Te1 0.00000 0.00060 0.00002
Te2 -0.00096 -0.00142 -0.00205
Te3 0.00026 0.00007 -0.00088
Te4 0.00144 0.00132 -0.00090
Te5 0.00131 -0.00100 -0.00115
Te6 -0.00487 -0.00107 -0.00115
Te7 0.00041 0.00036 0.00033
Te8 -0.00182 0.00189 -0.00394
Te9 -0.00073 0.00123 0.00126
Te10 0.00052 -0.00006 -0.00118
Te11 -0.00139 0.00019 0.00118
Te12 0.06439 -0.00218 0.00239
Te13 0.00064 0.00185 -0.00033
Te14 -0.00288 0.00108 0.00058
Te15 -0.00073 0.00110 0.00059
Te16 0.00002 0.00086 -0.00047
Te17 -0.00117 0.00019 -0.00028
Te18 0.00017 -0.00061 0.00192
Te19 0.00108 0.00138 -0.00021
Te20 -0.00126 0.00134 0.00202
Te21 0.00055 -0.00005 -0.00151
Te22 0.00078 0.00039 -0.00176
Te23 -0.00204 -0.00118 0.00095
Te24 -0.00084 0.00044 0.00083
Te25 -0.00045 0.00115 0.00086
Te26 0.00035 -0.00078 -0.00093
Te27 0.00116 0.00010 0.00048
Pb1 0.00229 -0.00039 -0.00287
Pb2 0.00012 -0.00072 0.00255
Pb3 0.00282 -0.00070 -0.00213

Te12 moved by 0.00001 0.01500 0.00001
Sr1 -0.00038 0.02800 0.01074
Sr2 -0.00044 0.03024 -0.00804
Sr3 -0.00146 -0.00204 0.00221
Sn1 -0.00112 -0.00232 0.00087
Sn2 -0.00045 -0.00170 0.00039
Sn3 -0.00100 -0.00035 0.00102
Sn4 -0.00045 -0.00075 -0.00193
Sn5 -0.00069 -0.00074 0.00026
Sn6 -0.00025 0.00023 -0.00372
Sn7 -0.00039 -0.00025 0.00513
Sn8 -0.00039 -0.00141 0.00037
Sn9 0.00256 0.00161 -0.00224
Te1 0.00019 0.00045 0.00086
Te2 -0.00100 -0.00140 -0.00189
Te3 0.00053 0.00547 -0.00151
Te4 0.00146 0.00147 -0.00085
Te5 0.00212 -0.00171 -0.00132
Te6 -0.00095 0.00534 0.00025
Te7 0.00040 0.00026 -0.00011
Te8 -0.00003 0.00310 -0.00776
Te9 -0.00105 0.00214 0.00243
Te10 0.00066 -0.00011 -0.00209
Te11 -0.00134 0.00033 0.00123
Te12 0.00135 -0.07572 0.00042
Te13 0.00086 0.00202 -0.00115
Te14 -0.00264 0.00124 0.00022
Te15 -0.00111 -0.00027 -0.00181
Te16 0.00004 0.00112 -0.00041
Te17 0.00071 0.00183 0.00522
Te18 0.00029 -0.00082 0.00092
Te19 0.00049 0.00084 -0.00049
Te20 -0.00133 0.00132 0.00200
Te21 0.00121 0.00557 -0.00084
Te22 0.00100 0.00060 -0.00083
Te23 -0.00222 -0.00108 0.00152
Te24 -0.00107 -0.00028 0.00262
Te25 -0.00049 0.00106 0.00118
Te26 0.00017 -0.00110 -0.00090
Te27 0.00117 0.00022 0.00053
Pb1 0.00217 -0.00044 -0.00254
Pb2 -0.00001 -0.00106 0.00251
Pb3 0.00290 -0.00091 -0.00244

Te12 moved by -0.00001 -0.01500 -0.00001
Sr1 0.00059 -0.02984 -0.00839
Sr2 -0.00049 -0.02847 0.01126
Sr3 -0.00147 0.00157 0.00227
Sn1 -0.00112 -0.00210 0.00086
Sn2 -0.00048 -0.00214 0.00471
Sn3 -0.00107 0.00022 0.00185
Sn4 -0.00049 -0.00089 -0.00289
Sn5 -0.00069 -0.00022 -0.00057
Sn6 -0.00030 0.00023 -0.00277
Sn7 -0.00055 -0.00082 0.00071
Sn8 -0.00043 -0.00121 0.00062
Sn9 0.00238 0.00144 -0.00202
Te1 -0.00012 0.00070 -0.00086
Te2 -0.00101 -0.00151 -0.00210
Te3 0.00075 -0.00542 -0.00031
Te4 0.00150 0.00113 -0.00098
Te5 0.00219 -0.00030 -0.00122
Te6 -0.00009 -0.00734 0.00044
Te7 0.00040 0.00044 0.00093
Te8 0.00065 -0.00130 0.00459
Te9 -0.00071 0.00134 0.00025
Te10 0.00037 0.00019 -0.00031
Te11 -0.00130 0.00001 0.00139
Te12 -0.00227 0.07510 -0.00065
Te13 0.00097 0.00162 0.00120
Te14 -0.00308 0.00092 0.00122
Te15 -0.00006 0.00181 0.00214
Te16 0.00015 0.00064 -0.00055
Te17 0.00035 -0.00176 -0.00647
Te18 -0.00012 -0.00152 0.00321
Te19 0.00109 0.00126 -0.00094
Te20 -0.00123 0.00143 0.00212
Te21 0.00076 -0.00505 -0.00221
Te22 0.00107 0.00017 -0.00300
Te23 -0.00183 -0.00126 0.00063
Te24 0.00032 0.00144 -0.00132
Te25 -0.00037 0.00124 0.00034
Te26 -0.00057 -0.00054 -0.00087
Te27 0.00114 -0.00003 0.00044
Pb1 0.00242 -0.00013 -0.00337
Pb2 0.00009 -0.00036 0.00255
Pb3 0.00268 -0.00066 -0.00195

Te12 moved by 0.00021 0.00294 0.01471
Sr1 0.00016 0.01054 0.00720
Sr2 0.00012 0.00063 0.00377
Sr3 -0.00145 -0.00062 0.00212
Sn1 -0.00112 -0.00215 0.00038
Sn2 -0.00039 -0.00478 0.00198
Sn3 -0.00109 -0.00088 0.00094
Sn4 -0.00049 -0.00014 -0.00330
Sn5 -0.00070 0.00024 -0.00031
Sn6 -0.00026 -0.00051 -0.00446
Sn7 -0.00053 0.00241 0.00337
Sn8 -0.00045 -0.00124 -0.00292
Sn9 0.00307 0.00106 -0.00420
Te1 -0.00002 0.00070 -0.00019
Te2 -0.00094 -0.00144 -0.00161
Te3 0.00054 0.00192 -0.00249
Te4 0.00152 0.00130 -0.00078
Te5 0.00157 -0.00114 0.00570
Te6 0.00095 0.00009 0.05924
Te7 0.00041 0.00046 0.00080
Te8 0.00147 -0.00283 0.00055
Te9 -0.00054 0.00373 0.00537
Te10 0.00051 -0.00009 -0.00186
Te11 -0.00103 -0.00024 0.00226
Te12 -0.00358 -0.01426 -0.09730
Te13 0.00104 0.00083 0.00114
Te14 -0.00325 0.00152 0.00126
Te15 -0.00138 -0.00042 0.00068
Te16 0.00016 0.00077 0.00231
Te17 0.00070 0.00415 0.00403
Te18 0.00053 -0.00309 0.00571
Te19 0.00043 0.00100 0.01070
Te20 -0.00113 0.00186 0.00327
Te21 0.00108 0.00050 -0.00273
Te22 0.00109 0.00144 -0.00025
Te23 -0.00256 -0.00154 0.00178
Te24 -0.00075 0.00198 0.00209
Te25 -0.00047 0.00111 0.00174
Te26 0.00025 -0.00141 -0.00151
Te27 0.00160 0.00005 0.00061
Pb1 0.00206 0.00066 -0.00376
Pb2 0.00006 -0.00082 0.00238
Pb3 0.00279 -0.00133 -0.00369

Te12 moved by -0.00021 -0.00294 -0.01471
Sr1 0.00001 -0.01182 -0.00433
Sr2 -0.00107 0.00021 0.00001
Sr3 -0.00148 0.00015 0.00233
Sn1 -0.00112 -0.00227 0.00136
Sn2 -0.00054 0.00090 0.00308
Sn3 -0.00098 0.00076 0.00193
Sn4 -0.00045 -0.00150 -0.00152
Sn5 -0.00068 -0.00120 0.00000
Sn6 -0.00029 0.00097 -0.00203
Sn7 -0.00042 -0.00344 0.00246
Sn8 -0.00038 -0.00137 0.00375
Sn9 0.00186 0.00199 -0.00006
Te1 0.00008 0.00043 0.00018
Te2 -0.00107 -0.00148 -0.00238
Te3 0.00073 -0.00175 0.00066
Te4 0.00144 0.00129 -0.00106
Te5 0.00274 -0.00087 -0.00832
Te6 -0.00177 -0.00222 -0.05434
Te7 0.00039 0.00024 0.00003
Te8 -0.00083 0.00463 -0.00365
Te9 -0.00121 -0.00036 -0.00281
Te10 0.00051 0.00017 -0.00056
Te11 -0.00162 0.00058 0.00035
Te12 0.00257 0.01413 0.09150
Te13 0.00079 0.00282 -0.00107
Te14 -0.00249 0.00065 0.00018
Te15 0.00021 0.00197 -0.00032
Te16 0.00002 0.00100 -0.00320
Te17 0.00031 -0.00404 -0.00512
Te18 -0.00035 0.00084 -0.00167
Te19 0.00112 0.00110 -0.01161
Te20 -0.00144 0.00089 0.00084
Te21 0.00088 -0.00010 -0.00034
Te22 0.00099 -0.00067 -0.00356
Te23 -0.00150 -0.00080 0.00036
Te24 -0.00001 -0.00081 -0.00077
Te25 -0.00039 0.00118 -0.00022
Te26 -0.00064 -0.00024 -0.00028
Te27 0.00071 0.00013 0.00038
Pb1 0.00255 -0.00124 -0.00214
Pb2 0.00001 -0.00060 0.00267
Pb3 0.00280 -0.00023 -0.00071

Te13 moved by 0.01500 0.00000 -0.00001
Sr1 -0.00007 -0.00055 0.00141
Sr2 -0.00049 0.00056 0.00183
Sr3 -0.00149 -0.00030 0.00221
Sn1 -0.00230 -0.00217 0.00092
Sn2 -0.00135 -0.00187 0.00257
Sn3 -0.00791 -0.00009 0.00146
Sn4 -0.00081 -0.00081 -0.00226
Sn5 0.00599 -0.00201 0.00006
Sn6 -0.00144 0.00019 -0.00319
Sn7 0.00203 -0.00049 0.00249
Sn8 0.00757 0.00029 0.00069
Sn9 0.00238 0.00151 -0.00221
Te1 0.00281 0.00064 -0.00006
Te2 -0.00090 -0.00145 -0.00201
Te3 0.00092 0.00015 -0.00072
Te4 0.01469 0.00132 -0.00095
Te5 0.00214 -0.00100 -0.00123
Te6 -0.00084 -0.00092 0.00045
Te7 0.00209 0.00032 0.00053
Te8 0.00065 0.00093 -0.00196
Te9 -0.00087 0.00171 0.00137
Te10 0.00312 0.00008 -0.00127
Te11 -0.00056 0.00016 0.00130
Te12 -0.00017 -0.00036 -0.00054
Te13 -0.04494 0.00177 0.00008
Te14 -0.00291 0.00101 0.00085
Te15 -0.00058 0.00076 0.00029
Te16 0.00178 0.00091 -0.00031
Te17 0.00039 0.00003 -0.00070
Te18 0.00007 -0.00115 0.00210
Te19 0.00293 0.00100 -0.00081
Te20 -0.00114 0.00138 0.00205
Te21 0.00099 0.00021 -0.00160
Te22 0.01424 0.00031 -0.00193
Te23 -0.00207 -0.00108 0.00125
Te24 -0.00068 0.00048 0.00061
Te25 0.00202 0.00116 0.00075
Te26 -0.00031 -0.00082 -0.00090
Te27 0.00124 0.00010 0.00036
Pb1 0.00209 -0.00020 -0.00311
Pb2 -0.00088 -0.00082 0.00253
Pb3 0.00256 -0.00089 -0.00239

Te13 moved by -0.01500 0.00000 0.00001
Sr1 0.00026 -0.00053 0.00138
Sr2 -0.00045 0.00044 0.00184
Sr3 -0.00144 -0.00017 0.00225
Sn1 0.00006 -0.00224 0.00080
Sn2 0.00042 -0.00199 0.00253
Sn3 0.00585 -0.00006 0.00140
Sn4 -0.00012 -0.00083 -0.00252
Sn5 -0.00732 0.00018 -0.00031
Sn6 0.00089 0.00026 -0.00330
Sn7 -0.00299 -0.00056 0.00329
Sn8 -0.00833 -0.00196 0.00034
Sn9 0.00257 0.00153 -0.00208
Te1 -0.00275 0.00051 0.00005
Te2 -0.00111 -0.00147 -0.00199
Te3 0.00036 0.00000 -0.00109
Te4 -0.01174 0.00119 -0.00088
Te5 0.00217 -0.00101 -0.00124
Te6 -0.00019 -0.00107 0.00046
Te7 -0.00130 0.00030 0.00032
Te8 -0.00004 0.00089 -0.00114
Te9 -0.00089 0.00172 0.00128
Te10 -0.00210 -0.00009 -0.00116
Te11 -0.00208 0.00017 0.00131
Te12 -0.00072 -0.00025 -0.00080
Te13 0.04670 0.00180 -0.00015
Te14 -0.00283 0.00115 0.00059
Te15 -0.00061 0.00078 0.00005
Te16 -0.00159 0.00092 -0.00061
Te17 0.00069 0.00003 -0.00059
Te18 0.00010 -0.00115 0.00200
Te19 -0.00136 0.00117 -0.00059
Te20 -0.00143 0.00137 0.00206
Te21 0.00097 0.00021 -0.00145
Te22 -0.01218 0.00056 -0.00190
Te23 -0.00198 -0.00124 0.00091
Te24 -0.00009 0.00067 0.00071
Te25 -0.00288 0.00114 0.00077
Te26 -0.00008 -0.00082 -0.00087
Te27 0.00107 0.00008 0.00063
Pb1 0.00251 -0.00035 -0.00280
Pb2 0.00095 -0.00061 0.00252
Pb3 0.00302 -0.00069 -0.00202

Te13 moved by 0.00001 0.01500 0.00001
Sr1 0.00008 -0.00025 0.00146
Sr2 -0.00047 0.00020 0.00195
Sr3 -0.00147 -0.00040 0.00217
Sn1 -0.00112 -0.00414 0.00275
Sn2 -0.00043 -0.00320 0.00472
Sn3 -0.00102 -0.01413 0.00118
Sn4 -0.00047 0.00020 -0.00220
Sn5 -0.00149 0.00738 -0.00022
Sn6 -0.00027 -0.00170 -0.00522
Sn7 -0.00051 0.00319 0.00239
Sn8 0.00043 0.00945 0.00079
Sn9 0.00246 0.00147 -0.00206
Te1 0.00009 0.00440 -0.00018
Te2 -0.00098 -0.00118 -0.00189
Te3 0.00068 0.00019 -0.00005
Te4 0.00128 0.01835 0.00009
Te5 0.00219 -0.00097 -0.00140
Te6 -0.00049 -0.00122 0.00163
Te7 0.00045 0.00179 -0.00199
Te8 0.00032 0.00139 -0.00174
Te9 -0.00087 0.00166 0.00128
Te10 0.00069 0.00237 0.00085
Te11 -0.00133 0.00078 0.00121
Te12 -0.00047 -0.00010 -0.00171
Te13 0.00081 -0.04918 0.00020
Te14 -0.00276 0.00110 0.00052
Te15 -0.00059 0.00062 0.00024
Te16 0.00006 0.00254 0.00223
Te17 0.00047 -0.00027 -0.00106
Te18 0.00003 -0.00119 0.00199
Te19 0.00072 0.00305 -0.00264
Te20 -0.00133 0.00166 0.00194
Te21 0.00100 0.00037 -0.00155
Te22 0.00119 0.01744 -0.00276
Te23 -0.00207 -0.00110 0.00138
Te24 -0.00042 0.00042 -0.00048
Te25 -0.00042 0.00421 0.00077
Te26 -0.00020 -0.00102 -0.00045
Te27 0.00112 0.00015 0.00052
Pb1 0.00223 -0.00066 -0.00231
Pb2 -0.00003 -0.00253 0.00058
Pb3 0.00291 -0.00114 -0.00291

Te13 moved by -0.00001 -0.01500 -0.00001
Sr1 0.00011 -0.00083 0.00133
Sr2 -0.00047 0.00081 0.00171
Sr3 -0.00146 -0.00007 0.00229
Sn1 -0.00111 -0.00026 -0.00100
Sn2 -0.00050 -0.00066 0.00034
Sn3 -0.00105 0.01399 0.00169
Sn4 -0.00047 -0.00184 -0.00254
Sn5 0.00015 -0.00932 0.00000
Sn6 -0.00028 0.00215 -0.00124
Sn7 -0.00045 -0.00424 0.00333
Sn8 -0.00121 -0.01099 0.00028
Sn9 0.00248 0.00157 -0.00221
Te1 -0.00003 -0.00324 0.00019
Te2 -0.00103 -0.00173 -0.00212
Te3 0.00060 -0.00005 -0.00174
Te4 0.00169 -0.01586 -0.00193
Te5 0.00213 -0.00105 -0.00108
Te6 -0.00055 -0.00077 -0.00075
Te7 0.00035 -0.00118 0.00281
Te8 0.00029 0.00043 -0.00135
Te9 -0.00088 0.00178 0.00137
Te10 0.00033 -0.00236 -0.00324
Te11 -0.00131 -0.00044 0.00140
Te12 -0.00042 -0.00051 0.00039
Te13 0.00092 0.05275 -0.00029
Te14 -0.00297 0.00106 0.00092
Te15 -0.00060 0.00092 0.00009
Te16 0.00013 -0.00070 -0.00320
Te17 0.00061 0.00033 -0.00022
Te18 0.00015 -0.00111 0.00210
Te19 0.00085 -0.00090 0.00128
Te20 -0.00123 0.00109 0.00217
Te21 0.00096 0.00006 -0.00149
Te22 0.00089 -0.01657 -0.00106
Te23 -0.00198 -0.00123 0.00078
Te24 -0.00034 0.00073 0.00176
Te25 -0.00044 -0.00190 0.00073
Te26 -0.00019 -0.00063 -0.00132
Te27 0.00119 0.00004 0.00047
Pb1 0.00236 0.00010 -0.00358
Pb2 0.00010 0.00110 0.00443
Pb3 0.00267 -0.00045 -0.00147

Te13 moved by 0.00021 0.00294 0.01471
Sr1 0.00012 -0.00050 -0.00027
Sr2 -0.00047 0.00114 0.00170
Sr3 -0.00153 -0.00096 0.00194
Sn1 -0.00124 -0.00207 0.00120
Sn2 -0.00041 -0.00115 0.00229
Sn3 -0.00115 -0.00279 0.00018
Sn4 -0.00004 -0.00052 0.00399
Sn5 -0.00096 0.00272 0.00387
Sn6 -0.00038 -0.00075 -0.00374
Sn7 -0.00120 -0.00014 0.02364
Sn8 -0.00033 -0.00075 0.00510
Sn9 0.00246 0.00152 -0.00216
Te1 0.00006 0.00184 0.00098
Te2 -0.00113 -0.00220 -0.00250
Te3 0.00107 0.00126 0.00092
Te4 0.00164 0.00378 0.00053
Te5 0.00205 -0.00104 -0.00095
Te6 -0.00157 0.00150 0.00006
Te7 0.00045 0.00069 0.00233
Te8 0.00180 0.00126 0.00728
Te9 -0.00073 0.00159 0.00178
Te10 0.00038 0.00205 0.00160
Te11 -0.00097 0.00028 0.01051
Te12 -0.00010 -0.00143 0.00046
Te13 0.00033 -0.00794 -0.06326
Te14 -0.00305 0.00103 0.00150
Te15 -0.00103 0.00056 -0.00015
Te16 0.00014 0.00116 0.00259
Te17 0.00123 0.00014 -0.00104
Te18 0.00014 -0.00105 0.00236
Te19 0.00061 -0.00065 0.00085
Te20 -0.00141 0.00219 0.00167
Te21 0.00106 0.00039 -0.00148
Te22 0.00125 0.00428 -0.00052
Te23 -0.00234 -0.00105 0.00213
Te24 -0.00140 -0.00198 -0.00032
Te25 -0.00025 0.00171 0.00120
Te26 0.00043 -0.00100 -0.00094
Te27 0.00137 0.00010 0.00131
Pb1 0.00225 0.00187 -0.00434
Pb2 0.00002 -0.00200 0.00174
Pb3 0.00284 -0.00307 -0.00403

Te13 moved by -0.00021 -0.00294 -0.01471
Sr1 0.00006 -0.00058 0.00307
Sr2 -0.00047 -0.00013 0.00196
Sr3 -0.00140 0.00049 0.00252
Sn1 -0.00101 -0.00238 0.00055
Sn2 -0.00053 -0.00270 0.00281
Sn3 -0.00092 0.00264 0.00268
Sn4 -0.00088 -0.00112 -0.00810
Sn5 -0.00043 -0.00379 -0.00422
Sn6 -0.00017 0.00121 -0.00272
Sn7 0.00027 -0.00086 -0.01951
Sn8 -0.00049 -0.00175 -0.00419
Sn9 0.00248 0.00151 -0.00212
Te1 0.00000 -0.00070 -0.00102
Te2 -0.00088 -0.00072 -0.00149
Te3 0.00020 -0.00110 -0.00277
Te4 0.00133 -0.00108 -0.00234
Te5 0.00226 -0.00098 -0.00153
Te6 0.00055 -0.00349 0.00090
Te7 0.00035 0.00003 -0.00136
Te8 -0.00121 0.00055 -0.01059
Te9 -0.00103 0.00184 0.00088
Te10 0.00064 -0.00196 -0.00419
Te11 -0.00168 0.00006 -0.00777
Te12 -0.00079 0.00081 -0.00180
Te13 0.00149 0.01151 0.06427
Te14 -0.00268 0.00112 -0.00006
Te15 -0.00015 0.00099 0.00050
Te16 0.00006 0.00061 -0.00333
Te17 -0.00016 -0.00007 -0.00025
Te18 0.00003 -0.00125 0.00175
Te19 0.00096 0.00272 -0.00234
Te20 -0.00116 0.00058 0.00246
Te21 0.00090 0.00003 -0.00157
Te22 0.00083 -0.00358 -0.00331
Te23 -0.00171 -0.00126 0.00003
Te24 0.00065 0.00314 0.00171
Te25 -0.00060 0.00061 0.00034
Te26 -0.00082 -0.00065 -0.00083
Te27 0.00094 0.00009 -0.00033
Pb1 0.00235 -0.00244 -0.00158
Pb2 0.00005 0.00055 0.00329
Pb3 0.00275 0.00150 -0.00040

Te14 moved by 0.01500 0.00000 -0.00001
Sr1 0.00008 -0.00135 0.00133
Sr2 -0.00067 0.00034 0.00414
Sr3 -0.00138 0.00054 0.00189
Sn1 -0.00091 -0.00199 0.00079
Sn2 -0.00048 -0.00199 0.00268
Sn3 -0.00105 0.00001 0.00144
Sn4 -0.00022 -0.00105 -0.00203
Sn5 -0.00062 -0.00047 0.00022
Sn6 -0.00022 0.00023 -0.00319
Sn7 -0.00044 -0.00069 0.00308
Sn8 -0.00036 -0.00141 0.00069
Sn9 0.00251 0.00137 -0.00415
Te1 0.00002 0.00061 -0.00041
Te2 0.00041 -0.00271 -0.00191
Te3 0.00067 0.00004 -0.00069
Te4 0.00145 0.00118 -0.00087
Te5 -0.00566 0.00673 -0.00074
Te6 -0.00044 -0.00099 0.00143
Te7 0.00028 0.00042 -0.00061
Te8 0.00023 0.00085 -0.00180
Te9 0.02261 0.00000 0.00181
Te10 0.00043 0.00005 -0.00125
Te11 0.00022 0.00052 0.00145
Te12 -0.00043 -0.00008 -0.00111
Te13 0.00087 0.00192 -0.00018
Te14 -0.04533 -0.00024 0.00627
Te15 0.00018 0.00045 0.00118
Te16 0.00021 0.00085 -0.00069
Te17 0.00054 0.00013 -0.00093
Te18 0.01088 0.00069 0.00166
Te19 0.00079 0.00111 -0.00118
Te20 -0.00144 0.00176 0.00216
Te21 0.00174 0.00023 -0.00225
Te22 0.00103 0.00040 -0.00205
Te23 -0.02115 -0.00644 0.00094
Te24 -0.00032 0.00070 0.00050
Te25 -0.00037 0.00108 0.00116
Te26 -0.00025 -0.00082 -0.00102
Te27 0.02881 -0.00207 0.00070
Pb1 0.00505 0.00210 -0.00945
Pb2 0.00004 -0.00057 0.00256
Pb3 0.00269 -0.00142 -0.00158

Te14 moved by -0.01500 0.00000 0.00001
Sr1 0.00011 0.00026 0.00144
Sr2 -0.00027 0.00060 -0.00043
Sr3 -0.00157 -0.00094 0.00255
Sn1 -0.00133 -0.00242 0.00091
Sn2 -0.00046 -0.00189 0.00243
Sn3 -0.00102 -0.00015 0.00143
Sn4 -0.00072 -0.00058 -0.00280
Sn5 -0.00076 -0.00048 -0.00053
Sn6 -0.00033 0.00023 -0.00330
Sn7 -0.00051 -0.00036 0.00277
Sn8 -0.00046 -0.00121 0.00029
Sn9 0.00244 0.00165 -0.00014
Te1 0.00004 0.00055 0.00039
Te2 -0.00244 -0.00019 -0.00205
Te3 0.00061 0.00010 -0.00112
Te4 0.00152 0.00142 -0.00095
Te5 0.00945 -0.00919 -0.00171
Te6 -0.00058 -0.00101 -0.00049
Te7 0.00052 0.00027 0.00143
Te8 0.00036 0.00096 -0.00142
Te9 -0.02384 0.00350 0.00083
Te10 0.00059 0.00001 -0.00116
Te11 -0.00286 -0.00020 0.00121
Te12 -0.00046 -0.00052 -0.00024
Te13 0.00096 0.00171 0.00024
Te14 0.04025 0.00169 -0.00478
Te15 -0.00137 0.00109 -0.00079
Te16 -0.00002 0.00091 -0.00027
Te17 0.00053 -0.00006 -0.00037
Te18 -0.01064 -0.00321 0.00252
Te19 0.00079 0.00099 -0.00020
Te20 -0.00113 0.00101 0.00196
Te21 0.00023 0.00019 -0.00080
Te22 0.00105 0.00038 -0.00178
Te23 0.01696 0.00445 0.00121
Te24 -0.00043 0.00047 0.00082
Te25 -0.00049 0.00122 0.00036
Te26 -0.00015 -0.00083 -0.00077
Te27 -0.02708 0.00323 0.00041
Pb1 -0.00041 -0.00266 0.00318
Pb2 0.00003 -0.00085 0.00250
Pb3 0.00289 -0.00015 -0.00278

Te14 moved by 0.00001 0.01500 0.00001
Sr1 0.00004 -0.00114 0.00064
Sr2 -0.00061 0.00574 -0.00818
Sr3 -0.00111 0.00490 0.00957
Sn1 -0.00110 -0.00198 0.00122
Sn2 -0.00045 -0.00198 0.00257
Sn3 -0.00104 -0.00007 0.00143
Sn4 -0.00059 -0.00063 -0.00184
Sn5 -0.00067 -0.00046 -0.00007
Sn6 -0.00028 0.00010 -0.00289
Sn7 -0.00047 -0.00055 0.00290
Sn8 -0.00040 -0.00138 0.00058
Sn9 0.00259 0.00169 -0.00139
Te1 0.00005 0.00056 0.00030
Te2 -0.00130 0.00022 -0.00060
Te3 0.00063 0.00024 -0.00085
Te4 0.00153 0.00133 -0.00085
Te5 0.01271 -0.00397 -0.00141
Te6 -0.00055 -0.00113 -0.00009
Te7 0.00039 0.00022 0.00003
Te8 0.00035 0.00092 -0.00152
Te9 -0.00304 0.01571 0.00077
Te10 0.00051 0.00012 -0.00103
Te11 -0.00156 0.00173 -0.00089
Te12 -0.00045 -0.00015 -0.00024
Te13 0.00085 0.00184 -0.00002
Te14 -0.00339 -0.06730 0.00141
Te15 -0.00059 0.00141 -0.00035
Te16 0.00007 0.00106 -0.00085
Te17 0.00054 0.00000 -0.00062
Te18 -0.00342 0.01883 0.00462
Te19 0.00077 0.00110 -0.00037
Te20 -0.00128 0.00147 0.00173
Te21 0.00079 -0.00075 -0.00138
Te22 0.00103 0.00044 -0.00197
Te23 0.00234 -0.00521 0.00132
Te24 -0.00038 0.00031 0.00016
Te25 -0.00039 0.00130 0.00053
Te26 -0.00024 -0.00072 -0.00055
Te27 -0.00650 0.03164 -0.00088
Pb1 0.00213 -0.00443 -0.00199
Pb2 0.00003 -0.00073 0.00240
Pb3 0.00246 -0.00030 -0.00132

Te14 moved by -0.00001 -0.01500 -0.00001
Sr1 0.00014 0.00007 0.00207
Sr2 -0.00031 -0.00497 0.01208
Sr3 -0.00183 -0.00516 -0.00492
Sn1 -0.00114 -0.00244 0.00051
Sn2 -0.00049 -0.00189 0.00253
Sn3 -0.00103 -0.00007 0.00144
Sn4 -0.00034 -0.00100 -0.00297
Sn5 -0.00071 -0.00049 -0.00026
Sn6 -0.00027 0.00035 -0.00356
Sn7 -0.00048 -0.00050 0.00295
Sn8 -0.00042 -0.00123 0.00039
Sn9 0.00235 0.00131 -0.00279
Te1 0.00001 0.00059 -0.00031
Te2 -0.00074 -0.00310 -0.00342
Te3 0.00065 -0.00009 -0.00094
Te4 0.00143 0.00127 -0.00098
Te5 -0.00870 0.00178 -0.00104
Te6 -0.00048 -0.00086 0.00095
Te7 0.00041 0.00047 0.00082
Te8 0.00025 0.00090 -0.00168
Te9 0.00137 -0.01225 0.00187
Te10 0.00052 -0.00004 -0.00135
Te11 -0.00111 -0.00145 0.00350
Te12 -0.00044 -0.00046 -0.00107
Te13 0.00098 0.00179 0.00008
Te14 -0.00139 0.06913 -0.00029
Te15 -0.00059 0.00013 0.00072
Te16 0.00012 0.00070 -0.00011
Te17 0.00053 0.00006 -0.00066
Te18 0.00358 -0.02207 -0.00060
Te19 0.00080 0.00100 -0.00098
Te20 -0.00131 0.00130 0.00237
Te21 0.00117 0.00117 -0.00175
Te22 0.00105 0.00035 -0.00186
Te23 -0.00624 0.00309 0.00084
Te24 -0.00037 0.00085 0.00111
Te25 -0.00047 0.00101 0.00097
Te26 -0.00016 -0.00092 -0.00121
Te27 0.00798 -0.03022 0.00180
Pb1 0.00251 0.00386 -0.00393
Pb2 0.00004 -0.00069 0.00265
Pb3 0.00312 -0.00126 -0.00294

Te14 moved by 0.00021 0.00294 0.01471
Sr1 0.00018 -0.00077 0.00144
Sr2 -0.00094 -0.00297 0.00725
Sr3 -0.00086 0.00494 0.01050
Sn1 -0.00125 -0.00222 -0.00069
Sn2 -0.00047 -0.00160 0.00217
Sn3 -0.00098 -0.00028 0.00040
Sn4 -0.00059 -0.00079 -0.00381
Sn5 -0.00087 -0.00057 -0.00112
Sn6 -0.00029 0.00023 -0.00364
Sn7 -0.00051 -0.00046 0.00240
Sn8 -0.00046 -0.00107 0.00012
Sn9 0.00265 0.00010 -0.00156
Te1 0.00017 0.00049 0.00238
Te2 -0.00193 0.00253 0.00210
Te3 0.00087 0.00067 -0.00011
Te4 0.00155 0.00165 0.00005
Te5 0.00407 -0.00110 -0.00216
Te6 -0.00085 -0.00080 -0.00073
Te7 0.00055 0.00034 0.00227
Te8 0.00061 0.00093 -0.00111
Te9 -0.00104 0.00436 -0.00011
Te10 0.00054 0.00016 -0.00058
Te11 -0.00255 -0.00282 0.00475
Te12 -0.00032 -0.00076 0.00004
Te13 0.00103 0.00163 0.00083
Te14 0.00151 -0.01147 -0.04819
Te15 -0.00081 0.00090 -0.00348
Te16 0.00003 0.00097 -0.00001
Te17 0.00063 0.00012 0.00010
Te18 -0.00022 0.00508 0.00727
Te19 0.00077 0.00087 -0.00010
Te20 -0.00118 0.00143 0.00220
Te21 0.00144 -0.00012 0.00582
Te22 0.00103 0.00031 -0.00157
Te23 -0.00161 -0.00264 0.00005
Te24 -0.00068 0.00026 -0.00070
Te25 -0.00048 0.00120 0.00147
Te26 -0.00016 -0.00084 0.00004
Te27 -0.00195 0.00392 0.00630
Pb1 0.00066 -0.00173 0.00950
Pb2 0.00004 -0.00101 0.00186
Pb3 0.00268 0.00094 -0.00161

Te14 moved by -0.00021 -0.00294 -0.01471
Sr1 0.00001 -0.00031 0.00135
Sr2 -0.00001 0.00372 -0.00334
Sr3 -0.00205 -0.00497 -0.00554
Sn1 -0.00099 -0.00220 0.00241
Sn2 -0.00046 -0.00227 0.00294
Sn3 -0.00109 0.00014 0.00244
Sn4 -0.00034 -0.00085 -0.00101
Sn5 -0.00052 -0.00038 0.00081
Sn6 -0.00026 0.00023 -0.00285
Sn7 -0.00044 -0.00059 0.00345
Sn8 -0.00037 -0.00154 0.00085
Sn9 0.00230 0.00294 -0.00274
Te1 -0.00010 0.00066 -0.00234
Te2 -0.00009 -0.00552 -0.00617
Te3 0.00041 -0.00052 -0.00171
Te4 0.00142 0.00094 -0.00187
Te5 0.00022 -0.00064 -0.00028
Te6 -0.00017 -0.00120 0.00166
Te7 0.00025 0.00036 -0.00148
Te8 -0.00001 0.00088 -0.00211
Te9 -0.00064 -0.00098 0.00278
Te10 0.00049 -0.00009 -0.00182
Te11 -0.00008 0.00320 -0.00216
Te12 -0.00057 0.00016 -0.00139
Te13 0.00080 0.00201 -0.00078
Te14 -0.00766 0.01361 0.04966
Te15 -0.00040 0.00064 0.00386
Te16 0.00016 0.00078 -0.00094
Te17 0.00044 -0.00004 -0.00139
Te18 0.00030 -0.00761 -0.00320
Te19 0.00081 0.00122 -0.00128
Te20 -0.00139 0.00132 0.00194
Te21 0.00054 0.00053 -0.00879
Te22 0.00105 0.00047 -0.00225
Te23 -0.00243 0.00009 0.00208
Te24 -0.00008 0.00090 0.00202
Te25 -0.00038 0.00110 0.00006
Te26 -0.00024 -0.00082 -0.00181
Te27 0.00427 -0.00369 -0.00536
Pb1 0.00436 0.00118 -0.01607
Pb2 0.00003 -0.00041 0.00319
Pb3 0.00290 -0.00248 -0.00280

Te15 moved by 0.01500 0.00000 -0.00001
Sr1 0.00015 -0.00050 0.00072
Sr2 -0.00040 0.00058 0.00168
Sr3 -0.00148 -0.00034 0.00194
Sn1 -0.00105 -0.00216 0.00078
Sn2 -0.00042 -0.00170 0.00232
Sn3 0.00009 -0.00003 0.00304
Sn4 -0.00035 -0.00079 -0.00234
Sn5 -0.00062 -0.00063 0.00027
Sn6 -0.00031 0.00019 -0.00341
Sn7 -0.00053 -0.00042 0.00427
Sn8 -0.00033 -0.00112 0.00085
Sn9 0.00238 0.00156 -0.00215
Te1 0.00278 0.00065 -0.00263
Te2 -0.00097 -0.00147 -0.00179
Te3 0.00079 0.00051 -0.00159
Te4 0.00121 0.00134 -0.00073
Te5 0.00216 -0.00101 -0.00101
Te6 -0.01006 0.00975 0.00030
Te7 0.00032 0.00040 0.00018
Te8 0.01444 0.00082 -0.00179
Te9 -0.00083 0.00179 0.00155
Te10 0.00063 -0.00003 -0.00168
Te11 -0.00128 0.00023 0.00128
Te12 -0.00030 -0.00082 -0.00136
Te13 0.00093 0.00183 -0.00042
Te14 -0.00209 0.00108 0.00050
Te15 -0.05562 -0.00048 0.00423
Te16 0.00004 0.00079 -0.00066
Te17 0.02673 0.00754 0.00027
Te18 0.00018 -0.00120 0.00233
Te19 0.00099 0.00091 -0.00117
Te20 -0.00130 0.00133 0.00234
Te21 0.00471 0.00025 -0.00456
Te22 0.00067 0.00033 -0.00154
Te23 -0.00210 -0.00120 0.00131
Te24 -0.00957 -0.00981 0.00051
Te25 -0.00045 0.00112 -0.00005
Te26 0.02400 -0.00736 0.00006
Te27 0.00130 0.00010 0.00072
Pb1 0.00221 -0.00032 -0.00294
Pb2 0.00057 -0.00096 0.00276
Pb3 0.00277 -0.00073 -0.00239

Te15 moved by -0.01500 0.00000 0.00001
Sr1 0.00004 -0.00058 0.00207
Sr2 -0.00055 0.00044 0.00196
Sr3 -0.00146 -0.00015 0.00249
Sn1 -0.00118 -0.00226 0.00096
Sn2 -0.00052 -0.00220 0.00289
Sn3 -0.00214 -0.00012 -0.00025
Sn4 -0.00059 -0.00084 -0.00247
Sn5 -0.00077 -0.00031 -0.00057
Sn6 -0.00024 0.00027 -0.00307
Sn7 -0.00041 -0.00064 0.00162
Sn8 -0.00049 -0.00150 0.00013
Sn9 0.00257 0.00148 -0.00214
Te1 -0.00267 0.00051 0.00272
Te2 -0.00105 -0.00144 -0.00221
Te3 0.00049 -0.00039 -0.00019
Te4 0.00176 0.00126 -0.00113
Te5 0.00215 -0.00101 -0.00146
Te6 0.00859 -0.01212 0.00064
Te7 0.00047 0.00029 0.00064
Te8 -0.01338 0.00100 -0.00143
Te9 -0.00092 0.00165 0.00110
Te10 0.00040 0.00008 -0.00075
Te11 -0.00137 0.00011 0.00135
Te12 -0.00058 0.00023 0.00006
Te13 0.00090 0.00181 0.00047
Te14 -0.00364 0.00108 0.00094
Te15 0.05573 0.00212 -0.00412
Te16 0.00015 0.00097 -0.00030
Te17 -0.02615 -0.00818 -0.00161
Te18 0.00000 -0.00110 0.00177
Te19 0.00059 0.00119 -0.00024
Te20 -0.00126 0.00142 0.00177
Te21 -0.00275 0.00018 0.00167
Te22 0.00141 0.00045 -0.00232
Te23 -0.00195 -0.00113 0.00084
Te24 0.00838 0.01134 0.00084
Te25 -0.00041 0.00118 0.00161
Te26 -0.02486 0.00633 -0.00192
Te27 0.00101 0.00009 0.00026
Pb1 0.00238 -0.00024 -0.00296
Pb2 -0.00050 -0.00045 0.00239
Pb3 0.00281 -0.00084 -0.00201

Te15 moved by 0.00001 0.01500 0.00001
Sr1 0.00008 -0.00040 0.00138
Sr2 -0.00045 0.00028 0.00602
Sr3 -0.00154 -0.00004 -0.00264
Sn1 -0.00117 -0.00220 0.00174
Sn2 -0.00016 -0.00230 -0.00820
Sn3 -0.00098 0.00033 0.00143
Sn4 -0.00045 -0.00065 -0.00233
Sn5 -0.00070 0.00006 0.00018
Sn6 -0.00023 0.00015 -0.00435
Sn7 -0.00042 0.00012 0.00293
Sn8 -0.00039 -0.00088 0.00040
Sn9 0.00249 0.00126 -0.00228
Te1 0.00004 0.00411 0.00000
Te2 -0.00097 -0.00139 -0.00219
Te3 0.00096 -0.00125 0.00020
Te4 0.00155 0.00114 -0.00395
Te5 0.00217 -0.00117 -0.00106
Te6 0.00655 -0.00170 0.00039
Te7 0.00041 0.00044 -0.00005
Te8 0.00008 0.01467 -0.00164
Te9 -0.00080 0.00181 0.00135
Te10 0.00062 -0.00040 -0.00206
Te11 -0.00128 -0.00004 0.00116
Te12 -0.00077 -0.00133 -0.00167
Te13 0.00090 0.00167 -0.00016
Te14 -0.00318 0.00172 0.00073
Te15 -0.00122 -0.07846 -0.00107
Te16 0.00009 0.00103 0.00007
Te17 0.00389 0.02880 0.00445
Te18 0.00031 -0.00084 0.00294
Te19 0.00053 0.00130 -0.00016
Te20 -0.00135 0.00151 0.00237
Te21 0.00097 0.00649 -0.00031
Te22 0.00095 0.00026 0.00123
Te23 -0.00209 -0.00141 0.00108
Te24 -0.00761 0.00049 0.00119
Te25 -0.00044 0.00070 0.00094
Te26 -0.00265 0.02686 -0.00525
Te27 0.00134 0.00045 -0.00019
Pb1 0.00226 0.00010 -0.00285
Pb2 -0.00020 -0.00043 0.01258
Pb3 0.00287 -0.00084 -0.00234

Te15 moved by -0.00001 -0.01500 -0.00001
Sr1 0.00010 -0.00068 0.00141
Sr2 -0.00049 0.00073 -0.00241
Sr3 -0.00139 -0.00044 0.00704
Sn1 -0.00107 -0.00222 0.00000
Sn2 -0.00077 -0.00159 0.01344
Sn3 -0.00109 -0.00048 0.00138
Sn4 -0.00048 -0.00098 -0.00248
Sn5 -0.00068 -0.00100 -0.00048
Sn6 -0.00032 0.00031 -0.00212
Sn7 -0.00053 -0.00116 0.00292
Sn8 -0.00043 -0.00175 0.00059
Sn9 0.00245 0.00178 -0.00201
Te1 0.00002 -0.00295 0.00007
Te2 -0.00104 -0.00153 -0.00181
Te3 0.00032 0.00137 -0.00201
Te4 0.00141 0.00146 0.00207
Te5 0.00215 -0.00084 -0.00141
Te6 -0.00760 -0.00032 0.00055
Te7 0.00039 0.00025 0.00086
Te8 0.00069 -0.01277 -0.00158
Te9 -0.00095 0.00162 0.00130
Te10 0.00039 0.00044 -0.00037
Te11 -0.00136 0.00037 0.00148
Te12 -0.00012 0.00074 0.00035
Te13 0.00092 0.00197 0.00021
Te14 -0.00254 0.00044 0.00072
Te15 0.00147 0.08011 0.00117
Te16 0.00010 0.00073 -0.00104
Te17 -0.00365 -0.03027 -0.00577
Te18 -0.00013 -0.00146 0.00117
Te19 0.00103 0.00082 -0.00123
Te20 -0.00121 0.00124 0.00175
Te21 0.00104 -0.00605 -0.00258
Te22 0.00113 0.00051 -0.00510
Te23 -0.00196 -0.00091 0.00108
Te24 0.00675 0.00057 0.00017
Te25 -0.00042 0.00161 0.00060
Te26 0.00156 -0.02704 0.00339
Te27 0.00097 -0.00027 0.00118
Pb1 0.00233 -0.00067 -0.00306
Pb2 0.00028 -0.00097 -0.00738
Pb3 0.00272 -0.00073 -0.00206

Te15 moved by 0.00021 0.00294 0.01471
Sr1 0.00020 -0.00060 0.00169
Sr2 -0.00045 0.01127 0.00586
Sr3 -0.00146 -0.01111 0.00443
Sn1 -0.00117 -0.00138 0.00199
Sn2 -0.00107 -0.01083 -0.00184
Sn3 -0.00179 0.00024 0.01098
Sn4 -0.00044 -0.00070 -0.00136
Sn5 -0.00077 0.00049 0.00053
Sn6 -0.00029 -0.00067 -0.00273
Sn7 -0.00069 -0.00083 0.00325
Sn8 -0.00049 -0.00226 0.00104
Sn9 0.00154 0.00188 0.00012
Te1 -0.00005 0.00245 0.00497
Te2 -0.00099 -0.00274 -0.00373
Te3 0.00026 0.00190 -0.00005
Te4 0.00176 0.00000 -0.00166
Te5 0.00192 -0.00110 -0.00259
Te6 0.00000 -0.00137 -0.00297
Te7 0.00040 0.00043 -0.00017
Te8 0.00155 0.00339 -0.00169
Te9 -0.00024 0.00127 0.00119
Te10 0.00094 -0.00186 -0.00094
Te11 -0.00127 0.00049 0.00054
Te12 -0.00091 -0.00244 0.00003
Te13 0.00103 0.00186 -0.00037
Te14 -0.00195 0.00068 -0.00290
Te15 0.00221 -0.01589 -0.08536
Te16 0.00011 0.00062 -0.00071
Te17 0.00225 0.00886 0.01239
Te18 0.00062 -0.00043 0.00035
Te19 0.00129 0.00383 -0.00009
Te20 -0.00136 0.00232 0.00081
Te21 -0.00171 0.00177 0.05742
Te22 0.00132 0.00187 -0.00153
Te23 -0.00248 -0.00076 -0.00014
Te24 -0.00275 0.00059 -0.00263
Te25 -0.00009 0.00114 -0.00466
Te26 0.00015 0.00222 0.01051
Te27 0.00091 0.00020 -0.00146
Pb1 0.00173 0.00043 -0.00059
Pb2 -0.00066 0.00674 0.00321
Pb3 0.00290 -0.00198 -0.00115

Te15 moved by -0.00021 -0.00294 -0.01471
Sr1 -0.00001 -0.00048 0.00110
Sr2 -0.00048 -0.01017 -0.00225
Sr3 -0.00146 0.01055 0.00000
Sn1 -0.00106 -0.00303 -0.00024
Sn2 0.00013 0.00677 0.00695
Sn3 -0.00029 -0.00037 -0.00807
Sn4 -0.00049 -0.00093 -0.00342
Sn5 -0.00062 -0.00141 -0.00082
Sn6 -0.00026 0.00111 -0.00375
Sn7 -0.00027 -0.00023 0.00259
Sn8 -0.00034 -0.00038 -0.00004
Sn9 0.00340 0.00118 -0.00436
Te1 0.00013 -0.00128 -0.00403
Te2 -0.00102 -0.00021 -0.00031
Te3 0.00102 -0.00175 -0.00176
Te4 0.00121 0.00256 -0.00018
Te5 0.00240 -0.00092 0.00009
Te6 -0.00108 -0.00040 0.00389
Te7 0.00040 0.00025 0.00098
Te8 -0.00082 -0.00157 -0.00153
Te9 -0.00151 0.00217 0.00146
Te10 0.00009 0.00186 -0.00147
Te11 -0.00137 -0.00014 0.00207
Te12 0.00002 0.00184 -0.00134
Te13 0.00080 0.00177 0.00041
Te14 -0.00376 0.00147 0.00427
Te15 -0.00378 0.01736 0.08919
Te16 0.00008 0.00115 -0.00026
Te17 -0.00116 -0.00896 -0.01362
Te18 -0.00045 -0.00187 0.00371
Te19 0.00029 -0.00167 -0.00128
Te20 -0.00122 0.00045 0.00327
Te21 0.00398 -0.00128 -0.06489
Te22 0.00076 -0.00106 -0.00229
Te23 -0.00157 -0.00157 0.00228
Te24 0.00196 0.00035 0.00390
Te25 -0.00076 0.00116 0.00614
Te26 -0.00053 -0.00371 -0.01217
Te27 0.00140 -0.00003 0.00241
Pb1 0.00286 -0.00098 -0.00525
Pb2 0.00071 -0.00797 0.00186
Pb3 0.00268 0.00038 -0.00322

Te16 moved by 0.01500 0.00000 -0.00001
Sr1 0.00007 -0.00058 0.00140
Sr2 -0.00048 0.00053 0.00182
Sr3 -0.00147 -0.00022 0.00223
Sn1 -0.00752 -0.00218 0.00089
Sn2 -0.00078 -0.00192 0.00252
Sn3 -0.00197 -0.00011 0.00135
Sn4 0.00704 -0.00123 -0.00238
Sn5 -0.00156 -0.00048 -0.00024
Sn6 0.00898 0.00100 -0.00301
Sn7 -0.00068 -0.00050 0.00292
Sn8 0.00262 -0.00133 0.00068
Sn9 0.00147 0.00144 -0.00193
Te1 -0.00016 0.00054 -0.00001
Te2 0.00128 -0.00150 -0.00208
Te3 0.00065 0.00007 -0.00089
Te4 0.00367 0.00135 -0.00081
Te5 0.00224 -0.00103 -0.00134
Te6 -0.00058 -0.00091 0.00046
Te7 0.01353 0.00016 0.00041
Te8 0.00035 0.00084 -0.00170
Te9 -0.00084 0.00169 0.00120
Te10 0.00027 0.00004 -0.00123
Te11 0.00060 0.00003 0.00134
Te12 -0.00037 -0.00036 -0.00057
Te13 0.00259 0.00176 0.00005
Te14 -0.00275 0.00105 0.00066
Te15 -0.00065 0.00076 0.00018
Te16 -0.04708 0.00043 -0.00065
Te17 0.00062 0.00007 -0.00065
Te18 0.00014 -0.00120 0.00209
Te19 0.00103 0.00099 -0.00071
Te20 0.00075 0.00175 0.00187
Te21 0.00098 0.00022 -0.00154
Te22 0.00260 0.00047 -0.00179
Te23 -0.00214 -0.00116 0.00122
Te24 -0.00041 0.00061 0.00068
Te25 0.01233 0.00141 0.00068
Te26 -0.00017 -0.00086 -0.00089
Te27 0.00125 0.00010 0.00029
Pb1 0.00122 -0.00031 -0.00294
Pb2 0.00026 -0.00069 0.00251
Pb3 0.00307 -0.00076 -0.00210

Te16 moved by -0.01500 0.00000 0.00001
Sr1 0.00012 -0.00051 0.00140
Sr2 -0.00046 0.00048 0.00185
Sr3 -0.00146 -0.00025 0.00224
Sn1 0.00529 -0.00224 0.00082
Sn2 -0.00016 -0.00194 0.00257
Sn3 -0.00009 -0.00002 0.00149
Sn4 -0.00797 -0.00139 -0.00243
Sn5 0.00018 -0.00049 -0.00009
Sn6 -0.00951 0.00050 -0.00348
Sn7 -0.00027 -0.00057 0.00292
Sn8 -0.00343 -0.00128 0.00021
Sn9 0.00348 0.00162 -0.00234
Te1 0.00022 0.00060 0.00001
Te2 -0.00329 -0.00141 -0.00191
Te3 0.00063 0.00008 -0.00093
Te4 -0.00071 0.00125 -0.00100
Te5 0.00208 -0.00099 -0.00114
Te6 -0.00044 -0.00110 0.00039
Te7 -0.01274 0.00045 0.00041
Te8 0.00025 0.00098 -0.00151
Te9 -0.00092 0.00175 0.00144
Te10 0.00075 0.00003 -0.00118
Te11 -0.00324 0.00030 0.00129
Te12 -0.00052 -0.00025 -0.00073
Te13 -0.00077 0.00183 0.00001
Te14 -0.00298 0.00111 0.00078
Te15 -0.00054 0.00078 0.00015
Te16 0.04724 0.00125 -0.00034
Te17 0.00045 0.00001 -0.00063
Te18 0.00003 -0.00110 0.00200
Te19 0.00054 0.00111 -0.00057
Te20 -0.00331 0.00101 0.00226
Te21 0.00098 0.00021 -0.00150
Te22 -0.00052 0.00035 -0.00204
Te23 -0.00190 -0.00117 0.00091
Te24 -0.00034 0.00056 0.00064
Te25 -0.01319 0.00098 0.00084
Te26 -0.00022 -0.00080 -0.00088
Te27 0.00106 0.00008 0.00067
Pb1 0.00338 -0.00028 -0.00295
Pb2 -0.00019 -0.00073 0.00254
Pb3 0.00250 -0.00080 -0.00221

Te16 moved by 0.00001 0.01500 0.00001
Sr1 0.00009 -0.00064 0.00141
Sr2 -0.00048 0.00043 0.00182
Sr3 -0.00147 -0.00007 0.00220
Sn1 -0.00115 -0.01409 0.00129
Sn2 -0.00038 -0.00251 0.00263
Sn3 -0.00102 -0.00118 0.00347
Sn4 -0.00055 0.00796 -0.00034
Sn5 -0.00073 -0.00139 -0.00272
Sn6 0.00013 0.01167 -0.00563
Sn7 -0.00051 -0.00110 0.00269
Sn8 -0.00038 0.00165 0.00016
Sn9 0.00285 0.00062 -0.00322
Te1 0.00008 0.00004 0.00052
Te2 -0.00119 0.00174 -0.00149
Te3 0.00067 -0.00005 -0.00098
Te4 0.00149 0.00409 -0.00067
Te5 0.00206 -0.00091 -0.00134
Te6 -0.00044 -0.00151 0.00050
Te7 0.00055 0.01569 0.00168
Te8 0.00020 0.00104 -0.00122
Te9 -0.00081 0.00173 0.00094
Te10 0.00066 -0.00062 -0.00150
Te11 -0.00128 0.00233 0.00029
Te12 -0.00042 -0.00006 -0.00081
Te13 0.00091 0.00342 0.00002
Te14 -0.00290 0.00126 0.00077
Te15 -0.00069 0.00093 -0.00014
Te16 -0.00037 -0.04939 -0.00050
Te17 0.00047 0.00010 -0.00099
Te18 0.00012 -0.00110 0.00203
Te19 0.00078 0.00201 -0.00056
Te20 -0.00136 0.00361 0.00223
Te21 0.00104 0.00007 -0.00118
Te22 0.00098 0.00193 -0.00192
Te23 -0.00206 -0.00125 0.00104
Te24 -0.00042 0.00079 0.00069
Te25 -0.00042 0.01612 0.00065
Te26 -0.00024 -0.00082 -0.00082
Te27 0.00120 0.00003 0.00088
Pb1 0.00222 -0.00194 -0.00228
Pb2 0.00001 0.00010 0.00241
Pb3 0.00277 -0.00071 -0.00200

Te16 moved by -0.00001 -0.01500 -0.00001
Sr1 0.00010 -0.00044 0.00140
Sr2 -0.00046 0.00058 0.00184
Sr3 -0.00146 -0.00040 0.00228
Sn1 -0.00108 0.00967 0.00042
Sn2 -0.00055 -0.00136 0.00241
Sn3 -0.00105 0.00105 -0.00069
Sn4 -0.00038 -0.01067 -0.00447
Sn5 -0.00065 0.00042 0.00232
Sn6 -0.00065 -0.01004 -0.00083
Sn7 -0.00044 0.00004 0.00310
Sn8 -0.00044 -0.00426 0.00062
Sn9 0.00210 0.00246 -0.00101
Te1 -0.00002 0.00111 -0.00049
Te2 -0.00082 -0.00467 -0.00250
Te3 0.00061 0.00020 -0.00082
Te4 0.00147 -0.00149 -0.00111
Te5 0.00226 -0.00110 -0.00115
Te6 -0.00058 -0.00050 0.00032
Te7 0.00024 -0.01505 -0.00080
Te8 0.00039 0.00078 -0.00197
Te9 -0.00095 0.00171 0.00169
Te10 0.00037 0.00069 -0.00087
Te11 -0.00137 -0.00201 0.00230
Te12 -0.00046 -0.00055 -0.00048
Te13 0.00091 0.00017 0.00011
Te14 -0.00283 0.00090 0.00065
Te15 -0.00050 0.00062 0.00046
Te16 0.00052 0.05107 -0.00048
Te17 0.00060 -0.00003 -0.00027
Te18 0.00005 -0.00120 0.00206
Te19 0.00079 0.00009 -0.00070
Te20 -0.00120 -0.00084 0.00186
Te21 0.00092 0.00035 -0.00184
Te22 0.00110 -0.00111 -0.00184
Te23 -0.00198 -0.00108 0.00107
Te24 -0.00033 0.00038 0.00061
Te25 -0.00045 -0.01378 0.00090
Te26 -0.00016 -0.00084 -0.00093
Te27 0.00111 0.00016 0.00008
Pb1 0.00238 0.00133 -0.00358
Pb2 0.00006 -0.00153 0.00260
Pb3 0.00280 -0.00085 -0.00227

Te16 moved by 0.00021 0.00294 0.01471
Sr1 0.00006 -0.00154 0.00034
Sr2 -0.00046 0.00130 0.00097
Sr3 -0.00158 -0.00005 0.00166
Sn1 -0.00126 -0.00447 0.00151
Sn2 -0.00038 0.00004 0.00114
Sn3 -0.00109 0.00131 0.00212
Sn4 -0.00046 0.00495 0.00342
Sn5 -0.00074 -0.00225 -0.00045
Sn6 -0.00020 -0.00156 0.00202
Sn7 -0.00064 -0.00278 0.00152
Sn8 -0.00033 -0.00070 0.01780
Sn9 0.00241 -0.00109 -0.00204
Te1 0.00010 0.00036 0.00016
Te2 -0.00134 -0.00061 -0.00256
Te3 0.00067 0.00052 -0.00016
Te4 0.00157 0.00183 -0.00028
Te5 0.00184 -0.00079 -0.00080
Te6 -0.00012 -0.00152 -0.00525
Te7 0.00060 0.00205 0.00069
Te8 0.00016 0.00100 0.00009
Te9 -0.00085 0.00145 0.00262
Te10 0.00051 0.00009 -0.00115
Te11 -0.00109 -0.00522 0.00383
Te12 -0.00045 -0.00019 0.00203
Te13 0.00108 0.00478 0.00236
Te14 -0.00308 0.00075 0.00127
Te15 -0.00078 0.00135 -0.00021
Te16 -0.00083 -0.00897 -0.04625
Te17 0.00072 0.00028 0.00094
Te18 0.00030 -0.00111 0.00275
Te19 0.00047 0.00131 0.01036
Te20 -0.00111 0.00789 0.00453
Te21 0.00098 -0.00030 -0.00086
Te22 0.00121 -0.00201 0.00033
Te23 -0.00320 -0.00079 0.00327
Te24 -0.00057 0.00030 0.00013
Te25 -0.00017 0.00524 0.00063
Te26 -0.00010 -0.00106 -0.00074
Te27 0.00080 0.00005 0.00146
Pb1 0.00213 0.00183 -0.00316
Pb2 0.00005 -0.00055 0.00196
Pb3 0.00516 -0.00110 -0.00800

Te16 moved by -0.00021 -0.00294 -0.01471
Sr1 0.00012 0.00046 0.00245
Sr2 -0.00048 -0.00030 0.00269
Sr3 -0.00135 -0.00042 0.00280
Sn1 -0.00097 0.00005 0.00025
Sn2 -0.00056 -0.00389 0.00396
Sn3 -0.00098 -0.00144 0.00075
Sn4 -0.00047 -0.00667 -0.00824
Sn5 -0.00064 0.00130 0.00015
Sn6 -0.00034 0.00206 -0.00853
Sn7 -0.00031 0.00171 0.00435
Sn8 -0.00051 -0.00192 -0.01866
Sn9 0.00253 0.00411 -0.00222
Te1 -0.00003 0.00079 -0.00019
Te2 -0.00067 -0.00230 -0.00142
Te3 0.00061 -0.00037 -0.00166
Te4 0.00140 0.00076 -0.00156
Te5 0.00247 -0.00123 -0.00168
Te6 -0.00090 -0.00048 0.00620
Te7 0.00019 -0.00130 0.00010
Te8 0.00044 0.00082 -0.00329
Te9 -0.00091 0.00197 0.00005
Te10 0.00051 0.00000 -0.00127
Te11 -0.00156 0.00553 -0.00115
Te12 -0.00043 -0.00042 -0.00339
Te13 0.00074 -0.00118 -0.00247
Te14 -0.00266 0.00140 0.00017
Te15 -0.00040 0.00020 0.00056
Te16 0.00104 0.01072 0.04702
Te17 0.00035 -0.00022 -0.00221
Te18 -0.00013 -0.00119 0.00135
Te19 0.00110 0.00079 -0.01177
Te20 -0.00146 -0.00502 -0.00030
Te21 0.00098 0.00072 -0.00219
Te22 0.00087 0.00280 -0.00422
Te23 -0.00088 -0.00152 -0.00105
Te24 -0.00018 0.00086 0.00119
Te25 -0.00069 -0.00299 0.00086
Te26 -0.00030 -0.00059 -0.00103
Te27 0.00150 0.00015 -0.00047
Pb1 0.00246 -0.00240 -0.00273
Pb2 0.00002 -0.00088 0.00308
Pb3 0.00048 -0.00047 0.00375

Te17 moved by 0.01500 0.00000 -0.00001
Sr1 0.00005 -0.00003 0.00243
Sr2 -0.00014 -0.00060 0.00141
Sr3 -0.00162 0.00020 0.00211
Sn1 -0.00117 -0.00220 0.00095
Sn2 0.00170 -0.00243 0.00406
Sn3 -0.00129 0.00006 0.00153
Sn4 -0.00049 -0.00082 -0.00264
Sn5 -0.00069 -0.00027 -0.00039
Sn6 -0.00036 0.00020 -0.00282
Sn7 -0.00023 -0.00017 0.00023
Sn8 -0.00060 -0.00160 -0.00006
Sn9 0.00237 0.00148 -0.00194
Te1 -0.00042 0.00057 0.00082
Te2 -0.00100 -0.00149 -0.00209
Te3 0.00009 -0.00026 -0.00048
Te4 0.00138 0.00120 -0.00102
Te5 0.00220 -0.00099 -0.00148
Te6 0.00988 -0.00479 0.00124
Te7 0.00041 0.00036 0.00057
Te8 -0.00768 -0.00696 -0.00090
Te9 -0.00087 0.00166 0.00109
Te10 0.00044 -0.00013 -0.00079
Te11 -0.00131 0.00014 0.00141
Te12 0.00126 -0.00014 -0.00057
Te13 0.00077 0.00175 0.00075
Te14 -0.00286 0.00108 0.00081
Te15 0.02615 0.00501 0.00080
Te16 0.00018 0.00081 -0.00029
Te17 -0.03955 -0.00015 -0.00103
Te18 0.00006 -0.00108 0.00206
Te19 -0.00015 0.00076 -0.00024
Te20 -0.00115 0.00146 0.00182
Te21 0.00325 0.00074 -0.00343
Te22 0.00145 0.00053 -0.00307
Te23 -0.00197 -0.00116 0.00098
Te24 0.02414 0.00287 -0.00024
Te25 -0.00035 0.00122 0.00060
Te26 -0.01800 0.00415 -0.00032
Te27 0.00114 0.00010 0.00046
Pb1 0.00234 -0.00022 -0.00298
Pb2 -0.00012 -0.00006 0.00274
Pb3 0.00278 -0.00080 -0.00211

Te17 moved by -0.01500 0.00000 0.00001
Sr1 0.00014 -0.00107 0.00036
Sr2 -0.00080 0.00163 0.00222
Sr3 -0.00131 -0.00067 0.00237
Sn1 -0.00106 -0.00222 0.00077
Sn2 -0.00266 -0.00143 0.00116
Sn3 -0.00078 -0.00017 0.00132
Sn4 -0.00045 -0.00082 -0.00218
Sn5 -0.00069 -0.00068 0.00008
Sn6 -0.00019 0.00026 -0.00362
Sn7 -0.00072 -0.00090 0.00563
Sn8 -0.00023 -0.00103 0.00106
Sn9 0.00257 0.00156 -0.00234
Te1 0.00049 0.00064 -0.00078
Te2 -0.00101 -0.00143 -0.00190
Te3 0.00121 0.00041 -0.00134
Te4 0.00158 0.00139 -0.00079
Te5 0.00211 -0.00103 -0.00099
Te6 -0.01084 0.00268 -0.00026
Te7 0.00039 0.00034 0.00025
Te8 0.00875 0.00835 -0.00231
Te9 -0.00088 0.00177 0.00156
Te10 0.00060 0.00020 -0.00162
Te11 -0.00133 0.00020 0.00122
Te12 -0.00216 -0.00050 -0.00084
Te13 0.00106 0.00189 -0.00070
Te14 -0.00287 0.00108 0.00063
Te15 -0.02673 -0.00248 -0.00039
Te16 0.00001 0.00094 -0.00068
Te17 0.03988 -0.00060 -0.00021
Te18 0.00011 -0.00122 0.00205
Te19 0.00174 0.00130 -0.00113
Te20 -0.00141 0.00129 0.00228
Te21 -0.00127 -0.00028 0.00029
Te22 0.00063 0.00024 -0.00087
Te23 -0.00208 -0.00116 0.00117
Te24 -0.02546 -0.00174 0.00155
Te25 -0.00051 0.00108 0.00092
Te26 0.01774 -0.00542 -0.00146
Te27 0.00117 0.00009 0.00052
Pb1 0.00226 -0.00035 -0.00293
Pb2 0.00020 -0.00137 0.00227
Pb3 0.00280 -0.00078 -0.00228

Te17 moved by 0.00001 0.01500 0.00001
Sr1 0.00009 0.00016 0.00161
Sr2 -0.00064 -0.00036 0.00231
Sr3 -0.00152 0.00006 0.00331
Sn1 -0.00113 -0.00219 0.00082
Sn2 -0.00003 -0.00044 0.00158
Sn3 -0.00116 -0.00022 0.00143
Sn4 -0.00048 -0.00076 -0.00241
Sn5 -0.00068 -0.00031 -0.00055
Sn6 -0.00031 0.00004 -0.00300
Sn7 -0.00020 0.00061 0.00376
Sn8 -0.00039 -0.00169 -0.00048
Sn9 0.00241 0.00140 -0.00190
Te1 -0.00035 -0.00028 0.00125
Te2 -0.00105 -0.00143 -0.00214
Te3 0.00068 -0.00016 -0.00039
Te4 0.00146 0.00110 -0.00032
Te5 0.00224 -0.00098 -0.00171
Te6 0.00230 0.01609 -0.00231
Te7 0.00043 0.00028 0.00065
Te8 -0.00874 -0.00250 -0.00058
Te9 -0.00094 0.00160 0.00091
Te10 0.00017 0.00025 -0.00080
Te11 -0.00134 0.00014 0.00138
Te12 -0.00058 0.00148 0.00312
Te13 0.00091 0.00152 0.00020
Te14 -0.00277 0.00105 0.00080
Te15 0.00771 0.03101 0.00325
Te16 0.00012 0.00094 -0.00024
Te17 0.00021 -0.06016 0.00037
Te18 0.00010 -0.00109 0.00189
Te19 0.00050 -0.00019 -0.00078
Te20 -0.00121 0.00156 0.00177
Te21 0.00176 0.00234 -0.00569
Te22 0.00127 0.00092 -0.00243
Te23 -0.00188 -0.00105 0.00078
Te24 0.00117 0.01723 0.00005
Te25 -0.00039 0.00130 0.00089
Te26 -0.00429 -0.00589 -0.00137
Te27 0.00106 0.00011 0.00048
Pb1 0.00234 -0.00024 -0.00290
Pb2 0.00034 -0.00045 -0.00063
Pb3 0.00280 -0.00081 -0.00197

Te17 moved by -0.00001 -0.01500 -0.00001
Sr1 0.00010 -0.00126 0.00120
Sr2 -0.00030 0.00137 0.00133
Sr3 -0.00142 -0.00052 0.00116
Sn1 -0.00110 -0.00223 0.00090
Sn2 -0.00090 -0.00342 0.00366
Sn3 -0.00091 0.00011 0.00142
Sn4 -0.00045 -0.00088 -0.00241
Sn5 -0.00071 -0.00064 0.00023
Sn6 -0.00025 0.00042 -0.00343
Sn7 -0.00075 -0.00168 0.00205
Sn8 -0.00043 -0.00095 0.00145
Sn9 0.00253 0.00164 -0.00238
Te1 0.00043 0.00148 -0.00121
Te2 -0.00096 -0.00149 -0.00185
Te3 0.00060 0.00031 -0.00143
Te4 0.00151 0.00150 -0.00149
Te5 0.00207 -0.00104 -0.00077
Te6 -0.00329 -0.01910 0.00328
Te7 0.00037 0.00042 0.00018
Te8 0.00969 0.00429 -0.00263
Te9 -0.00081 0.00183 0.00174
Te10 0.00085 -0.00018 -0.00160
Te11 -0.00130 0.00020 0.00125
Te12 -0.00032 -0.00210 -0.00453
Te13 0.00091 0.00212 -0.00013
Te14 -0.00296 0.00111 0.00063
Te15 -0.00806 -0.02806 -0.00289
Te16 0.00007 0.00081 -0.00072
Te17 -0.00018 0.05972 -0.00162
Te18 0.00008 -0.00121 0.00222
Te19 0.00107 0.00227 -0.00056
Te20 -0.00135 0.00118 0.00234
Te21 0.00024 -0.00190 0.00256
Te22 0.00081 -0.00015 -0.00153
Te23 -0.00217 -0.00127 0.00136
Te24 -0.00203 -0.01627 0.00125
Te25 -0.00046 0.00101 0.00062
Te26 0.00378 0.00452 -0.00038
Te27 0.00125 0.00008 0.00050
Pb1 0.00225 -0.00033 -0.00301
Pb2 -0.00027 -0.00098 0.00565
Pb3 0.00278 -0.00077 -0.00242

Te17 moved by 0.00021 0.00294 0.01471
Sr1 0.00000 -0.00155 0.00115
Sr2 -0.00052 0.00024 0.00163
Sr3 -0.00143 0.00103 0.00230
Sn1 -0.00115 -0.00254 0.00088
Sn2 -0.00008 -0.00155 0.01086
Sn3 -0.00127 -0.00253 0.00089
Sn4 -0.00046 -0.00039 -0.00247
Sn5 -0.00067 -0.00053 -0.00036
Sn6 -0.00027 0.00025 -0.00624
Sn7 -0.00068 0.00007 0.00265
Sn8 -0.00045 0.00066 -0.00015
Sn9 0.00281 0.00088 -0.00319
Te1 -0.00018 0.00105 0.00162
Te2 -0.00104 -0.00095 -0.00179
Te3 0.00069 0.00001 -0.00126
Te4 0.00144 0.00188 -0.00109
Te5 0.00208 -0.00091 -0.00042
Te6 0.00182 -0.00303 0.00965
Te7 0.00039 0.00028 0.00044
Te8 -0.00231 0.00100 -0.00065
Te9 -0.00103 0.00186 0.00181
Te10 0.00079 0.00019 -0.00101
Te11 -0.00133 -0.00020 0.00157
Te12 -0.00077 0.00574 0.00346
Te13 0.00086 0.00135 -0.00024
Te14 -0.00312 0.00109 0.00148
Te15 0.00224 0.01177 0.01275
Te16 0.00010 0.00054 0.00122
Te17 -0.00036 -0.01064 -0.05004
Te18 -0.00012 -0.00135 0.00258
Te19 0.00136 -0.00048 0.00033
Te20 -0.00110 0.00148 0.00331
Te21 -0.00089 -0.00584 0.00062
Te22 0.00152 0.00099 0.00778
Te23 -0.00201 -0.00125 0.00149
Te24 -0.00015 0.00390 0.00061
Te25 -0.00050 0.00141 0.00267
Te26 -0.00090 -0.00256 -0.00066
Te27 0.00120 0.00008 0.00088
Pb1 0.00237 -0.00025 -0.00353
Pb2 0.00023 -0.00087 0.00158
Pb3 0.00289 -0.00034 -0.00307

Te17 moved by -0.00021 -0.00294 -0.01471
Sr1 0.00019 0.00047 0.00165
Sr2 -0.00042 0.00075 0.00164
Sr3 -0.00150 -0.00149 0.00215
Sn1 -0.00109 -0.00188 0.00086
Sn2 -0.00086 -0.00233 -0.00489
Sn3 -0.00080 0.00240 0.00195
Sn4 -0.00047 -0.00125 -0.00233
Sn5 -0.00071 -0.00042 0.00005
Sn6 -0.00028 0.00021 -0.00028
Sn7 -0.00027 -0.00113 0.00320
Sn8 -0.00037 -0.00329 0.00112
Sn9 0.00213 0.00216 -0.00109
Te1 0.00024 0.00010 -0.00149
Te2 -0.00097 -0.00197 -0.00220
Te3 0.00059 0.00013 -0.00053
Te4 0.00153 0.00072 -0.00074
Te5 0.00223 -0.00110 -0.00207
Te6 -0.00291 0.00064 -0.00880
Te7 0.00041 0.00041 0.00038
Te8 0.00292 0.00115 -0.00254
Te9 -0.00073 0.00157 0.00083
Te10 0.00024 -0.00012 -0.00141
Te11 -0.00132 0.00054 0.00106
Te12 -0.00009 -0.00643 -0.00492
Te13 0.00097 0.00229 0.00029
Te14 -0.00261 0.00106 -0.00004
Te15 -0.00345 -0.00993 -0.01244
Te16 0.00009 0.00123 -0.00218
Te17 0.00155 0.01087 0.04830
Te18 0.00029 -0.00095 0.00152
Te19 0.00023 0.00258 -0.00164
Te20 -0.00146 0.00127 0.00081
Te21 0.00286 0.00628 -0.00377
Te22 0.00056 -0.00019 -0.01148
Te23 -0.00204 -0.00108 0.00066
Te24 -0.00066 -0.00274 0.00068
Te25 -0.00036 0.00089 -0.00113
Te26 0.00045 0.00056 -0.00110
Te27 0.00111 0.00010 0.00011
Pb1 0.00222 -0.00032 -0.00237
Pb2 -0.00016 -0.00055 0.00348
Pb3 0.00269 -0.00123 -0.00131

Te18 moved by 0.01500 0.00000 -0.00001
Sr1 0.00024 0.00027 0.00089
Sr2 0.01069 -0.00123 -0.00122
Sr3 -0.00145 0.00055 0.00457
Sn1 -0.00091 -0.00228 0.00084
Sn2 -0.00052 -0.00199 0.00266
Sn3 -0.00106 -0.00013 0.00183
Sn4 -0.00040 -0.00083 -0.00294
Sn5 -0.00071 -0.00048 -0.00013
Sn6 -0.00028 0.00027 -0.00324
Sn7 -0.00048 -0.00040 0.00289
Sn8 -0.00041 -0.00129 0.00032
Sn9 0.00178 0.00184 0.00013
Te1 0.00006 0.00064 -0.00035
Te2 0.00051 -0.00072 -0.00316
Te3 0.00049 -0.00012 -0.00131
Te4 0.00160 0.00140 -0.00100
Te5 0.02595 0.00317 0.00184
Te6 -0.00041 -0.00123 -0.00001
Te7 0.00041 0.00026 0.00038
Te8 0.00030 0.00096 -0.00161
Te9 -0.01680 0.00487 0.00056
Te10 0.00055 -0.00006 -0.00141
Te11 -0.00100 -0.00030 0.00199
Te12 -0.00053 -0.00010 -0.00028
Te13 0.00090 0.00176 0.00010
Te14 0.00787 -0.00235 0.00096
Te15 -0.00050 0.00098 0.00069
Te16 0.00015 0.00091 -0.00026
Te17 0.00051 0.00005 -0.00085
Te18 -0.04500 -0.00203 0.00308
Te19 0.00081 0.00108 -0.00042
Te20 -0.00104 0.00119 0.00212
Te21 0.00060 0.00039 -0.00137
Te22 0.00105 0.00040 -0.00194
Te23 0.02252 0.00111 0.00095
Te24 -0.00029 0.00057 0.00121
Te25 -0.00025 0.00126 -0.00022
Te26 -0.00017 -0.00085 -0.00108
Te27 -0.00949 -0.00549 -0.00024
Pb1 0.00214 -0.00138 -0.00477
Pb2 0.00002 -0.00077 0.00263
Pb3 0.00253 0.00013 -0.00280

Te18 moved by -0.01500 0.00000 0.00001
Sr1 -0.00006 -0.00134 0.00191
Sr2 -0.01165 0.00221 0.00553
Sr3 -0.00149 -0.00099 -0.00009
Sn1 -0.00133 -0.00214 0.00085
Sn2 -0.00041 -0.00188 0.00244
Sn3 -0.00101 -0.00001 0.00104
Sn4 -0.00054 -0.00081 -0.00190
Sn5 -0.00068 -0.00046 -0.00019
Sn6 -0.00027 0.00018 -0.00325
Sn7 -0.00047 -0.00065 0.00296
Sn8 -0.00041 -0.00133 0.00066
Sn9 0.00316 0.00115 -0.00442
Te1 0.00001 0.00051 0.00033
Te2 -0.00254 -0.00218 -0.00083
Te3 0.00078 0.00026 -0.00051
Te4 0.00137 0.00119 -0.00081
Te5 -0.02236 -0.00616 -0.00441
Te6 -0.00060 -0.00075 0.00095
Te7 0.00038 0.00044 0.00046
Te8 0.00030 0.00086 -0.00161
Te9 0.01495 -0.00176 0.00210
Te10 0.00047 0.00012 -0.00099
Te11 -0.00161 0.00058 0.00067
Te12 -0.00037 -0.00051 -0.00110
Te13 0.00093 0.00188 -0.00004
Te14 -0.01365 0.00466 0.00040
Te15 -0.00068 0.00054 -0.00031
Te16 0.00004 0.00085 -0.00068
Te17 0.00056 0.00002 -0.00043
Te18 0.04606 0.00044 0.00066
Te19 0.00076 0.00102 -0.00097
Te20 -0.00152 0.00158 0.00201
Te21 0.00137 0.00004 -0.00173
Te22 0.00103 0.00038 -0.00188
Te23 -0.02604 -0.00344 0.00119
Te24 -0.00046 0.00060 0.00011
Te25 -0.00060 0.00104 0.00175
Te26 -0.00022 -0.00080 -0.00069
Te27 0.01124 0.00609 0.00123
Pb1 0.00245 0.00089 -0.00122
Pb2 0.00005 -0.00065 0.00242
Pb3 0.00304 -0.00167 -0.00158

Te18 moved by 0.00001 0.01500 0.00001
Sr1 0.00011 0.00003 0.00208
Sr2 -0.00003 -0.00040 0.00266
Sr3 -0.00167 0.00065 0.00310
Sn1 -0.00114 -0.00204 0.00023
Sn2 -0.00047 -0.00192 0.00268
Sn3 -0.00102 -0.00009 0.00165
Sn4 -0.00046 -0.00077 -0.00270
Sn5 -0.00069 -0.00044 -0.00022
Sn6 -0.00024 0.00031 -0.00336
Sn7 -0.00049 -0.00052 0.00295
Sn8 -0.00042 -0.00126 0.00058
Sn9 0.00170 0.00153 0.00117
Te1 -0.00003 0.00062 -0.00038
Te2 -0.00104 -0.00087 -0.00116
Te3 0.00063 0.00016 -0.00121
Te4 0.00145 0.00140 -0.00100
Te5 0.01172 0.02642 -0.00088
Te6 -0.00022 -0.00052 0.00123
Te7 0.00042 0.00030 0.00064
Te8 0.00023 0.00082 -0.00168
Te9 -0.00445 0.00177 0.00072
Te10 0.00056 -0.00008 -0.00140
Te11 -0.00218 0.00111 0.00122
Te12 -0.00096 0.00007 -0.00273
Te13 0.00092 0.00178 0.00014
Te14 -0.00088 0.02202 0.00312
Te15 -0.00064 0.00108 0.00085
Te16 0.00004 0.00093 -0.00045
Te17 0.00060 0.00009 -0.00087
Te18 -0.00070 -0.06313 0.00177
Te19 0.00080 0.00100 -0.00111
Te20 -0.00105 0.00167 0.00240
Te21 0.00062 0.00049 -0.00021
Te22 0.00103 0.00033 -0.00208
Te23 0.00001 0.01308 0.00103
Te24 -0.00036 0.00074 0.00107
Te25 -0.00046 0.00130 0.00028
Te26 -0.00020 -0.00083 -0.00109
Te27 -0.00755 -0.00485 0.00082
Pb1 0.00358 0.00033 -0.00962
Pb2 0.00002 -0.00070 0.00261
Pb3 0.00289 -0.00161 -0.00285

Te18 moved by -0.00001 -0.01500 -0.00001
Sr1 0.00007 -0.00113 0.00063
Sr2 -0.00088 0.00137 0.00099
Sr3 -0.00126 -0.00109 0.00127
Sn1 -0.00110 -0.00237 0.00149
Sn2 -0.00047 -0.00195 0.00243
Sn3 -0.00105 -0.00005 0.00122
Sn4 -0.00048 -0.00086 -0.00208
Sn5 -0.00069 -0.00050 -0.00009
Sn6 -0.00031 0.00014 -0.00309
Sn7 -0.00046 -0.00054 0.00290
Sn8 -0.00040 -0.00135 0.00040
Sn9 0.00325 0.00148 -0.00541
Te1 0.00009 0.00053 0.00038
Te2 -0.00099 -0.00204 -0.00276
Te3 0.00065 -0.00001 -0.00058
Te4 0.00151 0.00120 -0.00082
Te5 -0.00834 -0.02979 -0.00159
Te6 -0.00081 -0.00148 -0.00032
Te7 0.00038 0.00039 0.00017
Te8 0.00038 0.00100 -0.00153
Te9 0.00286 0.00143 0.00192
Te10 0.00046 0.00015 -0.00099
Te11 -0.00049 -0.00076 0.00138
Te12 0.00008 -0.00064 0.00140
Te13 0.00091 0.00185 -0.00009
Te14 -0.00481 -0.01887 -0.00159
Te15 -0.00054 0.00046 -0.00050
Te16 0.00015 0.00083 -0.00051
Te17 0.00046 -0.00003 -0.00043
Te18 0.00184 0.06118 0.00231
Te19 0.00077 0.00110 -0.00026
Te20 -0.00153 0.00109 0.00168
Te21 0.00134 -0.00009 -0.00284
Te22 0.00105 0.00045 -0.00175
Te23 -0.00398 -0.01540 0.00112
Te24 -0.00039 0.00042 0.00020
Te25 -0.00039 0.00100 0.00123
Te26 -0.00020 -0.00082 -0.00068
Te27 0.00955 0.00520 0.00015
Pb1 0.00104 -0.00081 0.00367
Pb2 0.00005 -0.00072 0.00244
Pb3 0.00270 0.00003 -0.00144

Te18 moved by 0.00021 0.00294 0.01471
Sr1 -0.00001 0.00021 0.00150
Sr2 -0.00361 0.00039 0.02200
Sr3 -0.00138 -0.00078 0.00232
Sn1 -0.00130 -0.00227 -0.00077
Sn2 -0.00045 -0.00198 0.00223
Sn3 -0.00098 -0.00013 0.00085
Sn4 -0.00043 -0.00084 -0.00353
Sn5 -0.00069 -0.00054 -0.00066
Sn6 -0.00022 0.00045 -0.00412
Sn7 -0.00049 -0.00024 0.00267
Sn8 -0.00041 -0.00121 -0.00022
Sn9 0.00236 0.00139 -0.00064
Te1 0.00007 0.00037 0.00106
Te2 -0.00317 -0.00124 0.00538
Te3 0.00059 0.00010 -0.00093
Te4 0.00135 0.00142 -0.00010
Te5 0.00906 0.00375 0.00290
Te6 -0.00077 -0.00170 -0.00176
Te7 0.00030 0.00072 0.00156
Te8 0.00053 0.00102 -0.00121
Te9 -0.00264 0.00263 0.00123
Te10 0.00052 0.00010 -0.00110
Te11 -0.00029 -0.00193 0.00248
Te12 -0.00044 -0.00136 0.00285
Te13 0.00097 0.00175 0.00037
Te14 -0.00275 0.00768 0.00593
Te15 -0.00033 0.00171 -0.00153
Te16 0.00013 0.00088 0.00024
Te17 0.00055 -0.00012 -0.00013
Te18 0.00037 -0.01370 -0.04239
Te19 0.00077 0.00104 0.00044
Te20 -0.00110 0.00187 0.00335
Te21 0.00059 0.00117 0.00213
Te22 0.00105 0.00034 -0.00152
Te23 -0.00073 0.00228 -0.00026
Te24 -0.00047 0.00050 0.00053
Te25 -0.00066 0.00077 0.00146
Te26 -0.00022 -0.00080 -0.00038
Te27 -0.00059 -0.00281 0.00031
Pb1 0.00237 0.00032 -0.00283
Pb2 0.00003 -0.00086 0.00209
Pb3 0.00249 -0.00034 -0.00181

Te18 moved by -0.00021 -0.00294 -0.01471
Sr1 0.00019 -0.00132 0.00130
Sr2 0.00254 0.00060 -0.01756
Sr3 -0.00155 0.00034 0.00212
Sn1 -0.00094 -0.00215 0.00249
Sn2 -0.00049 -0.00189 0.00287
Sn3 -0.00109 -0.00002 0.00201
Sn4 -0.00051 -0.00079 -0.00129
Sn5 -0.00069 -0.00040 0.00034
Sn6 -0.00033 0.00000 -0.00238
Sn7 -0.00046 -0.00082 0.00319
Sn8 -0.00041 -0.00140 0.00118
Sn9 0.00262 0.00165 -0.00369
Te1 -0.00001 0.00078 -0.00105
Te2 0.00119 -0.00166 -0.00955
Te3 0.00068 0.00005 -0.00089
Te4 0.00162 0.00119 -0.00173
Te5 -0.00473 -0.00582 -0.00522
Te6 -0.00025 -0.00031 0.00269
Te7 0.00050 -0.00004 -0.00074
Te8 0.00007 0.00080 -0.00201
Te9 0.00090 0.00101 0.00139
Te10 0.00050 -0.00003 -0.00130
Te11 -0.00237 0.00226 0.00017
Te12 -0.00045 0.00075 -0.00417
Te13 0.00086 0.00188 -0.00031
Te14 -0.00299 -0.00536 -0.00446
Te15 -0.00086 -0.00015 0.00190
Te16 0.00006 0.00089 -0.00118
Te17 0.00052 0.00019 -0.00116
Te18 -0.00016 0.01121 0.04576
Te19 0.00080 0.00105 -0.00180
Te20 -0.00148 0.00089 0.00079
Te21 0.00137 -0.00076 -0.00513
Te22 0.00103 0.00045 -0.00229
Te23 -0.00326 -0.00460 0.00242
Te24 -0.00029 0.00066 0.00079
Te25 -0.00018 0.00155 0.00005
Te26 -0.00018 -0.00086 -0.00140
Te27 0.00286 0.00280 0.00064
Pb1 0.00224 -0.00081 -0.00317
Pb2 0.00004 -0.00056 0.00296
Pb3 0.00309 -0.00124 -0.00256

Te19 moved by 0.01500 0.00000 -0.00001
Sr1 -0.00003 -0.00044 0.00152
Sr2 -0.00060 0.00035 0.00184
Sr3 -0.00148 -0.00015 0.00220
Sn1 -0.00119 -0.00219 0.00081
Sn2 0.00923 -0.00123 0.00271
Sn3 -0.00254 -0.00006 0.00130
Sn4 -0.00067 -0.00087 -0.00229
Sn5 -0.00218 -0.00052 -0.00014
Sn6 -0.00050 0.00028 -0.00325
Sn7 0.00825 -0.00177 0.00275
Sn8 -0.00021 -0.00143 0.00097
Sn9 0.00248 0.00155 -0.00213
Te1 0.01618 0.00107 0.00010
Te2 -0.00099 -0.00149 -0.00203
Te3 0.00056 -0.00003 -0.00090
Te4 0.00487 0.00129 -0.00090
Te5 0.00218 -0.00102 -0.00136
Te6 0.00313 -0.00180 0.00054
Te7 0.00026 0.00025 0.00035
Te8 -0.00048 0.00099 -0.00232
Te9 -0.00083 0.00168 0.00127
Te10 0.01708 -0.00010 -0.00102
Te11 -0.00120 0.00018 0.00137
Te12 -0.00074 -0.00060 -0.00087
Te13 0.00306 0.00174 -0.00016
Te14 -0.00287 0.00106 0.00070
Te15 -0.00039 0.00052 0.00074
Te16 0.00034 0.00087 -0.00085
Te17 -0.00040 -0.00022 -0.00003
Te18 0.00011 -0.00114 0.00204
Te19 -0.04992 0.00271 -0.00061
Te20 -0.00120 0.00134 0.00197
Te21 0.00092 0.00023 -0.00152
Te22 0.00335 0.00054 -0.00212
Te23 -0.00208 -0.00114 0.00111
Te24 -0.00013 0.00078 -0.00001
Te25 -0.00052 0.00117 0.00077
Te26 -0.00049 -0.00045 -0.00058
Te27 0.00115 0.00008 0.00051
Pb1 0.00230 -0.00022 -0.00294
Pb2 -0.00647 -0.00099 0.00263
Pb3 0.00266 -0.00083 -0.00216

Te19 moved by -0.01500 0.00000 0.00001
Sr1 0.00021 -0.00069 0.00128
Sr2 -0.00034 0.00070 0.00182
Sr3 -0.00145 -0.00032 0.00227
Sn1 -0.00105 -0.00223 0.00090
Sn2 -0.01015 -0.00154 0.00238
Sn3 0.00047 -0.00006 0.00156
Sn4 -0.00027 -0.00078 -0.00253
Sn5 0.00080 -0.00046 -0.00017
Sn6 -0.00005 0.00019 -0.00324
Sn7 -0.00917 -0.00034 0.00312
Sn8 -0.00062 -0.00118 0.00013
Sn9 0.00247 0.00150 -0.00217
Te1 -0.01613 0.00016 -0.00013
Te2 -0.00102 -0.00143 -0.00195
Te3 0.00071 0.00019 -0.00092
Te4 -0.00190 0.00131 -0.00092
Te5 0.00213 -0.00100 -0.00109
Te6 -0.00415 -0.00022 0.00023
Te7 0.00054 0.00046 0.00048
Te8 0.00108 0.00078 -0.00094
Te9 -0.00092 0.00176 0.00139
Te10 -0.01606 0.00009 -0.00142
Te11 -0.00144 0.00016 0.00126
Te12 -0.00015 -0.00001 -0.00028
Te13 -0.00123 0.00187 0.00024
Te14 -0.00287 0.00110 0.00074
Te15 -0.00080 0.00102 -0.00036
Te16 -0.00015 0.00089 -0.00019
Te17 0.00149 0.00035 -0.00131
Te18 0.00007 -0.00117 0.00208
Te19 0.05146 -0.00066 -0.00084
Te20 -0.00137 0.00140 0.00216
Te21 0.00104 0.00018 -0.00153
Te22 -0.00128 0.00026 -0.00167
Te23 -0.00197 -0.00119 0.00104
Te24 -0.00062 0.00038 0.00137
Te25 -0.00034 0.00112 0.00076
Te26 0.00010 -0.00121 -0.00122
Te27 0.00116 0.00010 0.00047
Pb1 0.00230 -0.00035 -0.00297
Pb2 0.00654 -0.00044 0.00242
Pb3 0.00292 -0.00074 -0.00221

Te19 moved by 0.00001 0.01500 0.00001
Sr1 0.00009 -0.00053 0.00137
Sr2 -0.00045 0.00053 0.00186
Sr3 -0.00148 -0.00052 0.00222
Sn1 -0.00116 -0.00185 0.00088
Sn2 -0.00048 0.01107 0.00214
Sn3 -0.00107 -0.00183 -0.00140
Sn4 -0.00041 -0.00129 -0.00163
Sn5 -0.00072 -0.00233 0.00244
Sn6 -0.00024 -0.00031 -0.00407
Sn7 -0.00105 0.01059 0.00329
Sn8 -0.00054 -0.00064 0.00050
Sn9 0.00260 0.00177 -0.00217
Te1 0.00075 0.01999 0.00031
Te2 -0.00100 -0.00148 -0.00206
Te3 0.00064 -0.00002 -0.00030
Te4 0.00158 0.00541 -0.00068
Te5 0.00210 -0.00092 -0.00112
Te6 -0.00109 0.00336 0.00016
Te7 0.00035 0.00005 -0.00016
Te8 0.00006 -0.00034 -0.00062
Te9 -0.00089 0.00173 0.00120
Te10 0.00067 0.01947 -0.00084
Te11 -0.00126 0.00033 0.00159
Te12 -0.00077 -0.00052 -0.00055
Te13 0.00083 0.00377 -0.00211
Te14 -0.00281 0.00113 0.00053
Te15 -0.00073 0.00102 0.00293
Te16 0.00004 0.00183 -0.00045
Te17 0.00027 -0.00115 -0.00197
Te18 0.00012 -0.00120 0.00207
Te19 0.00240 -0.05461 -0.00048
Te20 -0.00139 0.00152 0.00173
Te21 0.00097 0.00012 -0.00204
Te22 0.00109 0.00247 0.00001
Te23 -0.00208 -0.00122 0.00120
Te24 -0.00036 0.00093 -0.00223
Te25 -0.00055 0.00090 0.00124
Te26 0.00006 -0.00128 -0.00094
Te27 0.00115 0.00005 0.00064
Pb1 0.00223 -0.00012 -0.00279
Pb2 -0.00031 -0.01464 0.00257
Pb3 0.00283 -0.00127 -0.00226

Te19 moved by -0.00001 -0.01500 -0.00001
Sr1 0.00009 -0.00060 0.00140
Sr2 -0.00049 0.00053 0.00178
Sr3 -0.00145 0.00005 0.00224
Sn1 -0.00108 -0.00257 0.00086
Sn2 -0.00045 -0.01375 0.00298
Sn3 -0.00100 0.00173 0.00433
Sn4 -0.00053 -0.00035 -0.00316
Sn5 -0.00067 0.00135 -0.00269
Sn6 -0.00031 0.00077 -0.00238
Sn7 0.00014 -0.01277 0.00261
Sn8 -0.00028 -0.00197 0.00066
Sn9 0.00234 0.00129 -0.00213
Te1 -0.00069 -0.01881 -0.00039
Te2 -0.00101 -0.00143 -0.00192
Te3 0.00064 0.00019 -0.00150
Te4 0.00139 -0.00281 -0.00118
Te5 0.00221 -0.00110 -0.00133
Te6 0.00006 -0.00540 0.00059
Te7 0.00045 0.00067 0.00095
Te8 0.00055 0.00209 -0.00261
Te9 -0.00086 0.00171 0.00147
Te10 0.00036 -0.01943 -0.00164
Te11 -0.00138 0.00001 0.00103
Te12 -0.00011 -0.00010 -0.00055
Te13 0.00100 -0.00018 0.00211
Te14 -0.00293 0.00103 0.00091
Te15 -0.00046 0.00054 -0.00258
Te16 0.00015 -0.00008 -0.00061
Te17 0.00081 0.00131 0.00066
Te18 0.00006 -0.00111 0.00206
Te19 -0.00088 0.05665 -0.00100
Te20 -0.00117 0.00122 0.00239
Te21 0.00098 0.00029 -0.00099
Te22 0.00099 -0.00166 -0.00388
Te23 -0.00198 -0.00112 0.00095
Te24 -0.00041 0.00024 0.00356
Te25 -0.00030 0.00139 0.00026
Te26 -0.00044 -0.00040 -0.00084
Te27 0.00117 0.00014 0.00034
Pb1 0.00236 -0.00046 -0.00311
Pb2 0.00037 0.01320 0.00248
Pb3 0.00274 -0.00030 -0.00211

Te19 moved by 0.00021 0.00294 0.01471
Sr1 0.00025 -0.00445 0.00015
Sr2 -0.00046 0.00440 0.00068
Sr3 -0.00147 -0.00029 0.00200
Sn1 -0.00114 -0.00208 0.00056
Sn2 -0.00022 0.00070 0.00634
Sn3 -0.00108 -0.00136 0.00038
Sn4 -0.00044 0.00072 -0.00305
Sn5 -0.00065 0.00012 -0.00008
Sn6 -0.00022 -0.00163 -0.00436
Sn7 -0.00056 0.00167 0.00675
Sn8 -0.00042 -0.00113 0.00396
Sn9 0.00271 0.00084 -0.00295
Te1 0.00012 0.00457 0.00042
Te2 -0.00106 -0.00156 -0.00200
Te3 0.00060 0.00085 -0.00126
Te4 0.00152 0.00209 -0.00007
Te5 0.00179 -0.00099 0.00089
Te6 0.00059 -0.00121 0.00944
Te7 0.00036 0.00045 0.00042
Te8 -0.00098 0.00158 -0.00043
Te9 -0.00067 0.00214 0.00259
Te10 0.00100 0.00320 -0.00094
Te11 -0.00126 -0.00056 0.00241
Te12 -0.00102 -0.00014 0.01029
Te13 0.00082 0.00029 0.00166
Te14 -0.00333 0.00139 0.00122
Te15 -0.00107 0.00132 0.00120
Te16 0.00003 0.00114 0.01070
Te17 0.00091 -0.00028 0.00007
Te18 0.00036 -0.00158 0.00324
Te19 0.00046 -0.00958 -0.04888
Te20 -0.00132 0.00240 0.00306
Te21 0.00106 -0.00053 -0.00206
Te22 0.00106 0.00265 0.00086
Te23 -0.00264 -0.00147 0.00171
Te24 -0.00040 0.00047 0.00083
Te25 -0.00048 0.00089 0.00086
Te26 0.00020 -0.00130 -0.00068
Te27 0.00151 0.00002 0.00067
Pb1 0.00221 0.00075 -0.00348
Pb2 -0.00009 -0.00324 0.00164
Pb3 0.00341 -0.00127 -0.00474

Te19 moved by -0.00021 -0.00294 -0.01471
Sr1 -0.00007 0.00343 0.00267
Sr2 -0.00048 -0.00346 0.00300
Sr3 -0.00146 -0.00018 0.00247
Sn1 -0.00110 -0.00234 0.00118
Sn2 -0.00071 -0.00450 -0.00134
Sn3 -0.00099 0.00123 0.00248
Sn4 -0.00050 -0.00235 -0.00179
Sn5 -0.00073 -0.00110 -0.00025
Sn6 -0.00032 0.00208 -0.00216
Sn7 -0.00040 -0.00276 -0.00097
Sn8 -0.00042 -0.00149 -0.00226
Sn9 0.00223 0.00221 -0.00130
Te1 -0.00005 -0.00348 -0.00039
Te2 -0.00095 -0.00136 -0.00200
Te3 0.00067 -0.00072 -0.00055
Te4 0.00145 0.00052 -0.00174
Te5 0.00253 -0.00102 -0.00340
Te6 -0.00158 -0.00081 -0.00952
Te7 0.00043 0.00026 0.00042
Te8 0.00159 0.00015 -0.00292
Te9 -0.00109 0.00129 0.00004
Te10 0.00003 -0.00308 -0.00143
Te11 -0.00139 0.00091 0.00019
Te12 0.00013 -0.00047 -0.01194
Te13 0.00101 0.00336 -0.00147
Te14 -0.00239 0.00077 0.00021
Te15 -0.00012 0.00018 -0.00089
Te16 0.00016 0.00063 -0.01143
Te17 0.00017 0.00043 -0.00144
Te18 -0.00019 -0.00072 0.00084
Te19 0.00108 0.01164 0.04807
Te20 -0.00125 0.00035 0.00103
Te21 0.00091 0.00097 -0.00098
Te22 0.00103 -0.00185 -0.00448
Te23 -0.00141 -0.00086 0.00043
Te24 -0.00036 0.00074 0.00046
Te25 -0.00038 0.00139 0.00066
Te26 -0.00061 -0.00035 -0.00109
Te27 0.00079 0.00017 0.00030
Pb1 0.00239 -0.00133 -0.00240
Pb2 0.00016 0.00182 0.00339
Pb3 0.00219 -0.00029 0.00033

Te20 moved by 0.01500 0.00000 -0.00001
Sr1 0.00013 -0.00050 0.00132
Sr2 -0.00048 0.00063 0.00164
Sr3 -0.00139 -0.00043 0.00217
Sn1 -0.00183 -0.00224 0.00154
Sn2 -0.00069 -0.00189 0.00241
Sn3 -0.00120 -0.00016 0.00172
Sn4 -0.00109 -0.00101 -0.00192
Sn5 -0.00067 -0.00052 0.00010
Sn6 0.00200 0.00046 -0.00853
Sn7 -0.00054 -0.00050 0.00304
Sn8 -0.00035 -0.00114 0.00052
Sn9 0.01772 0.01472 0.00133
Te1 0.00015 0.00061 -0.00024
Te2 0.00881 -0.00197 -0.00203
Te3 0.00061 0.00008 -0.00084
Te4 0.00148 0.00138 -0.00107
Te5 0.00238 -0.00112 -0.00155
Te6 -0.00053 -0.00090 0.00029
Te7 0.00267 0.00051 0.00005
Te8 0.00037 0.00089 -0.00162
Te9 0.00061 0.00168 -0.00075
Te10 0.00047 0.00010 -0.00127
Te11 0.00464 0.00079 0.00110
Te12 -0.00047 -0.00035 -0.00050
Te13 0.00106 0.00177 -0.00010
Te14 -0.00303 0.00109 0.00083
Te15 -0.00061 0.00071 0.00011
Te16 0.00212 0.00076 -0.00035
Te17 0.00066 0.00010 -0.00047
Te18 0.00033 -0.00091 0.00219
Te19 0.00087 0.00094 -0.00070
Te20 -0.05892 -0.00019 0.00174
Te21 0.00107 0.00023 -0.00159
Te22 0.00201 0.00035 -0.00149
Te23 -0.00072 -0.00082 0.00026
Te24 -0.00041 0.00053 0.00062
Te25 0.00252 0.00110 0.00040
Te26 -0.00017 -0.00082 -0.00090
Te27 0.00173 -0.00041 0.00074
Pb1 0.00027 -0.00079 -0.00350
Pb2 0.00004 -0.00080 0.00265
Pb3 0.01839 -0.01199 0.00265

Te20 moved by -0.01500 0.00000 0.00001
Sr1 0.00006 -0.00059 0.00148
Sr2 -0.00045 0.00037 0.00202
Sr3 -0.00154 -0.00004 0.00230
Sn1 -0.00041 -0.00217 0.00021
Sn2 -0.00025 -0.00198 0.00265
Sn3 -0.00087 0.00005 0.00115
Sn4 0.00016 -0.00064 -0.00289
Sn5 -0.00072 -0.00043 -0.00041
Sn6 -0.00263 0.00000 0.00212
Sn7 -0.00041 -0.00056 0.00282
Sn8 -0.00047 -0.00151 0.00046
Sn9 -0.01216 -0.01061 -0.00547
Te1 -0.00008 0.00054 0.00024
Te2 -0.01101 -0.00083 -0.00198
Te3 0.00067 0.00007 -0.00097
Te4 0.00148 0.00121 -0.00076
Te5 0.00194 -0.00090 -0.00092
Te6 -0.00049 -0.00110 0.00061
Te7 -0.00189 0.00019 0.00076
Te8 0.00023 0.00093 -0.00159
Te9 -0.00234 0.00176 0.00345
Te10 0.00056 -0.00003 -0.00115
Te11 -0.00740 -0.00048 0.00148
Te12 -0.00042 -0.00026 -0.00083
Te13 0.00077 0.00187 0.00014
Te14 -0.00271 0.00106 0.00062
Te15 -0.00057 0.00084 0.00022
Te16 -0.00194 0.00093 -0.00068
Te17 0.00040 -0.00004 -0.00080
Te18 -0.00015 -0.00139 0.00191
Te19 0.00070 0.00116 -0.00066
Te20 0.05567 0.00278 0.00181
Te21 0.00089 0.00019 -0.00144
Te22 0.00007 0.00043 -0.00219
Te23 -0.00336 -0.00151 0.00193
Te24 -0.00034 0.00063 0.00069
Te25 -0.00339 0.00128 0.00106
Te26 -0.00023 -0.00083 -0.00088
Te27 0.00058 0.00061 0.00025
Pb1 0.00438 0.00020 -0.00242
Pb2 0.00003 -0.00061 0.00241
Pb3 -0.01234 0.00943 -0.00671

Te20 moved by 0.00001 0.01500 0.00001
Sr1 0.00014 -0.00016 0.00156
Sr2 -0.00046 0.00067 0.00177
Sr3 -0.00140 -0.00060 0.00263
Sn1 -0.00112 -0.00416 0.00479
Sn2 -0.00045 -0.00197 0.00218
Sn3 -0.00106 0.00004 0.00356
Sn4 -0.00055 -0.00268 -0.00526
Sn5 -0.00068 -0.00071 0.00011
Sn6 -0.00038 0.00506 -0.00365
Sn7 -0.00051 -0.00064 0.00257
Sn8 -0.00037 -0.00127 -0.00164
Sn9 0.01485 0.01992 0.00042
Te1 0.00004 0.00073 -0.00074
Te2 -0.00049 0.01350 -0.00355
Te3 0.00061 0.00014 -0.00127
Te4 0.00151 0.00156 -0.00181
Te5 0.00249 0.00046 0.00034
Te6 -0.00055 -0.00111 -0.00040
Te7 0.00042 0.00352 0.00017
Te8 0.00032 0.00100 -0.00134
Te9 -0.00153 0.00225 0.00134
Te10 0.00055 -0.00001 -0.00150
Te11 -0.00214 0.01324 0.00357
Te12 -0.00041 -0.00036 -0.00016
Te13 0.00092 0.00210 0.00079
Te14 -0.00250 0.00116 0.00076
Te15 -0.00064 0.00091 0.00109
Te16 0.00046 0.00308 0.00562
Te17 0.00062 0.00022 -0.00057
Te18 -0.00010 -0.00085 0.00250
Te19 0.00076 0.00120 0.00033
Te20 -0.00342 -0.06345 0.00601
Te21 0.00100 0.00027 -0.00205
Te22 0.00104 0.00116 -0.00110
Te23 -0.00090 0.00046 -0.00246
Te24 -0.00043 0.00046 0.00117
Te25 -0.00050 0.00393 -0.00475
Te26 -0.00012 -0.00090 -0.00142
Te27 0.00059 0.00039 -0.00058
Pb1 0.00254 -0.01036 -0.00336
Pb2 0.00000 -0.00083 0.00293
Pb3 -0.00813 0.01263 -0.00863

Te20 moved by -0.00001 -0.01500 -0.00001
Sr1 0.00004 -0.00093 0.00124
Sr2 -0.00048 0.00033 0.00189
Sr3 -0.00153 0.00013 0.00183
Sn1 -0.00111 -0.00026 -0.00307
Sn2 -0.00048 -0.00190 0.00288
Sn3 -0.00101 -0.00016 -0.00069
Sn4 -0.00038 0.00105 0.00046
Sn5 -0.00070 -0.00024 -0.00042
Sn6 -0.00017 -0.00460 -0.00277
Sn7 -0.00044 -0.00042 0.00330
Sn8 -0.00045 -0.00137 0.00262
Sn9 -0.00923 -0.01569 -0.00456
Te1 0.00002 0.00042 0.00075
Te2 -0.00154 -0.01632 -0.00042
Te3 0.00067 0.00001 -0.00055
Te4 0.00145 0.00104 -0.00003
Te5 0.00183 -0.00248 -0.00280
Te6 -0.00047 -0.00089 0.00129
Te7 0.00038 -0.00283 0.00064
Te8 0.00029 0.00082 -0.00188
Te9 -0.00022 0.00118 0.00130
Te10 0.00047 0.00008 -0.00091
Te11 -0.00051 -0.01303 -0.00094
Te12 -0.00048 -0.00025 -0.00117
Te13 0.00090 0.00153 -0.00075
Te14 -0.00324 0.00099 0.00069
Te15 -0.00054 0.00064 -0.00077
Te16 -0.00028 -0.00136 -0.00665
Te17 0.00045 -0.00016 -0.00071
Te18 0.00028 -0.00144 0.00160
Te19 0.00082 0.00090 -0.00170
Te20 -0.00037 0.06593 -0.00251
Te21 0.00096 0.00015 -0.00098
Te22 0.00104 -0.00038 -0.00260
Te23 -0.00317 -0.00278 0.00465
Te24 -0.00033 0.00071 0.00015
Te25 -0.00036 -0.00158 0.00622
Te26 -0.00027 -0.00075 -0.00036
Te27 0.00172 -0.00021 0.00156
Pb1 0.00207 0.00981 -0.00258
Pb2 0.00007 -0.00058 0.00213
Pb3 0.01430 -0.01512 0.00460

Te20 moved by 0.00021 0.00294 0.01471
Sr1 0.00013 -0.00083 0.00078
Sr2 -0.00041 0.00043 0.00112
Sr3 -0.00150 0.00019 0.00167
Sn1 -0.00108 -0.00203 0.00326
Sn2 -0.00043 -0.00193 -0.00105
Sn3 -0.00098 0.00090 0.00176
Sn4 -0.00039 -0.00135 -0.00092
Sn5 -0.00068 -0.00060 0.00033
Sn6 -0.00271 0.00225 0.04588
Sn7 -0.00043 -0.00067 0.00317
Sn8 -0.00038 -0.00198 -0.00004
Sn9 0.00527 0.00313 -0.00127
Te1 0.00005 0.00081 0.00057
Te2 -0.00074 0.00321 -0.00230
Te3 0.00067 0.00023 -0.00056
Te4 0.00150 0.00147 -0.00151
Te5 0.00328 0.00116 0.00174
Te6 -0.00038 -0.00087 -0.00144
Te7 0.00034 0.00063 -0.00034
Te8 0.00029 0.00081 -0.00141
Te9 -0.00215 0.00102 0.00848
Te10 0.00049 0.00022 -0.00115
Te11 -0.00106 -0.00030 0.00032
Te12 -0.00041 -0.00038 0.00066
Te13 0.00091 0.00176 -0.00019
Te14 -0.00270 0.00079 0.00091
Te15 -0.00032 0.00110 -0.00095
Te16 0.00000 0.00148 0.00307
Te17 0.00033 -0.00021 0.00068
Te18 0.00010 -0.00074 0.00335
Te19 0.00069 0.00077 0.00061
Te20 -0.00251 -0.00716 -0.07513
Te21 0.00083 0.00005 -0.00076
Te22 0.00094 0.00046 0.00764
Te23 -0.00161 -0.00220 0.00407
Te24 -0.00038 0.00027 0.00005
Te25 -0.00048 -0.00025 0.00223
Te26 -0.00028 -0.00064 -0.00076
Te27 0.00115 -0.00001 0.00108
Pb1 0.00252 -0.00170 -0.00424
Pb2 0.00002 -0.00072 0.00290
Pb3 0.00247 0.00141 -0.00229

Te20 moved by -0.00021 -0.00294 -0.01471
Sr1 0.00005 -0.00025 0.00203
Sr2 -0.00053 0.00057 0.00254
Sr3 -0.00143 -0.00065 0.00279
Sn1 -0.00116 -0.00238 -0.00159
Sn2 -0.00050 -0.00195 0.00615
Sn3 -0.00109 -0.00100 0.00107
Sn4 -0.00055 -0.00029 -0.00395
Sn5 -0.00071 -0.00035 -0.00067
Sn6 0.00232 -0.00175 -0.05568
Sn7 -0.00052 -0.00040 0.00267
Sn8 -0.00044 -0.00068 0.00098
Sn9 -0.00030 -0.00009 -0.00317
Te1 0.00002 0.00033 -0.00053
Te2 -0.00128 -0.00622 -0.00165
Te3 0.00061 -0.00008 -0.00126
Te4 0.00147 0.00112 -0.00030
Te5 0.00109 -0.00310 -0.00411
Te6 -0.00064 -0.00115 0.00234
Te7 0.00045 0.00006 0.00120
Te8 0.00031 0.00100 -0.00180
Te9 0.00033 0.00243 -0.00564
Te10 0.00054 -0.00016 -0.00125
Te11 -0.00160 0.00070 0.00235
Te12 -0.00048 -0.00024 -0.00199
Te13 0.00092 0.00189 0.00026
Te14 -0.00303 0.00138 0.00051
Te15 -0.00087 0.00045 0.00128
Te16 0.00018 0.00026 -0.00411
Te17 0.00074 0.00027 -0.00197
Te18 0.00006 -0.00157 0.00076
Te19 0.00088 0.00136 -0.00194
Te20 -0.00015 0.00982 0.08257
Te21 0.00114 0.00036 -0.00227
Te22 0.00114 0.00031 -0.01144
Te23 -0.00244 -0.00018 -0.00188
Te24 -0.00037 0.00090 0.00126
Te25 -0.00039 0.00256 -0.00074
Te26 -0.00012 -0.00101 -0.00100
Te27 0.00116 0.00019 -0.00011
Pb1 0.00208 0.00115 -0.00161
Pb2 0.00005 -0.00068 0.00213
Pb3 0.00306 -0.00294 -0.00218

Te21 moved by 0.01500 0.00000 -0.00001
Sr1 0.00012 -0.00052 0.00143
Sr2 0.02625 -0.00128 0.00110
Sr3 0.02538 -0.00217 0.00291
Sn1 -0.00119 -0.00219 0.00087
Sn2 -0.00039 -0.00201 0.00294
Sn3 -0.00167 -0.00009 0.00089
Sn4 -0.00055 -0.00084 -0.00248
Sn5 -0.00074 -0.00036 -0.00014
Sn6 -0.00028 0.00022 -0.00317
Sn7 -0.00051 -0.00050 0.00287
Sn8 -0.00046 -0.00142 0.00047
Sn9 0.00241 0.00146 -0.00210
Te1 0.00005 0.00066 0.00128
Te2 -0.00099 -0.00137 -0.00207
Te3 0.00113 0.00000 -0.00079
Te4 0.00182 0.00124 -0.00115
Te5 0.00228 -0.00104 -0.00151
Te6 -0.00054 -0.00112 0.00098
Te7 0.00042 0.00031 0.00036
Te8 0.00031 0.00094 -0.00166
Te9 -0.00096 0.00171 0.00128
Te10 0.00052 -0.00006 -0.00117
Te11 -0.00139 0.00006 0.00148
Te12 -0.00002 -0.00007 -0.00061
Te13 0.00093 0.00184 0.00010
Te14 -0.00211 0.00089 0.00123
Te15 0.00316 0.00073 -0.00291
Te16 0.00010 0.00094 -0.00049
Te17 0.00280 0.00076 -0.00271
Te18 -0.00031 -0.00153 0.00171
Te19 0.00073 0.00105 -0.00061
Te20 -0.00119 0.00140 0.00189
Te21 -0.06214 0.00424 0.00379
Te22 0.00143 0.00043 -0.00220
Te23 -0.00204 -0.00122 0.00111
Te24 -0.00042 0.00067 0.00120
Te25 -0.00038 0.00116 0.00102
Te26 0.00222 -0.00147 -0.00288
Te27 0.00105 0.00037 0.00014
Pb1 0.00234 -0.00029 -0.00306
Pb2 0.00003 -0.00069 0.00284
Pb3 0.00284 -0.00082 -0.00215

Te21 moved by -0.01500 0.00000 0.00001
Sr1 0.00007 -0.00056 0.00137
Sr2 -0.02721 0.00118 0.00215
Sr3 -0.02835 0.00282 0.00117
Sn1 -0.00105 -0.00222 0.00086
Sn2 -0.00054 -0.00189 0.00214
Sn3 -0.00041 -0.00005 0.00199
Sn4 -0.00038 -0.00079 -0.00234
Sn5 -0.00064 -0.00058 -0.00017
Sn6 -0.00027 0.00024 -0.00331
Sn7 -0.00044 -0.00055 0.00299
Sn8 -0.00036 -0.00120 0.00050
Sn9 0.00253 0.00158 -0.00216
Te1 0.00001 0.00049 -0.00134
Te2 -0.00102 -0.00154 -0.00193
Te3 0.00015 0.00012 -0.00102
Te4 0.00115 0.00136 -0.00068
Te5 0.00205 -0.00097 -0.00100
Te6 -0.00050 -0.00087 -0.00005
Te7 0.00037 0.00039 0.00047
Te8 0.00031 0.00088 -0.00155
Te9 -0.00078 0.00172 0.00136
Te10 0.00051 0.00012 -0.00123
Te11 -0.00125 0.00027 0.00115
Te12 -0.00087 -0.00052 -0.00071
Te13 0.00090 0.00180 -0.00005
Te14 -0.00362 0.00126 0.00027
Te15 -0.00431 0.00080 0.00306
Te16 0.00009 0.00082 -0.00046
Te17 -0.00172 -0.00075 0.00148
Te18 0.00047 -0.00081 0.00236
Te19 0.00084 0.00106 -0.00076
Te20 -0.00138 0.00136 0.00222
Te21 0.06410 -0.00384 -0.00587
Te22 0.00065 0.00036 -0.00162
Te23 -0.00201 -0.00110 0.00101
Te24 -0.00035 0.00048 0.00013
Te25 -0.00047 0.00114 0.00049
Te26 -0.00260 -0.00011 0.00115
Te27 0.00127 -0.00013 0.00082
Pb1 0.00228 -0.00028 -0.00285
Pb2 0.00005 -0.00071 0.00219
Pb3 0.00274 -0.00075 -0.00223

Te21 moved by 0.00001 0.01500 0.00001
Sr1 0.00014 -0.00227 0.00138
Sr2 -0.00232 0.02878 0.01065
Sr3 -0.00373 0.02914 -0.00635
Sn1 -0.00110 -0.00217 0.00042
Sn2 -0.00055 -0.00162 0.00495
Sn3 -0.00105 -0.00013 0.00131
Sn4 -0.00047 -0.00099 -0.00246
Sn5 -0.00069 -0.00082 -0.00058
Sn6 -0.00029 0.00034 -0.00268
Sn7 -0.00047 -0.00102 0.00288
Sn8 -0.00042 -0.00156 0.00079
Sn9 0.00252 0.00155 -0.00235
Te1 0.00001 0.00059 -0.00001
Te2 -0.00099 -0.00156 -0.00199
Te3 0.00036 0.00525 -0.00017
Te4 0.00144 0.00149 0.00041
Te5 0.00192 -0.00090 -0.00073
Te6 -0.00026 -0.00192 0.00254
Te7 0.00039 0.00029 0.00085
Te8 0.00035 0.00098 -0.00157
Te9 -0.00075 0.00184 0.00132
Te10 0.00044 0.00025 -0.00034
Te11 -0.00133 0.00021 0.00148
Te12 -0.00020 0.00496 -0.00143
Te13 0.00091 0.00197 0.00018
Te14 -0.00283 0.00012 0.00054
Te15 -0.00054 0.00704 0.00039
Te16 0.00010 0.00074 -0.00097
Te17 0.00104 0.00215 -0.00723
Te18 0.00027 -0.00083 0.00300
Te19 0.00081 0.00097 -0.00143
Te20 -0.00126 0.00144 0.00189
Te21 0.00498 -0.07487 -0.00205
Te22 0.00109 0.00054 -0.00320
Te23 -0.00201 -0.00099 0.00055
Te24 -0.00071 -0.00072 -0.00148
Te25 -0.00043 0.00136 0.00076
Te26 -0.00061 0.00161 0.00580
Te27 0.00112 0.00058 -0.00054
Pb1 0.00233 -0.00023 -0.00310
Pb2 0.00011 -0.00066 0.00043
Pb3 0.00267 -0.00089 -0.00184

Te21 moved by -0.00001 -0.01500 -0.00001
Sr1 0.00004 0.00119 0.00143
Sr2 0.00143 -0.02854 -0.00741
Sr3 0.00072 -0.02881 0.01041
Sn1 -0.00114 -0.00224 0.00131
Sn2 -0.00039 -0.00227 0.00014
Sn3 -0.00102 0.00000 0.00158
Sn4 -0.00046 -0.00064 -0.00236
Sn5 -0.00070 -0.00012 0.00027
Sn6 -0.00026 0.00012 -0.00380
Sn7 -0.00048 -0.00003 0.00297
Sn8 -0.00040 -0.00107 0.00019
Sn9 0.00242 0.00149 -0.00193
Te1 0.00005 0.00056 -0.00006
Te2 -0.00102 -0.00137 -0.00201
Te3 0.00091 -0.00501 -0.00165
Te4 0.00153 0.00111 -0.00224
Te5 0.00240 -0.00113 -0.00174
Te6 -0.00078 -0.00007 -0.00164
Te7 0.00041 0.00041 -0.00003
Te8 0.00027 0.00084 -0.00164
Te9 -0.00101 0.00160 0.00132
Te10 0.00059 -0.00018 -0.00206
Te11 -0.00131 0.00013 0.00115
Te12 -0.00069 -0.00566 0.00009
Te13 0.00091 0.00166 -0.00012
Te14 -0.00287 0.00204 0.00081
Te15 -0.00062 -0.00551 -0.00028
Te16 0.00009 0.00102 0.00001
Te17 0.00003 -0.00209 0.00599
Te18 -0.00008 -0.00141 0.00114
Te19 0.00076 0.00114 0.00006
Te20 -0.00131 0.00131 0.00223
Te21 -0.00301 0.07527 0.00005
Te22 0.00099 0.00025 -0.00062
Te23 -0.00203 -0.00132 0.00161
Te24 -0.00006 0.00187 0.00279
Te25 -0.00043 0.00094 0.00075
Te26 0.00021 -0.00324 -0.00753
Te27 0.00119 -0.00046 0.00156
Pb1 0.00225 -0.00033 -0.00278
Pb2 -0.00004 -0.00074 0.00461
Pb3 0.00291 -0.00067 -0.00256

Te21 moved by 0.00021 0.00294 0.01471
Sr1 0.00009 -0.00087 0.00127
Sr2 -0.00147 0.01092 0.00737
Sr3 -0.00082 0.00107 0.00402
Sn1 -0.00105 -0.00261 -0.00025
Sn2 -0.00044 0.00074 0.00289
Sn3 -0.00056 -0.00007 -0.00228
Sn4 -0.00050 -0.00095 -0.00300
Sn5 -0.00067 -0.00127 -0.00062
Sn6 -0.00021 0.00069 -0.00409
Sn7 -0.00050 -0.00062 0.00279
Sn8 -0.00039 -0.00061 0.00024
Sn9 0.00298 0.00133 -0.00327
Te1 0.00047 -0.00053 0.01060
Te2 -0.00100 -0.00076 -0.00073
Te3 0.00064 0.00024 -0.00194
Te4 0.00125 0.00218 0.00064
Te5 0.00223 -0.00114 -0.00029
Te6 0.00058 -0.00082 0.00181
Te7 0.00039 0.00033 0.00117
Te8 -0.00029 0.00093 -0.00207
Te9 -0.00122 0.00203 0.00135
Te10 0.00052 0.00059 -0.00140
Te11 -0.00129 -0.00004 0.00179
Te12 -0.00040 0.00142 -0.00215
Te13 0.00084 0.00182 0.00011
Te14 -0.00355 0.00108 0.00791
Te15 -0.00380 0.00304 0.06331
Te16 0.00008 0.00118 0.00003
Te17 -0.00115 -0.00359 0.00111
Te18 0.00029 0.00015 0.00556
Te19 0.00079 0.00052 -0.00127
Te20 -0.00135 0.00087 0.00288
Te21 0.00578 -0.01525 -0.10078
Te22 0.00072 -0.00051 -0.00067
Te23 -0.00172 -0.00118 0.00178
Te24 0.00046 -0.00011 0.00101
Te25 -0.00069 0.00103 0.00323
Te26 -0.00174 0.00370 0.00383
Te27 0.00113 -0.00167 0.00384
Pb1 0.00281 -0.00074 -0.00468
Pb2 0.00009 -0.00257 0.00181
Pb3 0.00266 0.00003 -0.00288

Te21 moved by -0.00021 -0.00294 -0.01471
Sr1 0.00009 -0.00021 0.00152
Sr2 0.00053 -0.01008 -0.00364
Sr3 -0.00209 -0.00172 0.00054
Sn1 -0.00119 -0.00181 0.00196
Sn2 -0.00050 -0.00459 0.00218
Sn3 -0.00151 -0.00008 0.00498
Sn4 -0.00044 -0.00069 -0.00181
Sn5 -0.00071 0.00034 0.00030
Sn6 -0.00034 -0.00024 -0.00242
Sn7 -0.00045 -0.00043 0.00306
Sn8 -0.00043 -0.00202 0.00073
Sn9 0.00197 0.00171 -0.00103
Te1 -0.00038 0.00167 -0.01015
Te2 -0.00102 -0.00216 -0.00327
Te3 0.00064 -0.00012 0.00010
Te4 0.00171 0.00040 -0.00244
Te5 0.00210 -0.00089 -0.00220
Te6 -0.00163 -0.00119 -0.00089
Te7 0.00040 0.00035 -0.00034
Te8 0.00091 0.00088 -0.00116
Te9 -0.00054 0.00140 0.00130
Te10 0.00051 -0.00052 -0.00101
Te11 -0.00136 0.00038 0.00084
Te12 -0.00049 -0.00201 0.00081
Te13 0.00099 0.00182 -0.00006
Te14 -0.00217 0.00110 -0.00661
Te15 0.00212 -0.00158 -0.05867
Te16 0.00011 0.00059 -0.00098
Te17 0.00223 0.00364 -0.00229
Te18 -0.00014 -0.00253 -0.00154
Te19 0.00078 0.00158 -0.00011
Te20 -0.00122 0.00189 0.00123
Te21 -0.00337 0.01606 0.09300
Te22 0.00136 0.00131 -0.00313
Te23 -0.00233 -0.00115 0.00036
Te24 -0.00124 0.00127 0.00032
Te25 -0.00017 0.00127 -0.00164
Te26 0.00137 -0.00528 -0.00540
Te27 0.00119 0.00192 -0.00292
Pb1 0.00178 0.00018 -0.00122
Pb2 -0.00001 0.00115 0.00320
Pb3 0.00292 -0.00162 -0.00151

Te22 moved by 0.01500 0.00000 -0.00001
Sr1 0.00008 -0.00054 0.00137
Sr2 -0.00065 0.00059 0.00176
Sr3 -0.00149 -0.00032 0.00223
Sn1 -0.00223 -0.00220 0.00089
Sn2 0.00155 -0.00192 0.00211
Sn3 0.00643 0.00256 0.00146
Sn4 -0.00151 -0.00082 -0.00240
Sn5 -0.00749 -0.00055 -0.00011
Sn6 -0.00045 0.00026 -0.00293
Sn7 -0.00145 -0.00057 0.00292
Sn8 0.00601 -0.00285 0.00057
Sn9 0.00210 0.00144 -0.00233
Te1 0.00294 0.00061 -0.00021
Te2 -0.00100 -0.00149 -0.00199
Te3 0.00064 0.00011 -0.00087
Te4 0.01492 0.00120 -0.00090
Te5 0.00209 -0.00093 -0.00108
Te6 -0.00079 -0.00103 0.00039
Te7 0.00283 0.00035 0.00046
Te8 0.00014 0.00093 -0.00158
Te9 -0.00077 0.00173 0.00125
Te10 0.00345 0.00005 -0.00124
Te11 -0.00131 0.00015 0.00128
Te12 -0.00019 -0.00034 -0.00061
Te13 0.01411 0.00191 0.00002
Te14 -0.00288 0.00107 0.00071
Te15 -0.00096 0.00069 0.00048
Te16 0.00165 0.00078 -0.00030
Te17 0.00094 0.00026 -0.00015
Te18 0.00010 -0.00116 0.00206
Te19 0.00310 0.00107 -0.00073
Te20 -0.00031 0.00137 0.00193
Te21 0.00137 0.00026 -0.00187
Te22 -0.04451 -0.00085 -0.00202
Te23 -0.00208 -0.00120 0.00116
Te24 -0.00041 0.00060 0.00059
Te25 0.00134 0.00127 0.00096
Te26 -0.00029 -0.00084 -0.00091
Te27 0.00115 0.00008 0.00048
Pb1 0.00223 -0.00028 -0.00300
Pb2 -0.00097 -0.00077 0.00254
Pb3 0.00258 -0.00068 -0.00238

Te22 moved by -0.01500 0.00000 0.00001
Sr1 0.00011 -0.00054 0.00143
Sr2 -0.00029 0.00041 0.00189
Sr3 -0.00144 -0.00015 0.00224
Sn1 -0.00001 -0.00222 0.00083
Sn2 -0.00248 -0.00195 0.00289
Sn3 -0.00840 -0.00176 0.00144
Sn4 0.00058 -0.00081 -0.00242
Sn5 0.00612 -0.00040 -0.00021
Sn6 -0.00011 0.00020 -0.00350
Sn7 0.00050 -0.00049 0.00294
Sn8 -0.00676 -0.00065 0.00046
Sn9 0.00285 0.00158 -0.00197
Te1 -0.00288 0.00062 0.00016
Te2 -0.00101 -0.00142 -0.00201
Te3 0.00064 0.00004 -0.00095
Te4 -0.01199 0.00150 -0.00093
Te5 0.00222 -0.00109 -0.00139
Te6 -0.00022 -0.00099 0.00052
Te7 -0.00203 0.00034 0.00037
Te8 0.00046 0.00089 -0.00163
Te9 -0.00099 0.00170 0.00141
Te10 -0.00243 0.00002 -0.00117
Te11 -0.00133 0.00019 0.00134
Te12 -0.00070 -0.00027 -0.00072
Te13 -0.01231 0.00163 0.00003
Te14 -0.00285 0.00109 0.00073
Te15 -0.00022 0.00088 -0.00013
Te16 -0.00147 0.00090 -0.00062
Te17 0.00012 -0.00020 -0.00101
Te18 0.00007 -0.00114 0.00203
Te19 -0.00153 0.00096 -0.00067
Te20 -0.00225 0.00138 0.00217
Te21 0.00059 0.00016 -0.00118
Te22 0.04648 0.00156 -0.00187
Te23 -0.00196 -0.00112 0.00099
Te24 -0.00034 0.00056 0.00073
Te25 -0.00220 0.00111 0.00059
Te26 -0.00011 -0.00081 -0.00086
Te27 0.00115 0.00011 0.00050
Pb1 0.00237 -0.00029 -0.00291
Pb2 0.00104 -0.00064 0.00252
Pb3 0.00301 -0.00088 -0.00203

Te22 moved by 0.00001 0.01500 0.00001
Sr1 0.00010 -0.00077 0.00130
Sr2 -0.00046 0.00080 0.00171
Sr3 -0.00145 -0.00049 0.00235
Sn1 -0.00106 -0.00411 -0.00100
Sn2 -0.00047 0.00144 0.00223
Sn3 0.00067 0.01041 0.00163
Sn4 -0.00048 -0.00267 -0.00055
Sn5 -0.00073 -0.01445 -0.00005
Sn6 -0.00026 0.00136 -0.00325
Sn7 -0.00051 -0.00184 0.00068
Sn8 -0.00126 0.00647 0.00012
Sn9 0.00274 0.00099 -0.00294
Te1 0.00017 0.00326 -0.00268
Te2 -0.00109 -0.00130 -0.00206
Te3 0.00067 0.00023 -0.00093
Te4 0.00163 0.01875 -0.00108
Te5 0.00212 -0.00097 -0.00069
Te6 -0.00055 -0.00141 -0.00065
Te7 0.00039 0.00342 0.00048
Te8 0.00033 0.00071 -0.00124
Te9 -0.00093 0.00182 0.00136
Te10 0.00057 0.00391 -0.00102
Te11 -0.00132 0.00041 0.00132
Te12 -0.00044 -0.00009 0.00037
Te13 0.00080 0.01877 0.00063
Te14 -0.00285 0.00112 0.00063
Te15 -0.00065 0.00066 0.00168
Te16 0.00015 0.00236 -0.00324
Te17 0.00068 0.00056 -0.00009
Te18 0.00009 -0.00121 0.00200
Te19 0.00092 0.00309 0.00120
Te20 -0.00132 0.00214 0.00198
Te21 0.00102 0.00035 -0.00247
Te22 -0.00028 -0.05085 -0.00124
Te23 -0.00199 -0.00112 0.00081
Te24 -0.00052 0.00045 0.00065
Te25 -0.00048 0.00309 0.00288
Te26 -0.00008 -0.00108 -0.00154
Te27 0.00118 0.00001 0.00048
Pb1 0.00230 -0.00040 -0.00291
Pb2 -0.00005 -0.00275 0.00453
Pb3 0.00269 -0.00105 -0.00142

Te22 moved by -0.00001 -0.01500 -0.00001
Sr1 0.00008 -0.00031 0.00150
Sr2 -0.00048 0.00020 0.00194
Sr3 -0.00148 0.00003 0.00211
Sn1 -0.00117 -0.00033 0.00274
Sn2 -0.00046 -0.00531 0.00272
Sn3 -0.00264 -0.00946 0.00129
Sn4 -0.00046 0.00106 -0.00425
Sn5 -0.00065 0.01352 -0.00026
Sn6 -0.00029 -0.00090 -0.00314
Sn7 -0.00044 0.00078 0.00513
Sn8 0.00049 -0.01008 0.00093
Sn9 0.00220 0.00203 -0.00133
Te1 -0.00010 -0.00205 0.00269
Te2 -0.00092 -0.00162 -0.00195
Te3 0.00061 -0.00008 -0.00088
Te4 0.00133 -0.01605 -0.00076
Te5 0.00220 -0.00104 -0.00178
Te6 -0.00046 -0.00061 0.00152
Te7 0.00041 -0.00273 0.00033
Te8 0.00026 0.00111 -0.00197
Te9 -0.00083 0.00161 0.00129
Te10 0.00045 -0.00386 -0.00137
Te11 -0.00133 -0.00006 0.00130
Te12 -0.00045 -0.00052 -0.00169
Te13 0.00103 -0.01525 -0.00057
Te14 -0.00288 0.00103 0.00081
Te15 -0.00053 0.00091 -0.00136
Te16 0.00004 -0.00068 0.00227
Te17 0.00038 -0.00050 -0.00108
Te18 0.00008 -0.00109 0.00209
Te19 0.00064 -0.00104 -0.00257
Te20 -0.00124 0.00060 0.00212
Te21 0.00094 0.00006 -0.00056
Te22 0.00220 0.05155 -0.00268
Te23 -0.00206 -0.00120 0.00135
Te24 -0.00023 0.00072 0.00065
Te25 -0.00038 -0.00069 -0.00137
Te26 -0.00031 -0.00058 -0.00023
Te27 0.00112 0.00018 0.00050
Pb1 0.00230 -0.00017 -0.00299
Pb2 0.00013 0.00134 0.00048
Pb3 0.00289 -0.00051 -0.00297

Te22 moved by 0.00021 0.00294 0.01471
Sr1 0.00008 -0.00118 0.00119
Sr2 -0.00046 0.00040 0.00004
Sr3 -0.00149 0.00049 0.00204
Sn1 -0.00125 -0.00276 0.00053
Sn2 -0.00004 -0.00083 0.01835
Sn3 -0.00054 0.00098 0.00562
Sn4 -0.00060 -0.00047 -0.00221
Sn5 -0.00079 -0.00302 -0.00133
Sn6 0.00016 0.00025 0.00334
Sn7 -0.00047 -0.00177 0.00185
Sn8 -0.00062 0.00161 0.00439
Sn9 0.00264 -0.00131 -0.00313
Te1 0.00026 -0.00055 0.00176
Te2 -0.00116 -0.00061 -0.00235
Te3 0.00063 0.00003 -0.00089
Te4 0.00172 0.00524 0.00020
Te5 0.00209 -0.00101 -0.00024
Te6 0.00068 -0.00417 -0.00072
Te7 0.00055 0.00084 0.00101
Te8 -0.00036 0.00118 -0.00186
Te9 -0.00100 0.00178 0.00217
Te10 0.00057 0.00014 -0.00038
Te11 -0.00139 -0.00055 0.00099
Te12 -0.00059 0.00080 0.00097
Te13 0.00106 0.00437 0.00171
Te14 -0.00299 0.00104 0.00105
Te15 -0.00023 0.00385 0.00025
Te16 0.00025 0.00115 0.00134
Te17 -0.00050 -0.00030 0.00914
Te18 0.00006 -0.00132 0.00246
Te19 0.00064 0.00336 0.00189
Te20 -0.00093 0.00227 0.01148
Te21 0.00071 -0.00103 -0.00024
Te22 0.00004 -0.00893 -0.06037
Te23 -0.00192 -0.00117 0.00173
Te24 -0.00015 0.00095 0.00037
Te25 -0.00043 0.00053 0.00254
Te26 -0.00037 -0.00136 -0.00127
Te27 0.00106 0.00016 0.00078
Pb1 0.00234 -0.00022 -0.00324
Pb2 0.00002 -0.00003 0.00259
Pb3 0.00271 0.00119 -0.00354

Te22 moved by -0.00021 -0.00294 -0.01471
Sr1 0.00011 0.00009 0.00161
Sr2 -0.00048 0.00060 0.00362
Sr3 -0.00144 -0.00096 0.00242
Sn1 -0.00099 -0.00165 0.00123
Sn2 -0.00089 -0.00306 -0.01476
Sn3 -0.00154 -0.00102 -0.00280
Sn4 -0.00034 -0.00118 -0.00258
Sn5 -0.00060 0.00207 0.00101
Sn6 -0.00070 0.00019 -0.00909
Sn7 -0.00049 0.00071 0.00400
Sn8 -0.00020 -0.00433 -0.00344
Sn9 0.00232 0.00435 -0.00117
Te1 -0.00019 0.00168 -0.00188
Te2 -0.00085 -0.00230 -0.00164
Te3 0.00064 0.00012 -0.00093
Te4 0.00124 -0.00273 -0.00202
Te5 0.00222 -0.00101 -0.00224
Te6 -0.00171 0.00216 0.00169
Te7 0.00025 -0.00014 -0.00015
Te8 0.00096 0.00064 -0.00135
Te9 -0.00075 0.00166 0.00048
Te10 0.00046 -0.00006 -0.00206
Te11 -0.00126 0.00089 0.00164
Te12 -0.00030 -0.00141 -0.00232
Te13 0.00076 -0.00064 -0.00166
Te14 -0.00274 0.00112 0.00038
Te15 -0.00096 -0.00230 0.00014
Te16 -0.00006 0.00063 -0.00215
Te17 0.00157 0.00037 -0.01053
Te18 0.00011 -0.00098 0.00164
Te19 0.00094 -0.00125 -0.00343
Te20 -0.00165 0.00050 -0.00726
Te21 0.00125 0.00144 -0.00283
Te22 0.00203 0.00972 0.05729
Te23 -0.00213 -0.00116 0.00042
Te24 -0.00060 0.00022 0.00095
Te25 -0.00043 0.00176 -0.00083
Te26 -0.00003 -0.00030 -0.00050
Te27 0.00124 0.00003 0.00020
Pb1 0.00226 -0.00035 -0.00265
Pb2 0.00005 -0.00137 0.00245
Pb3 0.00288 -0.00276 -0.00086

Te23 moved by 0.01500 0.00000 -0.00001
Sr1 -0.00018 -0.00036 0.00388
Sr2 -0.00050 0.00135 0.00168
Sr3 -0.00145 -0.00109 0.00169
Sn1 -0.00108 -0.00224 0.00086
Sn2 -0.00043 -0.00189 0.00254
Sn3 -0.00100 -0.00008 0.00120
Sn4 -0.00020 -0.00058 -0.00202
Sn5 -0.00064 -0.00048 0.00006
Sn6 -0.00007 0.00002 -0.00338
Sn7 -0.00046 -0.00045 0.00313
Sn8 -0.00034 -0.00126 0.00105
Sn9 0.00252 0.00182 -0.00423
Te1 0.00002 0.00060 0.00020
Te2 -0.00119 -0.00191 -0.00186
Te3 0.00161 0.00016 -0.00189
Te4 0.00146 0.00131 -0.00092
Te5 -0.00650 -0.00826 -0.00083
Te6 -0.00053 -0.00123 0.00147
Te7 0.00052 0.00034 0.00018
Te8 0.00027 0.00094 -0.00180
Te9 0.01015 0.00000 0.00083
Te10 0.00055 -0.00003 -0.00174
Te11 0.00019 -0.00007 0.00152
Te12 -0.00043 -0.00051 -0.00118
Te13 0.00087 0.00177 -0.00028
Te14 -0.02194 0.00521 0.00056
Te15 -0.00067 0.00071 -0.00028
Te16 -0.00003 0.00084 -0.00165
Te17 0.00059 0.00018 -0.00066
Te18 0.02461 0.00079 0.00259
Te19 0.00073 0.00100 -0.00131
Te20 0.00003 0.00250 0.00226
Te21 0.00097 0.00023 -0.00121
Te22 0.00098 0.00042 -0.00181
Te23 -0.04357 0.00183 0.00727
Te24 0.00028 0.00097 0.00138
Te25 -0.00035 0.00123 0.00131
Te26 -0.00012 -0.00102 -0.00088
Te27 0.02756 0.00075 0.00077
Pb1 0.00219 0.00042 -0.00214
Pb2 0.00003 -0.00079 0.00253
Pb3 0.00556 -0.00315 -0.00887

Te23 moved by -0.01500 0.00000 0.00001
Sr1 0.00036 -0.00067 -0.00104
Sr2 -0.00044 -0.00034 0.00196
Sr3 -0.00151 0.00054 0.00275
Sn1 -0.00116 -0.00218 0.00086
Sn2 -0.00050 -0.00198 0.00255
Sn3 -0.00107 -0.00006 0.00166
Sn4 -0.00073 -0.00105 -0.00282
Sn5 -0.00074 -0.00047 -0.00037
Sn6 -0.00048 0.00043 -0.00313
Sn7 -0.00049 -0.00059 0.00273
Sn8 -0.00049 -0.00135 -0.00007
Sn9 0.00243 0.00124 -0.00005
Te1 0.00005 0.00055 -0.00020
Te2 -0.00083 -0.00102 -0.00212
Te3 -0.00034 -0.00001 0.00006
Te4 0.00151 0.00129 -0.00091
Te5 0.01027 0.00669 -0.00161
Te6 -0.00049 -0.00078 -0.00054
Te7 0.00027 0.00036 0.00064
Te8 0.00033 0.00087 -0.00142
Te9 -0.01175 0.00369 0.00191
Te10 0.00048 0.00009 -0.00068
Te11 -0.00283 0.00043 0.00114
Te12 -0.00046 -0.00012 -0.00017
Te13 0.00096 0.00186 0.00034
Te14 0.01616 -0.00340 0.00089
Te15 -0.00051 0.00083 0.00062
Te16 0.00021 0.00092 0.00070
Te17 0.00048 -0.00011 -0.00063
Te18 -0.02395 -0.00316 0.00150
Te19 0.00084 0.00110 -0.00008
Te20 -0.00261 0.00023 0.00190
Te21 0.00100 0.00021 -0.00183
Te22 0.00110 0.00035 -0.00200
Te23 0.04009 -0.00352 -0.00509
Te24 -0.00104 0.00020 -0.00001
Te25 -0.00050 0.00107 0.00022
Te26 -0.00027 -0.00064 -0.00091
Te27 -0.02585 -0.00148 0.00036
Pb1 0.00240 -0.00098 -0.00372
Pb2 0.00004 -0.00064 0.00253
Pb3 0.00007 0.00157 0.00411

Te23 moved by 0.00001 0.01500 0.00001
Sr1 0.00023 0.00494 0.01166
Sr2 -0.00039 -0.00004 0.00254
Sr3 -0.00185 0.00457 -0.00507
Sn1 -0.00111 -0.00234 0.00059
Sn2 -0.00046 -0.00193 0.00260
Sn3 -0.00104 -0.00015 0.00142
Sn4 -0.00035 -0.00063 -0.00294
Sn5 -0.00068 -0.00051 -0.00024
Sn6 -0.00030 0.00046 -0.00358
Sn7 -0.00050 -0.00052 0.00292
Sn8 -0.00044 -0.00128 0.00040
Sn9 0.00230 0.00177 -0.00287
Te1 -0.00001 0.00068 -0.00021
Te2 -0.00105 -0.00146 -0.00178
Te3 0.00080 -0.00069 -0.00109
Te4 0.00148 0.00134 -0.00098
Te5 -0.00839 -0.00380 -0.00117
Te6 -0.00048 -0.00120 0.00094
Te7 0.00044 0.00049 0.00073
Te8 0.00028 0.00092 -0.00156
Te9 0.00248 0.02286 -0.00095
Te10 0.00058 0.00001 -0.00145
Te11 -0.00110 0.00182 0.00355
Te12 -0.00042 -0.00022 -0.00106
Te13 0.00099 0.00188 0.00012
Te14 -0.00825 -0.00316 0.00024
Te15 -0.00062 0.00053 0.00061
Te16 0.00010 0.00079 -0.00007
Te17 0.00054 0.00014 -0.00075
Te18 0.00242 0.01307 0.00267
Te19 0.00081 0.00100 -0.00098
Te20 -0.00095 0.00297 0.00070
Te21 0.00092 0.00038 -0.00156
Te22 0.00100 0.00043 -0.00192
Te23 0.00103 -0.06884 -0.00004
Te24 -0.00035 0.00130 0.00108
Te25 -0.00048 0.00133 0.00096
Te26 -0.00019 -0.00090 -0.00116
Te27 0.00739 0.02934 0.00155
Pb1 0.00262 0.00034 -0.00353
Pb2 0.00003 -0.00078 0.00265
Pb3 0.00297 -0.00492 -0.00297

Te23 moved by -0.00001 -0.01500 -0.00001
Sr1 -0.00003 -0.00579 -0.00862
Sr2 -0.00055 0.00104 0.00104
Sr3 -0.00108 -0.00524 0.00971
Sn1 -0.00113 -0.00208 0.00117
Sn2 -0.00048 -0.00194 0.00250
Sn3 -0.00103 0.00001 0.00145
Sn4 -0.00058 -0.00100 -0.00187
Sn5 -0.00070 -0.00044 -0.00007
Sn6 -0.00026 0.00000 -0.00291
Sn7 -0.00045 -0.00053 0.00293
Sn8 -0.00038 -0.00134 0.00056
Sn9 0.00264 0.00131 -0.00133
Te1 0.00008 0.00046 0.00023
Te2 -0.00097 -0.00147 -0.00224
Te3 0.00047 0.00084 -0.00081
Te4 0.00149 0.00126 -0.00085
Te5 0.01241 0.00195 -0.00128
Te6 -0.00055 -0.00080 -0.00008
Te7 0.00036 0.00021 0.00008
Te8 0.00032 0.00090 -0.00164
Te9 -0.00423 -0.01847 0.00352
Te10 0.00045 0.00006 -0.00096
Te11 -0.00156 -0.00143 -0.00095
Te12 -0.00047 -0.00040 -0.00026
Te13 0.00084 0.00175 -0.00006
Te14 0.00267 0.00512 0.00121
Te15 -0.00055 0.00102 -0.00032
Te16 0.00009 0.00097 -0.00085
Te17 0.00053 -0.00008 -0.00053
Te18 -0.00217 -0.01540 0.00143
Te19 0.00076 0.00110 -0.00037
Te20 -0.00164 -0.00027 0.00341
Te21 0.00104 0.00004 -0.00147
Te22 0.00108 0.00035 -0.00190
Te23 -0.00426 0.06678 0.00186
Te24 -0.00041 -0.00014 0.00025
Te25 -0.00038 0.00097 0.00054
Te26 -0.00021 -0.00075 -0.00060
Te27 -0.00583 -0.03037 -0.00062
Pb1 0.00198 -0.00092 -0.00224
Pb2 0.00004 -0.00065 0.00240
Pb3 0.00265 0.00335 -0.00144

Te23 moved by 0.00021 0.00294 0.01471
Sr1 -0.00026 0.00512 0.01092
Sr2 -0.00038 0.00047 0.00215
Sr3 -0.00095 -0.00322 0.00759
Sn1 -0.00111 -0.00213 0.00041
Sn2 -0.00049 -0.00185 0.00214
Sn3 -0.00107 0.00013 0.00106
Sn4 -0.00055 -0.00086 -0.00408
Sn5 -0.00075 -0.00059 -0.00114
Sn6 -0.00043 0.00031 -0.00472
Sn7 -0.00054 -0.00098 0.00225
Sn8 -0.00059 -0.00135 -0.00053
Sn9 0.00250 0.00295 -0.00175
Te1 0.00005 0.00044 0.00049
Te2 -0.00089 -0.00155 -0.00182
Te3 0.00035 0.00017 0.00633
Te4 0.00149 0.00122 -0.00059
Te5 -0.00007 -0.00172 -0.00198
Te6 -0.00054 -0.00076 -0.00058
Te7 0.00033 0.00034 0.00131
Te8 0.00051 0.00063 -0.00091
Te9 0.00042 0.00317 0.00567
Te10 0.00044 0.00018 0.00107
Te11 -0.00246 0.00384 0.00565
Te12 -0.00033 0.00014 -0.00014
Te13 0.00109 0.00212 0.00103
Te14 -0.00435 0.00068 -0.00043
Te15 -0.00037 0.00072 -0.00095
Te16 0.00025 0.00085 0.00172
Te17 0.00045 -0.00023 -0.00020
Te18 0.00080 0.00166 0.00086
Te19 0.00083 0.00116 -0.00015
Te20 -0.00202 -0.00175 0.00547
Te21 0.00102 -0.00027 -0.00072
Te22 0.00111 0.00014 -0.00120
Te23 0.00376 -0.01544 -0.04870
Te24 -0.00070 0.00032 -0.00283
Te25 -0.00049 0.00118 0.00118
Te26 -0.00041 -0.00028 -0.00022
Te27 0.00085 0.00828 0.00691
Pb1 0.00234 -0.00174 -0.00268
Pb2 0.00005 -0.00043 0.00222
Pb3 0.00111 -0.00103 0.00991

Te23 moved by -0.00021 -0.00294 -0.01471
Sr1 0.00044 -0.00573 -0.00762
Sr2 -0.00056 0.00053 0.00150
Sr3 -0.00198 0.00251 -0.00284
Sn1 -0.00112 -0.00228 0.00131
Sn2 -0.00045 -0.00202 0.00296
Sn3 -0.00101 -0.00027 0.00180
Sn4 -0.00038 -0.00077 -0.00074
Sn5 -0.00063 -0.00035 0.00081
Sn6 -0.00012 0.00015 -0.00178
Sn7 -0.00041 -0.00007 0.00360
Sn8 -0.00023 -0.00126 0.00152
Sn9 0.00245 0.00010 -0.00254
Te1 0.00001 0.00071 -0.00050
Te2 -0.00111 -0.00136 -0.00216
Te3 0.00092 -0.00002 -0.00806
Te4 0.00148 0.00138 -0.00123
Te5 0.00436 -0.00057 -0.00050
Te6 -0.00048 -0.00124 0.00149
Te7 0.00047 0.00036 -0.00047
Te8 0.00009 0.00117 -0.00231
Te9 -0.00226 0.00039 -0.00303
Te10 0.00059 -0.00011 -0.00343
Te11 -0.00018 -0.00357 -0.00312
Te12 -0.00055 -0.00076 -0.00121
Te13 0.00073 0.00150 -0.00097
Te14 -0.00141 0.00171 0.00189
Te15 -0.00081 0.00082 0.00131
Te16 -0.00006 0.00091 -0.00271
Te17 0.00062 0.00029 -0.00109
Te18 -0.00055 -0.00390 0.00326
Te19 0.00075 0.00094 -0.00123
Te20 -0.00056 0.00455 -0.00137
Te21 0.00094 0.00071 -0.00234
Te22 0.00097 0.00065 -0.00261
Te23 -0.00816 0.01291 0.05077
Te24 -0.00006 0.00084 0.00418
Te25 -0.00037 0.00112 0.00034
Te26 0.00001 -0.00136 -0.00155
Te27 0.00145 -0.00821 -0.00593
Pb1 0.00226 0.00115 -0.00323
Pb2 0.00002 -0.00099 0.00283
Pb3 0.00489 -0.00052 -0.01497

Te24 moved by 0.01500 0.00000 -0.00001
Sr1 0.00008 -0.00058 0.00025
Sr2 -0.00029 0.00141 0.00208
Sr3 -0.00161 -0.00095 0.00390
Sn1 -0.00106 -0.00225 0.00053
Sn2 -0.00043 -0.00120 0.00220
Sn3 -0.00092 0.00005 0.00076
Sn4 -0.00049 -0.00089 -0.00203
Sn5 0.00023 -0.00083 -0.00097
Sn6 -0.00013 0.00034 -0.00329
Sn7 -0.00040 -0.00091 0.00611
Sn8 -0.00030 -0.00101 0.00058
Sn9 0.00257 0.00160 -0.00229
Te1 0.00016 0.00034 0.00064
Te2 -0.00104 -0.00150 -0.00191
Te3 0.00454 0.00060 0.00081
Te4 0.00126 0.00139 0.00012
Te5 0.00210 -0.00108 -0.00114
Te6 -0.02018 0.00558 0.00164
Te7 0.00028 0.00036 0.00089
Te8 0.02778 0.00539 -0.00388
Te9 -0.00076 0.00174 0.00155
Te10 0.00416 0.00058 0.00014
Te11 -0.00135 0.00019 0.00090
Te12 0.00002 -0.00101 -0.00089
Te13 0.00062 0.00178 -0.00102
Te14 -0.00281 0.00108 0.00042
Te15 -0.00928 -0.00665 -0.00063
Te16 0.00006 0.00083 -0.00067
Te17 0.02503 0.00161 -0.00108
Te18 0.00017 -0.00114 0.00195
Te19 0.00103 0.00107 -0.00073
Te20 -0.00132 0.00132 0.00207
Te21 0.00094 -0.00010 -0.00059
Te22 0.00101 0.00025 -0.00166
Te23 -0.00136 -0.00113 0.00074
Te24 -0.04461 -0.00163 -0.00147
Te25 -0.00053 0.00119 0.00122
Te26 0.00996 -0.00337 0.00060
Te27 0.00124 0.00004 0.00026
Pb1 0.00230 -0.00040 -0.00286
Pb2 0.00060 -0.00134 -0.00129
Pb3 0.00272 -0.00076 -0.00196

Te24 moved by -0.01500 0.00000 0.00001
Sr1 0.00011 -0.00048 0.00253
Sr2 -0.00066 -0.00042 0.00158
Sr3 -0.00132 0.00047 0.00051
Sn1 -0.00118 -0.00216 0.00121
Sn2 -0.00051 -0.00268 0.00294
Sn3 -0.00115 -0.00020 0.00213
Sn4 -0.00045 -0.00075 -0.00278
Sn5 -0.00162 -0.00011 0.00059
Sn6 -0.00042 0.00011 -0.00319
Sn7 -0.00055 -0.00010 -0.00019
Sn8 -0.00052 -0.00160 0.00041
Sn9 0.00238 0.00143 -0.00199
Te1 -0.00010 0.00083 -0.00067
Te2 -0.00097 -0.00142 -0.00210
Te3 -0.00325 -0.00047 -0.00240
Te4 0.00170 0.00121 -0.00199
Te5 0.00222 -0.00094 -0.00133
Te6 0.01930 -0.00714 -0.00071
Te7 0.00051 0.00034 -0.00003
Te8 -0.02653 -0.00264 0.00061
Te9 -0.00100 0.00170 0.00110
Te10 -0.00315 -0.00053 -0.00247
Te11 -0.00130 0.00015 0.00173
Te12 -0.00090 0.00038 -0.00041
Te13 0.00121 0.00185 0.00105
Te14 -0.00292 0.00108 0.00103
Te15 0.00867 0.00770 0.00104
Te16 0.00013 0.00092 -0.00029
Te17 -0.02457 -0.00156 -0.00024
Te18 0.00000 -0.00116 0.00215
Te19 0.00054 0.00102 -0.00067
Te20 -0.00125 0.00143 0.00206
Te21 0.00101 0.00055 -0.00246
Te22 0.00108 0.00053 -0.00217
Te23 -0.00269 -0.00119 0.00143
Te24 0.04310 0.00198 0.00254
Te25 -0.00033 0.00112 0.00029
Te26 -0.01031 0.00167 -0.00250
Te27 0.00107 0.00014 0.00073
Pb1 0.00230 -0.00017 -0.00305
Pb2 -0.00053 -0.00009 0.00647
Pb3 0.00286 -0.00080 -0.00244

Te24 moved by 0.00001 0.01500 0.00001
Sr1 0.00043 -0.00120 -0.00209
Sr2 -0.00044 0.00092 0.00234
Sr3 -0.00121 0.00000 0.00759
Sn1 -0.00108 -0.00220 -0.00005
Sn2 -0.00050 -0.00111 0.00140
Sn3 -0.00108 0.00046 0.00060
Sn4 -0.00045 -0.00093 -0.00144
Sn5 -0.00061 -0.00014 -0.00078
Sn6 -0.00029 0.00037 -0.00323
Sn7 -0.00043 -0.00143 0.01156
Sn8 -0.00045 -0.00091 0.00022
Sn9 0.00261 0.00156 -0.00208
Te1 0.00031 -0.00016 0.00126
Te2 -0.00107 -0.00150 -0.00181
Te3 0.00063 0.00659 -0.00163
Te4 0.00155 0.00097 0.00216
Te5 0.00209 -0.00117 -0.00155
Te6 -0.00589 -0.00231 -0.00029
Te7 0.00032 -0.00001 0.00065
Te8 0.01044 0.03176 -0.00458
Te9 -0.00114 0.00196 0.00021
Te10 0.00124 0.00513 -0.00017
Te11 -0.00141 0.00016 0.00111
Te12 -0.00030 -0.00118 0.00094
Te13 0.00082 0.00166 -0.00256
Te14 -0.00276 0.00081 0.00044
Te15 -0.01098 0.00075 0.00047
Te16 0.00012 0.00108 -0.00081
Te17 0.00282 0.01668 -0.00064
Te18 0.00007 -0.00099 0.00194
Te19 0.00099 0.00138 -0.00091
Te20 -0.00133 0.00125 0.00177
Te21 0.00107 -0.00107 -0.00195
Te22 0.00106 0.00026 -0.00151
Te23 -0.00164 -0.00045 0.00067
Te24 -0.00267 -0.07249 0.00057
Te25 -0.00049 0.00122 0.00139
Te26 0.00384 0.01537 0.00297
Te27 0.00090 0.00046 0.00106
Pb1 0.00230 -0.00049 -0.00291
Pb2 -0.00014 -0.00058 -0.00856
Pb3 0.00274 -0.00050 -0.00175

Te24 moved by -0.00001 -0.01500 -0.00001
Sr1 -0.00024 0.00014 0.00487
Sr2 -0.00050 0.00008 0.00134
Sr3 -0.00172 -0.00049 -0.00317
Sn1 -0.00116 -0.00222 0.00178
Sn2 -0.00044 -0.00277 0.00365
Sn3 -0.00099 -0.00061 0.00227
Sn4 -0.00048 -0.00070 -0.00337
Sn5 -0.00078 -0.00081 0.00040
Sn6 -0.00026 0.00008 -0.00326
Sn7 -0.00052 0.00041 -0.00565
Sn8 -0.00038 -0.00169 0.00076
Sn9 0.00233 0.00147 -0.00220
Te1 -0.00025 0.00132 -0.00128
Te2 -0.00094 -0.00141 -0.00219
Te3 0.00063 -0.00646 0.00003
Te4 0.00141 0.00164 -0.00401
Te5 0.00223 -0.00084 -0.00093
Te6 0.00466 0.00056 0.00125
Te7 0.00048 0.00070 0.00020
Te8 -0.00896 -0.02847 0.00131
Te9 -0.00062 0.00147 0.00245
Te10 -0.00021 -0.00509 -0.00216
Te11 -0.00124 0.00018 0.00152
Te12 -0.00058 0.00054 -0.00224
Te13 0.00101 0.00197 0.00260
Te14 -0.00297 0.00135 0.00099
Te15 0.01019 0.00084 -0.00010
Te16 0.00007 0.00068 -0.00015
Te17 -0.00184 -0.01682 -0.00064
Te18 0.00010 -0.00131 0.00216
Te19 0.00059 0.00070 -0.00048
Te20 -0.00124 0.00150 0.00236
Te21 0.00087 0.00152 -0.00107
Te22 0.00102 0.00052 -0.00230
Te23 -0.00241 -0.00188 0.00150
Te24 0.00103 0.07325 0.00053
Te25 -0.00037 0.00108 0.00014
Te26 -0.00428 -0.01815 -0.00483
Te27 0.00141 -0.00028 -0.00007
Pb1 0.00230 -0.00008 -0.00300
Pb2 0.00020 -0.00086 0.01369
Pb3 0.00284 -0.00107 -0.00265

Te24 moved by 0.00021 0.00294 0.01471
Sr1 0.00040 -0.01166 0.00421
Sr2 -0.00046 0.00069 0.00223
Sr3 -0.00129 0.01096 0.00661
Sn1 -0.00113 -0.00352 0.00170
Sn2 -0.00023 -0.00137 0.00238
Sn3 -0.00092 -0.00088 0.00186
Sn4 -0.00048 0.00044 -0.00085
Sn5 -0.00066 -0.00078 0.00849
Sn6 -0.00025 0.00030 -0.00230
Sn7 0.00013 0.00952 0.00292
Sn8 -0.00037 -0.00018 0.00102
Sn9 0.00247 0.00053 -0.00135
Te1 0.00000 0.00247 0.00070
Te2 -0.00118 -0.00086 -0.00322
Te3 0.00194 0.00133 0.05512
Te4 0.00142 0.00215 -0.00084
Te5 0.00175 -0.00090 -0.00251
Te6 -0.00068 -0.00044 -0.00302
Te7 0.00042 0.00033 -0.00542
Te8 0.00143 0.00458 0.00831
Te9 -0.00056 0.00106 -0.00093
Te10 0.00075 0.00000 0.00756
Te11 -0.00142 -0.00094 -0.00077
Te12 -0.00057 0.00144 0.00070
Te13 0.00084 0.00068 -0.00130
Te14 -0.00300 0.00057 -0.00061
Te15 -0.00294 0.00128 -0.00314
Te16 0.00012 0.00095 -0.00109
Te17 0.00043 0.00273 -0.00054
Te18 0.00063 -0.00070 0.00181
Te19 0.00014 -0.00176 0.00004
Te20 -0.00133 0.00186 0.00129
Te21 0.00152 -0.00214 -0.00083
Te22 0.00097 0.00036 -0.00212
Te23 -0.00125 -0.00062 -0.00264
Te24 -0.00328 -0.01369 -0.08199
Te25 -0.00041 0.00103 0.00064
Te26 0.00185 0.00421 0.01019
Te27 0.00066 0.00009 -0.00154
Pb1 0.00200 0.00023 -0.00051
Pb2 0.00028 -0.00924 -0.00054
Pb3 0.00225 -0.00010 0.00031

Te24 moved by -0.00021 -0.00294 -0.01471
Sr1 -0.00022 0.01049 -0.00145
Sr2 -0.00048 0.00032 0.00142
Sr3 -0.00164 -0.01135 -0.00221
Sn1 -0.00111 -0.00091 0.00005
Sn2 -0.00070 -0.00249 0.00268
Sn3 -0.00114 0.00071 0.00102
Sn4 -0.00046 -0.00206 -0.00394
Sn5 -0.00073 -0.00016 -0.00881
Sn6 -0.00030 0.00016 -0.00415
Sn7 -0.00105 -0.01038 0.00298
Sn8 -0.00045 -0.00241 -0.00002
Sn9 0.00247 0.00249 -0.00291
Te1 0.00007 -0.00127 -0.00070
Te2 -0.00083 -0.00205 -0.00081
Te3 -0.00081 -0.00112 -0.06116
Te4 0.00154 0.00047 -0.00099
Te5 0.00256 -0.00111 0.00003
Te6 -0.00034 -0.00173 0.00387
Te7 0.00038 0.00036 0.00622
Te8 -0.00083 -0.00262 -0.01141
Te9 -0.00120 0.00237 0.00355
Te10 0.00025 0.00013 -0.00885
Te11 -0.00123 0.00126 0.00335
Te12 -0.00032 -0.00206 -0.00202
Te13 0.00098 0.00293 0.00133
Te14 -0.00273 0.00160 0.00204
Te15 0.00180 0.00049 0.00350
Te16 0.00007 0.00079 0.00012
Te17 0.00057 -0.00272 -0.00073
Te18 -0.00045 -0.00161 0.00230
Te19 0.00142 0.00379 -0.00140
Te20 -0.00124 0.00091 0.00281
Te21 0.00044 0.00257 -0.00220
Te22 0.00111 0.00041 -0.00171
Te23 -0.00278 -0.00171 0.00473
Te24 0.00271 0.01482 0.08647
Te25 -0.00045 0.00129 0.00086
Te26 -0.00225 -0.00612 -0.01195
Te27 0.00164 0.00010 0.00249
Pb1 0.00260 -0.00078 -0.00535
Pb2 -0.00021 0.00767 0.00559
Pb3 0.00332 -0.00146 -0.00464

Te25 moved by 0.01500 0.00000 -0.00001
Sr1 0.00008 -0.00054 0.00145
Sr2 -0.00048 0.00057 0.00192
Sr3 -0.00146 -0.00031 0.00227
Sn1 0.00636 -0.00207 0.00080
Sn2 -0.00075 -0.00174 0.00258
Sn3 0.00027 -0.00005 0.00239
Sn4 -0.00687 -0.00084 -0.00247
Sn5 -0.00167 -0.00064 -0.00024
Sn6 0.00670 0.00003 -0.00334
Sn7 -0.00039 -0.00052 0.00287
Sn8 -0.00139 -0.00115 0.00038
Sn9 0.00396 0.00153 -0.00204
Te1 0.00025 0.00055 -0.00049
Te2 0.00165 -0.00138 -0.00204
Te3 0.00067 0.00013 -0.00093
Te4 0.00311 0.00139 -0.00097
Te5 0.00205 -0.00099 -0.00125
Te6 -0.00060 -0.00092 0.00050
Te7 0.01320 0.00040 0.00050
Te8 0.00034 0.00091 -0.00159
Te9 -0.00069 0.00175 0.00106
Te10 0.00038 0.00012 -0.00126
Te11 0.00033 0.00017 0.00127
Te12 -0.00042 -0.00036 -0.00070
Te13 0.00336 0.00182 0.00018
Te14 -0.00281 0.00112 0.00066
Te15 -0.00061 0.00076 0.00050
Te16 0.01286 0.00084 -0.00039
Te17 0.00061 0.00007 -0.00072
Te18 0.00027 -0.00118 0.00180
Te19 0.00069 0.00093 -0.00071
Te20 0.00167 0.00129 0.00199
Te21 0.00102 0.00021 -0.00178
Te22 0.00280 0.00032 -0.00192
Te23 -0.00195 -0.00122 0.00102
Te24 -0.00047 0.00052 0.00069
Te25 -0.04608 0.00117 0.00107
Te26 -0.00011 -0.00088 -0.00096
Te27 0.00132 0.00010 0.00041
Pb1 0.00120 -0.00023 -0.00293
Pb2 -0.00010 -0.00086 0.00257
Pb3 0.00169 -0.00083 -0.00215

Te25 moved by -0.01500 0.00000 0.00001
Sr1 0.00010 -0.00054 0.00136
Sr2 -0.00046 0.00043 0.00175
Sr3 -0.00148 -0.00015 0.00220
Sn1 -0.00861 -0.00139 0.00092
Sn2 -0.00019 -0.00213 0.00251
Sn3 -0.00231 -0.00009 0.00040
Sn4 0.00594 -0.00080 -0.00237
Sn5 0.00029 -0.00030 -0.00009
Sn6 -0.00726 -0.00053 -0.00318
Sn7 -0.00056 -0.00053 0.00298
Sn8 0.00057 -0.00148 0.00058
Sn9 0.00096 0.00151 -0.00214
Te1 -0.00019 0.00060 0.00053
Te2 -0.00366 -0.00151 -0.00194
Te3 0.00061 0.00002 -0.00089
Te4 -0.00015 0.00125 -0.00085
Te5 0.00227 -0.00103 -0.00127
Te6 -0.00042 -0.00109 0.00042
Te7 -0.01240 0.00039 0.00034
Te8 0.00026 0.00091 -0.00163
Te9 -0.00106 0.00168 0.00157
Te10 0.00065 -0.00006 -0.00115
Te11 -0.00297 0.00017 0.00136
Te12 -0.00047 -0.00025 -0.00064
Te13 -0.00154 0.00181 -0.00010
Te14 -0.00293 0.00104 0.00078
Te15 -0.00057 0.00078 -0.00020
Te16 -0.01267 0.00084 -0.00055
Te17 0.00046 0.00000 -0.00056
Te18 -0.00008 -0.00111 0.00228
Te19 0.00088 0.00118 -0.00066
Te20 -0.00423 0.00143 0.00214
Te21 0.00094 0.00021 -0.00125
Te22 -0.00073 0.00043 -0.00189
Te23 -0.00210 -0.00111 0.00113
Te24 -0.00028 0.00065 0.00062
Te25 0.04521 0.00112 0.00043
Te26 -0.00029 -0.00077 -0.00081
Te27 0.00100 0.00009 0.00057
Pb1 0.00340 -0.00031 -0.00296
Pb2 0.00017 -0.00056 0.00247
Pb3 0.00389 -0.00077 -0.00223

Te25 moved by 0.00001 0.01500 0.00001
Sr1 0.00010 -0.00049 0.00141
Sr2 -0.00048 0.00044 0.00183
Sr3 -0.00146 -0.00027 0.00224
Sn1 -0.00131 0.00753 0.00015
Sn2 -0.00052 -0.00255 0.00270
Sn3 -0.00104 0.00081 0.00123
Sn4 -0.00046 -0.01266 -0.00243
Sn5 -0.00065 -0.00154 0.00225
Sn6 -0.00020 0.00842 -0.00217
Sn7 -0.00047 -0.00017 0.00293
Sn8 -0.00046 -0.00230 -0.00188
Sn9 0.00253 0.00366 -0.00224
Te1 0.00002 0.00150 0.00009
Te2 -0.00092 0.00096 -0.00021
Te3 0.00063 -0.00001 -0.00080
Te4 0.00142 0.00319 0.00001
Te5 0.00216 -0.00106 -0.00119
Te6 -0.00056 -0.00080 0.00052
Te7 0.00020 0.01520 -0.00105
Te8 0.00031 0.00080 -0.00158
Te9 -0.00097 0.00181 0.00163
Te10 0.00052 -0.00023 -0.00112
Te11 -0.00134 0.00287 0.00133
Te12 -0.00044 -0.00039 -0.00068
Te13 0.00093 0.00487 0.00001
Te14 -0.00293 0.00123 0.00073
Te15 -0.00063 0.00032 0.00022
Te16 0.00032 0.01579 0.00076
Te17 0.00060 0.00018 -0.00039
Te18 0.00020 -0.00100 0.00161
Te19 0.00081 0.00082 -0.00088
Te20 -0.00138 0.00412 0.00007
Te21 0.00099 0.00042 -0.00167
Te22 0.00112 0.00225 -0.00288
Te23 -0.00195 -0.00099 0.00106
Te24 -0.00034 0.00066 0.00050
Te25 -0.00043 -0.04741 0.00118
Te26 -0.00024 -0.00071 -0.00102
Te27 0.00115 0.00009 0.00047
Pb1 0.00239 -0.00188 -0.00337
Pb2 0.00007 -0.00107 0.00231
Pb3 0.00274 -0.00243 -0.00163

Te25 moved by -0.00001 -0.01500 -0.00001
Sr1 0.00009 -0.00060 0.00140
Sr2 -0.00045 0.00057 0.00184
Sr3 -0.00146 -0.00020 0.00224
Sn1 -0.00094 -0.01087 0.00159
Sn2 -0.00041 -0.00133 0.00234
Sn3 -0.00102 -0.00096 0.00146
Sn4 -0.00047 0.01104 -0.00242
Sn5 -0.00073 0.00060 -0.00265
Sn6 -0.00036 -0.00903 -0.00433
Sn7 -0.00048 -0.00088 0.00287
Sn8 -0.00036 -0.00032 0.00277
Sn9 0.00240 -0.00063 -0.00190
Te1 0.00005 -0.00032 -0.00001
Te2 -0.00110 -0.00386 -0.00382
Te3 0.00065 0.00015 -0.00100
Te4 0.00154 -0.00054 -0.00176
Te5 0.00217 -0.00096 -0.00135
Te6 -0.00045 -0.00122 0.00038
Te7 0.00058 -0.01445 0.00194
Te8 0.00029 0.00102 -0.00161
Te9 -0.00077 0.00163 0.00100
Te10 0.00050 0.00026 -0.00125
Te11 -0.00130 -0.00253 0.00130
Te12 -0.00044 -0.00021 -0.00064
Te13 0.00090 -0.00124 0.00011
Te14 -0.00280 0.00094 0.00069
Te15 -0.00056 0.00122 0.00006
Te16 -0.00014 -0.01411 -0.00165
Te17 0.00046 -0.00010 -0.00087
Te18 -0.00001 -0.00130 0.00247
Te19 0.00076 0.00130 -0.00046
Te20 -0.00120 -0.00138 0.00403
Te21 0.00097 0.00000 -0.00134
Te22 0.00095 -0.00153 -0.00087
Te23 -0.00211 -0.00135 0.00107
Te24 -0.00040 0.00052 0.00080
Te25 -0.00042 0.04970 0.00034
Te26 -0.00015 -0.00095 -0.00073
Te27 0.00116 0.00010 0.00050
Pb1 0.00221 0.00136 -0.00248
Pb2 0.00000 -0.00035 0.00268
Pb3 0.00285 0.00082 -0.00271

Te25 moved by 0.00021 0.00294 0.01471
Sr1 0.00002 -0.00002 0.00063
Sr2 -0.00058 -0.00083 0.00052
Sr3 -0.00156 0.00056 0.00131
Sn1 -0.00089 -0.00102 0.00784
Sn2 -0.00046 -0.00459 0.00162
Sn3 -0.00128 -0.00036 0.00704
Sn4 -0.00049 -0.00327 -0.00201
Sn5 -0.00069 0.00073 0.00044
Sn6 0.00001 0.00236 0.00375
Sn7 -0.00056 -0.00043 0.00252
Sn8 -0.00043 -0.00278 0.00026
Sn9 0.00660 0.00192 0.00662
Te1 0.00062 0.00138 0.01144
Te2 -0.00124 0.00439 0.00099
Te3 0.00063 -0.00038 -0.00051
Te4 0.00164 -0.00052 0.00119
Te5 0.00008 -0.00102 0.00332
Te6 -0.00002 -0.00164 -0.00025
Te7 0.00046 0.00374 0.00003
Te8 0.00001 0.00090 -0.00156
Te9 -0.00187 0.00217 0.00207
Te10 0.00055 -0.00064 -0.00136
Te11 -0.00162 0.00063 0.00070
Te12 -0.00053 0.00009 0.00023
Te13 0.00094 0.00243 0.00044
Te14 -0.00248 0.00089 0.00147
Te15 -0.00141 0.00085 -0.00519
Te16 0.00023 0.00372 -0.00034
Te17 0.00040 0.00019 0.00127
Te18 -0.00086 -0.00160 0.00277
Te19 0.00080 0.00148 -0.00074
Te20 -0.00159 -0.00346 0.00426
Te21 0.00125 0.00025 0.00085
Te22 0.00126 0.00281 -0.00093
Te23 -0.00146 -0.00092 0.00145
Te24 0.00008 0.00120 0.00039
Te25 -0.00073 -0.00794 -0.05042
Te26 -0.00039 -0.00088 0.00080
Te27 0.00075 0.00012 0.00097
Pb1 0.00219 -0.00294 -0.00320
Pb2 0.00003 0.00114 0.00141
Pb3 0.00261 0.00128 -0.00206

Te25 moved by -0.00021 -0.00294 -0.01471
Sr1 0.00016 -0.00106 0.00217
Sr2 -0.00036 0.00183 0.00314
Sr3 -0.00137 -0.00104 0.00315
Sn1 -0.00132 -0.00331 -0.00615
Sn2 -0.00048 0.00072 0.00352
Sn3 -0.00080 0.00020 -0.00532
Sn4 -0.00044 0.00165 -0.00279
Sn5 -0.00070 -0.00168 -0.00076
Sn6 -0.00055 -0.00201 -0.01028
Sn7 -0.00038 -0.00062 0.00334
Sn8 -0.00040 0.00019 0.00071
Sn9 -0.00172 0.00111 -0.00963
Te1 -0.00055 -0.00024 -0.01154
Te2 -0.00078 -0.00723 -0.00486
Te3 0.00064 0.00054 -0.00131
Te4 0.00132 0.00315 -0.00313
Te5 0.00422 -0.00100 -0.00572
Te6 -0.00101 -0.00034 0.00117
Te7 0.00033 -0.00313 0.00076
Te8 0.00060 0.00091 -0.00165
Te9 0.00010 0.00128 0.00058
Te10 0.00048 0.00072 -0.00106
Te11 -0.00102 -0.00028 0.00194
Te12 -0.00035 -0.00071 -0.00156
Te13 0.00089 0.00119 -0.00040
Te14 -0.00324 0.00126 -0.00003
Te15 0.00023 0.00069 0.00561
Te16 -0.00005 -0.00190 -0.00063
Te17 0.00067 -0.00013 -0.00257
Te18 0.00103 -0.00072 0.00133
Te19 0.00078 0.00061 -0.00066
Te20 -0.00099 0.00622 -0.00009
Te21 0.00072 0.00017 -0.00394
Te22 0.00082 -0.00209 -0.00307
Te23 -0.00257 -0.00140 0.00070
Te24 -0.00084 -0.00005 0.00093
Te25 -0.00001 0.01023 0.05204
Te26 -0.00001 -0.00077 -0.00258
Te27 0.00155 0.00006 0.00001
Pb1 0.00241 0.00236 -0.00268
Pb2 0.00004 -0.00256 0.00366
Pb3 0.00298 -0.00286 -0.00232

Te26 moved by 0.01500 0.00000 -0.00001
Sr1 0.00009 -0.00106 0.00241
Sr2 -0.00060 0.00000 0.00168
Sr3 -0.00097 0.00098 0.00180
Sn1 -0.00121 -0.00216 0.00119
Sn2 -0.00036 -0.00262 0.00299
Sn3 -0.00121 -0.00021 0.00166
Sn4 -0.00048 -0.00083 -0.00260
Sn5 -0.00082 -0.00016 -0.00071
Sn6 -0.00030 0.00021 -0.00310
Sn7 -0.00023 -0.00102 0.00035
Sn8 -0.00041 -0.00151 0.00035
Sn9 0.00239 0.00145 -0.00201
Te1 -0.00097 0.00088 0.00057
Te2 -0.00090 -0.00152 -0.00221
Te3 0.00258 -0.00022 -0.00063
Te4 0.00182 0.00117 -0.00192
Te5 0.00214 -0.00099 -0.00131
Te6 0.02493 -0.00364 -0.00035
Te7 0.00049 0.00038 0.00067
Te8 -0.00848 0.00819 -0.00099
Te9 -0.00087 0.00167 0.00108
Te10 -0.00068 0.00037 -0.00079
Te11 -0.00130 0.00013 0.00137
Te12 -0.00098 0.00006 -0.00028
Te13 0.00080 0.00181 0.00066
Te14 -0.00292 0.00104 0.00077
Te15 0.02412 -0.00180 0.00062
Te16 0.00012 0.00084 -0.00037
Te17 -0.01731 -0.00418 -0.00026
Te18 0.00011 -0.00115 0.00203
Te19 0.00050 0.00130 -0.00032
Te20 -0.00125 0.00145 0.00197
Te21 0.00340 -0.00022 -0.00311
Te22 0.00095 0.00051 -0.00210
Te23 -0.00195 -0.00115 0.00086
Te24 0.00974 0.00470 0.00182
Te25 -0.00034 0.00110 0.00057
Te26 -0.03660 -0.00262 -0.00126
Te27 0.00114 0.00004 0.00053
Pb1 0.00232 -0.00018 -0.00299
Pb2 0.00076 -0.00026 0.00346
Pb3 0.00277 -0.00079 -0.00211

Te26 moved by -0.01500 0.00000 0.00001
Sr1 0.00010 0.00001 0.00038
Sr2 -0.00034 0.00100 0.00199
Sr3 -0.00197 -0.00147 0.00263
Sn1 -0.00103 -0.00226 0.00057
Sn2 -0.00058 -0.00125 0.00206
Sn3 -0.00086 0.00004 0.00121
Sn4 -0.00045 -0.00080 -0.00222
Sn5 -0.00056 -0.00077 0.00042
Sn6 -0.00025 0.00024 -0.00338
Sn7 -0.00072 0.00000 0.00550
Sn8 -0.00041 -0.00110 0.00063
Sn9 0.00255 0.00159 -0.00228
Te1 0.00105 0.00026 -0.00056
Te2 -0.00111 -0.00139 -0.00180
Te3 -0.00131 0.00039 -0.00126
Te4 0.00115 0.00144 -0.00002
Te5 0.00217 -0.00102 -0.00117
Te6 -0.02644 0.00165 0.00124
Te7 0.00031 0.00032 0.00014
Te8 0.00954 -0.00594 -0.00221
Te9 -0.00089 0.00177 0.00157
Te10 0.00172 -0.00031 -0.00163
Te11 -0.00135 0.00020 0.00126
Te12 0.00011 -0.00068 -0.00106
Te13 0.00102 0.00182 -0.00061
Te14 -0.00281 0.00111 0.00067
Te15 -0.02473 0.00244 -0.00019
Te16 0.00007 0.00092 -0.00059
Te17 0.01844 0.00387 -0.00101
Te18 0.00006 -0.00115 0.00207
Te19 0.00109 0.00080 -0.00106
Te20 -0.00132 0.00130 0.00216
Te21 -0.00142 0.00061 -0.00003
Te22 0.00113 0.00028 -0.00171
Te23 -0.00210 -0.00117 0.00130
Te24 -0.01053 -0.00340 -0.00042
Te25 -0.00051 0.00120 0.00095
Te26 0.03560 0.00167 -0.00044
Te27 0.00117 0.00014 0.00046
Pb1 0.00227 -0.00039 -0.00291
Pb2 -0.00070 -0.00117 0.00165
Pb3 0.00282 -0.00077 -0.00230

Te26 moved by 0.00001 0.01500 0.00001
Sr1 0.00008 0.00012 0.00123
Sr2 -0.00046 0.00074 0.00095
Sr3 -0.00137 -0.00099 0.00168
Sn1 -0.00108 -0.00244 0.00081
Sn2 -0.00088 -0.00127 0.00596
Sn3 -0.00093 -0.00028 0.00129
Sn4 -0.00046 -0.00072 -0.00241
Sn5 -0.00071 -0.00076 0.00085
Sn6 -0.00027 0.00026 -0.00322
Sn7 -0.00081 0.00081 0.00212
Sn8 -0.00043 -0.00114 0.00086
Sn9 0.00251 0.00151 -0.00227
Te1 0.00063 -0.00039 -0.00064
Te2 -0.00104 -0.00127 -0.00184
Te3 0.00067 0.00223 -0.00489
Te4 0.00132 0.00177 -0.00085
Te5 0.00220 -0.00098 -0.00108
Te6 -0.00257 0.01674 0.00121
Te7 0.00037 0.00043 0.00003
Te8 0.00985 -0.00295 -0.00261
Te9 -0.00090 0.00178 0.00170
Te10 0.00086 -0.00174 -0.00155
Te11 -0.00133 0.00024 0.00132
Te12 -0.00049 -0.00059 -0.00120
Te13 0.00091 0.00162 -0.00011
Te14 -0.00285 0.00118 0.00069
Te15 -0.00704 0.02706 -0.00206
Te16 0.00006 0.00089 -0.00072
Te17 0.00523 -0.00532 -0.00125
Te18 0.00006 -0.00116 0.00208
Te19 0.00116 0.00061 -0.00109
Te20 -0.00128 0.00130 0.00227
Te21 0.00032 0.00264 0.00255
Te22 0.00103 0.00014 -0.00240
Te23 -0.00221 -0.00124 0.00164
Te24 -0.00289 0.01784 0.00266
Te25 -0.00048 0.00127 0.00068
Te26 -0.00282 -0.05609 -0.00117
Te27 0.00123 0.00005 0.00062
Pb1 0.00224 -0.00045 -0.00297
Pb2 -0.00028 -0.00070 0.00357
Pb3 0.00284 -0.00075 -0.00243

Te26 moved by -0.00001 -0.01500 -0.00001
Sr1 0.00010 -0.00118 0.00158
Sr2 -0.00048 0.00026 0.00272
Sr3 -0.00156 0.00051 0.00275
Sn1 -0.00116 -0.00197 0.00097
Sn2 -0.00006 -0.00261 -0.00090
Sn3 -0.00114 0.00011 0.00157
Sn4 -0.00048 -0.00091 -0.00241
Sn5 -0.00068 -0.00016 -0.00116
Sn6 -0.00028 0.00019 -0.00327
Sn7 -0.00014 -0.00184 0.00369
Sn8 -0.00039 -0.00148 0.00012
Sn9 0.00243 0.00152 -0.00201
Te1 -0.00056 0.00152 0.00067
Te2 -0.00096 -0.00164 -0.00218
Te3 0.00060 -0.00208 0.00301
Te4 0.00165 0.00084 -0.00111
Te5 0.00211 -0.00104 -0.00140
Te6 0.00148 -0.01859 -0.00031
Te7 0.00043 0.00027 0.00079
Te8 -0.00891 0.00486 -0.00060
Te9 -0.00086 0.00165 0.00095
Te10 0.00015 0.00180 -0.00085
Te11 -0.00131 0.00010 0.00131
Te12 -0.00039 -0.00003 -0.00012
Te13 0.00091 0.00201 0.00017
Te14 -0.00287 0.00098 0.00075
Te15 0.00662 -0.02685 0.00247
Te16 0.00013 0.00087 -0.00023
Te17 -0.00431 0.00510 -0.00001
Te18 0.00011 -0.00114 0.00202
Te19 0.00041 0.00149 -0.00029
Te20 -0.00129 0.00145 0.00186
Te21 0.00167 -0.00222 -0.00566
Te22 0.00105 0.00064 -0.00142
Te23 -0.00184 -0.00109 0.00051
Te24 0.00213 -0.01569 -0.00126
Te25 -0.00038 0.00103 0.00083
Te26 0.00153 0.05486 -0.00057
Te27 0.00108 0.00013 0.00038
Pb1 0.00235 -0.00012 -0.00292
Pb2 0.00036 -0.00073 0.00155
Pb3 0.00275 -0.00081 -0.00197

Te26 moved by 0.00021 0.00294 0.01471
Sr1 -0.00008 0.00079 0.00110
Sr2 -0.00047 -0.00067 0.00142
Sr3 -0.00181 -0.00029 0.00528
Sn1 -0.00108 -0.00227 -0.00239
Sn2 -0.00047 -0.00111 0.00309
Sn3 -0.00121 0.00233 0.00093
Sn4 -0.00047 -0.00127 -0.00261
Sn5 -0.00072 -0.00267 -0.00035
Sn6 -0.00029 0.00058 -0.00329
Sn7 -0.00086 -0.00102 0.00248
Sn8 -0.00042 -0.00125 0.00022
Sn9 0.00275 0.00208 -0.00312
Te1 -0.00004 -0.00156 0.00043
Te2 -0.00087 -0.00143 -0.00057
Te3 0.00056 -0.00537 0.00176
Te4 0.00181 0.00114 0.00916
Te5 0.00226 -0.00105 -0.00055
Te6 -0.00094 0.00262 0.00090
Te7 0.00037 0.00071 0.00199
Te8 0.00160 0.00026 -0.00123
Te9 -0.00105 0.00198 0.00175
Te10 0.00123 0.00202 -0.00091
Te11 -0.00134 0.00051 0.00161
Te12 -0.00041 -0.00037 -0.00137
Te13 0.00090 0.00220 -0.00013
Te14 -0.00299 0.00142 0.00157
Te15 -0.00061 0.00168 0.01192
Te16 0.00009 0.00093 -0.00039
Te17 0.00175 -0.00139 -0.00045
Te18 -0.00011 -0.00135 0.00261
Te19 0.00117 0.00092 -0.00055
Te20 -0.00129 0.00084 0.00232
Te21 -0.00108 0.00718 0.00253
Te22 0.00101 -0.00030 -0.00227
Te23 -0.00204 -0.00145 0.00190
Te24 0.00077 0.00796 0.01138
Te25 -0.00051 0.00104 0.00247
Te26 -0.00152 -0.01206 -0.06045
Te27 0.00134 0.00005 0.00116
Pb1 0.00246 -0.00082 -0.00408
Pb2 -0.00020 -0.00086 0.01756
Pb3 0.00284 -0.00069 -0.00282

Te26 moved by -0.00021 -0.00294 -0.01471
Sr1 0.00026 -0.00185 0.00170
Sr2 -0.00047 0.00166 0.00223
Sr3 -0.00110 -0.00020 -0.00137
Sn1 -0.00115 -0.00215 0.00406
Sn2 -0.00047 -0.00276 0.00203
Sn3 -0.00086 -0.00246 0.00192
Sn4 -0.00046 -0.00037 -0.00221
Sn5 -0.00066 0.00171 0.00001
Sn6 -0.00026 -0.00013 -0.00319
Sn7 -0.00009 -0.00006 0.00338
Sn8 -0.00040 -0.00137 0.00075
Sn9 0.00220 0.00096 -0.00117
Te1 0.00010 0.00268 -0.00037
Te2 -0.00114 -0.00149 -0.00341
Te3 0.00075 0.00550 -0.00363
Te4 0.00116 0.00146 -0.01082
Te5 0.00205 -0.00096 -0.00193
Te6 -0.00013 -0.00461 -0.00003
Te7 0.00042 -0.00001 -0.00114
Te8 -0.00098 0.00124 -0.00196
Te9 -0.00070 0.00145 0.00090
Te10 -0.00018 -0.00188 -0.00141
Te11 -0.00131 -0.00016 0.00102
Te12 -0.00047 -0.00024 0.00005
Te13 0.00093 0.00143 0.00018
Te14 -0.00274 0.00074 -0.00014
Te15 -0.00058 -0.00035 -0.01155
Te16 0.00010 0.00082 -0.00056
Te17 -0.00074 0.00175 -0.00083
Te18 0.00028 -0.00094 0.00149
Te19 0.00041 0.00118 -0.00082
Te20 -0.00128 0.00191 0.00179
Te21 0.00306 -0.00684 -0.00571
Te22 0.00107 0.00108 -0.00155
Te23 -0.00200 -0.00087 0.00025
Te24 -0.00159 -0.00637 -0.00998
Te25 -0.00035 0.00127 -0.00093
Te26 0.00124 0.01029 0.05787
Te27 0.00097 0.00013 -0.00018
Pb1 0.00214 0.00025 -0.00182
Pb2 0.00024 -0.00056 -0.01134
Pb3 0.00274 -0.00088 -0.00157

Te27 moved by 0.01500 0.00000 -0.00001
Sr1 0.00020 -0.00027 0.00063
Sr2 -0.00039 0.00016 0.00127
Sr3 0.00825 -0.00017 0.00606
Sn1 -0.00110 -0.00216 0.00098
Sn2 -0.00048 -0.00196 0.00253
Sn3 -0.00102 -0.00009 0.00156
Sn4 -0.00038 -0.00082 -0.00255
Sn5 -0.00070 -0.00047 -0.00003
Sn6 -0.00025 0.00018 -0.00314
Sn7 -0.00049 -0.00051 0.00277
Sn8 -0.00042 -0.00127 0.00058
Sn9 0.00195 0.00145 -0.00068
Te1 0.00007 0.00051 0.00016
Te2 -0.00036 -0.00082 -0.00190
Te3 0.00054 0.00004 -0.00087
Te4 0.00150 0.00130 -0.00106
Te5 0.01617 -0.00105 -0.00145
Te6 -0.00053 -0.00088 -0.00030
Te7 0.00049 0.00030 0.00007
Te8 0.00040 0.00093 -0.00144
Te9 -0.00989 0.01046 0.00154
Te10 0.00055 0.00011 -0.00103
Te11 -0.00045 0.00013 0.00008
Te12 -0.00045 -0.00029 -0.00022
Te13 0.00100 0.00178 0.00026
Te14 0.02534 -0.00656 -0.00145
Te15 -0.00045 0.00097 -0.00010
Te16 0.00019 0.00093 -0.00084
Te17 0.00052 -0.00006 -0.00058
Te18 -0.01006 -0.00985 0.00216
Te19 0.00078 0.00104 -0.00032
Te20 -0.00071 0.00080 0.00217
Te21 0.00087 0.00018 -0.00157
Te22 0.00104 0.00042 -0.00201
Te23 0.02495 0.00577 -0.00099
Te24 -0.00029 0.00032 0.00022
Te25 -0.00027 0.00115 0.00036
Te26 -0.00022 -0.00075 -0.00071
Te27 -0.05835 0.00084 -0.00079
Pb1 0.00098 -0.00138 -0.00136
Pb2 -0.00002 -0.00071 0.00248
Pb3 0.00150 0.00031 -0.00047

Te27 moved by -0.01500 0.00000 0.00001
Sr1 0.00000 -0.00079 0.00219
Sr2 -0.00054 0.00083 0.00240
Sr3 -0.01117 -0.00030 -0.00100
Sn1 -0.00113 -0.00226 0.00073
Sn2 -0.00045 -0.00191 0.00258
Sn3 -0.00105 -0.00005 0.00131
Sn4 -0.00056 -0.00081 -0.00230
Sn5 -0.00069 -0.00048 -0.00029
Sn6 -0.00030 0.00027 -0.00336
Sn7 -0.00046 -0.00054 0.00309
Sn8 -0.00041 -0.00134 0.00039
Sn9 0.00300 0.00159 -0.00361
Te1 0.00000 0.00064 -0.00019
Te2 -0.00164 -0.00208 -0.00207
Te3 0.00073 0.00009 -0.00100
Te4 0.00147 0.00130 -0.00076
Te5 -0.01230 -0.00098 -0.00102
Te6 -0.00049 -0.00113 0.00123
Te7 0.00031 0.00039 0.00077
Te8 0.00020 0.00089 -0.00177
Te9 0.00854 -0.00667 0.00111
Te10 0.00048 -0.00005 -0.00139
Te11 -0.00222 0.00021 0.00257
Te12 -0.00043 -0.00032 -0.00113
Te13 0.00083 0.00186 -0.00019
Te14 -0.03055 0.00797 0.00281
Te15 -0.00073 0.00059 0.00047
Te16 0.00000 0.00084 -0.00010
Te17 0.00055 0.00013 -0.00071
Te18 0.01067 0.00723 0.00195
Te19 0.00079 0.00106 -0.00106
Te20 -0.00185 0.00194 0.00198
Te21 0.00109 0.00025 -0.00152
Te22 0.00104 0.00036 -0.00181
Te23 -0.02846 -0.00741 0.00304
Te24 -0.00046 0.00084 0.00113
Te25 -0.00059 0.00116 0.00118
Te26 -0.00018 -0.00091 -0.00106
Te27 0.05920 -0.00061 0.00139
Pb1 0.00362 0.00074 -0.00457
Pb2 0.00009 -0.00071 0.00257
Pb3 0.00409 -0.00182 -0.00395

Te27 moved by 0.00001 0.01500 0.00001
Sr1 0.00021 0.00003 0.00075
Sr2 -0.00062 0.00095 0.00246
Sr3 -0.00152 -0.00128 0.00235
Sn1 -0.00116 -0.00220 0.00085
Sn2 -0.00047 -0.00188 0.00254
Sn3 -0.00103 -0.00007 0.00141
Sn4 -0.00047 -0.00046 -0.00243
Sn5 -0.00072 -0.00048 -0.00020
Sn6 -0.00023 0.00028 -0.00329
Sn7 -0.00047 -0.00051 0.00289
Sn8 -0.00040 -0.00121 0.00049
Sn9 0.00249 0.00124 -0.00211
Te1 0.00006 0.00057 0.00006
Te2 -0.00051 -0.00107 -0.00176
Te3 0.00076 0.00060 0.00099
Te4 0.00150 0.00127 -0.00095
Te5 0.00193 0.01251 -0.00115
Te6 -0.00051 -0.00091 0.00051
Te7 0.00039 0.00036 0.00056
Te8 0.00032 0.00094 -0.00160
Te9 0.00554 -0.00276 0.00288
Te10 0.00048 0.00003 -0.00115
Te11 -0.00133 0.00105 0.00131
Te12 -0.00045 -0.00018 -0.00072
Te13 0.00092 0.00187 0.00003
Te14 -0.00507 0.03135 -0.00151
Te15 -0.00059 0.00113 0.00021
Te16 0.00011 0.00081 -0.00052
Te17 0.00054 0.00004 -0.00065
Te18 -0.00567 -0.00624 0.00027
Te19 0.00077 0.00100 -0.00075
Te20 -0.00181 0.00169 0.00188
Te21 0.00122 0.00074 -0.00345
Te22 0.00103 0.00031 -0.00183
Te23 -0.00050 0.02934 0.00353
Te24 -0.00043 0.00095 0.00057
Te25 -0.00042 0.00115 0.00077
Te26 -0.00025 -0.00086 -0.00092
Te27 0.00107 -0.06999 0.00039
Pb1 0.00182 0.00058 0.00241
Pb2 0.00004 -0.00076 0.00254
Pb3 0.00341 0.00010 -0.00767

Te27 moved by -0.00001 -0.01500 -0.00001
Sr1 -0.00002 -0.00109 0.00195
Sr2 -0.00032 0.00003 0.00110
Sr3 -0.00144 0.00081 0.00206
Sn1 -0.00107 -0.00222 0.00092
Sn2 -0.00046 -0.00199 0.00257
Sn3 -0.00104 -0.00007 0.00147
Sn4 -0.00047 -0.00117 -0.00238
Sn5 -0.00067 -0.00047 -0.00010
Sn6 -0.00032 0.00018 -0.00315
Sn7 -0.00048 -0.00054 0.00296
Sn8 -0.00042 -0.00141 0.00049
Sn9 0.00246 0.00180 -0.00209
Te1 0.00000 0.00058 -0.00006
Te2 -0.00153 -0.00187 -0.00227
Te3 0.00051 -0.00048 -0.00280
Te4 0.00147 0.00133 -0.00089
Te5 0.00216 -0.01454 -0.00128
Te6 -0.00052 -0.00109 0.00036
Te7 0.00041 0.00033 0.00024
Te8 0.00029 0.00088 -0.00160
Te9 -0.00718 0.00634 -0.00026
Te10 0.00054 0.00005 -0.00124
Te11 -0.00134 -0.00071 0.00137
Te12 -0.00044 -0.00043 -0.00059
Te13 0.00090 0.00176 0.00003
Te14 0.00019 -0.03050 0.00303
Te15 -0.00059 0.00041 0.00012
Te16 0.00008 0.00094 -0.00045
Te17 0.00053 0.00002 -0.00063
Te18 0.00593 0.00381 0.00381
Te19 0.00080 0.00109 -0.00061
Te20 -0.00079 0.00109 0.00220
Te21 0.00073 -0.00030 0.00042
Te22 0.00105 0.00047 -0.00200
Te23 -0.00278 -0.03038 -0.00131
Te24 -0.00033 0.00021 0.00074
Te25 -0.00043 0.00115 0.00071
Te26 -0.00015 -0.00078 -0.00086
Te27 -0.00029 0.07020 0.00052
Pb1 0.00279 -0.00119 -0.00830
Pb2 0.00004 -0.00066 0.00251
Pb3 0.00218 -0.00162 0.00330

Te27 moved by 0.00021 0.00294 0.01471
Sr1 0.00023 -0.00138 0.00090
Sr2 -0.00038 0.00158 0.00155
Sr3 0.00204 -0.00049 0.02096
Sn1 -0.00109 -0.00206 -0.00001
Sn2 -0.00046 -0.00175 0.00230
Sn3 -0.00100 -0.00002 0.00084
Sn4 -0.00082 -0.00079 -0.00386
Sn5 -0.00070 -0.00041 -0.00094
Sn6 -0.00023 0.00016 -0.00406
Sn7 -0.00051 -0.00075 0.00241
Sn8 -0.00041 -0.00140 0.00007
Sn9 0.00248 0.00150 -0.00193
Te1 0.00015 0.00051 0.00097
Te2 -0.00062 -0.00024 -0.00105
Te3 0.00082 0.00143 0.00324
Te4 0.00151 0.00124 -0.00051
Te5 0.00279 0.00156 -0.00280
Te6 -0.00059 -0.00089 0.00018
Te7 0.00024 -0.00004 0.00153
Te8 0.00051 0.00082 -0.00099
Te9 -0.00051 0.00059 0.00136
Te10 0.00050 -0.00004 -0.00003
Te11 -0.00386 0.00040 0.00891
Te12 -0.00044 -0.00024 -0.00057
Te13 0.00079 0.00185 0.00085
Te14 -0.00290 0.00571 0.00637
Te15 -0.00036 0.00017 -0.00161
Te16 -0.00009 0.00125 0.00040
Te17 0.00051 0.00002 -0.00026
Te18 -0.00191 -0.00182 0.00149
Te19 0.00080 0.00118 -0.00054
Te20 -0.00113 0.00037 0.00285
Te21 0.00069 -0.00072 0.00168
Te22 0.00103 0.00036 -0.00160
Te23 -0.00127 0.00590 0.00773
Te24 -0.00062 0.00122 -0.00147
Te25 -0.00050 0.00113 0.00125
Te26 -0.00018 -0.00071 -0.00025
Te27 -0.00061 -0.01371 -0.04541
Pb1 0.00269 0.00018 -0.00038
Pb2 0.00003 -0.00068 0.00217
Pb3 0.00337 -0.00098 -0.00172

Te27 moved by -0.00021 -0.00294 -0.01471
Sr1 -0.00004 0.00033 0.00191
Sr2 -0.00056 -0.00061 0.00213
Sr3 -0.00481 0.00001 -0.01571
Sn1 -0.00115 -0.00236 0.00172
Sn2 -0.00048 -0.00212 0.00280
Sn3 -0.00108 -0.00012 0.00202
Sn4 -0.00011 -0.00085 -0.00098
Sn5 -0.00068 -0.00055 0.00062
Sn6 -0.00032 0.00030 -0.00244
Sn7 -0.00043 -0.00031 0.00345
Sn8 -0.00041 -0.00121 0.00091
Sn9 0.00247 0.00156 -0.00236
Te1 -0.00009 0.00064 -0.00098
Te2 -0.00141 -0.00270 -0.00292
Te3 0.00046 -0.00128 -0.00501
Te4 0.00146 0.00136 -0.00131
Te5 0.00141 -0.00359 0.00034
Te6 -0.00043 -0.00111 0.00074
Te7 0.00057 0.00076 -0.00071
Te8 0.00009 0.00099 -0.00223
Te9 -0.00124 0.00262 0.00126
Te10 0.00052 0.00012 -0.00237
Te11 0.00128 -0.00005 -0.00647
Te12 -0.00045 -0.00037 -0.00077
Te13 0.00104 0.00178 -0.00079
Te14 -0.00296 -0.00358 -0.00487
Te15 -0.00082 0.00137 0.00199
Te16 0.00028 0.00049 -0.00135
Te17 0.00056 0.00005 -0.00103
Te18 0.00210 -0.00026 0.00261
Te19 0.00077 0.00091 -0.00084
Te20 -0.00144 0.00236 0.00131
Te21 0.00127 0.00114 -0.00474
Te22 0.00105 0.00042 -0.00222
Te23 -0.00287 -0.00812 -0.00557
Te24 -0.00013 -0.00003 0.00282
Te25 -0.00035 0.00117 0.00028
Te26 -0.00022 -0.00094 -0.00153
Te27 0.00298 0.01385 0.04585
Pb1 0.00193 -0.00083 -0.00566
Pb2 0.00004 -0.00074 0.00288
Pb3 0.00223 -0.00050 -0.00277

Pb1 moved by 0.01500 0.00000 -0.00001
Sr1 0.00010 -0.00050 0.00154
Sr2 -0.00067 0.00168 0.00158
Sr3 -0.00172 -0.00136 0.00191
Sn1 -0.00148 -0.00277 0.00248
Sn2 -0.00043 -0.00188 0.00246
Sn3 -0.00098 -0.00022 0.00134
Sn4 -0.00094 -0.00027 -0.00111
Sn5 -0.00019 -0.00048 -0.00154
Sn6 0.00017 0.00024 -0.00352
Sn7 -0.00045 -0.00036 0.00290
Sn8 -0.00043 -0.00116 0.00049
Sn9 0.00528 0.00063 -0.00258
Te1 0.00005 0.00064 0.00022
Te2 0.01460 0.00974 -0.00026
Te3 0.00064 0.00015 -0.00085
Te4 0.00126 0.00142 -0.00092
Te5 0.00178 -0.00149 -0.00152
Te6 -0.00057 -0.00092 0.00062
Te7 0.00072 0.00035 0.00261
Te8 0.00028 0.00090 -0.00149
Te9 -0.00112 0.00161 0.00101
Te10 0.00039 0.00000 -0.00058
Te11 0.01259 -0.01003 0.00282
Te12 -0.00044 -0.00043 -0.00089
Te13 0.00070 0.00175 0.00000
Te14 -0.00022 0.00088 -0.00109
Te15 -0.00068 0.00074 -0.00040
Te16 -0.00101 0.00080 -0.00061
Te17 0.00057 0.00008 -0.00058
Te18 -0.00009 0.00013 0.00188
Te19 0.00079 0.00098 -0.00077
Te20 -0.00339 0.00160 0.00226
Te21 0.00101 0.00025 -0.00101
Te22 0.00097 0.00039 -0.00187
Te23 -0.00214 -0.00084 0.00106
Te24 -0.00037 0.00058 0.00035
Te25 -0.00155 0.00124 0.00065
Te26 -0.00017 -0.00088 -0.00071
Te27 -0.00018 -0.00039 0.00100
Pb1 -0.02778 -0.00187 -0.00719
Pb2 0.00007 -0.00090 0.00243
Pb3 0.00502 -0.00005 -0.00212

Pb1 moved by -0.01500 0.00000 0.00001
Sr1 0.00009 -0.00058 0.00127
Sr2 -0.00028 -0.00070 0.00208
Sr3 -0.00122 0.00090 0.00256
Sn1 -0.00076 -0.00162 -0.00080
Sn2 -0.00050 -0.00199 0.00264
Sn3 -0.00109 0.00008 0.00152
Sn4 0.00000 -0.00139 -0.00376
Sn5 -0.00119 -0.00046 0.00127
Sn6 -0.00071 0.00021 -0.00296
Sn7 -0.00050 -0.00070 0.00295
Sn8 -0.00039 -0.00146 0.00049
Sn9 -0.00016 0.00243 -0.00168
Te1 0.00002 0.00051 -0.00022
Te2 -0.01722 -0.01353 -0.00401
Te3 0.00064 -0.00001 -0.00097
Te4 0.00170 0.00118 -0.00090
Te5 0.00254 -0.00052 -0.00096
Te6 -0.00046 -0.00109 0.00028
Te7 0.00009 0.00034 -0.00183
Te8 0.00033 0.00092 -0.00173
Te9 -0.00064 0.00181 0.00163
Te10 0.00063 0.00007 -0.00184
Te11 -0.01579 0.01120 -0.00044
Te12 -0.00045 -0.00018 -0.00044
Te13 0.00112 0.00188 0.00007
Te14 -0.00568 0.00126 0.00271
Te15 -0.00051 0.00081 0.00074
Te16 0.00115 0.00097 -0.00033
Te17 0.00050 -0.00001 -0.00071
Te18 0.00022 -0.00243 0.00226
Te19 0.00079 0.00112 -0.00061
Te20 0.00072 0.00113 0.00185
Te21 0.00095 0.00017 -0.00204
Te22 0.00111 0.00039 -0.00195
Te23 -0.00192 -0.00149 0.00110
Te24 -0.00038 0.00058 0.00097
Te25 0.00065 0.00106 0.00089
Te26 -0.00022 -0.00077 -0.00106
Te27 0.00246 0.00059 0.00000
Pb1 0.03369 0.00139 0.00163
Pb2 0.00000 -0.00052 0.00262
Pb3 0.00069 -0.00154 -0.00225

Pb1 moved by 0.00001 0.01500 0.00001
Sr1 0.00015 0.00006 0.00147
Sr2 -0.00055 -0.00006 0.00121
Sr3 -0.00124 -0.00098 0.00305
Sn1 -0.00130 -0.00348 0.01288
Sn2 -0.00050 -0.00180 0.00251
Sn3 -0.00104 0.00018 0.00273
Sn4 -0.00031 -0.00154 -0.01525
Sn5 -0.00068 0.00012 -0.00038
Sn6 -0.00026 0.00229 -0.00274
Sn7 -0.00056 -0.00042 0.00181
Sn8 -0.00041 -0.00136 -0.00088
Sn9 0.00352 0.01917 -0.00209
Te1 0.00005 0.00058 -0.00065
Te2 0.00980 0.01242 -0.00155
Te3 0.00062 -0.00001 -0.00146
Te4 0.00138 0.00100 -0.00304
Te5 0.00248 0.00017 -0.00063
Te6 -0.00071 -0.00122 -0.00082
Te7 0.00045 0.00043 0.00060
Te8 0.00042 0.00095 -0.00110
Te9 -0.00175 0.00082 0.00082
Te10 0.00059 -0.00033 -0.00149
Te11 -0.01138 0.01377 -0.00007
Te12 -0.00034 -0.00046 0.00033
Te13 0.00099 0.00143 0.00232
Te14 -0.00051 -0.00306 0.00005
Te15 -0.00063 0.00115 0.00081
Te16 0.00008 -0.00076 0.00201
Te17 0.00060 0.00008 -0.00062
Te18 -0.00105 -0.00056 0.00253
Te19 0.00085 0.00121 0.00034
Te20 -0.00179 -0.00871 0.00264
Te21 0.00098 0.00026 -0.00199
Te22 0.00105 0.00028 -0.00182
Te23 -0.00132 -0.00052 -0.00054
Te24 -0.00049 0.00038 0.00122
Te25 -0.00039 -0.00046 -0.00162
Te26 -0.00009 -0.00099 -0.00140
Te27 0.00008 0.00095 0.00084
Pb1 0.00124 -0.04689 -0.00330
Pb2 0.00004 -0.00076 0.00342
Pb3 0.00196 0.01666 -0.00012

Pb1 moved by -0.00001 -0.01500 -0.00001
Sr1 0.00004 -0.00114 0.00134
Sr2 -0.00039 0.00108 0.00247
Sr3 -0.00169 0.00049 0.00142
Sn1 -0.00094 -0.00095 -0.01123
Sn2 -0.00044 -0.00207 0.00260
Sn3 -0.00103 -0.00033 0.00012
Sn4 -0.00062 -0.00008 0.01036
Sn5 -0.00071 -0.00106 0.00008
Sn6 -0.00028 -0.00184 -0.00374
Sn7 -0.00039 -0.00064 0.00403
Sn8 -0.00041 -0.00125 0.00185
Sn9 0.00146 -0.01622 -0.00223
Te1 0.00001 0.00058 0.00065
Te2 -0.01241 -0.01638 -0.00276
Te3 0.00066 0.00016 -0.00036
Te4 0.00159 0.00160 0.00125
Te5 0.00183 -0.00222 -0.00186
Te6 -0.00031 -0.00078 0.00174
Te7 0.00035 0.00027 0.00021
Te8 0.00018 0.00087 -0.00211
Te9 -0.00001 0.00261 0.00183
Te10 0.00043 0.00040 -0.00092
Te11 0.00819 -0.01243 0.00238
Te12 -0.00055 -0.00015 -0.00167
Te13 0.00084 0.00220 -0.00222
Te14 -0.00526 0.00523 0.00142
Te15 -0.00055 0.00039 -0.00048
Te16 0.00011 0.00251 -0.00296
Te17 0.00047 -0.00001 -0.00066
Te18 0.00123 -0.00170 0.00157
Te19 0.00072 0.00088 -0.00171
Te20 -0.00080 0.01146 0.00150
Te21 0.00098 0.00016 -0.00104
Te22 0.00103 0.00050 -0.00200
Te23 -0.00273 -0.00178 0.00268
Te24 -0.00027 0.00079 0.00010
Te25 -0.00047 0.00278 0.00315
Te26 -0.00030 -0.00066 -0.00037
Te27 0.00220 -0.00083 0.00013
Pb1 0.00456 0.04637 -0.00182
Pb2 0.00003 -0.00066 0.00161
Pb3 0.00365 -0.01814 -0.00432

Pb1 moved by 0.00021 0.00294 0.01471
Sr1 0.00001 -0.00063 0.00203
Sr2 -0.00032 -0.00076 0.00341
Sr3 -0.00116 0.00102 0.00394
Sn1 -0.00054 0.00188 0.00538
Sn2 -0.00046 -0.00200 0.00292
Sn3 -0.00103 0.00072 0.00233
Sn4 0.00016 -0.00525 -0.00264
Sn5 -0.00026 -0.00027 0.00631
Sn6 -0.00027 0.00054 -0.00183
Sn7 -0.00041 -0.00105 0.00373
Sn8 -0.00036 -0.00197 0.00070
Sn9 0.00270 0.00729 -0.00298
Te1 -0.00006 0.00044 -0.00124
Te2 0.00596 0.00788 -0.00067
Te3 0.00053 -0.00021 -0.00237
Te4 0.00129 0.00039 -0.00301
Te5 0.00355 -0.00064 -0.00111
Te6 -0.00030 -0.00119 0.00151
Te7 0.00042 0.00040 -0.00542
Te8 0.00012 0.00090 -0.00241
Te9 -0.00173 0.00230 0.00176
Te10 0.00054 0.00018 -0.00365
Te11 0.00055 -0.00306 0.00329
Te12 -0.00050 0.00007 -0.00136
Te13 0.00077 0.00236 -0.00103
Te14 -0.00874 0.00121 0.01361
Te15 -0.00058 0.00095 0.00258
Te16 0.00008 0.00119 -0.00035
Te17 0.00052 0.00009 -0.00122
Te18 -0.00190 -0.00762 0.00369
Te19 0.00081 0.00124 -0.00105
Te20 -0.00195 -0.00098 0.00091
Te21 0.00088 0.00006 -0.00329
Te22 0.00100 0.00041 -0.00220
Te23 -0.00110 -0.00169 0.00115
Te24 -0.00030 0.00058 0.00314
Te25 -0.00042 0.00041 0.00010
Te26 -0.00022 -0.00088 -0.00210
Te27 0.00251 0.00559 0.00219
Pb1 -0.00256 -0.01001 -0.02425
Pb2 0.00002 -0.00028 0.00373
Pb3 0.00277 0.00040 -0.00420

Pb1 moved by -0.00021 -0.00294 -0.01471
Sr1 0.00018 -0.00045 0.00071
Sr2 -0.00062 0.00177 0.00020
Sr3 -0.00177 -0.00151 0.00047
Sn1 -0.00170 -0.00641 -0.00356
Sn2 -0.00047 -0.00187 0.00219
Sn3 -0.00104 -0.00088 0.00054
Sn4 -0.00109 0.00371 -0.00202
Sn5 -0.00114 -0.00068 -0.00674
Sn6 -0.00028 -0.00009 -0.00458
Sn7 -0.00054 0.00001 0.00212
Sn8 -0.00046 -0.00063 0.00029
Sn9 0.00225 -0.00417 -0.00127
Te1 0.00013 0.00071 0.00126
Te2 -0.00810 -0.01111 -0.00329
Te3 0.00075 0.00035 0.00058
Te4 0.00168 0.00223 0.00120
Te5 0.00079 -0.00135 -0.00137
Te6 -0.00072 -0.00080 -0.00063
Te7 0.00038 0.00028 0.00619
Te8 0.00049 0.00091 -0.00079
Te9 -0.00004 0.00117 0.00091
Te10 0.00048 -0.00010 0.00130
Te11 -0.00313 0.00345 -0.00062
Te12 -0.00039 -0.00068 0.00004
Te13 0.00106 0.00126 0.00108
Te14 0.00262 0.00095 -0.01143
Te15 -0.00059 0.00060 -0.00228
Te16 0.00011 0.00055 -0.00064
Te17 0.00055 -0.00003 -0.00006
Te18 0.00204 0.00515 0.00050
Te19 0.00076 0.00086 -0.00031
Te20 -0.00064 0.00374 0.00314
Te21 0.00108 0.00036 0.00028
Te22 0.00108 0.00037 -0.00163
Te23 -0.00292 -0.00068 0.00100
Te24 -0.00045 0.00058 -0.00188
Te25 -0.00043 0.00191 0.00138
Te26 -0.00018 -0.00077 0.00034
Te27 -0.00018 -0.00524 -0.00110
Pb1 0.00763 0.00976 0.01734
Pb2 0.00005 -0.00116 0.00130
Pb3 0.00282 -0.00208 -0.00019

Pb2 moved by 0.01500 0.00000 -0.00001
Sr1 0.00012 -0.00051 0.00136
Sr2 -0.00045 0.00049 0.00184
Sr3 -0.00114 -0.00023 0.00208
Sn1 -0.00047 -0.00218 0.00076
Sn2 0.00594 -0.00189 0.00229
Sn3 -0.00034 -0.00001 0.00160
Sn4 -0.00051 -0.00081 -0.00241
Sn5 -0.00006 -0.00056 -0.00013
Sn6 -0.00032 0.00022 -0.00319
Sn7 0.00612 -0.00035 0.00292
Sn8 0.00028 -0.00127 0.00044
Sn9 0.00250 0.00153 -0.00213
Te1 0.01107 -0.00030 -0.00005
Te2 -0.00119 -0.00146 -0.00194
Te3 0.00056 0.00007 -0.00085
Te4 0.00176 0.00133 -0.00055
Te5 0.00216 -0.00101 -0.00121
Te6 -0.00011 -0.00095 0.00055
Te7 0.00023 0.00027 0.00045
Te8 0.00024 0.00102 -0.00143
Te9 -0.00089 0.00174 0.00133
Te10 0.01162 0.00007 -0.00124
Te11 -0.00132 0.00018 0.00131
Te12 -0.00052 -0.00036 -0.00063
Te13 0.00000 0.00175 0.00005
Te14 -0.00286 0.00107 0.00072
Te15 -0.00006 0.00053 -0.00051
Te16 0.00032 0.00086 -0.00046
Te17 0.00038 0.00034 -0.00052
Te18 0.00007 -0.00116 0.00205
Te19 -0.00572 0.00071 -0.00065
Te20 -0.00128 0.00134 0.00206
Te21 0.00097 0.00029 -0.00148
Te22 0.00004 0.00030 -0.00188
Te23 -0.00203 -0.00117 0.00109
Te24 0.00019 0.00042 0.00090
Te25 -0.00057 0.00119 0.00075
Te26 0.00054 -0.00114 -0.00103
Te27 0.00110 0.00009 0.00049
Pb1 0.00233 -0.00028 -0.00297
Pb2 -0.03151 0.00060 0.00244
Pb3 0.00280 -0.00076 -0.00220

Pb2 moved by -0.01500 0.00000 0.00001
Sr1 0.00007 -0.00057 0.00144
Sr2 -0.00049 0.00051 0.00182
Sr3 -0.00179 -0.00024 0.00239
Sn1 -0.00176 -0.00223 0.00092
Sn2 -0.00688 -0.00198 0.00281
Sn3 -0.00174 -0.00013 0.00131
Sn4 -0.00043 -0.00081 -0.00241
Sn5 -0.00133 -0.00038 -0.00014
Sn6 -0.00023 0.00022 -0.00329
Sn7 -0.00707 -0.00071 0.00293
Sn8 -0.00110 -0.00135 0.00052
Sn9 0.00244 0.00150 -0.00215
Te1 -0.01098 0.00058 0.00006
Te2 -0.00082 -0.00145 -0.00204
Te3 0.00071 0.00008 -0.00094
Te4 0.00120 0.00127 -0.00137
Te5 0.00215 -0.00100 -0.00127
Te6 -0.00091 -0.00105 0.00037
Te7 0.00057 0.00041 0.00037
Te8 0.00037 0.00081 -0.00181
Te9 -0.00087 0.00170 0.00132
Te10 -0.01061 0.00090 -0.00115
Te11 -0.00132 0.00015 0.00132
Te12 -0.00036 -0.00026 -0.00071
Te13 0.00183 0.00188 0.00003
Te14 -0.00287 0.00109 0.00071
Te15 -0.00113 0.00102 0.00080
Te16 -0.00013 0.00090 -0.00049
Te17 0.00070 -0.00028 -0.00079
Te18 0.00010 -0.00114 0.00205
Te19 0.00729 0.00138 -0.00072
Te20 -0.00129 0.00141 0.00207
Te21 0.00099 0.00013 -0.00155
Te22 0.00205 0.00048 -0.00192
Te23 -0.00202 -0.00115 0.00106
Te24 -0.00095 0.00074 0.00035
Te25 -0.00029 0.00112 0.00077
Te26 -0.00093 -0.00050 -0.00067
Te27 0.00121 0.00009 0.00050
Pb1 0.00226 -0.00028 -0.00294
Pb2 0.03158 -0.00205 0.00264
Pb3 0.00278 -0.00080 -0.00220

Pb2 moved by 0.00001 0.01500 0.00001
Sr1 0.00009 0.00013 0.00120
Sr2 -0.00045 0.00100 0.00201
Sr3 -0.00141 -0.00100 0.00232
Sn1 -0.00113 -0.00169 0.00084
Sn2 -0.00046 0.01797 0.00203
Sn3 -0.00108 0.00042 -0.00688
Sn4 -0.00045 -0.00064 -0.00199
Sn5 -0.00077 -0.00006 0.00725
Sn6 -0.00025 0.00030 -0.00378
Sn7 -0.00033 0.01985 0.00390
Sn8 -0.00040 0.00027 0.00043
Sn9 0.00278 0.00164 -0.00267
Te1 -0.00046 0.01065 0.00140
Te2 -0.00100 -0.00145 -0.00205
Te3 0.00075 0.00011 0.00161
Te4 0.00148 0.00224 -0.00149
Te5 0.00212 -0.00103 -0.00110
Te6 -0.00115 -0.00006 0.00044
Te7 0.00040 -0.00005 -0.00151
Te8 0.00052 0.00145 -0.00149
Te9 -0.00089 0.00178 0.00148
Te10 0.00011 0.01110 -0.00137
Te11 -0.00129 0.00016 0.00133
Te12 -0.00043 -0.00066 -0.00071
Te13 0.00081 0.00000 -0.00091
Te14 -0.00272 0.00106 0.00042
Te15 -0.00084 0.00105 0.00759
Te16 0.00012 0.00169 -0.00048
Te17 0.00119 0.00028 -0.00087
Te18 0.00002 -0.00114 0.00189
Te19 0.00051 -0.01288 -0.00049
Te20 -0.00138 0.00125 0.00207
Te21 0.00099 0.00024 -0.00342
Te22 0.00098 -0.00165 -0.00082
Te23 -0.00210 -0.00123 0.00137
Te24 -0.00101 0.00071 -0.00802
Te25 -0.00058 0.00079 0.00271
Te26 0.00026 -0.00081 -0.00099
Te27 0.00115 0.00004 0.00054
Pb1 0.00211 -0.00033 -0.00249
Pb2 0.00133 -0.05069 0.00301
Pb3 0.00285 -0.00084 -0.00230

Pb2 moved by -0.00001 -0.01500 -0.00001
Sr1 0.00009 -0.00120 0.00160
Sr2 -0.00049 0.00000 0.00165
Sr3 -0.00152 0.00053 0.00215
Sn1 -0.00111 -0.00273 0.00086
Sn2 -0.00048 -0.02191 0.00307
Sn3 -0.00099 -0.00056 0.00982
Sn4 -0.00048 -0.00100 -0.00282
Sn5 -0.00062 -0.00089 -0.00749
Sn6 -0.00029 0.00016 -0.00269
Sn7 -0.00061 -0.02082 0.00195
Sn8 -0.00042 -0.00288 0.00055
Sn9 0.00216 0.00140 -0.00160
Te1 0.00055 -0.01065 -0.00140
Te2 -0.00101 -0.00146 -0.00194
Te3 0.00052 0.00004 -0.00340
Te4 0.00148 0.00037 -0.00047
Te5 0.00220 -0.00098 -0.00138
Te6 0.00013 -0.00195 0.00048
Te7 0.00040 0.00075 0.00231
Te8 0.00008 0.00039 -0.00174
Te9 -0.00087 0.00165 0.00117
Te10 0.00088 -0.00987 -0.00102
Te11 -0.00136 0.00017 0.00130
Te12 -0.00046 0.00005 -0.00062
Te13 0.00102 0.00363 0.00096
Te14 -0.00301 0.00110 0.00102
Te15 -0.00034 0.00051 -0.00732
Te16 0.00007 0.00006 -0.00049
Te17 -0.00012 -0.00023 -0.00042
Te18 0.00015 -0.00116 0.00221
Te19 0.00107 0.01497 -0.00090
Te20 -0.00119 0.00150 0.00205
Te21 0.00097 0.00017 0.00040
Te22 0.00110 0.00243 -0.00300
Te23 -0.00195 -0.00110 0.00078
Te24 0.00026 0.00044 0.00927
Te25 -0.00028 0.00151 -0.00121
Te26 -0.00066 -0.00085 -0.00068
Te27 0.00115 0.00014 0.00045
Pb1 0.00249 -0.00024 -0.00341
Pb2 -0.00126 0.04925 0.00206
Pb3 0.00273 -0.00073 -0.00209

Pb2 moved by 0.00021 0.00294 0.01471
Sr1 0.00015 -0.00103 0.00160
Sr2 -0.00042 0.00124 0.00207
Sr3 -0.00128 -0.00044 0.00638
Sn1 -0.00125 -0.00211 0.00893
Sn2 -0.00066 0.00255 0.00392
Sn3 -0.00076 -0.00924 -0.00033
Sn4 -0.00044 -0.00028 -0.00181
Sn5 -0.00047 0.00843 0.00164
Sn6 -0.00027 -0.00003 -0.00290
Sn7 -0.00035 0.00273 0.00451
Sn8 -0.00037 -0.00101 0.00101
Sn9 0.00235 0.00044 -0.00150
Te1 0.00054 0.00170 0.00249
Te2 -0.00111 -0.00120 -0.00522
Te3 0.00071 0.00198 -0.00067
Te4 0.00115 0.00154 0.01968
Te5 0.00206 -0.00101 -0.00168
Te6 -0.00092 0.00028 0.00061
Te7 0.00037 0.00015 -0.00145
Te8 0.00229 0.00349 -0.00198
Te9 -0.00080 0.00158 0.00117
Te10 0.00070 0.00293 0.00052
Te11 -0.00124 -0.00016 0.00154
Te12 -0.00046 -0.00039 -0.00081
Te13 0.00088 -0.00045 -0.00056
Te14 -0.00281 0.00095 0.00002
Te15 -0.00045 0.01055 0.00032
Te16 0.00009 0.00094 -0.00102
Te17 0.00088 -0.00297 -0.00101
Te18 0.00018 -0.00107 0.00157
Te19 0.00074 -0.00164 -0.00153
Te20 -0.00118 0.00174 0.00236
Te21 0.00130 -0.00183 -0.00218
Te22 0.00102 0.00199 -0.00203
Te23 -0.00204 -0.00105 0.00081
Te24 -0.00428 -0.01024 -0.00186
Te25 -0.00041 0.00090 0.00006
Te26 0.00081 0.00014 0.01273
Te27 0.00111 0.00010 0.00014
Pb1 0.00217 0.00059 -0.00182
Pb2 -0.00029 -0.00999 -0.04180
Pb3 0.00272 -0.00080 -0.00190

Pb2 moved by -0.00021 -0.00294 -0.01471
Sr1 0.00003 -0.00005 0.00120
Sr2 -0.00052 -0.00024 0.00159
Sr3 -0.00165 -0.00004 -0.00192
Sn1 -0.00098 -0.00231 -0.00720
Sn2 -0.00027 -0.00634 0.00115
Sn3 -0.00131 0.00901 0.00318
Sn4 -0.00049 -0.00135 -0.00299
Sn5 -0.00091 -0.00927 -0.00192
Sn6 -0.00028 0.00048 -0.00356
Sn7 -0.00060 -0.00387 0.00133
Sn8 -0.00045 -0.00160 -0.00004
Sn9 0.00260 0.00260 -0.00278
Te1 -0.00050 -0.00049 -0.00248
Te2 -0.00090 -0.00172 0.00123
Te3 0.00057 -0.00183 -0.00114
Te4 0.00181 0.00104 -0.01984
Te5 0.00225 -0.00101 -0.00080
Te6 -0.00009 -0.00230 0.00032
Te7 0.00042 0.00055 0.00228
Te8 -0.00171 -0.00169 -0.00122
Te9 -0.00096 0.00186 0.00148
Te10 0.00033 -0.00290 -0.00293
Te11 -0.00141 0.00050 0.00109
Te12 -0.00042 -0.00022 -0.00052
Te13 0.00095 0.00404 0.00061
Te14 -0.00292 0.00121 0.00142
Te15 -0.00073 -0.00912 -0.00002
Te16 0.00010 0.00081 0.00006
Te17 0.00017 0.00308 -0.00026
Te18 -0.00001 -0.00123 0.00253
Te19 0.00083 0.00374 0.00016
Te20 -0.00138 0.00100 0.00176
Te21 0.00066 0.00225 -0.00086
Te22 0.00106 -0.00118 -0.00179
Te23 -0.00201 -0.00127 0.00134
Te24 0.00356 0.01152 0.00318
Te25 -0.00045 0.00140 0.00147
Te26 -0.00119 -0.00182 -0.01569
Te27 0.00120 0.00009 0.00084
Pb1 0.00243 -0.00116 -0.00408
Pb2 0.00034 0.00859 0.04629
Pb3 0.00286 -0.00077 -0.00249

Pb3 moved by 0.01500 0.00000 -0.00001
Sr1 -0.00007 -0.00182 0.00107
Sr2 -0.00047 0.00059 0.00196
Sr3 -0.00168 0.00086 0.00195
Sn1 -0.00070 -0.00223 0.00060
Sn2 -0.00042 -0.00178 0.00252
Sn3 -0.00100 0.00010 0.00145
Sn4 -0.00089 -0.00136 -0.00118
Sn5 -0.00072 -0.00060 -0.00029
Sn6 -0.00062 0.00081 -0.00162
Sn7 -0.00043 -0.00076 0.00284
Sn8 0.00010 -0.00137 -0.00096
Sn9 0.00523 0.00234 -0.00256
Te1 0.00004 0.00052 -0.00003
Te2 -0.00308 -0.00165 -0.00180
Te3 0.00052 0.00011 -0.00039
Te4 0.00144 0.00127 -0.00087
Te5 0.00181 -0.00050 -0.00147
Te6 -0.00045 -0.00110 0.00021
Te7 -0.00071 0.00044 0.00038
Te8 0.00027 0.00087 -0.00140
Te9 -0.00100 0.00038 0.00119
Te10 0.00050 0.00006 -0.00093
Te11 0.01323 0.01070 0.00285
Te12 -0.00048 -0.00019 -0.00069
Te13 0.00068 0.00194 0.00005
Te14 -0.00298 0.00075 0.00068
Te15 -0.00061 0.00085 0.00027
Te16 0.00038 0.00086 0.00189
Te17 0.00052 0.00005 -0.00055
Te18 -0.00017 -0.00105 0.00172
Te19 0.00066 0.00109 -0.00008
Te20 0.01378 -0.00943 0.00365
Te21 0.00103 0.00009 -0.00163
Te22 0.00082 0.00029 -0.00197
Te23 0.00065 -0.00099 -0.00084
Te24 -0.00045 0.00053 0.00012
Te25 -0.00155 0.00110 0.00061
Te26 -0.00023 -0.00078 -0.00084
Te27 -0.00016 0.00071 0.00097
Pb1 0.00453 -0.00112 -0.00283
Pb2 0.00005 -0.00065 0.00244
Pb3 -0.02739 0.00006 -0.00648

Pb3 moved by -0.01500 0.00000 0.00001
Sr1 0.00024 0.00076 0.00173
Sr2 -0.00047 0.00041 0.00170
Sr3 -0.00126 -0.00135 0.00252
Sn1 -0.00153 -0.00219 0.00113
Sn2 -0.00052 -0.00209 0.00258
Sn3 -0.00108 -0.00025 0.00141
Sn4 -0.00005 -0.00025 -0.00369
Sn5 -0.00067 -0.00035 -0.00003
Sn6 0.00007 -0.00038 -0.00491
Sn7 -0.00052 -0.00029 0.00302
Sn8 -0.00091 -0.00125 0.00197
Sn9 -0.00011 0.00068 -0.00170
Te1 0.00002 0.00063 0.00002
Te2 0.00096 -0.00125 -0.00221
Te3 0.00076 0.00004 -0.00143
Te4 0.00152 0.00133 -0.00095
Te5 0.00251 -0.00153 -0.00101
Te6 -0.00058 -0.00089 0.00070
Te7 0.00146 0.00024 0.00046
Te8 0.00033 0.00094 -0.00181
Te9 -0.00079 0.00305 0.00150
Te10 0.00052 0.00001 -0.00147
Te11 -0.01644 -0.01122 -0.00048
Te12 -0.00041 -0.00042 -0.00064
Te13 0.00114 0.00170 0.00001
Te14 -0.00277 0.00141 0.00077
Te15 -0.00057 0.00070 0.00007
Te16 -0.00018 0.00090 -0.00289
Te17 0.00054 0.00002 -0.00074
Te18 0.00034 -0.00124 0.00237
Te19 0.00092 0.00100 -0.00131
Te20 -0.01695 0.01303 0.00021
Te21 0.00093 0.00033 -0.00141
Te22 0.00125 0.00049 -0.00184
Te23 -0.00486 -0.00132 0.00317
Te24 -0.00031 0.00063 0.00120
Te25 0.00065 0.00121 0.00093
Te26 -0.00017 -0.00087 -0.00093
Te27 0.00244 -0.00053 0.00002
Pb1 0.00019 0.00057 -0.00305
Pb2 0.00002 -0.00077 0.00261
Pb3 0.03430 -0.00165 0.00242

Pb3 moved by 0.00001 0.01500 0.00001
Sr1 0.00016 -0.00137 0.00209
Sr2 -0.00053 0.00111 0.00164
Sr3 -0.00169 -0.00075 0.00155
Sn1 -0.00112 -0.00019 0.00032
Sn2 -0.00050 -0.00180 0.00159
Sn3 -0.00103 -0.00003 -0.00003
Sn4 -0.00059 -0.00168 0.01048
Sn5 -0.00070 -0.00058 0.00112
Sn6 -0.00014 -0.00096 -0.01510
Sn7 -0.00036 -0.00057 0.00402
Sn8 -0.00042 -0.00048 0.00081
Sn9 0.00139 0.01905 -0.00201
Te1 0.00003 0.00075 0.00086
Te2 -0.00046 -0.01149 -0.00272
Te3 0.00062 0.00023 -0.00130
Te4 0.00146 0.00122 -0.00093
Te5 0.00178 0.00012 -0.00176
Te6 -0.00041 -0.00120 0.00112
Te7 0.00042 -0.00123 -0.00204
Te8 0.00024 0.00077 -0.00215
Te9 0.00033 0.00230 0.00082
Te10 0.00046 0.00030 -0.00180
Te11 0.00850 0.01389 0.00249
Te12 -0.00053 -0.00043 -0.00121
Te13 0.00081 0.00147 -0.00221
Te14 -0.00350 0.00155 0.00237
Te15 -0.00054 0.00071 -0.00102
Te16 0.00011 0.00095 -0.00082
Te17 0.00053 0.00001 -0.00019
Te18 0.00099 -0.00197 0.00266
Te19 0.00074 0.00056 -0.00109
Te20 -0.01227 0.01576 0.00150
Te21 0.00095 0.00010 -0.00066
Te22 0.00114 0.00012 0.00017
Te23 -0.00440 -0.00530 0.00169
Te24 -0.00036 0.00087 0.00129
Te25 -0.00047 -0.00048 0.00320
Te26 -0.00021 -0.00079 -0.00080
Te27 0.00220 0.00098 0.00006
Pb1 0.00306 0.01707 -0.00520
Pb2 0.00006 -0.00076 0.00252
Pb3 0.00422 -0.04783 -0.00134

Pb3 moved by -0.00001 -0.01500 -0.00001
Sr1 0.00002 0.00027 0.00072
Sr2 -0.00041 -0.00011 0.00203
Sr3 -0.00124 0.00030 0.00292
Sn1 -0.00112 -0.00423 0.00140
Sn2 -0.00044 -0.00207 0.00349
Sn3 -0.00104 -0.00010 0.00289
Sn4 -0.00034 0.00004 -0.01537
Sn5 -0.00069 -0.00037 -0.00144
Sn6 -0.00042 0.00142 0.00853
Sn7 -0.00058 -0.00048 0.00182
Sn8 -0.00040 -0.00214 0.00019
Sn9 0.00358 -0.01592 -0.00232
Te1 0.00003 0.00040 -0.00086
Te2 -0.00157 0.00857 -0.00126
Te3 0.00066 -0.00009 -0.00051
Te4 0.00151 0.00138 -0.00090
Te5 0.00253 -0.00211 -0.00074
Te6 -0.00062 -0.00080 -0.00020
Te7 0.00037 0.00193 0.00287
Te8 0.00036 0.00104 -0.00106
Te9 -0.00209 0.00108 0.00182
Te10 0.00056 -0.00023 -0.00060
Te11 -0.01170 -0.01459 -0.00018
Te12 -0.00036 -0.00018 -0.00013
Te13 0.00101 0.00216 0.00231
Te14 -0.00224 0.00059 -0.00095
Te15 -0.00065 0.00083 0.00136
Te16 0.00008 0.00081 -0.00014
Te17 0.00054 0.00005 -0.00110
Te18 -0.00082 -0.00033 0.00144
Te19 0.00084 0.00153 -0.00029
Te20 0.00912 -0.01199 0.00231
Te21 0.00101 0.00032 -0.00239
Te22 0.00094 0.00066 -0.00396
Te23 0.00032 0.00296 0.00048
Te24 -0.00040 0.00030 0.00002
Te25 -0.00040 0.00277 -0.00167
Te26 -0.00019 -0.00086 -0.00098
Te27 0.00008 -0.00073 0.00091
Pb1 0.00156 -0.01773 -0.00075
Pb2 0.00002 -0.00066 0.00253
Pb3 0.00257 0.04629 -0.00227

Pb3 moved by 0.00021 0.00294 0.01471
Sr1 0.00021 0.00068 0.00340
Sr2 -0.00056 0.00045 0.00243
Sr3 -0.00127 -0.00158 0.00354
Sn1 -0.00115 -0.00180 0.00200
Sn2 -0.00049 -0.00231 0.00335
Sn3 -0.00098 -0.00069 0.00151
Sn4 0.00011 0.00340 0.00229
Sn5 -0.00063 0.00017 0.00078
Sn6 0.00039 -0.00451 -0.00361
Sn7 -0.00035 0.00003 0.00426
Sn8 0.00003 -0.00120 0.00724
Sn9 0.00228 0.00278 -0.00301
Te1 -0.00002 0.00066 -0.00026
Te2 -0.00144 -0.00306 -0.00331
Te3 0.00057 -0.00004 -0.00283
Te4 0.00142 0.00128 -0.00124
Te5 0.00330 -0.00104 -0.00142
Te6 -0.00054 -0.00129 0.00311
Te7 0.00042 -0.00063 -0.00049
Te8 0.00013 0.00090 -0.00272
Te9 -0.00238 0.00836 0.00262
Te10 0.00056 -0.00001 -0.00254
Te11 0.00443 0.00868 0.00383
Te12 -0.00052 -0.00057 -0.00221
Te13 0.00071 0.00105 -0.00208
Te14 -0.00239 0.00199 0.00148
Te15 -0.00076 0.00062 0.00099
Te16 0.00015 0.00103 -0.00645
Te17 0.00062 0.00025 -0.00147
Te18 -0.00035 -0.00203 0.00270
Te19 0.00080 0.00088 -0.00325
Te20 0.00146 -0.00252 0.00321
Te21 0.00101 0.00054 -0.00210
Te22 0.00089 0.00109 -0.00299
Te23 -0.00901 -0.00277 0.01422
Te24 -0.00014 0.00108 0.00314
Te25 -0.00041 0.00135 0.00124
Te26 -0.00011 -0.00104 -0.00144
Te27 0.00306 -0.00517 0.00202
Pb1 0.00254 0.00521 -0.00579
Pb2 0.00004 -0.00082 0.00284
Pb3 -0.00162 -0.00939 -0.02294

Pb3 moved by -0.00021 -0.00294 -0.01471
Sr1 -0.00002 -0.00178 -0.00065
Sr2 -0.00038 0.00056 0.00117
Sr3 -0.00167 0.00112 0.00087
Sn1 -0.00109 -0.00262 -0.00019
Sn2 -0.00045 -0.00155 0.00174
Sn3 -0.00109 0.00056 0.00138
Sn4 -0.00106 -0.00515 -0.00700
Sn5 -0.00076 -0.00113 -0.00108
Sn6 -0.00094 0.00506 -0.00274
Sn7 -0.00059 -0.00109 0.00158
Sn8 -0.00086 -0.00142 -0.00637
Sn9 0.00266 0.00013 -0.00124
Te1 0.00009 0.00049 0.00026
Te2 -0.00059 0.00017 -0.00075
Te3 0.00070 0.00019 0.00104
Te4 0.00155 0.00132 -0.00060
Te5 0.00104 -0.00098 -0.00106
Te6 -0.00048 -0.00071 -0.00224
Te7 0.00037 0.00135 0.00127
Te8 0.00048 0.00092 -0.00048
Te9 0.00061 -0.00472 0.00016
Te10 0.00047 0.00009 0.00015
Te11 -0.00719 -0.00865 -0.00117
Te12 -0.00037 -0.00004 0.00089
Te13 0.00112 0.00260 0.00215
Te14 -0.00331 0.00023 -0.00003
Te15 -0.00041 0.00093 -0.00068
Te16 0.00003 0.00073 0.00542
Te17 0.00045 -0.00019 0.00020
Te18 0.00051 -0.00032 0.00142
Te19 0.00077 0.00122 0.00192
Te20 -0.00395 0.00532 0.00096
Te21 0.00095 -0.00012 -0.00092
Te22 0.00119 -0.00033 -0.00082
Te23 0.00455 0.00036 -0.01132
Te24 -0.00062 0.00008 -0.00186
Te25 -0.00045 0.00094 0.00024
Te26 -0.00029 -0.00060 -0.00032
Te27 -0.00073 0.00524 -0.00097
Pb1 0.00207 -0.00571 -0.00009
Pb2 0.00004 -0.00060 0.00221
Pb3 0.00767 0.00811 0.01756
```

### The stretched cell

Its vectors, as rows in Å, are:

```
 4.4834   0.0007   0.0057
 0.0128  13.5867   0.0000
 0.3729   4.5102  22.7086
```

It returned this stress in GPa, positive in tension:

```
 0.4138  -0.0028  -0.0001
-0.0028   0.4153   0.0005
-0.0001   0.0005   0.4249
```

So its pressure is -0.4174 GPa from the relaxed cell's -0.0006, at a volume +1.20% from it. The largest force left on an atom is 5.1 meV/Å. Its displaced cells returned these forces in eV/Å, with the shifts in Å:

```
at rest
Sr1 0.00026 -0.00033 -0.00162
Sr2 -0.00027 0.00040 -0.00108
Sr3 -0.00120 -0.00038 -0.00043
Sn1 -0.00031 -0.00234 0.00449
Sn2 -0.00008 -0.00195 -0.00196
Sn3 -0.00113 0.00018 0.00121
Sn4 0.00014 -0.00014 0.00100
Sn5 -0.00090 0.00013 -0.00004
Sn6 0.00029 -0.00005 0.00022
Sn7 -0.00016 -0.00021 -0.00198
Sn8 -0.00051 -0.00068 0.00077
Sn9 0.00179 0.00128 0.00148
Te1 0.00008 0.00083 0.00022
Te2 -0.00120 -0.00180 -0.00384
Te3 0.00076 0.00037 0.00068
Te4 0.00104 0.00110 0.00001
Te5 -0.00028 -0.00042 0.00082
Te6 -0.00066 0.00114 -0.00056
Te7 0.00010 -0.00036 -0.00106
Te8 0.00001 -0.00048 -0.00024
Te9 -0.00001 0.00021 0.00067
Te10 0.00024 -0.00045 -0.00043
Te11 -0.00157 0.00020 -0.00007
Te12 -0.00035 -0.00036 0.00097
Te13 0.00062 0.00100 0.00096
Te14 0.00037 -0.00008 0.00027
Te15 -0.00078 -0.00061 -0.00103
Te16 -0.00016 0.00065 -0.00186
Te17 0.00074 -0.00073 0.00091
Te18 0.00072 -0.00029 0.00114
Te19 0.00047 0.00069 -0.00005
Te20 -0.00147 0.00166 0.00090
Te21 0.00054 0.00010 -0.00007
Te22 0.00065 0.00011 -0.00095
Te23 0.00094 -0.00059 0.00083
Te24 -0.00003 -0.00022 -0.00074
Te25 -0.00046 0.00199 -0.00114
Te26 -0.00029 0.00149 0.00099
Te27 -0.00280 0.00071 -0.00079
Pb1 0.00200 -0.00007 0.00157
Pb2 0.00036 -0.00080 -0.00216
Pb3 0.00250 -0.00090 0.00202

Sr1 moved by 0.01500 0.00000 0.00002
Sr1 -0.05868 -0.00157 0.00256
Sr2 -0.00079 0.00040 -0.00097
Sr3 -0.00169 -0.00055 -0.00047
Sn1 -0.00027 -0.00236 0.00448
Sn2 -0.00006 -0.00198 -0.00192
Sn3 -0.00112 0.00016 0.00126
Sn4 0.00015 -0.00012 0.00102
Sn5 -0.00084 0.00014 -0.00006
Sn6 0.00030 -0.00005 0.00023
Sn7 0.00011 -0.00017 -0.00223
Sn8 -0.00045 -0.00067 0.00075
Sn9 0.00190 0.00118 0.00124
Te1 0.00007 0.00085 0.00015
Te2 -0.00120 -0.00181 -0.00380
Te3 0.02550 0.00198 -0.00029
Te4 0.00102 0.00110 0.00000
Te5 -0.00055 -0.00050 0.00095
Te6 -0.00074 0.00082 -0.00058
Te7 0.00008 -0.00037 -0.00103
Te8 0.00034 -0.00046 0.00031
Te9 0.00993 -0.00010 -0.00288
Te10 0.00012 -0.00046 -0.00036
Te11 -0.00154 0.00012 -0.00006
Te12 0.02491 -0.00049 0.00093
Te13 0.00047 0.00099 0.00099
Te14 0.00035 -0.00011 0.00037
Te15 -0.00075 -0.00062 -0.00092
Te16 -0.00018 0.00063 -0.00189
Te17 0.00071 -0.00071 0.00082
Te18 0.00087 -0.00028 0.00102
Te19 0.00036 0.00070 0.00011
Te20 -0.00145 0.00172 0.00093
Te21 0.00056 0.00015 -0.00008
Te22 0.00065 0.00012 -0.00096
Te23 0.00068 -0.00043 0.00039
Te24 -0.00009 0.00016 -0.00048
Te25 -0.00047 0.00200 -0.00120
Te26 -0.00030 0.00146 0.00083
Te27 -0.00269 0.00079 -0.00067
Pb1 0.00202 -0.00001 0.00148
Pb2 0.00038 -0.00081 -0.00210
Pb3 0.00242 -0.00082 0.00213

Sr1 moved by -0.01500 0.00000 -0.00002
Sr1 0.05921 0.00089 -0.00608
Sr2 0.00026 0.00039 -0.00119
Sr3 -0.00072 -0.00020 -0.00040
Sn1 -0.00034 -0.00233 0.00451
Sn2 -0.00010 -0.00192 -0.00201
Sn3 -0.00113 0.00020 0.00117
Sn4 0.00013 -0.00016 0.00099
Sn5 -0.00096 0.00011 -0.00001
Sn6 0.00028 -0.00004 0.00021
Sn7 -0.00042 -0.00024 -0.00174
Sn8 -0.00058 -0.00069 0.00079
Sn9 0.00168 0.00138 0.00173
Te1 0.00010 0.00082 0.00029
Te2 -0.00121 -0.00179 -0.00389
Te3 -0.02399 -0.00226 0.00201
Te4 0.00106 0.00110 0.00002
Te5 0.00000 -0.00035 0.00067
Te6 -0.00057 0.00145 -0.00047
Te7 0.00012 -0.00036 -0.00111
Te8 -0.00032 -0.00050 -0.00077
Te9 -0.00992 0.00053 0.00370
Te10 0.00036 -0.00044 -0.00052
Te11 -0.00160 0.00029 -0.00009
Te12 -0.02563 0.00079 0.00138
Te13 0.00077 0.00102 0.00093
Te14 0.00038 -0.00005 0.00016
Te15 -0.00082 -0.00061 -0.00114
Te16 -0.00015 0.00066 -0.00185
Te17 0.00078 -0.00073 0.00100
Te18 0.00056 -0.00029 0.00126
Te19 0.00057 0.00068 -0.00023
Te20 -0.00150 0.00160 0.00087
Te21 0.00053 0.00005 -0.00006
Te22 0.00066 0.00010 -0.00094
Te23 0.00121 -0.00073 0.00127
Te24 0.00004 -0.00057 -0.00095
Te25 -0.00045 0.00198 -0.00110
Te26 -0.00028 0.00152 0.00115
Te27 -0.00290 0.00063 -0.00092
Pb1 0.00199 -0.00013 0.00166
Pb2 0.00034 -0.00080 -0.00222
Pb3 0.00257 -0.00097 0.00193

Sr1 moved by 0.00001 0.01500 0.00000
Sr1 -0.00095 -0.07269 -0.00386
Sr2 -0.00019 0.00758 -0.00247
Sr3 -0.00134 0.00631 0.00073
Sn1 -0.00029 -0.00207 0.00414
Sn2 -0.00009 -0.00112 -0.00137
Sn3 -0.00114 0.00061 0.00092
Sn4 0.00013 -0.00057 0.00128
Sn5 -0.00090 0.00006 -0.00134
Sn6 0.00030 0.00012 0.00064
Sn7 -0.00014 -0.00171 -0.00192
Sn8 -0.00053 -0.00091 0.00217
Sn9 0.00267 0.00108 -0.00060
Te1 0.00006 0.00063 0.00030
Te2 -0.00121 -0.00202 -0.00357
Te3 0.00260 0.02628 -0.00407
Te4 0.00105 0.00082 0.00069
Te5 -0.00220 0.00276 0.00021
Te6 -0.00050 0.00068 0.01071
Te7 0.00013 -0.00033 -0.00029
Te8 -0.00009 -0.00099 -0.00026
Te9 0.00181 -0.00048 0.00069
Te10 0.00002 -0.00008 0.00361
Te11 -0.00127 0.00018 -0.00046
Te12 -0.00120 0.02663 0.00603
Te13 0.00062 0.00130 0.00094
Te14 -0.00050 -0.00058 0.00017
Te15 -0.00070 -0.00049 -0.00114
Te16 -0.00021 0.00057 -0.00285
Te17 0.00127 -0.00001 -0.00025
Te18 0.00161 0.00031 0.00175
Te19 0.00055 0.00073 -0.00404
Te20 -0.00139 0.00206 0.00049
Te21 0.00056 -0.00167 -0.00005
Te22 0.00066 -0.00011 -0.00152
Te23 0.00111 0.00405 0.00429
Te24 -0.00004 -0.00099 -0.01172
Te25 -0.00048 0.00200 -0.00049
Te26 -0.00087 0.00213 0.00223
Te27 -0.00247 0.00126 -0.00179
Pb1 0.00202 0.00047 0.00137
Pb2 0.00039 -0.00012 -0.00279
Pb3 0.00113 -0.00170 0.00349

Sr1 moved by -0.00001 -0.01500 0.00000
Sr1 0.00160 0.07209 0.00009
Sr2 -0.00034 -0.00663 0.00031
Sr3 -0.00107 -0.00720 -0.00160
Sn1 -0.00033 -0.00262 0.00484
Sn2 -0.00008 -0.00277 -0.00256
Sn3 -0.00111 -0.00026 0.00150
Sn4 0.00014 0.00028 0.00074
Sn5 -0.00090 0.00019 0.00126
Sn6 0.00028 -0.00021 -0.00021
Sn7 -0.00017 0.00130 -0.00205
Sn8 -0.00050 -0.00046 -0.00063
Sn9 0.00092 0.00148 0.00356
Te1 0.00011 0.00104 0.00014
Te2 -0.00120 -0.00158 -0.00413
Te3 -0.00115 -0.02632 0.00579
Te4 0.00103 0.00138 -0.00067
Te5 0.00166 -0.00349 0.00129
Te6 -0.00082 0.00162 -0.01175
Te7 0.00007 -0.00040 -0.00185
Te8 0.00012 0.00002 -0.00022
Te9 -0.00188 0.00090 0.00073
Te10 0.00045 -0.00081 -0.00448
Te11 -0.00187 0.00023 0.00032
Te12 0.00046 -0.02657 -0.00371
Te13 0.00062 0.00070 0.00098
Te14 0.00123 0.00042 0.00036
Te15 -0.00086 -0.00073 -0.00092
Te16 -0.00012 0.00072 -0.00089
Te17 0.00021 -0.00143 0.00208
Te18 -0.00017 -0.00086 0.00052
Te19 0.00038 0.00064 0.00393
Te20 -0.00155 0.00126 0.00131
Te21 0.00052 0.00186 -0.00008
Te22 0.00065 0.00033 -0.00038
Te23 0.00077 -0.00539 -0.00285
Te24 -0.00002 0.00054 0.01031
Te25 -0.00045 0.00197 -0.00180
Te26 0.00029 0.00085 -0.00024
Te27 -0.00312 0.00012 0.00019
Pb1 0.00199 -0.00062 0.00177
Pb2 0.00033 -0.00150 -0.00153
Pb3 0.00387 -0.00009 0.00057

Sr1 moved by 0.00024 0.00292 0.01471
Sr1 0.00328 -0.01645 -0.04363
Sr2 -0.00010 0.00317 -0.00311
Sr3 -0.00131 -0.00044 -0.00182
Sn1 -0.00035 -0.00240 0.00486
Sn2 -0.00011 -0.00158 -0.00156
Sn3 -0.00114 0.00026 0.00154
Sn4 0.00011 -0.00024 0.00211
Sn5 -0.00090 -0.00015 0.00038
Sn6 0.00026 0.00011 0.00093
Sn7 0.00013 -0.00044 0.00225
Sn8 -0.00050 -0.00053 0.00178
Sn9 0.00151 0.00089 0.00265
Te1 0.00014 0.00096 0.00001
Te2 -0.00138 -0.00171 -0.00424
Te3 0.00084 -0.00272 0.00353
Te4 0.00104 0.00114 -0.00008
Te5 -0.00093 -0.00602 0.00451
Te6 -0.00190 0.00432 0.00552
Te7 0.00010 -0.00034 -0.00168
Te8 0.00053 -0.00066 -0.00065
Te9 -0.00297 -0.00097 0.01841
Te10 0.00041 -0.00056 -0.00092
Te11 -0.00171 -0.00022 -0.00089
Te12 -0.00018 0.01331 0.00559
Te13 0.00064 0.00112 -0.00067
Te14 0.00017 -0.00102 0.00043
Te15 -0.00148 -0.00064 -0.00058
Te16 -0.00017 0.00063 -0.00298
Te17 0.00191 -0.00031 0.00030
Te18 0.00039 0.00075 0.00140
Te19 0.00062 0.00066 -0.00213
Te20 -0.00153 0.00194 0.00033
Te21 0.00057 -0.00026 -0.00028
Te22 0.00064 -0.00002 -0.00126
Te23 0.00355 0.00968 0.00745
Te24 -0.00117 -0.00355 0.00080
Te25 -0.00040 0.00200 -0.00174
Te26 0.00062 0.00138 0.00085
Te27 -0.00362 0.00007 -0.00124
Pb1 0.00214 0.00013 0.00184
Pb2 0.00031 -0.00087 -0.00202
Pb3 0.00194 -0.00042 0.00403

Sr1 moved by -0.00024 -0.00292 -0.01471
Sr1 -0.00293 0.01567 0.04147
Sr2 -0.00043 -0.00238 0.00093
Sr3 -0.00109 -0.00029 0.00095
Sn1 -0.00026 -0.00229 0.00414
Sn2 -0.00006 -0.00232 -0.00237
Sn3 -0.00111 0.00010 0.00089
Sn4 0.00017 -0.00004 -0.00007
Sn5 -0.00090 0.00040 -0.00047
Sn6 0.00032 -0.00021 -0.00047
Sn7 -0.00044 0.00002 -0.00619
Sn8 -0.00053 -0.00083 -0.00024
Sn9 0.00207 0.00165 0.00036
Te1 0.00002 0.00070 0.00044
Te2 -0.00103 -0.00189 -0.00347
Te3 0.00070 0.00353 -0.00227
Te4 0.00103 0.00106 0.00010
Te5 0.00044 0.00538 -0.00304
Te6 0.00057 -0.00199 -0.00666
Te7 0.00010 -0.00039 -0.00046
Te8 -0.00051 -0.00031 0.00052
Te9 0.00303 0.00143 -0.01778
Te10 0.00006 -0.00034 0.00010
Te11 -0.00143 0.00062 0.00072
Te12 -0.00050 -0.01377 -0.00372
Te13 0.00060 0.00088 0.00258
Te14 0.00059 0.00089 0.00010
Te15 -0.00009 -0.00058 -0.00151
Te16 -0.00015 0.00066 -0.00077
Te17 -0.00042 -0.00115 0.00155
Te18 0.00104 -0.00138 0.00088
Te19 0.00031 0.00072 0.00206
Te20 -0.00142 0.00139 0.00145
Te21 0.00051 0.00045 0.00016
Te22 0.00067 0.00024 -0.00065
Te23 -0.00166 -0.01132 -0.00623
Te24 0.00110 0.00307 -0.00236
Te25 -0.00052 0.00198 -0.00057
Te26 -0.00119 0.00162 0.00115
Te27 -0.00198 0.00138 -0.00035
Pb1 0.00187 -0.00027 0.00133
Pb2 0.00040 -0.00073 -0.00230
Pb3 0.00305 -0.00136 0.00008

Sr2 moved by 0.01500 0.00000 0.00002
Sr1 -0.00026 -0.00024 -0.00146
Sr2 -0.06000 0.00187 0.00361
Sr3 -0.00165 -0.00023 -0.00044
Sn1 -0.00029 -0.00234 0.00454
Sn2 0.00025 -0.00202 -0.00187
Sn3 -0.00105 0.00020 0.00133
Sn4 0.00016 -0.00017 0.00104
Sn5 -0.00089 0.00012 0.00001
Sn6 0.00030 -0.00002 0.00020
Sn7 -0.00013 -0.00021 -0.00199
Sn8 -0.00045 -0.00068 0.00076
Sn9 0.00191 0.00140 0.00128
Te1 -0.00006 0.00084 -0.00001
Te2 -0.00118 -0.00188 -0.00387
Te3 0.00078 0.00033 0.00071
Te4 0.00102 0.00108 -0.00005
Te5 -0.00054 -0.00028 0.00096
Te6 -0.00082 0.00108 -0.00071
Te7 0.00010 -0.00034 -0.00115
Te8 -0.00004 -0.00051 -0.00016
Te9 0.00016 0.00020 0.00053
Te10 0.00022 -0.00042 -0.00046
Te11 -0.00151 0.00028 -0.00006
Te12 0.02581 -0.00077 0.00133
Te13 0.00060 0.00100 0.00096
Te14 0.00018 -0.00025 -0.00026
Te15 -0.00075 -0.00055 -0.00104
Te16 -0.00018 0.00063 -0.00186
Te17 0.00108 -0.00091 0.00088
Te18 0.01075 0.00009 -0.00269
Te19 0.00035 0.00071 -0.00006
Te20 -0.00150 0.00167 0.00095
Te21 0.02493 -0.00125 -0.00085
Te22 0.00049 0.00012 -0.00094
Te23 0.00093 -0.00053 0.00092
Te24 0.00011 -0.00019 -0.00074
Te25 -0.00047 0.00197 -0.00123
Te26 -0.00041 0.00150 0.00101
Te27 -0.00272 0.00060 -0.00066
Pb1 0.00189 -0.00015 0.00172
Pb2 0.00037 -0.00078 -0.00211
Pb3 0.00251 -0.00096 0.00195

Sr2 moved by -0.01500 0.00000 -0.00002
Sr1 0.00079 -0.00039 -0.00178
Sr2 0.05945 -0.00101 -0.00603
Sr3 -0.00076 -0.00055 -0.00043
Sn1 -0.00032 -0.00235 0.00445
Sn2 -0.00042 -0.00189 -0.00207
Sn3 -0.00120 0.00016 0.00111
Sn4 0.00011 -0.00012 0.00097
Sn5 -0.00092 0.00013 -0.00009
Sn6 0.00028 -0.00007 0.00023
Sn7 -0.00018 -0.00021 -0.00196
Sn8 -0.00058 -0.00069 0.00078
Sn9 0.00167 0.00115 0.00170
Te1 0.00022 0.00083 0.00043
Te2 -0.00122 -0.00173 -0.00383
Te3 0.00075 0.00041 0.00065
Te4 0.00106 0.00111 0.00007
Te5 -0.00001 -0.00055 0.00066
Te6 -0.00050 0.00122 -0.00034
Te7 0.00010 -0.00038 -0.00099
Te8 0.00007 -0.00046 -0.00031
Te9 -0.00019 0.00023 0.00080
Te10 0.00025 -0.00047 -0.00039
Te11 -0.00162 0.00012 -0.00008
Te12 -0.02653 -0.00101 0.00098
Te13 0.00064 0.00101 0.00097
Te14 0.00056 0.00008 0.00079
Te15 -0.00083 -0.00068 -0.00097
Te16 -0.00015 0.00066 -0.00187
Te17 0.00040 -0.00054 0.00096
Te18 -0.00927 -0.00066 0.00446
Te19 0.00059 0.00066 -0.00007
Te20 -0.00145 0.00166 0.00085
Te21 -0.02383 0.00245 0.00105
Te22 0.00082 0.00010 -0.00096
Te23 0.00096 -0.00064 0.00074
Te24 -0.00017 -0.00024 -0.00074
Te25 -0.00045 0.00201 -0.00107
Te26 -0.00017 0.00149 0.00097
Te27 -0.00287 0.00082 -0.00093
Pb1 0.00210 0.00001 0.00142
Pb2 0.00034 -0.00082 -0.00220
Pb3 0.00249 -0.00084 0.00210

Sr2 moved by 0.00001 0.01500 0.00000
Sr1 0.00026 0.00671 -0.00020
Sr2 0.00118 -0.07193 0.00137
Sr3 -0.00112 0.00590 -0.00156
Sn1 -0.00035 -0.00225 0.00463
Sn2 -0.00012 -0.00310 -0.00176
Sn3 -0.00130 0.00002 0.00291
Sn4 0.00013 0.00004 0.00047
Sn5 -0.00093 0.00055 -0.00012
Sn6 0.00027 -0.00030 0.00034
Sn7 -0.00018 0.00064 -0.00260
Sn8 -0.00051 -0.00077 -0.00051
Sn9 0.00075 0.00075 0.00378
Te1 -0.00017 0.00103 -0.00354
Te2 -0.00130 -0.00133 -0.00383
Te3 0.00077 -0.00142 0.00068
Te4 0.00109 0.00093 -0.00067
Te5 0.00169 0.00239 0.00104
Te6 -0.00003 0.00118 -0.01179
Te7 0.00013 -0.00035 -0.00091
Te8 -0.00014 -0.00010 0.00082
Te9 -0.00090 0.00074 0.00006
Te10 0.00017 -0.00066 -0.00042
Te11 -0.00183 -0.00013 0.00049
Te12 0.00024 0.02641 -0.00381
Te13 0.00068 0.00071 0.00164
Te14 0.00019 0.00471 -0.00344
Te15 -0.00075 -0.00091 0.00980
Te16 -0.00014 0.00060 -0.00109
Te17 -0.00038 -0.00145 0.00082
Te18 -0.00109 -0.00101 0.00121
Te19 0.00032 0.00073 0.00390
Te20 -0.00138 0.00182 0.00084
Te21 -0.00063 0.02670 0.00430
Te22 0.00075 0.00041 -0.00113
Te23 0.00184 -0.00103 0.00092
Te24 0.00089 0.00019 -0.00067
Te25 -0.00037 0.00193 -0.00261
Te26 -0.00082 0.00170 -0.00027
Te27 -0.00318 0.00120 0.00021
Pb1 0.00330 -0.00065 0.00033
Pb2 0.00035 -0.00030 -0.00149
Pb3 0.00260 -0.00033 0.00189

Sr2 moved by -0.00001 -0.01500 0.00000
Sr1 0.00027 -0.00750 -0.00304
Sr2 -0.00161 0.07270 -0.00405
Sr3 -0.00129 -0.00655 0.00069
Sn1 -0.00026 -0.00244 0.00436
Sn2 -0.00004 -0.00080 -0.00218
Sn3 -0.00095 0.00033 -0.00048
Sn4 0.00014 -0.00033 0.00154
Sn5 -0.00088 -0.00030 0.00004
Sn6 0.00031 0.00020 0.00010
Sn7 -0.00013 -0.00107 -0.00136
Sn8 -0.00052 -0.00060 0.00204
Sn9 0.00284 0.00180 -0.00082
Te1 0.00034 0.00064 0.00396
Te2 -0.00111 -0.00227 -0.00386
Te3 0.00075 0.00216 0.00068
Te4 0.00098 0.00127 0.00069
Te5 -0.00223 -0.00333 0.00047
Te6 -0.00129 0.00109 0.01074
Te7 0.00007 -0.00038 -0.00122
Te8 0.00018 -0.00087 -0.00128
Te9 0.00087 -0.00034 0.00126
Te10 0.00030 -0.00023 -0.00043
Te11 -0.00131 0.00055 -0.00063
Te12 -0.00097 -0.02792 0.00614
Te13 0.00057 0.00129 0.00029
Te14 0.00054 -0.00470 0.00375
Te15 -0.00083 -0.00030 -0.01180
Te16 -0.00019 0.00069 -0.00265
Te17 0.00186 0.00000 0.00100
Te18 0.00249 0.00043 0.00116
Te19 0.00061 0.00065 -0.00402
Te20 -0.00157 0.00151 0.00095
Te21 0.00167 -0.02572 -0.00409
Te22 0.00055 -0.00019 -0.00077
Te23 0.00004 -0.00014 0.00075
Te24 -0.00096 -0.00063 -0.00082
Te25 -0.00055 0.00205 0.00031
Te26 0.00024 0.00129 0.00227
Te27 -0.00242 0.00025 -0.00181
Pb1 0.00072 0.00050 0.00282
Pb2 0.00036 -0.00130 -0.00283
Pb3 0.00240 -0.00146 0.00217

Sr2 moved by 0.00024 0.00292 0.01471
Sr1 0.00037 -0.00029 -0.00310
Sr2 0.00374 -0.01115 -0.04141
Sr3 -0.00128 0.00210 -0.00219
Sn1 -0.00035 -0.00232 0.00515
Sn2 -0.00030 -0.00233 0.00262
Sn3 -0.00118 0.00041 0.00243
Sn4 0.00011 -0.00014 0.00145
Sn5 -0.00088 0.00022 0.00020
Sn6 0.00023 -0.00006 0.00126
Sn7 -0.00013 -0.00028 -0.00180
Sn8 -0.00049 -0.00095 0.00116
Sn9 0.00099 0.00157 0.00370
Te1 -0.00006 0.00115 -0.00178
Te2 -0.00128 -0.00205 -0.00435
Te3 0.00077 0.00006 0.00049
Te4 0.00106 0.00097 -0.00035
Te5 -0.00019 0.00611 0.00423
Te6 0.00103 -0.00326 0.00102
Te7 0.00012 -0.00038 -0.00145
Te8 -0.00094 0.00007 -0.00032
Te9 -0.00067 -0.00067 0.00066
Te10 0.00021 -0.00063 -0.00065
Te11 -0.00184 0.00060 -0.00054
Te12 0.00005 -0.00356 0.00357
Te13 0.00064 0.00107 0.00094
Te14 0.00271 -0.00854 0.00564
Te15 -0.00083 0.00332 0.00442
Te16 -0.00017 0.00063 -0.00246
Te17 0.00002 -0.00038 -0.00002
Te18 -0.00309 0.00058 0.01904
Te19 0.00045 0.00076 -0.00049
Te20 -0.00162 0.00162 0.00029
Te21 0.00022 0.01317 0.00430
Te22 0.00061 0.00004 -0.00272
Te23 0.00108 0.00023 0.00103
Te24 0.00043 0.00043 -0.00026
Te25 -0.00034 0.00197 -0.00269
Te26 -0.00058 0.00065 0.00042
Te27 -0.00363 0.00155 -0.00090
Pb1 0.00203 -0.00076 0.00292
Pb2 0.00036 -0.00053 -0.00180
Pb3 0.00265 -0.00100 0.00233

Sr2 moved by -0.00024 -0.00292 -0.01471
Sr1 0.00016 -0.00034 -0.00015
Sr2 -0.00446 0.01167 0.04025
Sr3 -0.00112 -0.00288 0.00131
Sn1 -0.00027 -0.00237 0.00386
Sn2 0.00013 -0.00158 -0.00653
Sn3 -0.00106 -0.00006 -0.00001
Sn4 0.00016 -0.00014 0.00058
Sn5 -0.00092 0.00003 -0.00028
Sn6 0.00035 -0.00003 -0.00080
Sn7 -0.00018 -0.00014 -0.00216
Sn8 -0.00053 -0.00041 0.00037
Sn9 0.00259 0.00100 -0.00069
Te1 0.00023 0.00052 0.00224
Te2 -0.00112 -0.00156 -0.00336
Te3 0.00075 0.00067 0.00088
Te4 0.00101 0.00123 0.00037
Te5 -0.00029 -0.00727 -0.00296
Te6 -0.00232 0.00551 -0.00221
Te7 0.00008 -0.00034 -0.00069
Te8 0.00097 -0.00103 -0.00013
Te9 0.00064 0.00114 0.00068
Te10 0.00026 -0.00026 -0.00018
Te11 -0.00131 -0.00018 0.00038
Te12 -0.00075 0.00291 -0.00172
Te13 0.00060 0.00093 0.00099
Te14 -0.00197 0.00864 -0.00529
Te15 -0.00075 -0.00449 -0.00653
Te16 -0.00016 0.00067 -0.00128
Te17 0.00146 -0.00106 0.00217
Te18 0.00464 -0.00114 -0.01746
Te19 0.00048 0.00061 0.00043
Te20 -0.00133 0.00171 0.00149
Te21 0.00087 -0.01273 -0.00450
Te22 0.00070 0.00017 0.00080
Te23 0.00083 -0.00144 0.00063
Te24 -0.00049 -0.00087 -0.00125
Te25 -0.00058 0.00201 0.00038
Te26 -0.00001 0.00233 0.00159
Te27 -0.00197 -0.00017 -0.00068
Pb1 0.00197 0.00060 0.00027
Pb2 0.00036 -0.00107 -0.00252
Pb3 0.00235 -0.00079 0.00175

Sr3 moved by 0.01500 0.00000 0.00002
Sr1 -0.00022 -0.00046 -0.00170
Sr2 -0.00072 0.00050 -0.00117
Sr3 -0.05978 0.00019 -0.00705
Sn1 -0.00028 -0.00234 0.00462
Sn2 -0.00006 -0.00198 -0.00196
Sn3 -0.00107 0.00016 0.00133
Sn4 0.00014 -0.00013 0.00112
Sn5 -0.00084 0.00014 0.00003
Sn6 0.00032 -0.00005 0.00031
Sn7 -0.00013 -0.00018 -0.00198
Sn8 -0.00050 -0.00068 0.00081
Sn9 0.00177 0.00128 0.00147
Te1 -0.00002 0.00082 0.00003
Te2 -0.00119 -0.00189 -0.00392
Te3 0.02679 0.00272 0.00166
Te4 0.00090 0.00109 -0.00009
Te5 -0.00016 -0.00043 0.00079
Te6 -0.00044 0.00111 -0.00059
Te7 0.00007 -0.00037 -0.00120
Te8 -0.00007 -0.00044 -0.00018
Te9 -0.00001 0.00047 0.00075
Te10 0.00015 -0.00049 -0.00052
Te11 -0.00153 0.00020 -0.00012
Te12 -0.00033 -0.00036 0.00099
Te13 0.00060 0.00100 0.00090
Te14 0.00051 0.00027 0.00089
Te15 -0.00084 -0.00070 -0.00099
Te16 -0.00017 0.00064 -0.00197
Te17 0.00059 -0.00078 0.00098
Te18 0.00072 -0.00049 0.00126
Te19 0.00046 0.00067 -0.00005
Te20 -0.00144 0.00174 0.00084
Te21 0.02532 -0.00295 0.00096
Te22 0.00063 0.00012 -0.00098
Te23 0.00101 -0.00096 0.00153
Te24 -0.00021 0.00002 -0.00056
Te25 -0.00046 0.00199 -0.00125
Te26 0.00024 0.00159 0.00059
Te27 0.00538 0.00068 0.00234
Pb1 0.00182 0.00017 0.00182
Pb2 0.00067 -0.00074 -0.00198
Pb3 0.00235 -0.00113 0.00226

Sr3 moved by -0.01500 0.00000 -0.00002
Sr1 0.00075 -0.00020 -0.00154
Sr2 0.00018 0.00032 -0.00099
Sr3 0.05734 -0.00099 0.00594
Sn1 -0.00034 -0.00235 0.00437
Sn2 -0.00011 -0.00193 -0.00196
Sn3 -0.00119 0.00019 0.00111
Sn4 0.00014 -0.00015 0.00089
Sn5 -0.00097 0.00012 -0.00010
Sn6 0.00026 -0.00005 0.00013
Sn7 -0.00018 -0.00023 -0.00197
Sn8 -0.00053 -0.00068 0.00072
Sn9 0.00181 0.00128 0.00149
Te1 0.00019 0.00085 0.00039
Te2 -0.00122 -0.00172 -0.00377
Te3 -0.02526 -0.00092 0.00002
Te4 0.00118 0.00110 0.00011
Te5 -0.00040 -0.00041 0.00085
Te6 -0.00088 0.00118 -0.00052
Te7 0.00013 -0.00035 -0.00094
Te8 0.00010 -0.00052 -0.00029
Te9 -0.00002 -0.00005 0.00058
Te10 0.00033 -0.00041 -0.00036
Te11 -0.00161 0.00021 -0.00002
Te12 -0.00037 -0.00037 0.00096
Te13 0.00064 0.00101 0.00103
Te14 0.00025 -0.00041 -0.00037
Te15 -0.00074 -0.00051 -0.00102
Te16 -0.00016 0.00065 -0.00177
Te17 0.00090 -0.00068 0.00085
Te18 0.00073 -0.00008 0.00101
Te19 0.00048 0.00070 -0.00005
Te20 -0.00151 0.00158 0.00096
Te21 -0.02420 0.00212 -0.00080
Te22 0.00068 0.00010 -0.00092
Te23 0.00090 -0.00023 0.00012
Te24 0.00016 -0.00046 -0.00086
Te25 -0.00047 0.00199 -0.00105
Te26 -0.00082 0.00139 0.00138
Te27 -0.01103 0.00074 -0.00436
Pb1 0.00218 -0.00032 0.00132
Pb2 0.00004 -0.00086 -0.00235
Pb3 0.00264 -0.00066 0.00180

Sr3 moved by 0.00001 0.01500 0.00000
Sr1 0.00009 0.00650 -0.00304
Sr2 -0.00011 0.00657 0.00022
Sr3 -0.00074 -0.07462 -0.00122
Sn1 -0.00028 -0.00270 0.00472
Sn2 -0.00009 -0.00127 -0.00276
Sn3 -0.00092 0.00007 -0.00017
Sn4 0.00015 0.00011 0.00128
Sn5 -0.00088 -0.00010 0.00135
Sn6 0.00030 0.00005 -0.00035
Sn7 -0.00013 0.00077 -0.00135
Sn8 -0.00051 -0.00027 0.00066
Sn9 0.00197 0.00177 0.00125
Te1 0.00036 0.00060 0.00392
Te2 -0.00110 -0.00192 -0.00414
Te3 0.00229 0.02828 0.00511
Te4 0.00098 0.00136 -0.00001
Te5 -0.00035 -0.00133 0.00085
Te6 -0.00163 0.00154 -0.00060
Te7 0.00005 -0.00043 -0.00202
Te8 0.00028 -0.00007 -0.00127
Te9 -0.00069 0.00109 0.00138
Te10 0.00049 -0.00081 -0.00455
Te11 -0.00159 0.00087 -0.00026
Te12 -0.00037 -0.00222 0.00095
Te13 0.00056 0.00084 0.00027
Te14 0.00125 0.00424 0.00330
Te15 -0.00088 -0.00041 -0.01195
Te16 -0.00015 0.00076 -0.00168
Te17 0.00118 -0.00052 0.00216
Te18 0.00146 0.00060 0.00043
Te19 0.00056 0.00040 -0.00005
Te20 -0.00167 0.00126 0.00139
Te21 -0.00225 0.02650 -0.00343
Te22 0.00055 -0.00014 -0.00017
Te23 0.00001 0.00374 -0.00227
Te24 -0.00078 0.00002 0.01059
Te25 -0.00055 0.00198 -0.00035
Te26 0.00102 0.00084 0.00110
Te27 -0.00272 -0.00027 -0.00075
Pb1 0.00079 -0.00071 0.00308
Pb2 0.00037 -0.00161 -0.00223
Pb3 0.00369 -0.00136 0.00065

Sr3 moved by -0.00001 -0.01500 0.00000
Sr1 0.00044 -0.00702 -0.00021
Sr2 -0.00042 -0.00589 -0.00238
Sr3 -0.00184 0.07384 -0.00004
Sn1 -0.00033 -0.00199 0.00427
Sn2 -0.00008 -0.00264 -0.00116
Sn3 -0.00133 0.00028 0.00260
Sn4 0.00013 -0.00040 0.00072
Sn5 -0.00093 0.00036 -0.00143
Sn6 0.00028 -0.00014 0.00079
Sn7 -0.00018 -0.00117 -0.00260
Sn8 -0.00052 -0.00110 0.00087
Sn9 0.00161 0.00078 0.00171
Te1 -0.00019 0.00107 -0.00350
Te2 -0.00131 -0.00168 -0.00355
Te3 -0.00071 -0.02670 -0.00341
Te4 0.00110 0.00084 0.00003
Te5 -0.00021 0.00050 0.00080
Te6 0.00031 0.00075 -0.00051
Te7 0.00015 -0.00029 -0.00012
Te8 -0.00025 -0.00089 0.00081
Te9 0.00067 -0.00064 -0.00006
Te10 -0.00002 -0.00009 0.00368
Te11 -0.00154 -0.00046 0.00012
Te12 -0.00033 0.00149 0.00100
Te13 0.00069 0.00116 0.00165
Te14 -0.00052 -0.00455 -0.00298
Te15 -0.00070 -0.00082 0.00996
Te16 -0.00018 0.00053 -0.00205
Te17 0.00031 -0.00094 -0.00032
Te18 -0.00001 -0.00119 0.00184
Te19 0.00037 0.00097 -0.00005
Te20 -0.00128 0.00207 0.00041
Te21 0.00343 -0.02714 0.00360
Te22 0.00076 0.00036 -0.00174
Te23 0.00186 -0.00478 0.00373
Te24 0.00073 -0.00044 -0.01200
Te25 -0.00038 0.00199 -0.00194
Te26 -0.00160 0.00214 0.00086
Te27 -0.00285 0.00169 -0.00073
Pb1 0.00322 0.00057 0.00006
Pb2 0.00035 0.00001 -0.00210
Pb3 0.00132 -0.00044 0.00340

Sr3 moved by 0.00024 0.00292 0.01471
Sr1 0.00019 0.00212 -0.00352
Sr2 -0.00025 0.00053 -0.00237
Sr3 -0.00824 -0.01548 -0.04367
Sn1 -0.00034 -0.00246 0.00579
Sn2 -0.00008 -0.00220 -0.00189
Sn3 -0.00110 -0.00020 0.00169
Sn4 0.00015 0.00001 0.00188
Sn5 -0.00086 0.00038 0.00097
Sn6 0.00027 -0.00006 0.00071
Sn7 -0.00011 0.00040 -0.00153
Sn8 -0.00049 -0.00061 0.00111
Sn9 0.00173 0.00127 0.00177
Te1 0.00006 0.00118 -0.00020
Te2 -0.00125 -0.00218 -0.00477
Te3 0.00191 0.01365 0.00491
Te4 0.00098 0.00119 -0.00197
Te5 -0.00194 -0.00067 0.00120
Te6 -0.00056 0.00066 -0.00019
Te7 0.00009 -0.00040 -0.00219
Te8 -0.00088 -0.00114 -0.00059
Te9 0.00219 -0.00058 0.00089
Te10 0.00036 -0.00096 -0.00230
Te11 -0.00154 0.00025 -0.00073
Te12 -0.00035 -0.00075 0.00079
Te13 0.00060 0.00093 0.00054
Te14 0.00020 0.00673 0.00614
Te15 -0.00110 -0.00530 0.00002
Te16 -0.00016 0.00063 -0.00232
Te17 0.00074 0.00043 0.00096
Te18 0.00323 0.00099 0.00103
Te19 0.00047 0.00064 -0.00032
Te20 -0.00156 0.00201 0.00037
Te21 0.00137 -0.00193 0.00241
Te22 0.00064 0.00019 -0.00102
Te23 0.00031 -0.00590 0.00567
Te24 0.00151 0.00506 0.00483
Te25 -0.00044 0.00199 -0.00182
Te26 -0.00048 0.00085 0.00386
Te27 0.00083 0.00066 0.01553
Pb1 0.00136 0.00059 0.00328
Pb2 0.00020 -0.00087 0.00199
Pb3 0.00234 -0.00164 0.00310

Sr3 moved by -0.00024 -0.00292 -0.01471
Sr1 0.00034 -0.00279 0.00025
Sr2 -0.00029 0.00030 0.00019
Sr3 0.00604 0.01457 0.04376
Sn1 -0.00028 -0.00223 0.00323
Sn2 -0.00008 -0.00170 -0.00204
Sn3 -0.00115 0.00055 0.00074
Sn4 0.00013 -0.00029 0.00015
Sn5 -0.00094 -0.00013 -0.00106
Sn6 0.00031 -0.00003 -0.00025
Sn7 -0.00020 -0.00082 -0.00242
Sn8 -0.00054 -0.00076 0.00042
Sn9 0.00185 0.00129 0.00122
Te1 0.00011 0.00048 0.00067
Te2 -0.00116 -0.00144 -0.00295
Te3 -0.00036 -0.01270 -0.00365
Te4 0.00110 0.00101 0.00198
Te5 0.00141 -0.00017 0.00044
Te6 -0.00076 0.00163 -0.00095
Te7 0.00012 -0.00032 0.00005
Te8 0.00090 0.00017 0.00014
Te9 -0.00225 0.00101 0.00045
Te10 0.00011 0.00009 0.00148
Te11 -0.00159 0.00016 0.00057
Te12 -0.00035 0.00002 0.00118
Te13 0.00065 0.00108 0.00139
Te14 0.00052 -0.00725 -0.00606
Te15 -0.00048 0.00404 -0.00217
Te16 -0.00016 0.00066 -0.00142
Te17 0.00074 -0.00187 0.00089
Te18 -0.00182 -0.00159 0.00125
Te19 0.00046 0.00073 0.00024
Te20 -0.00140 0.00132 0.00141
Te21 -0.00030 0.00222 -0.00264
Te22 0.00066 0.00003 -0.00088
Te23 0.00159 0.00490 -0.00423
Te24 -0.00155 -0.00545 -0.00635
Te25 -0.00048 0.00198 -0.00048
Te26 -0.00010 0.00212 -0.00135
Te27 -0.00660 0.00078 -0.01780
Pb1 0.00265 -0.00072 -0.00008
Pb2 0.00051 -0.00073 -0.00630
Pb3 0.00265 -0.00017 0.00101

Sn1 moved by 0.01500 0.00000 0.00002
Sr1 0.00030 -0.00031 -0.00167
Sr2 -0.00025 0.00036 -0.00111
Sr3 -0.00118 -0.00036 -0.00047
Sn1 -0.02213 -0.00081 0.00579
Sn2 0.00000 -0.00199 -0.00195
Sn3 -0.00061 -0.00003 0.00121
Sn4 0.00718 -0.00016 0.00115
Sn5 -0.00045 0.00030 0.00008
Sn6 0.00706 -0.00012 0.00033
Sn7 -0.00005 -0.00017 -0.00197
Sn8 -0.00010 -0.00071 0.00090
Sn9 0.00177 0.00101 0.00233
Te1 -0.00015 0.00087 0.00024
Te2 0.00182 -0.00160 -0.00665
Te3 0.00069 0.00035 0.00070
Te4 0.00099 0.00109 0.00046
Te5 -0.00013 -0.00042 0.00077
Te6 -0.00052 0.00118 -0.00057
Te7 0.00626 -0.00090 -0.00121
Te8 -0.00003 -0.00050 -0.00023
Te9 -0.00001 0.00019 0.00071
Te10 -0.00005 -0.00050 -0.00037
Te11 -0.00173 0.00018 -0.00015
Te12 -0.00046 -0.00036 0.00099
Te13 -0.00050 0.00100 0.00081
Te14 0.00056 -0.00005 0.00013
Te15 -0.00072 -0.00066 -0.00109
Te16 -0.00657 0.00064 -0.00195
Te17 0.00070 -0.00074 0.00088
Te18 0.00089 -0.00030 0.00091
Te19 0.00040 0.00065 -0.00005
Te20 -0.00205 0.00163 0.00096
Te21 0.00047 0.00012 0.00000
Te22 -0.00044 0.00018 -0.00112
Te23 0.00099 -0.00057 0.00084
Te24 0.00003 -0.00017 -0.00077
Te25 0.00581 0.00154 -0.00099
Te26 -0.00038 0.00154 0.00104
Te27 -0.00279 0.00067 -0.00074
Pb1 0.00154 -0.00035 0.00226
Pb2 0.00102 -0.00081 -0.00237
Pb3 0.00282 -0.00089 0.00198

Sn1 moved by -0.01500 0.00000 -0.00002
Sr1 0.00023 -0.00035 -0.00157
Sr2 -0.00028 0.00045 -0.00105
Sr3 -0.00123 -0.00041 -0.00040
Sn1 0.02155 -0.00388 0.00331
Sn2 -0.00016 -0.00193 -0.00198
Sn3 -0.00164 0.00037 0.00116
Sn4 -0.00689 -0.00009 0.00087
Sn5 -0.00136 -0.00004 -0.00025
Sn6 -0.00647 0.00000 0.00012
Sn7 -0.00025 -0.00024 -0.00199
Sn8 -0.00093 -0.00066 0.00063
Sn9 0.00178 0.00154 0.00067
Te1 0.00032 0.00081 0.00023
Te2 -0.00417 -0.00201 -0.00130
Te3 0.00083 0.00039 0.00067
Te4 0.00109 0.00111 -0.00033
Te5 -0.00041 -0.00042 0.00086
Te6 -0.00081 0.00111 -0.00053
Te7 -0.00610 0.00088 -0.00090
Te8 0.00006 -0.00046 -0.00024
Te9 -0.00002 0.00024 0.00063
Te10 0.00052 -0.00040 -0.00046
Te11 -0.00140 0.00022 0.00003
Te12 -0.00024 -0.00036 0.00095
Te13 0.00175 0.00100 0.00111
Te14 0.00018 -0.00010 0.00040
Te15 -0.00085 -0.00056 -0.00099
Te16 0.00623 0.00065 -0.00177
Te17 0.00079 -0.00071 0.00094
Te18 0.00055 -0.00028 0.00136
Te19 0.00054 0.00072 -0.00005
Te20 -0.00089 0.00169 0.00087
Te21 0.00061 0.00008 -0.00014
Te22 0.00174 0.00005 -0.00079
Te23 0.00089 -0.00061 0.00083
Te24 -0.00009 -0.00026 -0.00072
Te25 -0.00675 0.00176 -0.00127
Te26 -0.00020 0.00145 0.00093
Te27 -0.00282 0.00075 -0.00084
Pb1 0.00245 0.00020 0.00090
Pb2 -0.00031 -0.00079 -0.00193
Pb3 0.00217 -0.00090 0.00206

Sn1 moved by 0.00001 0.01500 0.00000
Sr1 0.00025 -0.00005 -0.00173
Sr2 -0.00026 0.00050 -0.00108
Sr3 -0.00120 -0.00074 -0.00048
Sn1 0.00122 -0.04791 0.00632
Sn2 -0.00009 -0.00178 -0.00160
Sn3 -0.00127 0.00034 0.00960
Sn4 -0.00003 0.01968 0.00279
Sn5 -0.00087 0.00010 -0.01096
Sn6 0.00029 0.01901 -0.00033
Sn7 -0.00020 0.00005 -0.00264
Sn8 -0.00056 0.00057 0.00061
Sn9 0.00300 0.00072 -0.00622
Te1 0.00003 0.00060 -0.00118
Te2 -0.00140 0.00358 -0.00491
Te3 0.00079 0.00041 0.00145
Te4 0.00102 0.00231 0.00012
Te5 -0.00073 -0.00023 0.00172
Te6 -0.00078 0.00122 -0.00073
Te7 -0.00074 0.00791 0.00301
Te8 0.00003 -0.00045 0.00022
Te9 -0.00011 0.00033 0.00048
Te10 0.00017 -0.00083 0.00142
Te11 -0.00169 -0.00097 -0.00099
Te12 -0.00035 -0.00047 0.00110
Te13 0.00067 -0.00080 0.00159
Te14 0.00058 0.00013 0.00019
Te15 -0.00074 -0.00059 -0.00016
Te16 -0.00013 -0.01125 -0.00167
Te17 0.00076 -0.00071 0.00057
Te18 0.00063 -0.00024 0.00104
Te19 0.00048 0.00100 0.00007
Te20 -0.00153 -0.00010 0.00153
Te21 0.00056 0.00013 -0.00049
Te22 0.00069 -0.00172 -0.00124
Te23 0.00093 -0.00068 0.00092
Te24 -0.00008 -0.00020 -0.00213
Te25 -0.00062 0.00988 -0.00169
Te26 -0.00023 0.00127 0.00101
Te27 -0.00276 0.00072 -0.00067
Pb1 0.00142 -0.00149 0.00543
Pb2 0.00038 -0.00030 -0.00229
Pb3 0.00247 0.00108 0.00203

Sn1 moved by -0.00001 -0.01500 0.00000
Sr1 0.00028 -0.00060 -0.00151
Sr2 -0.00028 0.00031 -0.00108
Sr3 -0.00120 -0.00003 -0.00039
Sn1 -0.00182 0.04323 0.00285
Sn2 -0.00008 -0.00213 -0.00234
Sn3 -0.00098 0.00000 -0.00726
Sn4 0.00031 -0.01990 -0.00079
Sn5 -0.00093 0.00016 0.01077
Sn6 0.00030 -0.01912 0.00077
Sn7 -0.00012 -0.00046 -0.00132
Sn8 -0.00047 -0.00194 0.00091
Sn9 0.00057 0.00183 0.00924
Te1 0.00014 0.00108 0.00165
Te2 -0.00099 -0.00717 -0.00306
Te3 0.00073 0.00033 -0.00009
Te4 0.00106 -0.00010 0.00002
Te5 0.00019 -0.00061 -0.00009
Te6 -0.00054 0.00107 -0.00039
Te7 0.00090 -0.00754 -0.00512
Te8 -0.00001 -0.00052 -0.00068
Te9 0.00008 0.00010 0.00086
Te10 0.00030 -0.00007 -0.00224
Te11 -0.00144 0.00137 0.00086
Te12 -0.00035 -0.00025 0.00085
Te13 0.00058 0.00281 0.00035
Te14 0.00016 -0.00028 0.00034
Te15 -0.00083 -0.00063 -0.00191
Te16 -0.00021 0.01253 -0.00206
Te17 0.00072 -0.00073 0.00126
Te18 0.00081 -0.00034 0.00123
Te19 0.00045 0.00037 -0.00015
Te20 -0.00141 0.00342 0.00028
Te21 0.00053 0.00007 0.00035
Te22 0.00062 0.00193 -0.00065
Te23 0.00096 -0.00050 0.00075
Te24 0.00002 -0.00022 0.00063
Te25 -0.00030 -0.00703 -0.00058
Te26 -0.00035 0.00171 0.00097
Te27 -0.00284 0.00069 -0.00092
Pb1 0.00259 0.00134 -0.00227
Pb2 0.00033 -0.00130 -0.00202
Pb3 0.00253 -0.00287 0.00202

Sn1 moved by 0.00024 0.00292 0.01471
Sr1 0.00025 -0.00061 -0.00122
Sr2 -0.00022 0.00055 -0.00046
Sr3 -0.00108 -0.00023 0.00078
Sn1 0.00101 -0.00943 -0.06548
Sn2 -0.00002 -0.00129 -0.00164
Sn3 -0.00156 0.00814 0.00178
Sn4 0.00026 0.00157 0.00036
Sn5 -0.00120 -0.00856 -0.00242
Sn6 0.00045 0.00461 -0.00093
Sn7 -0.00010 -0.00084 -0.00183
Sn8 -0.00062 -0.00043 0.00030
Sn9 0.00428 -0.01297 -0.00027
Te1 -0.00005 -0.00046 -0.00073
Te2 -0.00714 -0.00056 0.04366
Te3 0.00079 0.00078 0.00003
Te4 0.00150 0.00196 0.00478
Te5 -0.00069 -0.00042 0.00109
Te6 -0.00070 0.00122 0.00024
Te7 0.00026 0.00300 0.00511
Te8 0.00014 -0.00043 -0.00017
Te9 0.00001 0.00049 -0.00026
Te10 0.00018 0.00083 -0.00076
Te11 -0.00138 -0.00246 0.00174
Te12 -0.00038 -0.00037 0.00060
Te13 0.00067 0.00238 0.00112
Te14 0.00041 0.00042 -0.00146
Te15 -0.00086 0.00023 -0.00003
Te16 -0.00026 -0.00122 -0.00143
Te17 0.00082 -0.00076 0.00091
Te18 0.00073 -0.00105 -0.00043
Te19 0.00043 0.00077 -0.00024
Te20 -0.00078 0.00504 0.00254
Te21 0.00055 -0.00031 -0.00112
Te22 0.00068 -0.00196 -0.00089
Te23 0.00090 -0.00102 0.00041
Te24 -0.00038 -0.00108 -0.00012
Te25 -0.00053 0.00283 0.00626
Te26 0.00002 0.00134 -0.00208
Te27 -0.00255 0.00071 -0.00170
Pb1 0.00357 0.01112 0.00489
Pb2 0.00036 -0.00065 0.00561
Pb3 0.00222 -0.00089 0.00349

Sn1 moved by -0.00024 -0.00292 -0.01471
Sr1 0.00029 -0.00003 -0.00203
Sr2 -0.00032 0.00025 -0.00171
Sr3 -0.00132 -0.00053 -0.00167
Sn1 -0.00150 0.00486 0.07182
Sn2 -0.00014 -0.00264 -0.00231
Sn3 -0.00069 -0.00797 0.00060
Sn4 0.00001 -0.00195 0.00161
Sn5 -0.00060 0.00899 0.00233
Sn6 0.00012 -0.00464 0.00131
Sn7 -0.00021 0.00044 -0.00215
Sn8 -0.00040 -0.00094 0.00123
Sn9 -0.00069 0.01548 0.00325
Te1 0.00022 0.00216 0.00121
Te2 0.00459 -0.00314 -0.04809
Te3 0.00073 -0.00005 0.00134
Te4 0.00057 0.00023 -0.00532
Te5 0.00016 -0.00041 0.00056
Te6 -0.00061 0.00106 -0.00137
Te7 -0.00003 -0.00378 -0.00724
Te8 -0.00012 -0.00054 -0.00030
Te9 -0.00004 -0.00005 0.00160
Te10 0.00029 -0.00175 -0.00007
Te11 -0.00176 0.00284 -0.00186
Te12 -0.00032 -0.00035 0.00136
Te13 0.00057 -0.00041 0.00084
Te14 0.00034 -0.00057 0.00200
Te15 -0.00071 -0.00146 -0.00207
Te16 -0.00006 0.00252 -0.00229
Te17 0.00066 -0.00068 0.00092
Te18 0.00070 0.00047 0.00273
Te19 0.00050 0.00061 0.00016
Te20 -0.00218 -0.00166 -0.00071
Te21 0.00053 0.00051 0.00100
Te22 0.00062 0.00222 -0.00098
Te23 0.00099 -0.00018 0.00124
Te24 0.00032 0.00067 -0.00139
Te25 -0.00040 0.00118 -0.00856
Te26 -0.00061 0.00164 0.00411
Te27 -0.00306 0.00071 0.00011
Pb1 0.00044 -0.01121 -0.00168
Pb2 0.00035 -0.00096 -0.01008
Pb3 0.00278 -0.00092 0.00059

Sn2 moved by 0.01500 0.00000 0.00002
Sr1 0.00029 -0.00033 -0.00165
Sr2 0.00007 0.00037 -0.00129
Sr3 -0.00118 -0.00039 -0.00043
Sn1 -0.00023 -0.00235 0.00455
Sn2 -0.02560 -0.00309 -0.00263
Sn3 -0.00075 0.00010 0.00139
Sn4 0.00014 -0.00011 0.00102
Sn5 -0.00036 0.00014 -0.00010
Sn6 0.00108 -0.00007 0.00014
Sn7 0.00749 -0.00040 -0.00195
Sn8 -0.00017 -0.00061 0.00080
Sn9 0.00184 0.00127 0.00150
Te1 0.00553 0.00148 0.00011
Te2 -0.00122 -0.00176 -0.00386
Te3 0.00076 0.00039 0.00070
Te4 -0.00004 0.00114 0.00004
Te5 -0.00030 -0.00043 0.00088
Te6 -0.00046 0.00137 -0.00056
Te7 0.00021 -0.00036 -0.00106
Te8 0.00021 -0.00048 -0.00003
Te9 -0.00003 0.00025 0.00065
Te10 -0.00714 -0.00021 -0.00036
Te11 -0.00159 0.00020 -0.00008
Te12 -0.00040 -0.00033 0.00104
Te13 -0.00015 0.00102 0.00102
Te14 0.00036 -0.00006 0.00026
Te15 -0.00076 -0.00030 -0.00171
Te16 -0.00044 0.00068 -0.00180
Te17 0.00286 -0.00031 0.00134
Te18 0.00067 -0.00029 0.00116
Te19 0.00874 0.00055 0.00007
Te20 -0.00166 0.00167 0.00093
Te21 0.00061 0.00002 -0.00002
Te22 0.00294 0.00012 -0.00065
Te23 0.00097 -0.00058 0.00082
Te24 -0.00004 -0.00023 -0.00054
Te25 -0.00069 0.00195 -0.00113
Te26 -0.00020 0.00109 0.00110
Te27 -0.00282 0.00071 -0.00078
Pb1 0.00203 -0.00010 0.00158
Pb2 0.00688 -0.00080 -0.00247
Pb3 0.00254 -0.00092 0.00201

Sn2 moved by -0.01500 0.00000 -0.00002
Sr1 0.00024 -0.00033 -0.00160
Sr2 -0.00060 0.00044 -0.00086
Sr3 -0.00123 -0.00037 -0.00044
Sn1 -0.00039 -0.00234 0.00444
Sn2 0.02545 -0.00067 -0.00123
Sn3 -0.00150 0.00025 0.00110
Sn4 0.00014 -0.00017 0.00099
Sn5 -0.00145 0.00011 0.00001
Sn6 -0.00049 -0.00003 0.00022
Sn7 -0.00778 0.00000 -0.00200
Sn8 -0.00086 -0.00076 0.00079
Sn9 0.00175 0.00130 0.00146
Te1 -0.00535 0.00089 0.00032
Te2 -0.00118 -0.00184 -0.00382
Te3 0.00076 0.00035 0.00066
Te4 0.00213 0.00106 -0.00002
Te5 -0.00025 -0.00040 0.00077
Te6 -0.00086 0.00092 -0.00063
Te7 -0.00001 -0.00036 -0.00107
Te8 -0.00019 -0.00050 -0.00046
Te9 0.00001 0.00018 0.00069
Te10 0.00761 -0.00069 -0.00049
Te11 -0.00154 0.00021 -0.00006
Te12 -0.00030 -0.00039 0.00095
Te13 0.00139 0.00098 0.00092
Te14 0.00037 -0.00010 0.00027
Te15 -0.00083 -0.00093 -0.00042
Te16 0.00011 0.00062 -0.00194
Te17 -0.00135 -0.00113 0.00049
Te18 0.00077 -0.00029 0.00113
Te19 -0.00784 -0.00004 -0.00018
Te20 -0.00129 0.00165 0.00088
Te21 0.00047 0.00018 -0.00009
Te22 -0.00164 0.00010 -0.00130
Te23 0.00091 -0.00060 0.00085
Te24 -0.00002 -0.00020 -0.00094
Te25 -0.00024 0.00200 -0.00116
Te26 -0.00038 0.00191 0.00087
Te27 -0.00278 0.00071 -0.00080
Pb1 0.00198 -0.00004 0.00155
Pb2 -0.00617 -0.00079 -0.00185
Pb3 0.00246 -0.00087 0.00204

Sn2 moved by 0.00001 0.01500 0.00000
Sr1 0.00023 0.00049 -0.00141
Sr2 -0.00033 -0.00075 -0.00123
Sr3 -0.00123 0.00031 -0.00083
Sn1 -0.00034 -0.00217 0.00515
Sn2 -0.00131 -0.05469 -0.00269
Sn3 -0.00110 0.00025 0.01164
Sn4 0.00013 0.00022 0.00052
Sn5 -0.00089 0.00156 -0.00022
Sn6 0.00028 0.00054 0.00066
Sn7 -0.00033 0.01966 -0.00307
Sn8 -0.00042 -0.00101 -0.00688
Sn9 0.00133 0.00123 0.00235
Te1 0.00029 0.01180 -0.00181
Te2 -0.00113 -0.00188 -0.00404
Te3 0.00073 -0.00005 0.00077
Te4 0.00103 -0.00072 -0.00163
Te5 -0.00009 -0.00044 0.00029
Te6 0.00021 0.00060 0.00912
Te7 0.00009 -0.00005 -0.00111
Te8 -0.00024 0.00055 -0.00034
Te9 -0.00008 0.00010 0.00044
Te10 0.00047 -0.01424 -0.00095
Te11 -0.00159 0.00000 0.00013
Te12 -0.00044 -0.00015 -0.00219
Te13 0.00069 -0.00012 0.00201
Te14 0.00033 -0.00013 0.00061
Te15 -0.00049 -0.00099 -0.00969
Te16 -0.00015 0.00017 0.00003
Te17 0.00023 0.00081 0.00120
Te18 0.00067 -0.00023 0.00108
Te19 0.00100 0.01135 -0.00008
Te20 -0.00142 0.00160 0.00087
Te21 0.00047 0.00042 0.00258
Te22 0.00070 0.00377 -0.00079
Te23 0.00101 -0.00056 0.00091
Te24 0.00070 0.00056 -0.00040
Te25 -0.00025 0.00143 -0.00370
Te26 -0.00099 0.00205 0.00175
Te27 -0.00284 0.00075 -0.00062
Pb1 0.00206 0.00004 0.00148
Pb2 0.00038 0.01871 -0.00159
Pb3 0.00264 -0.00077 0.00171

Sn2 moved by -0.00001 -0.01500 0.00000
Sr1 0.00030 -0.00115 -0.00184
Sr2 -0.00020 0.00156 -0.00092
Sr3 -0.00118 -0.00107 -0.00004
Sn1 -0.00028 -0.00252 0.00384
Sn2 0.00115 0.05091 -0.00116
Sn3 -0.00115 0.00010 -0.00914
Sn4 0.00015 -0.00050 0.00149
Sn5 -0.00091 -0.00131 0.00013
Sn6 0.00031 -0.00064 -0.00026
Sn7 0.00003 -0.02010 -0.00089
Sn8 -0.00061 -0.00035 0.00847
Sn9 0.00225 0.00133 0.00061
Te1 -0.00010 -0.00907 0.00225
Te2 -0.00127 -0.00172 -0.00365
Te3 0.00080 0.00079 0.00059
Te4 0.00105 0.00290 0.00166
Te5 -0.00046 -0.00040 0.00136
Te6 -0.00153 0.00170 -0.01030
Te7 0.00011 -0.00067 -0.00102
Te8 0.00027 -0.00154 -0.00013
Te9 0.00005 0.00033 0.00090
Te10 0.00000 0.01336 0.00009
Te11 -0.00154 0.00041 -0.00027
Te12 -0.00026 -0.00058 0.00417
Te13 0.00055 0.00213 -0.00008
Te14 0.00041 -0.00002 -0.00007
Te15 -0.00109 -0.00024 0.00756
Te16 -0.00018 0.00112 -0.00378
Te17 0.00127 -0.00224 0.00067
Te18 0.00077 -0.00035 0.00120
Te19 -0.00011 -0.01121 -0.00002
Te20 -0.00153 0.00172 0.00094
Te21 0.00062 -0.00022 -0.00270
Te22 0.00061 -0.00355 -0.00122
Te23 0.00088 -0.00062 0.00075
Te24 -0.00076 -0.00100 -0.00107
Te25 -0.00067 0.00255 0.00140
Te26 0.00041 0.00094 0.00022
Te27 -0.00276 0.00067 -0.00097
Pb1 0.00195 -0.00018 0.00166
Pb2 0.00033 -0.02027 -0.00274
Pb3 0.00236 -0.00102 0.00234

Sn2 moved by 0.00024 0.00292 0.01471
Sr1 0.00030 0.00042 -0.00129
Sr2 -0.00018 0.00038 0.00341
Sr3 -0.00121 -0.00103 -0.00028
Sn1 -0.00030 -0.00194 0.00490
Sn2 -0.00136 -0.01299 -0.03793
Sn3 -0.00059 0.01080 0.00273
Sn4 0.00016 -0.00065 0.00138
Sn5 -0.00084 0.00032 0.00048
Sn6 0.00005 -0.00007 0.00897
Sn7 -0.00011 0.00474 -0.00049
Sn8 0.00000 -0.00996 -0.00089
Sn9 0.00151 0.00251 0.00242
Te1 0.00075 0.00298 0.00406
Te2 -0.00105 -0.00222 -0.00359
Te3 0.00075 0.00034 0.00062
Te4 0.00104 -0.00154 -0.00057
Te5 -0.00025 -0.00044 0.00004
Te6 -0.00489 0.01228 -0.00022
Te7 0.00008 -0.00018 -0.00151
Te8 0.00234 -0.00292 -0.00060
Te9 0.00006 0.00007 0.00023
Te10 0.00021 -0.00312 -0.00147
Te11 -0.00151 0.00054 0.00015
Te12 -0.00027 -0.00236 0.00039
Te13 0.00065 0.00296 0.00045
Te14 0.00047 -0.00010 -0.00006
Te15 -0.00130 -0.01063 -0.00520
Te16 -0.00019 0.00079 -0.00267
Te17 0.00242 -0.00126 0.00633
Te18 0.00082 -0.00015 0.00079
Te19 0.00086 0.00246 0.00446
Te20 -0.00162 0.00132 -0.00254
Te21 0.00094 0.00245 0.00045
Te22 0.00001 0.00006 0.01553
Te23 0.00095 -0.00052 0.00043
Te24 -0.00029 -0.00121 -0.00055
Te25 -0.00040 0.00195 -0.00263
Te26 0.00011 0.00470 0.00105
Te27 -0.00283 0.00072 -0.00099
Pb1 0.00194 -0.00011 0.00188
Pb2 0.00022 0.00244 -0.00048
Pb3 0.00253 -0.00179 0.00282

Sn2 moved by -0.00024 -0.00292 -0.01471
Sr1 0.00023 -0.00107 -0.00195
Sr2 -0.00035 0.00042 -0.00559
Sr3 -0.00120 0.00027 -0.00058
Sn1 -0.00032 -0.00274 0.00411
Sn2 0.00121 0.00910 0.03306
Sn3 -0.00166 -0.01031 -0.00028
Sn4 0.00011 0.00036 0.00065
Sn5 -0.00096 -0.00006 -0.00056
Sn6 0.00053 -0.00002 -0.00851
Sn7 -0.00020 -0.00506 -0.00350
Sn8 -0.00102 0.00849 0.00244
Sn9 0.00208 0.00004 0.00054
Te1 -0.00060 -0.00141 -0.00362
Te2 -0.00135 -0.00138 -0.00410
Te3 0.00077 0.00040 0.00075
Te4 0.00104 0.00369 0.00059
Te5 -0.00030 -0.00040 0.00160
Te6 0.00364 -0.01016 -0.00095
Te7 0.00012 -0.00053 -0.00064
Te8 -0.00233 0.00202 0.00015
Te9 -0.00009 0.00036 0.00111
Te10 0.00026 0.00224 0.00062
Te11 -0.00162 -0.00014 -0.00029
Te12 -0.00043 0.00164 0.00158
Te13 0.00059 -0.00093 0.00147
Te14 0.00026 -0.00006 0.00059
Te15 -0.00026 0.00957 0.00312
Te16 -0.00014 0.00050 -0.00106
Te17 -0.00095 -0.00019 -0.00530
Te18 0.00062 -0.00043 0.00150
Te19 0.00006 -0.00106 -0.00453
Te20 -0.00133 0.00201 0.00435
Te21 0.00013 -0.00227 -0.00056
Te22 0.00128 0.00019 -0.01581
Te23 0.00094 -0.00066 0.00124
Te24 0.00022 0.00078 -0.00093
Te25 -0.00053 0.00202 0.00034
Te26 -0.00070 -0.00178 0.00093
Te27 -0.00278 0.00070 -0.00059
Pb1 0.00207 -0.00004 0.00126
Pb2 0.00050 -0.00411 -0.00386
Pb3 0.00247 0.00000 0.00124

Sn3 moved by 0.01500 0.00000 0.00002
Sr1 0.00027 -0.00034 -0.00163
Sr2 -0.00019 0.00024 -0.00111
Sr3 -0.00114 -0.00019 -0.00045
Sn1 0.00021 -0.00247 0.00410
Sn2 0.00029 -0.00191 -0.00147
Sn3 -0.02264 -0.00040 0.00102
Sn4 0.00054 -0.00020 0.00087
Sn5 0.00659 -0.00003 -0.00002
Sn6 0.00086 0.00008 -0.00014
Sn7 0.00040 -0.00024 -0.00185
Sn8 0.00690 -0.00083 0.00079
Sn9 0.00261 0.00130 0.00228
Te1 0.00122 0.00081 0.00042
Te2 -0.00138 -0.00175 -0.00370
Te3 0.00073 0.00034 0.00063
Te4 0.00406 -0.00082 -0.00003
Te5 -0.00020 -0.00042 0.00056
Te6 -0.00051 0.00115 -0.00040
Te7 -0.00072 -0.00032 -0.00114
Te8 0.00000 -0.00048 -0.00024
Te9 -0.00001 0.00020 0.00066
Te10 -0.00105 -0.00035 -0.00040
Te11 -0.00152 0.00020 -0.00008
Te12 -0.00040 -0.00032 0.00092
Te13 -0.00604 0.00111 0.00093
Te14 0.00035 -0.00008 0.00035
Te15 0.00025 -0.00056 -0.00203
Te16 -0.00099 0.00067 -0.00196
Te17 0.00051 -0.00086 0.00067
Te18 0.00071 -0.00028 0.00119
Te19 -0.00094 0.00070 -0.00007
Te20 -0.00163 0.00162 0.00100
Te21 -0.00004 0.00008 0.00055
Te22 0.00844 0.00269 -0.00087
Te23 0.00097 -0.00060 0.00082
Te24 0.00009 -0.00025 -0.00062
Te25 0.00116 0.00201 -0.00149
Te26 -0.00046 0.00161 0.00075
Te27 -0.00278 0.00071 -0.00075
Pb1 0.00205 -0.00009 0.00157
Pb2 0.00093 -0.00084 -0.00169
Pb3 0.00253 -0.00088 0.00208

Sn3 moved by -0.01500 0.00000 -0.00002
Sr1 0.00025 -0.00031 -0.00161
Sr2 -0.00034 0.00058 -0.00105
Sr3 -0.00126 -0.00059 -0.00042
Sn1 -0.00082 -0.00221 0.00496
Sn2 -0.00045 -0.00199 -0.00254
Sn3 0.02078 0.00099 0.00141
Sn4 -0.00025 -0.00008 0.00115
Sn5 -0.00832 0.00031 -0.00007
Sn6 -0.00027 -0.00018 0.00064
Sn7 -0.00070 -0.00017 -0.00211
Sn8 -0.00785 -0.00053 0.00074
Sn9 0.00102 0.00126 0.00063
Te1 -0.00107 0.00087 0.00004
Te2 -0.00103 -0.00184 -0.00401
Te3 0.00079 0.00039 0.00073
Te4 -0.00219 0.00360 0.00006
Te5 -0.00036 -0.00041 0.00110
Te6 -0.00082 0.00114 -0.00072
Te7 0.00091 -0.00041 -0.00099
Te8 0.00004 -0.00049 -0.00023
Te9 -0.00002 0.00023 0.00067
Te10 0.00151 -0.00056 -0.00046
Te11 -0.00162 0.00021 -0.00006
Te12 -0.00030 -0.00040 0.00103
Te13 0.00722 0.00088 0.00100
Te14 0.00039 -0.00008 0.00018
Te15 -0.00180 -0.00066 0.00007
Te16 0.00065 0.00061 -0.00177
Te17 0.00097 -0.00059 0.00117
Te18 0.00072 -0.00030 0.00108
Te19 0.00186 0.00066 -0.00004
Te20 -0.00132 0.00170 0.00079
Te21 0.00112 0.00012 -0.00074
Te22 -0.00737 -0.00329 -0.00104
Te23 0.00092 -0.00058 0.00085
Te24 -0.00016 -0.00018 -0.00086
Te25 -0.00211 0.00197 -0.00080
Te26 -0.00012 0.00138 0.00124
Te27 -0.00283 0.00071 -0.00084
Pb1 0.00195 -0.00005 0.00157
Pb2 -0.00021 -0.00077 -0.00271
Pb3 0.00247 -0.00091 0.00197

Sn3 moved by 0.00001 0.01500 0.00000
Sr1 0.00024 0.00011 -0.00163
Sr2 -0.00025 0.00025 -0.00081
Sr3 -0.00122 -0.00049 -0.00080
Sn1 -0.00052 -0.00218 0.01270
Sn2 -0.00017 -0.00188 0.00875
Sn3 -0.00165 -0.04652 0.00171
Sn4 0.00015 0.00168 0.00096
Sn5 -0.00114 0.02143 0.00111
Sn6 0.00048 -0.00003 -0.00774
Sn7 -0.00017 0.00105 -0.00198
Sn8 -0.00052 0.01992 0.00001
Sn9 0.00166 0.00230 0.00180
Te1 0.00014 0.00258 -0.00008
Te2 -0.00110 -0.00179 -0.00524
Te3 0.00077 0.00007 0.00147
Te4 -0.00211 0.00634 0.00036
Te5 -0.00024 -0.00043 0.00063
Te6 -0.00082 0.00147 0.00038
Te7 0.00009 -0.00163 -0.00302
Te8 -0.00001 -0.00036 -0.00014
Te9 0.00004 0.00025 0.00056
Te10 0.00035 -0.00267 0.00012
Te11 -0.00154 -0.00015 0.00005
Te12 -0.00030 -0.00061 0.00023
Te13 0.00067 -0.01249 0.00102
Te14 0.00043 -0.00006 0.00008
Te15 -0.00079 -0.00023 -0.00104
Te16 -0.00020 -0.00037 -0.00042
Te17 0.00090 -0.00083 -0.00148
Te18 0.00066 -0.00032 0.00110
Te19 0.00053 -0.00091 -0.00102
Te20 -0.00158 0.00176 0.00190
Te21 0.00053 0.00005 0.00007
Te22 0.00440 0.01072 -0.00227
Te23 0.00092 -0.00067 0.00106
Te24 0.00010 0.00033 -0.00174
Te25 -0.00041 0.00336 -0.00174
Te26 -0.00041 0.00130 0.00338
Te27 -0.00281 0.00070 -0.00073
Pb1 0.00187 0.00020 0.00225
Pb2 0.00038 -0.00042 -0.01130
Pb3 0.00265 -0.00084 0.00152

Sn3 moved by -0.00001 -0.01500 0.00000
Sr1 0.00029 -0.00076 -0.00162
Sr2 -0.00029 0.00056 -0.00135
Sr3 -0.00119 -0.00028 -0.00007
Sn1 -0.00010 -0.00251 -0.00366
Sn2 0.00001 -0.00203 -0.01275
Sn3 -0.00023 0.04710 0.00074
Sn4 0.00013 -0.00195 0.00104
Sn5 -0.00065 -0.02105 -0.00121
Sn6 0.00010 -0.00007 0.00821
Sn7 -0.00014 -0.00145 -0.00197
Sn8 -0.00049 -0.02128 0.00151
Sn9 0.00195 0.00025 0.00112
Te1 0.00002 -0.00090 0.00060
Te2 -0.00131 -0.00180 -0.00248
Te3 0.00075 0.00066 -0.00010
Te4 0.00401 -0.00319 -0.00031
Te5 -0.00032 -0.00041 0.00102
Te6 -0.00050 0.00081 -0.00150
Te7 0.00011 0.00090 0.00091
Te8 0.00003 -0.00061 -0.00033
Te9 -0.00007 0.00018 0.00077
Te10 0.00012 0.00175 -0.00097
Te11 -0.00160 0.00055 -0.00019
Te12 -0.00040 -0.00011 0.00172
Te13 0.00056 0.01445 0.00092
Te14 0.00031 -0.00009 0.00045
Te15 -0.00077 -0.00099 -0.00096
Te16 -0.00013 0.00165 -0.00329
Te17 0.00058 -0.00062 0.00332
Te18 0.00078 -0.00026 0.00117
Te19 0.00040 0.00228 0.00092
Te20 -0.00137 0.00156 -0.00012
Te21 0.00055 0.00014 -0.00023
Te22 -0.00329 -0.01174 0.00035
Te23 0.00097 -0.00051 0.00060
Te24 -0.00015 -0.00075 0.00024
Te25 -0.00053 0.00061 -0.00057
Te26 -0.00017 0.00169 -0.00138
Te27 -0.00280 0.00072 -0.00086
Pb1 0.00214 -0.00034 0.00089
Pb2 0.00034 -0.00118 0.00690
Pb3 0.00235 -0.00095 0.00254

Sn3 moved by 0.00024 0.00292 0.01471
Sr1 0.00031 -0.00053 -0.00124
Sr2 -0.00015 0.00203 -0.00014
Sr3 -0.00110 -0.00176 0.00024
Sn1 -0.00032 0.00602 0.00505
Sn2 0.00005 0.00819 -0.00040
Sn3 -0.00177 -0.00846 -0.02867
Sn4 0.00020 0.00021 0.00081
Sn5 -0.00082 0.00400 0.00143
Sn6 0.00037 -0.00827 -0.00242
Sn7 -0.00001 0.00024 -0.00154
Sn8 -0.00037 0.00439 0.00180
Sn9 -0.00194 0.00143 0.01023
Te1 -0.00069 -0.00054 0.00554
Te2 -0.00086 -0.00395 -0.00418
Te3 0.00077 0.00078 0.00065
Te4 0.00050 0.00121 0.00406
Te5 0.00064 -0.00042 -0.00135
Te6 -0.00144 0.00195 0.00039
Te7 0.00002 -0.00256 -0.00126
Te8 0.00059 -0.00044 -0.00028
Te9 0.00045 0.00000 0.00038
Te10 0.00008 0.00146 -0.00062
Te11 -0.00135 0.00024 0.00045
Te12 -0.00030 -0.00082 0.00047
Te13 0.00051 -0.00195 -0.00021
Te14 0.00037 -0.00003 -0.00077
Te15 0.00097 -0.00030 0.00843
Te16 -0.00024 0.00249 -0.00138
Te17 0.00087 -0.00084 -0.00005
Te18 0.00113 -0.00005 0.00051
Te19 0.00032 -0.00239 -0.00071
Te20 -0.00117 0.00375 0.00119
Te21 -0.00003 -0.00009 -0.00364
Te22 0.00153 0.00238 0.00366
Te23 0.00069 -0.00067 0.00054
Te24 -0.00072 -0.00096 -0.00046
Te25 0.00060 0.00193 0.00333
Te26 -0.00006 0.00134 0.00099
Te27 -0.00264 0.00068 -0.00137
Pb1 0.00192 0.00124 0.00240
Pb2 0.00054 -0.00871 -0.00420
Pb3 0.00257 -0.00224 0.00235

Sn3 moved by -0.00024 -0.00292 -0.01471
Sr1 0.00022 -0.00013 -0.00200
Sr2 -0.00038 -0.00123 -0.00202
Sr3 -0.00131 0.00100 -0.00110
Sn1 -0.00030 -0.01058 0.00398
Sn2 -0.00021 -0.01222 -0.00356
Sn3 -0.00049 0.00883 0.03117
Sn4 0.00007 -0.00049 0.00120
Sn5 -0.00098 -0.00382 -0.00154
Sn6 0.00022 0.00805 0.00286
Sn7 -0.00030 -0.00065 -0.00241
Sn8 -0.00065 -0.00567 -0.00030
Sn9 0.00552 0.00112 -0.00721
Te1 0.00086 0.00218 -0.00629
Te2 -0.00154 0.00035 -0.00350
Te3 0.00075 -0.00004 0.00071
Te4 0.00158 0.00095 -0.00400
Te5 -0.00118 -0.00042 0.00298
Te6 0.00012 0.00033 -0.00152
Te7 0.00018 0.00179 -0.00086
Te8 -0.00056 -0.00053 -0.00018
Te9 -0.00048 0.00043 0.00094
Te10 0.00040 -0.00239 -0.00023
Te11 -0.00179 0.00017 -0.00059
Te12 -0.00040 0.00009 0.00148
Te13 0.00073 0.00395 0.00215
Te14 0.00037 -0.00012 0.00130
Te15 -0.00253 -0.00093 -0.01053
Te16 -0.00009 -0.00117 -0.00234
Te17 0.00061 -0.00062 0.00186
Te18 0.00031 -0.00052 0.00176
Te19 0.00061 0.00381 0.00061
Te20 -0.00178 -0.00043 0.00062
Te21 0.00111 0.00029 0.00351
Te22 -0.00024 -0.00213 -0.00555
Te23 0.00120 -0.00051 0.00113
Te24 0.00066 0.00054 -0.00105
Te25 -0.00152 0.00207 -0.00455
Te26 -0.00053 0.00165 0.00099
Te27 -0.00297 0.00074 -0.00022
Pb1 0.00209 -0.00138 0.00075
Pb2 0.00017 0.00722 -0.00012
Pb3 0.00243 0.00044 0.00171

Sn4 moved by 0.01500 0.00000 0.00002
Sr1 0.00027 -0.00033 -0.00165
Sr2 -0.00024 0.00040 -0.00111
Sr3 -0.00120 -0.00038 -0.00042
Sn1 0.00673 -0.00252 0.00455
Sn2 -0.00008 -0.00196 -0.00193
Sn3 -0.00073 0.00018 0.00127
Sn4 -0.02182 0.00029 0.00324
Sn5 -0.00050 -0.00002 -0.00005
Sn6 0.00740 0.00008 0.00026
Sn7 0.00065 -0.00022 -0.00214
Sn8 -0.00015 -0.00055 0.00077
Sn9 0.00196 0.00130 0.00134
Te1 0.00017 0.00081 0.00020
Te2 -0.00160 -0.00173 -0.00374
Te3 0.00077 0.00034 0.00064
Te4 -0.00001 0.00111 -0.00013
Te5 -0.00025 -0.00042 0.00081
Te6 -0.00068 0.00111 -0.00059
Te7 0.00781 -0.00084 -0.00123
Te8 -0.00005 -0.00048 -0.00011
Te9 0.00004 0.00021 0.00072
Te10 0.00007 -0.00044 -0.00041
Te11 0.00216 0.00018 -0.00314
Te12 -0.00035 -0.00035 0.00096
Te13 0.00038 0.00100 0.00138
Te14 0.00061 -0.00024 0.00015
Te15 -0.00068 -0.00060 -0.00103
Te16 0.00432 0.00071 -0.00197
Te17 0.00073 -0.00073 0.00093
Te18 0.00078 -0.00029 0.00120
Te19 0.00028 0.00072 -0.00003
Te20 -0.00189 0.00156 0.00102
Te21 0.00047 0.00010 -0.00009
Te22 -0.00031 0.00011 -0.00110
Te23 0.00120 -0.00043 0.00071
Te24 -0.00005 -0.00020 -0.00077
Te25 -0.00681 0.00202 -0.00108
Te26 -0.00030 0.00150 0.00099
Te27 -0.00278 0.00071 -0.00122
Pb1 0.00143 0.00016 0.00226
Pb2 0.00033 -0.00080 -0.00215
Pb3 0.00195 -0.00109 0.00273

Sn4 moved by -0.01500 0.00000 -0.00002
Sr1 0.00026 -0.00032 -0.00160
Sr2 -0.00029 0.00041 -0.00106
Sr3 -0.00120 -0.00039 -0.00045
Sn1 -0.00733 -0.00218 0.00445
Sn2 -0.00008 -0.00194 -0.00199
Sn3 -0.00152 0.00017 0.00115
Sn4 0.02211 -0.00042 -0.00110
Sn5 -0.00130 0.00026 -0.00011
Sn6 -0.00681 -0.00014 0.00020
Sn7 -0.00096 -0.00019 -0.00179
Sn8 -0.00088 -0.00080 0.00069
Sn9 0.00162 0.00126 0.00161
Te1 0.00000 0.00086 0.00024
Te2 -0.00080 -0.00188 -0.00393
Te3 0.00076 0.00040 0.00073
Te4 0.00209 0.00109 0.00014
Te5 -0.00030 -0.00042 0.00084
Te6 -0.00064 0.00118 -0.00053
Te7 -0.00764 -0.00068 -0.00088
Te8 0.00008 -0.00048 -0.00038
Te9 -0.00007 0.00022 0.00062
Te10 0.00040 -0.00044 -0.00041
Te11 -0.00524 0.00023 0.00273
Te12 -0.00035 -0.00038 0.00100
Te13 0.00087 0.00100 0.00064
Te14 0.00012 0.00008 0.00038
Te15 -0.00089 -0.00062 -0.00103
Te16 -0.00468 0.00120 -0.00174
Te17 0.00075 -0.00071 0.00090
Te18 0.00065 -0.00029 0.00108
Te19 0.00065 0.00064 -0.00005
Te20 -0.00104 0.00176 0.00081
Te21 0.00061 0.00010 -0.00005
Te22 0.00162 0.00011 -0.00081
Te23 0.00069 -0.00075 0.00096
Te24 0.00000 -0.00023 -0.00072
Te25 0.00588 0.00195 -0.00120
Te26 -0.00028 0.00148 0.00099
Te27 -0.00282 0.00071 -0.00036
Pb1 0.00256 -0.00030 0.00090
Pb2 0.00039 -0.00082 -0.00217
Pb3 0.00303 -0.00071 0.00134

Sn4 moved by 0.00001 0.01500 0.00000
Sr1 0.00029 -0.00075 -0.00164
Sr2 -0.00029 0.00059 -0.00112
Sr3 -0.00120 -0.00013 -0.00033
Sn1 -0.00033 0.01744 0.00236
Sn2 -0.00005 -0.00160 -0.00256
Sn3 -0.00118 0.00199 0.00120
Sn4 0.00047 -0.04653 0.00110
Sn5 -0.00100 -0.00010 0.01099
Sn6 0.00026 0.01987 0.00240
Sn7 -0.00016 0.00033 -0.00223
Sn8 -0.00047 -0.00076 -0.01004
Sn9 0.00181 0.00263 0.00143
Te1 0.00008 0.00091 0.00016
Te2 -0.00104 -0.00342 -0.00357
Te3 0.00077 0.00044 -0.00004
Te4 0.00107 -0.00077 -0.00083
Te5 -0.00030 -0.00050 0.00088
Te6 -0.00061 0.00107 -0.00181
Te7 -0.00004 0.00933 -0.00537
Te8 0.00004 -0.00065 -0.00022
Te9 0.00007 0.00030 0.00076
Te10 0.00028 -0.00061 -0.00213
Te11 -0.00157 0.00576 -0.00007
Te12 -0.00034 -0.00029 0.00169
Te13 0.00066 0.00210 0.00113
Te14 0.00014 0.00009 0.00029
Te15 -0.00076 -0.00045 -0.00098
Te16 -0.00029 0.00751 0.00242
Te17 0.00074 -0.00067 0.00133
Te18 0.00071 -0.00024 0.00108
Te19 0.00040 0.00025 0.00166
Te20 -0.00167 0.00010 0.00055
Te21 0.00051 -0.00007 -0.00015
Te22 0.00066 -0.00163 -0.00015
Te23 0.00116 -0.00044 0.00072
Te24 -0.00010 -0.00032 0.00063
Te25 -0.00049 -0.00979 -0.00124
Te26 -0.00030 0.00157 0.00051
Te27 -0.00280 0.00099 -0.00083
Pb1 0.00261 -0.00096 -0.00227
Pb2 0.00034 -0.00063 -0.00158
Pb3 0.00191 -0.00196 0.00590

Sn4 moved by -0.00001 -0.01500 0.00000
Sr1 0.00024 0.00010 -0.00160
Sr2 -0.00024 0.00022 -0.00104
Sr3 -0.00121 -0.00064 -0.00054
Sn1 -0.00028 -0.02214 0.00663
Sn2 -0.00011 -0.00231 -0.00138
Sn3 -0.00107 -0.00164 0.00120
Sn4 -0.00021 0.04641 0.00113
Sn5 -0.00080 0.00035 -0.01117
Sn6 0.00032 -0.01989 -0.00196
Sn7 -0.00015 -0.00073 -0.00172
Sn8 -0.00056 -0.00060 0.01146
Sn9 0.00177 -0.00007 0.00154
Te1 0.00009 0.00077 0.00029
Te2 -0.00137 -0.00018 -0.00412
Te3 0.00075 0.00029 0.00141
Te4 0.00101 0.00297 0.00086
Te5 -0.00025 -0.00034 0.00076
Te6 -0.00071 0.00121 0.00068
Te7 0.00024 -0.01127 0.00327
Te8 -0.00001 -0.00032 -0.00025
Te9 -0.00009 0.00013 0.00057
Te10 0.00019 -0.00030 0.00131
Te11 -0.00155 -0.00536 -0.00036
Te12 -0.00036 -0.00044 0.00026
Te13 0.00059 -0.00010 0.00091
Te14 0.00060 -0.00024 0.00024
Te15 -0.00081 -0.00077 -0.00109
Te16 -0.00004 -0.00520 -0.00612
Te17 0.00074 -0.00077 0.00050
Te18 0.00073 -0.00034 0.00119
Te19 0.00053 0.00112 -0.00172
Te20 -0.00128 0.00322 0.00126
Te21 0.00057 0.00026 0.00001
Te22 0.00065 0.00185 -0.00174
Te23 0.00073 -0.00075 0.00094
Te24 0.00004 -0.00010 -0.00212
Te25 -0.00045 0.01374 -0.00105
Te26 -0.00028 0.00141 0.00148
Te27 -0.00280 0.00043 -0.00076
Pb1 0.00140 0.00083 0.00543
Pb2 0.00037 -0.00097 -0.00275
Pb3 0.00309 0.00016 -0.00182

Sn4 moved by 0.00024 0.00292 0.01471
Sr1 0.00028 -0.00015 -0.00060
Sr2 -0.00024 -0.00008 -0.00055
Sr3 -0.00109 -0.00006 0.00039
Sn1 -0.00007 0.00330 0.00308
Sn2 -0.00006 -0.00235 -0.00163
Sn3 -0.00127 0.00049 0.00103
Sn4 0.00215 -0.00916 -0.07045
Sn5 -0.00117 0.00730 0.00185
Sn6 0.00054 0.00208 -0.00034
Sn7 0.00020 -0.00008 0.00619
Sn8 -0.00073 -0.00816 -0.00161
Sn9 0.00200 0.00151 0.00175
Te1 0.00011 0.00070 -0.00018
Te2 -0.00074 0.00078 -0.00169
Te3 0.00058 -0.00008 -0.00074
Te4 0.00104 -0.00081 -0.00011
Te5 -0.00003 -0.00042 0.00094
Te6 -0.00030 0.00023 0.00012
Te7 0.00012 -0.00043 0.00393
Te8 -0.00058 -0.00060 -0.00268
Te9 -0.00054 0.00063 -0.00054
Te10 0.00037 -0.00089 -0.00161
Te11 -0.00756 0.00114 0.04992
Te12 -0.00046 0.00008 0.00024
Te13 0.00091 0.00168 0.00401
Te14 0.00071 0.00062 -0.00124
Te15 -0.00072 -0.00052 -0.00014
Te16 -0.00017 0.00362 0.00411
Te17 0.00054 -0.00069 0.00096
Te18 0.00020 -0.00066 -0.00008
Te19 0.00057 0.00133 -0.00040
Te20 -0.00102 -0.00149 0.00295
Te21 0.00047 0.00002 -0.00065
Te22 0.00064 0.00144 -0.00088
Te23 0.00135 -0.00122 -0.00079
Te24 0.00032 0.00064 0.00075
Te25 -0.00066 -0.00040 -0.00088
Te26 -0.00046 0.00150 0.00075
Te27 -0.00285 0.00075 -0.00221
Pb1 0.00353 -0.01246 0.00344
Pb2 0.00039 -0.00040 -0.00172
Pb3 0.00371 0.01127 0.00535

Sn4 moved by -0.00024 -0.00292 -0.01471
Sr1 0.00025 -0.00051 -0.00266
Sr2 -0.00029 0.00089 -0.00161
Sr3 -0.00132 -0.00071 -0.00127
Sn1 -0.00055 -0.00791 0.00587
Sn2 -0.00010 -0.00154 -0.00232
Sn3 -0.00098 -0.00014 0.00139
Sn4 -0.00172 0.00895 0.06956
Sn5 -0.00063 -0.00721 -0.00196
Sn6 0.00004 -0.00227 0.00075
Sn7 -0.00052 -0.00034 -0.01033
Sn8 -0.00030 0.00694 0.00315
Sn9 0.00159 0.00104 0.00121
Te1 0.00006 0.00098 0.00063
Te2 -0.00167 -0.00436 -0.00600
Te3 0.00095 0.00083 0.00212
Te4 0.00104 0.00304 0.00017
Te5 -0.00052 -0.00042 0.00071
Te6 -0.00103 0.00207 -0.00126
Te7 0.00008 -0.00025 -0.00606
Te8 0.00061 -0.00037 0.00226
Te9 0.00051 -0.00020 0.00187
Te10 0.00010 0.00000 0.00079
Te11 0.00427 -0.00077 -0.04668
Te12 -0.00024 -0.00081 0.00173
Te13 0.00033 0.00031 -0.00254
Te14 0.00002 -0.00075 0.00178
Te15 -0.00085 -0.00070 -0.00194
Te16 -0.00014 -0.00237 -0.00783
Te17 0.00095 -0.00076 0.00087
Te18 0.00123 0.00008 0.00235
Te19 0.00036 0.00003 0.00033
Te20 -0.00193 0.00480 -0.00113
Te21 0.00061 0.00017 0.00052
Te22 0.00066 -0.00125 -0.00099
Te23 0.00053 0.00002 0.00247
Te24 -0.00039 -0.00108 -0.00227
Te25 -0.00026 0.00438 -0.00141
Te26 -0.00011 0.00148 0.00124
Te27 -0.00275 0.00067 0.00065
Pb1 0.00048 0.01228 -0.00026
Pb2 0.00033 -0.00122 -0.00262
Pb3 0.00129 -0.01303 -0.00124

Sn5 moved by 0.01500 0.00000 0.00002
Sr1 0.00033 -0.00033 -0.00162
Sr2 -0.00025 0.00038 -0.00106
Sr3 -0.00114 -0.00035 -0.00040
Sn1 0.00015 -0.00233 0.00421
Sn2 0.00047 -0.00195 -0.00191
Sn3 0.00636 -0.00007 0.00123
Sn4 0.00054 -0.00023 0.00078
Sn5 -0.02362 -0.00021 -0.00030
Sn6 0.00069 -0.00003 0.00010
Sn7 0.00009 -0.00016 -0.00166
Sn8 0.00660 -0.00075 0.00076
Sn9 0.00185 0.00126 0.00157
Te1 -0.00130 0.00083 0.00025
Te2 -0.00120 -0.00187 -0.00376
Te3 0.00033 0.00032 0.00067
Te4 0.00906 0.00263 -0.00012
Te5 -0.00023 -0.00039 0.00074
Te6 -0.00050 0.00118 -0.00055
Te7 0.00368 -0.00032 -0.00110
Te8 -0.00018 -0.00057 -0.00010
Te9 0.00000 0.00021 0.00068
Te10 0.00052 -0.00032 -0.00034
Te11 -0.00140 0.00024 -0.00003
Te12 -0.00042 -0.00036 0.00096
Te13 0.00400 -0.00002 0.00073
Te14 0.00042 -0.00006 0.00007
Te15 -0.00072 -0.00062 -0.00111
Te16 -0.00089 0.00061 -0.00192
Te17 0.00074 -0.00071 0.00093
Te18 0.00071 -0.00029 0.00114
Te19 -0.00090 0.00070 0.00002
Te20 -0.00144 0.00167 0.00092
Te21 0.00049 0.00010 -0.00005
Te22 -0.00588 0.00015 -0.00095
Te23 0.00099 -0.00058 0.00077
Te24 0.00081 -0.00013 -0.00083
Te25 -0.00131 0.00204 -0.00115
Te26 -0.00041 0.00147 0.00095
Te27 -0.00280 0.00068 -0.00080
Pb1 0.00241 -0.00005 0.00202
Pb2 0.00089 -0.00089 -0.00179
Pb3 0.00247 -0.00090 0.00209

Sn5 moved by -0.01500 0.00000 -0.00002
Sr1 0.00020 -0.00033 -0.00162
Sr2 -0.00028 0.00043 -0.00110
Sr3 -0.00127 -0.00040 -0.00047
Sn1 -0.00076 -0.00236 0.00484
Sn2 -0.00062 -0.00196 -0.00202
Sn3 -0.00855 0.00043 0.00121
Sn4 -0.00026 -0.00005 0.00130
Sn5 0.02206 0.00074 0.00025
Sn6 -0.00010 -0.00006 0.00034
Sn7 -0.00040 -0.00025 -0.00238
Sn8 -0.00757 -0.00060 0.00079
Sn9 0.00173 0.00129 0.00139
Te1 0.00146 0.00084 0.00017
Te2 -0.00121 -0.00174 -0.00395
Te3 0.00120 0.00041 0.00064
Te4 -0.00714 -0.00127 0.00013
Te5 -0.00032 -0.00045 0.00090
Te6 -0.00082 0.00111 -0.00057
Te7 -0.00348 -0.00041 -0.00107
Te8 0.00021 -0.00040 -0.00035
Te9 -0.00002 0.00021 0.00066
Te10 -0.00005 -0.00059 -0.00047
Te11 -0.00174 0.00018 -0.00012
Te12 -0.00028 -0.00036 0.00099
Te13 -0.00289 0.00259 0.00120
Te14 0.00032 -0.00010 0.00047
Te15 -0.00085 -0.00061 -0.00096
Te16 0.00055 0.00069 -0.00181
Te17 0.00074 -0.00074 0.00089
Te18 0.00073 -0.00028 0.00114
Te19 0.00182 0.00067 -0.00013
Te20 -0.00150 0.00165 0.00089
Te21 0.00059 0.00009 -0.00008
Te22 0.00714 0.00005 -0.00095
Te23 0.00090 -0.00060 0.00089
Te24 -0.00088 -0.00031 -0.00058
Te25 0.00038 0.00193 -0.00113
Te26 -0.00018 0.00152 0.00105
Te27 -0.00281 0.00073 -0.00078
Pb1 0.00162 -0.00009 0.00107
Pb2 -0.00017 -0.00071 -0.00259
Pb3 0.00253 -0.00089 0.00197

Sn5 moved by 0.00001 0.01500 0.00000
Sr1 0.00028 -0.00039 -0.00189
Sr2 -0.00027 0.00082 -0.00107
Sr3 -0.00119 -0.00061 -0.00013
Sn1 -0.00013 -0.00237 -0.00444
Sn2 -0.00006 -0.00051 -0.00206
Sn3 -0.00128 0.02142 0.00098
Sn4 -0.00001 -0.00037 0.00847
Sn5 -0.00128 -0.04637 -0.00056
Sn6 0.00032 0.00144 0.00026
Sn7 -0.00036 -0.00019 -0.01194
Sn8 -0.00072 0.01948 0.00199
Sn9 0.00211 0.00148 0.00075
Te1 0.00007 -0.00153 -0.00025
Te2 -0.00134 -0.00183 -0.00256
Te3 0.00091 0.00036 0.00098
Te4 0.00348 0.01140 -0.00098
Te5 -0.00030 -0.00047 0.00126
Te6 -0.00092 0.00155 -0.00158
Te7 0.00017 0.00354 -0.00111
Te8 0.00034 -0.00069 0.00172
Te9 0.00000 0.00030 0.00074
Te10 0.00035 0.00039 -0.00020
Te11 -0.00151 0.00054 -0.00079
Te12 -0.00027 -0.00061 0.00178
Te13 -0.00128 0.00622 0.00306
Te14 0.00039 -0.00005 0.00016
Te15 -0.00097 -0.00009 -0.00018
Te16 -0.00016 -0.00023 -0.00357
Te17 0.00094 -0.00058 0.00085
Te18 0.00071 -0.00031 0.00105
Te19 0.00046 -0.00108 0.00104
Te20 -0.00150 0.00144 0.00086
Te21 0.00066 -0.00024 -0.00079
Te22 0.00064 -0.01320 -0.00072
Te23 0.00094 -0.00063 0.00073
Te24 -0.00038 0.00009 -0.00134
Te25 -0.00062 0.00106 0.00021
Te26 0.00004 0.00118 -0.00111
Te27 -0.00279 0.00070 -0.00074
Pb1 0.00196 0.00038 0.00176
Pb2 0.00025 -0.00047 0.00674
Pb3 0.00238 -0.00096 0.00263

Sn5 moved by -0.00001 -0.01500 0.00000
Sr1 0.00025 -0.00026 -0.00136
Sr2 -0.00026 -0.00002 -0.00109
Sr3 -0.00121 -0.00015 -0.00074
Sn1 -0.00049 -0.00231 0.01345
Sn2 -0.00010 -0.00339 -0.00187
Sn3 -0.00096 -0.02105 0.00143
Sn4 0.00029 0.00008 -0.00641
Sn5 -0.00031 0.04690 0.00059
Sn6 0.00027 -0.00153 0.00017
Sn7 0.00005 -0.00021 0.00789
Sn8 -0.00030 -0.02072 -0.00047
Sn9 0.00148 0.00107 0.00220
Te1 0.00010 0.00321 0.00069
Te2 -0.00106 -0.00178 -0.00515
Te3 0.00062 0.00038 0.00036
Te4 -0.00152 -0.01045 0.00099
Te5 -0.00025 -0.00037 0.00039
Te6 -0.00040 0.00074 0.00046
Te7 0.00002 -0.00427 -0.00111
Te8 -0.00031 -0.00028 -0.00216
Te9 -0.00002 0.00014 0.00059
Te10 0.00013 -0.00130 -0.00059
Te11 -0.00163 -0.00012 0.00064
Te12 -0.00043 -0.00011 0.00017
Te13 0.00242 -0.00332 -0.00114
Te14 0.00035 -0.00010 0.00037
Te15 -0.00060 -0.00114 -0.00189
Te16 -0.00017 0.00151 -0.00015
Te17 0.00054 -0.00087 0.00097
Te18 0.00073 -0.00027 0.00123
Te19 0.00047 0.00244 -0.00114
Te20 -0.00144 0.00189 0.00094
Te21 0.00042 0.00043 0.00066
Te22 0.00065 0.01337 -0.00117
Te23 0.00094 -0.00055 0.00093
Te24 0.00032 -0.00051 -0.00009
Te25 -0.00031 0.00290 -0.00247
Te26 -0.00062 0.00181 0.00311
Te27 -0.00282 0.00072 -0.00084
Pb1 0.00206 -0.00052 0.00135
Pb2 0.00047 -0.00114 -0.01112
Pb3 0.00262 -0.00083 0.00143

Sn5 moved by 0.00024 0.00292 0.01471
Sr1 0.00025 -0.00161 -0.00100
Sr2 -0.00022 0.00040 -0.00082
Sr3 -0.00114 0.00093 0.00037
Sn1 -0.00010 -0.01305 0.00250
Sn2 -0.00012 -0.00184 -0.00143
Sn3 -0.00101 0.00549 0.00241
Sn4 0.00014 0.01073 0.00223
Sn5 -0.00158 -0.00952 -0.03956
Sn6 0.00042 0.00027 0.00007
Sn7 -0.00013 -0.00886 -0.00450
Sn8 -0.00041 0.00188 0.00199
Sn9 0.00183 0.00020 0.00146
Te1 0.00010 -0.00161 -0.00027
Te2 -0.00120 0.00000 -0.00345
Te3 0.00093 0.00047 -0.00273
Te4 0.00160 0.00349 0.00496
Te5 -0.00029 -0.00032 0.00080
Te6 -0.00054 0.00128 -0.00042
Te7 0.00021 0.00018 0.02040
Te8 0.00051 -0.00081 -0.00012
Te9 -0.00002 0.00018 -0.00001
Te10 0.00080 0.00180 -0.00072
Te11 -0.00154 -0.00160 -0.00059
Te12 -0.00038 -0.00002 0.00100
Te13 0.00041 0.00195 0.00530
Te14 0.00070 0.00002 -0.00076
Te15 -0.00041 -0.00022 -0.00038
Te16 -0.00026 -0.00205 -0.00212
Te17 0.00056 -0.00105 0.00083
Te18 0.00075 -0.00038 0.00068
Te19 0.00043 0.00266 -0.00017
Te20 -0.00120 0.00183 0.00135
Te21 0.00058 -0.00037 -0.00053
Te22 0.00049 -0.00255 -0.00209
Te23 0.00116 -0.00067 -0.00010
Te24 -0.00082 -0.00067 0.00761
Te25 -0.00058 0.00437 -0.00094
Te26 -0.00077 0.00232 0.00030
Te27 -0.00266 0.00066 -0.00152
Pb1 0.00076 -0.00028 0.00730
Pb2 0.00038 0.00602 -0.00016
Pb3 0.00237 0.00035 0.00288

Sn5 moved by -0.00024 -0.00292 -0.01471
Sr1 0.00028 0.00097 -0.00225
Sr2 -0.00032 0.00040 -0.00134
Sr3 -0.00127 -0.00171 -0.00124
Sn1 -0.00051 0.00827 0.00651
Sn2 -0.00004 -0.00206 -0.00250
Sn3 -0.00123 -0.00505 -0.00002
Sn4 0.00013 -0.01091 -0.00016
Sn5 -0.00022 0.00978 0.03800
Sn6 0.00016 -0.00037 0.00037
Sn7 -0.00018 0.00859 0.00055
Sn8 -0.00061 -0.00332 -0.00050
Sn9 0.00175 0.00236 0.00152
Te1 0.00006 0.00332 0.00071
Te2 -0.00121 -0.00363 -0.00423
Te3 0.00059 0.00027 0.00413
Te4 0.00046 -0.00129 -0.00490
Te5 -0.00026 -0.00052 0.00085
Te6 -0.00078 0.00100 -0.00071
Te7 0.00000 -0.00090 -0.02051
Te8 -0.00049 -0.00014 -0.00034
Te9 -0.00001 0.00025 0.00135
Te10 -0.00033 -0.00271 -0.00067
Te11 -0.00160 0.00204 0.00047
Te12 -0.00032 -0.00071 0.00095
Te13 0.00083 0.00001 -0.00333
Te14 0.00004 -0.00018 0.00130
Te15 -0.00116 -0.00101 -0.00170
Te16 -0.00007 0.00328 -0.00160
Te17 0.00093 -0.00040 0.00100
Te18 0.00069 -0.00020 0.00160
Te19 0.00050 -0.00132 0.00008
Te20 -0.00174 0.00150 0.00045
Te21 0.00051 0.00057 0.00040
Te22 0.00080 0.00277 0.00020
Te23 0.00073 -0.00052 0.00178
Te24 0.00076 0.00025 -0.00921
Te25 -0.00035 -0.00034 -0.00135
Te26 0.00019 0.00064 0.00169
Te27 -0.00294 0.00076 -0.00006
Pb1 0.00327 0.00015 -0.00420
Pb2 0.00034 -0.00777 -0.00419
Pb3 0.00263 -0.00216 0.00118

Sn6 moved by 0.01500 0.00000 0.00002
Sr1 0.00027 -0.00031 -0.00165
Sr2 -0.00026 0.00038 -0.00114
Sr3 -0.00117 -0.00037 -0.00045
Sn1 0.00646 -0.00234 0.00456
Sn2 0.00070 -0.00197 -0.00219
Sn3 -0.00056 0.00037 0.00121
Sn4 0.00725 -0.00017 0.00115
Sn5 -0.00050 0.00015 0.00008
Sn6 -0.02124 -0.00080 0.00161
Sn7 -0.00015 -0.00024 -0.00198
Sn8 -0.00005 -0.00087 0.00088
Sn9 0.00177 0.00153 0.00236
Te1 -0.00010 0.00080 0.00025
Te2 -0.00180 -0.00180 -0.00384
Te3 0.00067 0.00037 0.00068
Te4 0.00009 0.00103 -0.00012
Te5 -0.00009 -0.00044 0.00070
Te6 -0.00065 0.00106 -0.00059
Te7 -0.00658 -0.00029 -0.00115
Te8 -0.00001 -0.00046 -0.00025
Te9 0.00014 0.00021 0.00047
Te10 0.00032 -0.00044 -0.00040
Te11 -0.00176 0.00020 -0.00013
Te12 -0.00037 -0.00033 0.00100
Te13 -0.00055 0.00101 0.00081
Te14 0.00043 -0.00008 0.00025
Te15 -0.00081 -0.00055 -0.00106
Te16 0.00815 0.00079 -0.00205
Te17 0.00066 -0.00075 0.00093
Te18 0.00072 -0.00025 0.00119
Te19 0.00026 0.00076 -0.00001
Te20 0.00138 0.00147 -0.00195
Te21 0.00054 0.00008 0.00001
Te22 0.00058 0.00013 -0.00050
Te23 0.00113 -0.00061 0.00066
Te24 0.00009 -0.00023 -0.00074
Te25 0.00339 0.00219 -0.00097
Te26 -0.00031 0.00149 0.00098
Te27 -0.00277 0.00075 -0.00075
Pb1 0.00235 -0.00004 0.00157
Pb2 0.00033 -0.00077 -0.00218
Pb3 0.00204 -0.00066 0.00276

Sn6 moved by -0.01500 0.00000 -0.00002
Sr1 0.00026 -0.00034 -0.00159
Sr2 -0.00028 0.00042 -0.00102
Sr3 -0.00124 -0.00039 -0.00041
Sn1 -0.00707 -0.00232 0.00444
Sn2 -0.00087 -0.00194 -0.00171
Sn3 -0.00169 0.00001 0.00116
Sn4 -0.00696 -0.00011 0.00087
Sn5 -0.00130 0.00010 -0.00017
Sn6 0.02185 0.00096 -0.00107
Sn7 -0.00016 -0.00018 -0.00198
Sn8 -0.00098 -0.00051 0.00057
Sn9 0.00178 0.00103 0.00064
Te1 0.00027 0.00085 0.00021
Te2 -0.00060 -0.00179 -0.00382
Te3 0.00085 0.00037 0.00067
Te4 0.00199 0.00116 0.00013
Te5 -0.00045 -0.00040 0.00093
Te6 -0.00068 0.00122 -0.00053
Te7 0.00677 -0.00044 -0.00098
Te8 0.00004 -0.00051 -0.00022
Te9 -0.00017 0.00022 0.00086
Te10 0.00016 -0.00046 -0.00045
Te11 -0.00137 0.00020 0.00001
Te12 -0.00033 -0.00039 0.00095
Te13 0.00179 0.00099 0.00111
Te14 0.00031 -0.00007 0.00028
Te15 -0.00076 -0.00067 -0.00101
Te16 -0.00852 -0.00033 -0.00166
Te17 0.00082 -0.00069 0.00087
Te18 0.00072 -0.00032 0.00110
Te19 0.00067 0.00063 -0.00007
Te20 -0.00428 0.00185 0.00349
Te21 0.00055 0.00011 -0.00014
Te22 0.00072 0.00007 -0.00131
Te23 0.00076 -0.00057 0.00100
Te24 -0.00015 -0.00020 -0.00073
Te25 -0.00433 0.00235 -0.00128
Te26 -0.00028 0.00149 0.00099
Te27 -0.00283 0.00067 -0.00084
Pb1 0.00165 -0.00010 0.00156
Pb2 0.00039 -0.00083 -0.00214
Pb3 0.00293 -0.00113 0.00132

Sn6 moved by 0.00001 0.01500 0.00000
Sr1 0.00026 -0.00016 -0.00149
Sr2 -0.00024 0.00016 -0.00105
Sr3 -0.00120 -0.00029 -0.00047
Sn1 -0.00037 0.01676 0.00542
Sn2 -0.00010 -0.00137 -0.00210
Sn3 -0.00099 0.00020 -0.00716
Sn4 0.00026 0.01975 -0.00073
Sn5 -0.00088 0.00161 -0.00002
Sn6 -0.00059 -0.04538 -0.00105
Sn7 -0.00010 0.00013 -0.00123
Sn8 -0.00057 -0.00058 0.01197
Sn9 0.00055 0.00049 0.00916
Te1 0.00010 0.00064 0.00152
Te2 -0.00117 -0.00340 -0.00475
Te3 0.00072 0.00025 0.00067
Te4 0.00101 -0.00057 0.00017
Te5 0.00019 -0.00021 -0.00016
Te6 -0.00061 0.00119 0.00086
Te7 0.00004 -0.01244 -0.00103
Te8 -0.00002 -0.00045 -0.00066
Te9 0.00005 0.00020 0.00069
Te10 0.00020 -0.00032 -0.00037
Te11 -0.00145 -0.00103 0.00078
Te12 -0.00036 -0.00036 0.00015
Te13 0.00058 -0.00089 0.00013
Te14 0.00038 -0.00016 0.00026
Te15 -0.00081 -0.00069 -0.00194
Te16 0.00032 0.01051 -0.00619
Te17 0.00070 -0.00090 0.00103
Te18 0.00079 -0.00019 0.00134
Te19 0.00052 0.00022 -0.00189
Te20 -0.00121 0.00703 0.00189
Te21 0.00052 0.00021 0.00039
Te22 0.00070 0.00128 -0.00101
Te23 0.00075 -0.00038 0.00090
Te24 0.00009 -0.00007 -0.00073
Te25 -0.00038 0.00800 -0.00085
Te26 -0.00031 0.00151 0.00135
Te27 -0.00284 0.00075 -0.00086
Pb1 0.00201 0.00191 0.00152
Pb2 0.00037 -0.00077 -0.00244
Pb3 0.00312 -0.00218 -0.00199

Sn6 moved by -0.00001 -0.01500 0.00000
Sr1 0.00027 -0.00049 -0.00175
Sr2 -0.00029 0.00065 -0.00112
Sr3 -0.00120 -0.00048 -0.00040
Sn1 -0.00025 -0.02137 0.00357
Sn2 -0.00006 -0.00254 -0.00182
Sn3 -0.00126 0.00016 0.00949
Sn4 0.00002 -0.02001 0.00273
Sn5 -0.00092 -0.00135 -0.00008
Sn6 0.00119 0.04552 0.00165
Sn7 -0.00021 -0.00054 -0.00273
Sn8 -0.00046 -0.00079 -0.01053
Sn9 0.00302 0.00206 -0.00613
Te1 0.00006 0.00104 -0.00106
Te2 -0.00123 -0.00020 -0.00294
Te3 0.00081 0.00049 0.00070
Te4 0.00107 0.00277 -0.00014
Te5 -0.00073 -0.00063 0.00179
Te6 -0.00071 0.00109 -0.00199
Te7 0.00015 0.01168 -0.00109
Te8 0.00005 -0.00052 0.00019
Te9 -0.00007 0.00023 0.00064
Te10 0.00027 -0.00057 -0.00047
Te11 -0.00169 0.00143 -0.00091
Te12 -0.00034 -0.00036 0.00180
Te13 0.00066 0.00288 0.00181
Te14 0.00036 0.00001 0.00027
Te15 -0.00076 -0.00053 -0.00014
Te16 -0.00068 -0.01048 0.00249
Te17 0.00079 -0.00055 0.00080
Te18 0.00065 -0.00038 0.00094
Te19 0.00041 0.00117 0.00182
Te20 -0.00172 -0.00371 -0.00037
Te21 0.00056 -0.00002 -0.00053
Te22 0.00061 -0.00107 -0.00079
Te23 0.00114 -0.00080 0.00076
Te24 -0.00015 -0.00035 -0.00076
Te25 -0.00054 -0.00304 -0.00140
Te26 -0.00027 0.00147 0.00063
Te27 -0.00276 0.00066 -0.00073
Pb1 0.00200 -0.00205 0.00162
Pb2 0.00034 -0.00083 -0.00189
Pb3 0.00187 0.00039 0.00607

Sn6 moved by 0.00024 0.00292 0.01471
Sr1 0.00027 0.00012 -0.00098
Sr2 -0.00028 0.00047 -0.00007
Sr3 -0.00112 -0.00092 0.00014
Sn1 -0.00011 0.00078 0.00364
Sn2 -0.00013 -0.00140 0.00657
Sn3 -0.00147 -0.00756 -0.00149
Sn4 0.00030 0.00591 -0.00032
Sn5 -0.00101 0.00046 -0.00019
Sn6 0.00125 -0.01024 -0.07107
Sn7 -0.00007 0.00040 -0.00145
Sn8 -0.00087 0.00715 0.00274
Sn9 0.00365 0.01509 0.00301
Te1 -0.00009 0.00114 -0.00032
Te2 -0.00046 -0.00589 -0.00269
Te3 0.00073 0.00033 0.00023
Te4 0.00105 0.00234 0.00015
Te5 -0.00046 -0.00036 0.00064
Te6 -0.00109 0.00206 0.00080
Te7 -0.00004 -0.00332 -0.00075
Te8 0.00019 -0.00053 -0.00032
Te9 0.00005 0.00094 -0.00081
Te10 0.00019 -0.00025 -0.00067
Te11 -0.00135 0.00249 0.00203
Te12 -0.00033 -0.00081 -0.00017
Te13 0.00066 -0.00125 0.00078
Te14 0.00041 0.00032 -0.00024
Te15 -0.00098 -0.00167 -0.00056
Te16 0.00024 0.00016 0.00343
Te17 0.00116 -0.00052 -0.00190
Te18 0.00077 -0.00047 0.00022
Te19 0.00047 -0.00023 -0.00117
Te20 -0.00724 0.00214 0.05020
Te21 0.00061 0.00065 -0.00088
Te22 0.00114 0.00055 0.00254
Te23 0.00081 -0.00101 -0.00061
Te24 -0.00007 -0.00019 0.00002
Te25 -0.00057 0.00390 0.00548
Te26 -0.00015 0.00151 0.00105
Te27 -0.00258 0.00067 -0.00168
Pb1 0.00171 0.00067 0.00309
Pb2 0.00044 -0.00134 -0.00194
Pb3 0.00431 -0.01231 0.00356

Sn6 moved by -0.00024 -0.00292 -0.01471
Sr1 0.00026 -0.00078 -0.00227
Sr2 -0.00025 0.00033 -0.00210
Sr3 -0.00129 0.00016 -0.00102
Sn1 -0.00051 -0.00556 0.00530
Sn2 -0.00004 -0.00253 -0.01067
Sn3 -0.00078 0.00807 0.00391
Sn4 -0.00003 -0.00611 0.00228
Sn5 -0.00079 -0.00020 0.00011
Sn6 -0.00053 0.01013 0.06870
Sn7 -0.00024 -0.00083 -0.00253
Sn8 -0.00016 -0.00869 -0.00124
Sn9 -0.00007 -0.01248 -0.00001
Te1 0.00026 0.00052 0.00080
Te2 -0.00195 0.00223 -0.00499
Te3 0.00079 0.00040 0.00113
Te4 0.00103 -0.00018 -0.00011
Te5 -0.00007 -0.00048 0.00101
Te6 -0.00022 0.00021 -0.00194
Te7 0.00024 0.00259 -0.00138
Te8 -0.00017 -0.00043 -0.00014
Te9 -0.00009 -0.00050 0.00216
Te10 0.00028 -0.00066 -0.00016
Te11 -0.00180 -0.00205 -0.00216
Te12 -0.00037 0.00009 0.00214
Te13 0.00058 0.00329 0.00118
Te14 0.00033 -0.00047 0.00077
Te15 -0.00059 0.00047 -0.00154
Te16 -0.00057 0.00118 -0.00716
Te17 0.00031 -0.00093 0.00378
Te18 0.00066 -0.00011 0.00206
Te19 0.00046 0.00162 0.00110
Te20 0.00415 0.00120 -0.04503
Te21 0.00047 -0.00046 0.00076
Te22 0.00016 -0.00034 -0.00496
Te23 0.00108 -0.00018 0.00228
Te24 0.00001 -0.00024 -0.00152
Te25 -0.00034 0.00006 -0.00777
Te26 -0.00044 0.00147 0.00094
Te27 -0.00302 0.00075 0.00009
Pb1 0.00230 -0.00080 0.00008
Pb2 0.00027 -0.00024 -0.00240
Pb3 0.00069 0.01047 0.00054

Sn7 moved by 0.01500 0.00000 0.00002
Sr1 0.00053 -0.00031 -0.00133
Sr2 -0.00024 0.00038 -0.00106
Sr3 -0.00118 -0.00036 -0.00040
Sn1 -0.00021 -0.00239 0.00456
Sn2 0.00757 -0.00213 -0.00200
Sn3 -0.00058 0.00016 0.00135
Sn4 0.00095 -0.00015 0.00133
Sn5 -0.00066 -0.00010 0.00005
Sn6 0.00030 0.00001 0.00030
Sn7 -0.02580 0.00013 -0.00140
Sn8 -0.00010 -0.00044 0.00084
Sn9 0.00180 0.00129 0.00152
Te1 -0.00711 0.00079 0.00004
Te2 -0.00124 -0.00178 -0.00380
Te3 0.00076 0.00024 0.00059
Te4 -0.00001 0.00116 0.00006
Te5 -0.00027 -0.00042 0.00077
Te6 -0.00047 0.00117 0.00009
Te7 -0.00019 -0.00034 -0.00121
Te8 0.00158 -0.00049 -0.00048
Te9 -0.00006 0.00020 0.00067
Te10 0.00819 -0.00007 -0.00045
Te11 -0.00179 0.00020 -0.00022
Te12 -0.00035 -0.00027 0.00088
Te13 0.00353 0.00098 -0.00002
Te14 0.00040 -0.00007 0.00022
Te15 -0.00085 -0.00058 -0.00125
Te16 -0.00031 0.00062 -0.00203
Te17 0.00097 -0.00046 0.00065
Te18 0.00072 -0.00030 0.00113
Te19 0.00605 0.00003 -0.00014
Te20 -0.00153 0.00163 0.00096
Te21 0.00051 0.00011 -0.00009
Te22 -0.00019 0.00009 -0.00091
Te23 0.00096 -0.00061 0.00077
Te24 -0.00002 -0.00012 -0.00016
Te25 -0.00038 0.00198 -0.00125
Te26 -0.00009 0.00116 0.00069
Te27 -0.00281 0.00071 -0.00083
Pb1 0.00202 -0.00016 0.00165
Pb2 0.00706 -0.00072 -0.00216
Pb3 0.00253 -0.00078 0.00212

Sn7 moved by -0.01500 0.00000 -0.00002
Sr1 0.00000 -0.00034 -0.00190
Sr2 -0.00030 0.00044 -0.00111
Sr3 -0.00123 -0.00042 -0.00047
Sn1 -0.00041 -0.00231 0.00443
Sn2 -0.00771 -0.00177 -0.00192
Sn3 -0.00167 0.00019 0.00107
Sn4 -0.00067 -0.00013 0.00060
Sn5 -0.00115 0.00035 -0.00008
Sn6 0.00028 -0.00010 0.00014
Sn7 0.02564 -0.00040 -0.00245
Sn8 -0.00093 -0.00092 0.00075
Sn9 0.00179 0.00126 0.00143
Te1 0.00726 0.00087 0.00040
Te2 -0.00116 -0.00182 -0.00388
Te3 0.00076 0.00049 0.00080
Te4 0.00208 0.00103 -0.00003
Te5 -0.00029 -0.00042 0.00087
Te6 -0.00084 0.00109 -0.00129
Te7 0.00039 -0.00037 -0.00092
Te8 -0.00157 -0.00048 0.00001
Te9 0.00003 0.00023 0.00068
Te10 -0.00780 -0.00169 -0.00041
Te11 -0.00135 0.00021 0.00010
Te12 -0.00035 -0.00045 0.00111
Te13 -0.00227 0.00103 0.00190
Te14 0.00033 -0.00008 0.00031
Te15 -0.00072 -0.00064 -0.00082
Te16 -0.00002 0.00066 -0.00170
Te17 0.00051 -0.00097 0.00116
Te18 0.00072 -0.00028 0.00116
Te19 -0.00520 0.00205 0.00003
Te20 -0.00142 0.00170 0.00085
Te21 0.00057 0.00009 -0.00004
Te22 0.00149 0.00013 -0.00098
Te23 0.00093 -0.00057 0.00090
Te24 -0.00003 -0.00029 -0.00140
Te25 -0.00055 0.00199 -0.00103
Te26 -0.00049 0.00180 0.00127
Te27 -0.00279 0.00070 -0.00075
Pb1 0.00199 0.00001 0.00148
Pb2 -0.00632 -0.00087 -0.00215
Pb3 0.00247 -0.00101 0.00193

Sn7 moved by 0.00001 0.01500 0.00000
Sr1 0.00030 -0.00183 -0.00156
Sr2 -0.00027 0.00126 -0.00133
Sr3 -0.00118 0.00058 0.00000
Sn1 -0.00027 -0.00209 0.00378
Sn2 -0.00028 0.01797 -0.00092
Sn3 -0.00116 0.00143 0.00142
Sn4 0.00012 0.00039 0.00101
Sn5 -0.00085 0.00013 -0.00892
Sn6 0.00026 0.00028 0.00079
Sn7 0.00016 -0.05359 -0.00205
Sn8 -0.00062 -0.00099 0.00876
Sn9 0.00183 0.00136 0.00125
Te1 0.00013 -0.01302 0.00051
Te2 -0.00122 -0.00201 -0.00356
Te3 0.00070 0.00075 -0.00313
Te4 0.00108 -0.00045 0.00142
Te5 -0.00042 -0.00048 0.00108
Te6 -0.00005 0.00048 -0.00975
Te7 0.00010 -0.00079 0.00131
Te8 -0.00001 0.00036 0.00013
Te9 0.00007 0.00023 0.00067
Te10 0.00105 0.01286 -0.00044
Te11 -0.00155 0.00015 -0.00019
Te12 -0.00042 -0.00009 0.00405
Te13 0.00070 0.00510 0.00034
Te14 0.00020 -0.00010 0.00032
Te15 -0.00064 -0.00001 -0.00145
Te16 -0.00013 0.00017 -0.00385
Te17 0.00109 0.00033 0.00128
Te18 0.00086 -0.00030 0.00144
Te19 -0.00081 0.00973 0.00005
Te20 -0.00144 0.00158 0.00079
Te21 0.00057 -0.00040 -0.00008
Te22 0.00062 -0.00110 -0.00193
Te23 0.00101 -0.00059 0.00036
Te24 -0.00042 -0.00122 0.00982
Te25 -0.00046 0.00231 -0.00112
Te26 -0.00085 0.00274 0.00024
Te27 -0.00278 0.00072 -0.00103
Pb1 0.00215 0.00003 0.00108
Pb2 0.00053 0.01904 -0.00306
Pb3 0.00228 -0.00094 0.00249

Sn7 moved by -0.00001 -0.01500 0.00000
Sr1 0.00023 0.00117 -0.00168
Sr2 -0.00027 -0.00045 -0.00084
Sr3 -0.00123 -0.00135 -0.00086
Sn1 -0.00034 -0.00260 0.00520
Sn2 0.00012 -0.02179 -0.00302
Sn3 -0.00109 -0.00107 0.00100
Sn4 0.00015 -0.00067 0.00095
Sn5 -0.00096 0.00012 0.00888
Sn6 0.00032 -0.00038 -0.00034
Sn7 -0.00035 0.05331 -0.00176
Sn8 -0.00041 -0.00039 -0.00716
Sn9 0.00176 0.00120 0.00171
Te1 0.00004 0.01463 -0.00008
Te2 -0.00118 -0.00159 -0.00413
Te3 0.00081 -0.00001 0.00450
Te4 0.00100 0.00266 -0.00138
Te5 -0.00013 -0.00036 0.00056
Te6 -0.00127 0.00178 0.00855
Te7 0.00010 0.00006 -0.00345
Te8 0.00003 -0.00132 -0.00055
Te9 -0.00010 0.00020 0.00067
Te10 -0.00063 -0.01498 -0.00042
Te11 -0.00159 0.00026 0.00006
Te12 -0.00029 -0.00062 -0.00207
Te13 0.00055 -0.00309 0.00147
Te14 0.00054 -0.00006 0.00021
Te15 -0.00093 -0.00120 -0.00061
Te16 -0.00020 0.00112 0.00011
Te17 0.00039 -0.00175 0.00054
Te18 0.00058 -0.00028 0.00084
Te19 0.00169 -0.00731 -0.00017
Te20 -0.00151 0.00174 0.00101
Te21 0.00051 0.00059 -0.00005
Te22 0.00069 0.00131 0.00003
Te23 0.00088 -0.00059 0.00131
Te24 0.00036 0.00079 -0.01136
Te25 -0.00047 0.00166 -0.00116
Te26 0.00026 0.00023 0.00173
Te27 -0.00282 0.00069 -0.00056
Pb1 0.00186 -0.00017 0.00205
Pb2 0.00019 -0.02064 -0.00127
Pb3 0.00272 -0.00085 0.00156

Sn7 moved by 0.00024 0.00292 0.01471
Sr1 0.00003 -0.00056 0.00259
Sr2 -0.00028 -0.00003 -0.00083
Sr3 -0.00120 0.00042 -0.00003
Sn1 -0.00029 -0.00294 0.00465
Sn2 0.00002 0.00081 -0.00005
Sn3 -0.00099 0.00042 0.00169
Sn4 -0.00004 -0.00029 0.00932
Sn5 -0.00053 -0.00965 -0.00236
Sn6 0.00029 0.00076 0.00073
Sn7 0.00005 -0.01073 -0.04205
Sn8 -0.00021 0.00974 0.00208
Sn9 0.00176 0.00132 0.00159
Te1 -0.00004 -0.00224 -0.00085
Te2 -0.00109 -0.00146 -0.00341
Te3 0.00023 -0.00170 -0.00001
Te4 0.00103 0.00315 0.00003
Te5 -0.00028 -0.00040 0.00056
Te6 0.00286 -0.00684 -0.00419
Te7 0.00010 0.00000 -0.00162
Te8 -0.00141 0.00002 0.00462
Te9 -0.00001 0.00018 0.00033
Te10 0.00030 0.00250 0.00399
Te11 -0.00180 0.00023 -0.00358
Te12 -0.00085 0.00174 0.00176
Te13 -0.00002 0.00085 0.02298
Te14 0.00049 -0.00012 -0.00024
Te15 0.00054 -0.00042 -0.00078
Te16 -0.00018 0.00013 -0.00354
Te17 -0.00177 0.00013 0.00065
Te18 0.00070 -0.00024 0.00093
Te19 0.00011 0.00249 0.00390
Te20 -0.00134 0.00126 0.00121
Te21 0.00047 -0.00005 -0.00015
Te22 0.00063 -0.00229 -0.00185
Te23 0.00114 -0.00059 0.00008
Te24 0.00292 0.00732 -0.00061
Te25 -0.00052 0.00211 -0.00146
Te26 -0.00282 0.00115 0.00061
Te27 -0.00295 0.00067 -0.00129
Pb1 0.00204 -0.00114 0.00234
Pb2 0.00052 0.00416 -0.00085
Pb3 0.00239 0.00016 0.00314

Sn7 moved by -0.00024 -0.00292 -0.01471
Sr1 0.00050 -0.00010 -0.00588
Sr2 -0.00025 0.00085 -0.00134
Sr3 -0.00120 -0.00119 -0.00084
Sn1 -0.00032 -0.00175 0.00436
Sn2 -0.00019 -0.00479 -0.00390
Sn3 -0.00125 -0.00006 0.00073
Sn4 0.00031 0.00001 -0.00732
Sn5 -0.00127 0.00981 0.00230
Sn6 0.00029 -0.00085 -0.00027
Sn7 -0.00035 0.01037 0.03670
Sn8 -0.00081 -0.01099 -0.00049
Sn9 0.00183 0.00124 0.00137
Te1 0.00021 0.00389 0.00129
Te2 -0.00131 -0.00215 -0.00428
Te3 0.00130 0.00245 0.00139
Te4 0.00105 -0.00091 0.00000
Te5 -0.00027 -0.00044 0.00108
Te6 -0.00426 0.00925 0.00307
Te7 0.00009 -0.00072 -0.00050
Te8 0.00143 -0.00100 -0.00572
Te9 -0.00002 0.00025 0.00102
Te10 0.00018 -0.00330 -0.00480
Te11 -0.00134 0.00018 0.00347
Te12 0.00016 -0.00248 0.00021
Te13 0.00126 0.00112 -0.01917
Te14 0.00025 -0.00003 0.00077
Te15 -0.00212 -0.00078 -0.00128
Te16 -0.00015 0.00115 -0.00018
Te17 0.00330 -0.00161 0.00119
Te18 0.00074 -0.00034 0.00135
Te19 0.00085 -0.00119 -0.00397
Te20 -0.00161 0.00207 0.00060
Te21 0.00061 0.00025 0.00002
Te22 0.00067 0.00246 -0.00006
Te23 0.00074 -0.00060 0.00159
Te24 -0.00305 -0.00790 -0.00092
Te25 -0.00040 0.00187 -0.00083
Te26 0.00228 0.00186 0.00138
Te27 -0.00265 0.00075 -0.00029
Pb1 0.00197 0.00100 0.00079
Pb2 0.00019 -0.00570 -0.00349
Pb3 0.00261 -0.00196 0.00091

Sn8 moved by 0.01500 0.00000 0.00002
Sr1 0.00033 -0.00033 -0.00161
Sr2 -0.00020 0.00040 -0.00106
Sr3 -0.00119 -0.00038 -0.00041
Sn1 0.00011 -0.00239 0.00439
Sn2 0.00027 -0.00187 -0.00151
Sn3 0.00628 0.00017 0.00124
Sn4 0.00050 -0.00010 0.00080
Sn5 0.00621 -0.00008 -0.00001
Sn6 0.00076 -0.00009 -0.00011
Sn7 0.00026 -0.00030 -0.00169
Sn8 -0.02309 -0.00101 0.00053
Sn9 0.00185 0.00131 0.00155
Te1 -0.00133 0.00085 0.00028
Te2 -0.00119 -0.00180 -0.00382
Te3 0.00071 0.00038 0.00064
Te4 -0.00557 0.00129 -0.00002
Te5 -0.00022 -0.00045 0.00074
Te6 0.00027 0.00104 -0.00071
Te7 -0.00066 -0.00031 -0.00112
Te8 -0.00016 -0.00039 -0.00011
Te9 -0.00002 0.00024 0.00065
Te10 -0.00126 -0.00039 -0.00038
Te11 -0.00146 0.00017 0.00000
Te12 -0.00083 -0.00034 0.00100
Te13 0.00905 0.00250 0.00075
Te14 0.00041 -0.00006 0.00022
Te15 -0.00070 -0.00059 -0.00111
Te16 0.00344 0.00069 -0.00191
Te17 0.00059 -0.00070 0.00086
Te18 0.00072 -0.00030 0.00115
Te19 0.00072 0.00059 0.00000
Te20 -0.00136 0.00171 0.00094
Te21 0.00049 0.00008 -0.00005
Te22 0.00379 -0.00099 -0.00110
Te23 0.00099 -0.00063 0.00064
Te24 0.00008 -0.00026 -0.00068
Te25 -0.00132 0.00194 -0.00114
Te26 -0.00030 0.00147 0.00097
Te27 -0.00280 0.00072 -0.00080
Pb1 0.00198 -0.00006 0.00161
Pb2 0.00094 -0.00081 -0.00209
Pb3 0.00290 -0.00090 0.00249

Sn8 moved by -0.01500 0.00000 -0.00002
Sr1 0.00020 -0.00031 -0.00164
Sr2 -0.00033 0.00039 -0.00110
Sr3 -0.00122 -0.00038 -0.00046
Sn1 -0.00072 -0.00230 0.00461
Sn2 -0.00043 -0.00204 -0.00250
Sn3 -0.00847 0.00021 0.00119
Sn4 -0.00023 -0.00017 0.00127
Sn5 -0.00796 0.00034 -0.00007
Sn6 -0.00017 -0.00001 0.00061
Sn7 -0.00057 -0.00011 -0.00234
Sn8 0.02232 -0.00008 0.00104
Sn9 0.00174 0.00124 0.00141
Te1 0.00148 0.00083 0.00015
Te2 -0.00122 -0.00180 -0.00387
Te3 0.00082 0.00036 0.00072
Te4 0.00761 0.00090 0.00006
Te5 -0.00034 -0.00039 0.00089
Te6 -0.00159 0.00126 -0.00032
Te7 0.00085 -0.00043 -0.00101
Te8 0.00020 -0.00057 -0.00035
Te9 -0.00001 0.00018 0.00069
Te10 0.00172 -0.00053 -0.00047
Te11 -0.00168 0.00023 -0.00014
Te12 0.00013 -0.00038 0.00089
Te13 -0.00796 -0.00132 0.00116
Te14 0.00033 -0.00010 0.00031
Te15 -0.00086 -0.00063 -0.00097
Te16 -0.00378 0.00060 -0.00185
Te17 0.00089 -0.00077 0.00098
Te18 0.00072 -0.00027 0.00113
Te19 0.00021 0.00078 -0.00006
Te20 -0.00159 0.00163 0.00085
Te21 0.00059 0.00011 -0.00009
Te22 -0.00264 0.00176 -0.00080
Te23 0.00089 -0.00055 0.00103
Te24 -0.00014 -0.00018 -0.00081
Te25 0.00039 0.00205 -0.00115
Te26 -0.00028 0.00151 0.00101
Te27 -0.00281 0.00070 -0.00079
Pb1 0.00203 -0.00008 0.00152
Pb2 -0.00022 -0.00078 -0.00224
Pb3 0.00212 -0.00089 0.00151

Sn8 moved by 0.00001 0.01500 0.00000
Sr1 0.00027 -0.00055 -0.00143
Sr2 -0.00026 0.00031 -0.00134
Sr3 -0.00120 0.00004 -0.00044
Sn1 -0.00033 -0.00109 0.00450
Sn2 0.00001 -0.00228 -0.01136
Sn3 -0.00127 0.02084 0.00225
Sn4 0.00027 -0.00021 -0.00667
Sn5 -0.00096 0.02023 -0.00139
Sn6 0.00010 0.00005 0.00831
Sn7 0.00007 -0.00051 0.00861
Sn8 -0.00088 -0.04698 0.00042
Sn9 0.00149 0.00119 0.00209
Te1 0.00006 -0.00082 0.00133
Te2 -0.00117 -0.00188 -0.00379
Te3 0.00065 0.00017 -0.00009
Te4 0.00122 -0.01221 -0.00037
Te5 -0.00025 -0.00046 0.00061
Te6 -0.00026 0.00154 -0.00096
Te7 0.00011 -0.00121 0.00018
Te8 -0.00037 -0.00080 -0.00220
Te9 -0.00003 0.00017 0.00076
Te10 0.00025 -0.00189 -0.00135
Te11 -0.00165 0.00042 0.00072
Te12 -0.00050 -0.00042 0.00116
Te13 0.00308 0.01194 -0.00112
Te14 0.00027 -0.00014 0.00053
Te15 -0.00059 -0.00020 -0.00214
Te16 -0.00019 0.00438 -0.00206
Te17 0.00045 -0.00106 0.00283
Te18 0.00075 -0.00024 0.00124
Te19 0.00037 0.00149 0.00002
Te20 -0.00126 0.00177 0.00025
Te21 0.00042 -0.00013 0.00072
Te22 -0.00128 0.00518 0.00076
Te23 0.00099 -0.00057 0.00078
Te24 0.00026 0.00016 0.00031
Te25 -0.00029 0.00099 -0.00259
Te26 -0.00049 0.00163 0.00103
Te27 -0.00277 0.00078 -0.00089
Pb1 0.00213 -0.00011 0.00100
Pb2 0.00038 0.00073 -0.00222
Pb3 0.00241 -0.00021 0.00203

Sn8 moved by -0.00001 -0.01500 0.00000
Sr1 0.00025 -0.00010 -0.00182
Sr2 -0.00027 0.00049 -0.00082
Sr3 -0.00120 -0.00080 -0.00043
Sn1 -0.00029 -0.00360 0.00448
Sn2 -0.00017 -0.00162 0.00733
Sn3 -0.00097 -0.02036 0.00017
Sn4 0.00000 -0.00006 0.00870
Sn5 -0.00083 -0.01997 0.00129
Sn6 0.00048 -0.00016 -0.00782
Sn7 -0.00038 0.00009 -0.01263
Sn8 0.00007 0.04589 0.00123
Sn9 0.00210 0.00137 0.00087
Te1 0.00010 0.00248 -0.00089
Te2 -0.00123 -0.00172 -0.00390
Te3 0.00087 0.00057 0.00146
Te4 0.00085 0.01436 0.00040
Te5 -0.00030 -0.00038 0.00102
Te6 -0.00106 0.00075 -0.00010
Te7 0.00009 0.00047 -0.00228
Te8 0.00040 -0.00016 0.00175
Te9 0.00000 0.00026 0.00058
Te10 0.00022 0.00098 0.00049
Te11 -0.00149 -0.00002 -0.00088
Te12 -0.00020 -0.00030 0.00077
Te13 -0.00196 -0.01116 0.00304
Te14 0.00047 -0.00001 0.00000
Te15 -0.00098 -0.00101 0.00006
Te16 -0.00015 -0.00309 -0.00174
Te17 0.00104 -0.00040 -0.00098
Te18 0.00069 -0.00033 0.00104
Te19 0.00056 -0.00013 -0.00005
Te20 -0.00168 0.00156 0.00153
Te21 0.00066 0.00033 -0.00084
Te22 0.00248 -0.00407 -0.00267
Te23 0.00090 -0.00061 0.00088
Te24 -0.00032 -0.00059 -0.00179
Te25 -0.00064 0.00299 0.00031
Te26 -0.00009 0.00136 0.00095
Te27 -0.00284 0.00064 -0.00070
Pb1 0.00188 -0.00003 0.00214
Pb2 0.00033 -0.00232 -0.00210
Pb3 0.00260 -0.00158 0.00200

Sn8 moved by 0.00024 0.00292 0.01471
Sr1 0.00025 0.00100 -0.00085
Sr2 -0.00027 -0.00086 -0.00049
Sr3 -0.00116 -0.00041 -0.00007
Sn1 -0.00017 -0.00225 0.00406
Sn2 -0.00005 -0.00948 -0.00395
Sn3 -0.00101 0.00340 0.00259
Sn4 0.00021 -0.01074 -0.00077
Sn5 -0.00081 0.00529 0.00068
Sn6 0.00041 0.01105 0.00161
Sn7 -0.00006 0.00746 -0.00018
Sn8 -0.00117 -0.01011 -0.03900
Sn9 0.00170 0.00251 0.00185
Te1 0.00012 0.00170 0.00010
Te2 -0.00092 -0.00198 -0.00334
Te3 0.00074 0.00003 0.00027
Te4 0.00092 -0.00164 -0.00090
Te5 -0.00005 -0.00052 0.00025
Te6 -0.00110 0.00211 0.00765
Te7 0.00001 0.00221 -0.00066
Te8 0.00043 -0.00018 -0.00092
Te9 -0.00013 0.00021 -0.00018
Te10 0.00018 -0.00198 -0.00076
Te11 -0.00162 0.00196 -0.00009
Te12 -0.00027 -0.00053 -0.00222
Te13 0.00134 0.00311 0.00598
Te14 0.00055 -0.00003 -0.00005
Te15 -0.00043 -0.00060 -0.00082
Te16 -0.00008 0.00076 0.01886
Te17 0.00016 -0.00168 0.00093
Te18 0.00056 -0.00015 0.00043
Te19 0.00093 0.00090 0.00027
Te20 -0.00143 -0.00034 0.00071
Te21 0.00050 0.00034 -0.00016
Te22 0.00028 0.00086 0.00314
Te23 0.00145 -0.00065 -0.00020
Te24 0.00010 -0.00043 -0.00015
Te25 -0.00055 -0.00049 -0.00133
Te26 -0.00044 0.00185 0.00073
Te27 -0.00270 0.00071 -0.00120
Pb1 0.00204 -0.00132 0.00200
Pb2 0.00036 -0.00057 -0.00171
Pb3 0.00120 -0.00055 0.00788

Sn8 moved by -0.00024 -0.00292 -0.01471
Sr1 0.00028 -0.00167 -0.00240
Sr2 -0.00026 0.00168 -0.00168
Sr3 -0.00125 -0.00036 -0.00080
Sn1 -0.00044 -0.00244 0.00493
Sn2 -0.00011 0.00571 0.00002
Sn3 -0.00123 -0.00315 -0.00020
Sn4 0.00007 0.01037 0.00280
Sn5 -0.00099 -0.00495 -0.00081
Sn6 0.00017 -0.01105 -0.00111
Sn7 -0.00025 -0.00803 -0.00379
Sn8 0.00014 0.00878 0.03914
Sn9 0.00188 0.00003 0.00113
Te1 0.00004 -0.00005 0.00034
Te2 -0.00148 -0.00162 -0.00436
Te3 0.00078 0.00070 0.00109
Te4 0.00115 0.00384 0.00094
Te5 -0.00050 -0.00032 0.00140
Te6 -0.00022 0.00016 -0.00889
Te7 0.00018 -0.00289 -0.00146
Te8 -0.00041 -0.00080 0.00045
Te9 0.00010 0.00022 0.00152
Te10 0.00029 0.00111 -0.00008
Te11 -0.00151 -0.00158 -0.00003
Te12 -0.00043 -0.00019 0.00421
Te13 -0.00011 -0.00110 -0.00403
Te14 0.00018 -0.00012 0.00058
Te15 -0.00115 -0.00062 -0.00127
Te16 -0.00024 0.00053 -0.02061
Te17 0.00133 0.00025 0.00090
Te18 0.00089 -0.00043 0.00185
Te19 0.00000 0.00046 -0.00094
Te20 -0.00151 0.00371 0.00111
Te21 0.00058 -0.00014 0.00002
Te22 0.00102 -0.00066 -0.00500
Te23 0.00043 -0.00054 0.00187
Te24 -0.00016 0.00000 -0.00136
Te25 -0.00037 0.00442 -0.00097
Te26 -0.00014 0.00113 0.00125
Te27 -0.00290 0.00070 -0.00039
Pb1 0.00197 0.00119 0.00115
Pb2 0.00035 -0.00103 -0.00262
Pb3 0.00382 -0.00124 -0.00387

Sn9 moved by 0.01500 0.00000 0.00002
Sr1 0.00038 0.00055 -0.00208
Sr2 -0.00015 -0.00064 -0.00169
Sr3 -0.00122 -0.00020 -0.00053
Sn1 -0.00032 -0.00116 0.00675
Sn2 -0.00003 -0.00241 -0.00216
Sn3 -0.00031 0.00003 -0.00252
Sn4 0.00032 -0.00012 0.00120
Sn5 -0.00084 0.00044 -0.00006
Sn6 0.00029 -0.00126 0.00233
Sn7 -0.00015 -0.00017 -0.00202
Sn8 -0.00046 -0.00098 0.00073
Sn9 -0.03037 0.00080 -0.00764
Te1 0.00002 0.00094 0.00197
Te2 0.01391 -0.01420 -0.00377
Te3 0.00073 0.00022 0.00066
Te4 0.00075 0.00084 0.00023
Te5 -0.00040 -0.00030 0.00296
Te6 -0.00050 0.00101 -0.00110
Te7 -0.00055 -0.00077 -0.00126
Te8 -0.00004 -0.00047 -0.00016
Te9 -0.00042 0.00072 0.00081
Te10 0.00026 -0.00063 -0.00044
Te11 -0.00291 0.00026 -0.00001
Te12 -0.00041 -0.00027 0.00151
Te13 0.00057 0.00102 0.00095
Te14 0.00054 0.00002 0.00047
Te15 -0.00090 -0.00059 -0.00208
Te16 -0.00087 0.00107 -0.00203
Te17 0.00065 -0.00077 0.00127
Te18 0.00030 -0.00074 0.00147
Te19 0.00047 0.00081 0.00012
Te20 0.01429 0.01450 0.00107
Te21 0.00049 0.00014 0.00049
Te22 0.00034 0.00039 -0.00083
Te23 0.00113 -0.00074 0.00092
Te24 0.00008 -0.00008 -0.00076
Te25 0.00110 0.00207 0.00365
Te26 -0.00037 0.00153 0.00127
Te27 -0.00326 0.00072 -0.00079
Pb1 0.00352 0.00086 0.00147
Pb2 0.00037 -0.00047 -0.00232
Pb3 0.00396 -0.00198 0.00196

Sn9 moved by -0.01500 0.00000 -0.00002
Sr1 0.00015 -0.00119 -0.00116
Sr2 -0.00039 0.00144 -0.00047
Sr3 -0.00119 -0.00056 -0.00033
Sn1 -0.00030 -0.00357 0.00216
Sn2 -0.00013 -0.00149 -0.00177
Sn3 -0.00191 0.00032 0.00503
Sn4 -0.00002 -0.00016 0.00079
Sn5 -0.00096 -0.00018 -0.00003
Sn6 0.00030 0.00120 -0.00196
Sn7 -0.00016 -0.00024 -0.00193
Sn8 -0.00057 -0.00038 0.00079
Sn9 0.03560 0.00177 0.01085
Te1 0.00014 0.00072 -0.00157
Te2 -0.01717 0.01150 -0.00402
Te3 0.00079 0.00051 0.00070
Te4 0.00132 0.00136 -0.00020
Te5 -0.00020 -0.00054 -0.00123
Te6 -0.00082 0.00128 -0.00002
Te7 0.00069 0.00006 -0.00086
Te8 0.00007 -0.00050 -0.00031
Te9 0.00036 -0.00027 0.00050
Te10 0.00021 -0.00027 -0.00041
Te11 -0.00032 0.00015 -0.00013
Te12 -0.00029 -0.00045 0.00044
Te13 0.00067 0.00098 0.00099
Te14 0.00019 -0.00018 0.00006
Te15 -0.00067 -0.00063 0.00004
Te16 0.00049 0.00021 -0.00168
Te17 0.00083 -0.00069 0.00054
Te18 0.00111 0.00013 0.00078
Te19 0.00046 0.00056 -0.00021
Te20 -0.01810 -0.01210 0.00062
Te21 0.00059 0.00006 -0.00064
Te22 0.00095 -0.00017 -0.00106
Te23 0.00075 -0.00044 0.00074
Te24 -0.00014 -0.00035 -0.00072
Te25 -0.00199 0.00191 -0.00600
Te26 -0.00021 0.00145 0.00070
Te27 -0.00237 0.00070 -0.00081
Pb1 0.00066 -0.00101 0.00170
Pb2 0.00034 -0.00114 -0.00199
Pb3 0.00122 0.00019 0.00211

Sn9 moved by 0.00001 0.01500 0.00000
Sr1 0.00016 -0.00052 -0.00196
Sr2 -0.00014 -0.00013 -0.00069
Sr3 -0.00120 0.00012 -0.00054
Sn1 -0.00056 -0.00290 -0.00995
Sn2 -0.00010 -0.00200 -0.00070
Sn3 -0.00110 0.00120 0.00119
Sn4 0.00016 0.00121 0.00098
Sn5 -0.00091 0.00033 -0.00119
Sn6 0.00052 -0.00084 0.01437
Sn7 -0.00014 -0.00013 -0.00195
Sn8 -0.00049 -0.00078 0.00204
Sn9 0.00209 -0.05702 0.00139
Te1 0.00007 0.00038 0.00001
Te2 -0.01543 0.01604 -0.00171
Te3 0.00079 0.00023 0.00141
Te4 0.00111 0.00061 0.00277
Te5 -0.00017 -0.00201 0.00070
Te6 -0.00065 0.00134 0.00010
Te7 0.00018 -0.00110 0.00112
Te8 -0.00004 -0.00046 -0.00019
Te9 -0.00038 0.00035 0.00073
Te10 0.00020 -0.00047 0.00040
Te11 -0.00151 -0.00893 0.00005
Te12 -0.00035 -0.00028 0.00053
Te13 0.00060 0.00096 0.00096
Te14 0.00040 0.00010 -0.00128
Te15 -0.00075 -0.00085 -0.00067
Te16 -0.00028 0.00002 -0.00422
Te17 0.00072 -0.00082 0.00033
Te18 0.00104 -0.00020 0.00105
Te19 0.00050 0.00093 -0.00075
Te20 0.01237 0.01900 -0.00122
Te21 0.00048 0.00014 -0.00024
Te22 0.00057 -0.00038 -0.00367
Te23 0.00103 -0.00039 0.00227
Te24 0.00004 -0.00015 -0.00166
Te25 -0.00041 0.00444 -0.00110
Te26 -0.00036 0.00148 0.00154
Te27 -0.00284 0.00060 -0.00076
Pb1 0.00102 0.01634 0.00425
Pb2 0.00037 -0.00070 -0.00327
Pb3 0.00338 0.01523 -0.00044

Sn9 moved by -0.00001 -0.01500 0.00000
Sr1 0.00037 -0.00012 -0.00127
Sr2 -0.00039 0.00092 -0.00147
Sr3 -0.00120 -0.00088 -0.00032
Sn1 -0.00006 -0.00179 0.01883
Sn2 -0.00007 -0.00190 -0.00324
Sn3 -0.00114 -0.00085 0.00129
Sn4 0.00012 -0.00149 0.00103
Sn5 -0.00089 -0.00007 0.00110
Sn6 0.00006 0.00074 -0.01405
Sn7 -0.00017 -0.00029 -0.00200
Sn8 -0.00054 -0.00059 -0.00052
Sn9 0.00310 0.05958 0.00196
Te1 0.00010 0.00130 0.00041
Te2 0.01224 -0.01841 -0.00607
Te3 0.00073 0.00051 -0.00005
Te4 0.00097 0.00160 -0.00271
Te5 -0.00041 0.00118 0.00099
Te6 -0.00067 0.00095 -0.00122
Te7 0.00001 0.00036 -0.00324
Te8 0.00007 -0.00051 -0.00028
Te9 0.00034 0.00013 0.00056
Te10 0.00027 -0.00043 -0.00125
Te11 -0.00164 0.00934 -0.00017
Te12 -0.00036 -0.00044 0.00142
Te13 0.00064 0.00104 0.00097
Te14 0.00034 -0.00025 0.00181
Te15 -0.00081 -0.00038 -0.00138
Te16 -0.00006 0.00128 0.00050
Te17 0.00077 -0.00063 0.00149
Te18 0.00038 -0.00043 0.00118
Te19 0.00043 0.00044 0.00067
Te20 -0.01611 -0.01692 0.00291
Te21 0.00060 0.00005 0.00010
Te22 0.00073 0.00060 0.00181
Te23 0.00086 -0.00080 -0.00061
Te24 -0.00010 -0.00027 0.00017
Te25 -0.00052 -0.00046 -0.00119
Te26 -0.00022 0.00151 0.00043
Te27 -0.00277 0.00082 -0.00083
Pb1 0.00302 -0.01640 -0.00114
Pb2 0.00034 -0.00091 -0.00106
Pb3 0.00165 -0.01710 0.00447

Sn9 moved by 0.00024 0.00292 0.01471
Sr1 0.00001 -0.00240 -0.00014
Sr2 -0.00045 0.00255 0.00073
Sr3 -0.00121 -0.00051 -0.00014
Sn1 0.00046 -0.00998 0.00148
Sn2 -0.00007 -0.00111 -0.00094
Sn3 -0.00031 0.00070 0.00981
Sn4 0.00001 0.00007 0.00130
Sn5 -0.00081 -0.00055 -0.00016
Sn6 0.00117 0.00723 0.00304
Sn7 -0.00011 -0.00041 -0.00181
Sn8 -0.00044 -0.00010 0.00126
Sn9 -0.00789 -0.01027 -0.01528
Te1 -0.00010 0.00059 -0.00291
Te2 -0.00031 -0.00088 -0.00242
Te3 0.00083 0.00072 0.00041
Te4 0.00088 0.00171 -0.00034
Te5 -0.00143 -0.00073 0.00068
Te6 -0.00085 0.00119 0.00188
Te7 0.00033 0.00052 -0.00036
Te8 -0.00001 -0.00058 -0.00056
Te9 0.00238 -0.00267 0.00128
Te10 0.00024 -0.00029 -0.00042
Te11 -0.00163 -0.00165 -0.00055
Te12 -0.00025 -0.00044 -0.00119
Te13 0.00055 0.00105 0.00092
Te14 -0.00184 0.00077 0.00058
Te15 -0.00075 -0.00077 0.00114
Te16 0.00001 -0.00057 -0.00209
Te17 0.00093 -0.00053 -0.00023
Te18 0.00318 0.00261 0.00164
Te19 0.00049 0.00072 -0.00097
Te20 0.00502 0.00761 0.00184
Te21 0.00057 -0.00011 -0.00109
Te22 0.00040 -0.00078 -0.00226
Te23 -0.00137 -0.00144 0.00182
Te24 -0.00018 -0.00017 -0.00031
Te25 -0.00008 0.00246 0.00417
Te26 -0.00018 0.00138 0.00023
Te27 -0.00117 0.00070 -0.00068
Pb1 0.00136 0.00321 0.00150
Pb2 0.00038 -0.00131 -0.00172
Pb3 0.00224 0.00247 0.00088

Sn9 moved by -0.00024 -0.00292 -0.01471
Sr1 0.00052 0.00173 -0.00310
Sr2 -0.00008 -0.00173 -0.00289
Sr3 -0.00119 -0.00026 -0.00074
Sn1 -0.00107 0.00536 0.00755
Sn2 -0.00010 -0.00278 -0.00297
Sn3 -0.00194 -0.00035 -0.00734
Sn4 0.00027 -0.00035 0.00074
Sn5 -0.00099 0.00079 0.00007
Sn6 -0.00060 -0.00741 -0.00258
Sn7 -0.00020 0.00000 -0.00213
Sn8 -0.00059 -0.00126 0.00028
Sn9 0.01144 0.01298 0.01916
Te1 0.00026 0.00107 0.00332
Te2 -0.00198 -0.00288 -0.00526
Te3 0.00069 0.00003 0.00094
Te4 0.00120 0.00050 0.00031
Te5 0.00074 -0.00012 0.00130
Te6 -0.00047 0.00111 -0.00298
Te7 -0.00013 -0.00126 -0.00177
Te8 0.00005 -0.00039 0.00008
Te9 -0.00240 0.00307 0.00006
Te10 0.00024 -0.00059 -0.00044
Te11 -0.00152 0.00206 0.00039
Te12 -0.00045 -0.00028 0.00312
Te13 0.00069 0.00096 0.00100
Te14 0.00254 -0.00090 -0.00004
Te15 -0.00081 -0.00045 -0.00318
Te16 -0.00034 0.00188 -0.00165
Te17 0.00056 -0.00092 0.00203
Te18 -0.00171 -0.00314 0.00064
Te19 0.00044 0.00064 0.00086
Te20 -0.00798 -0.00425 0.00005
Te21 0.00051 0.00030 0.00094
Te22 0.00090 0.00099 0.00032
Te23 0.00323 0.00023 -0.00015
Te24 0.00011 -0.00027 -0.00118
Te25 -0.00075 0.00151 -0.00772
Te26 -0.00040 0.00161 0.00173
Te27 -0.00440 0.00071 -0.00091
Pb1 0.00265 -0.00339 0.00161
Pb2 0.00033 -0.00030 -0.00257
Pb3 0.00277 -0.00422 0.00316

Te1 moved by 0.01500 0.00000 0.00002
Sr1 0.00025 -0.00035 -0.00156
Sr2 -0.00040 0.00013 -0.00118
Sr3 -0.00131 -0.00008 -0.00051
Sn1 -0.00054 -0.00239 0.00436
Sn2 0.00535 -0.00222 -0.00139
Sn3 0.00003 0.00025 0.00046
Sn4 0.00022 -0.00015 0.00103
Sn5 -0.00228 0.00012 0.00001
Sn6 0.00011 -0.00004 0.00004
Sn7 -0.00734 -0.00017 -0.00199
Sn8 -0.00192 -0.00071 0.00084
Sn9 0.00173 0.00127 0.00131
Te1 -0.04433 0.00053 0.00055
Te2 -0.00106 -0.00182 -0.00380
Te3 0.00076 0.00024 0.00061
Te4 0.00334 0.00099 0.00011
Te5 -0.00026 -0.00039 0.00084
Te6 -0.00076 0.00085 -0.00042
Te7 -0.00006 -0.00037 -0.00099
Te8 0.00009 -0.00063 -0.00081
Te9 -0.00001 0.00022 0.00067
Te10 0.01384 -0.00107 -0.00069
Te11 -0.00163 0.00019 0.00002
Te12 -0.00033 -0.00021 0.00090
Te13 0.00317 0.00106 0.00094
Te14 0.00035 -0.00005 0.00041
Te15 0.00189 -0.00050 -0.00140
Te16 -0.00038 0.00073 -0.00179
Te17 0.00039 -0.00111 0.00080
Te18 0.00074 -0.00035 0.00119
Te19 0.01643 0.00131 -0.00032
Te20 -0.00139 0.00170 0.00091
Te21 0.00057 0.00007 0.00048
Te22 0.00338 0.00023 -0.00081
Te23 0.00093 -0.00064 0.00086
Te24 0.00007 0.00004 -0.00082
Te25 -0.00026 0.00200 -0.00065
Te26 -0.00109 0.00207 0.00072
Te27 -0.00276 0.00074 -0.00069
Pb1 0.00202 -0.00004 0.00148
Pb2 0.00997 -0.00051 -0.00168
Pb3 0.00251 -0.00092 0.00199

Te1 moved by -0.01500 0.00000 -0.00002
Sr1 0.00028 -0.00031 -0.00169
Sr2 -0.00013 0.00065 -0.00099
Sr3 -0.00110 -0.00065 -0.00036
Sn1 -0.00008 -0.00228 0.00462
Sn2 -0.00553 -0.00261 -0.00253
Sn3 -0.00226 0.00013 0.00209
Sn4 0.00005 -0.00014 0.00097
Sn5 0.00048 0.00015 -0.00008
Sn6 0.00047 -0.00008 0.00040
Sn7 0.00704 -0.00026 -0.00195
Sn8 0.00089 -0.00068 0.00071
Sn9 0.00184 0.00129 0.00167
Te1 0.04449 0.00101 -0.00014
Te2 -0.00134 -0.00179 -0.00388
Te3 0.00077 0.00049 0.00074
Te4 -0.00126 0.00122 -0.00007
Te5 -0.00028 -0.00045 0.00080
Te6 -0.00055 0.00144 -0.00067
Te7 0.00026 -0.00035 -0.00114
Te8 -0.00006 -0.00035 0.00034
Te9 -0.00002 0.00021 0.00066
Te10 -0.01337 0.00029 -0.00018
Te11 -0.00150 0.00022 -0.00015
Te12 -0.00037 -0.00051 0.00106
Te13 -0.00193 0.00095 0.00097
Te14 0.00038 -0.00010 0.00014
Te15 -0.00346 -0.00070 -0.00078
Te16 0.00005 0.00058 -0.00195
Te17 0.00110 -0.00038 0.00099
Te18 0.00070 -0.00023 0.00110
Te19 -0.01551 -0.00001 0.00019
Te20 -0.00155 0.00163 0.00089
Te21 0.00050 0.00012 -0.00048
Te22 -0.00207 -0.00004 -0.00110
Te23 0.00096 -0.00054 0.00081
Te24 -0.00012 -0.00046 -0.00064
Te25 -0.00066 0.00198 -0.00173
Te26 0.00050 0.00094 0.00122
Te27 -0.00284 0.00068 -0.00089
Pb1 0.00199 -0.00010 0.00164
Pb2 -0.00927 -0.00009 -0.00266
Pb3 0.00249 -0.00088 0.00206

Te1 moved by 0.00001 0.01500 0.00000
Sr1 0.00028 -0.00053 -0.00145
Sr2 -0.00026 0.00058 -0.00081
Sr3 -0.00122 -0.00060 -0.00004
Sn1 -0.00028 -0.00259 0.00321
Sn2 0.00021 0.00797 -0.00180
Sn3 -0.00114 0.00193 -0.00044
Sn4 0.00012 -0.00007 0.00085
Sn5 -0.00091 -0.00224 -0.00207
Sn6 0.00027 -0.00025 0.00059
Sn7 -0.00020 -0.01407 -0.00235
Sn8 -0.00050 -0.00235 0.00201
Sn9 0.00190 0.00082 0.00133
Te1 -0.00018 -0.05031 0.00129
Te2 -0.00129 -0.00166 -0.00373
Te3 0.00071 0.00056 0.00001
Te4 0.00107 0.00369 0.00405
Te5 -0.00029 -0.00043 0.00087
Te6 -0.00077 0.00144 -0.00286
Te7 0.00015 -0.00070 -0.00027
Te8 0.00026 -0.00025 -0.00039
Te9 -0.00001 0.00013 0.00070
Te10 -0.00035 0.01869 0.00048
Te11 -0.00161 0.00018 -0.00014
Te12 -0.00039 -0.00048 0.00113
Te13 0.00066 0.00460 0.00154
Te14 0.00040 -0.00010 0.00016
Te15 -0.00065 0.00286 0.00015
Te16 -0.00016 0.00008 -0.00193
Te17 0.00071 -0.00156 0.00134
Te18 0.00077 -0.00023 0.00094
Te19 0.00084 0.01953 0.00027
Te20 -0.00143 0.00183 0.00111
Te21 0.00063 0.00012 -0.00108
Te22 0.00064 0.00248 -0.00262
Te23 0.00098 -0.00048 0.00065
Te24 -0.00029 -0.00108 0.00142
Te25 -0.00045 0.00280 -0.00064
Te26 0.00002 0.00084 -0.00106
Te27 -0.00287 0.00071 -0.00086
Pb1 0.00206 -0.00006 0.00145
Pb2 0.00014 0.00894 -0.00307
Pb3 0.00245 -0.00075 0.00205

Te1 moved by -0.00001 -0.01500 0.00000
Sr1 0.00025 -0.00013 -0.00180
Sr2 -0.00027 0.00019 -0.00137
Sr3 -0.00118 -0.00013 -0.00084
Sn1 -0.00034 -0.00210 0.00579
Sn2 -0.00039 -0.01290 -0.00212
Sn3 -0.00109 -0.00155 0.00302
Sn4 0.00016 -0.00022 0.00117
Sn5 -0.00089 0.00250 0.00201
Sn6 0.00031 0.00015 -0.00012
Sn7 -0.00011 0.01357 -0.00160
Sn8 -0.00052 0.00095 -0.00043
Sn9 0.00167 0.00174 0.00165
Te1 0.00037 0.05182 -0.00088
Te2 -0.00111 -0.00194 -0.00395
Te3 0.00081 0.00018 0.00136
Te4 0.00100 -0.00147 -0.00401
Te5 -0.00025 -0.00040 0.00077
Te6 -0.00054 0.00082 0.00174
Te7 0.00005 -0.00002 -0.00188
Te8 -0.00024 -0.00073 -0.00008
Te9 -0.00001 0.00030 0.00063
Te10 0.00082 -0.01939 -0.00138
Te11 -0.00152 0.00024 0.00001
Te12 -0.00031 -0.00023 0.00084
Te13 0.00058 -0.00260 0.00036
Te14 0.00033 -0.00005 0.00038
Te15 -0.00090 -0.00405 -0.00235
Te16 -0.00017 0.00123 -0.00184
Te17 0.00076 0.00006 0.00047
Te18 0.00067 -0.00035 0.00135
Te19 0.00009 -0.01819 -0.00041
Te20 -0.00151 0.00150 0.00068
Te21 0.00043 0.00005 0.00110
Te22 0.00066 -0.00228 0.00067
Te23 0.00091 -0.00071 0.00101
Te24 0.00023 0.00067 -0.00290
Te25 -0.00047 0.00118 -0.00175
Te26 -0.00060 0.00216 0.00300
Te27 -0.00273 0.00071 -0.00072
Pb1 0.00195 -0.00009 0.00168
Pb2 0.00057 -0.00946 -0.00127
Pb3 0.00255 -0.00105 0.00201

Te1 moved by 0.00024 0.00292 0.01471
Sr1 0.00020 -0.00029 -0.00181
Sr2 -0.00048 -0.00322 -0.00229
Sr3 -0.00138 0.00319 -0.00151
Sn1 -0.00030 -0.00378 0.00353
Sn2 -0.00005 -0.00197 0.00228
Sn3 -0.00094 0.00018 0.00737
Sn4 0.00012 -0.00019 0.00058
Sn5 -0.00088 -0.00078 -0.00084
Sn6 0.00031 0.00117 -0.00055
Sn7 -0.00045 -0.00260 -0.00319
Sn8 -0.00047 0.00006 0.00067
Sn9 0.00356 0.00099 -0.00167
Te1 -0.00026 -0.00803 -0.04072
Te2 -0.00153 -0.00073 -0.00279
Te3 0.00077 -0.00048 0.00030
Te4 0.00093 0.00334 0.00230
Te5 -0.00029 -0.00043 0.00181
Te6 0.00009 0.00010 -0.00056
Te7 0.00012 -0.00058 -0.00071
Te8 -0.00080 -0.00046 -0.00009
Te9 -0.00034 0.00054 0.00065
Te10 0.00058 0.00192 0.00019
Te11 -0.00173 -0.00003 -0.00002
Te12 -0.00039 0.00045 0.00066
Te13 0.00058 0.00147 0.00212
Te14 -0.00003 0.00025 0.00247
Te15 -0.00359 -0.00016 0.00089
Te16 -0.00017 0.00093 -0.00172
Te17 0.00151 0.00036 0.00213
Te18 0.00043 -0.00071 0.00212
Te19 0.00093 0.00477 0.00039
Te20 -0.00177 0.00102 0.00158
Te21 0.00189 0.00015 0.00970
Te22 0.00045 -0.00206 0.00103
Te23 0.00112 -0.00083 0.00134
Te24 0.00064 0.00088 0.00010
Te25 -0.00099 0.00229 0.01042
Te26 0.00022 0.00073 0.00113
Te27 -0.00264 0.00077 0.00007
Pb1 0.00221 -0.00064 0.00055
Pb2 0.00039 0.00250 0.00039
Pb3 0.00246 -0.00011 0.00169

Te1 moved by -0.00024 -0.00292 -0.01471
Sr1 0.00033 -0.00036 -0.00143
Sr2 -0.00005 0.00407 0.00015
Sr3 -0.00102 -0.00400 0.00065
Sn1 -0.00032 -0.00090 0.00542
Sn2 -0.00011 -0.00205 -0.00628
Sn3 -0.00133 0.00017 -0.00387
Sn4 0.00016 -0.00009 0.00143
Sn5 -0.00091 0.00107 0.00076
Sn6 0.00028 -0.00129 0.00095
Sn7 0.00014 0.00219 -0.00079
Sn8 -0.00055 -0.00147 0.00087
Sn9 0.00004 0.00156 0.00460
Te1 0.00048 0.00974 0.04112
Te2 -0.00089 -0.00290 -0.00494
Te3 0.00075 0.00122 0.00107
Te4 0.00115 -0.00113 -0.00214
Te5 -0.00026 -0.00041 -0.00017
Te6 -0.00139 0.00221 -0.00059
Te7 0.00008 -0.00017 -0.00142
Te8 0.00083 -0.00051 -0.00039
Te9 0.00032 -0.00011 0.00067
Te10 -0.00011 -0.00293 -0.00102
Te11 -0.00141 0.00044 -0.00011
Te12 -0.00031 -0.00119 0.00129
Te13 0.00066 0.00054 -0.00017
Te14 0.00077 -0.00040 -0.00196
Te15 0.00199 -0.00107 -0.00370
Te16 -0.00016 0.00039 -0.00200
Te17 -0.00005 -0.00189 -0.00044
Te18 0.00101 0.00013 0.00014
Te19 -0.00001 -0.00330 -0.00046
Te20 -0.00119 0.00234 0.00018
Te21 -0.00080 0.00005 -0.01008
Te22 0.00085 0.00231 -0.00283
Te23 0.00076 -0.00035 0.00031
Te24 -0.00068 -0.00131 -0.00162
Te25 0.00006 0.00170 -0.01254
Te26 -0.00082 0.00231 0.00081
Te27 -0.00296 0.00065 -0.00167
Pb1 0.00180 0.00052 0.00261
Pb2 0.00033 -0.00403 -0.00478
Pb3 0.00254 -0.00172 0.00237

Te2 moved by 0.01500 0.00000 0.00002
Sr1 0.00027 -0.00033 -0.00180
Sr2 -0.00025 0.00031 -0.00114
Sr3 -0.00119 -0.00028 -0.00050
Sn1 0.00265 -0.00256 -0.00141
Sn2 -0.00010 -0.00188 -0.00182
Sn3 -0.00130 0.00026 0.00155
Sn4 -0.00026 0.00003 0.00146
Sn5 -0.00090 0.00001 0.00000
Sn6 -0.00031 -0.00003 0.00099
Sn7 -0.00020 -0.00022 -0.00185
Sn8 -0.00050 -0.00065 0.00105
Sn9 0.01765 -0.01307 0.00488
Te1 0.00022 0.00075 -0.00009
Te2 -0.05651 -0.00047 -0.00489
Te3 0.00081 0.00038 0.00082
Te4 0.00191 0.00115 0.00055
Te5 -0.00029 -0.00051 0.00085
Te6 -0.00068 0.00120 -0.00062
Te7 0.00135 -0.00021 -0.00084
Te8 0.00005 -0.00047 -0.00026
Te9 0.00006 0.00000 0.00086
Te10 0.00033 -0.00036 -0.00036
Te11 0.00284 -0.00063 -0.00028
Te12 -0.00038 -0.00037 0.00106
Te13 0.00070 0.00102 0.00079
Te14 0.00131 -0.00046 -0.00067
Te15 -0.00074 -0.00058 -0.00101
Te16 0.00174 0.00045 -0.00222
Te17 0.00074 -0.00077 0.00088
Te18 0.00181 -0.00022 -0.00105
Te19 0.00048 0.00069 -0.00012
Te20 0.00665 0.00210 0.00084
Te21 0.00056 0.00012 -0.00006
Te22 0.00064 0.00001 -0.00111
Te23 0.00083 -0.00052 0.00099
Te24 -0.00007 -0.00027 -0.00091
Te25 0.00186 0.00201 -0.00148
Te26 -0.00020 0.00145 0.00115
Te27 -0.00230 0.00114 -0.00048
Pb1 0.01919 0.01286 0.00726
Pb2 0.00021 -0.00082 -0.00233
Pb3 0.00129 -0.00026 0.00136

Te2 moved by -0.01500 0.00000 -0.00002
Sr1 0.00026 -0.00032 -0.00145
Sr2 -0.00029 0.00050 -0.00102
Sr3 -0.00122 -0.00049 -0.00037
Sn1 -0.00335 -0.00214 0.01044
Sn2 -0.00006 -0.00203 -0.00210
Sn3 -0.00095 0.00005 0.00089
Sn4 0.00054 -0.00030 0.00055
Sn5 -0.00091 0.00028 -0.00007
Sn6 0.00089 -0.00008 -0.00054
Sn7 -0.00011 -0.00018 -0.00209
Sn8 -0.00053 -0.00071 0.00049
Sn9 -0.01342 0.01462 -0.00181
Te1 -0.00006 0.00092 0.00054
Te2 0.05338 -0.00300 -0.00335
Te3 0.00071 0.00035 0.00054
Te4 0.00016 0.00104 -0.00039
Te5 -0.00026 -0.00032 0.00080
Te6 -0.00064 0.00109 -0.00049
Te7 -0.00116 -0.00046 -0.00136
Te8 -0.00003 -0.00050 -0.00021
Te9 -0.00009 0.00043 0.00047
Te10 0.00015 -0.00054 -0.00048
Te11 -0.00609 0.00105 0.00009
Te12 -0.00032 -0.00035 0.00088
Te13 0.00054 0.00098 0.00113
Te14 -0.00061 0.00031 0.00125
Te15 -0.00083 -0.00065 -0.00107
Te16 -0.00209 0.00084 -0.00151
Te17 0.00074 -0.00068 0.00094
Te18 -0.00035 -0.00036 0.00337
Te19 0.00046 0.00068 0.00002
Te20 -0.00980 0.00111 0.00094
Te21 0.00053 0.00008 -0.00007
Te22 0.00067 0.00022 -0.00080
Te23 0.00104 -0.00066 0.00068
Te24 0.00001 -0.00015 -0.00058
Te25 -0.00280 0.00190 -0.00086
Te26 -0.00038 0.00153 0.00084
Te27 -0.00331 0.00026 -0.00110
Pb1 -0.01468 -0.01205 -0.00376
Pb2 0.00050 -0.00078 -0.00204
Pb3 0.00375 -0.00151 0.00266

Te2 moved by 0.00001 0.01500 0.00000
Sr1 0.00025 -0.00054 -0.00148
Sr2 -0.00034 0.00087 -0.00142
Sr3 -0.00129 -0.00050 -0.00079
Sn1 -0.00010 0.00303 0.00475
Sn2 -0.00004 -0.00203 -0.00237
Sn3 -0.00108 0.00017 -0.00098
Sn4 0.00021 -0.00176 0.00395
Sn5 -0.00097 0.00012 0.00182
Sn6 0.00030 -0.00165 -0.00361
Sn7 -0.00014 -0.00042 -0.00158
Sn8 -0.00051 -0.00077 0.00060
Sn9 -0.01067 0.01792 -0.00066
Te1 0.00007 0.00098 0.00131
Te2 -0.00065 -0.06382 -0.00936
Te3 0.00077 0.00053 0.00034
Te4 0.00103 0.00178 -0.00045
Te5 -0.00101 0.00080 -0.00050
Te6 -0.00060 0.00102 -0.00056
Te7 -0.00030 0.00125 -0.00647
Te8 0.00004 -0.00046 -0.00053
Te9 0.00026 0.00039 0.00017
Te10 0.00024 -0.00015 -0.00118
Te11 -0.00078 0.01260 -0.00253
Te12 -0.00039 -0.00033 0.00099
Te13 0.00063 0.00124 0.00016
Te14 -0.00117 0.00115 0.00418
Te15 -0.00079 -0.00055 -0.00234
Te16 -0.00022 0.00345 -0.00161
Te17 0.00071 -0.00071 0.00139
Te18 0.00152 0.00037 0.00127
Te19 0.00043 0.00064 -0.00013
Te20 -0.00212 0.01563 0.00257
Te21 0.00062 0.00001 0.00071
Te22 0.00061 0.00023 -0.00015
Te23 0.00058 -0.00047 0.00071
Te24 -0.00007 -0.00027 -0.00018
Te25 -0.00049 0.00393 0.00421
Te26 -0.00035 0.00167 0.00101
Te27 -0.00228 0.00087 0.00031
Pb1 0.01547 0.01478 0.00806
Pb2 0.00036 -0.00082 -0.00194
Pb3 0.00224 -0.01015 0.00234

Te2 moved by -0.00001 -0.01500 0.00000
Sr1 0.00028 -0.00011 -0.00176
Sr2 -0.00019 -0.00006 -0.00074
Sr3 -0.00112 -0.00026 -0.00008
Sn1 -0.00051 -0.00772 0.00427
Sn2 -0.00013 -0.00188 -0.00154
Sn3 -0.00117 0.00016 0.00341
Sn4 0.00007 0.00148 -0.00193
Sn5 -0.00083 0.00016 -0.00190
Sn6 0.00029 0.00155 0.00403
Sn7 -0.00017 0.00001 -0.00236
Sn8 -0.00051 -0.00060 0.00094
Sn9 0.01500 -0.01653 0.00372
Te1 0.00010 0.00069 -0.00085
Te2 -0.00311 0.06048 0.00106
Te3 0.00075 0.00021 0.00102
Te4 0.00105 0.00042 0.00059
Te5 0.00046 -0.00164 0.00216
Te6 -0.00072 0.00127 -0.00055
Te7 0.00049 -0.00193 0.00428
Te8 -0.00001 -0.00051 0.00006
Te9 -0.00028 0.00003 0.00117
Te10 0.00023 -0.00075 0.00034
Te11 -0.00237 -0.01208 0.00240
Te12 -0.00031 -0.00040 0.00095
Te13 0.00061 0.00077 0.00176
Te14 0.00189 -0.00131 -0.00362
Te15 -0.00077 -0.00068 0.00026
Te16 -0.00012 -0.00217 -0.00212
Te17 0.00077 -0.00074 0.00043
Te18 -0.00008 -0.00095 0.00100
Te19 0.00050 0.00073 0.00003
Te20 -0.00084 -0.01240 -0.00073
Te21 0.00046 0.00019 -0.00083
Te22 0.00069 0.00000 -0.00176
Te23 0.00130 -0.00071 0.00097
Te24 0.00001 -0.00015 -0.00131
Te25 -0.00044 0.00001 -0.00654
Te26 -0.00023 0.00132 0.00098
Te27 -0.00332 0.00055 -0.00189
Pb1 -0.01080 -0.01401 -0.00454
Pb2 0.00035 -0.00079 -0.00242
Pb3 0.00276 0.00835 0.00167

Te2 moved by 0.00024 0.00292 0.01471
Sr1 0.00031 -0.00009 -0.00204
Sr2 -0.00030 0.00050 -0.00164
Sr3 -0.00129 -0.00070 -0.00136
Sn1 -0.00282 -0.00216 0.04902
Sn2 -0.00009 -0.00217 -0.00176
Sn3 -0.00097 -0.00120 0.00070
Sn4 0.00023 -0.00017 0.00367
Sn5 -0.00082 0.00141 0.00044
Sn6 0.00027 -0.00125 0.00078
Sn7 -0.00011 0.00003 -0.00152
Sn8 -0.00049 -0.00064 0.00122
Sn9 -0.00037 0.00657 0.00208
Te1 0.00013 0.00098 0.00150
Te2 -0.00260 -0.01919 -0.07759
Te3 0.00076 0.00030 0.00144
Te4 0.00077 0.00124 0.00920
Te5 0.00100 -0.00193 0.00238
Te6 -0.00064 0.00108 -0.00112
Te7 -0.00016 -0.00011 -0.00033
Te8 0.00002 -0.00042 -0.00015
Te9 0.00005 -0.00013 0.00188
Te10 0.00018 -0.00055 0.00028
Te11 -0.00105 0.00591 -0.00210
Te12 -0.00031 -0.00027 0.00131
Te13 0.00060 0.00109 0.00026
Te14 0.00014 0.00125 0.00449
Te15 -0.00061 -0.00081 -0.00278
Te16 -0.00023 0.00176 -0.00250
Te17 0.00066 -0.00084 0.00119
Te18 -0.00024 0.00075 0.00775
Te19 0.00043 0.00060 -0.00011
Te20 -0.00154 0.00311 0.00129
Te21 0.00050 0.00009 0.00126
Te22 0.00066 0.00008 -0.00120
Te23 0.00101 -0.00026 0.00099
Te24 0.00006 -0.00002 -0.00181
Te25 -0.00048 0.00430 0.00188
Te26 -0.00049 0.00168 0.00232
Te27 -0.00266 0.00093 0.00038
Pb1 0.00740 0.00376 0.00486
Pb2 0.00039 -0.00091 -0.00528
Pb3 0.00268 -0.00362 0.00074

Te2 moved by -0.00024 -0.00292 -0.01471
Sr1 0.00022 -0.00056 -0.00121
Sr2 -0.00024 0.00030 -0.00051
Sr3 -0.00112 -0.00007 0.00049
Sn1 0.00237 -0.00244 -0.04308
Sn2 -0.00007 -0.00176 -0.00218
Sn3 -0.00129 0.00151 0.00169
Sn4 0.00004 -0.00008 -0.00170
Sn5 -0.00098 -0.00112 -0.00057
Sn6 0.00031 0.00114 -0.00041
Sn7 -0.00020 -0.00044 -0.00244
Sn8 -0.00054 -0.00072 0.00028
Sn9 0.00389 -0.00398 0.00084
Te1 0.00005 0.00072 -0.00102
Te2 -0.00002 0.01518 0.07285
Te3 0.00076 0.00043 -0.00008
Te4 0.00130 0.00096 -0.00916
Te5 -0.00151 0.00105 -0.00068
Te6 -0.00068 0.00120 0.00000
Te7 0.00036 -0.00065 -0.00181
Te8 0.00001 -0.00055 -0.00032
Te9 -0.00009 0.00058 -0.00054
Te10 0.00030 -0.00037 -0.00110
Te11 -0.00210 -0.00550 0.00199
Te12 -0.00040 -0.00044 0.00064
Te13 0.00064 0.00090 0.00169
Te14 0.00061 -0.00133 -0.00389
Te15 -0.00097 -0.00042 0.00070
Te16 -0.00010 -0.00047 -0.00119
Te17 0.00083 -0.00061 0.00065
Te18 0.00162 -0.00136 -0.00531
Te19 0.00050 0.00078 0.00003
Te20 -0.00141 0.00035 0.00055
Te21 0.00059 0.00010 -0.00140
Te22 0.00065 0.00015 -0.00068
Te23 0.00088 -0.00094 0.00066
Te24 -0.00011 -0.00040 0.00031
Te25 -0.00046 -0.00035 -0.00427
Te26 -0.00009 0.00130 -0.00034
Te27 -0.00293 0.00049 -0.00197
Pb1 -0.00326 -0.00367 -0.00177
Pb2 0.00033 -0.00069 0.00096
Pb3 0.00231 0.00177 0.00335

Te3 moved by 0.01500 0.00000 0.00002
Sr1 0.02502 0.00204 -0.00252
Sr2 -0.00025 0.00042 -0.00108
Sr3 0.02482 0.00055 -0.00018
Sn1 -0.00038 -0.00232 0.00452
Sn2 -0.00008 -0.00199 -0.00196
Sn3 -0.00116 0.00019 0.00122
Sn4 0.00014 -0.00013 0.00081
Sn5 -0.00134 0.00027 0.00012
Sn6 0.00020 -0.00009 0.00020
Sn7 -0.00016 -0.00025 -0.00253
Sn8 -0.00057 -0.00079 0.00077
Sn9 0.00176 0.00131 0.00155
Te1 0.00008 0.00079 0.00024
Te2 -0.00115 -0.00179 -0.00385
Te3 -0.05942 -0.00487 -0.00136
Te4 0.00128 0.00106 -0.00005
Te5 -0.00018 -0.00031 0.00058
Te6 -0.00019 0.00096 -0.00072
Te7 0.00023 -0.00037 -0.00108
Te8 0.00204 0.00072 0.00246
Te9 -0.00017 0.00034 0.00078
Te10 -0.00001 -0.00001 -0.00094
Te11 -0.00156 0.00027 0.00017
Te12 0.00002 -0.00048 0.00091
Te13 0.00085 0.00104 0.00142
Te14 0.00039 -0.00008 0.00048
Te15 -0.00069 -0.00031 -0.00150
Te16 -0.00017 0.00067 -0.00184
Te17 0.00030 -0.00066 0.00097
Te18 0.00059 -0.00030 0.00110
Te19 0.00039 0.00067 -0.00008
Te20 -0.00148 0.00163 0.00095
Te21 0.00105 -0.00018 0.00000
Te22 0.00064 0.00014 -0.00096
Te23 0.00185 -0.00044 0.00051
Te24 0.00452 -0.00026 0.00047
Te25 -0.00044 0.00199 -0.00116
Te26 0.00145 0.00149 0.00098
Te27 -0.00287 0.00079 -0.00063
Pb1 0.00200 -0.00009 0.00148
Pb2 0.00027 -0.00070 -0.00214
Pb3 0.00239 -0.00091 0.00196

Te3 moved by -0.01500 0.00000 -0.00002
Sr1 -0.02446 -0.00166 -0.00113
Sr2 -0.00028 0.00039 -0.00109
Sr3 -0.02722 -0.00241 -0.00106
Sn1 -0.00024 -0.00238 0.00447
Sn2 -0.00008 -0.00192 -0.00196
Sn3 -0.00109 0.00016 0.00121
Sn4 0.00013 -0.00015 0.00120
Sn5 -0.00047 -0.00002 -0.00018
Sn6 0.00038 0.00000 0.00024
Sn7 -0.00015 -0.00013 -0.00145
Sn8 -0.00046 -0.00057 0.00077
Sn9 0.00182 0.00125 0.00142
Te1 0.00009 0.00089 0.00020
Te2 -0.00125 -0.00181 -0.00384
Te3 0.06095 0.00567 0.00371
Te4 0.00080 0.00114 0.00007
Te5 -0.00036 -0.00053 0.00103
Te6 -0.00112 0.00133 -0.00037
Te7 -0.00003 -0.00035 -0.00107
Te8 -0.00204 -0.00164 -0.00288
Te9 0.00013 0.00013 0.00052
Te10 0.00049 -0.00090 0.00001
Te11 -0.00158 0.00014 -0.00031
Te12 -0.00072 -0.00026 0.00105
Te13 0.00039 0.00096 0.00051
Te14 0.00034 -0.00008 0.00002
Te15 -0.00087 -0.00091 -0.00054
Te16 -0.00016 0.00062 -0.00189
Te17 0.00117 -0.00079 0.00086
Te18 0.00086 -0.00027 0.00118
Te19 0.00055 0.00069 -0.00002
Te20 -0.00146 0.00169 0.00086
Te21 0.00003 0.00039 -0.00013
Te22 0.00066 0.00008 -0.00094
Te23 0.00003 -0.00074 0.00120
Te24 -0.00460 -0.00015 -0.00212
Te25 -0.00049 0.00199 -0.00113
Te26 -0.00202 0.00143 0.00103
Te27 -0.00273 0.00058 -0.00098
Pb1 0.00200 -0.00006 0.00167
Pb2 0.00045 -0.00093 -0.00218
Pb3 0.00262 -0.00088 0.00208

Te3 moved by 0.00001 0.01500 0.00000
Sr1 0.00245 0.02633 -0.01028
Sr2 -0.00031 -0.00138 -0.00103
Sr3 0.00060 0.02672 0.00732
Sn1 -0.00033 -0.00231 0.00491
Sn2 -0.00006 -0.00237 -0.00191
Sn3 -0.00115 -0.00012 0.00169
Sn4 0.00011 -0.00006 0.00052
Sn5 -0.00095 0.00011 0.00008
Sn6 0.00029 -0.00017 0.00021
Sn7 -0.00028 0.00019 -0.00418
Sn8 -0.00050 -0.00088 0.00046
Sn9 0.00165 0.00114 0.00186
Te1 -0.00004 0.00103 -0.00068
Te2 -0.00119 -0.00164 -0.00395
Te3 -0.00457 -0.07089 0.00109
Te4 0.00105 0.00131 -0.00112
Te5 0.00004 -0.00039 0.00020
Te6 0.00002 0.00028 -0.00265
Te7 0.00015 -0.00023 -0.00104
Te8 0.00048 0.00167 0.00603
Te9 -0.00026 0.00046 -0.00047
Te10 0.00052 -0.00077 -0.00063
Te11 -0.00157 0.00010 -0.00003
Te12 -0.00031 0.00517 0.00177
Te13 0.00069 0.00109 0.00210
Te14 0.00035 0.00006 0.00091
Te15 -0.00034 -0.00197 0.00110
Te16 -0.00017 0.00054 -0.00145
Te17 0.00040 -0.00085 0.00090
Te18 0.00052 -0.00020 0.00114
Te19 0.00036 0.00060 0.00080
Te20 -0.00148 0.00172 0.00104
Te21 0.00049 0.00518 -0.00095
Te22 0.00069 0.00025 -0.00104
Te23 0.00104 -0.00127 0.00109
Te24 0.00048 0.00662 -0.00090
Te25 -0.00041 0.00192 -0.00159
Te26 -0.00062 0.00348 -0.00472
Te27 -0.00284 0.00122 0.00048
Pb1 0.00210 -0.00015 0.00131
Pb2 0.00035 -0.00080 -0.00029
Pb3 0.00254 -0.00074 0.00193

Te3 moved by -0.00001 -0.01500 0.00000
Sr1 -0.00185 -0.02627 0.00662
Sr2 -0.00022 0.00219 -0.00112
Sr3 -0.00306 -0.02825 -0.00858
Sn1 -0.00029 -0.00239 0.00407
Sn2 -0.00011 -0.00153 -0.00201
Sn3 -0.00110 0.00047 0.00074
Sn4 0.00016 -0.00021 0.00148
Sn5 -0.00086 0.00014 -0.00014
Sn6 0.00029 0.00007 0.00023
Sn7 -0.00003 -0.00057 0.00021
Sn8 -0.00052 -0.00048 0.00107
Sn9 0.00194 0.00141 0.00109
Te1 0.00021 0.00065 0.00112
Te2 -0.00122 -0.00196 -0.00374
Te3 0.00607 0.07167 0.00128
Te4 0.00102 0.00090 0.00115
Te5 -0.00059 -0.00043 0.00145
Te6 -0.00134 0.00201 0.00153
Te7 0.00005 -0.00050 -0.00110
Te8 -0.00044 -0.00263 -0.00645
Te9 0.00024 -0.00008 0.00184
Te10 -0.00004 -0.00013 -0.00028
Te11 -0.00157 0.00030 -0.00011
Te12 -0.00039 -0.00580 0.00017
Te13 0.00055 0.00090 -0.00018
Te14 0.00039 -0.00023 -0.00037
Te15 -0.00122 0.00075 -0.00318
Te16 -0.00016 0.00075 -0.00228
Te17 0.00108 -0.00060 0.00093
Te18 0.00092 -0.00037 0.00113
Te19 0.00057 0.00076 -0.00089
Te20 -0.00147 0.00161 0.00077
Te21 0.00059 -0.00507 0.00081
Te22 0.00062 -0.00003 -0.00086
Te23 0.00086 0.00009 0.00052
Te24 -0.00055 -0.00704 -0.00078
Te25 -0.00052 0.00206 -0.00070
Te26 0.00003 -0.00051 0.00673
Te27 -0.00277 0.00025 -0.00204
Pb1 0.00191 0.00000 0.00183
Pb2 0.00036 -0.00083 -0.00403
Pb3 0.00244 -0.00105 0.00213

Te3 moved by 0.00024 0.00292 0.01471
Sr1 -0.00006 -0.00007 0.00065
Sr2 -0.00024 0.00005 -0.00127
Sr3 0.00035 0.00910 0.00460
Sn1 -0.00030 -0.00158 0.00376
Sn2 -0.00005 -0.00195 -0.00203
Sn3 -0.00118 0.00089 0.00112
Sn4 0.00009 -0.00084 -0.00038
Sn5 -0.00090 0.00043 -0.00358
Sn6 0.00030 -0.00008 -0.00023
Sn7 -0.00028 -0.00388 -0.00238
Sn8 -0.00055 -0.00147 0.00045
Sn9 0.00175 0.00196 0.00115
Te1 0.00000 0.00021 -0.00021
Te2 -0.00107 -0.00210 -0.00304
Te3 -0.00369 -0.01352 -0.09407
Te4 0.00105 0.00029 0.00088
Te5 -0.00008 -0.00020 0.00171
Te6 -0.00091 -0.00054 0.00009
Te7 0.00019 -0.00037 0.00173
Te8 0.00168 0.00399 0.00444
Te9 0.00015 -0.00060 0.00353
Te10 -0.00004 0.00112 0.01136
Te11 -0.00142 0.00094 0.00131
Te12 -0.00036 0.00004 -0.00030
Te13 0.00082 0.00177 0.00282
Te14 0.00059 0.00002 0.00130
Te15 -0.00139 0.00016 0.00001
Te16 -0.00016 0.00058 -0.00113
Te17 0.00110 -0.00023 0.00043
Te18 0.00030 -0.00066 0.00111
Te19 0.00044 0.00127 -0.00036
Te20 -0.00140 0.00125 0.00132
Te21 0.00065 0.00185 -0.00136
Te22 0.00068 0.00008 -0.00099
Te23 -0.00004 -0.00091 0.00780
Te24 0.00177 0.00016 0.05600
Te25 -0.00049 0.00200 -0.00093
Te26 -0.00002 -0.00164 0.00310
Te27 -0.00277 0.00252 0.00297
Pb1 0.00207 -0.00062 0.00038
Pb2 0.00037 0.00177 -0.00197
Pb3 0.00304 -0.00119 0.00026

Te3 moved by -0.00024 -0.00292 -0.01471
Sr1 0.00057 -0.00071 -0.00380
Sr2 -0.00029 0.00076 -0.00090
Sr3 -0.00279 -0.01001 -0.00538
Sn1 -0.00032 -0.00311 0.00521
Sn2 -0.00011 -0.00196 -0.00189
Sn3 -0.00107 -0.00054 0.00130
Sn4 0.00019 0.00056 0.00238
Sn5 -0.00091 -0.00018 0.00335
Sn6 0.00028 -0.00001 0.00067
Sn7 -0.00003 0.00345 -0.00161
Sn8 -0.00048 0.00012 0.00109
Sn9 0.00184 0.00058 0.00181
Te1 0.00017 0.00146 0.00065
Te2 -0.00134 -0.00150 -0.00466
Te3 0.00503 0.01459 0.09103
Te4 0.00103 0.00193 -0.00084
Te5 -0.00046 -0.00063 -0.00007
Te6 -0.00042 0.00282 -0.00117
Te7 0.00001 -0.00035 -0.00380
Te8 -0.00160 -0.00489 -0.00471
Te9 -0.00020 0.00109 -0.00223
Te10 0.00049 -0.00200 -0.01178
Te11 -0.00172 -0.00054 -0.00146
Te12 -0.00035 -0.00079 0.00222
Te13 0.00042 0.00022 -0.00088
Te14 0.00014 -0.00017 -0.00078
Te15 -0.00017 -0.00138 -0.00207
Te16 -0.00017 0.00070 -0.00260
Te17 0.00039 -0.00123 0.00138
Te18 0.00114 0.00007 0.00117
Te19 0.00049 0.00009 0.00026
Te20 -0.00154 0.00207 0.00049
Te21 0.00043 -0.00164 0.00121
Te22 0.00062 0.00014 -0.00091
Te23 0.00195 -0.00028 -0.00627
Te24 -0.00159 -0.00066 -0.05355
Te25 -0.00044 0.00199 -0.00135
Te26 -0.00061 0.00461 -0.00102
Te27 -0.00282 -0.00119 -0.00464
Pb1 0.00195 0.00047 0.00276
Pb2 0.00034 -0.00337 -0.00237
Pb3 0.00196 -0.00060 0.00380

Te4 moved by 0.01500 0.00000 0.00002
Sr1 0.00024 -0.00031 -0.00162
Sr2 -0.00029 0.00045 -0.00107
Sr3 -0.00134 -0.00045 -0.00049
Sn1 -0.00036 -0.00237 0.00501
Sn2 -0.00117 -0.00197 -0.00194
Sn3 0.00208 -0.00327 0.00124
Sn4 -0.00091 -0.00011 0.00101
Sn5 0.00727 0.00311 -0.00005
Sn6 -0.00065 -0.00007 0.00025
Sn7 -0.00120 -0.00015 -0.00198
Sn8 -0.00709 -0.00049 0.00072
Sn9 0.00151 0.00135 0.00130
Te1 0.00238 0.00086 0.00005
Te2 -0.00033 -0.00181 -0.00414
Te3 0.00100 0.00038 0.00068
Te4 -0.03877 0.00186 -0.00022
Te5 -0.00032 -0.00050 0.00098
Te6 -0.00076 0.00112 -0.00057
Te7 0.00148 -0.00028 -0.00069
Te8 -0.00009 -0.00054 -0.00025
Te9 -0.00004 0.00023 0.00070
Te10 0.00231 -0.00052 -0.00055
Te11 -0.00161 0.00024 -0.00007
Te12 -0.00031 -0.00038 0.00099
Te13 0.01346 0.00061 0.00101
Te14 0.00034 -0.00003 0.00033
Te15 -0.00103 -0.00055 -0.00072
Te16 0.00186 0.00066 -0.00175
Te17 0.00064 -0.00075 0.00085
Te18 0.00080 -0.00031 0.00101
Te19 0.00362 0.00072 -0.00012
Te20 -0.00149 0.00170 0.00089
Te21 0.00084 0.00006 -0.00032
Te22 0.01370 0.00021 -0.00091
Te23 0.00092 -0.00059 0.00083
Te24 -0.00024 -0.00013 -0.00075
Te25 0.00102 0.00184 -0.00085
Te26 0.00003 0.00132 0.00145
Te27 -0.00279 0.00073 -0.00077
Pb1 0.00184 -0.00017 0.00137
Pb2 0.00096 -0.00078 -0.00279
Pb3 0.00248 -0.00093 0.00196

Te4 moved by -0.01500 0.00000 -0.00002
Sr1 0.00029 -0.00034 -0.00162
Sr2 -0.00025 0.00035 -0.00109
Sr3 -0.00107 -0.00032 -0.00039
Sn1 -0.00026 -0.00232 0.00403
Sn2 0.00101 -0.00195 -0.00198
Sn3 -0.00416 0.00286 0.00121
Sn4 0.00119 -0.00017 0.00099
Sn5 -0.00892 -0.00187 0.00002
Sn6 0.00124 -0.00002 0.00018
Sn7 0.00089 -0.00024 -0.00197
Sn8 0.00609 -0.00087 0.00081
Sn9 0.00208 0.00120 0.00165
Te1 -0.00222 0.00078 0.00036
Te2 -0.00208 -0.00179 -0.00360
Te3 0.00052 0.00035 0.00067
Te4 0.04064 0.00012 0.00014
Te5 -0.00023 -0.00034 0.00067
Te6 -0.00056 0.00116 -0.00054
Te7 -0.00128 -0.00039 -0.00140
Te8 0.00012 -0.00043 -0.00022
Te9 0.00002 0.00020 0.00064
Te10 -0.00185 -0.00035 -0.00033
Te11 -0.00153 0.00016 -0.00007
Te12 -0.00039 -0.00035 0.00095
Te13 -0.01226 0.00148 0.00091
Te14 0.00040 -0.00012 0.00021
Te15 -0.00054 -0.00070 -0.00134
Te16 -0.00219 0.00063 -0.00197
Te17 0.00084 -0.00070 0.00096
Te18 0.00064 -0.00027 0.00127
Te19 -0.00270 0.00065 0.00001
Te20 -0.00145 0.00162 0.00091
Te21 0.00024 0.00014 0.00018
Te22 -0.01245 -0.00008 -0.00100
Te23 0.00096 -0.00059 0.00083
Te24 0.00019 -0.00027 -0.00073
Te25 -0.00195 0.00208 -0.00141
Te26 -0.00063 0.00166 0.00064
Te27 -0.00282 0.00069 -0.00082
Pb1 0.00217 0.00003 0.00175
Pb2 -0.00024 -0.00082 -0.00159
Pb3 0.00252 -0.00086 0.00209

Te4 moved by 0.00001 0.01500 0.00000
Sr1 0.00027 -0.00060 -0.00152
Sr2 -0.00028 0.00023 -0.00118
Sr3 -0.00121 -0.00012 -0.00041
Sn1 -0.00032 -0.00115 0.00519
Sn2 -0.00004 -0.00377 -0.00429
Sn3 -0.00326 0.00449 0.00044
Sn4 0.00015 -0.00201 -0.00058
Sn5 0.00110 0.01164 0.00024
Sn6 0.00022 -0.00171 0.00184
Sn7 -0.00009 -0.00174 0.00038
Sn8 -0.00032 -0.01395 0.00061
Sn9 0.00153 0.00078 0.00220
Te1 -0.00003 0.00341 0.00200
Te2 -0.00114 -0.00112 -0.00386
Te3 0.00072 0.00057 -0.00019
Te4 0.00175 -0.04490 -0.00119
Te5 -0.00025 -0.00037 0.00035
Te6 -0.00050 0.00096 -0.00049
Te7 0.00008 0.00122 0.00226
Te8 -0.00007 -0.00064 -0.00064
Te9 -0.00003 0.00013 0.00070
Te10 0.00000 0.00181 -0.00137
Te11 -0.00160 0.00041 -0.00016
Te12 -0.00038 -0.00020 0.00092
Te13 0.00072 0.01749 -0.00005
Te14 0.00025 -0.00005 0.00058
Te15 -0.00069 -0.00078 -0.00224
Te16 -0.00012 0.00325 -0.00174
Te17 0.00064 -0.00090 0.00147
Te18 0.00081 -0.00018 0.00125
Te19 0.00038 0.00454 -0.00010
Te20 -0.00138 0.00192 0.00097
Te21 0.00045 0.00027 0.00076
Te22 0.00028 0.01680 -0.00027
Te23 0.00096 -0.00056 0.00074
Te24 0.00008 -0.00053 0.00023
Te25 -0.00042 0.00349 -0.00313
Te26 -0.00046 0.00197 0.00087
Te27 -0.00281 0.00068 -0.00085
Pb1 0.00212 -0.00030 0.00076
Pb2 0.00043 0.00048 -0.00244
Pb3 0.00249 -0.00098 0.00199

Te4 moved by -0.00001 -0.01500 0.00000
Sr1 0.00026 -0.00004 -0.00172
Sr2 -0.00025 0.00057 -0.00099
Sr3 -0.00120 -0.00064 -0.00048
Sn1 -0.00029 -0.00355 0.00389
Sn2 -0.00012 -0.00015 0.00033
Sn3 0.00116 -0.00504 0.00200
Sn4 0.00013 0.00173 0.00261
Sn5 -0.00280 -0.01021 -0.00024
Sn6 0.00036 0.00163 -0.00138
Sn7 -0.00022 0.00136 -0.00438
Sn8 -0.00070 0.01263 0.00093
Sn9 0.00205 0.00177 0.00076
Te1 0.00020 -0.00175 -0.00154
Te2 -0.00126 -0.00248 -0.00388
Te3 0.00080 0.00016 0.00157
Te4 0.00006 0.04690 0.00108
Te5 -0.00030 -0.00047 0.00130
Te6 -0.00082 0.00132 -0.00064
Te7 0.00012 -0.00189 -0.00442
Te8 0.00009 -0.00033 0.00018
Te9 0.00000 0.00030 0.00063
Te10 0.00047 -0.00271 0.00054
Te11 -0.00154 -0.00001 0.00002
Te12 -0.00032 -0.00052 0.00104
Te13 0.00053 -0.01544 0.00198
Te14 0.00049 -0.00010 -0.00005
Te15 -0.00088 -0.00047 0.00015
Te16 -0.00021 -0.00198 -0.00200
Te17 0.00085 -0.00054 0.00035
Te18 0.00063 -0.00040 0.00103
Te19 0.00054 -0.00318 0.00001
Te20 -0.00156 0.00141 0.00083
Te21 0.00062 -0.00006 -0.00087
Te22 0.00103 -0.01672 -0.00163
Te23 0.00093 -0.00063 0.00093
Te24 -0.00013 0.00013 -0.00174
Te25 -0.00050 0.00040 0.00084
Te26 -0.00013 0.00101 0.00124
Te27 -0.00279 0.00073 -0.00074
Pb1 0.00188 0.00016 0.00239
Pb2 0.00030 -0.00209 -0.00198
Pb3 0.00251 -0.00080 0.00206

Te4 moved by 0.00024 0.00292 0.01471
Sr1 0.00025 0.00028 -0.00183
Sr2 -0.00033 -0.00029 -0.00132
Sr3 -0.00130 -0.00035 -0.00239
Sn1 0.00007 -0.00207 0.00999
Sn2 -0.00006 -0.00391 -0.00267
Sn3 -0.00156 0.00134 0.00500
Sn4 -0.00001 -0.00133 0.00073
Sn5 -0.00051 0.00138 0.00508
Sn6 0.00014 -0.00024 0.00063
Sn7 -0.00012 0.00086 -0.00177
Sn8 -0.00062 -0.00365 -0.00012
Sn9 0.00195 0.00387 0.00076
Te1 0.00018 0.00526 0.00193
Te2 -0.00074 -0.00218 0.00550
Te3 0.00070 -0.00070 0.00158
Te4 0.00047 -0.00897 -0.05953
Te5 -0.00026 -0.00037 0.00160
Te6 -0.00042 0.00069 -0.00103
Te7 0.00038 0.00073 0.00261
Te8 -0.00059 -0.00086 -0.00054
Te9 -0.00013 0.00033 0.00099
Te10 0.00016 -0.00358 0.00075
Te11 -0.00167 0.00103 -0.00039
Te12 -0.00037 -0.00027 0.00104
Te13 0.00082 0.00527 0.00197
Te14 0.00039 -0.00002 0.00131
Te15 -0.00057 -0.00356 -0.00143
Te16 0.00001 0.00143 -0.00122
Te17 0.00062 -0.00017 0.00075
Te18 0.00062 -0.00033 0.00187
Te19 0.00050 0.00167 0.00063
Te20 -0.00163 0.00088 0.00046
Te21 0.00029 0.00141 0.00135
Te22 0.00083 0.00326 0.00036
Te23 0.00097 -0.00061 0.00112
Te24 0.00101 0.00267 -0.00103
Te25 -0.00043 0.00304 0.00035
Te26 -0.00126 0.00178 0.01069
Te27 -0.00298 0.00068 -0.00039
Pb1 0.00198 -0.00224 -0.00021
Pb2 0.00067 -0.00117 0.01520
Pb3 0.00253 -0.00097 0.00166

Te4 moved by -0.00024 -0.00292 -0.01471
Sr1 0.00028 -0.00094 -0.00141
Sr2 -0.00021 0.00110 -0.00084
Sr3 -0.00110 -0.00041 0.00154
Sn1 -0.00068 -0.00264 -0.00034
Sn2 -0.00010 0.00002 -0.00125
Sn3 -0.00070 -0.00107 -0.00263
Sn4 0.00028 0.00106 0.00129
Sn5 -0.00128 -0.00103 -0.00526
Sn6 0.00044 0.00012 -0.00020
Sn7 -0.00020 -0.00128 -0.00218
Sn8 -0.00040 0.00228 0.00163
Sn9 0.00165 -0.00131 0.00220
Te1 -0.00002 -0.00365 -0.00161
Te2 -0.00168 -0.00143 -0.01305
Te3 0.00082 0.00145 -0.00025
Te4 0.00161 0.01110 0.06040
Te5 -0.00029 -0.00047 0.00004
Te6 -0.00091 0.00160 -0.00007
Te7 -0.00017 -0.00143 -0.00454
Te8 0.00063 -0.00010 0.00007
Te9 0.00010 0.00010 0.00035
Te10 0.00032 0.00272 -0.00168
Te11 -0.00147 -0.00061 0.00025
Te12 -0.00033 -0.00045 0.00091
Te13 0.00042 -0.00334 -0.00004
Te14 0.00035 -0.00013 -0.00077
Te15 -0.00100 0.00237 -0.00059
Te16 -0.00034 -0.00014 -0.00247
Te17 0.00086 -0.00128 0.00107
Te18 0.00082 -0.00024 0.00041
Te19 0.00043 -0.00031 -0.00075
Te20 -0.00132 0.00244 0.00135
Te21 0.00080 -0.00123 -0.00152
Te22 0.00047 -0.00295 -0.00226
Te23 0.00092 -0.00057 0.00053
Te24 -0.00108 -0.00312 -0.00042
Te25 -0.00050 0.00098 -0.00251
Te26 0.00069 0.00120 -0.00884
Te27 -0.00263 0.00073 -0.00120
Pb1 0.00203 0.00209 0.00333
Pb2 0.00004 -0.00039 -0.02105
Pb3 0.00247 -0.00082 0.00239

Te5 moved by 0.01500 0.00000 0.00002
Sr1 -0.00002 -0.00227 -0.00193
Sr2 -0.00054 0.00237 -0.00141
Sr3 -0.00108 -0.00045 -0.00212
Sn1 -0.00017 -0.00280 0.00413
Sn2 -0.00010 -0.00177 -0.00198
Sn3 -0.00105 0.00021 0.00213
Sn4 0.00016 -0.00017 0.00124
Sn5 -0.00086 0.00010 -0.00006
Sn6 0.00047 0.00041 -0.00009
Sn7 -0.00015 -0.00035 -0.00195
Sn8 -0.00045 -0.00066 0.00099
Sn9 0.00170 0.00140 0.00030
Te1 0.00009 0.00082 0.00020
Te2 -0.00122 -0.00255 -0.00239
Te3 0.00085 0.00068 0.00080
Te4 0.00100 0.00112 0.00003
Te5 -0.04971 -0.00021 -0.00933
Te6 -0.00037 0.00115 0.00035
Te7 0.00019 -0.00029 -0.00116
Te8 0.00000 -0.00059 -0.00031
Te9 0.02496 -0.01183 0.00608
Te10 0.00025 -0.00039 -0.00021
Te11 -0.00154 0.00022 -0.00039
Te12 0.00039 -0.00039 0.00020
Te13 0.00061 0.00104 0.00087
Te14 -0.00528 0.01131 0.00017
Te15 -0.00079 -0.00062 -0.00114
Te16 -0.00009 0.00055 -0.00212
Te17 0.00080 -0.00061 0.00078
Te18 0.02537 0.01151 0.00667
Te19 0.00050 0.00063 -0.00051
Te20 -0.00152 0.00224 0.00227
Te21 0.00064 -0.00016 -0.00006
Te22 0.00060 0.00006 -0.00100
Te23 -0.00505 -0.01179 0.00074
Te24 -0.00009 -0.00023 -0.00107
Te25 -0.00052 0.00199 -0.00346
Te26 -0.00029 0.00151 0.00107
Te27 0.00834 0.00062 -0.00030
Pb1 0.00156 0.00046 0.00293
Pb2 0.00034 -0.00084 -0.00226
Pb3 0.00208 -0.00142 0.00335

Te5 moved by -0.01500 0.00000 -0.00002
Sr1 0.00054 0.00160 -0.00132
Sr2 -0.00001 -0.00155 -0.00075
Sr3 -0.00132 -0.00031 0.00127
Sn1 -0.00045 -0.00189 0.00482
Sn2 -0.00006 -0.00214 -0.00195
Sn3 -0.00120 0.00014 0.00030
Sn4 0.00012 -0.00012 0.00074
Sn5 -0.00095 0.00015 -0.00003
Sn6 0.00011 -0.00050 0.00049
Sn7 -0.00016 -0.00006 -0.00200
Sn8 -0.00057 -0.00070 0.00055
Sn9 0.00189 0.00116 0.00256
Te1 0.00008 0.00086 0.00023
Te2 -0.00119 -0.00108 -0.00525
Te3 0.00067 0.00006 0.00054
Te4 0.00108 0.00108 0.00000
Te5 0.04767 -0.00062 0.01074
Te6 -0.00095 0.00113 -0.00141
Te7 0.00001 -0.00044 -0.00096
Te8 0.00002 -0.00038 -0.00017
Te9 -0.02438 0.01143 -0.00459
Te10 0.00023 -0.00052 -0.00065
Te11 -0.00157 0.00018 0.00028
Te12 -0.00110 -0.00033 0.00172
Te13 0.00064 0.00096 0.00106
Te14 0.00636 -0.01117 0.00034
Te15 -0.00079 -0.00061 -0.00089
Te16 -0.00023 0.00074 -0.00160
Te17 0.00069 -0.00083 0.00103
Te18 -0.02330 -0.01127 -0.00422
Te19 0.00043 0.00074 0.00039
Te20 -0.00144 0.00111 -0.00041
Te21 0.00044 0.00035 -0.00010
Te22 0.00071 0.00016 -0.00090
Te23 0.00729 0.01031 0.00091
Te24 0.00003 -0.00019 -0.00038
Te25 -0.00040 0.00199 0.00118
Te26 -0.00029 0.00147 0.00090
Te27 -0.01435 0.00081 -0.00127
Pb1 0.00243 -0.00058 0.00019
Pb2 0.00037 -0.00076 -0.00206
Pb3 0.00291 -0.00039 0.00069

Te5 moved by 0.00001 0.01500 0.00000
Sr1 0.00020 0.00273 -0.00801
Sr2 -0.00014 0.00333 0.00521
Sr3 -0.00122 -0.00130 -0.00056
Sn1 -0.00031 -0.00215 0.00447
Sn2 -0.00010 -0.00197 -0.00198
Sn3 -0.00113 0.00017 0.00121
Sn4 0.00013 -0.00022 0.00104
Sn5 -0.00087 0.00008 0.00007
Sn6 0.00027 0.00016 0.00025
Sn7 -0.00015 -0.00027 -0.00195
Sn8 -0.00054 -0.00072 0.00068
Sn9 0.00193 -0.00032 0.00146
Te1 0.00012 0.00082 0.00023
Te2 -0.00130 -0.00059 -0.00563
Te3 0.00087 0.00039 0.00090
Te4 0.00096 0.00115 0.00005
Te5 -0.00113 -0.07466 0.00094
Te6 -0.00066 0.00176 -0.00055
Te7 0.00011 -0.00030 -0.00125
Te8 0.00003 -0.00044 -0.00028
Te9 -0.00638 0.02813 0.00116
Te10 0.00021 -0.00038 -0.00043
Te11 -0.00156 0.00017 -0.00008
Te12 -0.00035 -0.00099 0.00098
Te13 0.00063 0.00103 0.00094
Te14 0.00878 -0.00167 0.00046
Te15 -0.00078 -0.00078 -0.00108
Te16 -0.00019 0.00070 -0.00170
Te17 0.00075 -0.00069 0.00099
Te18 0.00770 0.02895 0.00058
Te19 0.00045 0.00076 -0.00003
Te20 -0.00147 0.00277 0.00247
Te21 0.00050 0.00015 -0.00027
Te22 0.00073 0.00014 -0.00097
Te23 -0.00721 -0.00218 0.00105
Te24 -0.00010 -0.00038 -0.00073
Te25 -0.00045 0.00192 -0.00112
Te26 -0.00028 0.00153 0.00096
Te27 -0.00293 0.01248 -0.00093
Pb1 0.00145 0.00120 0.00190
Pb2 0.00035 -0.00081 -0.00216
Pb3 0.00308 0.00029 0.00177

Te5 moved by -0.00001 -0.01500 0.00000
Sr1 0.00033 -0.00353 0.00486
Sr2 -0.00039 -0.00239 -0.00729
Sr3 -0.00119 0.00053 -0.00041
Sn1 -0.00031 -0.00253 0.00455
Sn2 -0.00007 -0.00193 -0.00195
Sn3 -0.00112 0.00019 0.00120
Sn4 0.00014 -0.00007 0.00101
Sn5 -0.00093 0.00018 -0.00015
Sn6 0.00031 -0.00027 0.00022
Sn7 -0.00016 -0.00015 -0.00201
Sn8 -0.00049 -0.00065 0.00086
Sn9 0.00169 0.00287 0.00145
Te1 0.00005 0.00084 0.00025
Te2 -0.00112 -0.00303 -0.00212
Te3 0.00065 0.00035 0.00048
Te4 0.00112 0.00105 -0.00003
Te5 -0.00147 0.07383 0.00033
Te6 -0.00066 0.00053 -0.00057
Te7 0.00009 -0.00043 -0.00089
Te8 0.00000 -0.00053 -0.00017
Te9 0.00737 -0.02916 0.00023
Te10 0.00026 -0.00051 -0.00039
Te11 -0.00159 0.00024 -0.00009
Te12 -0.00035 0.00026 0.00093
Te13 0.00062 0.00097 0.00099
Te14 -0.00791 0.00159 0.00010
Te15 -0.00079 -0.00044 -0.00105
Te16 -0.00014 0.00059 -0.00204
Te17 0.00073 -0.00076 0.00085
Te18 -0.00527 -0.02806 0.00178
Te19 0.00048 0.00062 -0.00006
Te20 -0.00149 0.00057 -0.00073
Te21 0.00058 0.00004 0.00015
Te22 0.00057 0.00008 -0.00093
Te23 0.00921 0.00091 0.00064
Te24 0.00004 -0.00006 -0.00081
Te25 -0.00048 0.00206 -0.00112
Te26 -0.00030 0.00146 0.00104
Te27 -0.00287 -0.01106 -0.00068
Pb1 0.00256 -0.00133 0.00135
Pb2 0.00036 -0.00079 -0.00216
Pb3 0.00192 -0.00210 0.00241

Te5 moved by 0.00024 0.00292 0.01471
Sr1 0.00038 -0.00038 0.00114
Sr2 -0.00011 0.00143 0.00388
Sr3 -0.00123 -0.00054 -0.00010
Sn1 -0.00035 -0.00144 0.00454
Sn2 -0.00003 -0.00248 -0.00264
Sn3 -0.00139 -0.00001 -0.00088
Sn4 0.00012 -0.00009 0.00110
Sn5 -0.00098 0.00054 -0.00014
Sn6 0.00017 -0.00095 0.00019
Sn7 -0.00020 0.00004 -0.00228
Sn8 -0.00059 -0.00089 0.00021
Sn9 0.00394 0.00082 0.00100
Te1 0.00011 0.00088 0.00119
Te2 -0.00120 -0.00289 -0.00235
Te3 0.00056 -0.00023 0.00172
Te4 0.00118 0.00065 0.00089
Te5 -0.01070 -0.01464 -0.02716
Te6 -0.00030 0.00156 -0.00499
Te7 -0.00001 -0.00036 -0.00103
Te8 0.00017 -0.00024 0.00044
Te9 0.00267 0.00483 0.00521
Te10 0.00011 -0.00049 0.00022
Te11 -0.00132 0.00018 -0.00031
Te12 -0.00032 -0.00054 0.00771
Te13 0.00062 0.00085 0.00121
Te14 0.00248 -0.00003 -0.00071
Te15 -0.00055 -0.00041 -0.00267
Te16 -0.00025 0.00060 -0.00154
Te17 0.00048 -0.00120 0.00193
Te18 0.00613 0.00659 0.00581
Te19 0.00033 0.00080 0.00198
Te20 -0.00155 0.00302 0.00283
Te21 0.00026 0.00062 0.00094
Te22 0.00082 0.00067 -0.00006
Te23 -0.00035 -0.00138 0.00004
Te24 0.00005 -0.00062 -0.00209
Te25 -0.00057 0.00202 0.00426
Te26 -0.00037 0.00169 0.00172
Te27 -0.00272 0.00309 -0.00235
Pb1 0.00167 0.00056 0.00178
Pb2 0.00041 -0.00064 -0.00263
Pb3 0.00243 -0.00098 0.00204

Te5 moved by -0.00024 -0.00292 -0.01471
Sr1 0.00015 -0.00048 -0.00410
Sr2 -0.00043 -0.00031 -0.00562
Sr3 -0.00117 -0.00023 -0.00077
Sn1 -0.00027 -0.00327 0.00438
Sn2 -0.00013 -0.00143 -0.00128
Sn3 -0.00086 0.00036 0.00334
Sn4 0.00015 -0.00019 0.00088
Sn5 -0.00083 -0.00029 0.00004
Sn6 0.00040 0.00087 0.00018
Sn7 -0.00011 -0.00045 -0.00168
Sn8 -0.00044 -0.00047 0.00130
Sn9 -0.00022 0.00173 0.00167
Te1 0.00007 0.00079 -0.00076
Te2 -0.00121 -0.00073 -0.00529
Te3 0.00096 0.00098 -0.00039
Te4 0.00091 0.00156 -0.00086
Te5 0.01039 0.01365 0.02862
Te6 -0.00100 0.00074 0.00389
Te7 0.00021 -0.00037 -0.00107
Te8 -0.00014 -0.00072 -0.00092
Te9 -0.00287 -0.00433 -0.00394
Te10 0.00037 -0.00042 -0.00108
Te11 -0.00180 0.00023 0.00020
Te12 -0.00039 -0.00019 -0.00568
Te13 0.00062 0.00116 0.00073
Te14 -0.00175 -0.00031 0.00123
Te15 -0.00102 -0.00081 0.00062
Te16 -0.00007 0.00069 -0.00216
Te17 0.00100 -0.00026 -0.00011
Te18 -0.00478 -0.00717 -0.00366
Te19 0.00060 0.00057 -0.00204
Te20 -0.00141 0.00031 -0.00104
Te21 0.00082 -0.00043 -0.00109
Te22 0.00049 -0.00046 -0.00184
Te23 0.00220 0.00040 0.00165
Te24 -0.00011 0.00019 0.00063
Te25 -0.00034 0.00196 -0.00666
Te26 -0.00021 0.00129 0.00025
Te27 -0.00294 -0.00167 0.00075
Pb1 0.00232 -0.00065 0.00136
Pb2 0.00029 -0.00097 -0.00169
Pb3 0.00256 -0.00086 0.00200

Te6 moved by 0.01500 0.00000 0.00002
Sr1 0.00019 -0.00016 -0.00292
Sr2 -0.00042 0.00102 0.00049
Sr3 -0.00099 -0.00135 -0.00015
Sn1 -0.00016 -0.00246 0.00447
Sn2 0.00012 -0.00107 -0.00643
Sn3 -0.00097 0.00002 0.00046
Sn4 0.00012 -0.00010 0.00136
Sn5 -0.00074 -0.00014 0.00014
Sn6 0.00031 0.00000 -0.00023
Sn7 0.00002 0.00038 0.00155
Sn8 0.00042 -0.00029 0.00020
Sn9 0.00195 0.00129 0.00128
Te1 -0.00002 0.00072 0.00099
Te2 -0.00122 -0.00174 -0.00384
Te3 0.00123 0.00105 0.00030
Te4 0.00094 0.00126 0.00023
Te5 0.00001 -0.00042 0.00117
Te6 -0.04189 0.00025 -0.00238
Te7 0.00009 -0.00033 -0.00130
Te8 0.02398 -0.00292 -0.00238
Te9 0.00004 0.00002 0.00074
Te10 0.00017 -0.00066 -0.00059
Te11 -0.00164 0.00026 -0.00040
Te12 0.00477 -0.00079 0.00225
Te13 0.00031 0.00101 -0.00021
Te14 0.00046 -0.00011 -0.00009
Te15 -0.00868 0.00622 -0.00176
Te16 -0.00024 0.00072 -0.00154
Te17 0.00937 0.00215 0.00250
Te18 0.00078 0.00001 0.00082
Te19 0.00432 0.00017 0.00114
Te20 -0.00150 0.00163 0.00106
Te21 0.00046 0.00038 0.00099
Te22 0.00042 0.00010 0.00033
Te23 0.00092 -0.00056 0.00080
Te24 -0.01788 -0.00528 0.00039
Te25 -0.00054 0.00195 -0.00059
Te26 0.02315 -0.00043 0.00069
Te27 -0.00284 0.00072 -0.00086
Pb1 0.00195 -0.00026 0.00181
Pb2 0.00068 -0.00147 -0.00246
Pb3 0.00256 -0.00080 0.00198

Te6 moved by -0.01500 0.00000 -0.00002
Sr1 0.00035 -0.00051 -0.00035
Sr2 -0.00011 -0.00021 -0.00269
Sr3 -0.00142 0.00059 -0.00073
Sn1 -0.00045 -0.00223 0.00452
Sn2 -0.00028 -0.00282 0.00262
Sn3 -0.00128 0.00034 0.00198
Sn4 0.00016 -0.00019 0.00064
Sn5 -0.00107 0.00038 -0.00021
Sn6 0.00028 -0.00010 0.00067
Sn7 -0.00034 -0.00082 -0.00545
Sn8 -0.00144 -0.00108 0.00127
Sn9 0.00163 0.00127 0.00167
Te1 0.00019 0.00096 -0.00057
Te2 -0.00118 -0.00186 -0.00385
Te3 0.00030 -0.00029 0.00108
Te4 0.00114 0.00094 -0.00021
Te5 -0.00057 -0.00042 0.00048
Te6 0.04005 0.00274 0.00104
Te7 0.00011 -0.00039 -0.00084
Te8 -0.02333 0.00114 0.00186
Te9 -0.00007 0.00041 0.00059
Te10 0.00031 -0.00024 -0.00028
Te11 -0.00149 0.00015 0.00026
Te12 -0.00546 0.00007 -0.00011
Te13 0.00094 0.00100 0.00212
Te14 0.00027 -0.00004 0.00063
Te15 0.00763 -0.00697 -0.00025
Te16 -0.00009 0.00058 -0.00216
Te17 -0.00798 -0.00355 -0.00078
Te18 0.00065 -0.00059 0.00147
Te19 -0.00340 0.00120 -0.00116
Te20 -0.00145 0.00170 0.00074
Te21 0.00060 -0.00022 -0.00114
Te22 0.00088 0.00011 -0.00226
Te23 0.00097 -0.00063 0.00087
Te24 0.01777 0.00445 -0.00184
Te25 -0.00039 0.00202 -0.00170
Te26 -0.02417 0.00342 0.00127
Te27 -0.00277 0.00070 -0.00072
Pb1 0.00206 0.00012 0.00132
Pb2 0.00003 -0.00013 -0.00182
Pb3 0.00244 -0.00100 0.00206

Te6 moved by 0.00001 0.01500 0.00000
Sr1 -0.00005 -0.00080 0.00168
Sr2 -0.00033 0.00046 -0.00557
Sr3 -0.00124 0.00002 -0.00099
Sn1 -0.00027 -0.00227 0.00456
Sn2 0.00013 -0.00249 0.00961
Sn3 -0.00112 0.00052 0.00197
Sn4 0.00011 -0.00021 0.00008
Sn5 -0.00086 0.00053 0.00002
Sn6 0.00021 0.00000 0.00115
Sn7 -0.00011 -0.00088 -0.01003
Sn8 -0.00063 -0.00029 0.00165
Sn9 0.00165 0.00148 0.00148
Te1 -0.00021 0.00114 -0.00091
Te2 -0.00115 -0.00193 -0.00388
Te3 0.00058 -0.00048 -0.00085
Te4 0.00102 0.00092 -0.00041
Te5 -0.00027 0.00019 0.00112
Te6 -0.00229 -0.06630 0.00028
Te7 0.00009 -0.00027 -0.00078
Te8 -0.00811 0.02449 0.00241
Te9 0.00027 0.00075 0.00187
Te10 -0.00007 -0.00067 -0.00004
Te11 -0.00153 0.00040 0.00014
Te12 -0.00021 0.00625 0.00108
Te13 0.00070 0.00079 0.00344
Te14 0.00039 -0.00021 0.00051
Te15 0.01018 0.00010 -0.00159
Te16 -0.00005 0.00020 -0.00233
Te17 -0.00302 0.01437 -0.00425
Te18 0.00047 0.00019 0.00031
Te19 -0.00025 0.00526 -0.00120
Te20 -0.00136 0.00155 0.00103
Te21 0.00041 -0.00088 0.00034
Te22 0.00065 -0.00027 -0.00401
Te23 0.00070 -0.00082 0.00114
Te24 0.00670 -0.00009 0.00018
Te25 -0.00037 0.00217 -0.00182
Te26 -0.00297 0.01761 0.00122
Te27 -0.00269 0.00081 -0.00071
Pb1 0.00210 -0.00029 0.00146
Pb2 0.00041 0.00007 -0.00111
Pb3 0.00239 -0.00111 0.00179

Te6 moved by -0.00001 -0.01500 0.00000
Sr1 0.00059 0.00013 -0.00495
Sr2 -0.00020 0.00037 0.00338
Sr3 -0.00117 -0.00078 0.00014
Sn1 -0.00035 -0.00242 0.00442
Sn2 -0.00029 -0.00139 -0.01347
Sn3 -0.00113 -0.00015 0.00045
Sn4 0.00017 -0.00007 0.00193
Sn5 -0.00094 -0.00028 -0.00010
Sn6 0.00037 -0.00010 -0.00071
Sn7 -0.00021 0.00043 0.00612
Sn8 -0.00040 -0.00108 -0.00019
Sn9 0.00193 0.00109 0.00148
Te1 0.00038 0.00052 0.00135
Te2 -0.00126 -0.00168 -0.00380
Te3 0.00095 0.00125 0.00223
Te4 0.00106 0.00128 0.00044
Te5 -0.00028 -0.00103 0.00052
Te6 0.00025 0.06890 -0.00159
Te7 0.00011 -0.00045 -0.00134
Te8 0.00889 -0.02678 -0.00293
Te9 -0.00030 -0.00032 -0.00053
Te10 0.00055 -0.00020 -0.00083
Te11 -0.00160 0.00001 -0.00028
Te12 -0.00050 -0.00696 0.00106
Te13 0.00055 0.00122 -0.00152
Te14 0.00035 0.00006 0.00002
Te15 -0.01139 -0.00125 -0.00045
Te16 -0.00028 0.00109 -0.00138
Te17 0.00441 -0.01479 0.00601
Te18 0.00097 -0.00077 0.00197
Te19 0.00117 -0.00386 0.00119
Te20 -0.00158 0.00177 0.00077
Te21 0.00065 0.00104 -0.00045
Te22 0.00065 0.00047 0.00208
Te23 0.00118 -0.00037 0.00052
Te24 -0.00700 -0.00060 -0.00163
Te25 -0.00055 0.00181 -0.00046
Te26 0.00236 -0.01450 0.00076
Te27 -0.00291 0.00061 -0.00087
Pb1 0.00191 0.00014 0.00167
Pb2 0.00030 -0.00167 -0.00325
Pb3 0.00261 -0.00069 0.00226

Te6 moved by 0.00024 0.00292 0.01471
Sr1 0.00014 0.01064 0.00288
Sr2 -0.00047 -0.01067 0.00187
Sr3 -0.00124 -0.00037 -0.00015
Sn1 -0.00032 -0.00250 0.00536
Sn2 0.00000 0.00756 -0.00130
Sn3 -0.00097 0.00117 0.00213
Sn4 0.00010 -0.00138 0.00177
Sn5 -0.00088 -0.00081 0.00033
Sn6 0.00025 0.00137 0.00150
Sn7 0.00055 -0.00937 -0.00534
Sn8 -0.00073 -0.00102 0.00929
Sn9 0.00124 0.00197 0.00381
Te1 0.00015 -0.00140 0.00048
Te2 -0.00125 -0.00183 -0.00441
Te3 0.00056 -0.00183 0.00143
Te4 0.00102 0.00114 -0.00057
Te5 0.00061 -0.00029 -0.00360
Te6 -0.00307 -0.01119 -0.07576
Te7 0.00014 -0.00030 -0.00122
Te8 -0.00234 0.00612 0.01056
Te9 -0.00050 -0.00061 -0.00143
Te10 -0.00036 0.00180 0.00024
Te11 -0.00189 0.00092 -0.00155
Te12 0.00094 0.00088 0.05200
Te13 0.00069 0.00217 0.00085
Te14 0.00136 -0.00080 -0.00086
Te15 0.00099 -0.00045 -0.00439
Te16 -0.00012 0.00061 -0.00741
Te17 0.00080 -0.00044 0.00967
Te18 0.00008 0.00078 -0.00142
Te19 0.00064 0.00129 0.00794
Te20 -0.00163 0.00086 -0.00061
Te21 0.00100 0.00200 0.00097
Te22 0.00063 -0.00095 -0.00251
Te23 0.00194 0.00007 -0.00034
Te24 0.00208 -0.00091 -0.00365
Te25 -0.00039 0.00206 -0.00198
Te26 -0.00109 0.00527 0.00133
Te27 -0.00360 0.00076 -0.00097
Pb1 0.00224 -0.00131 0.00270
Pb2 0.00041 -0.00067 -0.00178
Pb3 0.00233 -0.00032 0.00418

Te6 moved by -0.00024 -0.00292 -0.01471
Sr1 0.00039 -0.01121 -0.00618
Sr2 -0.00007 0.01139 -0.00406
Sr3 -0.00117 -0.00040 -0.00072
Sn1 -0.00030 -0.00219 0.00365
Sn2 -0.00016 -0.01129 -0.00260
Sn3 -0.00128 -0.00079 0.00032
Sn4 0.00018 0.00109 0.00025
Sn5 -0.00092 0.00104 -0.00040
Sn6 0.00034 -0.00145 -0.00104
Sn7 -0.00083 0.00881 0.00141
Sn8 -0.00030 -0.00034 -0.00777
Sn9 0.00234 0.00059 -0.00081
Te1 0.00002 0.00300 -0.00003
Te2 -0.00115 -0.00177 -0.00329
Te3 0.00097 0.00259 -0.00004
Te4 0.00106 0.00106 0.00058
Te5 -0.00113 -0.00055 0.00519
Te6 0.00189 0.01333 0.07745
Te7 0.00006 -0.00041 -0.00091
Te8 0.00236 -0.00726 -0.01102
Te9 0.00045 0.00103 0.00272
Te10 0.00082 -0.00265 -0.00108
Te11 -0.00125 -0.00050 0.00138
Te12 -0.00174 -0.00152 -0.05395
Te13 0.00056 -0.00015 0.00108
Te14 -0.00060 0.00064 0.00138
Te15 -0.00253 -0.00094 0.00228
Te16 -0.00021 0.00068 0.00366
Te17 0.00068 -0.00082 -0.00770
Te18 0.00135 -0.00135 0.00367
Te19 0.00028 0.00011 -0.00695
Te20 -0.00132 0.00245 0.00238
Te21 0.00009 -0.00181 -0.00110
Te22 0.00068 0.00115 0.00060
Te23 -0.00003 -0.00125 0.00200
Te24 -0.00215 0.00065 0.00218
Te25 -0.00054 0.00190 -0.00032
Te26 0.00047 -0.00227 0.00066
Te27 -0.00202 0.00066 -0.00061
Pb1 0.00177 0.00115 0.00046
Pb2 0.00031 -0.00093 -0.00256
Pb3 0.00268 -0.00146 -0.00010

Te7 moved by 0.01500 0.00000 0.00002
Sr1 0.00025 -0.00029 -0.00163
Sr2 -0.00027 0.00043 -0.00107
Sr3 -0.00123 -0.00044 -0.00044
Sn1 0.00589 -0.00362 0.00472
Sn2 0.00003 -0.00197 -0.00199
Sn3 -0.00194 0.00015 0.00113
Sn4 0.00787 0.00021 0.00094
Sn5 0.00268 0.00020 -0.00003
Sn6 -0.00638 -0.00010 0.00018
Sn7 -0.00044 -0.00019 -0.00197
Sn8 -0.00127 -0.00067 0.00068
Sn9 0.00118 0.00136 0.00171
Te1 -0.00008 0.00089 0.00024
Te2 0.00005 -0.00220 -0.00405
Te3 0.00089 0.00042 0.00078
Te4 0.00242 0.00106 0.00027
Te5 -0.00019 -0.00041 0.00070
Te6 -0.00068 0.00114 -0.00052
Te7 -0.04376 0.00060 -0.00136
Te8 0.00009 -0.00040 -0.00034
Te9 0.00000 0.00026 0.00072
Te10 0.00058 -0.00044 -0.00037
Te11 -0.00023 0.00034 0.00001
Te12 -0.00037 -0.00036 0.00096
Te13 0.00218 0.00107 0.00111
Te14 0.00026 -0.00008 0.00042
Te15 -0.00085 -0.00062 -0.00102
Te16 0.01303 0.00077 -0.00183
Te17 0.00075 -0.00070 0.00088
Te18 0.00070 -0.00028 0.00104
Te19 0.00030 0.00064 -0.00007
Te20 0.00040 0.00170 0.00080
Te21 0.00056 0.00010 -0.00008
Te22 0.00293 0.00010 -0.00078
Te23 0.00103 -0.00058 0.00076
Te24 -0.00016 -0.00030 -0.00075
Te25 0.01239 0.00174 -0.00122
Te26 -0.00020 0.00145 0.00096
Te27 -0.00272 0.00071 -0.00094
Pb1 0.00237 0.00000 0.00159
Pb2 0.00024 -0.00083 -0.00220
Pb3 0.00170 -0.00088 0.00203

Te7 moved by -0.01500 0.00000 -0.00002
Sr1 0.00028 -0.00035 -0.00162
Sr2 -0.00026 0.00037 -0.00109
Sr3 -0.00118 -0.00033 -0.00043
Sn1 -0.00647 -0.00198 0.00428
Sn2 -0.00019 -0.00194 -0.00194
Sn3 -0.00031 0.00018 0.00127
Sn4 -0.00758 0.00050 0.00108
Sn5 -0.00448 0.00006 -0.00015
Sn6 0.00697 0.00001 0.00022
Sn7 0.00013 -0.00020 -0.00199
Sn8 0.00024 -0.00068 0.00083
Sn9 0.00242 0.00118 0.00125
Te1 0.00025 0.00079 0.00021
Te2 -0.00246 -0.00140 -0.00364
Te3 0.00063 0.00032 0.00061
Te4 -0.00034 0.00109 -0.00025
Te5 -0.00036 -0.00043 0.00094
Te6 -0.00065 0.00115 -0.00059
Te7 0.04391 -0.00142 -0.00081
Te8 -0.00006 -0.00057 -0.00013
Te9 -0.00003 0.00017 0.00061
Te10 -0.00011 -0.00046 -0.00038
Te11 -0.00291 0.00007 -0.00014
Te12 -0.00034 -0.00036 0.00098
Te13 -0.00094 0.00098 0.00082
Te14 0.00048 -0.00007 0.00009
Te15 -0.00072 -0.00061 -0.00105
Te16 -0.01337 0.00059 -0.00189
Te17 0.00074 -0.00075 0.00094
Te18 0.00073 -0.00030 0.00122
Te19 0.00063 0.00072 -0.00002
Te20 -0.00335 0.00163 0.00101
Te21 0.00052 0.00009 -0.00006
Te22 -0.00163 0.00013 -0.00110
Te23 0.00086 -0.00061 0.00091
Te24 0.00010 -0.00012 -0.00080
Te25 -0.01333 0.00215 -0.00106
Te26 -0.00038 0.00153 0.00102
Te27 -0.00288 0.00071 -0.00065
Pb1 0.00163 -0.00015 0.00162
Pb2 0.00047 -0.00079 -0.00212
Pb3 0.00330 -0.00089 0.00203

Te7 moved by 0.00001 0.01500 0.00000
Sr1 0.00026 -0.00029 -0.00160
Sr2 -0.00024 0.00042 -0.00110
Sr3 -0.00121 -0.00045 -0.00046
Sn1 -0.00117 0.00488 0.00645
Sn2 -0.00008 -0.00165 -0.00187
Sn3 -0.00108 -0.00110 -0.00080
Sn4 0.00007 0.01073 -0.00112
Sn5 -0.00085 0.00404 -0.00036
Sn6 0.00037 -0.01210 -0.00041
Sn7 -0.00014 -0.00062 -0.00155
Sn8 -0.00045 -0.00152 0.00349
Sn9 0.00138 0.00052 0.00256
Te1 0.00008 0.00051 0.00010
Te2 -0.00108 -0.00022 -0.00391
Te3 0.00075 0.00050 0.00067
Te4 0.00109 0.00264 0.00084
Te5 -0.00020 -0.00035 0.00081
Te6 -0.00063 0.00123 -0.00053
Te7 0.00105 -0.04810 -0.00161
Te8 0.00005 -0.00037 -0.00065
Te9 -0.00003 0.00024 0.00079
Te10 0.00023 0.00036 -0.00031
Te11 -0.00162 0.00173 0.00114
Te12 -0.00035 -0.00043 0.00100
Te13 0.00062 0.00217 0.00071
Te14 0.00043 -0.00023 0.00029
Te15 -0.00073 -0.00056 -0.00099
Te16 -0.00029 0.01617 -0.00347
Te17 0.00075 -0.00078 0.00086
Te18 0.00062 -0.00030 0.00150
Te19 0.00040 0.00041 -0.00007
Te20 -0.00130 0.00443 0.00055
Te21 0.00050 0.00006 -0.00004
Te22 0.00063 0.00304 -0.00106
Te23 0.00093 -0.00047 0.00084
Te24 -0.00001 -0.00051 -0.00079
Te25 -0.00055 0.01687 -0.00071
Te26 -0.00027 0.00157 0.00138
Te27 -0.00286 0.00072 -0.00113
Pb1 0.00202 0.00018 0.00164
Pb2 0.00031 -0.00114 -0.00242
Pb3 0.00262 -0.00224 0.00140

Te7 moved by -0.00001 -0.01500 0.00000
Sr1 0.00027 -0.00036 -0.00164
Sr2 -0.00029 0.00039 -0.00105
Sr3 -0.00120 -0.00032 -0.00040
Sn1 0.00060 -0.01057 0.00257
Sn2 -0.00008 -0.00227 -0.00210
Sn3 -0.00117 0.00143 0.00313
Sn4 0.00021 -0.00987 0.00315
Sn5 -0.00094 -0.00378 0.00008
Sn6 0.00022 0.01202 0.00082
Sn7 -0.00017 0.00023 -0.00246
Sn8 -0.00057 0.00016 -0.00204
Sn9 0.00222 0.00199 0.00045
Te1 0.00009 0.00119 0.00037
Te2 -0.00133 -0.00340 -0.00382
Te3 0.00077 0.00023 0.00073
Te4 0.00098 -0.00047 -0.00075
Te5 -0.00035 -0.00049 0.00083
Te6 -0.00069 0.00105 -0.00060
Te7 -0.00090 0.04727 -0.00055
Te8 -0.00003 -0.00060 0.00020
Te9 0.00000 0.00020 0.00054
Te10 0.00025 -0.00129 -0.00043
Te11 -0.00152 -0.00131 -0.00132
Te12 -0.00035 -0.00030 0.00096
Te13 0.00062 -0.00011 0.00128
Te14 0.00031 0.00009 0.00020
Te15 -0.00084 -0.00067 -0.00109
Te16 -0.00005 -0.01485 -0.00019
Te17 0.00074 -0.00065 0.00098
Te18 0.00081 -0.00029 0.00076
Te19 0.00053 0.00095 0.00001
Te20 -0.00165 -0.00111 0.00126
Te21 0.00058 0.00014 -0.00009
Te22 0.00068 -0.00281 -0.00078
Te23 0.00096 -0.00072 0.00081
Te24 -0.00005 0.00009 -0.00077
Te25 -0.00040 -0.01296 -0.00154
Te26 -0.00031 0.00141 0.00062
Te27 -0.00274 0.00070 -0.00047
Pb1 0.00199 -0.00033 0.00161
Pb2 0.00040 -0.00047 -0.00195
Pb3 0.00239 0.00049 0.00270

Te7 moved by 0.00024 0.00292 0.01471
Sr1 0.00030 0.00045 -0.00239
Sr2 -0.00034 0.00056 -0.00149
Sr3 -0.00133 -0.00133 -0.00138
Sn1 -0.00054 0.00308 0.01025
Sn2 -0.00007 -0.00193 -0.00237
Sn3 -0.00120 -0.00200 0.00101
Sn4 0.00007 -0.00235 0.00641
Sn5 -0.00089 0.00088 0.01940
Sn6 0.00012 -0.00236 0.00042
Sn7 -0.00030 0.00206 -0.00292
Sn8 -0.00057 0.00037 0.00147
Sn9 0.00150 0.00328 0.00198
Te1 0.00015 0.00156 0.00038
Te2 -0.00091 -0.00679 -0.00204
Te3 0.00075 0.00043 0.00342
Te4 0.00142 0.00466 0.00302
Te5 -0.00036 -0.00058 0.00087
Te6 -0.00088 0.00144 -0.00075
Te7 -0.00061 -0.01014 -0.04673
Te8 -0.00009 -0.00048 0.00107
Te9 0.00010 0.00013 0.00140
Te10 -0.00023 -0.00127 0.00996
Te11 -0.00134 0.00623 0.00259
Te12 -0.00027 -0.00083 0.00135
Te13 0.00087 -0.00085 0.00306
Te14 -0.00048 -0.00049 0.00218
Te15 -0.00099 -0.00103 -0.00145
Te16 0.00006 0.00504 -0.00194
Te17 0.00090 -0.00052 0.00084
Te18 0.00067 0.00002 0.00219
Te19 0.00040 0.00013 0.00000
Te20 -0.00176 0.00205 0.00008
Te21 0.00047 0.00049 0.00057
Te22 0.00080 0.00092 -0.00044
Te23 0.00074 -0.00025 0.00159
Te24 0.00040 -0.00003 -0.00629
Te25 -0.00014 0.00338 -0.00098
Te26 -0.00005 0.00117 0.00253
Te27 -0.00318 0.00083 0.00011
Pb1 0.00402 0.00017 -0.00467
Pb2 0.00037 -0.00257 -0.00361
Pb3 0.00242 -0.00352 0.00131

Te7 moved by -0.00024 -0.00292 -0.01471
Sr1 0.00023 -0.00110 -0.00086
Sr2 -0.00019 0.00025 -0.00067
Sr3 -0.00108 0.00056 0.00050
Sn1 -0.00008 -0.00787 -0.00128
Sn2 -0.00009 -0.00197 -0.00157
Sn3 -0.00104 0.00236 0.00141
Sn4 0.00021 0.00212 -0.00443
Sn5 -0.00094 -0.00065 -0.02142
Sn6 0.00047 0.00227 0.00004
Sn7 -0.00001 -0.00245 -0.00105
Sn8 -0.00045 -0.00172 0.00007
Sn9 0.00208 -0.00072 0.00099
Te1 0.00001 0.00011 0.00004
Te2 -0.00150 0.00315 -0.00558
Te3 0.00077 0.00031 -0.00208
Te4 0.00066 -0.00249 -0.00313
Te5 -0.00019 -0.00025 0.00077
Te6 -0.00044 0.00086 -0.00036
Te7 0.00083 0.00944 0.04653
Te8 0.00012 -0.00049 -0.00153
Te9 -0.00013 0.00029 -0.00007
Te10 0.00070 0.00037 -0.01081
Te11 -0.00180 -0.00571 -0.00262
Te12 -0.00043 0.00011 0.00060
Te13 0.00037 0.00286 -0.00119
Te14 0.00119 0.00033 -0.00159
Te15 -0.00057 -0.00019 -0.00061
Te16 -0.00040 -0.00382 -0.00182
Te17 0.00059 -0.00094 0.00098
Te18 0.00077 -0.00059 0.00011
Te19 0.00053 0.00124 -0.00011
Te20 -0.00118 0.00129 0.00173
Te21 0.00061 -0.00030 -0.00071
Te22 0.00050 -0.00071 -0.00147
Te23 0.00115 -0.00092 0.00008
Te24 -0.00046 -0.00040 0.00484
Te25 -0.00079 0.00064 -0.00133
Te26 -0.00053 0.00182 -0.00055
Te27 -0.00243 0.00058 -0.00168
Pb1 0.00005 -0.00031 0.00783
Pb2 0.00034 0.00094 -0.00071
Pb3 0.00257 0.00170 0.00275

Te8 moved by 0.01500 0.00000 0.00002
Sr1 0.00060 -0.00043 -0.00109
Sr2 -0.00032 0.00025 -0.00203
Sr3 -0.00129 -0.00012 -0.00139
Sn1 -0.00035 -0.00233 0.00462
Sn2 0.00012 -0.00221 0.00046
Sn3 -0.00115 0.00016 0.00180
Sn4 0.00008 -0.00012 0.00040
Sn5 -0.00110 0.00044 0.00041
Sn6 0.00027 -0.00008 0.00041
Sn7 0.00143 -0.00023 -0.00340
Sn8 -0.00070 -0.00106 0.00127
Sn9 0.00173 0.00123 0.00145
Te1 0.00016 0.00108 -0.00067
Te2 -0.00116 -0.00177 -0.00384
Te3 0.00280 0.00081 0.00220
Te4 0.00093 0.00102 -0.00059
Te5 -0.00029 -0.00040 0.00098
Te6 0.02271 -0.00704 -0.00161
Te7 0.00018 -0.00032 -0.00119
Te8 -0.05223 -0.00269 -0.00035
Te9 -0.00001 0.00026 0.00067
Te10 -0.00002 -0.00020 -0.00173
Te11 -0.00144 0.00017 0.00029
Te12 0.00168 -0.00069 0.00219
Te13 0.00095 0.00104 0.00258
Te14 0.00029 -0.00001 0.00060
Te15 0.01124 -0.00088 -0.00009
Te16 -0.00011 0.00055 -0.00198
Te17 -0.00582 -0.00984 0.00022
Te18 0.00072 -0.00038 0.00140
Te19 -0.00015 0.00036 -0.00125
Te20 -0.00140 0.00167 0.00087
Te21 0.00062 0.00012 -0.00066
Te22 0.00050 0.00014 -0.00167
Te23 0.00091 -0.00062 0.00105
Te24 0.02657 0.01028 -0.00186
Te25 -0.00042 0.00200 -0.00146
Te26 -0.00856 0.01060 0.00061
Te27 -0.00270 0.00073 -0.00059
Pb1 0.00199 0.00004 0.00137
Pb2 0.00029 -0.00058 -0.00023
Pb3 0.00247 -0.00095 0.00189

Te8 moved by -0.01500 0.00000 -0.00002
Sr1 -0.00006 -0.00022 -0.00218
Sr2 -0.00022 0.00057 -0.00014
Sr3 -0.00112 -0.00065 0.00052
Sn1 -0.00026 -0.00236 0.00436
Sn2 -0.00028 -0.00170 -0.00439
Sn3 -0.00111 0.00019 0.00062
Sn4 0.00020 -0.00017 0.00163
Sn5 -0.00071 -0.00021 -0.00049
Sn6 0.00031 -0.00002 0.00002
Sn7 -0.00172 -0.00019 -0.00048
Sn8 -0.00033 -0.00029 0.00027
Sn9 0.00185 0.00133 0.00150
Te1 0.00001 0.00058 0.00110
Te2 -0.00124 -0.00183 -0.00384
Te3 -0.00128 -0.00012 -0.00090
Te4 0.00114 0.00119 0.00062
Te5 -0.00027 -0.00043 0.00067
Te6 -0.02462 0.00999 0.00055
Te7 0.00002 -0.00040 -0.00095
Te8 0.05379 0.00190 -0.00005
Te9 -0.00001 0.00017 0.00067
Te10 0.00049 -0.00075 0.00090
Te11 -0.00169 0.00024 -0.00043
Te12 -0.00238 0.00001 -0.00031
Te13 0.00029 0.00097 -0.00074
Te14 0.00044 -0.00014 -0.00006
Te15 -0.01245 -0.00034 -0.00194
Te16 -0.00021 0.00074 -0.00176
Te17 0.00699 0.00871 0.00160
Te18 0.00072 -0.00020 0.00088
Te19 0.00107 0.00105 0.00116
Te20 -0.00154 0.00165 0.00094
Te21 0.00046 0.00007 0.00050
Te22 0.00081 0.00007 -0.00023
Te23 0.00097 -0.00057 0.00062
Te24 -0.02724 -0.01156 0.00042
Te25 -0.00050 0.00198 -0.00082
Te26 0.00762 -0.00791 0.00135
Te27 -0.00290 0.00069 -0.00099
Pb1 0.00202 -0.00019 0.00177
Pb2 0.00042 -0.00102 -0.00410
Pb3 0.00253 -0.00084 0.00216

Te8 moved by 0.00001 0.01500 0.00000
Sr1 0.00029 -0.00083 -0.00172
Sr2 -0.00029 0.00079 -0.00060
Sr3 -0.00116 0.00003 -0.00119
Sn1 -0.00033 -0.00231 0.00454
Sn2 -0.00007 -0.00091 -0.00470
Sn3 -0.00112 0.00030 0.00123
Sn4 0.00014 -0.00031 0.00094
Sn5 -0.00098 -0.00009 -0.00035
Sn6 0.00032 -0.00001 0.00015
Sn7 -0.00016 0.00063 -0.00157
Sn8 -0.00043 -0.00099 0.00114
Sn9 0.00181 0.00130 0.00137
Te1 -0.00005 0.00107 0.00020
Te2 -0.00118 -0.00177 -0.00378
Te3 0.00192 0.00250 0.00472
Te4 0.00098 0.00095 -0.00034
Te5 -0.00039 -0.00037 0.00106
Te6 -0.00305 0.02743 0.00123
Te7 0.00018 -0.00025 -0.00109
Te8 -0.00140 -0.06841 -0.00029
Te9 0.00002 0.00026 0.00068
Te10 0.00026 -0.00098 -0.00148
Te11 -0.00153 0.00029 -0.00005
Te12 -0.00141 0.00178 -0.00309
Te13 0.00064 0.00149 0.00114
Te14 0.00031 -0.00005 0.00031
Te15 -0.00081 0.01107 -0.00119
Te16 -0.00025 0.00077 -0.00182
Te17 -0.00735 -0.00244 0.00169
Te18 0.00078 -0.00039 0.00127
Te19 0.00045 -0.00033 0.00098
Te20 -0.00149 0.00174 0.00081
Te21 0.00057 0.00028 -0.00008
Te22 0.00067 -0.00007 -0.00063
Te23 0.00098 -0.00059 0.00060
Te24 0.00495 0.02854 -0.00293
Te25 -0.00046 0.00188 -0.00113
Te26 0.00652 -0.00133 0.00090
Te27 -0.00277 0.00073 -0.00087
Pb1 0.00199 -0.00004 0.00154
Pb2 0.00043 -0.00037 0.00036
Pb3 0.00246 -0.00101 0.00204

Te8 moved by -0.00001 -0.01500 0.00000
Sr1 0.00025 0.00018 -0.00156
Sr2 -0.00024 0.00002 -0.00157
Sr3 -0.00124 -0.00080 0.00031
Sn1 -0.00029 -0.00238 0.00444
Sn2 -0.00010 -0.00300 0.00076
Sn3 -0.00113 0.00005 0.00118
Sn4 0.00014 0.00002 0.00111
Sn5 -0.00082 0.00032 0.00025
Sn6 0.00027 -0.00009 0.00027
Sn7 -0.00016 -0.00105 -0.00228
Sn8 -0.00060 -0.00035 0.00039
Sn9 0.00178 0.00126 0.00158
Te1 0.00023 0.00060 0.00024
Te2 -0.00122 -0.00182 -0.00391
Te3 -0.00043 -0.00179 -0.00344
Te4 0.00109 0.00125 0.00037
Te5 -0.00017 -0.00046 0.00059
Te6 0.00098 -0.02383 -0.00230
Te7 0.00002 -0.00048 -0.00105
Te8 0.00327 0.06767 -0.00011
Te9 -0.00005 0.00017 0.00066
Te10 0.00020 0.00003 0.00068
Te11 -0.00161 0.00012 -0.00010
Te12 0.00067 -0.00248 0.00495
Te13 0.00060 0.00052 0.00066
Te14 0.00043 -0.00011 0.00022
Te15 -0.00060 -0.01218 -0.00088
Te16 -0.00008 0.00052 -0.00192
Te17 0.00869 0.00095 0.00015
Te18 0.00066 -0.00019 0.00101
Te19 0.00048 0.00174 -0.00103
Te20 -0.00145 0.00158 0.00100
Te21 0.00051 -0.00008 -0.00007
Te22 0.00063 0.00028 -0.00126
Te23 0.00090 -0.00059 0.00107
Te24 -0.00600 -0.03049 0.00148
Te25 -0.00046 0.00210 -0.00115
Te26 -0.00714 0.00422 0.00107
Te27 -0.00284 0.00069 -0.00072
Pb1 0.00202 -0.00011 0.00159
Pb2 0.00028 -0.00123 -0.00467
Pb3 0.00254 -0.00078 0.00200

Te8 moved by 0.00024 0.00292 0.01471
Sr1 0.00079 -0.00045 -0.00240
Sr2 -0.00020 0.00152 -0.00131
Sr3 -0.00114 -0.00132 -0.00077
Sn1 -0.00031 -0.00190 0.00448
Sn2 0.00014 -0.00185 -0.00279
Sn3 -0.00113 0.00029 0.00117
Sn4 0.00027 -0.00016 -0.00152
Sn5 -0.00080 0.00199 -0.00036
Sn6 0.00028 -0.00046 0.00021
Sn7 -0.00036 0.00031 0.00352
Sn8 -0.00038 -0.00269 0.00054
Sn9 0.00187 0.00132 0.00113
Te1 -0.00051 0.00074 0.00038
Te2 -0.00122 -0.00208 -0.00369
Te3 0.00360 0.00686 0.00475
Te4 0.00101 0.00067 -0.00030
Te5 -0.00037 -0.00047 0.00157
Te6 -0.00271 0.00878 0.01010
Te7 0.00001 -0.00075 0.00031
Te8 -0.00148 -0.01385 -0.04523
Te9 -0.00013 0.00035 0.00117
Te10 -0.00065 -0.00175 0.00076
Te11 -0.00157 0.00027 0.00124
Te12 0.00185 -0.00580 0.00328
Te13 0.00026 0.00101 0.00968
Te14 0.00018 0.00005 0.00078
Te15 -0.00072 0.00161 -0.00117
Te16 -0.00028 0.00104 -0.00044
Te17 -0.00026 -0.00049 0.00174
Te18 0.00074 -0.00045 0.00157
Te19 -0.00036 0.00143 0.00128
Te20 -0.00149 0.00189 0.00098
Te21 0.00051 0.00016 -0.00055
Te22 0.00068 0.00035 -0.00120
Te23 0.00076 -0.00062 0.00149
Te24 -0.00056 0.00296 0.00950
Te25 -0.00045 0.00196 -0.00113
Te26 0.00143 0.00039 0.00146
Te27 -0.00262 0.00074 -0.00027
Pb1 0.00208 0.00038 0.00082
Pb2 0.00056 -0.00056 -0.00194
Pb3 0.00266 -0.00139 0.00118

Te8 moved by -0.00024 -0.00292 -0.01471
Sr1 -0.00028 -0.00022 -0.00120
Sr2 -0.00033 -0.00069 -0.00087
Sr3 -0.00126 0.00055 -0.00012
Sn1 -0.00031 -0.00280 0.00451
Sn2 -0.00030 -0.00204 -0.00110
Sn3 -0.00112 0.00006 0.00127
Sn4 0.00000 -0.00012 0.00349
Sn5 -0.00101 -0.00174 0.00028
Sn6 0.00030 0.00036 0.00023
Sn7 0.00008 -0.00069 -0.00678
Sn8 -0.00064 0.00132 0.00098
Sn9 0.00172 0.00123 0.00183
Te1 0.00067 0.00094 0.00004
Te2 -0.00119 -0.00152 -0.00400
Te3 -0.00214 -0.00622 -0.00353
Te4 0.00107 0.00154 0.00031
Te5 -0.00018 -0.00037 0.00008
Te6 0.00150 -0.00617 -0.01116
Te7 0.00019 0.00003 -0.00244
Te8 0.00129 0.01290 0.04426
Te9 0.00010 0.00009 0.00017
Te10 0.00111 0.00086 -0.00156
Te11 -0.00157 0.00014 -0.00137
Te12 -0.00259 0.00508 -0.00141
Te13 0.00098 0.00100 -0.00761
Te14 0.00055 -0.00020 -0.00025
Te15 -0.00075 -0.00282 -0.00093
Te16 -0.00005 0.00025 -0.00328
Te17 0.00177 -0.00131 0.00009
Te18 0.00070 -0.00013 0.00071
Te19 0.00126 -0.00005 -0.00128
Te20 -0.00146 0.00143 0.00083
Te21 0.00057 0.00004 0.00042
Te22 0.00063 -0.00014 -0.00071
Te23 0.00113 -0.00056 0.00018
Te24 0.00057 -0.00365 -0.01097
Te25 -0.00048 0.00202 -0.00116
Te26 -0.00197 0.00292 0.00054
Te27 -0.00298 0.00068 -0.00131
Pb1 0.00193 -0.00052 0.00231
Pb2 0.00016 -0.00106 -0.00234
Pb3 0.00234 -0.00040 0.00287

Te9 moved by 0.01500 0.00000 0.00002
Sr1 0.01018 0.00152 -0.00488
Sr2 -0.00009 -0.00048 -0.00158
Sr3 -0.00120 -0.00107 0.00199
Sn1 -0.00030 -0.00244 0.00453
Sn2 -0.00010 -0.00202 -0.00187
Sn3 -0.00112 0.00023 0.00167
Sn4 0.00019 -0.00006 0.00043
Sn5 -0.00089 0.00014 -0.00005
Sn6 0.00044 0.00001 0.00025
Sn7 -0.00020 -0.00012 -0.00199
Sn8 -0.00052 -0.00070 0.00065
Sn9 0.00140 0.00093 0.00399
Te1 0.00009 0.00084 -0.00012
Te2 -0.00112 -0.00154 -0.00381
Te3 0.00061 0.00012 0.00088
Te4 0.00101 0.00109 -0.00010
Te5 0.02405 -0.00679 0.00456
Te6 -0.00060 0.00142 -0.00108
Te7 0.00012 -0.00038 -0.00094
Te8 0.00001 -0.00045 -0.00036
Te9 -0.04408 0.00290 0.00123
Te10 0.00026 -0.00046 -0.00059
Te11 -0.00134 0.00070 0.00066
Te12 -0.00045 -0.00055 0.00149
Te13 0.00063 0.00100 0.00113
Te14 0.02095 -0.00229 0.00018
Te15 -0.00075 -0.00053 -0.00044
Te16 -0.00016 0.00072 -0.00183
Te17 0.00073 -0.00080 0.00080
Te18 -0.01317 -0.00378 -0.00005
Te19 0.00050 0.00068 0.00024
Te20 -0.00046 0.00090 -0.00020
Te21 0.00047 0.00024 -0.00043
Te22 0.00072 0.00006 -0.00109
Te23 0.01016 0.00275 0.00132
Te24 0.00008 -0.00052 -0.00044
Te25 -0.00028 0.00189 -0.00223
Te26 -0.00029 0.00149 0.00082
Te27 -0.01050 0.00702 -0.00164
Pb1 0.00181 -0.00103 0.00098
Pb2 0.00035 -0.00080 -0.00207
Pb3 0.00287 0.00015 0.00000

Te9 moved by -0.01500 0.00000 -0.00002
Sr1 -0.00967 -0.00215 0.00224
Sr2 -0.00044 0.00128 -0.00058
Sr3 -0.00121 0.00028 -0.00281
Sn1 -0.00031 -0.00225 0.00444
Sn2 -0.00006 -0.00189 -0.00205
Sn3 -0.00113 0.00012 0.00075
Sn4 0.00008 -0.00022 0.00154
Sn5 -0.00091 0.00012 -0.00003
Sn6 0.00014 -0.00011 0.00014
Sn7 -0.00011 -0.00029 -0.00197
Sn8 -0.00051 -0.00067 0.00088
Sn9 0.00218 0.00166 -0.00104
Te1 0.00008 0.00084 0.00056
Te2 -0.00127 -0.00207 -0.00386
Te3 0.00091 0.00062 0.00042
Te4 0.00107 0.00111 0.00012
Te5 -0.02529 0.00699 -0.00303
Te6 -0.00072 0.00085 0.00000
Te7 0.00009 -0.00034 -0.00118
Te8 0.00001 -0.00052 -0.00011
Te9 0.04494 -0.00330 -0.00021
Te10 0.00022 -0.00044 -0.00029
Te11 -0.00177 -0.00025 -0.00076
Te12 -0.00025 -0.00018 0.00040
Te13 0.00061 0.00100 0.00081
Te14 -0.01973 0.00213 0.00034
Te15 -0.00082 -0.00069 -0.00161
Te16 -0.00017 0.00057 -0.00189
Te17 0.00076 -0.00065 0.00102
Te18 0.01447 0.00350 0.00235
Te19 0.00043 0.00069 -0.00035
Te20 -0.00250 0.00241 0.00203
Te21 0.00061 -0.00004 0.00029
Te22 0.00058 0.00015 -0.00080
Te23 -0.00838 -0.00402 0.00026
Te24 -0.00014 0.00011 -0.00100
Te25 -0.00064 0.00209 -0.00004
Te26 -0.00029 0.00149 0.00115
Te27 0.00446 -0.00598 0.00007
Pb1 0.00219 0.00085 0.00216
Pb2 0.00036 -0.00081 -0.00225
Pb3 0.00213 -0.00201 0.00395

Te9 moved by 0.00001 0.01500 0.00000
Sr1 -0.00003 -0.00100 -0.00270
Sr2 -0.00028 0.00095 -0.00215
Sr3 -0.00095 0.00047 -0.00146
Sn1 -0.00033 -0.00223 0.00476
Sn2 -0.00005 -0.00207 -0.00209
Sn3 -0.00114 0.00021 0.00099
Sn4 0.00013 -0.00006 0.00142
Sn5 -0.00090 0.00021 -0.00009
Sn6 0.00029 -0.00007 0.00094
Sn7 -0.00017 -0.00020 -0.00201
Sn8 -0.00048 -0.00073 0.00077
Sn9 0.00229 0.00140 -0.00146
Te1 0.00009 0.00075 0.00058
Te2 -0.00142 -0.00163 -0.00425
Te3 0.00086 0.00065 -0.00024
Te4 0.00105 0.00101 0.00014
Te5 -0.01241 0.02895 -0.00002
Te6 -0.00086 0.00168 -0.00150
Te7 0.00015 -0.00034 -0.00116
Te8 0.00006 -0.00044 -0.00012
Te9 0.00363 -0.06081 0.00176
Te10 0.00022 -0.00040 -0.00005
Te11 -0.00077 0.00104 -0.00008
Te12 0.00013 -0.00008 0.00291
Te13 0.00062 0.00095 0.00086
Te14 -0.00120 0.01275 0.00018
Te15 -0.00070 -0.00051 -0.00163
Te16 -0.00018 0.00068 -0.00217
Te17 0.00066 -0.00089 0.00115
Te18 0.00431 0.00082 0.00210
Te19 0.00043 0.00071 0.00051
Te20 -0.00160 0.00228 -0.00003
Te21 0.00053 0.00022 0.00032
Te22 0.00067 0.00022 -0.00088
Te23 -0.00098 0.01672 -0.00157
Te24 -0.00002 0.00002 -0.00151
Te25 -0.00046 0.00209 -0.00057
Te26 -0.00034 0.00157 0.00126
Te27 0.00566 -0.00274 -0.00115
Pb1 0.00195 -0.00083 0.00256
Pb2 0.00038 -0.00074 -0.00231
Pb3 0.00118 -0.00061 0.00802

Te9 moved by -0.00001 -0.01500 0.00000
Sr1 0.00058 0.00038 -0.00053
Sr2 -0.00025 -0.00013 -0.00009
Sr3 -0.00146 -0.00126 0.00052
Sn1 -0.00028 -0.00246 0.00425
Sn2 -0.00012 -0.00184 -0.00184
Sn3 -0.00111 0.00014 0.00143
Sn4 0.00014 -0.00022 0.00061
Sn5 -0.00090 0.00005 0.00001
Sn6 0.00029 -0.00003 -0.00052
Sn7 -0.00014 -0.00022 -0.00193
Sn8 -0.00054 -0.00064 0.00077
Sn9 0.00129 0.00119 0.00445
Te1 0.00008 0.00092 -0.00012
Te2 -0.00100 -0.00198 -0.00347
Te3 0.00065 0.00011 0.00159
Te4 0.00103 0.00119 -0.00012
Te5 0.01082 -0.02835 0.00163
Te6 -0.00047 0.00061 0.00039
Te7 0.00005 -0.00039 -0.00098
Te8 -0.00003 -0.00053 -0.00036
Te9 -0.00251 0.06071 -0.00043
Te10 0.00026 -0.00050 -0.00080
Te11 -0.00239 -0.00064 -0.00008
Te12 -0.00082 -0.00069 -0.00097
Te13 0.00063 0.00105 0.00107
Te14 0.00202 -0.01295 0.00035
Te15 -0.00087 -0.00071 -0.00047
Te16 -0.00015 0.00061 -0.00157
Te17 0.00082 -0.00057 0.00068
Te18 -0.00277 -0.00115 0.00019
Te19 0.00051 0.00067 -0.00059
Te20 -0.00136 0.00104 0.00189
Te21 0.00055 -0.00003 -0.00043
Te22 0.00064 -0.00001 -0.00101
Te23 0.00286 -0.01882 0.00332
Te24 -0.00005 -0.00045 0.00004
Te25 -0.00046 0.00189 -0.00172
Te26 -0.00024 0.00142 0.00072
Te27 -0.01154 0.00403 -0.00044
Pb1 0.00207 0.00069 0.00065
Pb2 0.00034 -0.00087 -0.00200
Pb3 0.00384 -0.00126 -0.00403

Te9 moved by 0.00024 0.00292 0.01471
Sr1 -0.00295 -0.00045 0.01663
Sr2 -0.00040 -0.00007 -0.00117
Sr3 -0.00107 0.00047 -0.00051
Sn1 -0.00027 -0.00251 0.00364
Sn2 -0.00010 -0.00220 -0.00238
Sn3 -0.00113 0.00008 0.00091
Sn4 0.00019 -0.00003 -0.00015
Sn5 -0.00089 0.00022 -0.00075
Sn6 0.00010 -0.00003 -0.00114
Sn7 -0.00016 -0.00020 -0.00233
Sn8 -0.00053 -0.00060 -0.00011
Sn9 0.00205 0.00138 0.00151
Te1 0.00009 0.00085 0.00027
Te2 -0.00105 -0.00226 -0.00261
Te3 0.00090 -0.00072 0.00360
Te4 0.00107 0.00111 0.00035
Te5 0.00316 0.00551 0.00516
Te6 -0.00062 0.00244 -0.00305
Te7 0.00016 -0.00024 -0.00037
Te8 0.00002 -0.00046 0.00028
Te9 0.00060 -0.01039 -0.03988
Te10 0.00013 -0.00031 0.00068
Te11 -0.00012 0.00259 0.00130
Te12 -0.00025 0.00075 0.00512
Te13 0.00066 0.00093 0.00142
Te14 0.00114 0.00154 -0.00102
Te15 -0.00054 -0.00058 -0.00118
Te16 -0.00026 0.00033 -0.00070
Te17 0.00048 -0.00117 0.00145
Te18 0.00009 -0.00105 0.00103
Te19 0.00040 0.00059 0.00137
Te20 -0.00348 0.00178 0.00694
Te21 0.00050 0.00013 -0.00005
Te22 0.00058 0.00015 -0.00023
Te23 0.00011 0.00051 0.00567
Te24 0.00020 -0.00123 -0.00278
Te25 -0.00070 0.00228 -0.00051
Te26 -0.00054 0.00186 0.00137
Te27 -0.00124 0.00217 -0.00133
Pb1 0.00162 -0.00068 0.00230
Pb2 0.00036 -0.00064 -0.00237
Pb3 0.00168 -0.00185 0.00368

Te9 moved by -0.00024 -0.00292 -0.01471
Sr1 0.00336 -0.00021 -0.01914
Sr2 -0.00013 0.00091 -0.00097
Sr3 -0.00134 -0.00126 -0.00036
Sn1 -0.00035 -0.00218 0.00533
Sn2 -0.00007 -0.00171 -0.00154
Sn3 -0.00112 0.00027 0.00150
Sn4 0.00008 -0.00025 0.00216
Sn5 -0.00091 0.00004 0.00066
Sn6 0.00048 -0.00007 0.00155
Sn7 -0.00015 -0.00021 -0.00162
Sn8 -0.00050 -0.00077 0.00163
Sn9 0.00157 0.00118 0.00140
Te1 0.00008 0.00081 0.00018
Te2 -0.00135 -0.00136 -0.00506
Te3 0.00062 0.00145 -0.00225
Te4 0.00101 0.00108 -0.00032
Te5 -0.00356 -0.00633 -0.00344
Te6 -0.00070 -0.00013 0.00195
Te7 0.00004 -0.00049 -0.00176
Te8 0.00001 -0.00050 -0.00076
Te9 -0.00069 0.01102 0.04065
Te10 0.00034 -0.00059 -0.00153
Te11 -0.00305 -0.00223 -0.00143
Te12 -0.00046 -0.00149 -0.00312
Te13 0.00058 0.00108 0.00052
Te14 -0.00034 -0.00171 0.00158
Te15 -0.00103 -0.00064 -0.00088
Te16 -0.00007 0.00098 -0.00303
Te17 0.00100 -0.00029 0.00037
Te18 0.00134 0.00028 0.00118
Te19 0.00053 0.00079 -0.00144
Te20 0.00056 0.00155 -0.00528
Te21 0.00058 0.00007 -0.00010
Te22 0.00072 0.00006 -0.00167
Te23 0.00175 -0.00177 -0.00397
Te24 -0.00026 0.00080 0.00134
Te25 -0.00022 0.00168 -0.00177
Te26 -0.00004 0.00112 0.00061
Te27 -0.00441 -0.00057 -0.00027
Pb1 0.00238 0.00056 0.00085
Pb2 0.00035 -0.00096 -0.00195
Pb3 0.00336 0.00000 0.00023

Te10 moved by 0.01500 0.00000 0.00002
Sr1 0.00014 -0.00051 -0.00141
Sr2 -0.00028 0.00034 -0.00110
Sr3 -0.00129 -0.00015 -0.00036
Sn1 -0.00059 -0.00241 0.00445
Sn2 -0.00746 -0.00170 -0.00192
Sn3 -0.00241 0.00029 0.00105
Sn4 -0.00003 -0.00009 0.00113
Sn5 -0.00062 0.00023 0.00057
Sn6 0.00037 -0.00008 0.00018
Sn7 0.00787 0.00116 -0.00218
Sn8 -0.00200 -0.00065 0.00074
Sn9 0.00182 0.00124 0.00148
Te1 0.01368 0.00018 0.00045
Te2 -0.00111 -0.00180 -0.00391
Te3 0.00051 0.00065 0.00046
Te4 0.00312 0.00085 -0.00004
Te5 -0.00027 -0.00044 0.00070
Te6 -0.00074 0.00083 -0.00108
Te7 0.00044 -0.00037 -0.00157
Te8 -0.00024 -0.00043 -0.00115
Te9 0.00000 0.00020 0.00057
Te10 -0.04483 -0.00132 -0.00026
Te11 -0.00147 0.00017 -0.00005
Te12 -0.00037 -0.00021 0.00095
Te13 0.00297 0.00117 0.00072
Te14 0.00030 -0.00008 0.00028
Te15 -0.00070 -0.00046 -0.00063
Te16 -0.00047 0.00077 -0.00188
Te17 0.00069 -0.00102 0.00127
Te18 0.00075 -0.00024 0.00114
Te19 0.01687 0.00078 0.00015
Te20 -0.00153 0.00171 0.00089
Te21 0.00055 0.00001 -0.00003
Te22 0.00331 0.00012 -0.00096
Te23 0.00098 -0.00053 0.00074
Te24 0.00378 0.00038 -0.00063
Te25 -0.00064 0.00203 -0.00110
Te26 -0.00132 0.00181 0.00153
Te27 -0.00276 0.00068 -0.00079
Pb1 0.00190 0.00000 0.00161
Pb2 0.00859 -0.00215 -0.00207
Pb3 0.00249 -0.00094 0.00208

Te10 moved by -0.01500 0.00000 -0.00002
Sr1 0.00039 -0.00010 -0.00185
Sr2 -0.00025 0.00047 -0.00107
Sr3 -0.00112 -0.00066 -0.00051
Sn1 -0.00003 -0.00229 0.00453
Sn2 0.00730 -0.00218 -0.00200
Sn3 0.00016 0.00005 0.00138
Sn4 0.00031 -0.00017 0.00087
Sn5 -0.00119 0.00001 -0.00053
Sn6 0.00021 -0.00001 0.00026
Sn7 -0.00812 -0.00051 -0.00172
Sn8 0.00098 -0.00068 0.00081
Sn9 0.00177 0.00131 0.00147
Te1 -0.01353 0.00137 -0.00004
Te2 -0.00129 -0.00180 -0.00378
Te3 0.00101 0.00009 0.00107
Te4 -0.00104 0.00133 0.00009
Te5 -0.00028 -0.00040 0.00095
Te6 -0.00059 0.00144 -0.00001
Te7 -0.00025 -0.00035 -0.00064
Te8 0.00026 -0.00048 0.00065
Te9 -0.00003 0.00024 0.00077
Te10 0.04524 0.00037 -0.00066
Te11 -0.00167 0.00024 -0.00009
Te12 -0.00033 -0.00052 0.00100
Te13 -0.00172 0.00084 0.00122
Te14 0.00044 -0.00007 0.00025
Te15 -0.00088 -0.00076 -0.00141
Te16 0.00014 0.00050 -0.00186
Te17 0.00079 -0.00040 0.00055
Te18 0.00069 -0.00034 0.00114
Te19 -0.01594 0.00064 -0.00029
Te20 -0.00142 0.00161 0.00093
Te21 0.00053 0.00019 -0.00012
Te22 -0.00201 0.00008 -0.00095
Te23 0.00091 -0.00066 0.00094
Te24 -0.00385 -0.00081 -0.00099
Te25 -0.00028 0.00196 -0.00119
Te26 0.00076 0.00112 0.00039
Te27 -0.00284 0.00074 -0.00079
Pb1 0.00210 -0.00016 0.00154
Pb2 -0.00783 -0.00040 -0.00226
Pb3 0.00251 -0.00085 0.00196

Te10 moved by 0.00001 0.01500 0.00000
Sr1 0.00026 0.00006 -0.00182
Sr2 -0.00024 0.00019 -0.00123
Sr3 -0.00124 -0.00077 -0.00090
Sn1 -0.00036 -0.00273 0.00589
Sn2 0.00015 -0.01568 -0.00196
Sn3 -0.00103 -0.00203 0.00362
Sn4 0.00014 -0.00029 0.00059
Sn5 -0.00077 0.00096 0.00216
Sn6 0.00030 0.00008 0.00041
Sn7 0.00069 0.01430 -0.00176
Sn8 -0.00045 -0.00210 -0.00050
Sn9 0.00161 0.00126 0.00164
Te1 -0.00059 0.01976 -0.00111
Te2 -0.00111 -0.00150 -0.00400
Te3 0.00121 0.00005 0.00242
Te4 0.00097 0.00334 -0.00364
Te5 -0.00021 -0.00036 0.00078
Te6 -0.00088 0.00090 0.00176
Te7 0.00011 0.00046 -0.00210
Te8 0.00030 -0.00095 -0.00148
Te9 -0.00002 0.00027 0.00081
Te10 -0.00069 -0.05297 -0.00142
Te11 -0.00162 0.00023 -0.00038
Te12 -0.00026 -0.00050 0.00089
Te13 0.00070 0.00305 0.00242
Te14 0.00039 0.00003 0.00039
Te15 -0.00085 -0.00113 -0.00286
Te16 -0.00016 -0.00008 -0.00178
Te17 0.00062 -0.00034 0.00103
Te18 0.00065 -0.00042 0.00120
Te19 0.00043 0.01953 -0.00088
Te20 -0.00138 0.00158 0.00107
Te21 0.00042 0.00034 0.00051
Te22 0.00065 0.00366 -0.00177
Te23 0.00088 -0.00064 0.00101
Te24 0.00040 0.00506 -0.00212
Te25 -0.00036 0.00174 -0.00183
Te26 0.00006 -0.00014 0.00326
Te27 -0.00271 0.00069 -0.00086
Pb1 0.00197 -0.00042 0.00184
Pb2 -0.00048 0.00610 -0.00130
Pb3 0.00252 -0.00062 0.00201

Te10 moved by -0.00001 -0.01500 0.00000
Sr1 0.00027 -0.00067 -0.00145
Sr2 -0.00029 0.00062 -0.00093
Sr3 -0.00117 -0.00005 0.00003
Sn1 -0.00026 -0.00197 0.00310
Sn2 -0.00032 0.01192 -0.00197
Sn3 -0.00123 0.00239 -0.00117
Sn4 0.00014 0.00002 0.00144
Sn5 -0.00103 -0.00073 -0.00210
Sn6 0.00028 -0.00017 0.00004
Sn7 -0.00095 -0.01354 -0.00213
Sn8 -0.00058 0.00077 0.00208
Sn9 0.00197 0.00129 0.00131
Te1 0.00075 -0.01833 0.00150
Te2 -0.00129 -0.00209 -0.00369
Te3 0.00032 0.00069 -0.00087
Te4 0.00112 -0.00118 0.00368
Te5 -0.00034 -0.00048 0.00088
Te6 -0.00046 0.00137 -0.00287
Te7 0.00009 -0.00119 -0.00010
Te8 -0.00026 0.00005 0.00099
Te9 -0.00001 0.00017 0.00054
Te10 0.00107 0.05204 0.00048
Te11 -0.00152 0.00017 0.00022
Te12 -0.00043 -0.00024 0.00108
Te13 0.00055 -0.00103 -0.00054
Te14 0.00036 -0.00018 0.00014
Te15 -0.00074 -0.00009 0.00081
Te16 -0.00017 0.00134 -0.00199
Te17 0.00088 -0.00107 0.00079
Te18 0.00079 -0.00016 0.00108
Te19 0.00051 -0.01819 0.00075
Te20 -0.00156 0.00174 0.00074
Te21 0.00065 -0.00014 -0.00065
Te22 0.00066 -0.00346 -0.00015
Te23 0.00100 -0.00055 0.00067
Te24 -0.00049 -0.00550 0.00049
Te25 -0.00057 0.00224 -0.00047
Te26 -0.00062 0.00306 -0.00133
Te27 -0.00289 0.00072 -0.00072
Pb1 0.00203 0.00026 0.00131
Pb2 0.00123 -0.00869 -0.00303
Pb3 0.00248 -0.00115 0.00205

Te10 moved by 0.00024 0.00292 0.01471
Sr1 0.00034 0.00368 -0.00295
Sr2 -0.00030 0.00036 -0.00134
Sr3 -0.00129 -0.00445 -0.00161
Sn1 -0.00028 -0.00063 0.00406
Sn2 -0.00009 -0.00515 -0.00292
Sn3 -0.00109 0.00026 0.00137
Sn4 0.00014 -0.00185 0.00005
Sn5 -0.00082 0.00047 0.00060
Sn6 0.00032 0.00002 0.00000
Sn7 0.00011 0.00255 0.00239
Sn8 -0.00048 -0.00186 0.00036
Sn9 0.00174 0.00207 0.00137
Te1 -0.00008 0.00549 0.00041
Te2 -0.00113 -0.00249 -0.00305
Te3 0.00036 0.00014 0.01245
Te4 0.00095 0.00062 0.00074
Te5 -0.00004 -0.00043 0.00146
Te6 -0.00085 0.00147 0.00045
Te7 0.00010 -0.00014 0.00920
Te8 -0.00123 -0.00160 0.00086
Te9 -0.00017 0.00059 0.00172
Te10 -0.00041 -0.01165 -0.04042
Te11 -0.00166 0.00112 0.00098
Te12 -0.00035 -0.00126 0.00048
Te13 0.00064 0.00327 0.00364
Te14 0.00034 0.00015 0.00094
Te15 -0.00123 -0.00149 -0.00099
Te16 -0.00019 0.00032 -0.00172
Te17 0.00111 -0.00025 0.00105
Te18 0.00051 -0.00054 0.00123
Te19 0.00090 0.00489 -0.00005
Te20 -0.00153 0.00137 0.00099
Te21 0.00055 0.00097 -0.00030
Te22 0.00063 0.00093 -0.00034
Te23 0.00039 -0.00089 0.00309
Te24 0.00152 0.00184 0.00484
Te25 -0.00051 0.00189 -0.00143
Te26 0.00010 0.00083 0.00169
Te27 -0.00260 0.00077 0.00027
Pb1 0.00254 -0.00039 -0.00039
Pb2 0.00029 0.00042 -0.00006
Pb3 0.00275 -0.00141 0.00090

Te10 moved by -0.00024 -0.00292 -0.01471
Sr1 0.00019 -0.00439 -0.00028
Sr2 -0.00024 0.00044 -0.00081
Sr3 -0.00111 0.00375 0.00075
Sn1 -0.00034 -0.00406 0.00492
Sn2 -0.00008 0.00124 -0.00103
Sn3 -0.00115 0.00005 0.00104
Sn4 0.00014 0.00157 0.00194
Sn5 -0.00100 -0.00025 -0.00011
Sn6 0.00027 -0.00012 0.00045
Sn7 -0.00041 -0.00288 -0.00646
Sn8 -0.00055 0.00051 0.00118
Sn9 0.00184 0.00047 0.00160
Te1 0.00025 -0.00373 0.00005
Te2 -0.00128 -0.00111 -0.00466
Te3 0.00115 0.00060 -0.01141
Te4 0.00113 0.00162 -0.00064
Te5 -0.00050 -0.00041 0.00018
Te6 -0.00047 0.00079 -0.00160
Te7 0.00010 -0.00058 -0.01113
Te8 0.00126 0.00070 -0.00141
Te9 0.00013 -0.00016 -0.00040
Te10 0.00086 0.01070 0.04016
Te11 -0.00148 -0.00071 -0.00114
Te12 -0.00035 0.00055 0.00148
Te13 0.00061 -0.00124 -0.00153
Te14 0.00039 -0.00030 -0.00042
Te15 -0.00035 0.00029 -0.00110
Te16 -0.00014 0.00095 -0.00201
Te17 0.00037 -0.00120 0.00076
Te18 0.00093 -0.00003 0.00104
Te19 0.00003 -0.00359 -0.00001
Te20 -0.00141 0.00197 0.00081
Te21 0.00053 -0.00078 0.00018
Te22 0.00067 -0.00071 -0.00153
Te23 0.00150 -0.00029 -0.00144
Te24 -0.00154 -0.00230 -0.00721
Te25 -0.00042 0.00210 -0.00085
Te26 -0.00068 0.00209 0.00022
Te27 -0.00300 0.00065 -0.00188
Pb1 0.00148 0.00025 0.00351
Pb2 0.00042 -0.00205 -0.00431
Pb3 0.00224 -0.00037 0.00317

Te11 moved by 0.01500 0.00000 0.00002
Sr1 0.00030 -0.00003 -0.00183
Sr2 -0.00021 0.00014 -0.00130
Sr3 -0.00116 -0.00041 -0.00041
Sn1 -0.00047 -0.00248 0.00472
Sn2 -0.00011 -0.00198 -0.00190
Sn3 -0.00108 0.00021 0.00143
Sn4 0.00379 -0.00015 -0.00498
Sn5 -0.00073 0.00018 -0.00003
Sn6 0.00010 0.00008 0.00043
Sn7 -0.00037 -0.00019 -0.00224
Sn8 -0.00041 -0.00075 0.00073
Sn9 0.00052 0.00134 0.00142
Te1 0.00002 0.00079 0.00006
Te2 0.00320 -0.00103 -0.00357
Te3 0.00077 0.00037 0.00084
Te4 0.00100 0.00107 -0.00009
Te5 -0.00026 -0.00041 0.00106
Te6 -0.00074 0.00118 -0.00090
Te7 0.00143 -0.00044 -0.00088
Te8 0.00014 -0.00045 -0.00023
Te9 0.00020 0.00102 0.00200
Te10 0.00034 -0.00050 -0.00050
Te11 -0.05044 -0.00029 -0.00192
Te12 -0.00029 -0.00038 0.00133
Te13 0.00127 0.00100 0.00149
Te14 0.00165 -0.00046 -0.00102
Te15 -0.00075 -0.00057 -0.00098
Te16 0.00117 0.00077 -0.00162
Te17 0.00075 -0.00075 0.00091
Te18 0.00094 -0.00113 0.00256
Te19 0.00056 0.00074 0.00006
Te20 0.00308 0.00072 0.00122
Te21 0.00048 0.00010 -0.00004
Te22 0.00064 0.00011 -0.00103
Te23 0.00221 -0.00019 -0.00044
Te24 -0.00006 -0.00030 -0.00082
Te25 0.00082 0.00197 -0.00143
Te26 -0.00027 0.00149 0.00097
Te27 -0.00242 0.00071 -0.00348
Pb1 0.01628 -0.01108 0.00597
Pb2 0.00036 -0.00077 -0.00207
Pb3 0.01775 0.01075 0.00651

Te11 moved by -0.01500 0.00000 -0.00002
Sr1 0.00023 -0.00062 -0.00142
Sr2 -0.00032 0.00067 -0.00086
Sr3 -0.00125 -0.00036 -0.00046
Sn1 -0.00014 -0.00223 0.00427
Sn2 -0.00006 -0.00193 -0.00202
Sn3 -0.00118 0.00015 0.00100
Sn4 -0.00362 -0.00013 0.00706
Sn5 -0.00107 0.00005 -0.00005
Sn6 0.00048 -0.00016 0.00001
Sn7 0.00006 -0.00023 -0.00176
Sn8 -0.00062 -0.00059 0.00081
Sn9 0.00311 0.00121 0.00152
Te1 0.00015 0.00088 0.00037
Te2 -0.00573 -0.00261 -0.00417
Te3 0.00075 0.00037 0.00053
Te4 0.00108 0.00113 0.00010
Te5 -0.00029 -0.00043 0.00058
Te6 -0.00059 0.00111 -0.00023
Te7 -0.00124 -0.00035 -0.00132
Te8 -0.00011 -0.00052 -0.00022
Te9 -0.00023 -0.00061 -0.00066
Te10 0.00014 -0.00040 -0.00034
Te11 0.04678 0.00065 0.00105
Te12 -0.00041 -0.00034 0.00062
Te13 -0.00003 0.00101 0.00056
Te14 -0.00094 0.00030 0.00160
Te15 -0.00082 -0.00065 -0.00109
Te16 -0.00151 0.00058 -0.00217
Te17 0.00074 -0.00070 0.00091
Te18 0.00050 0.00057 -0.00028
Te19 0.00037 0.00063 -0.00014
Te20 -0.00615 0.00265 0.00054
Te21 0.00060 0.00010 -0.00010
Te22 0.00066 0.00011 -0.00088
Te23 -0.00035 -0.00099 0.00215
Te24 0.00000 -0.00013 -0.00068
Te25 -0.00176 0.00201 -0.00086
Te26 -0.00031 0.00150 0.00100
Te27 -0.00315 0.00071 0.00192
Pb1 -0.01183 0.01012 -0.00251
Pb2 0.00036 -0.00084 -0.00224
Pb3 -0.01231 -0.01168 -0.00213

Te11 moved by 0.00001 0.01500 0.00000
Sr1 0.00018 -0.00035 -0.00204
Sr2 -0.00019 0.00006 -0.00062
Sr3 -0.00121 0.00028 -0.00052
Sn1 -0.00032 -0.00352 0.00203
Sn2 -0.00009 -0.00216 -0.00157
Sn3 -0.00113 -0.00017 0.00132
Sn4 0.00012 0.00542 0.00090
Sn5 -0.00087 0.00045 -0.00196
Sn6 0.00029 -0.00127 0.00278
Sn7 -0.00016 -0.00026 -0.00196
Sn8 -0.00055 -0.00046 0.00253
Sn9 0.00185 -0.00785 0.00139
Te1 0.00007 0.00080 -0.00001
Te2 -0.00205 0.01048 -0.00046
Te3 0.00083 0.00027 0.00146
Te4 0.00108 0.00131 0.00081
Te5 -0.00026 -0.00045 0.00081
Te6 -0.00061 0.00134 0.00013
Te7 0.00022 0.00115 0.00469
Te8 -0.00002 -0.00039 -0.00018
Te9 0.00046 0.00105 0.00295
Te10 0.00020 -0.00042 0.00051
Te11 -0.00265 -0.05682 -0.00091
Te12 -0.00037 -0.00020 0.00055
Te13 0.00061 0.00151 0.00107
Te14 0.00079 0.00117 -0.00295
Te15 -0.00073 -0.00081 -0.00065
Te16 -0.00029 0.00218 -0.00725
Te17 0.00071 -0.00075 0.00058
Te18 0.00020 0.00062 -0.00127
Te19 0.00048 0.00084 -0.00079
Te20 -0.00079 0.01410 -0.00242
Te21 0.00044 0.00013 -0.00033
Te22 0.00064 0.00031 -0.00175
Te23 0.00059 0.00070 0.00423
Te24 -0.00002 -0.00024 -0.00186
Te25 -0.00045 0.00433 -0.00118
Te26 -0.00034 0.00157 0.00129
Te27 -0.00283 0.00162 -0.00072
Pb1 -0.00925 0.01185 -0.00366
Pb2 0.00037 -0.00079 -0.00250
Pb3 0.01505 0.01338 0.00760

Te11 moved by -0.00001 -0.01500 0.00000
Sr1 0.00034 -0.00030 -0.00120
Sr2 -0.00035 0.00074 -0.00154
Sr3 -0.00120 -0.00105 -0.00035
Sn1 -0.00029 -0.00118 0.00696
Sn2 -0.00008 -0.00175 -0.00234
Sn3 -0.00112 0.00053 0.00111
Sn4 0.00016 -0.00570 0.00117
Sn5 -0.00093 -0.00021 0.00189
Sn6 0.00030 0.00119 -0.00234
Sn7 -0.00015 -0.00015 -0.00203
Sn8 -0.00048 -0.00089 -0.00099
Sn9 0.00174 0.01041 0.00155
Te1 0.00010 0.00086 0.00045
Te2 -0.00036 -0.01421 -0.00722
Te3 0.00069 0.00047 -0.00009
Te4 0.00100 0.00089 -0.00079
Te5 -0.00030 -0.00039 0.00084
Te6 -0.00071 0.00096 -0.00125
Te7 -0.00003 -0.00190 -0.00688
Te8 0.00005 -0.00057 -0.00027
Te9 -0.00048 -0.00063 -0.00161
Te10 0.00028 -0.00048 -0.00135
Te11 -0.00164 0.05718 -0.00009
Te12 -0.00033 -0.00052 0.00140
Te13 0.00063 0.00050 0.00096
Te14 -0.00007 -0.00132 0.00352
Te15 -0.00084 -0.00041 -0.00142
Te16 -0.00005 -0.00087 0.00346
Te17 0.00077 -0.00070 0.00124
Te18 0.00124 -0.00120 0.00356
Te19 0.00045 0.00054 0.00070
Te20 -0.00216 -0.01067 0.00424
Te21 0.00064 0.00006 0.00019
Te22 0.00067 -0.00010 -0.00016
Te23 0.00128 -0.00188 -0.00253
Te24 -0.00004 -0.00020 0.00037
Te25 -0.00048 -0.00035 -0.00111
Te26 -0.00025 0.00142 0.00068
Te27 -0.00278 -0.00020 -0.00087
Pb1 0.01386 -0.01285 0.00715
Pb2 0.00034 -0.00082 -0.00181
Pb3 -0.00943 -0.01426 -0.00319

Te11 moved by 0.00024 0.00292 0.01471
Sr1 0.00026 -0.00071 -0.00244
Sr2 -0.00024 0.00088 -0.00157
Sr3 -0.00125 -0.00045 -0.00106
Sn1 -0.00040 -0.00348 0.00596
Sn2 -0.00009 -0.00180 -0.00171
Sn3 -0.00114 0.00022 0.00172
Sn4 -0.00265 0.00111 0.04763
Sn5 -0.00085 -0.00053 -0.00082
Sn6 0.00022 0.00054 0.00263
Sn7 -0.00031 -0.00034 -0.00547
Sn8 -0.00045 0.00016 0.00091
Sn9 0.00184 -0.00041 0.00098
Te1 0.00016 0.00075 0.00024
Te2 -0.00147 -0.00176 -0.00471
Te3 0.00101 0.00039 0.00220
Te4 0.00104 0.00106 -0.00013
Te5 -0.00060 -0.00042 0.00057
Te6 -0.00097 0.00140 -0.00193
Te7 0.00021 0.00113 0.00237
Te8 0.00036 -0.00044 0.00106
Te9 0.00078 0.00039 0.00248
Te10 0.00025 -0.00073 0.00089
Te11 -0.00389 -0.01146 -0.07900
Te12 -0.00024 -0.00042 0.00187
Te13 0.00057 0.00091 0.00978
Te14 0.00066 -0.00185 0.00295
Te15 -0.00083 -0.00079 -0.00159
Te16 -0.00014 0.00003 -0.00074
Te17 0.00083 -0.00068 0.00106
Te18 0.00127 -0.00015 0.00202
Te19 0.00051 0.00091 0.00093
Te20 -0.00155 0.00632 -0.00133
Te21 0.00068 0.00026 0.00029
Te22 0.00062 0.00008 -0.00142
Te23 0.00119 0.00179 0.00496
Te24 -0.00043 -0.00043 -0.00283
Te25 -0.00048 0.00252 -0.00177
Te26 -0.00024 0.00152 0.00131
Te27 -0.00371 0.00085 0.00614
Pb1 0.00189 0.00121 0.00347
Pb2 0.00035 -0.00079 -0.00203
Pb3 0.00721 0.00321 0.00616

Te11 moved by -0.00024 -0.00292 -0.01471
Sr1 0.00027 0.00005 -0.00081
Sr2 -0.00029 -0.00007 -0.00060
Sr3 -0.00115 -0.00032 0.00020
Sn1 -0.00021 -0.00120 0.00295
Sn2 -0.00007 -0.00210 -0.00223
Sn3 -0.00111 0.00012 0.00068
Sn4 0.00312 -0.00133 -0.04876
Sn5 -0.00096 0.00074 0.00072
Sn6 0.00037 -0.00064 -0.00224
Sn7 0.00000 -0.00008 0.00152
Sn8 -0.00058 -0.00149 0.00060
Sn9 0.00174 0.00293 0.00199
Te1 0.00001 0.00092 0.00022
Te2 -0.00093 -0.00176 -0.00292
Te3 0.00051 0.00035 -0.00084
Te4 0.00103 0.00116 0.00017
Te5 0.00005 -0.00042 0.00107
Te6 -0.00035 0.00090 0.00081
Te7 -0.00003 -0.00189 -0.00462
Te8 -0.00033 -0.00052 -0.00154
Te9 -0.00081 0.00004 -0.00116
Te10 0.00022 -0.00015 -0.00171
Te11 0.00056 0.01155 0.08192
Te12 -0.00046 -0.00031 0.00008
Te13 0.00067 0.00109 -0.00783
Te14 0.00009 0.00167 -0.00237
Te15 -0.00074 -0.00044 -0.00048
Te16 -0.00020 0.00127 -0.00303
Te17 0.00065 -0.00076 0.00077
Te18 0.00016 -0.00042 0.00023
Te19 0.00042 0.00044 -0.00101
Te20 -0.00140 -0.00301 0.00318
Te21 0.00040 -0.00006 -0.00043
Te22 0.00069 0.00014 -0.00046
Te23 0.00072 -0.00291 -0.00319
Te24 0.00037 -0.00001 0.00134
Te25 -0.00045 0.00146 -0.00050
Te26 -0.00034 0.00146 0.00067
Te27 -0.00194 0.00057 -0.00752
Pb1 0.00206 -0.00137 -0.00041
Pb2 0.00036 -0.00083 -0.00230
Pb3 -0.00211 -0.00477 -0.00217

Te12 moved by 0.01500 0.00000 0.00002
Sr1 0.02554 -0.00169 -0.00191
Sr2 0.02591 0.00152 -0.00143
Sr3 -0.00119 -0.00040 -0.00043
Sn1 -0.00041 -0.00234 0.00446
Sn2 -0.00013 -0.00203 -0.00187
Sn3 -0.00118 0.00023 0.00126
Sn4 0.00014 -0.00013 0.00089
Sn5 -0.00097 0.00020 -0.00008
Sn6 0.00027 -0.00006 0.00024
Sn7 -0.00016 -0.00029 -0.00249
Sn8 -0.00099 -0.00083 0.00089
Sn9 0.00174 0.00128 0.00158
Te1 0.00011 0.00079 0.00019
Te2 -0.00123 -0.00184 -0.00379
Te3 0.00113 0.00042 0.00066
Te4 0.00108 0.00107 0.00000
Te5 0.00047 -0.00042 0.00087
Te6 0.00445 0.00128 0.00069
Te7 0.00009 -0.00037 -0.00098
Te8 0.00203 -0.00156 0.00223
Te9 -0.00011 0.00067 0.00067
Te10 0.00022 -0.00036 -0.00044
Te11 -0.00151 0.00019 0.00004
Te12 -0.06126 0.00155 -0.00096
Te13 0.00087 0.00099 0.00134
Te14 0.00037 -0.00008 0.00038
Te15 -0.00066 -0.00091 -0.00142
Te16 -0.00009 0.00066 -0.00187
Te17 0.00228 -0.00091 0.00048
Te18 0.00070 -0.00079 0.00120
Te19 0.00012 0.00029 -0.00051
Te20 -0.00149 0.00169 0.00093
Te21 0.00096 0.00033 -0.00007
Te22 0.00085 0.00009 -0.00112
Te23 0.00095 -0.00057 0.00094
Te24 0.00039 -0.00009 -0.00086
Te25 -0.00045 0.00199 -0.00124
Te26 -0.00077 0.00144 0.00104
Te27 -0.00280 0.00071 -0.00080
Pb1 0.00199 0.00002 0.00151
Pb2 0.00029 -0.00078 -0.00218
Pb3 0.00246 -0.00097 0.00198

Te12 moved by -0.01500 0.00000 -0.00002
Sr1 -0.02499 0.00000 -0.00175
Sr2 -0.02643 0.00036 -0.00116
Sr3 -0.00122 -0.00036 -0.00044
Sn1 -0.00020 -0.00235 0.00453
Sn2 -0.00003 -0.00184 -0.00208
Sn3 -0.00107 0.00013 0.00117
Sn4 0.00014 -0.00016 0.00112
Sn5 -0.00083 0.00005 0.00000
Sn6 0.00031 -0.00003 0.00020
Sn7 -0.00015 -0.00017 -0.00149
Sn8 -0.00004 -0.00054 0.00066
Sn9 0.00185 0.00128 0.00137
Te1 0.00006 0.00087 0.00026
Te2 -0.00117 -0.00177 -0.00390
Te3 0.00040 0.00034 0.00070
Te4 0.00100 0.00113 0.00002
Te5 -0.00101 -0.00042 0.00081
Te6 -0.00578 0.00100 -0.00195
Te7 0.00011 -0.00036 -0.00115
Te8 -0.00202 0.00054 -0.00266
Te9 0.00008 -0.00028 0.00063
Te10 0.00025 -0.00053 -0.00041
Te11 -0.00163 0.00023 -0.00020
Te12 0.06055 -0.00231 0.00394
Te13 0.00037 0.00102 0.00058
Te14 0.00037 -0.00008 0.00013
Te15 -0.00091 -0.00031 -0.00063
Te16 -0.00024 0.00063 -0.00189
Te17 -0.00078 -0.00049 0.00138
Te18 0.00074 0.00026 0.00104
Te19 0.00081 0.00108 0.00033
Te20 -0.00146 0.00163 0.00087
Te21 0.00012 -0.00016 -0.00006
Te22 0.00045 0.00012 -0.00079
Te23 0.00094 -0.00061 0.00070
Te24 -0.00045 -0.00034 -0.00060
Te25 -0.00047 0.00199 -0.00104
Te26 0.00018 0.00154 0.00094
Te27 -0.00281 0.00071 -0.00079
Pb1 0.00202 -0.00018 0.00164
Pb2 0.00042 -0.00083 -0.00213
Pb3 0.00254 -0.00082 0.00209

Te12 moved by 0.00001 0.01500 0.00000
Sr1 -0.00035 0.02592 0.00670
Sr2 -0.00011 0.02793 -0.00999
Sr3 -0.00120 -0.00224 -0.00045
Sn1 -0.00031 -0.00245 0.00451
Sn2 -0.00005 -0.00173 -0.00405
Sn3 -0.00108 -0.00007 0.00080
Sn4 0.00015 -0.00007 0.00144
Sn5 -0.00091 -0.00013 0.00036
Sn6 0.00032 -0.00004 -0.00024
Sn7 -0.00006 0.00005 0.00011
Sn8 -0.00049 -0.00074 0.00061
Sn9 0.00188 0.00136 0.00139
Te1 0.00023 0.00071 0.00108
Te2 -0.00121 -0.00176 -0.00377
Te3 0.00065 0.00580 0.00002
Te4 0.00102 0.00126 0.00007
Te5 -0.00030 -0.00104 0.00074
Te6 -0.00109 0.00775 -0.00073
Te7 0.00010 -0.00043 -0.00153
Te8 -0.00032 0.00164 -0.00617
Te9 -0.00020 0.00054 0.00177
Te10 0.00040 -0.00058 -0.00132
Te11 -0.00158 0.00037 -0.00016
Te12 0.00151 -0.07120 0.00216
Te13 0.00057 0.00119 -0.00016
Te14 0.00059 0.00006 -0.00027
Te15 -0.00133 -0.00165 -0.00303
Te16 -0.00022 0.00085 -0.00179
Te17 0.00091 0.00094 0.00651
Te18 0.00093 -0.00006 0.00002
Te19 0.00012 0.00042 0.00018
Te20 -0.00152 0.00160 0.00087
Te21 0.00076 0.00548 0.00066
Te22 0.00061 0.00029 0.00008
Te23 0.00075 -0.00053 0.00130
Te24 -0.00075 -0.00110 0.00125
Te25 -0.00052 0.00192 -0.00074
Te26 0.00010 0.00127 0.00099
Te27 -0.00279 0.00083 -0.00076
Pb1 0.00189 -0.00021 0.00196
Pb2 0.00031 -0.00115 -0.00218
Pb3 0.00261 -0.00101 0.00178

Te12 moved by -0.00001 -0.01500 0.00000
Sr1 0.00091 -0.02728 -0.01036
Sr2 -0.00041 -0.02640 0.00740
Sr3 -0.00121 0.00147 -0.00040
Sn1 -0.00031 -0.00224 0.00448
Sn2 -0.00011 -0.00215 0.00012
Sn3 -0.00117 0.00043 0.00163
Sn4 0.00012 -0.00022 0.00056
Sn5 -0.00090 0.00037 -0.00044
Sn6 0.00026 -0.00005 0.00067
Sn7 -0.00025 -0.00049 -0.00408
Sn8 -0.00053 -0.00063 0.00093
Sn9 0.00170 0.00120 0.00159
Te1 -0.00007 0.00096 -0.00064
Te2 -0.00119 -0.00184 -0.00392
Te3 0.00087 -0.00516 0.00134
Te4 0.00105 0.00094 -0.00005
Te5 -0.00025 0.00021 0.00084
Te6 -0.00024 -0.00546 -0.00058
Te7 0.00010 -0.00030 -0.00060
Te8 0.00036 -0.00262 0.00575
Te9 0.00018 -0.00007 -0.00040
Te10 0.00008 -0.00031 0.00048
Te11 -0.00155 0.00004 0.00002
Te12 -0.00225 0.07047 0.00082
Te13 0.00067 0.00082 0.00208
Te14 0.00015 -0.00021 0.00081
Te15 -0.00023 0.00043 0.00096
Te16 -0.00011 0.00044 -0.00196
Te17 0.00056 -0.00239 -0.00466
Te18 0.00051 -0.00057 0.00230
Te19 0.00082 0.00095 -0.00033
Te20 -0.00143 0.00172 0.00094
Te21 0.00033 -0.00519 -0.00080
Te22 0.00070 -0.00008 -0.00199
Te23 0.00114 -0.00066 0.00036
Te24 0.00069 0.00066 -0.00275
Te25 -0.00041 0.00205 -0.00155
Te26 -0.00069 0.00171 0.00100
Te27 -0.00281 0.00059 -0.00083
Pb1 0.00212 0.00007 0.00117
Pb2 0.00040 -0.00046 -0.00213
Pb3 0.00239 -0.00079 0.00227

Te12 moved by 0.00024 0.00292 0.01471
Sr1 0.00031 0.00952 0.00378
Sr2 0.00034 0.00076 0.00089
Sr3 -0.00119 -0.00077 -0.00063
Sn1 -0.00029 -0.00224 0.00409
Sn2 -0.00003 -0.00504 -0.00236
Sn3 -0.00117 -0.00060 0.00078
Sn4 0.00012 0.00057 0.00020
Sn5 -0.00092 0.00087 -0.00009
Sn6 0.00032 -0.00086 -0.00087
Sn7 -0.00025 0.00285 -0.00141
Sn8 -0.00046 -0.00050 -0.00259
Sn9 0.00233 0.00086 -0.00061
Te1 0.00003 0.00094 0.00004
Te2 -0.00112 -0.00178 -0.00350
Te3 0.00067 0.00223 -0.00087
Te4 0.00106 0.00107 0.00010
Te5 -0.00102 -0.00051 0.00745
Te6 0.00052 0.00237 0.05430
Te7 0.00009 -0.00035 -0.00078
Te8 0.00122 -0.00405 0.00180
Te9 0.00048 0.00216 0.00457
Te10 0.00024 -0.00056 -0.00109
Te11 -0.00123 -0.00018 0.00088
Te12 -0.00329 -0.01324 -0.09092
Te13 0.00071 0.00001 0.00195
Te14 -0.00006 0.00048 0.00085
Te15 -0.00158 -0.00179 -0.00053
Te16 -0.00010 0.00057 0.00078
Te17 0.00082 0.00302 0.00531
Te18 0.00130 -0.00223 0.00472
Te19 0.00022 0.00072 0.01134
Te20 -0.00130 0.00212 0.00200
Te21 0.00065 0.00035 -0.00124
Te22 0.00067 0.00109 0.00059
Te23 0.00036 -0.00111 0.00163
Te24 -0.00034 0.00115 0.00067
Te25 -0.00054 0.00196 -0.00017
Te26 0.00014 0.00095 0.00038
Te27 -0.00229 0.00070 -0.00073
Pb1 0.00172 0.00083 0.00086
Pb2 0.00039 -0.00090 -0.00226
Pb3 0.00245 -0.00143 0.00071

Te12 moved by -0.00024 -0.00292 -0.01471
Sr1 0.00020 -0.01037 -0.00696
Sr2 -0.00089 -0.00009 -0.00295
Sr3 -0.00122 0.00000 -0.00024
Sn1 -0.00032 -0.00245 0.00489
Sn2 -0.00014 0.00112 -0.00160
Sn3 -0.00108 0.00096 0.00165
Sn4 0.00015 -0.00086 0.00180
Sn5 -0.00089 -0.00062 0.00001
Sn6 0.00026 0.00076 0.00129
Sn7 -0.00006 -0.00325 -0.00257
Sn8 -0.00057 -0.00086 0.00398
Sn9 0.00125 0.00171 0.00358
Te1 0.00013 0.00071 0.00039
Te2 -0.00129 -0.00183 -0.00419
Te3 0.00085 -0.00147 0.00222
Te4 0.00102 0.00113 -0.00008
Te5 0.00047 -0.00031 -0.00593
Te6 -0.00166 -0.00021 -0.05162
Te7 0.00011 -0.00037 -0.00134
Te8 -0.00115 0.00305 -0.00217
Te9 -0.00051 -0.00179 -0.00331
Te10 0.00023 -0.00032 0.00023
Te11 -0.00191 0.00059 -0.00103
Te12 0.00249 0.01297 0.08862
Te13 0.00053 0.00201 -0.00001
Te14 0.00079 -0.00062 -0.00032
Te15 0.00002 0.00057 -0.00151
Te16 -0.00023 0.00073 -0.00445
Te17 0.00061 -0.00444 -0.00330
Te18 0.00013 0.00170 -0.00249
Te19 0.00070 0.00066 -0.01100
Te20 -0.00165 0.00121 -0.00020
Te21 0.00043 -0.00018 0.00108
Te22 0.00063 -0.00089 -0.00248
Te23 0.00152 -0.00009 0.00003
Te24 0.00027 -0.00158 -0.00215
Te25 -0.00039 0.00200 -0.00212
Te26 -0.00072 0.00203 0.00158
Te27 -0.00330 0.00072 -0.00086
Pb1 0.00230 -0.00099 0.00228
Pb2 0.00032 -0.00070 -0.00206
Pb3 0.00256 -0.00035 0.00334

Te13 moved by 0.01500 0.00000 0.00002
Sr1 0.00012 -0.00032 -0.00161
Sr2 -0.00029 0.00046 -0.00107
Sr3 -0.00122 -0.00045 -0.00045
Sn1 -0.00143 -0.00230 0.00454
Sn2 -0.00085 -0.00188 -0.00193
Sn3 -0.00775 0.00024 0.00119
Sn4 -0.00011 -0.00010 0.00133
Sn5 0.00260 -0.00209 0.00009
Sn6 -0.00088 -0.00009 0.00028
Sn7 0.00273 -0.00013 -0.00271
Sn8 0.00805 0.00231 0.00091
Sn9 0.00175 0.00125 0.00141
Te1 0.00264 0.00088 0.00013
Te2 -0.00113 -0.00179 -0.00388
Te3 0.00099 0.00044 0.00087
Te4 0.01387 0.00114 -0.00001
Te5 -0.00029 -0.00041 0.00082
Te6 -0.00098 0.00123 -0.00050
Te7 0.00166 -0.00040 -0.00082
Te8 0.00035 -0.00046 -0.00054
Te9 0.00000 0.00021 0.00071
Te10 0.00258 -0.00041 -0.00047
Te11 -0.00091 0.00019 -0.00012
Te12 -0.00010 -0.00042 0.00107
Te13 -0.04183 0.00035 0.00097
Te14 0.00035 -0.00014 0.00038
Te15 -0.00078 -0.00062 -0.00090
Te16 0.00144 0.00067 -0.00153
Te17 0.00061 -0.00073 0.00084
Te18 0.00070 -0.00029 0.00119
Te19 0.00234 0.00060 -0.00019
Te20 -0.00138 0.00168 0.00088
Te21 0.00056 0.00010 -0.00016
Te22 0.01348 -0.00018 -0.00093
Te23 0.00090 -0.00052 0.00101
Te24 -0.00028 -0.00033 -0.00078
Te25 0.00187 0.00199 -0.00111
Te26 -0.00038 0.00149 0.00097
Te27 -0.00276 0.00072 -0.00090
Pb1 0.00186 0.00002 0.00141
Pb2 -0.00044 -0.00093 -0.00215
Pb3 0.00233 -0.00101 0.00180

Te13 moved by -0.01500 0.00000 -0.00002
Sr1 0.00041 -0.00033 -0.00165
Sr2 -0.00025 0.00035 -0.00109
Sr3 -0.00119 -0.00032 -0.00042
Sn1 0.00082 -0.00239 0.00443
Sn2 0.00069 -0.00202 -0.00199
Sn3 0.00551 0.00011 0.00123
Sn4 0.00038 -0.00017 0.00073
Sn5 -0.00429 0.00160 -0.00012
Sn6 0.00147 -0.00001 0.00015
Sn7 -0.00306 -0.00027 -0.00133
Sn8 -0.00896 -0.00271 0.00069
Sn9 0.00184 0.00130 0.00154
Te1 -0.00247 0.00079 0.00031
Te2 -0.00128 -0.00181 -0.00382
Te3 0.00053 0.00030 0.00049
Te4 -0.01184 0.00097 0.00003
Te5 -0.00026 -0.00042 0.00082
Te6 -0.00035 0.00107 -0.00060
Te7 -0.00146 -0.00039 -0.00129
Te8 -0.00031 -0.00050 0.00018
Te9 -0.00002 0.00022 0.00062
Te10 -0.00211 -0.00056 -0.00041
Te11 -0.00222 0.00021 -0.00002
Te12 -0.00060 -0.00031 0.00087
Te13 0.04294 0.00143 0.00084
Te14 0.00039 -0.00002 0.00015
Te15 -0.00080 -0.00060 -0.00117
Te16 -0.00178 0.00067 -0.00216
Te17 0.00088 -0.00073 0.00098
Te18 0.00074 -0.00029 0.00109
Te19 -0.00142 0.00083 0.00007
Te20 -0.00157 0.00164 0.00091
Te21 0.00053 0.00009 0.00002
Te22 -0.01222 0.00049 -0.00098
Te23 0.00098 -0.00066 0.00066
Te24 0.00021 -0.00012 -0.00070
Te25 -0.00280 0.00198 -0.00118
Te26 -0.00020 0.00149 0.00101
Te27 -0.00285 0.00069 -0.00067
Pb1 0.00215 -0.00015 0.00172
Pb2 0.00116 -0.00069 -0.00216
Pb3 0.00267 -0.00079 0.00224

Te13 moved by 0.00001 0.01500 0.00000
Sr1 0.00025 -0.00002 -0.00156
Sr2 -0.00027 0.00011 -0.00095
Sr3 -0.00121 -0.00054 -0.00048
Sn1 -0.00031 -0.00414 0.00628
Sn2 -0.00006 -0.00307 0.00022
Sn3 -0.00101 -0.01328 0.00088
Sn4 0.00014 0.00096 0.00153
Sn5 -0.00216 0.00448 0.00006
Sn6 0.00030 -0.00193 -0.00171
Sn7 -0.00018 0.00389 -0.00300
Sn8 0.00145 0.01145 0.00064
Sn9 0.00181 0.00124 0.00153
Te1 0.00014 0.00444 -0.00001
Te2 -0.00119 -0.00156 -0.00380
Te3 0.00080 0.00047 0.00146
Te4 0.00061 0.01750 0.00113
Te5 -0.00024 -0.00039 0.00066
Te6 -0.00066 0.00094 0.00065
Te7 0.00015 0.00074 -0.00319
Te8 0.00006 0.00000 -0.00027
Te9 -0.00001 0.00016 0.00060
Te10 0.00040 0.00156 0.00147
Te11 -0.00157 0.00071 -0.00027
Te12 -0.00036 -0.00018 -0.00008
Te13 -0.00005 -0.04657 0.00114
Te14 0.00046 -0.00006 0.00009
Te15 -0.00080 -0.00075 -0.00092
Te16 -0.00018 0.00220 0.00102
Te17 0.00069 -0.00100 0.00052
Te18 0.00066 -0.00030 0.00107
Te19 0.00040 0.00233 -0.00188
Te20 -0.00156 0.00190 0.00079
Te21 0.00057 0.00024 -0.00012
Te22 0.00082 0.01650 -0.00185
Te23 0.00090 -0.00054 0.00110
Te24 -0.00010 -0.00037 -0.00177
Te25 -0.00047 0.00488 -0.00102
Te26 -0.00028 0.00132 0.00137
Te27 -0.00284 0.00077 -0.00077
Pb1 0.00196 -0.00037 0.00209
Pb2 0.00030 -0.00249 -0.00403
Pb3 0.00262 -0.00119 0.00140

Te13 moved by -0.00001 -0.01500 0.00000
Sr1 0.00028 -0.00063 -0.00170
Sr2 -0.00026 0.00069 -0.00121
Sr3 -0.00120 -0.00023 -0.00039
Sn1 -0.00030 -0.00053 0.00272
Sn2 -0.00010 -0.00082 -0.00420
Sn3 -0.00124 0.01366 0.00155
Sn4 0.00014 -0.00124 0.00056
Sn5 0.00044 -0.00505 -0.00006
Sn6 0.00028 0.00184 0.00217
Sn7 -0.00014 -0.00431 -0.00109
Sn8 -0.00238 -0.01166 0.00098
Sn9 0.00177 0.00131 0.00143
Te1 0.00002 -0.00276 0.00047
Te2 -0.00122 -0.00203 -0.00390
Te3 0.00072 0.00028 -0.00008
Te4 0.00146 -0.01543 -0.00112
Te5 -0.00031 -0.00045 0.00099
Te6 -0.00067 0.00136 -0.00180
Te7 0.00005 -0.00154 0.00105
Te8 -0.00002 -0.00096 -0.00009
Te9 -0.00001 0.00027 0.00073
Te10 0.00007 -0.00252 -0.00231
Te11 -0.00156 -0.00030 0.00012
Te12 -0.00034 -0.00055 0.00204
Te13 0.00110 0.04833 0.00066
Te14 0.00028 -0.00009 0.00045
Te15 -0.00078 -0.00047 -0.00117
Te16 -0.00015 -0.00085 -0.00478
Te17 0.00080 -0.00045 0.00131
Te18 0.00078 -0.00027 0.00121
Te19 0.00053 -0.00091 0.00181
Te20 -0.00139 0.00142 0.00101
Te21 0.00051 -0.00004 -0.00001
Te22 0.00049 -0.01624 -0.00004
Te23 0.00098 -0.00065 0.00057
Te24 0.00002 -0.00007 0.00025
Te25 -0.00046 -0.00091 -0.00129
Te26 -0.00029 0.00166 0.00062
Te27 -0.00276 0.00065 -0.00081
Pb1 0.00204 0.00024 0.00105
Pb2 0.00041 0.00088 -0.00033
Pb3 0.00238 -0.00061 0.00265

Te13 moved by 0.00024 0.00292 0.01471
Sr1 0.00029 -0.00029 -0.00323
Sr2 -0.00027 0.00101 -0.00121
Sr3 -0.00127 -0.00109 -0.00073
Sn1 -0.00047 -0.00210 0.00487
Sn2 -0.00004 -0.00113 -0.00225
Sn3 -0.00124 -0.00240 -0.00004
Sn4 0.00050 0.00018 0.00464
Sn5 -0.00134 0.00302 0.00385
Sn6 0.00013 -0.00124 -0.00018
Sn7 -0.00107 0.00006 0.01817
Sn8 -0.00021 -0.00038 0.00611
Sn9 0.00178 0.00127 0.00145
Te1 0.00011 0.00211 0.00118
Te2 -0.00137 -0.00254 -0.00439
Te3 0.00122 0.00151 0.00244
Te4 0.00120 0.00336 0.00144
Te5 -0.00036 -0.00044 0.00103
Te6 -0.00181 0.00354 -0.00087
Te7 0.00028 -0.00041 0.00078
Te8 0.00164 -0.00016 0.00827
Te9 0.00014 0.00010 0.00113
Te10 0.00005 0.00142 0.00215
Te11 -0.00112 0.00036 0.00874
Te12 0.00002 -0.00143 0.00196
Te13 -0.00003 -0.00804 -0.05848
Te14 0.00018 -0.00014 0.00106
Te15 -0.00124 -0.00084 -0.00130
Te16 0.00002 0.00159 0.00133
Te17 0.00146 -0.00061 0.00054
Te18 0.00079 -0.00020 0.00146
Te19 0.00031 -0.00107 0.00130
Te20 -0.00164 0.00251 0.00044
Te21 0.00063 0.00028 -0.00005
Te22 0.00091 0.00390 0.00045
Te23 0.00065 -0.00048 0.00189
Te24 -0.00109 -0.00266 -0.00172
Te25 -0.00024 0.00254 -0.00069
Te26 0.00034 0.00132 0.00094
Te27 -0.00262 0.00072 -0.00010
Pb1 0.00194 0.00206 0.00027
Pb2 0.00033 -0.00208 -0.00293
Pb3 0.00252 -0.00315 0.00031

Te13 moved by -0.00024 -0.00292 -0.01471
Sr1 0.00024 -0.00037 -0.00002
Sr2 -0.00026 -0.00020 -0.00095
Sr3 -0.00114 0.00032 -0.00014
Sn1 -0.00015 -0.00261 0.00413
Sn2 -0.00013 -0.00275 -0.00167
Sn3 -0.00101 0.00275 0.00247
Sn4 -0.00021 -0.00047 -0.00205
Sn5 -0.00047 -0.00290 -0.00399
Sn6 0.00045 0.00114 0.00064
Sn7 0.00078 -0.00043 -0.02383
Sn8 -0.00081 -0.00087 -0.00465
Sn9 0.00181 0.00129 0.00151
Te1 0.00005 -0.00045 -0.00078
Te2 -0.00104 -0.00107 -0.00329
Te3 0.00030 -0.00077 -0.00111
Te4 0.00087 -0.00106 -0.00140
Te5 -0.00019 -0.00040 0.00061
Te6 0.00049 -0.00124 -0.00020
Te7 -0.00007 -0.00030 -0.00276
Te8 -0.00162 -0.00081 -0.00883
Te9 -0.00017 0.00033 0.00021
Te10 0.00041 -0.00229 -0.00317
Te11 -0.00202 0.00005 -0.00876
Te12 -0.00073 0.00070 -0.00002
Te13 0.00127 0.00999 0.06146
Te14 0.00056 -0.00002 -0.00052
Te15 -0.00033 -0.00038 -0.00076
Te16 -0.00034 -0.00028 -0.00486
Te17 0.00003 -0.00084 0.00128
Te18 0.00065 -0.00038 0.00082
Te19 0.00061 0.00241 -0.00150
Te20 -0.00131 0.00084 0.00137
Te21 0.00045 -0.00009 -0.00008
Te22 0.00039 -0.00377 -0.00237
Te23 0.00124 -0.00070 -0.00021
Te24 0.00104 0.00221 0.00030
Te25 -0.00068 0.00144 -0.00157
Te26 -0.00092 0.00167 0.00103
Te27 -0.00298 0.00070 -0.00149
Pb1 0.00208 -0.00220 0.00285
Pb2 0.00038 0.00045 -0.00139
Pb3 0.00249 0.00135 0.00371

Te14 moved by 0.01500 0.00000 0.00002
Sr1 0.00025 -0.00120 -0.00167
Sr2 -0.00046 0.00020 0.00137
Sr3 -0.00109 0.00054 -0.00077
Sn1 -0.00012 -0.00213 0.00446
Sn2 -0.00009 -0.00199 -0.00184
Sn3 -0.00115 0.00024 0.00120
Sn4 0.00038 -0.00037 0.00138
Sn5 -0.00085 0.00015 0.00029
Sn6 0.00035 -0.00004 0.00025
Sn7 -0.00012 -0.00038 -0.00182
Sn8 -0.00047 -0.00079 0.00097
Sn9 0.00197 0.00130 -0.00077
Te1 0.00007 0.00087 -0.00020
Te2 -0.00025 -0.00332 -0.00377
Te3 0.00079 0.00035 0.00091
Te4 0.00101 0.00098 0.00006
Te5 -0.00631 0.00774 0.00142
Te6 -0.00057 0.00117 0.00045
Te7 -0.00001 -0.00030 -0.00192
Te8 -0.00006 -0.00055 -0.00041
Te9 0.02053 -0.00140 0.00141
Te10 0.00017 -0.00043 -0.00045
Te11 -0.00027 0.00062 0.00014
Te12 -0.00035 -0.00014 0.00049
Te13 0.00060 0.00109 0.00076
Te14 -0.04153 -0.00059 0.00682
Te15 -0.00013 -0.00098 0.00002
Te16 -0.00009 0.00062 -0.00206
Te17 0.00075 -0.00062 0.00063
Te18 0.00998 0.00142 0.00074
Te19 0.00046 0.00075 -0.00056
Te20 -0.00157 0.00197 0.00099
Te21 0.00121 0.00015 -0.00084
Te22 0.00065 0.00013 -0.00105
Te23 -0.01581 -0.00615 0.00065
Te24 0.00003 -0.00009 -0.00092
Te25 -0.00045 0.00188 -0.00071
Te26 -0.00034 0.00149 0.00085
Te27 0.02473 -0.00240 -0.00036
Pb1 0.00536 0.00239 -0.00658
Pb2 0.00036 -0.00066 -0.00212
Pb3 0.00243 -0.00151 0.00258

Te14 moved by -0.01500 0.00000 -0.00002
Sr1 0.00028 0.00054 -0.00159
Sr2 -0.00007 0.00056 -0.00349
Sr3 -0.00135 -0.00124 -0.00010
Sn1 -0.00050 -0.00255 0.00449
Sn2 -0.00008 -0.00191 -0.00208
Sn3 -0.00110 0.00011 0.00123
Sn4 -0.00011 0.00008 0.00060
Sn5 -0.00095 0.00011 -0.00037
Sn6 0.00023 -0.00006 0.00017
Sn7 -0.00019 -0.00004 -0.00213
Sn8 -0.00055 -0.00058 0.00056
Sn9 0.00162 0.00123 0.00371
Te1 0.00010 0.00080 0.00062
Te2 -0.00217 -0.00027 -0.00388
Te3 0.00074 0.00038 0.00045
Te4 0.00107 0.00122 -0.00003
Te5 0.00533 -0.00896 0.00024
Te6 -0.00075 0.00112 -0.00153
Te7 0.00021 -0.00042 -0.00020
Te8 0.00009 -0.00042 -0.00006
Te9 -0.02015 0.00186 -0.00008
Te10 0.00031 -0.00046 -0.00040
Te11 -0.00286 -0.00023 -0.00024
Te12 -0.00035 -0.00057 0.00143
Te13 0.00064 0.00091 0.00118
Te14 0.04286 -0.00041 -0.00621
Te15 -0.00145 -0.00024 -0.00204
Te16 -0.00024 0.00067 -0.00167
Te17 0.00073 -0.00083 0.00118
Te18 -0.00846 -0.00215 0.00162
Te19 0.00047 0.00062 0.00045
Te20 -0.00137 0.00137 0.00083
Te21 -0.00012 0.00005 0.00069
Te22 0.00066 0.00009 -0.00086
Te23 0.01761 0.00527 0.00100
Te24 -0.00009 -0.00034 -0.00056
Te25 -0.00047 0.00210 -0.00157
Te26 -0.00025 0.00149 0.00111
Te27 -0.03091 0.00486 -0.00111
Pb1 -0.00132 -0.00253 0.00935
Pb2 0.00035 -0.00094 -0.00219
Pb3 0.00256 -0.00028 0.00150

Te14 moved by 0.00001 0.01500 0.00000
Sr1 0.00023 -0.00083 -0.00253
Sr2 -0.00041 0.00500 -0.01065
Sr3 -0.00088 0.00411 0.00589
Sn1 -0.00029 -0.00214 0.00495
Sn2 -0.00006 -0.00201 -0.00197
Sn3 -0.00113 0.00019 0.00126
Sn4 -0.00003 0.00003 0.00167
Sn5 -0.00089 0.00015 0.00005
Sn6 0.00028 -0.00013 0.00065
Sn7 -0.00015 -0.00023 -0.00202
Sn8 -0.00050 -0.00075 0.00082
Sn9 0.00189 0.00143 0.00233
Te1 0.00011 0.00081 0.00056
Te2 -0.00160 -0.00055 -0.00277
Te3 0.00076 0.00051 0.00076
Te4 0.00108 0.00112 0.00006
Te5 0.01082 -0.00212 0.00112
Te6 -0.00070 0.00102 -0.00128
Te7 0.00010 -0.00052 -0.00144
Te8 0.00008 -0.00045 -0.00011
Te9 -0.00217 0.01305 -0.00020
Te10 0.00023 -0.00034 -0.00021
Te11 -0.00195 0.00143 -0.00211
Te12 -0.00035 -0.00023 0.00152
Te13 0.00056 0.00102 0.00091
Te14 0.00078 -0.06567 0.00101
Te15 -0.00078 0.00002 -0.00162
Te16 -0.00018 0.00078 -0.00220
Te17 0.00073 -0.00079 0.00100
Te18 -0.00302 0.01680 0.00380
Te19 0.00045 0.00075 0.00035
Te20 -0.00157 0.00185 0.00052
Te21 0.00036 -0.00081 0.00009
Te22 0.00064 0.00015 -0.00100
Te23 0.00585 -0.00349 0.00103
Te24 -0.00004 -0.00051 -0.00129
Te25 -0.00043 0.00210 -0.00146
Te26 -0.00033 0.00160 0.00134
Te27 -0.01201 0.03232 -0.00249
Pb1 0.00200 -0.00332 0.00281
Pb2 0.00035 -0.00082 -0.00230
Pb3 0.00214 -0.00052 0.00319

Te14 moved by -0.00001 -0.01500 0.00000
Sr1 0.00030 0.00018 -0.00079
Sr2 -0.00010 -0.00440 0.00872
Sr3 -0.00154 -0.00469 -0.00659
Sn1 -0.00033 -0.00255 0.00402
Sn2 -0.00010 -0.00190 -0.00195
Sn3 -0.00112 0.00016 0.00118
Sn4 0.00030 -0.00031 0.00034
Sn5 -0.00092 0.00010 -0.00015
Sn6 0.00030 0.00004 -0.00019
Sn7 -0.00016 -0.00019 -0.00194
Sn8 -0.00053 -0.00062 0.00071
Sn9 0.00169 0.00108 0.00071
Te1 0.00006 0.00086 -0.00012
Te2 -0.00083 -0.00300 -0.00493
Te3 0.00076 0.00022 0.00062
Te4 0.00099 0.00108 -0.00004
Te5 -0.01165 0.00115 0.00054
Te6 -0.00062 0.00128 0.00014
Te7 0.00010 -0.00020 -0.00066
Te8 -0.00005 -0.00051 -0.00035
Te9 0.00221 -0.01265 0.00152
Te10 0.00024 -0.00055 -0.00062
Te11 -0.00120 -0.00107 0.00196
Te12 -0.00035 -0.00049 0.00044
Te13 0.00068 0.00099 0.00103
Te14 0.00101 0.06505 -0.00076
Te15 -0.00079 -0.00124 -0.00043
Te16 -0.00015 0.00051 -0.00153
Te17 0.00075 -0.00066 0.00084
Te18 0.00443 -0.01824 -0.00160
Te19 0.00048 0.00063 -0.00043
Te20 -0.00139 0.00149 0.00127
Te21 0.00072 0.00100 -0.00031
Te22 0.00067 0.00007 -0.00090
Te23 -0.00386 0.00254 0.00064
Te24 -0.00002 0.00007 -0.00024
Te25 -0.00050 0.00188 -0.00085
Te26 -0.00026 0.00139 0.00065
Te27 0.00553 -0.02961 0.00085
Pb1 0.00204 0.00318 0.00031
Pb2 0.00036 -0.00078 -0.00202
Pb3 0.00286 -0.00126 0.00097

Te14 moved by 0.00024 0.00292 0.01471
Sr1 0.00036 -0.00053 -0.00161
Sr2 -0.00083 -0.00232 0.00336
Sr3 -0.00052 0.00376 0.00649
Sn1 -0.00043 -0.00238 0.00287
Sn2 -0.00008 -0.00163 -0.00235
Sn3 -0.00104 0.00000 0.00021
Sn4 0.00000 -0.00009 -0.00038
Sn5 -0.00109 0.00003 -0.00102
Sn6 0.00028 -0.00007 -0.00021
Sn7 -0.00020 -0.00016 -0.00249
Sn8 -0.00056 -0.00044 0.00041
Sn9 0.00202 -0.00020 0.00220
Te1 0.00022 0.00072 0.00254
Te2 -0.00222 0.00221 -0.00022
Te3 0.00099 0.00102 0.00160
Te4 0.00110 0.00141 0.00100
Te5 0.00173 -0.00030 -0.00009
Te6 -0.00102 0.00136 -0.00183
Te7 0.00026 -0.00035 0.00071
Te8 0.00035 -0.00043 0.00028
Te9 -0.00016 0.00258 -0.00076
Te10 0.00025 -0.00030 0.00026
Te11 -0.00291 -0.00270 0.00283
Te12 -0.00023 -0.00086 0.00175
Te13 0.00073 0.00083 0.00177
Te14 0.00588 -0.01193 -0.04812
Te15 -0.00096 -0.00044 -0.00483
Te16 -0.00022 0.00073 -0.00145
Te17 0.00082 -0.00073 0.00167
Te18 0.00039 0.00501 0.00675
Te19 0.00044 0.00051 0.00058
Te20 -0.00137 0.00180 0.00108
Te21 0.00101 -0.00025 0.00700
Te22 0.00063 0.00002 -0.00062
Te23 0.00141 -0.00186 -0.00031
Te24 -0.00036 -0.00056 -0.00224
Te25 -0.00052 0.00207 -0.00051
Te26 -0.00024 0.00152 0.00197
Te27 -0.00626 0.00490 0.00571
Pb1 -0.00041 -0.00158 0.01608
Pb2 0.00037 -0.00110 -0.00284
Pb3 0.00240 0.00074 0.00280

Te14 moved by -0.00024 -0.00292 -0.01471
Sr1 0.00017 -0.00012 -0.00165
Sr2 0.00028 0.00290 -0.00529
Sr3 -0.00187 -0.00413 -0.00689
Sn1 -0.00018 -0.00231 0.00611
Sn2 -0.00008 -0.00227 -0.00158
Sn3 -0.00121 0.00035 0.00219
Sn4 0.00027 -0.00019 0.00238
Sn5 -0.00071 0.00022 0.00095
Sn6 0.00030 -0.00002 0.00063
Sn7 -0.00011 -0.00026 -0.00146
Sn8 -0.00047 -0.00092 0.00111
Sn9 0.00157 0.00276 0.00074
Te1 -0.00005 0.00095 -0.00205
Te2 -0.00019 -0.00587 -0.00753
Te3 0.00054 -0.00029 -0.00026
Te4 0.00097 0.00079 -0.00097
Te5 -0.00229 -0.00028 0.00178
Te6 -0.00031 0.00094 0.00074
Te7 -0.00006 -0.00038 -0.00286
Te8 -0.00032 -0.00053 -0.00076
Te9 0.00021 -0.00220 0.00211
Te10 0.00023 -0.00059 -0.00111
Te11 -0.00022 0.00314 -0.00300
Te12 -0.00047 0.00014 0.00017
Te13 0.00052 0.00118 0.00016
Te14 -0.00563 0.01179 0.04889
Te15 -0.00064 -0.00078 0.00280
Te16 -0.00010 0.00056 -0.00227
Te17 0.00067 -0.00071 0.00015
Te18 0.00094 -0.00581 -0.00453
Te19 0.00049 0.00086 -0.00068
Te20 -0.00157 0.00152 0.00074
Te21 0.00009 0.00044 -0.00707
Te22 0.00068 0.00020 -0.00127
Te23 0.00046 0.00048 0.00196
Te24 0.00029 0.00013 0.00076
Te25 -0.00040 0.00191 -0.00176
Te26 -0.00033 0.00146 0.00001
Te27 0.00068 -0.00345 -0.00735
Pb1 0.00491 0.00145 -0.01376
Pb2 0.00034 -0.00051 -0.00148
Pb3 0.00261 -0.00251 0.00124

Te15 moved by 0.01500 0.00000 0.00002
Sr1 0.00030 -0.00024 -0.00236
Sr2 -0.00023 0.00046 -0.00114
Sr3 -0.00126 -0.00050 -0.00075
Sn1 -0.00025 -0.00230 0.00441
Sn2 -0.00005 -0.00167 -0.00251
Sn3 -0.00009 0.00016 0.00296
Sn4 0.00024 -0.00011 0.00106
Sn5 -0.00083 -0.00006 0.00038
Sn6 0.00026 -0.00007 0.00002
Sn7 -0.00022 -0.00006 -0.00063
Sn8 -0.00043 -0.00049 0.00110
Sn9 0.00168 0.00131 0.00150
Te1 0.00278 0.00097 -0.00264
Te2 -0.00116 -0.00181 -0.00367
Te3 0.00085 0.00080 -0.00002
Te4 0.00079 0.00119 0.00020
Te5 -0.00028 -0.00042 0.00106
Te6 -0.00901 0.01177 -0.00076
Te7 0.00003 -0.00031 -0.00129
Te8 0.01205 -0.00059 -0.00039
Te9 0.00002 0.00030 0.00090
Te10 0.00033 -0.00051 -0.00088
Te11 -0.00154 0.00026 -0.00012
Te12 -0.00023 -0.00091 0.00028
Te13 0.00063 0.00100 0.00050
Te14 0.00104 -0.00007 0.00008
Te15 -0.05444 -0.00261 0.00291
Te16 -0.00022 0.00055 -0.00201
Te17 0.02638 0.00775 0.00193
Te18 0.00080 -0.00036 0.00140
Te19 0.00061 0.00056 -0.00045
Te20 -0.00147 0.00160 0.00118
Te21 0.00478 0.00016 -0.00291
Te22 0.00031 0.00005 -0.00047
Te23 0.00086 -0.00064 0.00109
Te24 -0.00720 -0.01045 -0.00086
Te25 -0.00049 0.00195 -0.00200
Te26 0.02201 -0.00529 0.00194
Te27 -0.00265 0.00072 -0.00056
Pb1 0.00195 -0.00011 0.00160
Pb2 0.00083 -0.00113 -0.00193
Pb3 0.00249 -0.00083 0.00184

Te15 moved by -0.01500 0.00000 -0.00002
Sr1 0.00023 -0.00040 -0.00091
Sr2 -0.00031 0.00036 -0.00106
Sr3 -0.00116 -0.00029 -0.00016
Sn1 -0.00037 -0.00239 0.00458
Sn2 -0.00012 -0.00226 -0.00131
Sn3 -0.00214 0.00019 -0.00061
Sn4 0.00004 -0.00017 0.00095
Sn5 -0.00097 0.00032 -0.00046
Sn6 0.00032 -0.00002 0.00042
Sn7 -0.00009 -0.00035 -0.00329
Sn8 -0.00059 -0.00088 0.00045
Sn9 0.00191 0.00125 0.00145
Te1 -0.00257 0.00072 0.00318
Te2 -0.00125 -0.00179 -0.00403
Te3 0.00067 -0.00008 0.00140
Te4 0.00128 0.00101 -0.00021
Te5 -0.00027 -0.00042 0.00058
Te6 0.00729 -0.00982 -0.00033
Te7 0.00017 -0.00042 -0.00085
Te8 -0.01164 -0.00037 -0.00008
Te9 -0.00005 0.00013 0.00044
Te10 0.00015 -0.00040 0.00000
Te11 -0.00160 0.00015 -0.00001
Te12 -0.00047 0.00020 0.00169
Te13 0.00061 0.00101 0.00142
Te14 -0.00029 -0.00008 0.00045
Te15 0.05419 0.00155 -0.00519
Te16 -0.00011 0.00075 -0.00173
Te17 -0.02541 -0.00993 -0.00015
Te18 0.00063 -0.00021 0.00087
Te19 0.00032 0.00082 0.00033
Te20 -0.00148 0.00172 0.00062
Te21 -0.00369 0.00004 0.00290
Te22 0.00100 0.00016 -0.00148
Te23 0.00102 -0.00054 0.00058
Te24 0.00676 0.01036 -0.00059
Te25 -0.00044 0.00203 -0.00025
Te26 -0.02307 0.00885 -0.00004
Te27 -0.00295 0.00070 -0.00103
Pb1 0.00206 -0.00003 0.00154
Pb2 -0.00012 -0.00046 -0.00228
Pb3 0.00252 -0.00097 0.00221

Te15 moved by 0.00001 0.01500 0.00000
Sr1 0.00026 -0.00021 -0.00168
Sr2 -0.00021 0.00011 0.00294
Sr3 -0.00130 -0.00019 -0.00526
Sn1 -0.00036 -0.00233 0.00536
Sn2 0.00025 -0.00234 -0.01214
Sn3 -0.00107 0.00056 0.00143
Sn4 0.00015 0.00002 0.00106
Sn5 -0.00091 0.00066 0.00026
Sn6 0.00035 -0.00013 -0.00085
Sn7 -0.00012 0.00039 -0.00192
Sn8 -0.00049 -0.00029 0.00070
Sn9 0.00182 0.00104 0.00136
Te1 0.00018 0.00429 0.00004
Te2 -0.00117 -0.00174 -0.00406
Te3 0.00106 -0.00100 0.00174
Te4 0.00111 0.00094 -0.00300
Te5 -0.00028 -0.00059 0.00106
Te6 0.00593 0.00180 -0.00053
Te7 0.00009 -0.00031 -0.00151
Te8 -0.00018 0.01121 -0.00029
Te9 0.00007 0.00032 0.00068
Te10 0.00038 -0.00098 -0.00124
Te11 -0.00152 0.00001 -0.00021
Te12 -0.00065 -0.00139 -0.00001
Te13 0.00061 0.00086 0.00076
Te14 0.00000 0.00056 0.00032
Te15 -0.00215 -0.07764 -0.00215
Te16 -0.00018 0.00078 -0.00137
Te17 0.00530 0.02732 0.00569
Te18 0.00097 0.00002 0.00200
Te19 0.00024 0.00082 0.00045
Te20 -0.00154 0.00178 0.00119
Te21 0.00050 0.00666 0.00113
Te22 0.00055 0.00003 0.00208
Te23 0.00087 -0.00084 0.00083
Te24 -0.00736 0.00142 -0.00020
Te25 -0.00048 0.00160 -0.00103
Te26 -0.00276 0.02689 -0.00336
Te27 -0.00257 0.00106 -0.00144
Pb1 0.00196 0.00029 0.00164
Pb2 0.00007 -0.00051 0.00764
Pb3 0.00257 -0.00093 0.00193

Te15 moved by -0.00001 -0.01500 0.00000
Sr1 0.00027 -0.00044 -0.00157
Sr2 -0.00033 0.00071 -0.00514
Sr3 -0.00112 -0.00059 0.00434
Sn1 -0.00025 -0.00236 0.00364
Sn2 -0.00041 -0.00159 0.00832
Sn3 -0.00118 -0.00021 0.00094
Sn4 0.00013 -0.00030 0.00094
Sn5 -0.00090 -0.00039 -0.00034
Sn6 0.00023 0.00003 0.00130
Sn7 -0.00019 -0.00080 -0.00205
Sn8 -0.00053 -0.00109 0.00084
Sn9 0.00177 0.00151 0.00159
Te1 -0.00002 -0.00261 0.00049
Te2 -0.00124 -0.00186 -0.00363
Te3 0.00046 0.00172 -0.00036
Te4 0.00096 0.00126 0.00298
Te5 -0.00027 -0.00025 0.00059
Te6 -0.00724 0.00044 -0.00055
Te7 0.00011 -0.00042 -0.00063
Te8 0.00035 -0.01205 -0.00019
Te9 -0.00009 0.00011 0.00066
Te10 0.00008 0.00006 0.00037
Te11 -0.00161 0.00040 0.00007
Te12 -0.00006 0.00069 0.00197
Te13 0.00063 0.00114 0.00117
Te14 0.00074 -0.00071 0.00022
Te15 0.00208 0.07661 -0.00014
Te16 -0.00015 0.00051 -0.00236
Te17 -0.00472 -0.03034 -0.00388
Te18 0.00046 -0.00060 0.00028
Te19 0.00068 0.00056 -0.00055
Te20 -0.00141 0.00155 0.00061
Te21 0.00062 -0.00645 -0.00113
Te22 0.00076 0.00018 -0.00403
Te23 0.00102 -0.00034 0.00083
Te24 0.00717 -0.00198 -0.00125
Te25 -0.00044 0.00238 -0.00123
Te26 0.00151 -0.02248 0.00526
Te27 -0.00303 0.00035 -0.00014
Pb1 0.00204 -0.00043 0.00150
Pb2 0.00066 -0.00107 -0.01182
Pb3 0.00243 -0.00086 0.00212

Te15 moved by 0.00024 0.00292 0.01471
Sr1 0.00037 -0.00041 -0.00117
Sr2 -0.00029 0.01098 0.00305
Sr3 -0.00120 -0.01114 0.00184
Sn1 -0.00037 -0.00147 0.00552
Sn2 -0.00065 -0.01057 -0.00643
Sn3 -0.00214 0.00021 0.01082
Sn4 0.00014 -0.00005 0.00192
Sn5 -0.00098 0.00108 0.00052
Sn6 0.00028 -0.00096 0.00067
Sn7 -0.00036 -0.00050 -0.00161
Sn8 -0.00058 -0.00170 0.00121
Sn9 0.00075 0.00159 0.00358
Te1 -0.00016 0.00275 0.00261
Te2 -0.00116 -0.00308 -0.00539
Te3 0.00034 0.00221 0.00151
Te4 0.00135 -0.00012 -0.00077
Te5 -0.00039 -0.00047 -0.00078
Te6 -0.00027 0.00099 -0.00376
Te7 0.00011 -0.00031 -0.00159
Te8 0.00112 0.00163 -0.00035
Te9 0.00058 -0.00033 0.00062
Te10 0.00066 -0.00238 -0.00018
Te11 -0.00150 0.00055 -0.00074
Te12 -0.00079 -0.00252 0.00166
Te13 0.00075 0.00110 0.00061
Te14 0.00133 -0.00054 -0.00347
Te15 0.00183 -0.01669 -0.08162
Te16 -0.00014 0.00049 -0.00205
Te17 0.00285 0.00781 0.01429
Te18 0.00117 0.00052 -0.00037
Te19 0.00098 0.00341 0.00051
Te20 -0.00152 0.00257 -0.00023
Te21 -0.00199 0.00170 0.05583
Te22 0.00100 0.00168 -0.00056
Te23 0.00052 -0.00014 -0.00046
Te24 -0.00230 0.00015 -0.00385
Te25 -0.00009 0.00194 -0.00643
Te26 0.00007 0.00404 0.01274
Te27 -0.00305 0.00082 -0.00257
Pb1 0.00143 0.00063 0.00371
Pb2 -0.00031 0.00654 -0.00171
Pb3 0.00262 -0.00200 0.00287

Te15 moved by -0.00024 -0.00292 -0.01471
Sr1 0.00016 -0.00024 -0.00209
Sr2 -0.00023 -0.01008 -0.00527
Sr3 -0.00119 0.01028 -0.00274
Sn1 -0.00025 -0.00320 0.00348
Sn2 0.00048 0.00648 0.00251
Sn3 -0.00011 0.00015 -0.00835
Sn4 0.00013 -0.00023 0.00011
Sn5 -0.00083 -0.00080 -0.00059
Sn6 0.00030 0.00084 -0.00023
Sn7 0.00005 0.00009 -0.00235
Sn8 -0.00045 0.00030 0.00034
Sn9 0.00283 0.00098 -0.00059
Te1 0.00034 -0.00105 -0.00133
Te2 -0.00125 -0.00056 -0.00234
Te3 0.00117 -0.00147 -0.00015
Te4 0.00073 0.00228 0.00078
Te5 -0.00015 -0.00037 0.00240
Te6 -0.00110 0.00151 0.00266
Te7 0.00009 -0.00042 -0.00055
Te8 -0.00097 -0.00260 -0.00012
Te9 -0.00060 0.00076 0.00071
Te10 -0.00018 0.00142 -0.00067
Te11 -0.00163 -0.00013 0.00059
Te12 0.00009 0.00181 0.00030
Te13 0.00049 0.00091 0.00131
Te14 -0.00057 0.00038 0.00394
Te15 -0.00379 0.01539 0.08300
Te16 -0.00019 0.00082 -0.00169
Te17 -0.00135 -0.00941 -0.01242
Te18 0.00027 -0.00109 0.00261
Te19 -0.00004 -0.00198 -0.00060
Te20 -0.00144 0.00077 0.00201
Te21 0.00339 -0.00145 -0.06025
Te22 0.00031 -0.00143 -0.00134
Te23 0.00136 -0.00105 0.00211
Te24 0.00220 -0.00078 0.00233
Te25 -0.00083 0.00203 0.00410
Te26 -0.00064 -0.00090 -0.01065
Te27 -0.00255 0.00059 0.00096
Pb1 0.00258 -0.00076 -0.00053
Pb2 0.00101 -0.00796 -0.00259
Pb3 0.00239 0.00018 0.00120

Te16 moved by 0.01500 0.00000 0.00002
Sr1 0.00025 -0.00037 -0.00163
Sr2 -0.00028 0.00043 -0.00110
Sr3 -0.00121 -0.00036 -0.00044
Sn1 -0.00671 -0.00230 0.00448
Sn2 -0.00036 -0.00193 -0.00199
Sn3 -0.00195 0.00015 0.00115
Sn4 0.00465 -0.00069 0.00095
Sn5 -0.00162 0.00012 -0.00014
Sn6 0.00864 0.00095 0.00041
Sn7 -0.00030 -0.00019 -0.00200
Sn8 0.00310 -0.00070 0.00077
Sn9 0.00112 0.00117 0.00169
Te1 -0.00013 0.00084 0.00022
Te2 0.00071 -0.00185 -0.00393
Te3 0.00076 0.00037 0.00069
Te4 0.00306 0.00114 0.00016
Te5 -0.00020 -0.00044 0.00074
Te6 -0.00074 0.00126 -0.00057
Te7 0.01329 -0.00053 -0.00102
Te8 0.00006 -0.00057 -0.00033
Te9 -0.00001 0.00020 0.00057
Te10 -0.00007 -0.00044 -0.00044
Te11 -0.00023 0.00008 -0.00004
Te12 -0.00027 -0.00042 0.00107
Te13 0.00223 0.00097 0.00113
Te14 0.00045 -0.00009 0.00021
Te15 -0.00084 -0.00062 -0.00101
Te16 -0.04307 0.00005 -0.00218
Te17 0.00083 -0.00069 0.00091
Te18 0.00074 -0.00035 0.00119
Te19 0.00068 0.00063 0.00002
Te20 0.00003 0.00207 0.00075
Te21 0.00054 0.00011 -0.00010
Te22 0.00208 0.00016 -0.00070
Te23 0.00084 -0.00060 0.00099
Te24 -0.00005 -0.00018 -0.00070
Te25 0.01233 0.00222 -0.00121
Te26 -0.00027 0.00146 0.00097
Te27 -0.00272 0.00071 -0.00097
Pb1 0.00121 -0.00010 0.00155
Pb2 0.00059 -0.00079 -0.00217
Pb3 0.00284 -0.00085 0.00207

Te16 moved by -0.01500 0.00000 -0.00002
Sr1 0.00028 -0.00029 -0.00162
Sr2 -0.00026 0.00038 -0.00107
Sr3 -0.00120 -0.00040 -0.00043
Sn1 0.00610 -0.00239 0.00448
Sn2 0.00019 -0.00196 -0.00194
Sn3 -0.00030 0.00021 0.00126
Sn4 -0.00435 -0.00045 0.00107
Sn5 -0.00018 0.00012 0.00003
Sn6 -0.00803 -0.00003 0.00003
Sn7 -0.00001 -0.00025 -0.00196
Sn8 -0.00412 -0.00066 0.00066
Sn9 0.00248 0.00140 0.00127
Te1 0.00030 0.00083 0.00023
Te2 -0.00311 -0.00175 -0.00375
Te3 0.00077 0.00037 0.00067
Te4 -0.00099 0.00106 -0.00011
Te5 -0.00035 -0.00040 0.00091
Te6 -0.00059 0.00103 -0.00060
Te7 -0.01311 -0.00027 -0.00110
Te8 -0.00004 -0.00040 -0.00013
Te9 -0.00002 0.00023 0.00076
Te10 0.00054 -0.00045 -0.00040
Te11 -0.00291 0.00033 -0.00010
Te12 -0.00043 -0.00031 0.00091
Te13 -0.00099 0.00100 0.00080
Te14 0.00029 -0.00006 0.00032
Te15 -0.00073 -0.00060 -0.00106
Te16 0.04269 0.00106 -0.00160
Te17 0.00066 -0.00075 0.00092
Te18 0.00069 -0.00023 0.00109
Te19 0.00025 0.00074 -0.00001
Te20 -0.00298 0.00126 0.00107
Te21 0.00054 0.00009 -0.00004
Te22 -0.00077 0.00009 -0.00121
Te23 0.00105 -0.00059 0.00065
Te24 -0.00001 -0.00024 -0.00078
Te25 -0.01326 0.00185 -0.00107
Te26 -0.00031 0.00152 0.00101
Te27 -0.00288 0.00070 -0.00063
Pb1 0.00280 -0.00007 0.00160
Pb2 0.00012 -0.00081 -0.00215
Pb3 0.00215 -0.00094 0.00205

Te16 moved by 0.00001 0.01500 0.00000
Sr1 0.00025 -0.00040 -0.00162
Sr2 -0.00028 0.00036 -0.00109
Sr3 -0.00121 -0.00027 -0.00047
Sn1 -0.00032 -0.01422 0.00493
Sn2 -0.00005 -0.00242 -0.00175
Sn3 -0.00110 -0.00083 0.00323
Sn4 -0.00010 0.00574 0.00281
Sn5 -0.00094 -0.00075 -0.00263
Sn6 0.00088 0.01103 -0.00237
Sn7 -0.00018 -0.00069 -0.00243
Sn8 -0.00046 0.00305 0.00004
Sn9 0.00223 0.00067 0.00038
Te1 0.00016 0.00026 0.00063
Te2 -0.00140 0.00100 -0.00326
Te3 0.00079 0.00027 0.00064
Te4 0.00106 0.00372 0.00032
Te5 -0.00037 -0.00036 0.00076
Te6 -0.00059 0.00070 -0.00055
Te7 0.00019 0.01511 0.00040
Te8 -0.00008 -0.00036 0.00015
Te9 0.00006 0.00026 0.00032
Te10 0.00037 -0.00116 -0.00059
Te11 -0.00147 0.00172 -0.00102
Te12 -0.00033 -0.00016 0.00087
Te13 0.00062 0.00251 0.00164
Te14 0.00034 0.00006 0.00032
Te15 -0.00089 -0.00048 -0.00124
Te16 -0.00073 -0.04585 -0.00200
Te17 0.00070 -0.00065 0.00054
Te18 0.00072 -0.00026 0.00114
Te19 0.00046 0.00156 0.00018
Te20 -0.00164 0.00334 0.00115
Te21 0.00061 -0.00003 0.00018
Te22 0.00058 0.00136 -0.00117
Te23 0.00091 -0.00071 0.00079
Te24 -0.00007 -0.00006 -0.00075
Te25 -0.00043 0.01698 -0.00119
Te26 -0.00032 0.00150 0.00104
Te27 -0.00275 0.00066 -0.00046
Pb1 0.00193 -0.00152 0.00215
Pb2 0.00033 -0.00001 -0.00228
Pb3 0.00250 -0.00066 0.00228

Te16 moved by -0.00001 -0.01500 0.00000
Sr1 0.00028 -0.00025 -0.00162
Sr2 -0.00025 0.00045 -0.00107
Sr3 -0.00120 -0.00050 -0.00039
Sn1 -0.00029 0.00955 0.00403
Sn2 -0.00011 -0.00148 -0.00224
Sn3 -0.00115 0.00119 -0.00090
Sn4 0.00039 -0.00697 -0.00078
Sn5 -0.00087 0.00099 0.00246
Sn6 -0.00026 -0.00995 0.00284
Sn7 -0.00014 0.00027 -0.00158
Sn8 -0.00056 -0.00442 0.00128
Sn9 0.00136 0.00193 0.00263
Te1 0.00001 0.00141 -0.00015
Te2 -0.00100 -0.00462 -0.00443
Te3 0.00073 0.00047 0.00072
Te4 0.00102 -0.00151 -0.00024
Te5 -0.00018 -0.00047 0.00087
Te6 -0.00073 0.00158 -0.00065
Te7 -0.00001 -0.01591 -0.00247
Te8 0.00010 -0.00061 -0.00060
Te9 -0.00009 0.00019 0.00100
Te10 0.00011 0.00026 -0.00023
Te11 -0.00167 -0.00133 0.00084
Te12 -0.00037 -0.00057 0.00112
Te13 0.00062 -0.00054 0.00035
Te14 0.00040 -0.00021 0.00020
Te15 -0.00069 -0.00074 -0.00085
Te16 0.00034 0.04695 -0.00176
Te17 0.00079 -0.00079 0.00130
Te18 0.00071 -0.00032 0.00113
Te19 0.00047 -0.00018 -0.00015
Te20 -0.00131 0.00000 0.00062
Te21 0.00047 0.00023 -0.00030
Te22 0.00072 -0.00110 -0.00066
Te23 0.00099 -0.00048 0.00084
Te24 0.00001 -0.00037 -0.00074
Te25 -0.00051 -0.01298 -0.00106
Te26 -0.00026 0.00147 0.00095
Te27 -0.00285 0.00076 -0.00114
Pb1 0.00209 0.00134 0.00103
Pb2 0.00038 -0.00160 -0.00208
Pb3 0.00250 -0.00113 0.00189

Te16 moved by 0.00024 0.00292 0.01471
Sr1 0.00024 -0.00130 -0.00254
Sr2 -0.00026 0.00116 -0.00183
Sr3 -0.00130 -0.00018 -0.00093
Sn1 -0.00050 -0.00447 0.00499
Sn2 -0.00001 -0.00016 -0.00310
Sn3 -0.00122 0.00139 0.00181
Sn4 0.00004 0.00524 0.00648
Sn5 -0.00097 -0.00172 -0.00046
Sn6 0.00034 -0.00223 0.00584
Sn7 -0.00032 -0.00225 -0.00335
Sn8 -0.00051 -0.00012 0.01947
Sn9 0.00170 -0.00118 0.00151
Te1 0.00017 0.00068 0.00043
Te2 -0.00156 -0.00100 -0.00443
Te3 0.00079 0.00076 0.00133
Te4 0.00118 0.00173 0.00066
Te5 -0.00055 -0.00024 0.00109
Te6 -0.00034 0.00059 -0.00598
Te7 0.00036 0.00107 -0.00054
Te8 -0.00011 -0.00041 0.00125
Te9 0.00003 -0.00008 0.00183
Te10 0.00025 -0.00047 -0.00034
Te11 -0.00126 -0.00477 0.00196
Te12 -0.00034 -0.00024 0.00354
Te13 0.00095 0.00413 0.00355
Te14 0.00017 -0.00038 0.00075
Te15 -0.00094 -0.00010 -0.00134
Te16 -0.00117 -0.00852 -0.04674
Te17 0.00090 -0.00049 0.00223
Te18 0.00092 -0.00027 0.00188
Te19 0.00009 0.00086 0.01041
Te20 -0.00126 0.00790 0.00297
Te21 0.00053 -0.00037 0.00052
Te22 0.00095 -0.00210 0.00115
Te23 -0.00006 -0.00023 0.00288
Te24 -0.00021 -0.00044 -0.00118
Te25 -0.00013 0.00609 -0.00110
Te26 -0.00021 0.00127 0.00107
Te27 -0.00316 0.00069 0.00005
Pb1 0.00180 0.00189 0.00113
Pb2 0.00033 -0.00064 -0.00258
Pb3 0.00466 -0.00111 -0.00433

Te16 moved by -0.00024 -0.00292 -0.01471
Sr1 0.00029 0.00065 -0.00072
Sr2 -0.00027 -0.00036 -0.00034
Sr3 -0.00111 -0.00058 0.00006
Sn1 -0.00011 -0.00022 0.00403
Sn2 -0.00015 -0.00372 -0.00084
Sn3 -0.00102 -0.00103 0.00062
Sn4 0.00023 -0.00561 -0.00449
Sn5 -0.00083 0.00198 0.00038
Sn6 0.00025 0.00219 -0.00544
Sn7 0.00001 0.00182 -0.00060
Sn8 -0.00054 -0.00125 -0.01982
Sn9 0.00189 0.00371 0.00146
Te1 -0.00001 0.00099 -0.00001
Te2 -0.00085 -0.00259 -0.00325
Te3 0.00073 -0.00002 0.00004
Te4 0.00089 0.00046 -0.00065
Te5 0.00000 -0.00060 0.00055
Te6 -0.00099 0.00169 0.00490
Te7 -0.00017 -0.00175 -0.00162
Te8 0.00014 -0.00055 -0.00171
Te9 -0.00005 0.00050 -0.00048
Te10 0.00023 -0.00040 -0.00052
Te11 -0.00188 0.00515 -0.00204
Te12 -0.00036 -0.00048 -0.00161
Te13 0.00029 -0.00215 -0.00176
Te14 0.00056 0.00022 -0.00022
Te15 -0.00062 -0.00112 -0.00072
Te16 0.00086 0.00980 0.04487
Te17 0.00059 -0.00097 -0.00039
Te18 0.00052 -0.00030 0.00040
Te19 0.00085 0.00051 -0.01052
Te20 -0.00169 -0.00445 -0.00105
Te21 0.00055 0.00056 -0.00067
Te22 0.00035 0.00232 -0.00311
Te23 0.00191 -0.00095 -0.00115
Te24 0.00014 0.00001 -0.00031
Te25 -0.00080 -0.00217 -0.00122
Te26 -0.00037 0.00171 0.00091
Te27 -0.00245 0.00074 -0.00162
Pb1 0.00221 -0.00203 0.00201
Pb2 0.00038 -0.00097 -0.00174
Pb3 0.00040 -0.00068 0.00842

Te17 moved by 0.01500 0.00000 0.00002
Sr1 0.00023 0.00019 -0.00054
Sr2 0.00007 -0.00070 -0.00162
Sr3 -0.00136 0.00005 -0.00051
Sn1 -0.00035 -0.00233 0.00457
Sn2 0.00201 -0.00247 -0.00011
Sn3 -0.00135 0.00034 0.00131
Sn4 0.00013 -0.00014 0.00079
Sn5 -0.00090 0.00033 -0.00027
Sn6 0.00021 -0.00009 0.00068
Sn7 0.00008 0.00013 -0.00463
Sn8 -0.00066 -0.00098 0.00024
Sn9 0.00170 0.00125 0.00167
Te1 -0.00027 0.00084 0.00105
Te2 -0.00120 -0.00183 -0.00392
Te3 0.00033 0.00003 0.00111
Te4 0.00094 0.00099 -0.00008
Te5 -0.00022 -0.00041 0.00056
Te6 0.00807 -0.00262 0.00015
Te7 0.00010 -0.00036 -0.00091
Te8 -0.00619 -0.00868 0.00043
Te9 -0.00003 0.00014 0.00042
Te10 0.00019 -0.00058 -0.00002
Te11 -0.00156 0.00018 0.00003
Te12 0.00118 -0.00019 0.00099
Te13 0.00048 0.00095 0.00170
Te14 0.00038 -0.00008 0.00034
Te15 0.02541 0.00490 -0.00026
Te16 -0.00008 0.00059 -0.00171
Te17 -0.03792 -0.00206 0.00067
Te18 0.00070 -0.00020 0.00116
Te19 -0.00027 0.00045 0.00035
Te20 -0.00137 0.00174 0.00066
Te21 0.00286 0.00070 -0.00218
Te22 0.00105 0.00023 -0.00224
Te23 0.00101 -0.00057 0.00073
Te24 0.02156 0.00179 -0.00158
Te25 -0.00040 0.00205 -0.00130
Te26 -0.01648 0.00681 0.00146
Te27 -0.00283 0.00071 -0.00082
Pb1 0.00204 -0.00001 0.00154
Pb2 0.00022 -0.00016 -0.00200
Pb3 0.00249 -0.00092 0.00211

Te17 moved by -0.01500 0.00000 -0.00002
Sr1 0.00030 -0.00086 -0.00272
Sr2 -0.00061 0.00153 -0.00059
Sr3 -0.00105 -0.00082 -0.00034
Sn1 -0.00026 -0.00236 0.00440
Sn2 -0.00220 -0.00143 -0.00370
Sn3 -0.00089 0.00003 0.00110
Sn4 0.00015 -0.00014 0.00122
Sn5 -0.00090 -0.00008 0.00018
Sn6 0.00037 -0.00001 -0.00021
Sn7 -0.00039 -0.00056 0.00069
Sn8 -0.00036 -0.00040 0.00131
Sn9 0.00188 0.00130 0.00128
Te1 0.00044 0.00088 -0.00057
Te2 -0.00120 -0.00177 -0.00376
Te3 0.00121 0.00071 0.00023
Te4 0.00114 0.00120 0.00012
Te5 -0.00033 -0.00043 0.00109
Te6 -0.00929 0.00483 -0.00120
Te7 0.00010 -0.00036 -0.00122
Te8 0.00662 0.00734 -0.00089
Te9 0.00000 0.00029 0.00091
Te10 0.00029 -0.00032 -0.00083
Te11 -0.00157 0.00023 -0.00017
Te12 -0.00189 -0.00056 0.00088
Te13 0.00076 0.00106 0.00022
Te14 0.00036 -0.00007 0.00019
Te15 -0.02638 -0.00509 -0.00175
Te16 -0.00025 0.00069 -0.00204
Te17 0.03863 -0.00029 0.00121
Te18 0.00074 -0.00038 0.00113
Te19 0.00122 0.00089 -0.00045
Te20 -0.00158 0.00158 0.00113
Te21 -0.00176 -0.00046 0.00194
Te22 0.00025 -0.00002 0.00022
Te23 0.00087 -0.00061 0.00094
Te24 -0.02213 -0.00226 0.00009
Te25 -0.00052 0.00193 -0.00099
Te26 0.01605 -0.00351 0.00051
Te27 -0.00277 0.00070 -0.00076
Pb1 0.00197 -0.00014 0.00159
Pb2 0.00050 -0.00145 -0.00235
Pb3 0.00250 -0.00088 0.00194

Te17 moved by 0.00001 0.01500 0.00000
Sr1 0.00027 0.00038 -0.00133
Sr2 -0.00045 -0.00031 -0.00060
Sr3 -0.00125 -0.00017 0.00070
Sn1 -0.00032 -0.00233 0.00445
Sn2 0.00033 -0.00042 -0.00275
Sn3 -0.00126 0.00009 0.00111
Sn4 0.00013 -0.00009 0.00103
Sn5 -0.00089 0.00027 -0.00041
Sn6 0.00026 -0.00022 0.00048
Sn7 0.00010 0.00082 -0.00133
Sn8 -0.00048 -0.00102 -0.00015
Sn9 0.00175 0.00119 0.00169
Te1 -0.00028 0.00005 0.00156
Te2 -0.00125 -0.00178 -0.00396
Te3 0.00083 0.00025 0.00121
Te4 0.00101 0.00091 0.00062
Te5 -0.00017 -0.00038 0.00033
Te6 0.00224 0.01524 -0.00328
Te7 0.00013 -0.00043 -0.00083
Te8 -0.00911 -0.00218 0.00067
Te9 -0.00009 0.00005 0.00025
Te10 -0.00007 -0.00008 -0.00001
Te11 -0.00159 0.00018 -0.00002
Te12 -0.00057 0.00130 0.00442
Te13 0.00062 0.00073 0.00114
Te14 0.00048 -0.00014 0.00027
Te15 0.00852 0.02893 0.00188
Te16 -0.00014 0.00071 -0.00164
Te17 -0.00075 -0.05846 0.00230
Te18 0.00072 -0.00018 0.00097
Te19 0.00024 -0.00029 -0.00015
Te20 -0.00142 0.00184 0.00061
Te21 0.00148 0.00222 -0.00427
Te22 0.00089 0.00060 -0.00154
Te23 0.00109 -0.00046 0.00051
Te24 0.00107 0.01421 -0.00146
Te25 -0.00042 0.00212 -0.00098
Te26 -0.00394 -0.00228 0.00075
Te27 -0.00291 0.00073 -0.00083
Pb1 0.00204 -0.00003 0.00162
Pb2 0.00064 -0.00063 -0.00526
Pb3 0.00252 -0.00093 0.00223

Te17 moved by -0.00001 -0.01500 0.00000
Sr1 0.00026 -0.00105 -0.00191
Sr2 -0.00008 0.00113 -0.00159
Sr3 -0.00116 -0.00059 -0.00156
Sn1 -0.00029 -0.00236 0.00453
Sn2 -0.00049 -0.00347 -0.00104
Sn3 -0.00099 0.00029 0.00129
Sn4 0.00015 -0.00019 0.00097
Sn5 -0.00091 -0.00002 0.00031
Sn6 0.00032 0.00013 0.00000
Sn7 -0.00041 -0.00126 -0.00267
Sn8 -0.00055 -0.00036 0.00169
Sn9 0.00183 0.00137 0.00126
Te1 0.00046 0.00167 -0.00107
Te2 -0.00116 -0.00182 -0.00372
Te3 0.00070 0.00049 0.00015
Te4 0.00106 0.00128 -0.00058
Te5 -0.00039 -0.00045 0.00131
Te6 -0.00348 -0.01390 0.00222
Te7 0.00007 -0.00030 -0.00129
Te8 0.00946 0.00121 -0.00114
Te9 0.00006 0.00038 0.00108
Te10 0.00055 -0.00081 -0.00084
Te11 -0.00154 0.00023 -0.00011
Te12 -0.00014 -0.00202 -0.00254
Te13 0.00062 0.00128 0.00080
Te14 0.00026 -0.00001 0.00026
Te15 -0.00920 -0.02871 -0.00394
Te16 -0.00019 0.00058 -0.00210
Te17 0.00108 0.05641 -0.00042
Te18 0.00072 -0.00040 0.00132
Te19 0.00068 0.00165 0.00009
Te20 -0.00153 0.00148 0.00118
Te21 -0.00035 -0.00201 0.00405
Te22 0.00041 -0.00040 -0.00050
Te23 0.00079 -0.00072 0.00115
Te24 -0.00124 -0.01485 -0.00003
Te25 -0.00050 0.00186 -0.00131
Te26 0.00328 0.00555 0.00124
Te27 -0.00269 0.00069 -0.00076
Pb1 0.00197 -0.00012 0.00151
Pb2 0.00007 -0.00099 0.00092
Pb3 0.00248 -0.00087 0.00182

Te17 moved by 0.00024 0.00292 0.01471
Sr1 0.00018 -0.00133 -0.00195
Sr2 -0.00033 0.00015 -0.00225
Sr3 -0.00115 0.00089 -0.00042
Sn1 -0.00034 -0.00268 0.00455
Sn2 0.00043 -0.00141 0.00403
Sn3 -0.00140 -0.00219 0.00071
Sn4 0.00015 0.00027 0.00097
Sn5 -0.00088 0.00010 -0.00019
Sn6 0.00032 0.00003 -0.00261
Sn7 -0.00035 0.00035 -0.00222
Sn8 -0.00057 0.00111 0.00021
Sn9 0.00215 0.00069 0.00050
Te1 -0.00009 0.00110 0.00176
Te2 -0.00124 -0.00133 -0.00369
Te3 0.00082 0.00032 0.00033
Te4 0.00098 0.00161 -0.00015
Te5 -0.00038 -0.00034 0.00172
Te6 0.00160 -0.00130 0.00854
Te7 0.00008 -0.00043 -0.00108
Te8 -0.00258 -0.00003 0.00066
Te9 -0.00014 0.00041 0.00107
Te10 0.00053 -0.00026 -0.00023
Te11 -0.00157 -0.00013 0.00015
Te12 -0.00080 0.00540 0.00482
Te13 0.00055 0.00056 0.00072
Te14 0.00012 -0.00001 0.00102
Te15 0.00234 0.00991 0.01194
Te16 -0.00016 0.00029 -0.00044
Te17 -0.00019 -0.01050 -0.04452
Te18 0.00051 -0.00051 0.00165
Te19 0.00100 -0.00083 0.00096
Te20 -0.00128 0.00175 0.00204
Te21 -0.00147 -0.00591 0.00180
Te22 0.00120 0.00083 0.00849
Te23 0.00094 -0.00071 0.00125
Te24 0.00018 0.00265 -0.00089
Te25 -0.00055 0.00225 0.00066
Te26 -0.00102 0.00000 0.00120
Te27 -0.00274 0.00068 -0.00044
Pb1 0.00207 -0.00005 0.00106
Pb2 0.00053 -0.00092 -0.00304
Pb3 0.00257 -0.00048 0.00133

Te17 moved by -0.00024 -0.00292 -0.01471
Sr1 0.00035 0.00067 -0.00130
Sr2 -0.00020 0.00064 -0.00027
Sr3 -0.00125 -0.00164 -0.00045
Sn1 -0.00028 -0.00201 0.00444
Sn2 -0.00061 -0.00250 -0.00720
Sn3 -0.00085 0.00255 0.00170
Sn4 0.00013 -0.00056 0.00104
Sn5 -0.00093 0.00015 0.00011
Sn6 0.00026 -0.00013 0.00301
Sn7 0.00004 -0.00078 -0.00173
Sn8 -0.00046 -0.00249 0.00131
Sn9 0.00144 0.00187 0.00246
Te1 0.00026 0.00057 -0.00119
Te2 -0.00117 -0.00228 -0.00400
Te3 0.00070 0.00041 0.00105
Te4 0.00110 0.00058 0.00016
Te5 -0.00017 -0.00049 -0.00009
Te6 -0.00299 0.00321 -0.00972
Te7 0.00012 -0.00029 -0.00106
Te8 0.00260 -0.00063 -0.00110
Te9 0.00011 0.00002 0.00026
Te10 -0.00005 -0.00063 -0.00063
Te11 -0.00156 0.00054 -0.00029
Te12 0.00013 -0.00620 -0.00299
Te13 0.00069 0.00144 0.00121
Te14 0.00062 -0.00014 -0.00049
Te15 -0.00394 -0.01086 -0.01403
Te16 -0.00017 0.00101 -0.00330
Te17 0.00180 0.00923 0.04598
Te18 0.00093 -0.00006 0.00062
Te19 -0.00005 0.00222 -0.00100
Te20 -0.00167 0.00158 -0.00023
Te21 0.00257 0.00612 -0.00204
Te22 0.00011 -0.00060 -0.01027
Te23 0.00095 -0.00047 0.00041
Te24 -0.00029 -0.00309 -0.00062
Te25 -0.00038 0.00173 -0.00293
Te26 0.00040 0.00267 0.00078
Te27 -0.00286 0.00074 -0.00114
Pb1 0.00194 -0.00010 0.00208
Pb2 0.00018 -0.00067 -0.00126
Pb3 0.00243 -0.00132 0.00273

Te18 moved by 0.01500 0.00000 0.00002
Sr1 0.00042 0.00057 -0.00213
Sr2 0.00973 -0.00141 -0.00449
Sr3 -0.00121 0.00036 0.00202
Sn1 -0.00014 -0.00243 0.00450
Sn2 -0.00013 -0.00201 -0.00185
Sn3 -0.00113 0.00012 0.00164
Sn4 0.00020 -0.00016 0.00046
Sn5 -0.00091 0.00011 -0.00001
Sn6 0.00029 0.00002 0.00025
Sn7 -0.00016 -0.00007 -0.00203
Sn8 -0.00051 -0.00065 0.00059
Sn9 0.00139 0.00159 0.00391
Te1 0.00010 0.00089 -0.00009
Te2 -0.00013 -0.00099 -0.00495
Te3 0.00063 0.00017 0.00029
Te4 0.00112 0.00119 -0.00010
Te5 0.02371 0.00552 0.00465
Te6 -0.00059 0.00090 -0.00114
Te7 0.00009 -0.00045 -0.00109
Te8 0.00001 -0.00043 -0.00023
Te9 -0.01389 0.00362 -0.00044
Te10 0.00027 -0.00052 -0.00063
Te11 -0.00133 -0.00035 0.00062
Te12 -0.00038 -0.00015 0.00150
Te13 0.00061 0.00094 0.00105
Te14 0.00955 -0.00377 0.00054
Te15 -0.00070 -0.00036 -0.00060
Te16 -0.00014 0.00065 -0.00165
Te17 0.00072 -0.00072 0.00070
Te18 -0.04274 -0.00248 0.00188
Te19 0.00049 0.00071 0.00028
Te20 -0.00139 0.00141 0.00096
Te21 0.00018 0.00025 0.00015
Te22 0.00066 0.00011 -0.00101
Te23 0.02208 0.00168 0.00072
Te24 0.00006 -0.00025 -0.00020
Te25 -0.00029 0.00211 -0.00220
Te26 -0.00028 0.00148 0.00079
Te27 -0.01121 -0.00533 -0.00159
Pb1 0.00233 -0.00108 -0.00044
Pb2 0.00035 -0.00086 -0.00205
Pb3 0.00230 0.00006 0.00144

Te18 moved by -0.01500 0.00000 -0.00002
Sr1 0.00011 -0.00121 -0.00111
Sr2 -0.01029 0.00219 0.00295
Sr3 -0.00120 -0.00110 -0.00284
Sn1 -0.00048 -0.00226 0.00444
Sn2 -0.00003 -0.00190 -0.00208
Sn3 -0.00112 0.00023 0.00079
Sn4 0.00007 -0.00013 0.00151
Sn5 -0.00089 0.00014 -0.00008
Sn6 0.00029 -0.00012 0.00016
Sn7 -0.00015 -0.00034 -0.00193
Sn8 -0.00051 -0.00072 0.00094
Sn9 0.00220 0.00093 -0.00097
Te1 0.00006 0.00078 0.00051
Te2 -0.00229 -0.00259 -0.00272
Te3 0.00089 0.00056 0.00106
Te4 0.00096 0.00101 0.00014
Te5 -0.02496 -0.00741 -0.00313
Te6 -0.00072 0.00140 0.00006
Te7 0.00012 -0.00027 -0.00103
Te8 0.00001 -0.00054 -0.00025
Te9 0.01375 -0.00349 0.00179
Te10 0.00021 -0.00038 -0.00023
Te11 -0.00177 0.00071 -0.00072
Te12 -0.00033 -0.00057 0.00039
Te13 0.00064 0.00107 0.00088
Te14 -0.00888 0.00368 -0.00009
Te15 -0.00087 -0.00087 -0.00142
Te16 -0.00019 0.00064 -0.00207
Te17 0.00076 -0.00073 0.00112
Te18 0.04505 0.00275 0.00010
Te19 0.00044 0.00066 -0.00039
Te20 -0.00155 0.00192 0.00086
Te21 0.00091 -0.00005 -0.00035
Te22 0.00065 0.00010 -0.00089
Te23 -0.01971 -0.00286 0.00093
Te24 -0.00012 -0.00017 -0.00127
Te25 -0.00063 0.00187 -0.00008
Te26 -0.00030 0.00150 0.00118
Te27 0.00514 0.00712 0.00001
Pb1 0.00168 0.00101 0.00346
Pb2 0.00036 -0.00074 -0.00227
Pb3 0.00269 -0.00182 0.00262

Te18 moved by 0.00001 0.01500 0.00000
Sr1 0.00027 0.00025 -0.00070
Sr2 0.00013 -0.00034 -0.00007
Sr3 -0.00141 0.00053 0.00067
Sn1 -0.00032 -0.00229 0.00370
Sn2 -0.00008 -0.00190 -0.00183
Sn3 -0.00111 0.00014 0.00146
Sn4 0.00014 -0.00009 0.00063
Sn5 -0.00091 0.00011 -0.00013
Sn6 0.00033 0.00005 0.00003
Sn7 -0.00016 -0.00021 -0.00193
Sn8 -0.00053 -0.00064 0.00090
Sn9 0.00135 0.00137 0.00441
Te1 0.00002 0.00090 -0.00022
Te2 -0.00115 -0.00114 -0.00287
Te3 0.00075 0.00045 0.00030
Te4 0.00102 0.00121 -0.00005
Te5 0.01061 0.02736 0.00197
Te6 -0.00036 0.00162 0.00043
Te7 0.00011 -0.00036 -0.00076
Te8 -0.00008 -0.00058 -0.00038
Te9 -0.00361 0.00109 -0.00015
Te10 0.00029 -0.00057 -0.00065
Te11 -0.00243 0.00112 -0.00011
Te12 -0.00087 -0.00009 -0.00107
Te13 0.00062 0.00099 0.00106
Te14 0.00216 0.01789 0.00232
Te15 -0.00086 -0.00030 -0.00026
Te16 -0.00022 0.00067 -0.00185
Te17 0.00083 -0.00062 0.00065
Te18 -0.00136 -0.06023 0.00016
Te19 0.00048 0.00063 -0.00062
Te20 -0.00127 0.00179 0.00126
Te21 0.00020 0.00028 0.00100
Te22 0.00065 0.00005 -0.00110
Te23 0.00282 0.01240 0.00080
Te24 -0.00001 -0.00004 -0.00022
Te25 -0.00046 0.00216 -0.00171
Te26 -0.00029 0.00146 0.00075
Te27 -0.01152 -0.00295 -0.00030
Pb1 0.00332 0.00025 -0.00459
Pb2 0.00034 -0.00080 -0.00206
Pb3 0.00257 -0.00161 0.00112

Te18 moved by -0.00001 -0.01500 0.00000
Sr1 0.00026 -0.00092 -0.00263
Sr2 -0.00064 0.00111 -0.00208
Sr3 -0.00100 -0.00127 -0.00161
Sn1 -0.00030 -0.00239 0.00527
Sn2 -0.00008 -0.00201 -0.00209
Sn3 -0.00114 0.00021 0.00097
Sn4 0.00013 -0.00019 0.00140
Sn5 -0.00090 0.00015 0.00005
Sn6 0.00025 -0.00015 0.00043
Sn7 -0.00015 -0.00020 -0.00202
Sn8 -0.00050 -0.00073 0.00063
Sn9 0.00223 0.00114 -0.00142
Te1 0.00015 0.00077 0.00066
Te2 -0.00128 -0.00246 -0.00475
Te3 0.00078 0.00029 0.00108
Te4 0.00106 0.00098 0.00008
Te5 -0.01220 -0.02964 -0.00038
Te6 -0.00097 0.00066 -0.00154
Te7 0.00009 -0.00036 -0.00138
Te8 0.00011 -0.00038 -0.00009
Te9 0.00369 -0.00090 0.00149
Te10 0.00019 -0.00032 -0.00018
Te11 -0.00073 -0.00070 -0.00005
Te12 0.00018 -0.00060 0.00301
Te13 0.00062 0.00102 0.00087
Te14 -0.00141 -0.01714 -0.00170
Te15 -0.00071 -0.00092 -0.00179
Te16 -0.00011 0.00062 -0.00188
Te17 0.00065 -0.00084 0.00116
Te18 0.00394 0.06020 0.00214
Te19 0.00046 0.00074 0.00053
Te20 -0.00169 0.00154 0.00052
Te21 0.00088 -0.00011 -0.00116
Te22 0.00066 0.00017 -0.00081
Te23 -0.00085 -0.01352 0.00086
Te24 -0.00005 -0.00040 -0.00130
Te25 -0.00047 0.00182 -0.00058
Te26 -0.00030 0.00152 0.00123
Te27 0.00563 0.00449 -0.00129
Pb1 0.00071 -0.00031 0.00765
Pb2 0.00037 -0.00080 -0.00225
Pb3 0.00244 -0.00018 0.00300

Te18 moved by 0.00024 0.00292 0.01471
Sr1 0.00015 0.00039 -0.00130
Sr2 -0.00363 0.00025 0.01772
Sr3 -0.00112 -0.00088 -0.00015
Sn1 -0.00052 -0.00243 0.00278
Sn2 -0.00007 -0.00200 -0.00228
Sn3 -0.00107 0.00013 0.00064
Sn4 0.00020 -0.00019 -0.00028
Sn5 -0.00090 0.00004 -0.00050
Sn6 0.00034 0.00016 -0.00079
Sn7 -0.00017 0.00009 -0.00223
Sn8 -0.00050 -0.00058 0.00006
Sn9 0.00206 0.00124 0.00257
Te1 0.00012 0.00065 0.00117
Te2 -0.00333 -0.00152 0.00277
Te3 0.00071 0.00039 0.00056
Te4 0.00091 0.00123 0.00071
Te5 0.00767 0.00461 0.00596
Te6 -0.00091 0.00042 -0.00274
Te7 0.00001 -0.00001 -0.00003
Te8 0.00025 -0.00037 0.00014
Te9 -0.00212 0.00150 0.00023
Te10 0.00024 -0.00042 -0.00039
Te11 -0.00035 -0.00200 0.00128
Te12 -0.00038 -0.00142 0.00442
Te13 0.00067 0.00093 0.00132
Te14 0.00042 0.00601 0.00581
Te15 -0.00054 0.00030 -0.00253
Te16 -0.00013 0.00066 -0.00112
Te17 0.00077 -0.00088 0.00140
Te18 0.00045 -0.01311 -0.04066
Te19 0.00045 0.00069 0.00108
Te20 -0.00130 0.00211 0.00234
Te21 0.00015 0.00098 0.00321
Te22 0.00067 0.00004 -0.00052
Te23 0.00244 0.00290 -0.00046
Te24 -0.00013 -0.00030 -0.00075
Te25 -0.00067 0.00167 -0.00058
Te26 -0.00030 0.00152 0.00141
Te27 -0.00463 -0.00234 -0.00110
Pb1 0.00163 0.00097 0.00101
Pb2 0.00035 -0.00096 -0.00252
Pb3 0.00213 -0.00048 0.00238

Te18 moved by -0.00024 -0.00292 -0.01471
Sr1 0.00038 -0.00107 -0.00195
Sr2 0.00296 0.00054 -0.01916
Sr3 -0.00128 0.00013 -0.00073
Sn1 -0.00009 -0.00226 0.00620
Sn2 -0.00010 -0.00190 -0.00165
Sn3 -0.00118 0.00021 0.00177
Sn4 0.00007 -0.00010 0.00229
Sn5 -0.00090 0.00022 0.00042
Sn6 0.00024 -0.00026 0.00121
Sn7 -0.00014 -0.00050 -0.00172
Sn8 -0.00052 -0.00079 0.00147
Sn9 0.00156 0.00131 0.00035
Te1 0.00005 0.00102 -0.00071
Te2 0.00096 -0.00207 -0.01063
Te3 0.00081 0.00035 0.00079
Te4 0.00117 0.00097 -0.00068
Te5 -0.00820 -0.00551 -0.00414
Te6 -0.00041 0.00186 0.00164
Te7 0.00019 -0.00073 -0.00210
Te8 -0.00022 -0.00060 -0.00061
Te9 0.00210 -0.00088 0.00107
Te10 0.00023 -0.00048 -0.00046
Te11 -0.00280 0.00241 -0.00141
Te12 -0.00033 0.00070 -0.00246
Te13 0.00058 0.00108 0.00061
Te14 0.00031 -0.00600 -0.00523
Te15 -0.00104 -0.00151 0.00049
Te16 -0.00020 0.00063 -0.00261
Te17 0.00071 -0.00057 0.00042
Te18 0.00102 0.01236 0.04223
Te19 0.00048 0.00069 -0.00116
Te20 -0.00165 0.00122 -0.00052
Te21 0.00094 -0.00080 -0.00331
Te22 0.00064 0.00018 -0.00137
Te23 -0.00049 -0.00407 0.00214
Te24 0.00006 -0.00014 -0.00074
Te25 -0.00025 0.00233 -0.00171
Te26 -0.00029 0.00146 0.00057
Te27 -0.00101 0.00357 -0.00052
Pb1 0.00240 -0.00106 0.00204
Pb2 0.00037 -0.00064 -0.00180
Pb3 0.00287 -0.00132 0.00170

Te19 moved by 0.01500 0.00000 0.00002
Sr1 0.00016 -0.00027 -0.00149
Sr2 -0.00039 0.00029 -0.00107
Sr3 -0.00121 -0.00029 -0.00044
Sn1 -0.00038 -0.00233 0.00445
Sn2 0.00823 -0.00088 -0.00179
Sn3 -0.00252 0.00025 0.00107
Sn4 -0.00005 -0.00021 0.00112
Sn5 -0.00226 0.00011 -0.00005
Sn6 0.00009 0.00001 0.00021
Sn7 0.00550 -0.00193 -0.00218
Sn8 -0.00026 -0.00077 0.00132
Sn9 0.00180 0.00131 0.00149
Te1 0.01604 0.00123 0.00035
Te2 -0.00119 -0.00183 -0.00387
Te3 0.00068 0.00027 0.00067
Te4 0.00420 0.00102 0.00002
Te5 -0.00024 -0.00044 0.00070
Te6 0.00320 0.00042 -0.00036
Te7 -0.00007 -0.00042 -0.00111
Te8 -0.00060 -0.00052 -0.00107
Te9 0.00003 0.00018 0.00062
Te10 0.01664 -0.00053 -0.00025
Te11 -0.00147 0.00022 -0.00003
Te12 -0.00069 -0.00071 0.00091
Te13 0.00250 0.00092 0.00081
Te14 0.00036 -0.00009 0.00024
Te15 -0.00065 -0.00082 -0.00045
Te16 0.00005 0.00064 -0.00228
Te17 0.00001 -0.00091 0.00148
Te18 0.00075 -0.00028 0.00113
Te19 -0.04550 0.00245 -0.00010
Te20 -0.00140 0.00163 0.00081
Te21 0.00049 0.00010 -0.00006
Te22 0.00273 0.00021 -0.00117
Te23 0.00090 -0.00057 0.00086
Te24 0.00021 -0.00002 -0.00136
Te25 -0.00060 0.00201 -0.00112
Te26 -0.00053 0.00182 0.00124
Te27 -0.00280 0.00069 -0.00077
Pb1 0.00200 -0.00002 0.00158
Pb2 -0.00614 -0.00100 -0.00207
Pb3 0.00239 -0.00095 0.00207

Te19 moved by -0.01500 0.00000 -0.00002
Sr1 0.00037 -0.00043 -0.00177
Sr2 -0.00015 0.00057 -0.00110
Sr3 -0.00119 -0.00048 -0.00042
Sn1 -0.00024 -0.00236 0.00452
Sn2 -0.00835 -0.00197 -0.00213
Sn3 0.00028 0.00012 0.00135
Sn4 0.00033 -0.00009 0.00087
Sn5 0.00046 0.00012 -0.00003
Sn6 0.00049 -0.00009 0.00021
Sn7 -0.00575 0.00058 -0.00174
Sn8 -0.00077 -0.00059 0.00035
Sn9 0.00179 0.00125 0.00145
Te1 -0.01589 0.00051 0.00006
Te2 -0.00121 -0.00177 -0.00381
Te3 0.00084 0.00048 0.00068
Te4 -0.00212 0.00118 0.00001
Te5 -0.00032 -0.00040 0.00097
Te6 -0.00452 0.00185 -0.00091
Te7 0.00027 -0.00029 -0.00101
Te8 0.00062 -0.00049 0.00056
Te9 -0.00005 0.00026 0.00073
Te10 -0.01618 -0.00043 -0.00063
Te11 -0.00166 0.00019 -0.00011
Te12 -0.00001 -0.00001 0.00122
Te13 -0.00126 0.00107 0.00114
Te14 0.00037 -0.00006 0.00029
Te15 -0.00093 -0.00039 -0.00158
Te16 -0.00038 0.00065 -0.00153
Te17 0.00150 -0.00048 0.00030
Te18 0.00070 -0.00030 0.00117
Te19 0.04635 -0.00121 -0.00008
Te20 -0.00154 0.00169 0.00100
Te21 0.00059 0.00009 -0.00008
Te22 -0.00143 0.00002 -0.00070
Te23 0.00098 -0.00062 0.00081
Te24 -0.00028 -0.00041 -0.00008
Te25 -0.00033 0.00196 -0.00116
Te26 -0.00005 0.00115 0.00072
Te27 -0.00280 0.00072 -0.00081
Pb1 0.00200 -0.00013 0.00155
Pb2 0.00686 -0.00060 -0.00224
Pb3 0.00261 -0.00084 0.00199

Te19 moved by 0.00001 0.01500 0.00000
Sr1 0.00027 -0.00031 -0.00168
Sr2 -0.00024 0.00047 -0.00103
Sr3 -0.00122 -0.00067 -0.00043
Sn1 -0.00034 -0.00203 0.00452
Sn2 0.00023 0.00993 -0.00239
Sn3 -0.00110 -0.00139 -0.00159
Sn4 0.00018 -0.00057 0.00177
Sn5 -0.00089 -0.00165 0.00237
Sn6 0.00036 -0.00052 -0.00062
Sn7 -0.00113 0.00780 -0.00174
Sn8 -0.00060 0.00013 0.00093
Sn9 0.00192 0.00153 0.00147
Te1 0.00075 0.01969 0.00053
Te2 -0.00119 -0.00185 -0.00392
Te3 0.00075 0.00030 0.00131
Te4 0.00108 0.00495 0.00024
Te5 -0.00033 -0.00035 0.00094
Te6 -0.00117 0.00568 -0.00094
Te7 0.00006 -0.00062 -0.00159
Te8 -0.00033 -0.00155 0.00072
Te9 -0.00002 0.00024 0.00057
Te10 0.00032 0.01840 0.00011
Te11 -0.00151 0.00036 0.00014
Te12 -0.00074 -0.00062 0.00118
Te13 0.00051 0.00260 -0.00116
Te14 0.00043 -0.00001 0.00008
Te15 -0.00093 -0.00047 0.00169
Te16 -0.00022 0.00151 -0.00191
Te17 0.00053 -0.00164 -0.00045
Te18 0.00075 -0.00035 0.00116
Te19 0.00221 -0.05013 0.00022
Te20 -0.00159 0.00178 0.00060
Te21 0.00053 0.00000 -0.00061
Te22 0.00065 0.00187 0.00094
Te23 0.00089 -0.00065 0.00093
Te24 0.00003 0.00006 -0.00362
Te25 -0.00060 0.00174 -0.00064
Te26 -0.00006 0.00118 0.00093
Te27 -0.00280 0.00067 -0.00068
Pb1 0.00194 0.00006 0.00173
Pb2 0.00008 -0.01424 -0.00204
Pb3 0.00254 -0.00131 0.00200

Te19 moved by -0.00001 -0.01500 0.00000
Sr1 0.00026 -0.00040 -0.00160
Sr2 -0.00029 0.00039 -0.00116
Sr3 -0.00119 -0.00010 -0.00044
Sn1 -0.00027 -0.00266 0.00448
Sn2 -0.00037 -0.01263 -0.00150
Sn3 -0.00115 0.00179 0.00410
Sn4 0.00010 0.00029 0.00027
Sn5 -0.00092 0.00187 -0.00239
Sn6 0.00023 0.00043 0.00109
Sn7 0.00088 -0.00924 -0.00214
Sn8 -0.00042 -0.00149 0.00080
Sn9 0.00167 0.00104 0.00148
Te1 -0.00060 -0.01803 -0.00018
Te2 -0.00120 -0.00175 -0.00376
Te3 0.00078 0.00046 0.00007
Te4 0.00100 -0.00276 -0.00025
Te5 -0.00023 -0.00049 0.00073
Te6 -0.00015 -0.00343 -0.00035
Te7 0.00014 -0.00008 -0.00057
Te8 0.00036 0.00052 -0.00121
Te9 0.00000 0.00020 0.00079
Te10 0.00016 -0.01932 -0.00103
Te11 -0.00162 0.00006 -0.00029
Te12 0.00005 -0.00010 0.00100
Te13 0.00074 -0.00064 0.00303
Te14 0.00030 -0.00013 0.00046
Te15 -0.00066 -0.00073 -0.00376
Te16 -0.00011 -0.00023 -0.00192
Te17 0.00097 0.00030 0.00226
Te18 0.00070 -0.00024 0.00114
Te19 -0.00137 0.05137 -0.00044
Te20 -0.00135 0.00153 0.00120
Te21 0.00054 0.00017 0.00049
Te22 0.00064 -0.00163 -0.00291
Te23 0.00099 -0.00055 0.00073
Te24 -0.00011 -0.00048 0.00214
Te25 -0.00032 0.00223 -0.00167
Te26 -0.00051 0.00178 0.00105
Te27 -0.00279 0.00075 -0.00090
Pb1 0.00206 -0.00021 0.00141
Pb2 0.00063 0.01264 -0.00228
Pb3 0.00245 -0.00048 0.00207

Te19 moved by 0.00024 0.00292 0.01471
Sr1 0.00043 -0.00419 -0.00294
Sr2 -0.00026 0.00426 -0.00229
Sr3 -0.00121 -0.00044 -0.00071
Sn1 -0.00032 -0.00217 0.00428
Sn2 0.00023 0.00026 0.00240
Sn3 -0.00115 -0.00108 0.00018
Sn4 0.00015 0.00143 0.00044
Sn5 -0.00085 0.00084 0.00008
Sn6 0.00033 -0.00196 -0.00074
Sn7 -0.00035 0.00152 0.00193
Sn8 -0.00051 -0.00050 0.00168
Sn9 0.00198 0.00063 0.00071
Te1 0.00022 0.00482 0.00067
Te2 -0.00127 -0.00189 -0.00392
Te3 0.00073 0.00117 0.00032
Te4 0.00103 0.00180 0.00077
Te5 -0.00072 -0.00039 0.00284
Te6 0.00043 0.00083 0.00659
Te7 0.00007 -0.00045 -0.00109
Te8 -0.00125 0.00026 0.00098
Te9 0.00027 0.00076 0.00193
Te10 0.00073 0.00245 -0.00016
Te11 -0.00146 -0.00050 0.00108
Te12 -0.00086 -0.00016 0.01196
Te13 0.00050 -0.00048 0.00238
Te14 -0.00011 0.00032 0.00079
Te15 -0.00120 -0.00012 -0.00004
Te16 -0.00017 0.00098 0.00867
Te17 0.00109 -0.00100 0.00162
Te18 0.00105 -0.00086 0.00236
Te19 0.00012 -0.00886 -0.04402
Te20 -0.00151 0.00264 0.00183
Te21 0.00063 -0.00064 -0.00062
Te22 0.00067 0.00216 0.00161
Te23 0.00033 -0.00098 0.00152
Te24 -0.00007 -0.00034 -0.00052
Te25 -0.00052 0.00180 -0.00100
Te26 0.00006 0.00108 0.00114
Te27 -0.00242 0.00066 -0.00065
Pb1 0.00189 0.00092 0.00107
Pb2 0.00024 -0.00322 -0.00295
Pb3 0.00303 -0.00136 -0.00015

Te19 moved by -0.00024 -0.00292 -0.01471
Sr1 0.00009 0.00360 -0.00028
Sr2 -0.00027 -0.00352 0.00014
Sr3 -0.00120 -0.00033 -0.00015
Sn1 -0.00030 -0.00251 0.00472
Sn2 -0.00039 -0.00409 -0.00643
Sn3 -0.00110 0.00144 0.00224
Sn4 0.00013 -0.00171 0.00154
Sn5 -0.00095 -0.00061 -0.00018
Sn6 0.00025 0.00186 0.00114
Sn7 0.00004 -0.00198 -0.00598
Sn8 -0.00053 -0.00088 0.00044
Sn9 0.00160 0.00193 0.00228
Te1 -0.00005 -0.00321 -0.00021
Te2 -0.00113 -0.00171 -0.00378
Te3 0.00079 -0.00045 0.00104
Te4 0.00105 0.00041 -0.00073
Te5 0.00018 -0.00045 -0.00122
Te6 -0.00173 0.00143 -0.00863
Te7 0.00013 -0.00026 -0.00102
Te8 0.00128 -0.00131 -0.00157
Te9 -0.00031 -0.00033 -0.00061
Te10 -0.00026 -0.00330 -0.00066
Te11 -0.00168 0.00091 -0.00123
Te12 0.00016 -0.00055 -0.01033
Te13 0.00074 0.00251 -0.00032
Te14 0.00086 -0.00047 -0.00027
Te15 -0.00038 -0.00114 -0.00206
Te16 -0.00016 0.00032 -0.01219
Te17 0.00041 -0.00038 0.00013
Te18 0.00038 0.00029 -0.00010
Te19 0.00079 0.01021 0.04455
Te20 -0.00144 0.00068 -0.00005
Te21 0.00045 0.00085 0.00048
Te22 0.00063 -0.00192 -0.00333
Te23 0.00157 -0.00020 0.00014
Te24 0.00001 -0.00005 -0.00099
Te25 -0.00041 0.00215 -0.00128
Te26 -0.00065 0.00190 0.00084
Te27 -0.00319 0.00076 -0.00094
Pb1 0.00212 -0.00108 0.00207
Pb2 0.00048 0.00162 -0.00138
Pb3 0.00199 -0.00043 0.00419

Te20 moved by 0.01500 0.00000 0.00002
Sr1 0.00029 -0.00025 -0.00169
Sr2 -0.00029 0.00050 -0.00125
Sr3 -0.00117 -0.00057 -0.00048
Sn1 -0.00089 -0.00240 0.00523
Sn2 -0.00026 -0.00190 -0.00215
Sn3 -0.00128 0.00009 0.00155
Sn4 -0.00029 -0.00034 0.00151
Sn5 -0.00087 0.00010 0.00024
Sn6 0.00308 0.00021 -0.00560
Sn7 -0.00021 -0.00017 -0.00184
Sn8 -0.00040 -0.00049 0.00077
Sn9 0.01831 0.01601 0.00509
Te1 0.00016 0.00088 -0.00008
Te2 0.00693 -0.00239 -0.00393
Te3 0.00075 0.00037 0.00075
Te4 0.00102 0.00118 -0.00017
Te5 -0.00031 -0.00041 0.00075
Te6 -0.00068 0.00125 -0.00074
Te7 0.00196 -0.00019 -0.00143
Te8 0.00008 -0.00050 -0.00025
Te9 0.00102 0.00009 -0.00136
Te10 0.00018 -0.00036 -0.00051
Te11 0.00299 0.00087 -0.00038
Te12 -0.00037 -0.00041 0.00116
Te13 0.00072 0.00092 0.00081
Te14 0.00026 -0.00017 0.00039
Te15 -0.00078 -0.00067 -0.00107
Te16 0.00133 0.00045 -0.00167
Te17 0.00085 -0.00067 0.00111
Te18 0.00080 -0.00008 0.00127
Te19 0.00053 0.00057 -0.00005
Te20 -0.05678 -0.00027 -0.00006
Te21 0.00061 0.00013 -0.00015
Te22 0.00153 0.00008 -0.00041
Te23 0.00181 -0.00014 0.00001
Te24 -0.00009 -0.00027 -0.00077
Te25 0.00213 0.00196 -0.00155
Te26 -0.00026 0.00150 0.00098
Te27 -0.00236 0.00029 -0.00052
Pb1 0.00076 -0.00059 0.00089
Pb2 0.00038 -0.00091 -0.00202
Pb3 0.01881 -0.01327 0.00762

Te20 moved by -0.01500 0.00000 -0.00002
Sr1 0.00024 -0.00041 -0.00155
Sr2 -0.00024 0.00030 -0.00092
Sr3 -0.00124 -0.00018 -0.00039
Sn1 0.00028 -0.00228 0.00376
Sn2 0.00010 -0.00201 -0.00183
Sn3 -0.00097 0.00029 0.00089
Sn4 0.00057 0.00004 0.00049
Sn5 -0.00093 0.00016 -0.00032
Sn6 -0.00258 -0.00030 0.00609
Sn7 -0.00010 -0.00025 -0.00210
Sn8 -0.00063 -0.00091 0.00077
Sn9 -0.01408 -0.01244 -0.00200
Te1 0.00001 0.00079 0.00053
Te2 -0.00953 -0.00110 -0.00378
Te3 0.00077 0.00037 0.00061
Te4 0.00106 0.00101 0.00019
Te5 -0.00024 -0.00043 0.00089
Te6 -0.00064 0.00103 -0.00038
Te7 -0.00178 -0.00053 -0.00071
Te8 -0.00006 -0.00046 -0.00023
Te9 -0.00102 0.00034 0.00273
Te10 0.00029 -0.00053 -0.00035
Te11 -0.00624 -0.00048 0.00019
Te12 -0.00033 -0.00031 0.00079
Te13 0.00052 0.00109 0.00111
Te14 0.00046 0.00001 0.00015
Te15 -0.00079 -0.00054 -0.00101
Te16 -0.00168 0.00078 -0.00213
Te17 0.00063 -0.00078 0.00073
Te18 0.00064 -0.00050 0.00100
Te19 0.00040 0.00081 -0.00003
Te20 0.05312 0.00340 0.00131
Te21 0.00047 0.00006 0.00003
Te22 -0.00022 0.00014 -0.00136
Te23 0.00005 -0.00104 0.00170
Te24 0.00002 -0.00016 -0.00071
Te25 -0.00307 0.00209 -0.00078
Te26 -0.00032 0.00149 0.00100
Te27 -0.00325 0.00114 -0.00106
Pb1 0.00329 0.00043 0.00222
Pb2 0.00033 -0.00069 -0.00229
Pb3 -0.01331 0.01056 -0.00323

Te20 moved by 0.00001 0.01500 0.00000
Sr1 0.00032 0.00007 -0.00143
Sr2 -0.00026 0.00056 -0.00116
Sr3 -0.00112 -0.00079 0.00000
Sn1 -0.00034 -0.00411 0.00825
Sn2 -0.00007 -0.00202 -0.00232
Sn3 -0.00117 0.00029 0.00333
Sn4 0.00004 -0.00171 -0.00188
Sn5 -0.00089 -0.00010 0.00017
Sn6 0.00011 0.00532 -0.00035
Sn7 -0.00019 -0.00029 -0.00237
Sn8 -0.00047 -0.00059 -0.00132
Sn9 0.01548 0.01983 0.00381
Te1 0.00012 0.00100 -0.00048
Te2 -0.00071 0.01226 -0.00521
Te3 0.00073 0.00042 0.00025
Te4 0.00108 0.00135 -0.00084
Te5 0.00029 0.00068 0.00198
Te6 -0.00069 0.00103 -0.00135
Te7 0.00013 0.00241 -0.00123
Te8 0.00003 -0.00041 -0.00002
Te9 -0.00077 0.00083 0.00067
Te10 0.00028 -0.00052 -0.00072
Te11 -0.00254 0.01253 0.00225
Te12 -0.00032 -0.00042 0.00145
Te13 0.00064 0.00124 0.00176
Te14 0.00067 0.00010 0.00037
Te15 -0.00084 -0.00049 -0.00015
Te16 0.00023 0.00230 0.00406
Te17 0.00082 -0.00055 0.00097
Te18 0.00047 -0.00016 0.00158
Te19 0.00043 0.00081 0.00093
Te20 -0.00403 -0.06071 0.00522
Te21 0.00058 0.00016 -0.00058
Te22 0.00065 0.00080 -0.00015
Te23 0.00233 0.00062 -0.00275
Te24 -0.00007 -0.00031 -0.00021
Te25 -0.00043 0.00436 -0.00635
Te26 -0.00022 0.00143 0.00048
Te27 -0.00329 0.00078 -0.00181
Pb1 0.00235 -0.00935 0.00111
Pb2 0.00032 -0.00090 -0.00177
Pb3 -0.00966 0.01222 -0.00418

Te20 moved by -0.00001 -0.01500 0.00000
Sr1 0.00020 -0.00073 -0.00182
Sr2 -0.00027 0.00025 -0.00101
Sr3 -0.00128 0.00003 -0.00086
Sn1 -0.00027 -0.00058 0.00072
Sn2 -0.00009 -0.00189 -0.00165
Sn3 -0.00108 0.00008 -0.00090
Sn4 0.00024 0.00142 0.00390
Sn5 -0.00091 0.00035 -0.00025
Sn6 0.00048 -0.00542 0.00083
Sn7 -0.00012 -0.00013 -0.00157
Sn8 -0.00056 -0.00079 0.00286
Sn9 -0.01115 -0.01609 -0.00072
Te1 0.00005 0.00067 0.00093
Te2 -0.00171 -0.01577 -0.00244
Te3 0.00080 0.00031 0.00111
Te4 0.00100 0.00084 0.00085
Te5 -0.00084 -0.00152 -0.00033
Te6 -0.00063 0.00125 0.00023
Te7 0.00006 -0.00313 -0.00090
Te8 0.00000 -0.00056 -0.00045
Te9 0.00074 -0.00040 0.00066
Te10 0.00019 -0.00037 -0.00013
Te11 -0.00061 -0.01224 -0.00238
Te12 -0.00038 -0.00030 0.00050
Te13 0.00060 0.00076 0.00016
Te14 0.00006 -0.00026 0.00017
Te15 -0.00072 -0.00072 -0.00194
Te16 -0.00057 -0.00104 -0.00786
Te17 0.00066 -0.00090 0.00087
Te18 0.00098 -0.00041 0.00071
Te19 0.00050 0.00056 -0.00102
Te20 -0.00026 0.06373 -0.00403
Te21 0.00050 0.00003 0.00045
Te22 0.00066 -0.00058 -0.00163
Te23 -0.00045 -0.00180 0.00446
Te24 0.00000 -0.00012 -0.00128
Te25 -0.00050 -0.00034 0.00402
Te26 -0.00036 0.00156 0.00149
Te27 -0.00231 0.00063 0.00024
Pb1 0.00167 0.00922 0.00199
Pb2 0.00040 -0.00069 -0.00253
Pb3 0.01530 -0.01489 0.00860

Te20 moved by 0.00024 0.00292 0.01471
Sr1 0.00031 -0.00065 -0.00206
Sr2 -0.00022 0.00038 -0.00169
Sr3 -0.00125 0.00002 -0.00096
Sn1 -0.00029 -0.00207 0.00671
Sn2 -0.00005 -0.00200 -0.00547
Sn3 -0.00103 0.00121 0.00170
Sn4 0.00021 -0.00081 0.00253
Sn5 -0.00089 0.00004 0.00044
Sn6 -0.00234 0.00213 0.04587
Sn7 -0.00011 -0.00034 -0.00174
Sn8 -0.00046 -0.00131 0.00027
Sn9 0.00487 0.00298 0.00320
Te1 0.00011 0.00107 0.00075
Te2 -0.00103 0.00249 -0.00404
Te3 0.00080 0.00051 0.00098
Te4 0.00104 0.00122 -0.00060
Te5 0.00118 0.00140 0.00269
Te6 -0.00051 0.00124 -0.00224
Te7 0.00004 -0.00016 -0.00184
Te8 -0.00002 -0.00056 -0.00010
Te9 -0.00128 -0.00060 0.00703
Te10 0.00023 -0.00030 -0.00042
Te11 -0.00135 -0.00061 -0.00121
Te12 -0.00032 -0.00041 0.00218
Te13 0.00061 0.00095 0.00068
Te14 0.00051 -0.00040 0.00052
Te15 -0.00052 -0.00030 -0.00205
Te16 -0.00023 0.00123 0.00122
Te17 0.00053 -0.00096 0.00212
Te18 0.00071 0.00009 0.00259
Te19 0.00036 0.00043 0.00116
Te20 -0.00334 -0.00598 -0.07103
Te21 0.00038 -0.00005 0.00066
Te22 0.00045 0.00006 0.00833
Te23 0.00141 -0.00135 0.00336
Te24 -0.00003 -0.00049 -0.00124
Te25 -0.00052 0.00052 -0.00029
Te26 -0.00037 0.00166 0.00108
Te27 -0.00285 0.00059 -0.00011
Pb1 0.00232 -0.00111 0.00003
Pb2 0.00034 -0.00080 -0.00179
Pb3 0.00259 0.00107 0.00282

Te20 moved by -0.00024 -0.00292 -0.01471
Sr1 0.00022 0.00000 -0.00117
Sr2 -0.00031 0.00042 -0.00047
Sr3 -0.00116 -0.00078 0.00009
Sn1 -0.00033 -0.00261 0.00221
Sn2 -0.00011 -0.00191 0.00154
Sn3 -0.00122 -0.00081 0.00069
Sn4 0.00006 0.00051 -0.00058
Sn5 -0.00092 0.00021 -0.00056
Sn6 0.00310 -0.00219 -0.04859
Sn7 -0.00020 -0.00009 -0.00223
Sn8 -0.00057 -0.00010 0.00123
Sn9 -0.00127 -0.00042 -0.00039
Te1 0.00007 0.00058 -0.00027
Te2 -0.00138 -0.00618 -0.00360
Te3 0.00072 0.00022 0.00037
Te4 0.00104 0.00097 0.00065
Te5 -0.00167 -0.00217 -0.00096
Te6 -0.00081 0.00103 0.00112
Te7 0.00016 -0.00056 -0.00026
Te8 0.00004 -0.00040 -0.00037
Te9 0.00119 0.00104 -0.00553
Te10 0.00025 -0.00060 -0.00042
Te11 -0.00180 0.00107 0.00113
Te12 -0.00038 -0.00031 -0.00023
Te13 0.00063 0.00108 0.00127
Te14 0.00023 0.00027 -0.00001
Te15 -0.00106 -0.00091 -0.00003
Te16 -0.00011 0.00005 -0.00504
Te17 0.00096 -0.00048 -0.00030
Te18 0.00072 -0.00068 -0.00030
Te19 0.00057 0.00098 -0.00121
Te20 0.00028 0.00925 0.07600
Te21 0.00070 0.00024 -0.00079
Te22 0.00085 0.00015 -0.01022
Te23 0.00049 0.00012 -0.00167
Te24 -0.00003 0.00006 -0.00024
Te25 -0.00042 0.00347 -0.00203
Te26 -0.00022 0.00132 0.00091
Te27 -0.00275 0.00083 -0.00149
Pb1 0.00169 0.00098 0.00315
Pb2 0.00038 -0.00079 -0.00254
Pb3 0.00236 -0.00284 0.00116

Te21 moved by 0.01500 0.00000 0.00002
Sr1 0.00028 -0.00031 -0.00159
Sr2 0.02410 -0.00127 -0.00177
Sr3 0.02354 -0.00272 0.00041
Sn1 -0.00038 -0.00233 0.00450
Sn2 -0.00001 -0.00204 -0.00155
Sn3 -0.00171 0.00016 0.00064
Sn4 0.00006 -0.00017 0.00094
Sn5 -0.00095 0.00025 -0.00003
Sn6 0.00029 -0.00007 0.00030
Sn7 -0.00018 -0.00018 -0.00205
Sn8 -0.00057 -0.00081 0.00075
Sn9 0.00174 0.00121 0.00153
Te1 0.00012 0.00093 0.00156
Te2 -0.00119 -0.00172 -0.00391
Te3 0.00127 0.00031 0.00080
Te4 0.00134 0.00101 -0.00023
Te5 -0.00017 -0.00045 0.00053
Te6 -0.00074 0.00103 -0.00006
Te7 0.00012 -0.00040 -0.00113
Te8 0.00010 -0.00045 -0.00027
Te9 -0.00008 0.00020 0.00063
Te10 0.00025 -0.00056 -0.00039
Te11 -0.00163 0.00010 0.00010
Te12 0.00007 -0.00013 0.00104
Te13 0.00064 0.00104 0.00105
Te14 0.00103 -0.00026 0.00079
Te15 0.00346 -0.00068 -0.00383
Te16 -0.00016 0.00071 -0.00189
Te17 0.00306 0.00015 -0.00134
Te18 0.00034 -0.00065 0.00080
Te19 0.00041 0.00068 0.00004
Te20 -0.00140 0.00170 0.00073
Te21 -0.05857 0.00434 0.00496
Te22 0.00102 0.00017 -0.00129
Te23 0.00091 -0.00065 0.00085
Te24 -0.00014 -0.00013 -0.00021
Te25 -0.00041 0.00201 -0.00088
Te26 0.00208 0.00078 -0.00105
Te27 -0.00289 0.00097 -0.00115
Pb1 0.00207 -0.00008 0.00144
Pb2 0.00034 -0.00077 -0.00184
Pb3 0.00254 -0.00094 0.00208

Te21 moved by -0.01500 0.00000 -0.00002
Sr1 0.00025 -0.00035 -0.00165
Sr2 -0.02465 0.00106 -0.00078
Sr3 -0.02599 0.00300 -0.00163
Sn1 -0.00024 -0.00236 0.00448
Sn2 -0.00015 -0.00190 -0.00240
Sn3 -0.00055 0.00019 0.00180
Sn4 0.00021 -0.00012 0.00107
Sn5 -0.00085 0.00001 -0.00005
Sn6 0.00030 -0.00003 0.00014
Sn7 -0.00013 -0.00024 -0.00190
Sn8 -0.00046 -0.00056 0.00078
Sn9 0.00184 0.00134 0.00144
Te1 0.00005 0.00074 -0.00118
Te2 -0.00122 -0.00188 -0.00378
Te3 0.00025 0.00041 0.00057
Te4 0.00074 0.00118 0.00026
Te5 -0.00037 -0.00038 0.00108
Te6 -0.00059 0.00127 -0.00104
Te7 0.00008 -0.00032 -0.00100
Te8 -0.00006 -0.00052 -0.00020
Te9 0.00006 0.00022 0.00070
Te10 0.00023 -0.00034 -0.00045
Te11 -0.00151 0.00030 -0.00023
Te12 -0.00077 -0.00056 0.00092
Te13 0.00061 0.00097 0.00088
Te14 -0.00029 0.00010 -0.00020
Te15 -0.00500 -0.00055 0.00160
Te16 -0.00017 0.00058 -0.00184
Te17 -0.00156 -0.00166 0.00322
Te18 0.00107 0.00003 0.00145
Te19 0.00052 0.00070 -0.00014
Te20 -0.00155 0.00163 0.00107
Te21 0.05965 -0.00418 -0.00421
Te22 0.00028 0.00006 -0.00062
Te23 0.00097 -0.00053 0.00078
Te24 0.00007 -0.00031 -0.00126
Te25 -0.00052 0.00197 -0.00142
Te26 -0.00265 0.00226 0.00308
Te27 -0.00271 0.00049 -0.00046
Pb1 0.00196 -0.00006 0.00168
Pb2 0.00038 -0.00081 -0.00249
Pb3 0.00245 -0.00085 0.00198

Te21 moved by 0.00001 0.01500 0.00000
Sr1 0.00031 -0.00209 -0.00163
Sr2 -0.00209 0.02626 0.00676
Sr3 -0.00376 0.02682 -0.00802
Sn1 -0.00029 -0.00231 0.00407
Sn2 -0.00017 -0.00164 0.00037
Sn3 -0.00115 0.00013 0.00104
Sn4 0.00014 -0.00031 0.00096
Sn5 -0.00090 -0.00021 -0.00045
Sn6 0.00027 0.00006 0.00076
Sn7 -0.00015 -0.00071 -0.00203
Sn8 -0.00053 -0.00092 0.00106
Sn9 0.00183 0.00132 0.00126
Te1 0.00006 0.00087 0.00023
Te2 -0.00118 -0.00189 -0.00384
Te3 0.00047 0.00554 0.00144
Te4 0.00100 0.00126 0.00132
Te5 -0.00054 -0.00037 0.00135
Te6 -0.00037 0.00019 0.00157
Te7 0.00010 -0.00040 -0.00065
Te8 0.00004 -0.00030 -0.00020
Te9 0.00012 0.00034 0.00067
Te10 0.00015 -0.00021 0.00043
Te11 -0.00157 0.00024 0.00009
Te12 -0.00011 0.00492 0.00018
Te13 0.00063 0.00114 0.00112
Te14 0.00043 -0.00098 0.00005
Te15 -0.00071 0.00594 -0.00084
Te16 -0.00015 0.00052 -0.00231
Te17 0.00133 0.00138 -0.00563
Te18 0.00088 -0.00006 0.00202
Te19 0.00047 0.00061 -0.00079
Te20 -0.00144 0.00173 0.00074
Te21 0.00477 -0.07043 -0.00044
Te22 0.00071 0.00023 -0.00221
Te23 0.00095 -0.00044 0.00026
Te24 -0.00034 -0.00156 -0.00291
Te25 -0.00046 0.00216 -0.00114
Te26 -0.00076 0.00384 0.00755
Te27 -0.00285 0.00113 -0.00176
Pb1 0.00202 -0.00003 0.00144
Pb2 0.00043 -0.00077 -0.00423
Pb3 0.00237 -0.00099 0.00234

Te21 moved by -0.00001 -0.01500 0.00000
Sr1 0.00022 0.00144 -0.00160
Sr2 0.00160 -0.02616 -0.00931
Sr3 0.00126 -0.02682 0.00678
Sn1 -0.00033 -0.00237 0.00491
Sn2 0.00000 -0.00229 -0.00432
Sn3 -0.00111 0.00022 0.00140
Sn4 0.00014 0.00002 0.00105
Sn5 -0.00091 0.00046 0.00037
Sn6 0.00031 -0.00016 -0.00033
Sn7 -0.00016 0.00029 -0.00192
Sn8 -0.00050 -0.00046 0.00048
Sn9 0.00175 0.00123 0.00169
Te1 0.00011 0.00080 0.00015
Te2 -0.00122 -0.00172 -0.00386
Te3 0.00105 -0.00472 -0.00009
Te4 0.00108 0.00093 -0.00130
Te5 -0.00002 -0.00048 0.00029
Te6 -0.00096 0.00211 -0.00269
Te7 0.00010 -0.00033 -0.00148
Te8 0.00000 -0.00066 -0.00026
Te9 -0.00015 0.00009 0.00066
Te10 0.00033 -0.00069 -0.00127
Te11 -0.00157 0.00017 -0.00022
Te12 -0.00060 -0.00574 0.00177
Te13 0.00062 0.00086 0.00081
Te14 0.00033 0.00083 0.00040
Te15 -0.00083 -0.00717 -0.00144
Te16 -0.00017 0.00078 -0.00142
Te17 0.00015 -0.00284 0.00750
Te18 0.00058 -0.00046 0.00029
Te19 0.00046 0.00077 0.00070
Te20 -0.00150 0.00160 0.00106
Te21 -0.00367 0.07059 0.00126
Te22 0.00059 0.00000 0.00030
Te23 0.00094 -0.00073 0.00141
Te24 0.00027 0.00112 0.00141
Te25 -0.00046 0.00181 -0.00116
Te26 0.00017 -0.00084 -0.00554
Te27 -0.00276 0.00023 0.00021
Pb1 0.00197 -0.00010 0.00171
Pb2 0.00028 -0.00081 -0.00010
Pb3 0.00263 -0.00080 0.00170

Te21 moved by 0.00024 0.00292 0.01471
Sr1 0.00026 -0.00065 -0.00185
Sr2 -0.00117 0.00952 0.00411
Sr3 -0.00043 0.00127 0.00138
Sn1 -0.00023 -0.00275 0.00342
Sn2 -0.00007 0.00070 -0.00153
Sn3 -0.00050 0.00031 -0.00252
Sn4 0.00012 -0.00025 0.00043
Sn5 -0.00089 -0.00064 -0.00044
Sn6 0.00036 0.00042 -0.00060
Sn7 -0.00018 -0.00032 -0.00207
Sn8 -0.00050 0.00003 0.00058
Sn9 0.00236 0.00112 0.00044
Te1 0.00055 -0.00023 0.01056
Te2 -0.00120 -0.00106 -0.00266
Te3 0.00077 0.00048 -0.00029
Te4 0.00079 0.00192 0.00156
Te5 -0.00030 -0.00062 0.00197
Te6 0.00043 0.00134 0.00081
Te7 0.00009 -0.00035 -0.00035
Te8 -0.00054 -0.00045 -0.00071
Te9 -0.00034 0.00061 0.00063
Te10 0.00027 0.00016 -0.00062
Te11 -0.00154 -0.00005 0.00038
Te12 -0.00030 0.00141 -0.00049
Te13 0.00054 0.00098 0.00102
Te14 -0.00037 -0.00005 0.00719
Te15 -0.00389 0.00173 0.05893
Te16 -0.00019 0.00086 -0.00140
Te17 -0.00113 -0.00438 0.00241
Te18 0.00097 0.00076 0.00432
Te19 0.00048 0.00014 -0.00064
Te20 -0.00156 0.00118 0.00169
Te21 0.00528 -0.01423 -0.09472
Te22 0.00027 -0.00082 0.00024
Te23 0.00125 -0.00063 0.00163
Te24 0.00077 -0.00092 -0.00038
Te25 -0.00075 0.00190 0.00124
Te26 -0.00192 0.00587 0.00540
Te27 -0.00286 -0.00094 0.00233
Pb1 0.00255 -0.00053 -0.00006
Pb2 0.00039 -0.00270 -0.00277
Pb3 0.00236 -0.00014 0.00147

Te21 moved by -0.00024 -0.00292 -0.01471
Sr1 0.00026 0.00000 -0.00140
Sr2 0.00064 -0.00888 -0.00621
Sr3 -0.00196 -0.00219 -0.00216
Sn1 -0.00038 -0.00194 0.00554
Sn2 -0.00010 -0.00459 -0.00243
Sn3 -0.00174 0.00004 0.00479
Sn4 0.00016 -0.00003 0.00158
Sn5 -0.00092 0.00091 0.00036
Sn6 0.00022 -0.00052 0.00101
Sn7 -0.00013 -0.00010 -0.00188
Sn8 -0.00053 -0.00141 0.00095
Sn9 0.00124 0.00144 0.00250
Te1 -0.00036 0.00189 -0.00969
Te2 -0.00121 -0.00254 -0.00503
Te3 0.00075 0.00022 0.00163
Te4 0.00129 0.00026 -0.00151
Te5 -0.00023 -0.00022 -0.00034
Te6 -0.00177 0.00095 -0.00192
Te7 0.00011 -0.00038 -0.00178
Te8 0.00058 -0.00052 0.00023
Te9 0.00031 -0.00017 0.00071
Te10 0.00021 -0.00106 -0.00024
Te11 -0.00159 0.00045 -0.00051
Te12 -0.00040 -0.00211 0.00243
Te13 0.00071 0.00103 0.00090
Te14 0.00111 -0.00008 -0.00678
Te15 0.00180 -0.00303 -0.05684
Te16 -0.00014 0.00044 -0.00232
Te17 0.00262 0.00292 -0.00048
Te18 0.00044 -0.00142 -0.00211
Te19 0.00046 0.00124 0.00054
Te20 -0.00139 0.00216 0.00010
Te21 -0.00372 0.01478 0.09002
Te22 0.00103 0.00106 -0.00212
Te23 0.00064 -0.00056 0.00003
Te24 -0.00085 0.00048 -0.00109
Te25 -0.00018 0.00209 -0.00347
Te26 0.00136 -0.00283 -0.00323
Te27 -0.00273 0.00242 -0.00397
Pb1 0.00145 0.00040 0.00320
Pb2 0.00032 0.00110 -0.00158
Pb3 0.00264 -0.00167 0.00259

Te22 moved by 0.01500 0.00000 0.00002
Sr1 0.00026 -0.00032 -0.00164
Sr2 -0.00043 0.00050 -0.00115
Sr3 -0.00123 -0.00048 -0.00042
Sn1 -0.00140 -0.00231 0.00453
Sn2 0.00221 -0.00191 -0.00269
Sn3 0.00687 0.00449 0.00125
Sn4 -0.00083 -0.00013 0.00100
Sn5 -0.00740 0.00013 -0.00010
Sn6 0.00022 0.00000 0.00075
Sn7 -0.00099 -0.00025 -0.00198
Sn8 0.00277 -0.00293 0.00074
Sn9 0.00149 0.00119 0.00123
Te1 0.00281 0.00086 -0.00005
Te2 -0.00122 -0.00184 -0.00383
Te3 0.00075 0.00040 0.00070
Te4 0.01409 0.00076 0.00006
Te5 -0.00033 -0.00034 0.00098
Te6 -0.00088 0.00113 -0.00058
Te7 0.00237 -0.00039 -0.00094
Te8 -0.00014 -0.00046 -0.00021
Te9 0.00005 0.00023 0.00059
Te10 0.00289 -0.00046 -0.00049
Te11 -0.00158 0.00019 -0.00011
Te12 -0.00015 -0.00040 0.00100
Te13 0.01345 0.00111 0.00099
Te14 0.00036 -0.00009 0.00024
Te15 -0.00113 -0.00070 -0.00064
Te16 0.00126 0.00054 -0.00155
Te17 0.00114 -0.00049 0.00148
Te18 0.00072 -0.00029 0.00116
Te19 0.00254 0.00066 -0.00007
Te20 -0.00060 0.00165 0.00069
Te21 0.00091 0.00015 -0.00048
Te22 -0.04149 -0.00195 -0.00114
Te23 0.00090 -0.00062 0.00090
Te24 -0.00005 -0.00021 -0.00077
Te25 0.00119 0.00213 -0.00079
Te26 -0.00037 0.00147 0.00095
Te27 -0.00281 0.00070 -0.00081
Pb1 0.00196 -0.00007 0.00151
Pb2 -0.00056 -0.00085 -0.00214
Pb3 0.00235 -0.00079 0.00184

Te22 moved by -0.01500 0.00000 -0.00002
Sr1 0.00027 -0.00033 -0.00161
Sr2 -0.00010 0.00030 -0.00102
Sr3 -0.00118 -0.00028 -0.00044
Sn1 0.00079 -0.00238 0.00445
Sn2 -0.00238 -0.00200 -0.00134
Sn3 -0.00894 -0.00318 0.00121
Sn4 0.00110 -0.00015 0.00099
Sn5 0.00562 0.00013 0.00001
Sn6 0.00036 -0.00009 -0.00025
Sn7 0.00068 -0.00018 -0.00197
Sn8 -0.00366 0.00083 0.00084
Sn9 0.00210 0.00135 0.00170
Te1 -0.00265 0.00089 0.00045
Te2 -0.00119 -0.00176 -0.00386
Te3 0.00077 0.00033 0.00066
Te4 -0.01207 0.00153 -0.00004
Te5 -0.00022 -0.00050 0.00067
Te6 -0.00043 0.00114 -0.00053
Te7 -0.00218 -0.00034 -0.00118
Te8 0.00017 -0.00050 -0.00026
Te9 -0.00009 0.00020 0.00075
Te10 -0.00243 -0.00044 -0.00036
Te11 -0.00156 0.00022 -0.00004
Te12 -0.00055 -0.00032 0.00094
Te13 -0.01225 0.00080 0.00093
Te14 0.00037 -0.00006 0.00029
Te15 -0.00044 -0.00050 -0.00141
Te16 -0.00159 0.00068 -0.00215
Te17 0.00034 -0.00097 0.00046
Te18 0.00071 -0.00028 0.00112
Te19 -0.00162 0.00065 -0.00005
Te20 -0.00235 0.00167 0.00110
Te21 0.00017 0.00004 0.00033
Te22 0.04259 0.00193 -0.00083
Te23 0.00099 -0.00056 0.00076
Te24 -0.00001 -0.00022 -0.00071
Te25 -0.00213 0.00191 -0.00147
Te26 -0.00021 0.00151 0.00102
Te27 -0.00279 0.00072 -0.00077
Pb1 0.00205 -0.00008 0.00161
Pb2 0.00128 -0.00074 -0.00217
Pb3 0.00265 -0.00099 0.00219

Te22 moved by 0.00001 0.01500 0.00000
Sr1 0.00028 -0.00055 -0.00171
Sr2 -0.00025 0.00070 -0.00121
Sr3 -0.00119 -0.00062 -0.00030
Sn1 -0.00024 -0.00417 0.00273
Sn2 -0.00006 0.00170 -0.00283
Sn3 0.00196 0.01199 0.00126
Sn4 0.00013 -0.00187 0.00273
Sn5 -0.00085 -0.01313 -0.00012
Sn6 0.00032 0.00113 0.00048
Sn7 -0.00018 -0.00141 -0.00418
Sn8 -0.00184 0.00353 0.00068
Sn9 0.00207 0.00078 0.00068
Te1 0.00023 0.00325 -0.00247
Te2 -0.00131 -0.00169 -0.00391
Te3 0.00079 0.00050 0.00063
Te4 0.00120 0.01788 -0.00015
Te5 -0.00033 -0.00039 0.00139
Te6 -0.00066 0.00076 -0.00157
Te7 0.00009 0.00255 -0.00083
Te8 0.00004 -0.00066 0.00005
Te9 -0.00006 0.00033 0.00069
Te10 0.00026 0.00310 -0.00029
Te11 -0.00157 0.00041 -0.00014
Te12 -0.00037 -0.00017 0.00196
Te13 0.00030 0.01730 0.00163
Te14 0.00039 -0.00004 0.00017
Te15 -0.00084 -0.00068 0.00055
Te16 -0.00012 0.00184 -0.00436
Te17 0.00086 -0.00023 0.00160
Te18 0.00073 -0.00035 0.00107
Te19 0.00056 0.00241 0.00169
Te20 -0.00150 0.00235 0.00071
Te21 0.00060 0.00021 -0.00104
Te22 -0.00146 -0.04772 -0.00018
Te23 0.00098 -0.00056 0.00061
Te24 -0.00018 -0.00035 -0.00070
Te25 -0.00051 0.00388 0.00107
Te26 -0.00018 0.00128 0.00033
Te27 -0.00277 0.00065 -0.00083
Pb1 0.00202 -0.00018 0.00160
Pb2 0.00027 -0.00265 -0.00013
Pb3 0.00242 -0.00110 0.00267

Te22 moved by -0.00001 -0.01500 0.00000
Sr1 0.00025 -0.00011 -0.00154
Sr2 -0.00028 0.00010 -0.00096
Sr3 -0.00122 -0.00013 -0.00056
Sn1 -0.00037 -0.00052 0.00628
Sn2 -0.00009 -0.00562 -0.00125
Sn3 -0.00403 -0.01048 0.00122
Sn4 0.00014 0.00161 -0.00070
Sn5 -0.00095 0.01344 0.00004
Sn6 0.00026 -0.00122 0.00005
Sn7 -0.00013 0.00100 0.00018
Sn8 0.00091 -0.00572 0.00093
Sn9 0.00151 0.00176 0.00229
Te1 -0.00006 -0.00152 0.00294
Te2 -0.00110 -0.00192 -0.00380
Te3 0.00073 0.00023 0.00074
Te4 0.00088 -0.01563 0.00017
Te5 -0.00022 -0.00045 0.00026
Te6 -0.00065 0.00150 0.00043
Te7 0.00011 -0.00330 -0.00132
Te8 -0.00003 -0.00030 -0.00052
Te9 0.00003 0.00010 0.00064
Te10 0.00021 -0.00402 -0.00054
Te11 -0.00157 0.00000 0.00000
Te12 -0.00033 -0.00055 0.00000
Te13 0.00094 -0.01544 0.00030
Te14 0.00035 -0.00011 0.00036
Te15 -0.00073 -0.00052 -0.00265
Te16 -0.00021 -0.00062 0.00063
Te17 0.00061 -0.00123 0.00033
Te18 0.00072 -0.00023 0.00120
Te19 0.00037 -0.00109 -0.00177
Te20 -0.00144 0.00097 0.00107
Te21 0.00048 -0.00002 0.00092
Te22 0.00249 0.04767 -0.00182
Te23 0.00091 -0.00062 0.00107
Te24 0.00012 -0.00007 -0.00080
Te25 -0.00041 0.00018 -0.00338
Te26 -0.00041 0.00170 0.00165
Te27 -0.00283 0.00077 -0.00076
Pb1 0.00199 0.00004 0.00154
Pb2 0.00045 0.00107 -0.00423
Pb3 0.00257 -0.00068 0.00139

Te22 moved by 0.00024 0.00292 0.01471
Sr1 0.00026 -0.00093 -0.00183
Sr2 -0.00025 0.00029 -0.00283
Sr3 -0.00123 0.00034 -0.00063
Sn1 -0.00047 -0.00298 0.00426
Sn2 0.00026 -0.00104 0.01275
Sn3 -0.00033 0.00119 0.00606
Sn4 -0.00002 0.00029 0.00125
Sn5 -0.00099 -0.00224 -0.00125
Sn6 0.00069 0.00006 0.00434
Sn7 -0.00014 -0.00141 -0.00310
Sn8 -0.00088 0.00181 0.00446
Sn9 0.00197 -0.00150 0.00055
Te1 0.00029 -0.00033 0.00188
Te2 -0.00138 -0.00098 -0.00427
Te3 0.00075 0.00031 0.00065
Te4 0.00132 0.00498 0.00116
Te5 -0.00034 -0.00043 0.00183
Te6 0.00061 -0.00192 -0.00171
Te7 0.00029 0.00007 -0.00046
Te8 -0.00069 -0.00020 -0.00048
Te9 -0.00016 0.00030 0.00138
Te10 0.00028 -0.00054 0.00034
Te11 -0.00164 -0.00054 -0.00041
Te12 -0.00051 0.00070 0.00249
Te13 0.00078 0.00335 0.00267
Te14 0.00028 -0.00012 0.00058
Te15 -0.00031 0.00237 -0.00090
Te16 0.00011 0.00064 -0.00011
Te17 -0.00045 -0.00113 0.01050
Te18 0.00066 -0.00044 0.00158
Te19 0.00029 0.00293 0.00231
Te20 -0.00101 0.00253 0.01004
Te21 0.00023 -0.00111 0.00115
Te22 -0.00048 -0.00839 -0.05549
Te23 0.00105 -0.00059 0.00150
Te24 0.00021 0.00018 -0.00094
Te25 -0.00037 0.00169 0.00070
Te26 -0.00049 0.00098 0.00062
Te27 -0.00292 0.00075 -0.00050
Pb1 0.00204 0.00002 0.00125
Pb2 0.00034 -0.00003 -0.00211
Pb3 0.00239 0.00108 0.00076

Te22 moved by -0.00024 -0.00292 -0.01471
Sr1 0.00027 0.00027 -0.00141
Sr2 -0.00028 0.00052 0.00067
Sr3 -0.00118 -0.00110 -0.00024
Sn1 -0.00015 -0.00170 0.00474
Sn2 -0.00042 -0.00289 -0.01816
Sn3 -0.00192 -0.00073 -0.00367
Sn4 0.00030 -0.00059 0.00077
Sn5 -0.00081 0.00249 0.00116
Sn6 -0.00010 -0.00018 -0.00328
Sn7 -0.00018 0.00098 -0.00084
Sn8 -0.00014 -0.00330 -0.00297
Sn9 0.00164 0.00406 0.00239
Te1 -0.00012 0.00197 -0.00155
Te2 -0.00103 -0.00261 -0.00342
Te3 0.00077 0.00043 0.00071
Te4 0.00076 -0.00287 -0.00113
Te5 -0.00022 -0.00040 -0.00019
Te6 -0.00193 0.00419 0.00065
Te7 -0.00009 -0.00079 -0.00163
Te8 0.00072 -0.00076 0.00001
Te9 0.00014 0.00013 -0.00005
Te10 0.00020 -0.00035 -0.00122
Te11 -0.00150 0.00094 0.00027
Te12 -0.00018 -0.00141 -0.00056
Te13 0.00045 -0.00126 -0.00076
Te14 0.00046 -0.00003 -0.00005
Te15 -0.00127 -0.00358 -0.00112
Te16 -0.00044 0.00067 -0.00349
Te17 0.00193 -0.00031 -0.00877
Te18 0.00077 -0.00014 0.00070
Te19 0.00066 -0.00153 -0.00256
Te20 -0.00194 0.00081 -0.00813
Te21 0.00085 0.00130 -0.00131
Te22 0.00178 0.00864 0.05439
Te23 0.00084 -0.00059 0.00016
Te24 -0.00027 -0.00061 -0.00054
Te25 -0.00056 0.00228 -0.00280
Te26 -0.00009 0.00200 0.00136
Te27 -0.00268 0.00066 -0.00107
Pb1 0.00197 -0.00017 0.00189
Pb2 0.00037 -0.00156 -0.00220
Pb3 0.00262 -0.00288 0.00329

Te23 moved by 0.01500 0.00000 0.00002
Sr1 0.00000 -0.00013 0.00103
Sr2 -0.00029 0.00130 -0.00114
Sr3 -0.00116 -0.00134 -0.00090
Sn1 -0.00026 -0.00236 0.00445
Sn2 -0.00005 -0.00189 -0.00197
Sn3 -0.00110 0.00015 0.00095
Sn4 0.00040 0.00008 0.00136
Sn5 -0.00085 0.00012 0.00018
Sn6 0.00048 -0.00025 0.00010
Sn7 -0.00014 -0.00014 -0.00178
Sn8 -0.00046 -0.00064 0.00127
Sn9 0.00199 0.00137 -0.00089
Te1 0.00007 0.00087 0.00040
Te2 -0.00131 -0.00216 -0.00370
Te3 0.00167 0.00046 -0.00037
Te4 0.00102 0.00111 0.00004
Te5 -0.00667 -0.00843 0.00126
Te6 -0.00069 0.00090 0.00051
Te7 0.00018 -0.00038 -0.00127
Te8 -0.00002 -0.00045 -0.00044
Te9 0.00932 -0.00163 0.00011
Te10 0.00027 -0.00051 -0.00099
Te11 -0.00029 -0.00013 0.00024
Te12 -0.00035 -0.00056 0.00041
Te13 0.00058 0.00096 0.00067
Te14 -0.01637 0.00463 0.00006
Te15 -0.00087 -0.00069 -0.00144
Te16 -0.00027 0.00061 -0.00286
Te17 0.00082 -0.00057 0.00087
Te18 0.02181 0.00151 0.00192
Te19 0.00043 0.00064 -0.00067
Te20 -0.00060 0.00304 0.00110
Te21 0.00051 0.00011 0.00024
Te22 0.00061 0.00014 -0.00084
Te23 -0.04055 0.00163 0.00818
Te24 0.00054 0.00020 0.00005
Te25 -0.00045 0.00209 -0.00053
Te26 -0.00021 0.00129 0.00098
Te27 0.02403 0.00256 -0.00039
Pb1 0.00193 0.00060 0.00223
Pb2 0.00035 -0.00089 -0.00216
Pb3 0.00595 -0.00324 -0.00628

Te23 moved by -0.01500 0.00000 -0.00002
Sr1 0.00053 -0.00048 -0.00423
Sr2 -0.00025 -0.00049 -0.00104
Sr3 -0.00127 0.00051 0.00003
Sn1 -0.00036 -0.00233 0.00453
Sn2 -0.00011 -0.00202 -0.00196
Sn3 -0.00115 0.00020 0.00146
Sn4 -0.00012 -0.00036 0.00062
Sn5 -0.00095 0.00013 -0.00026
Sn6 0.00010 0.00015 0.00031
Sn7 -0.00017 -0.00027 -0.00216
Sn8 -0.00056 -0.00072 0.00026
Sn9 0.00160 0.00120 0.00383
Te1 0.00010 0.00080 0.00004
Te2 -0.00110 -0.00145 -0.00398
Te3 -0.00015 0.00028 0.00171
Te4 0.00106 0.00109 -0.00002
Te5 0.00567 0.00798 0.00040
Te6 -0.00064 0.00138 -0.00159
Te7 0.00002 -0.00035 -0.00086
Te8 0.00005 -0.00052 -0.00005
Te9 -0.00923 0.00223 0.00131
Te10 0.00020 -0.00039 0.00012
Te11 -0.00285 0.00056 -0.00034
Te12 -0.00035 -0.00018 0.00152
Te13 0.00066 0.00104 0.00126
Te14 0.01706 -0.00510 0.00047
Te15 -0.00071 -0.00054 -0.00062
Te16 -0.00006 0.00068 -0.00087
Te17 0.00067 -0.00087 0.00095
Te18 -0.01997 -0.00212 0.00035
Te19 0.00051 0.00074 0.00057
Te20 -0.00236 0.00027 0.00074
Te21 0.00057 0.00010 -0.00038
Te22 0.00069 0.00008 -0.00105
Te23 0.04301 -0.00200 -0.00648
Te24 -0.00061 -0.00062 -0.00148
Te25 -0.00048 0.00189 -0.00174
Te26 -0.00036 0.00168 0.00098
Te27 -0.03022 -0.00215 -0.00106
Pb1 0.00207 -0.00074 0.00093
Pb2 0.00036 -0.00072 -0.00215
Pb3 -0.00091 0.00145 0.00997

Te23 moved by 0.00001 0.01500 0.00000
Sr1 0.00041 0.00449 0.00826
Sr2 -0.00021 -0.00004 -0.00018
Sr3 -0.00157 0.00379 -0.00670
Sn1 -0.00029 -0.00244 0.00409
Sn2 -0.00007 -0.00192 -0.00190
Sn3 -0.00113 0.00010 0.00115
Sn4 0.00030 0.00001 0.00033
Sn5 -0.00089 0.00009 -0.00011
Sn6 0.00027 0.00016 -0.00025
Sn7 -0.00018 -0.00021 -0.00197
Sn8 -0.00055 -0.00066 0.00070
Sn9 0.00165 0.00150 0.00062
Te1 0.00003 0.00095 -0.00004
Te2 -0.00114 -0.00169 -0.00353
Te3 0.00091 -0.00031 0.00045
Te4 0.00104 0.00113 -0.00002
Te5 -0.01147 -0.00190 0.00041
Te6 -0.00063 0.00092 0.00014
Te7 0.00012 -0.00023 -0.00075
Te8 -0.00001 -0.00048 -0.00026
Te9 0.00336 0.01842 -0.00179
Te10 0.00030 -0.00049 -0.00073
Te11 -0.00118 0.00152 0.00206
Te12 -0.00033 -0.00030 0.00045
Te13 0.00069 0.00106 0.00107
Te14 -0.00530 -0.00320 -0.00023
Te15 -0.00083 -0.00086 -0.00054
Te16 -0.00017 0.00053 -0.00146
Te17 0.00076 -0.00059 0.00077
Te18 0.00304 0.01269 0.00208
Te19 0.00049 0.00064 -0.00043
Te20 -0.00103 0.00285 -0.00010
Te21 0.00048 0.00025 -0.00013
Te22 0.00062 0.00014 -0.00095
Te23 0.00322 -0.06561 -0.00024
Te24 0.00000 0.00049 -0.00020
Te25 -0.00052 0.00215 -0.00084
Te26 -0.00028 0.00140 0.00069
Te27 0.00487 0.03027 0.00058
Pb1 0.00236 0.00041 0.00059
Pb2 0.00035 -0.00087 -0.00203
Pb3 0.00250 -0.00415 0.00096

Te23 moved by -0.00001 -0.01500 0.00000
Sr1 0.00014 -0.00494 -0.01127
Sr2 -0.00032 0.00085 -0.00205
Sr3 -0.00085 -0.00473 0.00600
Sn1 -0.00033 -0.00225 0.00491
Sn2 -0.00009 -0.00198 -0.00203
Sn3 -0.00111 0.00026 0.00128
Sn4 -0.00003 -0.00030 0.00167
Sn5 -0.00091 0.00017 0.00003
Sn6 0.00031 -0.00025 0.00068
Sn7 -0.00013 -0.00021 -0.00198
Sn8 -0.00048 -0.00071 0.00082
Sn9 0.00194 0.00109 0.00240
Te1 0.00014 0.00072 0.00049
Te2 -0.00128 -0.00193 -0.00418
Te3 0.00061 0.00105 0.00083
Te4 0.00104 0.00107 0.00004
Te5 0.01065 0.00118 0.00125
Te6 -0.00070 0.00137 -0.00129
Te7 0.00008 -0.00049 -0.00138
Te8 0.00004 -0.00048 -0.00020
Te9 -0.00343 -0.01711 0.00305
Te10 0.00017 -0.00040 -0.00013
Te11 -0.00198 -0.00106 -0.00221
Te12 -0.00037 -0.00042 0.00151
Te13 0.00055 0.00095 0.00087
Te14 0.00615 0.00282 0.00077
Te15 -0.00073 -0.00036 -0.00156
Te16 -0.00016 0.00076 -0.00224
Te17 0.00072 -0.00086 0.00107
Te18 -0.00154 -0.01323 0.00019
Te19 0.00044 0.00074 0.00035
Te20 -0.00194 0.00043 0.00190
Te21 0.00060 -0.00005 0.00000
Te22 0.00068 0.00008 -0.00094
Te23 -0.00035 0.06484 0.00161
Te24 -0.00007 -0.00093 -0.00126
Te25 -0.00041 0.00183 -0.00146
Te26 -0.00031 0.00159 0.00130
Te27 -0.01130 -0.03012 -0.00221
Pb1 0.00165 -0.00056 0.00265
Pb2 0.00036 -0.00074 -0.00229
Pb3 0.00253 0.00235 0.00306

Te23 moved by 0.00024 0.00292 0.01471
Sr1 -0.00015 0.00431 0.00670
Sr2 -0.00017 0.00041 -0.00072
Sr3 -0.00059 -0.00262 0.00398
Sn1 -0.00030 -0.00228 0.00397
Sn2 -0.00009 -0.00187 -0.00237
Sn3 -0.00114 0.00038 0.00085
Sn4 0.00005 -0.00022 -0.00073
Sn5 -0.00096 0.00002 -0.00098
Sn6 0.00013 0.00006 -0.00134
Sn7 -0.00022 -0.00068 -0.00264
Sn8 -0.00071 -0.00073 -0.00026
Sn9 0.00185 0.00273 0.00196
Te1 0.00010 0.00068 0.00072
Te2 -0.00104 -0.00191 -0.00359
Te3 0.00045 0.00052 0.00766
Te4 0.00104 0.00101 0.00032
Te5 -0.00261 -0.00078 -0.00010
Te6 -0.00068 0.00140 -0.00163
Te7 0.00003 -0.00032 -0.00025
Te8 0.00022 -0.00072 0.00045
Te9 0.00126 0.00131 0.00546
Te10 0.00015 -0.00029 0.00176
Te11 -0.00274 0.00374 0.00375
Te12 -0.00023 0.00011 0.00156
Te13 0.00081 0.00127 0.00198
Te14 -0.00120 -0.00029 -0.00099
Te15 -0.00054 -0.00066 -0.00222
Te16 -0.00001 0.00060 0.00021
Te17 0.00064 -0.00101 0.00136
Te18 0.00144 0.00227 0.00005
Te19 0.00050 0.00078 0.00053
Te20 -0.00221 -0.00159 0.00393
Te21 0.00056 -0.00043 0.00083
Te22 0.00072 -0.00011 -0.00023
Te23 0.00767 -0.01428 -0.04875
Te24 -0.00038 -0.00053 -0.00432
Te25 -0.00053 0.00200 -0.00078
Te26 -0.00051 0.00202 0.00167
Te27 -0.00295 0.00852 0.00657
Pb1 0.00206 -0.00152 0.00187
Pb2 0.00037 -0.00052 -0.00246
Pb3 -0.00007 -0.00078 0.01623

Te23 moved by -0.00024 -0.00292 -0.01471
Sr1 0.00068 -0.00454 -0.00949
Sr2 -0.00036 0.00039 -0.00146
Sr3 -0.00182 0.00164 -0.00458
Sn1 -0.00032 -0.00241 0.00500
Sn2 -0.00007 -0.00204 -0.00156
Sn3 -0.00111 -0.00003 0.00157
Sn4 0.00022 -0.00007 0.00273
Sn5 -0.00084 0.00024 0.00088
Sn6 0.00045 -0.00016 0.00176
Sn7 -0.00009 0.00026 -0.00131
Sn8 -0.00032 -0.00064 0.00180
Sn9 0.00173 -0.00017 0.00098
Te1 0.00007 0.00099 -0.00028
Te2 -0.00136 -0.00169 -0.00409
Te3 0.00106 0.00022 -0.00620
Te4 0.00104 0.00119 -0.00030
Te5 0.00206 -0.00032 0.00175
Te6 -0.00064 0.00089 0.00052
Te7 0.00017 -0.00040 -0.00187
Te8 -0.00020 -0.00026 -0.00092
Te9 -0.00138 -0.00076 -0.00415
Te10 0.00033 -0.00061 -0.00257
Te11 -0.00039 -0.00338 -0.00396
Te12 -0.00047 -0.00083 0.00038
Te13 0.00044 0.00073 -0.00005
Te14 0.00190 0.00034 0.00155
Te15 -0.00103 -0.00056 0.00017
Te16 -0.00032 0.00069 -0.00395
Te17 0.00084 -0.00044 0.00046
Te18 0.00008 -0.00279 0.00225
Te19 0.00044 0.00060 -0.00063
Te20 -0.00075 0.00496 -0.00214
Te21 0.00052 0.00064 -0.00099
Te22 0.00059 0.00033 -0.00166
Te23 -0.00621 0.01289 0.05052
Te24 0.00031 0.00010 0.00286
Te25 -0.00040 0.00197 -0.00150
Te26 -0.00008 0.00098 0.00031
Te27 -0.00264 -0.00721 -0.00816
Pb1 0.00195 0.00136 0.00124
Pb2 0.00034 -0.00108 -0.00186
Pb3 0.00556 -0.00100 -0.01300

Te24 moved by 0.01500 0.00000 0.00002
Sr1 0.00021 -0.00034 -0.00279
Sr2 -0.00012 0.00132 -0.00080
Sr3 -0.00139 -0.00112 0.00125
Sn1 -0.00025 -0.00239 0.00415
Sn2 -0.00009 -0.00123 -0.00235
Sn3 -0.00100 0.00029 0.00050
Sn4 0.00011 -0.00021 0.00138
Sn5 -0.00006 -0.00022 -0.00081
Sn6 0.00041 0.00007 0.00015
Sn7 -0.00015 -0.00056 0.00117
Sn8 -0.00041 -0.00038 0.00084
Sn9 0.00190 0.00134 0.00132
Te1 0.00018 0.00059 0.00093
Te2 -0.00124 -0.00183 -0.00375
Te3 0.00532 0.00088 0.00239
Te4 0.00082 0.00121 0.00104
Te5 -0.00034 -0.00049 0.00092
Te6 -0.01841 0.00820 0.00054
Te7 -0.00003 -0.00034 -0.00062
Te8 0.02723 0.00546 -0.00234
Te9 0.00009 0.00023 0.00090
Te10 0.00404 -0.00002 0.00103
Te11 -0.00160 0.00021 -0.00048
Te12 0.00007 -0.00109 0.00081
Te13 0.00038 0.00094 -0.00012
Te14 0.00043 -0.00008 -0.00006
Te15 -0.00753 -0.00809 -0.00174
Te16 -0.00018 0.00060 -0.00204
Te17 0.02231 0.00040 0.00055
Te18 0.00081 -0.00027 0.00104
Te19 0.00071 0.00075 -0.00012
Te20 -0.00153 0.00163 0.00091
Te21 0.00043 -0.00019 0.00081
Te22 0.00063 -0.00004 -0.00068
Te23 0.00152 -0.00056 0.00047
Te24 -0.04351 -0.00407 -0.00301
Te25 -0.00056 0.00201 -0.00066
Te26 0.00821 -0.00074 0.00225
Te27 -0.00273 0.00066 -0.00101
Pb1 0.00200 -0.00018 0.00167
Pb2 0.00086 -0.00145 -0.00585
Pb3 0.00245 -0.00088 0.00225

Te24 moved by -0.01500 0.00000 -0.00002
Sr1 0.00033 -0.00029 -0.00048
Sr2 -0.00041 -0.00053 -0.00137
Sr3 -0.00101 0.00035 -0.00218
Sn1 -0.00037 -0.00229 0.00484
Sn2 -0.00007 -0.00269 -0.00153
Sn3 -0.00125 0.00005 0.00195
Sn4 0.00016 -0.00007 0.00063
Sn5 -0.00175 0.00048 0.00067
Sn6 0.00017 -0.00017 0.00028
Sn7 -0.00016 0.00019 -0.00507
Sn8 -0.00062 -0.00097 0.00070
Sn9 0.00168 0.00120 0.00164
Te1 -0.00001 0.00111 -0.00052
Te2 -0.00116 -0.00176 -0.00394
Te3 -0.00380 -0.00015 -0.00082
Te4 0.00125 0.00100 -0.00106
Te5 -0.00021 -0.00035 0.00073
Te6 0.01724 -0.00554 -0.00162
Te7 0.00023 -0.00038 -0.00148
Te8 -0.02658 -0.00545 0.00182
Te9 -0.00012 0.00020 0.00044
Te10 -0.00359 -0.00090 -0.00180
Te11 -0.00154 0.00019 0.00034
Te12 -0.00077 0.00034 0.00116
Te13 0.00086 0.00106 0.00203
Te14 0.00031 -0.00007 0.00060
Te15 0.00644 0.00643 -0.00025
Te16 -0.00014 0.00069 -0.00170
Te17 -0.02138 -0.00186 0.00124
Te18 0.00063 -0.00031 0.00124
Te19 0.00023 0.00062 0.00000
Te20 -0.00142 0.00170 0.00090
Te21 0.00064 0.00042 -0.00096
Te22 0.00068 0.00026 -0.00123
Te23 0.00037 -0.00063 0.00121
Te24 0.04270 0.00275 0.00129
Te25 -0.00037 0.00197 -0.00163
Te26 -0.00872 0.00371 -0.00038
Te27 -0.00287 0.00076 -0.00057
Pb1 0.00201 0.00003 0.00146
Pb2 -0.00015 -0.00017 0.00167
Pb3 0.00255 -0.00091 0.00179

Te24 moved by 0.00001 0.01500 0.00000
Sr1 0.00064 -0.00109 -0.00487
Sr2 -0.00025 0.00082 -0.00050
Sr3 -0.00097 -0.00016 0.00485
Sn1 -0.00026 -0.00233 0.00360
Sn2 -0.00009 -0.00118 -0.00316
Sn3 -0.00116 0.00071 0.00034
Sn4 0.00015 -0.00025 0.00190
Sn5 -0.00081 0.00043 -0.00060
Sn6 0.00027 0.00009 0.00021
Sn7 -0.00008 -0.00120 0.00600
Sn8 -0.00055 -0.00030 0.00047
Sn9 0.00193 0.00134 0.00151
Te1 0.00033 -0.00003 0.00150
Te2 -0.00126 -0.00186 -0.00364
Te3 0.00070 0.00719 -0.00016
Te4 0.00110 0.00077 0.00302
Te5 -0.00030 -0.00058 0.00044
Te6 -0.00562 0.00154 -0.00130
Te7 0.00001 -0.00066 -0.00080
Te8 0.01142 0.02978 -0.00293
Te9 -0.00033 0.00045 -0.00040
Te10 0.00083 0.00482 0.00067
Te11 -0.00165 0.00019 -0.00028
Te12 -0.00022 -0.00126 0.00255
Te13 0.00052 0.00085 -0.00150
Te14 0.00050 -0.00036 -0.00003
Te15 -0.01101 0.00112 -0.00072
Te16 -0.00013 0.00080 -0.00212
Te17 0.00274 0.01370 0.00092
Te18 0.00068 -0.00011 0.00102
Te19 0.00067 0.00095 -0.00026
Te20 -0.00153 0.00157 0.00065
Te21 0.00062 -0.00122 -0.00050
Te22 0.00066 -0.00003 -0.00051
Te23 0.00136 0.00012 0.00036
Te24 -0.00396 -0.07069 -0.00092
Te25 -0.00052 0.00204 -0.00052
Te26 0.00400 0.01455 0.00476
Te27 -0.00308 0.00109 -0.00024
Pb1 0.00200 -0.00025 0.00159
Pb2 0.00021 -0.00070 -0.01280
Pb3 0.00246 -0.00064 0.00241

Te24 moved by -0.00001 -0.01500 0.00000
Sr1 -0.00011 0.00045 0.00160
Sr2 -0.00029 -0.00001 -0.00165
Sr3 -0.00144 -0.00062 -0.00577
Sn1 -0.00035 -0.00235 0.00539
Sn2 -0.00007 -0.00273 -0.00081
Sn3 -0.00109 -0.00037 0.00209
Sn4 0.00012 -0.00003 0.00011
Sn5 -0.00099 -0.00017 0.00046
Sn6 0.00031 -0.00019 0.00022
Sn7 -0.00023 0.00081 -0.00991
Sn8 -0.00048 -0.00105 0.00106
Sn9 0.00166 0.00121 0.00144
Te1 -0.00016 0.00171 -0.00108
Te2 -0.00114 -0.00174 -0.00405
Te3 0.00080 -0.00647 0.00171
Te4 0.00097 0.00143 -0.00302
Te5 -0.00025 -0.00026 0.00120
Te6 0.00414 0.00101 0.00023
Te7 0.00019 -0.00006 -0.00130
Te8 -0.01046 -0.02924 0.00241
Te9 0.00029 -0.00002 0.00174
Te10 -0.00036 -0.00574 -0.00144
Te11 -0.00148 0.00022 0.00014
Te12 -0.00047 0.00050 -0.00058
Te13 0.00072 0.00115 0.00341
Te14 0.00024 0.00021 0.00056
Te15 0.00981 -0.00228 -0.00133
Te16 -0.00019 0.00049 -0.00160
Te17 -0.00135 -0.01537 0.00091
Te18 0.00076 -0.00047 0.00126
Te19 0.00027 0.00040 0.00015
Te20 -0.00142 0.00176 0.00116
Te21 0.00044 0.00145 0.00039
Te22 0.00065 0.00025 -0.00138
Te23 0.00053 -0.00130 0.00131
Te24 0.00292 0.06976 -0.00077
Te25 -0.00040 0.00194 -0.00177
Te26 -0.00459 -0.01262 -0.00287
Te27 -0.00253 0.00033 -0.00134
Pb1 0.00201 0.00011 0.00154
Pb2 0.00050 -0.00092 0.00858
Pb3 0.00254 -0.00115 0.00164

Te24 moved by 0.00024 0.00292 0.01471
Sr1 0.00056 -0.01132 0.00143
Sr2 -0.00026 0.00057 -0.00048
Sr3 -0.00102 0.01077 0.00399
Sn1 -0.00032 -0.00370 0.00522
Sn2 0.00012 -0.00145 -0.00209
Sn3 -0.00101 -0.00070 0.00153
Sn4 0.00011 0.00119 0.00244
Sn5 -0.00100 -0.00043 0.00837
Sn6 0.00028 0.00000 0.00100
Sn7 0.00048 0.01006 -0.00227
Sn8 -0.00046 0.00044 0.00112
Sn9 0.00180 0.00038 0.00211
Te1 0.00005 0.00280 0.00093
Te2 -0.00138 -0.00125 -0.00498
Te3 0.00195 0.00168 0.05327
Te4 0.00104 0.00201 0.00012
Te5 -0.00062 -0.00041 -0.00062
Te6 -0.00079 0.00211 -0.00382
Te7 0.00011 -0.00043 -0.00658
Te8 0.00144 0.00326 0.00995
Te9 0.00020 -0.00050 -0.00146
Te10 0.00057 -0.00066 0.00660
Te11 -0.00165 -0.00090 -0.00200
Te12 -0.00045 0.00142 0.00230
Te13 0.00056 -0.00003 -0.00035
Te14 0.00022 -0.00064 -0.00119
Te15 -0.00304 0.00023 -0.00416
Te16 -0.00012 0.00066 -0.00236
Te17 0.00064 0.00140 0.00093
Te18 0.00124 0.00027 0.00100
Te19 -0.00012 -0.00212 0.00072
Te20 -0.00152 0.00218 0.00024
Te21 0.00107 -0.00228 0.00063
Te22 0.00062 0.00013 -0.00108
Te23 0.00180 0.00007 -0.00300
Te24 -0.00330 -0.01403 -0.07838
Te25 -0.00042 0.00196 -0.00116
Te26 0.00163 0.00579 0.01220
Te27 -0.00331 0.00065 -0.00270
Pb1 0.00174 0.00042 0.00359
Pb2 0.00062 -0.00929 -0.00526
Pb3 0.00195 -0.00028 0.00430

Te24 moved by -0.00024 -0.00292 -0.01471
Sr1 -0.00003 0.01058 -0.00472
Sr2 -0.00027 0.00024 -0.00168
Sr3 -0.00139 -0.01146 -0.00491
Sn1 -0.00029 -0.00100 0.00378
Sn2 -0.00027 -0.00244 -0.00186
Sn3 -0.00124 0.00103 0.00092
Sn4 0.00016 -0.00146 -0.00041
Sn5 -0.00080 0.00069 -0.00846
Sn6 0.00030 -0.00009 -0.00054
Sn7 -0.00077 -0.01030 -0.00164
Sn8 -0.00057 -0.00178 0.00043
Sn9 0.00178 0.00215 0.00087
Te1 0.00012 -0.00109 -0.00049
Te2 -0.00103 -0.00234 -0.00273
Te3 -0.00058 -0.00088 -0.05595
Te4 0.00104 0.00020 -0.00010
Te5 0.00007 -0.00042 0.00225
Te6 -0.00052 0.00002 0.00266
Te7 0.00009 -0.00029 0.00444
Te8 -0.00142 -0.00408 -0.01031
Te9 -0.00024 0.00093 0.00278
Te10 -0.00012 -0.00017 -0.00641
Te11 -0.00149 0.00129 0.00182
Te12 -0.00025 -0.00215 -0.00034
Te13 0.00068 0.00201 0.00226
Te14 0.00052 0.00050 0.00171
Te15 0.00150 -0.00123 0.00211
Te16 -0.00021 0.00061 -0.00138
Te17 0.00078 -0.00290 0.00091
Te18 0.00020 -0.00085 0.00129
Te19 0.00104 0.00342 -0.00081
Te20 -0.00143 0.00116 0.00155
Te21 0.00001 0.00249 -0.00075
Te22 0.00068 0.00009 -0.00083
Te23 0.00011 -0.00125 0.00461
Te24 0.00343 0.01358 0.07994
Te25 -0.00050 0.00203 -0.00114
Te26 -0.00221 -0.00308 -0.01022
Te27 -0.00229 0.00077 0.00109
Pb1 0.00227 -0.00055 -0.00043
Pb2 0.00009 0.00753 0.00094
Pb3 0.00305 -0.00150 -0.00020

Te25 moved by 0.01500 0.00000 0.00002
Sr1 0.00026 -0.00034 -0.00156
Sr2 -0.00027 0.00049 -0.00097
Sr3 -0.00120 -0.00046 -0.00040
Sn1 0.00597 -0.00205 0.00436
Sn2 -0.00031 -0.00175 -0.00194
Sn3 0.00053 0.00023 0.00221
Sn4 -0.00620 -0.00016 0.00089
Sn5 -0.00175 -0.00002 -0.00012
Sn6 0.00415 -0.00038 0.00002
Sn7 -0.00007 -0.00021 -0.00204
Sn8 -0.00137 -0.00052 0.00064
Sn9 0.00333 0.00134 0.00185
Te1 0.00029 0.00085 -0.00028
Te2 0.00113 -0.00181 -0.00388
Te3 0.00079 0.00042 0.00064
Te4 0.00252 0.00115 0.00002
Te5 -0.00033 -0.00040 0.00068
Te6 -0.00073 0.00123 -0.00049
Te7 0.01296 -0.00040 -0.00092
Te8 0.00005 -0.00048 -0.00022
Te9 0.00017 0.00021 0.00041
Te10 0.00006 -0.00035 -0.00049
Te11 -0.00028 0.00022 -0.00010
Te12 -0.00034 -0.00042 0.00091
Te13 0.00295 0.00100 0.00117
Te14 0.00038 -0.00004 0.00020
Te15 -0.00081 -0.00063 -0.00067
Te16 0.01263 0.00064 -0.00173
Te17 0.00080 -0.00069 0.00082
Te18 0.00090 -0.00028 0.00092
Te19 0.00033 0.00056 -0.00008
Te20 0.00113 0.00168 0.00081
Te21 0.00060 0.00010 -0.00035
Te22 0.00231 0.00004 -0.00086
Te23 0.00096 -0.00065 0.00077
Te24 -0.00012 -0.00027 -0.00069
Te25 -0.04159 0.00196 -0.00106
Te26 -0.00020 0.00144 0.00091
Te27 -0.00265 0.00072 -0.00089
Pb1 0.00115 0.00001 0.00157
Pb2 0.00024 -0.00098 -0.00211
Pb3 0.00166 -0.00100 0.00207

Te25 moved by -0.01500 0.00000 -0.00002
Sr1 0.00027 -0.00031 -0.00168
Sr2 -0.00026 0.00031 -0.00119
Sr3 -0.00121 -0.00030 -0.00047
Sn1 -0.00658 -0.00172 0.00461
Sn2 0.00014 -0.00216 -0.00199
Sn3 -0.00274 0.00012 0.00012
Sn4 0.00648 -0.00013 0.00108
Sn5 -0.00005 0.00028 0.00002
Sn6 -0.00356 -0.00054 0.00039
Sn7 -0.00024 -0.00022 -0.00192
Sn8 0.00034 -0.00086 0.00087
Sn9 0.00023 0.00122 0.00121
Te1 -0.00012 0.00082 0.00078
Te2 -0.00353 -0.00177 -0.00379
Te3 0.00074 0.00031 0.00071
Te4 -0.00044 0.00108 0.00001
Te5 -0.00021 -0.00043 0.00091
Te6 -0.00059 0.00105 -0.00061
Te7 -0.01276 -0.00023 -0.00119
Te8 -0.00003 -0.00048 -0.00025
Te9 -0.00019 0.00021 0.00091
Te10 0.00042 -0.00055 -0.00036
Te11 -0.00286 0.00019 -0.00003
Te12 -0.00036 -0.00030 0.00103
Te13 -0.00171 0.00101 0.00078
Te14 0.00035 -0.00011 0.00033
Te15 -0.00076 -0.00059 -0.00143
Te16 -0.01296 0.00057 -0.00198
Te17 0.00068 -0.00076 0.00101
Te18 0.00055 -0.00029 0.00135
Te19 0.00060 0.00084 -0.00002
Te20 -0.00408 0.00162 0.00101
Te21 0.00048 0.00009 0.00023
Te22 -0.00101 0.00014 -0.00102
Te23 0.00092 -0.00054 0.00089
Te24 0.00007 -0.00015 -0.00079
Te25 0.04064 0.00191 -0.00125
Te26 -0.00038 0.00154 0.00107
Te27 -0.00294 0.00070 -0.00070
Pb1 0.00287 -0.00013 0.00157
Pb2 0.00047 -0.00062 -0.00222
Pb3 0.00334 -0.00082 0.00200

Te25 moved by 0.00001 0.01500 0.00000
Sr1 0.00027 -0.00032 -0.00161
Sr2 -0.00029 0.00035 -0.00109
Sr3 -0.00121 -0.00038 -0.00043
Sn1 -0.00041 0.00665 0.00366
Sn2 -0.00010 -0.00252 -0.00192
Sn3 -0.00110 0.00155 0.00077
Sn4 0.00017 -0.01189 0.00089
Sn5 -0.00085 -0.00079 0.00249
Sn6 0.00022 0.00501 0.00107
Sn7 -0.00016 0.00012 -0.00194
Sn8 -0.00056 -0.00169 -0.00158
Sn9 0.00187 0.00372 0.00155
Te1 0.00010 0.00166 0.00040
Te2 -0.00115 0.00016 -0.00189
Te3 0.00076 0.00029 0.00070
Te4 0.00092 0.00267 0.00080
Te5 -0.00027 -0.00049 0.00083
Te6 -0.00070 0.00131 -0.00052
Te7 -0.00010 0.01457 -0.00259
Te8 0.00002 -0.00059 -0.00024
Te9 -0.00011 0.00032 0.00095
Te10 0.00027 -0.00072 -0.00047
Te11 -0.00159 0.00255 0.00001
Te12 -0.00035 -0.00042 0.00097
Te13 0.00063 0.00389 0.00098
Te14 0.00026 0.00004 0.00032
Te15 -0.00082 -0.00101 -0.00103
Te16 0.00002 0.01558 -0.00060
Te17 0.00080 -0.00059 0.00116
Te18 0.00085 -0.00012 0.00075
Te19 0.00049 0.00046 -0.00016
Te20 -0.00154 0.00401 -0.00108
Te21 0.00056 0.00027 -0.00018
Te22 0.00076 0.00193 -0.00158
Te23 0.00104 -0.00044 0.00081
Te24 -0.00001 -0.00015 -0.00080
Te25 -0.00047 -0.04234 -0.00085
Te26 -0.00033 0.00162 0.00081
Te27 -0.00281 0.00068 -0.00080
Pb1 0.00212 -0.00146 0.00116
Pb2 0.00035 -0.00106 -0.00223
Pb3 0.00247 -0.00242 0.00252

Te25 moved by -0.00001 -0.01500 0.00000
Sr1 0.00026 -0.00034 -0.00163
Sr2 -0.00025 0.00046 -0.00107
Sr3 -0.00120 -0.00037 -0.00044
Sn1 -0.00021 -0.01026 0.00534
Sn2 -0.00005 -0.00140 -0.00207
Sn3 -0.00114 -0.00120 0.00147
Sn4 0.00011 0.01164 0.00109
Sn5 -0.00095 0.00105 -0.00267
Sn6 0.00037 -0.00604 -0.00065
Sn7 -0.00015 -0.00053 -0.00206
Sn8 -0.00046 0.00031 0.00302
Sn9 0.00170 -0.00117 0.00156
Te1 0.00007 0.00004 0.00012
Te2 -0.00126 -0.00375 -0.00585
Te3 0.00076 0.00044 0.00066
Te4 0.00115 -0.00042 -0.00070
Te5 -0.00027 -0.00035 0.00075
Te6 -0.00062 0.00096 -0.00061
Te7 0.00028 -0.01526 0.00053
Te8 0.00000 -0.00038 -0.00022
Te9 0.00009 0.00012 0.00037
Te10 0.00020 -0.00021 -0.00035
Te11 -0.00155 -0.00214 -0.00014
Te12 -0.00035 -0.00029 0.00098
Te13 0.00062 -0.00189 0.00101
Te14 0.00047 -0.00018 0.00020
Te15 -0.00075 -0.00022 -0.00110
Te16 -0.00036 -0.01438 -0.00306
Te17 0.00068 -0.00085 0.00068
Te18 0.00060 -0.00046 0.00150
Te19 0.00044 0.00095 0.00010
Te20 -0.00142 -0.00070 0.00286
Te21 0.00052 -0.00008 0.00008
Te22 0.00054 -0.00177 -0.00024
Te23 0.00084 -0.00076 0.00084
Te24 -0.00005 -0.00026 -0.00070
Te25 -0.00046 0.04619 -0.00144
Te26 -0.00025 0.00135 0.00119
Te27 -0.00278 0.00074 -0.00080
Pb1 0.00190 0.00137 0.00203
Pb2 0.00036 -0.00054 -0.00214
Pb3 0.00254 0.00059 0.00158

Te25 moved by 0.00024 0.00292 0.01471
Sr1 0.00022 0.00033 -0.00234
Sr2 -0.00035 -0.00104 -0.00233
Sr3 -0.00130 0.00040 -0.00126
Sn1 -0.00009 -0.00119 0.01182
Sn2 -0.00008 -0.00456 -0.00292
Sn3 -0.00145 -0.00014 0.00470
Sn4 0.00010 -0.00252 0.00128
Sn5 -0.00091 0.00126 0.00041
Sn6 0.00049 0.00124 0.00692
Sn7 -0.00026 -0.00013 -0.00229
Sn8 -0.00053 -0.00228 0.00042
Sn9 0.00653 0.00179 0.00791
Te1 0.00060 0.00153 0.01156
Te2 -0.00147 0.00389 -0.00136
Te3 0.00075 -0.00008 0.00097
Te4 0.00131 -0.00054 0.00192
Te5 -0.00257 -0.00043 0.00637
Te6 -0.00012 0.00052 -0.00125
Te7 0.00018 0.00291 -0.00128
Te8 -0.00029 -0.00050 -0.00021
Te9 -0.00111 0.00081 0.00125
Te10 0.00029 -0.00115 -0.00060
Te11 -0.00183 0.00063 -0.00067
Te12 -0.00045 0.00002 0.00187
Te13 0.00069 0.00169 0.00138
Te14 0.00077 -0.00035 0.00096
Te15 -0.00164 -0.00058 -0.00626
Te16 0.00000 0.00353 -0.00156
Te17 0.00060 -0.00054 0.00272
Te18 -0.00030 -0.00081 0.00175
Te19 0.00049 0.00114 -0.00004
Te20 -0.00183 -0.00296 0.00243
Te21 0.00081 0.00014 0.00223
Te22 0.00103 0.00263 0.00015
Te23 0.00156 -0.00025 0.00112
Te24 0.00045 0.00040 -0.00089
Te25 -0.00091 -0.00634 -0.04702
Te26 -0.00049 0.00144 0.00252
Te27 -0.00328 0.00071 -0.00028
Pb1 0.00183 -0.00262 0.00111
Pb2 0.00031 0.00104 -0.00307
Pb3 0.00226 0.00100 0.00193

Te25 moved by -0.00024 -0.00292 -0.01471
Sr1 0.00031 -0.00097 -0.00091
Sr2 -0.00018 0.00184 0.00017
Sr3 -0.00111 -0.00117 0.00039
Sn1 -0.00050 -0.00339 -0.00288
Sn2 -0.00009 0.00065 -0.00098
Sn3 -0.00082 0.00047 -0.00332
Sn4 0.00018 0.00225 0.00075
Sn5 -0.00089 -0.00100 -0.00049
Sn6 0.00010 -0.00145 -0.00655
Sn7 -0.00004 -0.00029 -0.00167
Sn8 -0.00050 0.00094 0.00112
Sn9 -0.00301 0.00076 -0.00382
Te1 -0.00043 0.00013 -0.01121
Te2 -0.00095 -0.00741 -0.00621
Te3 0.00078 0.00082 0.00038
Te4 0.00077 0.00275 -0.00199
Te5 0.00200 -0.00041 -0.00464
Te6 -0.00120 0.00178 0.00014
Te7 0.00000 -0.00372 -0.00087
Te8 0.00033 -0.00047 -0.00025
Te9 0.00107 -0.00036 0.00008
Te10 0.00019 0.00027 -0.00026
Te11 -0.00131 -0.00021 0.00055
Te12 -0.00026 -0.00075 0.00008
Te13 0.00055 0.00030 0.00054
Te14 -0.00003 0.00020 -0.00042
Te15 0.00008 -0.00064 0.00426
Te16 -0.00034 -0.00218 -0.00219
Te17 0.00088 -0.00091 -0.00091
Te18 0.00173 0.00022 0.00052
Te19 0.00045 0.00023 -0.00007
Te20 -0.00114 0.00629 -0.00057
Te21 0.00028 0.00005 -0.00241
Te22 0.00027 -0.00246 -0.00221
Te23 0.00034 -0.00093 0.00054
Te24 -0.00051 -0.00084 -0.00059
Te25 0.00010 0.01032 0.04486
Te26 -0.00009 0.00155 -0.00055
Te27 -0.00233 0.00071 -0.00131
Pb1 0.00218 0.00247 0.00205
Pb2 0.00040 -0.00265 -0.00123
Pb3 0.00274 -0.00280 0.00213

Te26 moved by 0.01500 0.00000 0.00002
Sr1 0.00026 -0.00089 -0.00059
Sr2 -0.00039 -0.00013 -0.00126
Sr3 -0.00068 0.00091 -0.00092
Sn1 -0.00040 -0.00229 0.00482
Sn2 0.00000 -0.00265 -0.00143
Sn3 -0.00129 0.00005 0.00148
Sn4 0.00013 -0.00015 0.00083
Sn5 -0.00101 0.00046 -0.00059
Sn6 0.00027 -0.00007 0.00037
Sn7 0.00005 -0.00074 -0.00447
Sn8 -0.00052 -0.00088 0.00066
Sn9 0.00171 0.00121 0.00160
Te1 -0.00071 0.00114 0.00071
Te2 -0.00111 -0.00186 -0.00405
Te3 0.00249 0.00004 0.00099
Te4 0.00137 0.00094 -0.00100
Te5 -0.00028 -0.00041 0.00074
Te6 0.02279 -0.00154 -0.00121
Te7 0.00019 -0.00034 -0.00083
Te8 -0.00788 0.00655 0.00028
Te9 -0.00002 0.00016 0.00043
Te10 -0.00080 -0.00011 -0.00009
Te11 -0.00154 0.00016 0.00000
Te12 -0.00082 0.00003 0.00134
Te13 0.00053 0.00100 0.00160
Te14 0.00032 -0.00011 0.00032
Te15 0.02203 -0.00320 -0.00055
Te16 -0.00014 0.00061 -0.00178
Te17 -0.01552 -0.00449 0.00118
Te18 0.00073 -0.00029 0.00113
Te19 0.00023 0.00091 0.00027
Te20 -0.00144 0.00173 0.00082
Te21 0.00292 -0.00038 -0.00173
Te22 0.00057 0.00023 -0.00117
Te23 0.00102 -0.00058 0.00062
Te24 0.00841 0.00414 0.00027
Te25 -0.00037 0.00195 -0.00134
Te26 -0.03395 -0.00057 0.00076
Te27 -0.00282 0.00065 -0.00075
Pb1 0.00203 0.00003 0.00152
Pb2 0.00118 -0.00033 -0.00107
Pb3 0.00247 -0.00091 0.00212

Te26 moved by -0.01500 0.00000 -0.00002
Sr1 0.00027 0.00026 -0.00266
Sr2 -0.00015 0.00093 -0.00090
Sr3 -0.00174 -0.00170 0.00000
Sn1 -0.00021 -0.00241 0.00420
Sn2 -0.00017 -0.00126 -0.00254
Sn3 -0.00095 0.00028 0.00095
Sn4 0.00015 -0.00013 0.00118
Sn5 -0.00079 -0.00019 0.00052
Sn6 0.00031 -0.00003 0.00006
Sn7 -0.00036 0.00036 0.00052
Sn8 -0.00050 -0.00048 0.00088
Sn9 0.00187 0.00134 0.00136
Te1 0.00089 0.00052 -0.00026
Te2 -0.00129 -0.00174 -0.00366
Te3 -0.00098 0.00071 0.00030
Te4 0.00071 0.00127 0.00091
Te5 -0.00027 -0.00043 0.00090
Te6 -0.02453 0.00384 0.00009
Te7 0.00001 -0.00038 -0.00132
Te8 0.00831 -0.00713 -0.00074
Te9 -0.00002 0.00027 0.00091
Te10 0.00128 -0.00080 -0.00078
Te11 -0.00159 0.00025 -0.00013
Te12 0.00013 -0.00076 0.00060
Te13 0.00071 0.00100 0.00032
Te14 0.00042 -0.00004 0.00021
Te15 -0.02304 0.00111 -0.00143
Te16 -0.00019 0.00068 -0.00196
Te17 0.01702 0.00270 0.00066
Te18 0.00071 -0.00029 0.00114
Te19 0.00071 0.00046 -0.00037
Te20 -0.00150 0.00159 0.00100
Te21 -0.00182 0.00054 0.00150
Te22 0.00073 0.00000 -0.00072
Te23 0.00087 -0.00061 0.00106
Te24 -0.00853 -0.00445 -0.00168
Te25 -0.00055 0.00203 -0.00095
Te26 0.03283 0.00427 0.00128
Te27 -0.00278 0.00076 -0.00082
Pb1 0.00198 -0.00018 0.00161
Pb2 -0.00047 -0.00128 -0.00317
Pb3 0.00253 -0.00088 0.00193

Te26 moved by 0.00001 0.01500 0.00000
Sr1 0.00023 0.00033 -0.00186
Sr2 -0.00026 0.00060 -0.00197
Sr3 -0.00110 -0.00103 -0.00097
Sn1 -0.00026 -0.00257 0.00440
Sn2 -0.00050 -0.00140 0.00122
Sn3 -0.00101 -0.00003 0.00109
Sn4 0.00015 -0.00005 0.00100
Sn5 -0.00093 -0.00018 0.00088
Sn6 0.00029 -0.00003 0.00023
Sn7 -0.00047 0.00106 -0.00261
Sn8 -0.00053 -0.00055 0.00111
Sn9 0.00183 0.00126 0.00137
Te1 0.00065 0.00016 -0.00045
Te2 -0.00124 -0.00162 -0.00369
Te3 0.00079 0.00236 -0.00293
Te4 0.00087 0.00158 0.00015
Te5 -0.00025 -0.00039 0.00101
Te6 -0.00259 0.01727 0.00012
Te7 0.00006 -0.00028 -0.00142
Te8 0.00941 -0.00321 -0.00113
Te9 -0.00002 0.00029 0.00103
Te10 0.00057 -0.00205 -0.00075
Te11 -0.00158 0.00028 -0.00005
Te12 -0.00040 -0.00058 0.00047
Te13 0.00062 0.00083 0.00082
Te14 0.00037 0.00002 0.00027
Te15 -0.00746 0.02343 -0.00327
Te16 -0.00020 0.00066 -0.00209
Te17 0.00582 -0.00479 0.00026
Te18 0.00071 -0.00032 0.00117
Te19 0.00080 0.00038 -0.00041
Te20 -0.00147 0.00160 0.00109
Te21 -0.00018 0.00243 0.00388
Te22 0.00064 -0.00010 -0.00142
Te23 0.00075 -0.00069 0.00139
Te24 -0.00226 0.01384 0.00116
Te25 -0.00051 0.00212 -0.00123
Te26 -0.00318 -0.04961 0.00068
Te27 -0.00272 0.00068 -0.00067
Pb1 0.00196 -0.00022 0.00155
Pb2 0.00004 -0.00064 -0.00119
Pb3 0.00255 -0.00087 0.00181

Te26 moved by -0.00001 -0.01500 0.00000
Sr1 0.00030 -0.00096 -0.00137
Sr2 -0.00028 0.00019 -0.00018
Sr3 -0.00131 0.00026 0.00007
Sn1 -0.00035 -0.00213 0.00462
Sn2 0.00033 -0.00251 -0.00518
Sn3 -0.00124 0.00036 0.00133
Sn4 0.00013 -0.00022 0.00101
Sn5 -0.00088 0.00045 -0.00095
Sn6 0.00029 -0.00007 0.00020
Sn7 0.00016 -0.00145 -0.00139
Sn8 -0.00049 -0.00082 0.00042
Sn9 0.00175 0.00129 0.00159
Te1 -0.00047 0.00149 0.00091
Te2 -0.00116 -0.00197 -0.00401
Te3 0.00071 -0.00163 0.00423
Te4 0.00121 0.00062 -0.00026
Te5 -0.00030 -0.00045 0.00063
Te6 0.00122 -0.01484 -0.00124
Te7 0.00014 -0.00044 -0.00073
Te8 -0.00909 0.00234 0.00065
Te9 -0.00001 0.00014 0.00031
Te10 -0.00011 0.00114 -0.00009
Te11 -0.00156 0.00013 -0.00008
Te12 -0.00030 -0.00014 0.00149
Te13 0.00062 0.00117 0.00111
Te14 0.00037 -0.00018 0.00026
Te15 0.00664 -0.02595 0.00126
Te16 -0.00013 0.00063 -0.00164
Te17 -0.00447 0.00306 0.00159
Te18 0.00073 -0.00026 0.00110
Te19 0.00013 0.00098 0.00032
Te20 -0.00148 0.00173 0.00072
Te21 0.00130 -0.00224 -0.00408
Te22 0.00067 0.00032 -0.00047
Te23 0.00114 -0.00050 0.00028
Te24 0.00218 -0.01335 -0.00257
Te25 -0.00041 0.00185 -0.00106
Te26 0.00171 0.05305 0.00134
Te27 -0.00288 0.00073 -0.00090
Pb1 0.00205 0.00008 0.00159
Pb2 0.00068 -0.00098 -0.00303
Pb3 0.00246 -0.00092 0.00223

Te26 moved by 0.00024 0.00292 0.01471
Sr1 0.00010 0.00101 -0.00204
Sr2 -0.00025 -0.00081 -0.00160
Sr3 -0.00156 -0.00038 0.00178
Sn1 -0.00024 -0.00237 0.00134
Sn2 -0.00005 -0.00110 -0.00142
Sn3 -0.00134 0.00248 0.00073
Sn4 0.00014 -0.00060 0.00085
Sn5 -0.00096 -0.00201 -0.00016
Sn6 0.00028 0.00031 0.00021
Sn7 -0.00050 -0.00071 -0.00237
Sn8 -0.00054 -0.00062 0.00056
Sn9 0.00209 0.00182 0.00060
Te1 -0.00007 -0.00130 0.00068
Te2 -0.00106 -0.00175 -0.00248
Te3 0.00078 -0.00486 0.00313
Te4 0.00140 0.00101 0.00992
Te5 -0.00019 -0.00045 0.00160
Te6 -0.00096 0.00446 -0.00015
Te7 0.00006 0.00003 0.00035
Te8 0.00133 -0.00114 0.00009
Te9 -0.00018 0.00049 0.00107
Te10 0.00086 0.00153 -0.00016
Te11 -0.00158 0.00052 0.00019
Te12 -0.00032 -0.00040 0.00029
Te13 0.00060 0.00134 0.00083
Te14 0.00024 0.00028 0.00118
Te15 -0.00085 -0.00016 0.01106
Te16 -0.00019 0.00069 -0.00184
Te17 0.00193 -0.00166 0.00104
Te18 0.00053 -0.00053 0.00162
Te19 0.00078 0.00058 0.00004
Te20 -0.00148 0.00116 0.00112
Te21 -0.00159 0.00692 0.00368
Te22 0.00062 -0.00058 -0.00129
Te23 0.00091 -0.00091 0.00167
Te24 0.00092 0.00644 0.01012
Te25 -0.00055 0.00183 0.00042
Te26 -0.00144 -0.00892 -0.05477
Te27 -0.00260 0.00069 -0.00015
Pb1 0.00216 -0.00059 0.00058
Pb2 0.00022 -0.00092 0.01021
Pb3 0.00255 -0.00081 0.00148

Te26 moved by -0.00024 -0.00292 -0.01471
Sr1 0.00043 -0.00165 -0.00120
Sr2 -0.00029 0.00161 -0.00057
Sr3 -0.00083 -0.00040 -0.00318
Sn1 -0.00037 -0.00232 0.00758
Sn2 -0.00011 -0.00280 -0.00250
Sn3 -0.00091 -0.00211 0.00169
Sn4 0.00014 0.00032 0.00116
Sn5 -0.00085 0.00225 0.00006
Sn6 0.00030 -0.00041 0.00023
Sn7 0.00018 0.00028 -0.00158
Sn8 -0.00049 -0.00075 0.00097
Sn9 0.00150 0.00074 0.00236
Te1 0.00023 0.00293 -0.00019
Te2 -0.00134 -0.00185 -0.00519
Te3 0.00077 0.00559 -0.00183
Te4 0.00068 0.00119 -0.00972
Te5 -0.00036 -0.00038 0.00004
Te6 -0.00041 -0.00216 -0.00099
Te7 0.00014 -0.00075 -0.00246
Te8 -0.00129 -0.00011 -0.00054
Te9 0.00015 -0.00007 0.00027
Te10 -0.00036 -0.00236 -0.00061
Te11 -0.00155 -0.00011 -0.00033
Te12 -0.00038 -0.00032 0.00167
Te13 0.00064 0.00067 0.00110
Te14 0.00050 -0.00044 -0.00065
Te15 -0.00073 -0.00126 -0.01311
Te16 -0.00014 0.00060 -0.00189
Te17 -0.00049 0.00047 0.00079
Te18 0.00091 -0.00005 0.00066
Te19 0.00015 0.00080 -0.00014
Te20 -0.00147 0.00217 0.00068
Te21 0.00268 -0.00681 -0.00396
Te22 0.00069 0.00079 -0.00061
Te23 0.00098 -0.00027 -0.00001
Te24 -0.00104 -0.00647 -0.01153
Te25 -0.00037 0.00215 -0.00269
Te26 0.00095 0.01179 0.05604
Te27 -0.00301 0.00073 -0.00144
Pb1 0.00185 0.00044 0.00255
Pb2 0.00045 -0.00068 -0.01347
Pb3 0.00245 -0.00098 0.00257

Te27 moved by 0.01500 0.00000 0.00002
Sr1 0.00038 0.00000 -0.00251
Sr2 -0.00018 0.00002 -0.00185
Sr3 0.00701 -0.00033 0.00351
Sn1 -0.00029 -0.00230 0.00473
Sn2 -0.00010 -0.00199 -0.00198
Sn3 -0.00110 0.00017 0.00138
Sn4 0.00016 -0.00014 0.00093
Sn5 -0.00090 0.00014 0.00010
Sn6 0.00032 -0.00009 0.00044
Sn7 -0.00016 -0.00018 -0.00213
Sn8 -0.00051 -0.00065 0.00086
Sn9 0.00135 0.00124 0.00313
Te1 0.00013 0.00076 0.00039
Te2 -0.00069 -0.00127 -0.00380
Te3 0.00069 0.00033 0.00069
Te4 0.00105 0.00109 -0.00016
Te5 0.01093 -0.00046 0.00076
Te6 -0.00070 0.00125 -0.00138
Te7 0.00018 -0.00043 -0.00143
Te8 0.00011 -0.00045 -0.00006
Te9 -0.00734 0.00897 0.00070
Te10 0.00028 -0.00036 -0.00025
Te11 -0.00122 0.00018 -0.00094
Te12 -0.00035 -0.00035 0.00148
Te13 0.00067 0.00096 0.00116
Te14 0.02848 -0.00926 -0.00202
Te15 -0.00063 -0.00037 -0.00133
Te16 -0.00009 0.00070 -0.00223
Te17 0.00071 -0.00083 0.00099
Te18 -0.00729 -0.00899 0.00113
Te19 0.00047 0.00068 0.00034
Te20 -0.00102 0.00117 0.00096
Te21 0.00045 0.00005 -0.00014
Te22 0.00065 0.00014 -0.00108
Te23 0.02837 0.00785 -0.00141
Te24 0.00004 -0.00049 -0.00120
Te25 -0.00032 0.00198 -0.00162
Te26 -0.00031 0.00157 0.00118
Te27 -0.06225 0.00148 -0.00189
Pb1 0.00112 -0.00127 0.00314
Pb2 0.00030 -0.00080 -0.00220
Pb3 0.00164 0.00029 0.00364

Te27 moved by -0.01500 0.00000 -0.00002
Sr1 0.00016 -0.00064 -0.00071
Sr2 -0.00034 0.00077 -0.00030
Sr3 -0.00940 -0.00044 -0.00382
Sn1 -0.00032 -0.00239 0.00423
Sn2 -0.00006 -0.00192 -0.00194
Sn3 -0.00115 0.00018 0.00104
Sn4 0.00011 -0.00014 0.00104
Sn5 -0.00091 0.00011 -0.00018
Sn6 0.00027 -0.00001 -0.00002
Sn7 -0.00015 -0.00023 -0.00182
Sn8 -0.00052 -0.00072 0.00067
Sn9 0.00225 0.00131 -0.00019
Te1 0.00004 0.00091 0.00003
Te2 -0.00170 -0.00232 -0.00386
Te3 0.00083 0.00040 0.00062
Te4 0.00102 0.00111 0.00019
Te5 -0.01176 -0.00038 0.00089
Te6 -0.00063 0.00103 0.00028
Te7 0.00002 -0.00030 -0.00069
Te8 -0.00009 -0.00052 -0.00042
Te9 0.00762 -0.00824 0.00064
Te10 0.00020 -0.00054 -0.00062
Te11 -0.00194 0.00023 0.00084
Te12 -0.00035 -0.00037 0.00045
Te13 0.00058 0.00104 0.00078
Te14 -0.02717 0.00832 0.00247
Te15 -0.00094 -0.00084 -0.00071
Te16 -0.00024 0.00060 -0.00149
Te17 0.00077 -0.00062 0.00082
Te18 0.00906 0.00813 0.00116
Te19 0.00047 0.00069 -0.00045
Te20 -0.00192 0.00215 0.00088
Te21 0.00063 0.00015 -0.00005
Te22 0.00066 0.00008 -0.00082
Te23 -0.02590 -0.00828 0.00298
Te24 -0.00010 0.00006 -0.00025
Te25 -0.00061 0.00200 -0.00066
Te26 -0.00027 0.00141 0.00079
Te27 0.05510 -0.00003 -0.00002
Pb1 0.00290 0.00107 -0.00003
Pb2 0.00041 -0.00081 -0.00212
Pb3 0.00337 -0.00202 0.00038

Te27 moved by 0.00001 0.01500 0.00000
Sr1 0.00035 0.00025 -0.00245
Sr2 -0.00038 0.00087 -0.00035
Sr3 -0.00124 -0.00136 -0.00032
Sn1 -0.00035 -0.00233 0.00451
Sn2 -0.00008 -0.00192 -0.00196
Sn3 -0.00112 0.00017 0.00119
Sn4 0.00014 0.00014 0.00099
Sn5 -0.00093 0.00012 -0.00009
Sn6 0.00033 0.00000 0.00019
Sn7 -0.00015 -0.00019 -0.00202
Sn8 -0.00050 -0.00061 0.00076
Sn9 0.00181 0.00117 0.00153
Te1 0.00011 0.00083 0.00029
Te2 -0.00078 -0.00165 -0.00368
Te3 0.00086 0.00084 0.00248
Te4 0.00106 0.00107 -0.00001
Te5 -0.00044 0.01135 0.00094
Te6 -0.00065 0.00125 -0.00054
Te7 0.00010 -0.00035 -0.00094
Te8 0.00003 -0.00046 -0.00020
Te9 0.00652 -0.00312 0.00262
Te10 0.00021 -0.00046 -0.00036
Te11 -0.00158 0.00111 -0.00009
Te12 -0.00035 -0.00024 0.00095
Te13 0.00064 0.00106 0.00097
Te14 -0.00278 0.03020 -0.00153
Te15 -0.00077 -0.00026 -0.00099
Te16 -0.00016 0.00059 -0.00189
Te17 0.00074 -0.00071 0.00088
Te18 -0.00547 -0.00406 -0.00104
Te19 0.00045 0.00065 -0.00008
Te20 -0.00191 0.00175 0.00075
Te21 0.00078 0.00056 -0.00187
Te22 0.00064 0.00005 -0.00090
Te23 0.00375 0.03028 0.00285
Te24 -0.00008 0.00016 -0.00088
Te25 -0.00045 0.00196 -0.00115
Te26 -0.00035 0.00147 0.00097
Te27 -0.00293 -0.07021 -0.00091
Pb1 0.00142 0.00086 0.00635
Pb2 0.00036 -0.00084 -0.00215
Pb3 0.00318 0.00002 -0.00280

Te27 moved by -0.00001 -0.01500 0.00000
Sr1 0.00018 -0.00088 -0.00089
Sr2 -0.00015 -0.00008 -0.00191
Sr3 -0.00120 0.00060 -0.00059
Sn1 -0.00026 -0.00236 0.00452
Sn2 -0.00008 -0.00199 -0.00196
Sn3 -0.00112 0.00018 0.00125
Sn4 0.00014 -0.00042 0.00103
Sn5 -0.00088 0.00013 0.00001
Sn6 0.00025 -0.00009 0.00029
Sn7 -0.00016 -0.00022 -0.00194
Sn8 -0.00052 -0.00075 0.00078
Sn9 0.00178 0.00139 0.00149
Te1 0.00005 0.00084 0.00016
Te2 -0.00165 -0.00198 -0.00405
Te3 0.00065 -0.00013 -0.00111
Te4 0.00102 0.00113 0.00003
Te5 -0.00027 -0.01219 0.00075
Te6 -0.00067 0.00105 -0.00061
Te7 0.00010 -0.00037 -0.00120
Te8 0.00000 -0.00050 -0.00026
Te9 -0.00646 0.00365 -0.00131
Te10 0.00027 -0.00043 -0.00048
Te11 -0.00158 -0.00070 -0.00001
Te12 -0.00035 -0.00049 0.00102
Te13 0.00061 0.00094 0.00096
Te14 0.00444 -0.03172 0.00213
Te15 -0.00079 -0.00096 -0.00108
Te16 -0.00017 0.00070 -0.00186
Te17 0.00074 -0.00075 0.00095
Te18 0.00698 0.00339 0.00330
Te19 0.00048 0.00073 0.00000
Te20 -0.00106 0.00160 0.00101
Te21 0.00029 -0.00034 0.00174
Te22 0.00066 0.00017 -0.00101
Te23 -0.00100 -0.03012 -0.00113
Te24 0.00002 -0.00060 -0.00061
Te25 -0.00048 0.00202 -0.00117
Te26 -0.00024 0.00152 0.00100
Te27 -0.00436 0.07165 -0.00075
Pb1 0.00260 -0.00104 -0.00319
Pb2 0.00036 -0.00076 -0.00216
Pb3 0.00183 -0.00178 0.00688

Te27 moved by 0.00024 0.00292 0.01471
Sr1 0.00041 -0.00116 -0.00204
Sr2 -0.00015 0.00147 -0.00124
Sr3 0.00228 -0.00059 0.01663
Sn1 -0.00027 -0.00222 0.00356
Sn2 -0.00007 -0.00177 -0.00220
Sn3 -0.00108 0.00024 0.00062
Sn4 -0.00028 -0.00012 -0.00042
Sn5 -0.00092 0.00017 -0.00079
Sn6 0.00034 -0.00011 -0.00067
Sn7 -0.00019 -0.00043 -0.00244
Sn8 -0.00052 -0.00076 0.00038
Sn9 0.00180 0.00130 0.00161
Te1 0.00019 0.00077 0.00111
Te2 -0.00082 -0.00070 -0.00284
Te3 0.00095 0.00171 0.00461
Te4 0.00106 0.00104 0.00042
Te5 0.00031 0.00174 -0.00069
Te6 -0.00073 0.00125 -0.00075
Te7 -0.00004 -0.00068 -0.00008
Te8 0.00021 -0.00056 0.00030
Te9 0.00030 -0.00076 0.00059
Te10 0.00023 -0.00052 0.00068
Te11 -0.00419 0.00046 0.00667
Te12 -0.00036 -0.00030 0.00103
Te13 0.00051 0.00104 0.00166
Te14 0.00039 0.00417 0.00675
Te15 -0.00055 -0.00118 -0.00264
Te16 -0.00033 0.00096 -0.00110
Te17 0.00071 -0.00076 0.00126
Te18 -0.00141 -0.00055 0.00034
Te19 0.00048 0.00078 0.00008
Te20 -0.00129 0.00065 0.00178
Te21 0.00024 -0.00078 0.00292
Te22 0.00063 0.00007 -0.00065
Te23 0.00210 0.00682 0.00828
Te24 -0.00025 0.00040 -0.00276
Te25 -0.00055 0.00198 -0.00063
Te26 -0.00027 0.00160 0.00161
Te27 -0.00441 -0.01319 -0.04374
Pb1 0.00221 0.00018 0.00338
Pb2 0.00035 -0.00076 -0.00250
Pb3 0.00296 -0.00088 0.00195

Te27 moved by -0.00024 -0.00292 -0.01471
Sr1 0.00012 0.00054 -0.00119
Sr2 -0.00038 -0.00069 -0.00091
Sr3 -0.00451 -0.00018 -0.01676
Sn1 -0.00035 -0.00247 0.00541
Sn2 -0.00009 -0.00213 -0.00173
Sn3 -0.00117 0.00011 0.00180
Sn4 0.00056 -0.00017 0.00241
Sn5 -0.00089 0.00007 0.00070
Sn6 0.00024 0.00001 0.00108
Sn7 -0.00012 0.00002 -0.00151
Sn8 -0.00051 -0.00060 0.00115
Sn9 0.00179 0.00127 0.00134
Te1 -0.00002 0.00091 -0.00068
Te2 -0.00161 -0.00293 -0.00482
Te3 0.00058 -0.00096 -0.00321
Te4 0.00101 0.00116 -0.00039
Te5 -0.00098 -0.00259 0.00234
Te6 -0.00059 0.00104 -0.00034
Te7 0.00024 -0.00003 -0.00205
Te8 -0.00018 -0.00042 -0.00078
Te9 -0.00032 0.00097 0.00072
Te10 0.00025 -0.00037 -0.00153
Te11 0.00111 -0.00005 -0.00700
Te12 -0.00035 -0.00042 0.00091
Te13 0.00073 0.00097 0.00027
Te14 0.00019 -0.00433 -0.00616
Te15 -0.00102 -0.00005 0.00063
Te16 0.00000 0.00031 -0.00263
Te17 0.00077 -0.00069 0.00056
Te18 0.00285 0.00019 0.00193
Te19 0.00045 0.00059 -0.00018
Te20 -0.00166 0.00265 0.00006
Te21 0.00084 0.00098 -0.00307
Te22 0.00068 0.00015 -0.00125
Te23 -0.00033 -0.00793 -0.00660
Te24 0.00019 -0.00081 0.00131
Te25 -0.00038 0.00200 -0.00165
Te26 -0.00031 0.00138 0.00036
Te27 -0.00109 0.01456 0.04165
Pb1 0.00183 -0.00038 -0.00036
Pb2 0.00037 -0.00084 -0.00182
Pb3 0.00205 -0.00085 0.00201

Pb1 moved by 0.01500 0.00000 0.00002
Sr1 0.00028 -0.00031 -0.00148
Sr2 -0.00038 0.00169 -0.00131
Sr3 -0.00139 -0.00159 -0.00084
Sn1 -0.00077 -0.00291 0.00619
Sn2 -0.00006 -0.00189 -0.00204
Sn3 -0.00108 0.00004 0.00115
Sn4 -0.00043 0.00045 0.00242
Sn5 -0.00050 0.00008 -0.00130
Sn6 0.00065 -0.00004 -0.00009
Sn7 -0.00014 -0.00007 -0.00197
Sn8 -0.00054 -0.00056 0.00078
Sn9 0.00331 0.00028 0.00100
Te1 0.00010 0.00089 0.00042
Te2 0.01542 0.01091 -0.00144
Te3 0.00076 0.00046 0.00072
Te4 0.00087 0.00122 -0.00003
Te5 -0.00071 -0.00097 0.00061
Te6 -0.00071 0.00124 -0.00034
Te7 0.00047 -0.00034 0.00093
Te8 0.00000 -0.00050 -0.00015
Te9 -0.00021 0.00015 0.00029
Te10 0.00014 -0.00048 0.00012
Te11 0.01220 -0.01099 0.00179
Te12 -0.00036 -0.00048 0.00070
Te13 0.00047 0.00096 0.00091
Te14 0.00362 -0.00011 -0.00236
Te15 -0.00084 -0.00065 -0.00161
Te16 -0.00098 0.00057 -0.00204
Te17 0.00078 -0.00069 0.00097
Te18 0.00103 0.00102 0.00050
Te19 0.00047 0.00063 -0.00015
Te20 -0.00279 0.00200 0.00117
Te21 0.00059 0.00013 0.00049
Te22 0.00060 0.00012 -0.00091
Te23 0.00087 -0.00024 0.00082
Te24 -0.00003 -0.00022 -0.00101
Te25 -0.00134 0.00209 -0.00132
Te26 -0.00026 0.00144 0.00115
Te27 -0.00371 0.00013 -0.00046
Pb1 -0.02953 -0.00232 -0.00209
Pb2 0.00038 -0.00096 -0.00223
Pb3 0.00375 -0.00018 0.00208

Pb1 moved by -0.01500 0.00000 -0.00002
Sr1 0.00025 -0.00034 -0.00176
Sr2 -0.00017 -0.00089 -0.00086
Sr3 -0.00103 0.00084 -0.00002
Sn1 0.00014 -0.00176 0.00274
Sn2 -0.00011 -0.00201 -0.00188
Sn3 -0.00117 0.00031 0.00127
Sn4 0.00070 -0.00076 -0.00046
Sn5 -0.00130 0.00018 0.00124
Sn6 -0.00005 -0.00006 0.00052
Sn7 -0.00017 -0.00035 -0.00199
Sn8 -0.00049 -0.00081 0.00075
Sn9 0.00045 0.00228 0.00197
Te1 0.00007 0.00078 0.00002
Te2 -0.01847 -0.01534 -0.00655
Te3 0.00076 0.00027 0.00064
Te4 0.00120 0.00098 0.00007
Te5 0.00016 0.00014 0.00103
Te6 -0.00061 0.00105 -0.00078
Te7 -0.00026 -0.00038 -0.00308
Te8 0.00003 -0.00047 -0.00032
Te9 0.00017 0.00027 0.00103
Te10 0.00034 -0.00042 -0.00098
Te11 -0.01591 0.01215 -0.00218
Te12 -0.00033 -0.00024 0.00125
Te13 0.00076 0.00104 0.00103
Te14 -0.00305 -0.00006 0.00313
Te15 -0.00073 -0.00057 -0.00046
Te16 0.00061 0.00073 -0.00168
Te17 0.00071 -0.00076 0.00086
Te18 0.00038 -0.00158 0.00181
Te19 0.00047 0.00074 0.00006
Te20 -0.00026 0.00131 0.00063
Te21 0.00049 0.00007 -0.00062
Te22 0.00070 0.00010 -0.00098
Te23 0.00101 -0.00095 0.00085
Te24 -0.00003 -0.00021 -0.00047
Te25 0.00038 0.00188 -0.00095
Te26 -0.00032 0.00154 0.00082
Te27 -0.00194 0.00129 -0.00111
Pb1 0.03494 0.00228 0.00552
Pb2 0.00033 -0.00064 -0.00209
Pb3 0.00137 -0.00163 0.00200

Pb1 moved by 0.00001 0.01500 0.00000
Sr1 0.00032 0.00022 -0.00152
Sr2 -0.00035 -0.00016 -0.00166
Sr3 -0.00096 -0.00103 0.00036
Sn1 -0.00060 -0.00376 0.01612
Sn2 -0.00011 -0.00184 -0.00202
Sn3 -0.00115 0.00044 0.00249
Sn4 0.00038 -0.00103 -0.01147
Sn5 -0.00089 0.00058 -0.00035
Sn6 0.00032 0.00193 0.00057
Sn7 -0.00024 -0.00011 -0.00309
Sn8 -0.00050 -0.00072 -0.00051
Sn9 0.00274 0.01761 0.00156
Te1 0.00012 0.00085 -0.00037
Te2 0.01094 0.01209 -0.00328
Te3 0.00075 0.00029 0.00014
Te4 0.00095 0.00087 -0.00213
Te5 0.00024 0.00083 0.00118
Te6 -0.00085 0.00093 -0.00176
Te7 0.00017 -0.00011 -0.00087
Te8 0.00013 -0.00045 0.00021
Te9 -0.00096 -0.00054 0.00020
Te10 0.00032 -0.00079 -0.00068
Te11 -0.01245 0.01303 -0.00120
Te12 -0.00025 -0.00050 0.00192
Te13 0.00070 0.00070 0.00321
Te14 0.00282 -0.00332 -0.00066
Te15 -0.00083 -0.00025 -0.00040
Te16 -0.00019 -0.00079 0.00043
Te17 0.00081 -0.00068 0.00093
Te18 -0.00033 0.00001 0.00212
Te19 0.00052 0.00082 0.00094
Te20 -0.00200 -0.00762 0.00170
Te21 0.00053 0.00013 -0.00054
Te22 0.00066 0.00000 -0.00083
Te23 0.00162 -0.00010 -0.00075
Te24 -0.00014 -0.00040 -0.00021
Te25 -0.00039 0.00058 -0.00345
Te26 -0.00018 0.00134 0.00049
Te27 -0.00399 0.00163 -0.00069
Pb1 0.00034 -0.04493 0.00080
Pb2 0.00035 -0.00083 -0.00127
Pb3 0.00162 0.01510 0.00436

Pb1 moved by -0.00001 -0.01500 0.00000
Sr1 0.00020 -0.00087 -0.00172
Sr2 -0.00019 0.00099 -0.00049
Sr3 -0.00145 0.00025 -0.00122
Sn1 -0.00002 -0.00094 -0.00722
Sn2 -0.00005 -0.00206 -0.00191
Sn3 -0.00111 -0.00010 -0.00008
Sn4 -0.00011 0.00076 0.01341
Sn5 -0.00092 -0.00033 0.00028
Sn6 0.00026 -0.00203 -0.00014
Sn7 -0.00007 -0.00031 -0.00087
Sn8 -0.00052 -0.00064 0.00203
Sn9 0.00087 -0.01513 0.00136
Te1 0.00005 0.00082 0.00082
Te2 -0.01400 -0.01670 -0.00475
Te3 0.00077 0.00044 0.00122
Te4 0.00113 0.00133 0.00219
Te5 -0.00080 -0.00170 0.00046
Te6 -0.00047 0.00136 0.00065
Te7 0.00003 -0.00061 -0.00126
Te8 -0.00010 -0.00051 -0.00068
Te9 0.00092 0.00097 0.00113
Te10 0.00016 -0.00011 -0.00017
Te11 0.00872 -0.01167 0.00074
Te12 -0.00045 -0.00022 0.00001
Te13 0.00054 0.00131 -0.00125
Te14 -0.00212 0.00318 0.00122
Te15 -0.00075 -0.00097 -0.00167
Te16 -0.00015 0.00207 -0.00415
Te17 0.00068 -0.00077 0.00090
Te18 0.00176 -0.00055 0.00014
Te19 0.00041 0.00055 -0.00104
Te20 -0.00097 0.01095 0.00012
Te21 0.00055 0.00006 0.00042
Te22 0.00065 0.00022 -0.00107
Te23 0.00027 -0.00107 0.00240
Te24 0.00007 -0.00003 -0.00127
Te25 -0.00054 0.00341 0.00118
Te26 -0.00040 0.00164 0.00149
Te27 -0.00164 -0.00027 -0.00091
Pb1 0.00499 0.04486 0.00315
Pb2 0.00036 -0.00078 -0.00306
Pb3 0.00341 -0.01680 -0.00035

Pb1 moved by 0.00024 0.00292 0.01471
Sr1 0.00019 -0.00041 -0.00133
Sr2 -0.00014 -0.00091 0.00035
Sr3 -0.00092 0.00095 0.00108
Sn1 0.00029 0.00109 0.00936
Sn2 -0.00007 -0.00202 -0.00165
Sn3 -0.00113 0.00089 0.00216
Sn4 0.00084 -0.00403 0.00126
Sn5 -0.00044 0.00042 0.00553
Sn6 0.00031 0.00028 0.00183
Sn7 -0.00009 -0.00066 -0.00132
Sn8 -0.00047 -0.00124 0.00106
Sn9 0.00189 0.00713 0.00092
Te1 0.00001 0.00073 -0.00089
Te2 0.00682 0.00720 -0.00165
Te3 0.00066 0.00010 -0.00055
Te4 0.00084 0.00027 -0.00200
Te5 0.00117 0.00010 0.00102
Te6 -0.00046 0.00100 0.00034
Te7 0.00011 -0.00031 -0.00722
Te8 -0.00016 -0.00050 -0.00088
Te9 -0.00079 0.00102 0.00113
Te10 0.00029 -0.00026 -0.00244
Te11 0.00078 -0.00284 0.00272
Te12 -0.00040 -0.00001 0.00038
Te13 0.00049 0.00145 0.00001
Te14 -0.00716 0.00052 0.01528
Te15 -0.00076 -0.00047 0.00117
Te16 -0.00021 0.00091 -0.00199
Te17 0.00073 -0.00066 0.00040
Te18 -0.00141 -0.00628 0.00206
Te19 0.00049 0.00087 -0.00039
Te20 -0.00226 -0.00057 -0.00043
Te21 0.00043 -0.00003 -0.00174
Te22 0.00060 0.00012 -0.00126
Te23 0.00173 -0.00152 0.00104
Te24 0.00005 -0.00023 0.00134
Te25 -0.00046 0.00130 -0.00200
Te26 -0.00031 0.00144 -0.00008
Te27 -0.00148 0.00563 0.00019
Pb1 -0.00236 -0.00984 -0.02194
Pb2 0.00034 -0.00045 -0.00106
Pb3 0.00245 -0.00017 0.00023

Pb1 moved by -0.00024 -0.00292 -0.01471
Sr1 0.00034 -0.00024 -0.00196
Sr2 -0.00040 0.00172 -0.00254
Sr3 -0.00149 -0.00173 -0.00198
Sn1 -0.00091 -0.00589 -0.00029
Sn2 -0.00009 -0.00189 -0.00228
Sn3 -0.00112 -0.00055 0.00027
Sn4 -0.00057 0.00385 0.00088
Sn5 -0.00138 -0.00017 -0.00572
Sn6 0.00028 -0.00038 -0.00133
Sn7 -0.00022 0.00025 -0.00264
Sn8 -0.00056 -0.00011 0.00048
Sn9 0.00170 -0.00450 0.00205
Te1 0.00016 0.00094 0.00135
Te2 -0.00938 -0.01116 -0.00602
Te3 0.00086 0.00064 0.00193
Te4 0.00125 0.00196 0.00205
Te5 -0.00169 -0.00091 0.00062
Te6 -0.00086 0.00129 -0.00147
Te7 0.00008 -0.00044 0.00514
Te8 0.00019 -0.00047 0.00042
Te9 0.00074 -0.00057 0.00022
Te10 0.00019 -0.00064 0.00164
Te11 -0.00385 0.00333 -0.00282
Te12 -0.00030 -0.00072 0.00158
Te13 0.00076 0.00054 0.00192
Te14 0.00743 -0.00068 -0.01387
Te15 -0.00080 -0.00075 -0.00327
Te16 -0.00013 0.00037 -0.00178
Te17 0.00075 -0.00079 0.00143
Te18 0.00281 0.00558 0.00028
Te19 0.00044 0.00050 0.00029
Te20 -0.00071 0.00390 0.00218
Te21 0.00065 0.00023 0.00163
Te22 0.00070 0.00011 -0.00065
Te23 0.00019 0.00030 0.00064
Te24 -0.00011 -0.00021 -0.00286
Te25 -0.00046 0.00270 -0.00032
Te26 -0.00027 0.00154 0.00207
Te27 -0.00411 -0.00408 -0.00170
Pb1 0.00697 0.01001 0.02391
Pb2 0.00038 -0.00116 -0.00328
Pb3 0.00256 -0.00173 0.00379

Pb2 moved by 0.01500 0.00000 0.00002
Sr1 0.00029 -0.00029 -0.00167
Sr2 -0.00025 0.00039 -0.00108
Sr3 -0.00089 -0.00037 -0.00059
Sn1 0.00036 -0.00232 0.00447
Sn2 0.00645 -0.00193 -0.00221
Sn3 -0.00056 0.00018 0.00140
Sn4 0.00011 -0.00015 0.00103
Sn5 -0.00037 0.00003 0.00001
Sn6 0.00026 -0.00004 0.00030
Sn7 0.00654 -0.00004 -0.00195
Sn8 0.00007 -0.00066 0.00075
Sn9 0.00181 0.00129 0.00150
Te1 0.00971 0.00019 0.00014
Te2 -0.00134 -0.00179 -0.00381
Te3 0.00067 0.00036 0.00071
Te4 0.00164 0.00116 0.00029
Te5 -0.00029 -0.00042 0.00088
Te6 -0.00034 0.00120 -0.00051
Te7 -0.00002 -0.00041 -0.00104
Te8 -0.00005 -0.00040 -0.00006
Te9 -0.00002 0.00023 0.00067
Te10 0.00843 -0.00092 -0.00045
Te11 -0.00157 0.00022 -0.00007
Te12 -0.00042 -0.00041 0.00101
Te13 -0.00018 0.00095 0.00097
Te14 0.00037 -0.00008 0.00028
Te15 -0.00032 -0.00089 -0.00168
Te16 0.00007 0.00062 -0.00189
Te17 0.00060 -0.00045 0.00102
Te18 0.00071 -0.00030 0.00113
Te19 -0.00604 0.00041 -0.00001
Te20 -0.00145 0.00162 0.00089
Te21 0.00052 0.00017 -0.00004
Te22 -0.00027 0.00002 -0.00092
Te23 0.00094 -0.00060 0.00085
Te24 0.00047 -0.00038 -0.00048
Te25 -0.00058 0.00199 -0.00119
Te26 0.00054 0.00117 0.00097
Te27 -0.00286 0.00071 -0.00080
Pb1 0.00203 -0.00007 0.00155
Pb2 -0.02730 0.00087 -0.00239
Pb3 0.00251 -0.00087 0.00202

Pb2 moved by -0.01500 0.00000 -0.00002
Sr1 0.00024 -0.00035 -0.00157
Sr2 -0.00028 0.00041 -0.00108
Sr3 -0.00152 -0.00039 -0.00027
Sn1 -0.00097 -0.00237 0.00446
Sn2 -0.00661 -0.00197 -0.00171
Sn3 -0.00169 0.00017 0.00106
Sn4 0.00017 -0.00013 0.00097
Sn5 -0.00144 0.00023 -0.00006
Sn6 0.00032 -0.00007 0.00013
Sn7 -0.00683 -0.00038 -0.00200
Sn8 -0.00110 -0.00071 0.00077
Sn9 0.00178 0.00126 0.00146
Te1 -0.00954 0.00064 0.00031
Te2 -0.00106 -0.00181 -0.00387
Te3 0.00085 0.00037 0.00067
Te4 0.00044 0.00103 -0.00035
Te5 -0.00026 -0.00042 0.00076
Te6 -0.00098 0.00109 -0.00058
Te7 0.00022 -0.00033 -0.00109
Te8 0.00007 -0.00056 -0.00043
Te9 -0.00001 0.00019 0.00067
Te10 -0.00799 0.00081 -0.00039
Te11 -0.00157 0.00019 -0.00006
Te12 -0.00029 -0.00031 0.00093
Te13 0.00142 0.00106 0.00098
Te14 0.00037 -0.00007 0.00025
Te15 -0.00127 -0.00032 -0.00043
Te16 -0.00040 0.00067 -0.00184
Te17 0.00088 -0.00102 0.00078
Te18 0.00073 -0.00027 0.00115
Te19 0.00696 0.00096 -0.00008
Te20 -0.00149 0.00170 0.00092
Te21 0.00056 0.00002 -0.00008
Te22 0.00157 0.00019 -0.00096
Te23 0.00095 -0.00059 0.00082
Te24 -0.00053 -0.00006 -0.00106
Te25 -0.00035 0.00200 -0.00110
Te26 -0.00111 0.00181 0.00107
Te27 -0.00275 0.00071 -0.00078
Pb1 0.00198 -0.00007 0.00159
Pb2 0.02805 -0.00243 -0.00190
Pb3 0.00249 -0.00092 0.00202

Pb2 moved by 0.00001 0.01500 0.00000
Sr1 0.00026 0.00037 -0.00184
Sr2 -0.00025 0.00090 -0.00090
Sr3 -0.00115 -0.00119 -0.00034
Sn1 -0.00032 -0.00185 0.00454
Sn2 -0.00008 0.01751 -0.00249
Sn3 -0.00115 0.00056 -0.00695
Sn4 0.00015 0.00003 0.00139
Sn5 -0.00100 0.00046 0.00696
Sn6 0.00032 -0.00002 -0.00034
Sn7 -0.00008 0.01968 -0.00089
Sn8 -0.00053 0.00084 0.00070
Sn9 0.00213 0.00138 0.00094
Te1 -0.00011 0.00947 0.00173
Te2 -0.00122 -0.00182 -0.00395
Te3 0.00087 0.00038 0.00331
Te4 0.00106 0.00239 -0.00070
Te5 -0.00032 -0.00043 0.00099
Te6 -0.00133 0.00201 -0.00058
Te7 0.00008 -0.00069 -0.00280
Te8 0.00023 -0.00004 -0.00007
Te9 -0.00001 0.00028 0.00082
Te10 -0.00066 0.00748 -0.00061
Te11 -0.00153 0.00022 -0.00005
Te12 -0.00032 -0.00071 0.00094
Te13 0.00050 -0.00069 0.00001
Te14 0.00050 -0.00010 -0.00003
Te15 -0.00113 -0.00032 0.00628
Te16 -0.00015 0.00144 -0.00186
Te17 0.00138 -0.00055 0.00073
Te18 0.00066 -0.00029 0.00098
Te19 0.00026 -0.01277 0.00015
Te20 -0.00158 0.00156 0.00092
Te21 0.00057 0.00012 -0.00200
Te22 0.00059 -0.00175 0.00020
Te23 0.00086 -0.00066 0.00114
Te24 -0.00066 -0.00011 -0.00937
Te25 -0.00064 0.00173 0.00078
Te26 0.00019 0.00166 0.00087
Te27 -0.00280 0.00067 -0.00074
Pb1 0.00184 -0.00010 0.00194
Pb2 0.00200 -0.04610 -0.00166
Pb3 0.00256 -0.00095 0.00191

Pb2 moved by -0.00001 -0.01500 0.00000
Sr1 0.00027 -0.00101 -0.00141
Sr2 -0.00029 -0.00010 -0.00126
Sr3 -0.00126 0.00043 -0.00052
Sn1 -0.00030 -0.00285 0.00442
Sn2 -0.00008 -0.02147 -0.00143
Sn3 -0.00110 -0.00020 0.00945
Sn4 0.00013 -0.00031 0.00062
Sn5 -0.00080 -0.00021 -0.00698
Sn6 0.00026 -0.00008 0.00079
Sn7 -0.00023 -0.02000 -0.00306
Sn8 -0.00050 -0.00220 0.00084
Sn9 0.00146 0.00117 0.00202
Te1 0.00029 -0.00893 -0.00128
Te2 -0.00118 -0.00178 -0.00373
Te3 0.00065 0.00036 -0.00192
Te4 0.00102 -0.00019 0.00061
Te5 -0.00023 -0.00040 0.00065
Te6 0.00001 0.00027 -0.00053
Te7 0.00012 -0.00003 0.00065
Te8 -0.00020 -0.00090 -0.00040
Te9 -0.00002 0.00015 0.00052
Te10 0.00108 -0.00732 -0.00023
Te11 -0.00160 0.00019 -0.00008
Te12 -0.00038 -0.00002 0.00101
Te13 0.00074 0.00269 0.00192
Te14 0.00023 -0.00005 0.00056
Te15 -0.00045 -0.00088 -0.00841
Te16 -0.00018 -0.00015 -0.00188
Te17 0.00010 -0.00091 0.00109
Te18 0.00078 -0.00029 0.00130
Te19 0.00067 0.01412 -0.00026
Te20 -0.00136 0.00177 0.00088
Te21 0.00052 0.00007 0.00189
Te22 0.00071 0.00197 -0.00210
Te23 0.00103 -0.00053 0.00053
Te24 0.00060 -0.00033 0.00781
Te25 -0.00028 0.00225 -0.00309
Te26 -0.00077 0.00132 0.00120
Te27 -0.00281 0.00075 -0.00084
Pb1 0.00217 -0.00005 0.00120
Pb2 -0.00126 0.04455 -0.00262
Pb3 0.00244 -0.00084 0.00214

Pb2 moved by 0.00024 0.00292 0.01471
Sr1 0.00032 -0.00081 -0.00140
Sr2 -0.00022 0.00115 -0.00082
Sr3 -0.00101 -0.00060 0.00373
Sn1 -0.00052 -0.00238 0.01238
Sn2 -0.00028 0.00245 -0.00049
Sn3 -0.00062 -0.00872 -0.00066
Sn4 0.00015 0.00047 0.00142
Sn5 -0.00052 0.00900 0.00161
Sn6 0.00028 -0.00032 0.00041
Sn7 -0.00004 0.00274 -0.00028
Sn8 -0.00043 -0.00044 0.00122
Sn9 0.00170 0.00021 0.00202
Te1 0.00066 0.00176 0.00327
Te2 -0.00135 -0.00157 -0.00703
Te3 0.00080 0.00221 0.00103
Te4 0.00044 0.00111 0.01888
Te5 -0.00038 -0.00042 0.00038
Te6 -0.00109 0.00235 -0.00036
Te7 0.00006 -0.00066 -0.00280
Te8 0.00194 0.00205 -0.00052
Te9 0.00007 0.00007 0.00052
Te10 0.00029 0.00182 0.00150
Te11 -0.00148 -0.00013 0.00013
Te12 -0.00037 -0.00045 0.00087
Te13 0.00059 -0.00116 0.00037
Te14 0.00043 -0.00022 -0.00045
Te15 -0.00067 0.00892 -0.00108
Te16 -0.00017 0.00070 -0.00227
Te17 0.00103 -0.00370 0.00059
Te18 0.00082 -0.00020 0.00073
Te19 0.00041 -0.00182 -0.00082
Te20 -0.00136 0.00201 0.00121
Te21 0.00086 -0.00192 -0.00064
Te22 0.00064 0.00177 -0.00108
Te23 0.00093 -0.00048 0.00057
Te24 -0.00381 -0.01062 -0.00337
Te25 -0.00045 0.00190 -0.00167
Te26 0.00084 0.00240 0.01207
Te27 -0.00284 0.00071 -0.00112
Pb1 0.00190 0.00080 0.00257
Pb2 0.00004 -0.00912 -0.04284
Pb3 0.00243 -0.00088 0.00228

Pb2 moved by -0.00024 -0.00292 -0.01471
Sr1 0.00020 0.00016 -0.00184
Sr2 -0.00032 -0.00035 -0.00135
Sr3 -0.00140 -0.00017 -0.00461
Sn1 -0.00009 -0.00231 -0.00340
Sn2 0.00013 -0.00628 -0.00346
Sn3 -0.00163 0.00899 0.00308
Sn4 0.00013 -0.00075 0.00061
Sn5 -0.00128 -0.00864 -0.00166
Sn6 0.00030 0.00022 0.00005
Sn7 -0.00027 -0.00324 -0.00369
Sn8 -0.00059 -0.00092 0.00031
Sn9 0.00189 0.00234 0.00094
Te1 -0.00052 -0.00005 -0.00281
Te2 -0.00106 -0.00203 -0.00066
Te3 0.00072 -0.00147 0.00034
Te4 0.00163 0.00106 -0.01724
Te5 -0.00017 -0.00042 0.00126
Te6 -0.00022 -0.00009 -0.00073
Te7 0.00014 -0.00007 0.00068
Te8 -0.00193 -0.00304 0.00005
Te9 -0.00010 0.00036 0.00082
Te10 0.00019 -0.00273 -0.00234
Te11 -0.00166 0.00054 -0.00027
Te12 -0.00033 -0.00027 0.00108
Te13 0.00065 0.00313 0.00156
Te14 0.00031 0.00006 0.00098
Te15 -0.00090 -0.01026 -0.00101
Te16 -0.00016 0.00058 -0.00147
Te17 0.00044 0.00229 0.00124
Te18 0.00062 -0.00038 0.00155
Te19 0.00052 0.00319 0.00072
Te20 -0.00159 0.00131 0.00060
Te21 0.00022 0.00212 0.00051
Te22 0.00067 -0.00153 -0.00082
Te23 0.00096 -0.00071 0.00110
Te24 0.00379 0.01030 0.00188
Te25 -0.00048 0.00209 -0.00060
Te26 -0.00140 0.00055 -0.01115
Te27 -0.00276 0.00071 -0.00046
Pb1 0.00211 -0.00094 0.00056
Pb2 0.00066 0.00754 0.03791
Pb3 0.00257 -0.00091 0.00178

Pb3 moved by 0.01500 0.00000 0.00002
Sr1 0.00018 -0.00170 -0.00192
Sr2 -0.00026 0.00050 -0.00094
Sr3 -0.00135 0.00080 -0.00082
Sn1 0.00003 -0.00237 0.00421
Sn2 -0.00004 -0.00182 -0.00196
Sn3 -0.00110 0.00032 0.00125
Sn4 -0.00041 -0.00072 0.00234
Sn5 -0.00093 0.00000 -0.00015
Sn6 -0.00016 0.00056 0.00193
Sn7 -0.00012 -0.00043 -0.00205
Sn8 -0.00012 -0.00078 -0.00054
Sn9 0.00325 0.00213 0.00103
Te1 0.00009 0.00078 0.00019
Te2 -0.00248 -0.00205 -0.00359
Te3 0.00065 0.00041 0.00122
Te4 0.00102 0.00109 0.00005
Te5 -0.00069 0.00016 0.00064
Te6 -0.00060 0.00103 -0.00071
Te7 -0.00072 -0.00025 -0.00115
Te8 -0.00001 -0.00052 -0.00007
Te9 0.00034 -0.00112 0.00009
Te10 0.00022 -0.00043 -0.00017
Te11 0.01317 0.01204 0.00189
Te12 -0.00039 -0.00025 0.00089
Te13 0.00045 0.00112 0.00096
Te14 0.00030 -0.00043 0.00024
Te15 -0.00080 -0.00054 -0.00093
Te16 0.00018 0.00065 0.00029
Te17 0.00074 -0.00071 0.00098
Te18 0.00052 -0.00022 0.00075
Te19 0.00036 0.00073 0.00047
Te20 0.01427 -0.01044 0.00310
Te21 0.00058 -0.00003 -0.00019
Te22 0.00050 0.00004 -0.00105
Te23 0.00429 -0.00060 -0.00195
Te24 -0.00008 -0.00026 -0.00129
Te25 -0.00132 0.00195 -0.00136
Te26 -0.00032 0.00154 0.00103
Te27 -0.00369 0.00138 -0.00044
Pb1 0.00326 -0.00096 0.00167
Pb2 0.00036 -0.00074 -0.00224
Pb3 -0.02918 0.00011 -0.00168

Pb3 moved by -0.01500 0.00000 -0.00002
Sr1 0.00033 0.00105 -0.00133
Sr2 -0.00028 0.00030 -0.00121
Sr3 -0.00107 -0.00157 -0.00004
Sn1 -0.00063 -0.00232 0.00477
Sn2 -0.00013 -0.00209 -0.00197
Sn3 -0.00115 0.00003 0.00116
Sn4 0.00067 0.00046 -0.00039
Sn5 -0.00087 0.00025 0.00006
Sn6 0.00073 -0.00068 -0.00153
Sn7 -0.00019 0.00001 -0.00191
Sn8 -0.00090 -0.00059 0.00209
Sn9 0.00051 0.00041 0.00195
Te1 0.00008 0.00088 0.00025
Te2 -0.00002 -0.00153 -0.00411
Te3 0.00087 0.00032 0.00014
Te4 0.00106 0.00111 -0.00002
Te5 0.00014 -0.00100 0.00099
Te6 -0.00072 0.00126 -0.00040
Te7 0.00088 -0.00048 -0.00097
Te8 0.00004 -0.00045 -0.00040
Te9 -0.00039 0.00153 0.00128
Te10 0.00025 -0.00047 -0.00068
Te11 -0.01690 -0.01243 -0.00229
Te12 -0.00031 -0.00047 0.00105
Te13 0.00079 0.00088 0.00098
Te14 0.00042 0.00028 0.00030
Te15 -0.00077 -0.00068 -0.00114
Te16 -0.00050 0.00065 -0.00404
Te17 0.00075 -0.00075 0.00084
Te18 0.00091 -0.00035 0.00152
Te19 0.00057 0.00064 -0.00057
Te20 -0.01786 0.01456 -0.00158
Te21 0.00050 0.00023 0.00005
Te22 0.00080 0.00018 -0.00084
Te23 -0.00257 -0.00056 0.00385
Te24 0.00002 -0.00018 -0.00020
Te25 0.00035 0.00203 -0.00091
Te26 -0.00026 0.00145 0.00095
Te27 -0.00196 0.00004 -0.00113
Pb1 0.00087 0.00082 0.00148
Pb2 0.00035 -0.00086 -0.00208
Pb3 0.03558 -0.00192 0.00602

Pb3 moved by 0.00001 0.01500 0.00000
Sr1 0.00034 -0.00115 -0.00098
Sr2 -0.00033 0.00097 -0.00130
Sr3 -0.00144 -0.00083 -0.00109
Sn1 -0.00030 -0.00037 0.00412
Sn2 -0.00011 -0.00183 -0.00290
Sn3 -0.00111 0.00024 -0.00017
Sn4 -0.00007 -0.00121 0.01357
Sn5 -0.00091 0.00006 0.00125
Sn6 0.00054 -0.00132 -0.01118
Sn7 -0.00004 -0.00025 -0.00090
Sn8 -0.00052 0.00000 0.00099
Sn9 0.00072 0.01749 0.00168
Te1 0.00007 0.00098 0.00102
Te2 -0.00058 -0.01105 -0.00475
Te3 0.00074 0.00053 0.00035
Te4 0.00101 0.00101 -0.00005
Te5 -0.00079 0.00080 0.00053
Te6 -0.00056 0.00093 0.00007
Te7 0.00010 -0.00172 -0.00345
Te8 -0.00004 -0.00060 -0.00072
Te9 0.00107 0.00052 -0.00037
Te10 0.00019 -0.00018 -0.00100
Te11 0.00935 0.01352 0.00091
Te12 -0.00043 -0.00047 0.00044
Te13 0.00051 0.00071 -0.00125
Te14 -0.00025 0.00029 0.00185
Te15 -0.00072 -0.00064 -0.00214
Te16 -0.00012 0.00088 -0.00213
Te17 0.00072 -0.00075 0.00135
Te18 0.00166 -0.00101 0.00170
Te19 0.00042 0.00027 -0.00044
Te20 -0.01369 0.01571 0.00024
Te21 0.00050 0.00000 0.00073
Te22 0.00075 -0.00010 0.00113
Te23 -0.00142 -0.00385 0.00164
Te24 -0.00002 0.00004 -0.00018
Te25 -0.00056 0.00048 0.00110
Te26 -0.00030 0.00151 0.00107
Te27 -0.00166 0.00165 -0.00101
Pb1 0.00275 0.01583 -0.00084
Pb2 0.00038 -0.00085 -0.00213
Pb3 0.00416 -0.04619 0.00330

Pb3 moved by -0.00001 -0.01500 0.00000
Sr1 0.00019 0.00047 -0.00226
Sr2 -0.00021 -0.00016 -0.00086
Sr3 -0.00097 0.00009 0.00023
Sn1 -0.00031 -0.00432 0.00487
Sn2 -0.00006 -0.00208 -0.00103
Sn3 -0.00115 0.00012 0.00258
Sn4 0.00034 0.00091 -0.01164
Sn5 -0.00090 0.00019 -0.00134
Sn6 0.00004 0.00124 0.01154
Sn7 -0.00027 -0.00016 -0.00307
Sn8 -0.00051 -0.00137 0.00056
Sn9 0.00290 -0.01484 0.00124
Te1 0.00010 0.00069 -0.00057
Te2 -0.00184 0.00745 -0.00292
Te3 0.00078 0.00021 0.00102
Te4 0.00107 0.00119 0.00007
Te5 0.00023 -0.00160 0.00111
Te6 -0.00076 0.00135 -0.00117
Te7 0.00009 0.00101 0.00133
Te8 0.00007 -0.00037 0.00025
Te9 -0.00110 -0.00013 0.00168
Te10 0.00028 -0.00071 0.00016
Te11 -0.01310 -0.01412 -0.00138
Te12 -0.00027 -0.00025 0.00150
Te13 0.00073 0.00129 0.00322
Te14 0.00098 -0.00046 -0.00133
Te15 -0.00085 -0.00057 0.00007
Te16 -0.00021 0.00041 -0.00160
Te17 0.00076 -0.00069 0.00048
Te18 -0.00022 0.00043 0.00058
Te19 0.00052 0.00110 0.00034
Te20 0.01011 -0.01141 0.00125
Te21 0.00058 0.00019 -0.00087
Te22 0.00056 0.00032 -0.00299
Te23 0.00326 0.00264 0.00005
Te24 -0.00004 -0.00047 -0.00131
Te25 -0.00037 0.00349 -0.00337
Te26 -0.00028 0.00147 0.00091
Te27 -0.00397 -0.00016 -0.00059
Pb1 0.00129 -0.01606 0.00393
Pb2 0.00033 -0.00075 -0.00218
Pb3 0.00217 0.04444 0.00157

Pb3 moved by 0.00024 0.00292 0.01471
Sr1 0.00037 0.00092 0.00017
Sr2 -0.00035 0.00038 -0.00083
Sr3 -0.00103 -0.00180 0.00072
Sn1 -0.00034 -0.00196 0.00590
Sn2 -0.00010 -0.00223 -0.00130
Sn3 -0.00107 -0.00030 0.00137
Sn4 0.00077 0.00338 0.00607
Sn5 -0.00085 0.00069 0.00095
Sn6 0.00104 -0.00420 0.00038
Sn7 -0.00004 0.00023 -0.00075
Sn8 -0.00004 -0.00054 0.00660
Sn9 0.00153 0.00197 0.00086
Te1 0.00005 0.00088 0.00003
Te2 -0.00175 -0.00326 -0.00541
Te3 0.00069 0.00030 -0.00111
Te4 0.00097 0.00105 -0.00036
Te5 0.00093 -0.00049 0.00082
Te6 -0.00068 0.00087 0.00173
Te7 0.00009 -0.00126 -0.00214
Te8 -0.00013 -0.00048 -0.00116
Te9 -0.00175 0.00624 0.00109
Te10 0.00029 -0.00041 -0.00166
Te11 0.00501 0.00820 0.00324
Te12 -0.00042 -0.00062 -0.00039
Te13 0.00039 0.00035 -0.00104
Te14 0.00079 0.00111 0.00113
Te15 -0.00095 -0.00071 -0.00040
Te16 -0.00014 0.00088 -0.00827
Te17 0.00082 -0.00053 0.00026
Te18 0.00031 -0.00137 0.00178
Te19 0.00049 0.00057 -0.00225
Te20 0.00182 -0.00212 0.00285
Te21 0.00059 0.00039 -0.00053
Te22 0.00050 0.00068 -0.00193
Te23 -0.00769 -0.00229 0.01634
Te24 0.00019 0.00021 0.00152
Te25 -0.00046 0.00215 -0.00093
Te26 -0.00020 0.00129 0.00050
Te27 -0.00098 -0.00390 0.00008
Pb1 0.00222 0.00536 -0.00114
Pb2 0.00036 -0.00093 -0.00188
Pb3 -0.00127 -0.00870 -0.02088

Pb3 moved by -0.00024 -0.00292 -0.01471
Sr1 0.00015 -0.00159 -0.00345
Sr2 -0.00018 0.00043 -0.00138
Sr3 -0.00138 0.00104 -0.00163
Sn1 -0.00027 -0.00274 0.00315
Sn2 -0.00006 -0.00167 -0.00264
Sn3 -0.00118 0.00067 0.00107
Sn4 -0.00050 -0.00376 -0.00396
Sn5 -0.00096 -0.00046 -0.00102
Sn6 -0.00046 0.00419 0.00018
Sn7 -0.00027 -0.00066 -0.00322
Sn8 -0.00100 -0.00083 -0.00517
Sn9 0.00205 0.00046 0.00211
Te1 0.00012 0.00078 0.00042
Te2 -0.00068 -0.00031 -0.00234
Te3 0.00082 0.00044 0.00250
Te4 0.00111 0.00115 0.00038
Te5 -0.00146 -0.00035 0.00082
Te6 -0.00064 0.00142 -0.00288
Te7 0.00011 0.00055 -0.00003
Te8 0.00016 -0.00048 0.00071
Te9 0.00170 -0.00566 0.00034
Te10 0.00018 -0.00048 0.00082
Te11 -0.00830 -0.00813 -0.00336
Te12 -0.00028 -0.00010 0.00235
Te13 0.00086 0.00168 0.00299
Te14 -0.00003 -0.00121 -0.00059
Te15 -0.00062 -0.00051 -0.00169
Te16 -0.00020 0.00040 0.00458
Te17 0.00066 -0.00092 0.00157
Te18 0.00111 0.00076 0.00051
Te19 0.00044 0.00080 0.00220
Te20 -0.00470 0.00553 -0.00100
Te21 0.00050 -0.00020 0.00040
Te22 0.00081 -0.00048 0.00004
Te23 0.00909 0.00103 -0.01378
Te24 -0.00026 -0.00065 -0.00303
Te25 -0.00047 0.00182 -0.00140
Te26 -0.00038 0.00170 0.00148
Te27 -0.00460 0.00523 -0.00162
Pb1 0.00181 -0.00544 0.00426
Pb2 0.00035 -0.00068 -0.00243
Pb3 0.00686 0.00722 0.02375
```

### The modes' shifts

Each relaxed mode's eigenvector was applied to the two cells' dynamical matrices, which gives its frequency in each to first order and keeps the modes paired. The bulk modulus from the two cells is 0.8672/0.02400 = 36.1 GPa. For the highest mode the slope is (154.38 − 150.64)/0.8672 = 4.32 cm⁻¹ per GPa, and its Grüneisen parameter, the modulus times the slope over the frequency, is 36.1 × 4.32/152.5 = 1.02. An error bar is half the difference between the slopes from squeezing and from stretching, so it holds both the noise and the curvature.

| cm⁻¹ | Symmetry | Squeezed | Stretched | Slope (cm⁻¹ per GPa) | Grüneisen parameter | Kinetic energy and motion |
| --- | --- | --- | --- | --- | --- | --- |
| 12.64 | A | 13.07 | 12.57 | 0.57 ± 0.40 | 1.64 | Te 43%, Pb 32%, Sn 21% |
| 14.11 | A | 14.65 | 13.82 | 0.96 ± 0.24 | 2.45 | Te 55%, Sn 22%, Pb 16% |
| 17.89 | A | 18.08 | 17.73 | 0.40 ± 0.02 | 0.82 | Te 59%, Pb 21%, Sn 17% |
| 18.72 | A | 19.19 | 18.39 | 0.92 ± 0.13 | 1.77 | Te 73% |
| 19.44 | A | 19.33 | 20.19 | -1.00 ± 0.79 | -1.85 | Pb 66%, Te 24% |
| 23.58 | A | 24.91 | 22.57 | 2.69 ± 0.28 | 4.13 | Sn 62%, Te 27% |
| 24.16 | A | 24.80 | 23.91 | 1.03 ± 0.43 | 1.53 | Sn 41%, Te 38%, Pb 20% |
| 25.80 | A | 25.66 | 26.13 | -0.53 ± 0.23 | -0.74 | Te 66%, Sn 21%; stretches Te–Te |
| 28.32 | A | 28.58 | 28.44 | 0.16 ± 0.44 | 0.20 | Pb 51%, Te 32% |
| 30.13 | A | 30.86 | 29.76 | 1.27 ± 0.38 | 1.52 | Te 60%, Sn 33% |
| 31.79 | A | 32.47 | 31.29 | 1.36 ± 0.15 | 1.55 | Te 72% |
| 32.15 | A | 33.17 | 31.25 | 2.21 ± 0.05 | 2.48 | Sn 60%, Te 35% |
| 32.41 | A | 33.24 | 31.68 | 1.80 ± 0.05 | 2.01 | Te 51%, Sn 42% |
| 34.03 | A | 34.62 | 33.48 | 1.31 ± 0.01 | 1.39 | Te 43%, Sn 42% |
| 35.11 | A | 35.41 | 34.87 | 0.62 ± 0.06 | 0.63 | Te 70% |
| 36.07 | A | 36.86 | 35.42 | 1.66 ± 0.12 | 1.67 | Te 46%, Sn 28%, Pb 21% |
| 37.98 | A | 39.54 | 36.77 | 3.19 ± 0.29 | 3.04 | Te 52%, Pb 26%, Sn 20%; stretches Sn–Te |
| 38.20 | A | 38.65 | 37.87 | 0.90 ± 0.12 | 0.85 | Te 46%, Pb 27%, Sn 24% |
| 41.52 | A | 42.62 | 40.62 | 2.31 ± 0.14 | 2.01 | Pb 61%, Te 30% |
| 41.83 | A | 42.71 | 41.06 | 1.91 ± 0.06 | 1.65 | Te 61%, Sn 17% |
| 43.83 | A | 46.48 | 41.47 | 5.77 ± 0.13 | 4.76 | Te 56%, Sn 23%; stretches Sn–Te |
| 44.62 | A | 45.64 | 43.74 | 2.19 ± 0.08 | 1.77 | Te 63%, Sn 22% |
| 46.03 | A | 47.43 | 44.71 | 3.14 ± 0.02 | 2.46 | Te 66%, Sn 15% |
| 46.12 | A | 46.93 | 45.35 | 1.82 ± 0.01 | 1.43 | Te 74%, Sr 23% |
| 47.28 | A | 48.54 | 46.07 | 2.84 ± 0.05 | 2.17 | Te 73%, Sn 18% |
| 48.11 | A | 49.20 | 47.09 | 2.43 ± 0.01 | 1.83 | Te 64%, Pb 19% |
| 49.31 | A | 50.14 | 48.57 | 1.80 ± 0.03 | 1.32 | Te 56%, Pb 22%, Sn 16% |
| 50.34 | A | 51.13 | 49.62 | 1.74 ± 0.02 | 1.25 | Te 66% |
| 51.67 | A | 53.00 | 50.42 | 2.97 ± 0.02 | 2.08 | Te 49%, Sn 42% |
| 52.69 | A | 53.95 | 51.51 | 2.82 ± 0.02 | 1.93 | Te 54%, Sn 31% |
| 53.42 | A | 56.76 | 50.16 | 7.60 ± 0.19 | 5.14 | Te 57%, Sn 25%, Pb 17%; stretches Sn–Te |
| 53.79 | A | 55.23 | 52.48 | 3.17 ± 0.03 | 2.13 | Te 77% |
| 55.38 | A | 56.58 | 54.29 | 2.64 ± 0.02 | 1.72 | Te 46%, Sn 37%, Pb 15% |
| 55.88 | A | 57.76 | 54.09 | 4.23 ± 0.07 | 2.74 | Sn 43%, Te 36%, Pb 20%; stretches Sn–Te |
| 56.79 | A | 58.19 | 55.49 | 3.11 ± 0.02 | 1.98 | Te 51%, Sn 38% |
| 57.30 | A | 58.90 | 55.79 | 3.59 ± 0.05 | 2.26 | Sn 56%, Te 34% |
| 57.96 | A | 59.61 | 56.40 | 3.71 ± 0.04 | 2.31 | Sn 47%, Te 45%; stretches Sn–Te |
| 58.49 | A | 60.43 | 56.63 | 4.37 ± 0.09 | 2.70 | Sn 48%, Te 41%; stretches Sn–Te |
| 58.71 | A | 60.82 | 56.69 | 4.76 ± 0.09 | 2.93 | Sn 61%, Te 33%; stretches Sn–Te |
| 60.42 | A | 61.92 | 59.00 | 3.37 ± 0.04 | 2.01 | Te 60%, Sn 31% |
| 60.68 | A | 62.93 | 58.48 | 5.14 ± 0.13 | 3.06 | Sn 60%, Te 38%; stretches Sn–Te |
| 62.42 | A | 64.28 | 60.66 | 4.18 ± 0.03 | 2.42 | Te 49%, Sn 47%; stretches Sn–Te |
| 62.65 | A | 64.55 | 60.83 | 4.29 ± 0.08 | 2.47 | Sn 65%, Te 30%; stretches Sn–Te |
| 63.16 | A | 64.92 | 61.47 | 3.98 ± 0.07 | 2.28 | Sn 70%, Te 28%; stretches Sn–Te |
| 63.70 | A | 65.93 | 61.64 | 4.95 ± 0.01 | 2.81 | Te 66%, Sn 27%; stretches Sn–Te |
| 64.52 | A | 65.94 | 63.19 | 3.18 ± 0.03 | 1.78 | Te 74% |
| 65.90 | A | 68.06 | 63.85 | 4.85 ± 0.07 | 2.66 | Sn 46%, Te 43%; stretches Sn–Te |
| 66.26 | A | 69.08 | 63.51 | 6.42 ± 0.18 | 3.50 | Te 54%, Sn 44%; stretches Sn–Te |
| 66.48 | A | 68.61 | 64.44 | 4.81 ± 0.08 | 2.61 | Te 51%, Sn 40%; stretches Sn–Te |
| 68.61 | A | 70.99 | 66.28 | 5.44 ± 0.14 | 2.86 | Te 77% |
| 71.11 | A | 72.94 | 69.38 | 4.11 ± 0.04 | 2.09 | Te 61%, Sn 32%; stretches Sn–Te |
| 71.38 | A | 73.37 | 69.41 | 4.57 ± 0.14 | 2.31 | Te 73%, Sn 16%; stretches Sn–Te |
| 72.32 | A | 74.38 | 70.35 | 4.64 ± 0.08 | 2.32 | Te 62%, Sn 31% |
| 73.77 | A | 75.43 | 72.20 | 3.72 ± 0.04 | 1.82 | Te 68%, Sn 23% |
| 75.76 | A | 77.33 | 74.27 | 3.53 ± 0.06 | 1.68 | Te 72%, Sr 22% |
| 76.99 | A | 78.68 | 75.35 | 3.84 ± 0.08 | 1.80 | Te 68%, Sn 17% |
| 77.70 | A | 79.16 | 76.29 | 3.31 ± 0.08 | 1.54 | Te 73%, Sn 17% |
| 78.23 | A | 79.74 | 76.78 | 3.41 ± 0.07 | 1.58 | Te 79% |
| 79.18 | A | 80.56 | 77.86 | 3.11 ± 0.05 | 1.42 | Te 69%, Sn 27% |
| 81.61 | A | 82.80 | 80.55 | 2.59 ± 0.06 | 1.15 | Te 75%, Sn 17%; stretches Sn–Te |
| 81.68 | A | 83.49 | 79.93 | 4.11 ± 0.09 | 1.82 | Te 75%, Sn 18%; stretches Sn–Te |
| 82.08 | A | 83.38 | 80.82 | 2.96 ± 0.06 | 1.30 | Te 82%, Sn 16% |
| 83.60 | A | 84.96 | 82.28 | 3.09 ± 0.07 | 1.33 | Te 76%, Sn 19% |
| 85.24 | A | 86.37 | 84.18 | 2.52 ± 0.01 | 1.07 | Te 74%, Sn 20% |
| 85.55 | A | 87.14 | 84.01 | 3.61 ± 0.07 | 1.53 | Te 74%, Sn 22% |
| 86.37 | A | 87.78 | 85.03 | 3.17 ± 0.04 | 1.33 | Te 82% |
| 86.86 | A | 87.86 | 85.89 | 2.27 ± 0.05 | 0.95 | Te 89% |
| 87.52 | A | 88.25 | 86.87 | 1.59 ± 0.03 | 0.66 | Te 91% |
| 88.12 | A | 89.32 | 86.97 | 2.70 ± 0.05 | 1.11 | Te 88% |
| 88.32 | A | 89.13 | 87.56 | 1.82 ± 0.03 | 0.74 | Te 90% |
| 88.57 | A | 89.50 | 87.71 | 2.07 ± 0.01 | 0.84 | Te 91% |
| 89.09 | A | 89.19 | 89.02 | 0.19 ± 0.04 | 0.08 | Te 93% |
| 89.57 | A | 90.31 | 88.88 | 1.65 ± 0.02 | 0.67 | Te 92% |
| 90.37 | A | 91.51 | 89.27 | 2.59 ± 0.07 | 1.04 | Te 88% |
| 91.65 | A | 92.54 | 90.79 | 2.02 ± 0.06 | 0.80 | Te 88% |
| 92.19 | A | 92.33 | 92.10 | 0.27 ± 0.04 | 0.10 | Te 79% |
| 92.64 | A | 94.21 | 91.15 | 3.52 ± 0.04 | 1.37 | Te 84%; stretches Sn–Te |
| 93.03 | A | 94.31 | 91.81 | 2.88 ± 0.05 | 1.12 | Te 86%; stretches Sn–Te |
| 93.71 | A | 94.76 | 92.70 | 2.37 ± 0.04 | 0.91 | Te 85%; stretches Sn–Te |
| 94.47 | A | 95.33 | 93.61 | 1.97 ± 0.07 | 0.76 | Te 85% |
| 94.76 | A | 96.36 | 93.23 | 3.61 ± 0.06 | 1.38 | Te 87% |
| 96.38 | A | 97.77 | 95.06 | 3.12 ± 0.05 | 1.17 | Te 82%, Sn 17%; stretches Sn–Te |
| 97.15 | A | 98.39 | 95.96 | 2.80 ± 0.04 | 1.04 | Te 87% |
| 97.37 | A | 98.73 | 96.05 | 3.09 ± 0.08 | 1.15 | Te 88%; stretches Sn–Te |
| 97.93 | A | 99.74 | 96.18 | 4.11 ± 0.10 | 1.51 | Te 81%, Sn 19%; stretches Sn–Te |
| 98.56 | A | 100.26 | 96.91 | 3.86 ± 0.10 | 1.42 | Te 83%; stretches Sn–Te |
| 99.68 | A | 101.69 | 97.72 | 4.58 ± 0.13 | 1.66 | Te 84%; stretches Sn–Te |
| 100.04 | A | 100.55 | 99.55 | 1.15 ± 0.02 | 0.42 | Te 90%; stretches Sn–Te and Te–Te |
| 100.34 | A | 101.66 | 99.06 | 3.00 ± 0.08 | 1.08 | Te 85%; stretches Sn–Te |
| 100.73 | A | 101.73 | 99.79 | 2.24 ± 0.02 | 0.80 | Te 80%; stretches Sn–Te |
| 102.77 | A | 103.42 | 102.16 | 1.46 ± 0.01 | 0.51 | Te 82%; stretches Te–Te |
| 103.87 | A | 105.07 | 102.71 | 2.72 ± 0.07 | 0.95 | Te 85% |
| 104.69 | A | 105.75 | 103.68 | 2.40 ± 0.04 | 0.83 | Te 79% |
| 104.78 | A | 105.56 | 104.03 | 1.76 ± 0.05 | 0.61 | Te 76%, Sr 17% |
| 105.73 | A | 106.91 | 104.62 | 2.64 ± 0.03 | 0.90 | Te 72%, Sn 19%; stretches Sn–Te |
| 110.76 | A | 112.52 | 109.07 | 3.97 ± 0.07 | 1.30 | Te 63%, Sn 20%; stretches Sn–Te |
| 112.21 | A | 114.02 | 110.47 | 4.09 ± 0.08 | 1.32 | Te 52%, Sn 29%, Sr 17%; stretches Sn–Te |
| 112.53 | A | 114.65 | 110.49 | 4.80 ± 0.10 | 1.54 | Te 55%, Sr 23%, Sn 19%; stretches Sn–Te |
| 112.78 | A | 114.26 | 111.37 | 3.32 ± 0.06 | 1.06 | Te 56%, Sn 38%; stretches Sn–Te |
| 114.36 | A | 115.67 | 113.11 | 2.95 ± 0.05 | 0.93 | Te 69%, Sn 23%; stretches Sn–Te |
| 116.33 | A | 118.41 | 114.29 | 4.76 ± 0.12 | 1.48 | Te 50%, Sr 37% |
| 118.08 | A | 119.60 | 116.62 | 3.44 ± 0.05 | 1.05 | Te 61%, Sr 24%; stretches Te–Te and Sn–Te |
| 118.29 | A | 119.91 | 116.75 | 3.64 ± 0.05 | 1.11 | Te 57%, Sn 30%; stretches Sn–Te |
| 120.35 | A | 121.89 | 118.89 | 3.46 ± 0.05 | 1.04 | Te 62%, Sn 23%; stretches Sn–Te and Te–Te |
| 122.97 | A | 124.51 | 121.49 | 3.49 ± 0.08 | 1.02 | Te 52%, Sn 45%; stretches Sn–Te |
| 124.74 | A | 126.08 | 123.45 | 3.03 ± 0.07 | 0.88 | Te 49%, Sn 45%; stretches Sn–Te |
| 127.20 | A | 129.60 | 124.84 | 5.49 ± 0.17 | 1.56 | Sr 60%, Te 34% |
| 127.44 | A | 128.80 | 126.13 | 3.08 ± 0.06 | 0.87 | Te 45%, Sn 45%; stretches Sn–Te |
| 128.10 | A | 130.53 | 125.68 | 5.59 ± 0.19 | 1.58 | Sr 68%, Te 31% |
| 136.87 | A | 139.70 | 134.08 | 6.49 ± 0.20 | 1.71 | Te 93%; stretches Te–Te |
| 137.18 | A | 139.26 | 135.16 | 4.72 ± 0.11 | 1.24 | Te 78%, Sr 19%; stretches Te–Te |
| 138.83 | A | 140.67 | 137.04 | 4.19 ± 0.10 | 1.09 | Te 82%, Sr 18%; stretches Te–Te |
| 139.56 | A | 142.00 | 137.13 | 5.61 ± 0.20 | 1.45 | Sn 50%, Te 46%; stretches Sn–Te |
| 140.48 | A | 142.53 | 138.50 | 4.65 ± 0.09 | 1.20 | Te 77%, Sr 20%; stretches Te–Te |
| 142.22 | A | 144.46 | 140.03 | 5.10 ± 0.14 | 1.30 | Te 56%, Sr 22%, Sn 21% |
| 142.62 | A | 144.89 | 140.37 | 5.21 ± 0.17 | 1.32 | Te 60%, Sn 29%; stretches Sn–Te |
| 143.17 | A | 145.47 | 140.91 | 5.25 ± 0.16 | 1.33 | Te 61%, Sr 26%; stretches Te–Te |
| 144.62 | A | 146.77 | 142.51 | 4.91 ± 0.14 | 1.23 | Te 42%, Sn 38%, Sr 18%; stretches Sn–Te |
| 145.16 | A | 147.94 | 142.43 | 6.36 ± 0.18 | 1.58 | Te 57%, Sr 43%; stretches Te–Te |
| 146.82 | A | 149.29 | 144.38 | 5.66 ± 0.19 | 1.39 | Te 65%, Sr 25%; stretches Te–Te |
| 149.88 | A | 152.10 | 147.69 | 5.09 ± 0.16 | 1.23 | Te 65%, Sr 31%; stretches Te–Te |
| 150.59 | A | 152.52 | 148.67 | 4.44 ± 0.16 | 1.07 | Te 74%, Sr 22%; stretches Te–Te |
| 152.51 | A | 154.38 | 150.64 | 4.32 ± 0.16 | 1.02 | Te 87%; stretches Te–Te |

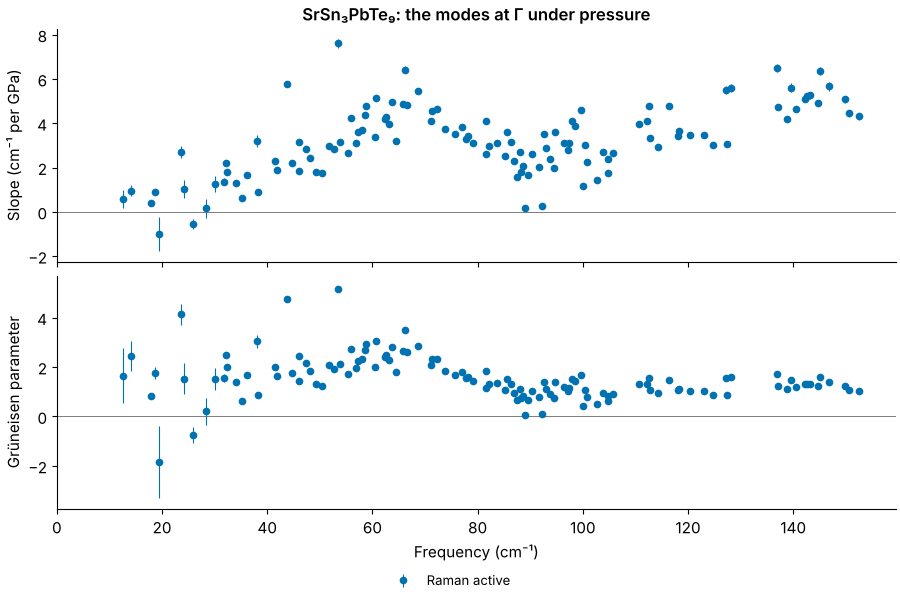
The slope with pressure (top) and the Grüneisen parameter (bottom) of each mode at Γ of polymorph F1 of SrSn3PbTe9. An error bar is half the difference between the slopes from squeezing and from stretching.

The error bars are numerical, and rounded up. They leave out the functional's own error, which is usually the larger, and all effects of temperature.

```
Our DFT code, r²SCAN+rVV10, the stress and forces of a strained cell: 42 atoms (P1 at rest), 9×3×2 k-points, 500 eV, 17 s (median of 12 runs) on one NVIDIA H100 GPU
Our DFT code, r²SCAN+rVV10, the forces in the squeezed cell: 42 atoms (P1 at rest), 8×3×2 k-points, 500 eV, 16 s (median of 253 runs) on one NVIDIA H100 GPU
Our DFT code, r²SCAN+rVV10, the forces in the stretched cell: 42 atoms (P1 at rest), 8×3×2 k-points, 500 eV, 15 s (median of 253 runs) on one NVIDIA H100 GPU
```

## Ion migration in SrSn3PbTe9, polymorph F1

Barriers to a vacancy's hops by the climbing-image nudged elastic band, in a learned interatomic potential that is given the cell's charge. It asks whether any ion moves easily enough to conduct. Only single vacancies are followed. Interstitials, the cost of making a vacancy, its trapping by dopants, grain boundaries and electronic conduction are left out, and the nuclei are classical. In the r²SCAN+rVV10 relaxation this structure had no gap, though a hybrid functional may open one. In a true metal the charges are only nominal, and a real vacancy would be screened. No run with vacancies was made. No barrier was checked in DFT.

Polymorph F1 has several orderings. Only S7 was run, and it stands for orderings that have 100% of the weight at 300 K. No run is long enough for the orderings to come to equilibrium, so each keeps the one that it began with unless atoms are seen to move.

### The cell

The hops below are between the numbered atoms of the cell as the potential relaxed it.

Relaxed again in the learned potential, the cell has 42 atoms, with a = 4.454, b = 13.441 and c = 22.735 Å, α = 78.7°, β = 89.4° and γ = 90.0°. Its volume is 31.778 Å³ per atom, 2.8% less than in r²SCAN+rVV10. This is the smallest cell with its shortest edges, and all directions below refer to it.

| Atom | Element | x | y | z |
| --- | --- | --- | --- | --- |
| 1 | Sr | 0.8402 | 0.7733 | 0.4534 |
| 2 | Sr | 0.8419 | 0.1034 | 0.4545 |
| 3 | Sr | 0.8547 | 0.4389 | 0.4571 |
| 4 | Sn | 0.7953 | 0.2396 | 0.0517 |
| 5 | Sn | 0.8254 | 0.9999 | 0.7643 |
| 6 | Sn | 0.2989 | 0.1204 | 0.9053 |
| 7 | Sn | 0.7977 | 0.5708 | 0.0509 |
| 8 | Sn | 0.3038 | 0.4516 | 0.9097 |
| 9 | Sn | 0.7955 | 0.9029 | 0.0502 |
| 10 | Sn | 0.8240 | 0.6703 | 0.7671 |
| 11 | Sn | 0.3034 | 0.7859 | 0.9091 |
| 12 | Sn | 0.2142 | 0.0252 | 0.1914 |
| 13 | Te | 0.3260 | 0.1650 | 0.7656 |
| 14 | Te | 0.7649 | 0.1938 | 0.1817 |
| 15 | Te | 0.3459 | 0.5944 | 0.4922 |
| 16 | Te | 0.8187 | 0.2899 | 0.9056 |
| 17 | Te | 0.8899 | 0.9791 | 0.3319 |
| 18 | Te | 0.3581 | 0.8810 | 0.6194 |
| 19 | Te | 0.3020 | 0.4074 | 0.0487 |
| 20 | Te | 0.7859 | 0.7177 | 0.6190 |
| 21 | Te | 0.3258 | 0.8150 | 0.3350 |
| 22 | Te | 0.3299 | 0.5099 | 0.7645 |
| 23 | Te | 0.7610 | 0.5287 | 0.1802 |
| 24 | Te | 0.3406 | 0.9257 | 0.4925 |
| 25 | Te | 0.8186 | 0.6238 | 0.9039 |
| 26 | Te | 0.8185 | 0.3131 | 0.3384 |
| 27 | Te | 0.2831 | 0.2175 | 0.6176 |
| 28 | Te | 0.3018 | 0.7399 | 0.0484 |
| 29 | Te | 0.8562 | 0.0534 | 0.6191 |
| 30 | Te | 0.3277 | 0.1409 | 0.3363 |
| 31 | Te | 0.3306 | 0.8373 | 0.7643 |
| 32 | Te | 0.7654 | 0.8645 | 0.1801 |
| 33 | Te | 0.3456 | 0.2584 | 0.4920 |
| 34 | Te | 0.8183 | 0.9578 | 0.9034 |
| 35 | Te | 0.8259 | 0.6423 | 0.3370 |
| 36 | Te | 0.3586 | 0.5546 | 0.6190 |
| 37 | Te | 0.2995 | 0.0730 | 0.0503 |
| 38 | Te | 0.8580 | 0.3820 | 0.6174 |
| 39 | Te | 0.3850 | 0.4779 | 0.3374 |
| 40 | Pb | 0.2044 | 0.3506 | 0.2126 |
| 41 | Pb | 0.8243 | 0.3374 | 0.7635 |
| 42 | Pb | 0.2051 | 0.6859 | 0.2105 |

### Hops of an Sr vacancy

Taking out one Sr ion leaves a cell of charge -2, by the nominal charges, and that was given to the potential. The box was 3×1×1 cells, with 126 sites and a width of 13.2 Å. All energies are differences at one charge. In P1 the cell's 3 Sr sites are of 3 kinds, with 12 distinct hops of up to 6.5 Å. All were calculated. A longer hop, or a way through another element's sites, can be easier, so the barriers below are upper bounds in that respect.

For each hop both ends were relaxed, and a band of seven images between them was relaxed with its highest image climbing to the saddle, until no nudged force was over 0.03 eV/Å. Each band follows, with the moving ion's fractional coordinates. Energies are measured from the lowest point of all the bands, which is the vacancy's lowest form and can lie between two sites. A band can settle on a ridge or fail to converge, so those that failed, and those within 0.25 eV of the highest crossing, were tried twice more from other starts. The lowest is kept.

Hop 1 takes the ion from the site of atom 2 in cell [0 1 0] to that of atom 1. At the highest image its neighbours are Te at 3.03, Te at 3.09, Te at 3.13, Te at 3.44, Te at 3.48, Te at 3.69 Å. The tries that converged had saddles at 1.724, 1.724 and 1.724 eV.

| Path (Å) | x | y | z | Energy (eV) |
| --- | --- | --- | --- | --- |
| 0.00 | 0.847 | 1.103 | 0.454 | 0.052 |
| 0.84 | 0.835 | 1.088 | 0.449 | 0.167 |
| 1.68 | 0.816 | 1.055 | 0.439 | 0.742 |
| 2.53 | 0.796 | 1.006 | 0.428 | 1.509 |
| 3.37 | 0.779 | 0.953 | 0.421 | 1.724 |
| 4.17 | 0.795 | 0.897 | 0.427 | 1.564 |
| 4.98 | 0.814 | 0.843 | 0.437 | 0.854 |
| 5.81 | 0.832 | 0.799 | 0.447 | 0.180 |
| 6.64 | 0.839 | 0.776 | 0.452 | 0.012 |

Hop 2 takes the ion from the site of atom 1 in cell [−1 0 0] to that of atom 1. At the highest image its neighbours are Te at 3.03, Te at 3.06, Te at 3.08, Te at 3.43, Te at 3.75, Te at 3.82 Å. The tries that converged had saddles at 2.000, 2.000 and 2.001 eV.

| Path (Å) | x | y | z | Energy (eV) |
| --- | --- | --- | --- | --- |
| 0.00 | -0.149 | 0.773 | 0.454 | 0.052 |
| 0.80 | -0.080 | 0.773 | 0.449 | 0.214 |
| 1.61 | 0.036 | 0.771 | 0.441 | 0.895 |
| 2.43 | 0.190 | 0.770 | 0.432 | 1.716 |
| 3.25 | 0.364 | 0.773 | 0.426 | 2.000 |
| 4.05 | 0.525 | 0.777 | 0.430 | 1.677 |
| 4.84 | 0.671 | 0.778 | 0.438 | 0.868 |
| 5.63 | 0.780 | 0.775 | 0.448 | 0.225 |
| 6.45 | 0.835 | 0.772 | 0.454 | 0.054 |

Hop 3 takes the ion from the site of atom 2 in cell [−1 0 0] to that of atom 2. At the highest image its neighbours are Te at 3.03, Te at 3.05, Te at 3.06, Te at 3.46, Te at 3.76, Te at 3.78 Å. The tries that converged had saddles at 2.015, 2.012 and 2.015 eV.

| Path (Å) | x | y | z | Energy (eV) |
| --- | --- | --- | --- | --- |
| 0.00 | -0.150 | 0.104 | 0.455 | 0.013 |
| 0.79 | -0.077 | 0.106 | 0.450 | 0.204 |
| 1.58 | 0.039 | 0.113 | 0.441 | 0.935 |
| 2.36 | 0.188 | 0.120 | 0.432 | 1.736 |
| 3.16 | 0.355 | 0.120 | 0.427 | 2.012 |
| 3.94 | 0.514 | 0.113 | 0.431 | 1.682 |
| 4.71 | 0.658 | 0.108 | 0.438 | 0.860 |
| 5.47 | 0.766 | 0.105 | 0.447 | 0.199 |
| 6.23 | 0.834 | 0.104 | 0.455 | 0.012 |

Hop 4 takes the ion from the site of atom 3 in cell [−1 0 0] to that of atom 3. At the highest image its neighbours are Te at 3.02, Te at 3.02, Te at 3.04, Te at 3.86, Te at 3.91, Te at 3.91 Å. The tries that converged had saddles at 2.108, 2.101 and 2.105 eV.

| Path (Å) | x | y | z | Energy (eV) |
| --- | --- | --- | --- | --- |
| 0.00 | -0.135 | 0.439 | 0.457 | 0.000 |
| 0.74 | -0.062 | 0.439 | 0.453 | 0.199 |
| 1.47 | 0.059 | 0.441 | 0.448 | 0.887 |
| 2.20 | 0.204 | 0.441 | 0.444 | 1.714 |
| 2.95 | 0.364 | 0.441 | 0.444 | 2.101 |
| 3.69 | 0.519 | 0.439 | 0.450 | 1.664 |
| 4.43 | 0.662 | 0.438 | 0.455 | 0.736 |
| 5.17 | 0.773 | 0.438 | 0.457 | 0.134 |
| 5.92 | 0.844 | 0.438 | 0.458 | 0.000 |

Hop 5 takes the ion from the site of atom 3 in cell [0 0 0] to that of atom 1. At the highest image its neighbours are Te at 3.02, Te at 3.08, Te at 3.11, Te at 3.41, Te at 3.47, Te at 3.88 Å. The tries that converged had saddles at 1.975, 1.977 and 1.975 eV.

| Path (Å) | x | y | z | Energy (eV) |
| --- | --- | --- | --- | --- |
| 0.00 | 0.858 | 0.441 | 0.457 | 0.054 |
| 0.84 | 0.862 | 0.460 | 0.452 | 0.180 |
| 1.70 | 0.875 | 0.498 | 0.443 | 0.817 |
| 2.58 | 0.895 | 0.554 | 0.433 | 1.706 |
| 3.46 | 0.914 | 0.615 | 0.425 | 1.975 |
| 4.33 | 0.892 | 0.671 | 0.432 | 1.682 |
| 5.20 | 0.868 | 0.720 | 0.441 | 0.791 |
| 6.07 | 0.850 | 0.754 | 0.448 | 0.158 |
| 6.93 | 0.840 | 0.771 | 0.453 | 0.000 |

Hop 6 takes the ion from the site of atom 3 in cell [0 0 0] to that of atom 2. At the highest image its neighbours are Te at 3.03, Te at 3.09, Te at 3.12, Te at 3.37, Te at 3.46, Te at 3.90 Å. The tries that converged had saddles at 2.001, 2.000 and 2.000 eV.

| Path (Å) | x | y | z | Energy (eV) |
| --- | --- | --- | --- | --- |
| 0.00 | 0.856 | 0.436 | 0.457 | 0.012 |
| 0.95 | 0.856 | 0.421 | 0.452 | 0.165 |
| 1.89 | 0.871 | 0.387 | 0.442 | 0.853 |
| 2.81 | 0.894 | 0.336 | 0.430 | 1.772 |
| 3.72 | 0.911 | 0.278 | 0.423 | 2.000 |
| 4.58 | 0.886 | 0.218 | 0.431 | 1.704 |
| 5.45 | 0.861 | 0.163 | 0.441 | 0.799 |
| 6.32 | 0.846 | 0.124 | 0.449 | 0.157 |
| 7.21 | 0.843 | 0.106 | 0.455 | 0.000 |

Hop 7 takes the ion from the site of atom 3 in cell [−1 0 0] to that of atom 1. At the highest image its neighbours are Te at 2.92, Te at 3.03, Te at 3.04, Te at 3.04, Te at 3.04, Sr at 3.69 Å.

| Path (Å) | x | y | z | Energy (eV) |
| --- | --- | --- | --- | --- |
| 0.00 | -0.131 | 0.443 | 0.458 | 0.053 |
| 1.31 | -0.066 | 0.472 | 0.443 | 0.500 |
| 2.62 | 0.064 | 0.529 | 0.420 | 2.246 |
| 3.95 | 0.219 | 0.595 | 0.390 | 3.523 |
| 5.28 | 0.341 | 0.633 | 0.375 | 3.768 |
| 6.63 | 0.451 | 0.663 | 0.387 | 3.548 |
| 7.99 | 0.613 | 0.711 | 0.417 | 2.312 |
| 9.34 | 0.757 | 0.750 | 0.442 | 0.488 |
| 10.70 | 0.831 | 0.769 | 0.454 | 0.001 |

Hop 8 takes the ion from the site of atom 2 in cell [−1 1 0] to that of atom 1. At the highest image its neighbours are Te at 2.95, Te at 3.02, Te at 3.04, Te at 3.05, Te at 3.07, Sr at 3.73 Å.

| Path (Å) | x | y | z | Energy (eV) |
| --- | --- | --- | --- | --- |
| 0.00 | -0.145 | 1.100 | 0.456 | 0.054 |
| 1.68 | -0.033 | 1.069 | 0.434 | 1.004 |
| 3.37 | 0.141 | 1.009 | 0.400 | 3.240 |
| 5.06 | 0.332 | 0.970 | 0.372 | 3.686 |
| 6.16 | 0.422 | 0.946 | 0.378 | 3.571 |
| 7.26 | 0.544 | 0.903 | 0.400 | 3.066 |
| 8.37 | 0.666 | 0.848 | 0.422 | 1.700 |
| 9.48 | 0.770 | 0.802 | 0.441 | 0.367 |
| 10.59 | 0.832 | 0.776 | 0.455 | 0.012 |

Hop 9 takes the ion from the site of atom 2 in cell [1 1 0] to that of atom 1. At the highest image its neighbours are Te at 2.95, Te at 3.03, Te at 3.03, Te at 3.05, Te at 3.05, Sr at 3.74 Å.

| Path (Å) | x | y | z | Energy (eV) |
| --- | --- | --- | --- | --- |
| 0.00 | 1.837 | 1.100 | 0.456 | 0.055 |
| 1.36 | 1.753 | 1.075 | 0.438 | 0.656 |
| 2.70 | 1.614 | 1.032 | 0.412 | 2.407 |
| 4.05 | 1.461 | 0.991 | 0.383 | 3.496 |
| 5.39 | 1.353 | 0.968 | 0.370 | 3.717 |
| 6.83 | 1.224 | 0.932 | 0.386 | 3.446 |
| 8.25 | 1.061 | 0.862 | 0.419 | 2.179 |
| 9.66 | 0.924 | 0.803 | 0.443 | 0.441 |
| 11.06 | 0.850 | 0.776 | 0.455 | 0.012 |

Hop 10 takes the ion from the site of atom 3 in cell [−1 0 0] to that of atom 2. At the highest image its neighbours are Te at 2.92, Te at 3.02, Te at 3.03, Te at 3.06, Te at 3.07, Sr at 3.71 Å.

| Path (Å) | x | y | z | Energy (eV) |
| --- | --- | --- | --- | --- |
| 0.00 | -0.131 | 0.435 | 0.458 | 0.011 |
| 1.16 | -0.082 | 0.419 | 0.448 | 0.327 |
| 2.31 | 0.030 | 0.384 | 0.429 | 1.769 |
| 3.46 | 0.162 | 0.344 | 0.404 | 3.163 |
| 4.61 | 0.286 | 0.313 | 0.381 | 3.648 |
| 5.75 | 0.371 | 0.289 | 0.375 | 3.791 |
| 7.40 | 0.548 | 0.222 | 0.404 | 3.180 |
| 9.05 | 0.730 | 0.146 | 0.437 | 0.815 |
| 10.71 | 0.833 | 0.107 | 0.456 | 0.000 |

Hop 11 takes the ion from the site of atom 3 in cell [1 0 0] to that of atom 1. At the highest image its neighbours are Te at 2.93, Te at 3.04, Te at 3.04, Te at 3.05, Te at 3.05, Sr at 3.74 Å.

| Path (Å) | x | y | z | Energy (eV) |
| --- | --- | --- | --- | --- |
| 0.00 | 1.851 | 0.439 | 0.459 | 0.054 |
| 1.49 | 1.788 | 0.462 | 0.448 | 0.323 |
| 2.98 | 1.633 | 0.520 | 0.422 | 2.075 |
| 4.47 | 1.457 | 0.590 | 0.389 | 3.491 |
| 5.96 | 1.335 | 0.636 | 0.373 | 3.803 |
| 7.32 | 1.236 | 0.668 | 0.386 | 3.493 |
| 8.68 | 1.072 | 0.712 | 0.417 | 2.273 |
| 10.05 | 0.921 | 0.750 | 0.441 | 0.519 |
| 11.42 | 0.847 | 0.771 | 0.454 | 0.001 |

Hop 12 takes the ion from the site of atom 3 in cell [1 0 0] to that of atom 2. At the highest image its neighbours are Te at 2.93, Te at 3.04, Te at 3.04, Te at 3.05, Te at 3.06, Sr at 3.72 Å.

| Path (Å) | x | y | z | Energy (eV) |
| --- | --- | --- | --- | --- |
| 0.00 | 1.847 | 0.437 | 0.459 | 0.012 |
| 1.43 | 1.795 | 0.424 | 0.450 | 0.227 |
| 2.87 | 1.656 | 0.388 | 0.425 | 1.763 |
| 4.31 | 1.486 | 0.340 | 0.394 | 3.365 |
| 5.75 | 1.361 | 0.304 | 0.377 | 3.796 |
| 7.15 | 1.248 | 0.260 | 0.387 | 3.557 |
| 8.56 | 1.077 | 0.193 | 0.418 | 2.434 |
| 9.96 | 0.918 | 0.136 | 0.443 | 0.531 |
| 11.36 | 0.850 | 0.106 | 0.456 | 0.001 |

A hop's forward barrier is its saddle less its start, and its backward one the saddle less its end. The last column is the furthest that any other atom ends from where it began, which is large when the hop rearranges its surroundings.

| Hop | Length (Å) | Start (eV) | Saddle (eV) | End (eV) | Forward (eV) | Back (eV) | Steps | Others move (Å) |
| --- | --- | --- | --- | --- | --- | --- | --- | --- |
| 1 | 4.44 | 0.052 | 1.724 | 0.012 | 1.671 | 1.712 | 47 | 0.25 |
| 2 | 4.45 | 0.052 | 2.000 | 0.054 | 1.948 | 1.947 | 50 | 0.38 |
| 3 | 4.45 | 0.013 | 2.012 | 0.012 | 1.999 | 2.000 | 50 | 0.20 |
| 4 | 4.45 | 0.000 | 2.101 | 0.000 | 2.100 | 2.101 | 62 | 0.20 |
| 5 | 4.48 | 0.054 | 1.975 | 0.000 | 1.921 | 1.975 | 56 | 0.43 |
| 6 | 4.52 | 0.012 | 2.000 | 0.000 | 1.988 | 2.000 | 61 | 0.20 |
| 7 | 6.27 | 0.053 | 3.768 | 0.001 | 3.715 | 3.767 | 53 | 0.43 |
| 8 | 6.29 | 0.054 | 3.686 | 0.012 | 3.632 | 3.674 | 66 | 0.35 |
| 9 | 6.30 | 0.055 | 3.717 | 0.012 | 3.662 | 3.705 | 55 | 0.38 |
| 10 | 6.31 | 0.011 | 3.791 | 0.000 | 3.779 | 3.790 | 95 | 0.32 |
| 11 | 6.36 | 0.054 | 3.803 | 0.001 | 3.749 | 3.802 | 61 | 0.38 |
| 12 | 6.39 | 0.012 | 3.796 | 0.001 | 3.784 | 3.795 | 93 | 0.21 |

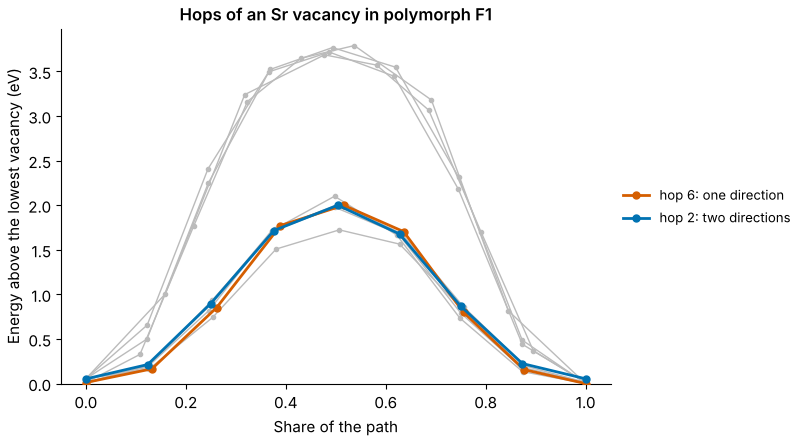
The energy along the ten lowest hops of an Sr vacancy in polymorph F1, with a point for each image of the band. The coloured ones are those that first open a way across the crystal.

The ends also give a vacancy's energy on each kind of site. Where the lowest and highest differ, the vacancy can relax in more than one way.

| Atoms | Lowest end (eV) | Highest end (eV) |
| --- | --- | --- |
| 3 | 0.000 | 0.001 |
| 2 | 0.011 | 0.013 |
| 1 | 0.052 | 0.055 |

An easy hop may only rattle a vacancy between two sites. So the hops and their copies under the symmetry were added in order of their saddles, until they joined a site to its own image in another cell. That saddle, measured from the lowest vacancy, is the barrier to crossing the crystal.

| Crosses | Barrier (eV) | Set by hop |
| --- | --- | --- |
| along [0 1 0] | 2.000 | 6 |
| within the (0 0 1) planes | 2.000 | 2 |

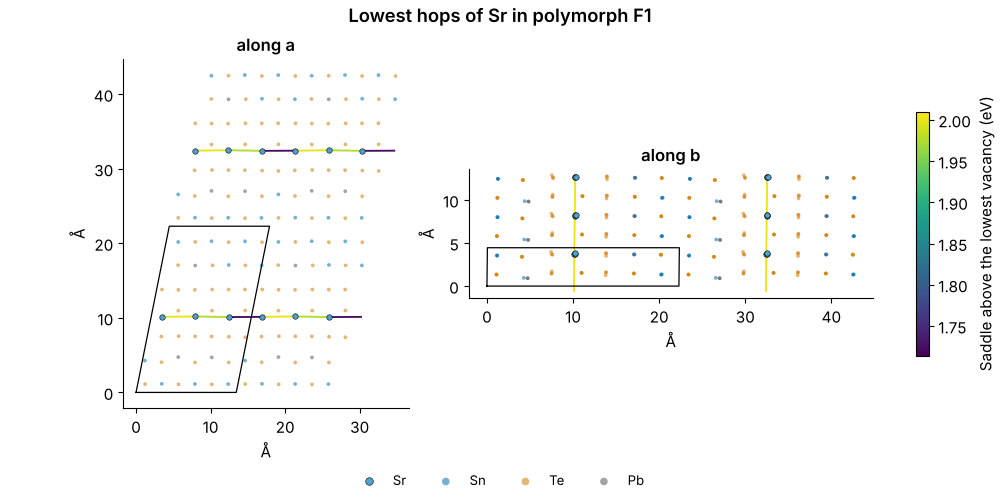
The Sr sites of polymorph F1 (outlined) and the hops between them whose saddles lie at most 2.00 eV above the lowest vacancy, drawn as straight lines and coloured by that height. They cross the crystal within the (0 0 1) planes. The black outline is the smallest cell (a, b, c = 4.45, 13.44, 22.73 Å; α, β, γ = 79°, 89°, 90°), whose axes needn't be the conventional cell's. Hops that overlap in projection may lie at different depths.

A vacancy's strain and charge reach its images, so the limiting hops were found again in 4×2×1 cells (336 sites, 17.8 Å wide). The largest of the changes in a hop's forward barrier, its backward barrier and its saddle's height above the band's lowest point is taken as the error, or 0.01 eV if it's less.

| Hop | The band's energies in the larger box (eV) | Forward and back there (eV) | In the first box (eV) |
| --- | --- | --- | --- |
| 2 | 0.000, 0.189, 0.885, 1.670, 1.937, 1.611, 0.784, 0.161, 0.000 | 1.937, 1.937 | 1.948, 1.947 |
| 6 | 0.000, 0.131, 0.782, 1.725, 2.010, 1.681, 0.748, 0.116, -0.009 | 2.010, 2.019 | 1.988, 2.000 |

An Sr vacancy crosses the crystal along [0 1 0] over 2.00 ± 0.02 eV and within the (0 0 1) planes over 2.00 ± 0.01 eV. The error is the change in the limiting hop's own barrier in a larger box,
  though a way in more directions may need an earlier row's hop too, and share its error. It leaves out any change in that hop's height above the lowest vacancy, and the potential's own error. No chain of the hops tried crosses it in the third direction.

With no vacancies put in, no diffusion of Sr through the framework was resolved in 40 ps at up to 925 K.

### Hops of a Te vacancy

Taking out one Te ion leaves a cell of charge +2, by the nominal charges, and that was given to the potential. The box was 3×1×1 cells, with 126 sites and a width of 13.2 Å. All energies are differences at one charge. In P1 the cell's 27 Te sites are of 27 kinds, with 298 distinct hops of up to 6.5 Å. The shortest, and any others needed to join the sites, were calculated, 190 in all. A longer hop, or a way through another element's sites, can be easier, so the barriers below are upper bounds in that respect.

For each hop both ends were relaxed, and a band of seven images between them was relaxed with its highest image climbing to the saddle, until no nudged force was over 0.03 eV/Å. Each band follows, with the moving ion's fractional coordinates. Energies are measured from the lowest point of all the bands, which is the vacancy's lowest form and can lie between two sites. A band can settle on a ridge or fail to converge, so those that failed, and those within 0.25 eV of the highest crossing, were tried twice more from other starts. The lowest is kept.

Hop 1 takes the ion from the site of atom 33 in cell [0 0 0] to that of atom 27. At the highest image its neighbours are Te at 2.88, Te at 3.08, Sr at 3.62, Te at 3.70, Sr at 3.72, Te at 3.74 Å. The tries that converged had saddles at 0.543, 0.543 and 0.542 eV.

| Path (Å) | x | y | z | Energy (eV) |
| --- | --- | --- | --- | --- |
| 0.00 | 0.347 | 0.252 | 0.519 | 0.364 |
| 0.34 | 0.335 | 0.256 | 0.522 | 0.385 |
| 0.69 | 0.319 | 0.261 | 0.525 | 0.431 |
| 1.03 | 0.304 | 0.266 | 0.528 | 0.420 |
| 1.37 | 0.295 | 0.263 | 0.534 | 0.416 |
| 1.71 | 0.281 | 0.257 | 0.544 | 0.469 |
| 2.03 | 0.264 | 0.248 | 0.554 | 0.527 |
| 2.35 | 0.250 | 0.239 | 0.562 | 0.542 |
| 2.80 | 0.261 | 0.232 | 0.576 | 0.529 |

Hop 2 takes the ion from the site of atom 36 in cell [0 0 0] to that of atom 15. At the highest image its neighbours are Te at 2.87, Te at 3.02, Te at 3.62, Te at 3.65, Sr at 3.76, Sr at 3.83 Å. The tries that converged had saddles at 0.566, 0.566 and 0.567 eV.

| Path (Å) | x | y | z | Energy (eV) |
| --- | --- | --- | --- | --- |
| 0.00 | 0.420 | 0.571 | 0.569 | 0.566 |
| 0.46 | 0.409 | 0.582 | 0.556 | 0.532 |
| 0.91 | 0.395 | 0.593 | 0.540 | 0.447 |
| 1.37 | 0.381 | 0.600 | 0.526 | 0.393 |
| 1.83 | 0.367 | 0.603 | 0.513 | 0.387 |
| 2.29 | 0.381 | 0.602 | 0.522 | 0.392 |
| 2.75 | 0.382 | 0.597 | 0.527 | 0.438 |
| 3.21 | 0.360 | 0.589 | 0.521 | 0.405 |
| 3.65 | 0.346 | 0.584 | 0.519 | 0.384 |

Hop 3 takes the ion from the site of atom 24 in cell [0 0 0] to that of atom 18. At the highest image its neighbours are Sr at 3.28, Sr at 3.34, Sr at 3.35, Te at 3.42, Sr at 3.43, Te at 3.90 Å. The tries that converged had saddles at 0.410, 0.413 and 0.412 eV.

| Path (Å) | x | y | z | Energy (eV) |
| --- | --- | --- | --- | --- |
| 0.00 | 0.343 | 0.916 | 0.518 | 0.376 |
| 0.21 | 0.348 | 0.913 | 0.519 | 0.379 |
| 0.42 | 0.356 | 0.909 | 0.521 | 0.394 |
| 0.63 | 0.365 | 0.905 | 0.523 | 0.410 |
| 0.84 | 0.374 | 0.900 | 0.525 | 0.407 |
| 1.05 | 0.381 | 0.896 | 0.526 | 0.380 |
| 1.25 | 0.379 | 0.896 | 0.524 | 0.356 |
| 1.46 | 0.374 | 0.898 | 0.519 | 0.344 |
| 1.68 | 0.368 | 0.900 | 0.515 | 0.342 |

Hop 4 takes the ion from the site of atom 36 in cell [0 0 0] to that of atom 20. At the highest image its neighbours are Te at 2.90, Te at 3.12, Te at 3.27, Te at 3.40, Sr at 3.45, Sn at 3.53 Å. The tries that converged had saddles at 0.440 and 0.441 eV.

| Path (Å) | x | y | z | Energy (eV) |
| --- | --- | --- | --- | --- |
| 0.00 | 0.398 | 0.561 | 0.619 | 0.021 |
| 0.55 | 0.463 | 0.576 | 0.615 | 0.080 |
| 1.08 | 0.539 | 0.598 | 0.609 | 0.230 |
| 1.60 | 0.579 | 0.626 | 0.604 | 0.393 |
| 2.11 | 0.612 | 0.657 | 0.601 | 0.424 |
| 2.61 | 0.659 | 0.679 | 0.600 | 0.391 |
| 3.12 | 0.717 | 0.697 | 0.602 | 0.390 |
| 3.65 | 0.781 | 0.716 | 0.607 | 0.440 |
| 4.38 | 0.828 | 0.730 | 0.618 | 0.383 |

Hop 5 takes the ion from the site of atom 29 in cell [−1 0 0] to that of atom 27. At the highest image its neighbours are Te at 2.90, Te at 3.15, Te at 3.24, Te at 3.40, Sr at 3.44, Sn at 3.54 Å. The tries that converged had saddles at 0.444 and 0.443 eV.

| Path (Å) | x | y | z | Energy (eV) |
| --- | --- | --- | --- | --- |
| 0.00 | -0.201 | 0.052 | 0.618 | 0.364 |
| 0.82 | -0.145 | 0.074 | 0.607 | 0.443 |
| 1.49 | -0.070 | 0.102 | 0.602 | 0.380 |
| 2.16 | -0.002 | 0.117 | 0.601 | 0.428 |
| 2.84 | -0.004 | 0.096 | 0.602 | 0.385 |
| 3.52 | 0.063 | 0.126 | 0.601 | 0.403 |
| 4.19 | 0.089 | 0.163 | 0.606 | 0.307 |
| 4.85 | 0.178 | 0.190 | 0.613 | 0.089 |
| 5.52 | 0.264 | 0.208 | 0.618 | 0.004 |

Hop 6 takes the ion from the site of atom 20 in cell [0 0 0] to that of atom 18. At the highest image its neighbours are Te at 2.89, Te at 3.09, Te at 3.31, Te at 3.41, Sr at 3.46, Sn at 3.53 Å. The tries that converged had saddles at 0.412, 0.414 and 0.412 eV.

| Path (Å) | x | y | z | Energy (eV) |
| --- | --- | --- | --- | --- |
| 0.00 | 0.823 | 0.707 | 0.616 | 0.376 |
| 0.65 | 0.786 | 0.725 | 0.607 | 0.412 |
| 1.22 | 0.717 | 0.748 | 0.602 | 0.352 |
| 1.78 | 0.655 | 0.770 | 0.600 | 0.349 |
| 2.34 | 0.604 | 0.793 | 0.601 | 0.393 |
| 2.89 | 0.577 | 0.823 | 0.605 | 0.356 |
| 3.45 | 0.521 | 0.848 | 0.610 | 0.184 |
| 4.01 | 0.440 | 0.866 | 0.617 | 0.050 |
| 4.58 | 0.391 | 0.876 | 0.620 | 0.006 |

Hop 7 takes the ion from the site of atom 38 in cell [−1 0 0] to that of atom 27. At the highest image its neighbours are Te at 2.92, Te at 3.15, Te at 3.23, Sr at 3.39, Te at 3.45, Pb at 3.50 Å. The tries that converged had saddles at 0.435, 0.501 and 0.434 eV.

| Path (Å) | x | y | z | Energy (eV) |
| --- | --- | --- | --- | --- |
| 0.00 | -0.156 | 0.400 | 0.616 | 0.364 |
| 0.42 | -0.133 | 0.394 | 0.611 | 0.392 |
| 0.84 | -0.099 | 0.385 | 0.605 | 0.434 |
| 1.41 | -0.030 | 0.364 | 0.601 | 0.385 |
| 2.00 | 0.031 | 0.340 | 0.600 | 0.397 |
| 2.60 | 0.079 | 0.310 | 0.602 | 0.407 |
| 3.20 | 0.106 | 0.274 | 0.606 | 0.276 |
| 3.81 | 0.189 | 0.245 | 0.614 | 0.084 |
| 4.43 | 0.268 | 0.226 | 0.620 | 0.001 |

Hop 8 takes the ion from the site of atom 21 in cell [1 0 0] to that of atom 17. At the highest image its neighbours are Sn at 3.01, Te at 3.15, Sr at 3.33, Te at 3.34, Te at 3.75, Te at 3.80 Å. The tries that converged had saddles at 0.249, 0.244 and 0.254 eV.

| Path (Å) | x | y | z | Energy (eV) |
| --- | --- | --- | --- | --- |
| 0.00 | 1.260 | 0.835 | 0.335 | 0.120 |
| 0.67 | 1.259 | 0.844 | 0.334 | 0.149 |
| 1.35 | 1.245 | 0.877 | 0.331 | 0.198 |
| 2.01 | 1.175 | 0.909 | 0.332 | 0.244 |
| 2.58 | 1.136 | 0.924 | 0.331 | 0.202 |
| 3.15 | 1.092 | 0.936 | 0.330 | 0.157 |
| 3.73 | 1.012 | 0.954 | 0.330 | 0.098 |
| 4.31 | 0.951 | 0.966 | 0.331 | 0.051 |
| 4.90 | 0.934 | 0.968 | 0.333 | 0.046 |

Hop 9 takes the ion from the site of atom 39 in cell [0 0 0] to that of atom 26. At the highest image its neighbours are Te at 2.90, Pb at 3.24, Te at 3.27, Te at 3.37, Sr at 3.40, Te at 3.59 Å. The tries that converged had saddles at 0.375, 0.330 and 0.377 eV.

| Path (Å) | x | y | z | Energy (eV) |
| --- | --- | --- | --- | --- |
| 0.00 | 0.416 | 0.461 | 0.340 | 0.159 |
| 0.81 | 0.511 | 0.431 | 0.340 | 0.250 |
| 1.62 | 0.626 | 0.402 | 0.333 | 0.317 |
| 2.44 | 0.707 | 0.373 | 0.332 | 0.301 |
| 3.26 | 0.777 | 0.350 | 0.333 | 0.330 |
| 4.14 | 0.704 | 0.374 | 0.332 | 0.301 |
| 5.02 | 0.628 | 0.403 | 0.332 | 0.320 |
| 5.90 | 0.659 | 0.360 | 0.334 | 0.189 |
| 6.80 | 0.735 | 0.325 | 0.338 | 0.074 |

Hop 10 takes the ion from the site of atom 30 in cell [1 1 0] to that of atom 17. At the highest image its neighbours are Te at 2.90, Te at 3.37, Sr at 3.40, Sn at 3.56, Pb at 3.64, Sr at 3.67 Å. The tries that converged had saddles at 0.282, 0.296 and 0.288 eV.

| Path (Å) | x | y | z | Energy (eV) |
| --- | --- | --- | --- | --- |
| 0.00 | 1.340 | 1.163 | 0.336 | 0.121 |
| 0.93 | 1.340 | 1.150 | 0.337 | 0.178 |
| 1.83 | 1.287 | 1.124 | 0.338 | 0.209 |
| 2.74 | 1.283 | 1.124 | 0.338 | 0.133 |
| 3.67 | 1.286 | 1.122 | 0.337 | 0.154 |
| 4.63 | 1.290 | 1.119 | 0.335 | 0.251 |
| 5.61 | 1.287 | 1.111 | 0.333 | 0.282 |
| 7.12 | 1.162 | 1.044 | 0.333 | 0.224 |
| 8.63 | 0.928 | 0.989 | 0.333 | 0.036 |

Hop 11 takes the ion from the site of atom 39 in cell [0 0 0] to that of atom 35. At the highest image its neighbours are Te at 2.88, Sr at 3.28, Pb at 3.44, Te at 3.53, Pb at 3.66, Te at 3.66 Å. The tries that converged had saddles at 0.336 and 0.335 eV.

| Path (Å) | x | y | z | Energy (eV) |
| --- | --- | --- | --- | --- |
| 0.00 | 0.410 | 0.490 | 0.339 | 0.156 |
| 0.82 | 0.497 | 0.519 | 0.339 | 0.245 |
| 1.63 | 0.618 | 0.553 | 0.333 | 0.335 |
| 2.26 | 0.684 | 0.578 | 0.331 | 0.304 |
| 2.88 | 0.744 | 0.596 | 0.332 | 0.301 |
| 3.50 | 0.805 | 0.614 | 0.333 | 0.324 |
| 4.13 | 0.850 | 0.638 | 0.335 | 0.262 |
| 4.75 | 0.875 | 0.649 | 0.335 | 0.116 |
| 5.36 | 0.881 | 0.653 | 0.335 | 0.075 |

Hop 12 takes the ion from the site of atom 30 in cell [0 0 0] to that of atom 26. At the highest image its neighbours are Te at 3.04, Pb at 3.30, Sr at 3.35, Te at 3.52, Te at 3.63, Te at 3.67 Å. The tries that converged had saddles at 0.374, 0.376 and 0.380 eV.

| Path (Å) | x | y | z | Energy (eV) |
| --- | --- | --- | --- | --- |
| 0.00 | 0.321 | 0.146 | 0.338 | 0.159 |
| 0.76 | 0.331 | 0.151 | 0.338 | 0.262 |
| 1.55 | 0.363 | 0.160 | 0.339 | 0.275 |
| 2.32 | 0.383 | 0.178 | 0.338 | 0.294 |
| 3.09 | 0.449 | 0.218 | 0.340 | 0.374 |
| 3.68 | 0.529 | 0.246 | 0.338 | 0.348 |
| 4.28 | 0.614 | 0.270 | 0.333 | 0.231 |
| 4.89 | 0.700 | 0.291 | 0.336 | 0.077 |
| 5.49 | 0.767 | 0.301 | 0.339 | 0.035 |

Hop 13 takes the ion from the site of atom 29 in cell [0 1 0] to that of atom 18. At the highest image its neighbours are Te at 2.91, Te at 3.17, Te at 3.18, Sr at 3.43, Te at 3.43, Sn at 3.57 Å. The tries that converged had saddles at 0.440, 0.441 and 0.441 eV.

| Path (Å) | x | y | z | Energy (eV) |
| --- | --- | --- | --- | --- |
| 0.00 | 0.871 | 1.049 | 0.618 | 0.376 |
| 0.95 | 0.811 | 1.034 | 0.604 | 0.440 |
| 2.10 | 0.732 | 1.007 | 0.601 | 0.385 |
| 3.27 | 0.543 | 0.978 | 0.605 | 0.375 |
| 4.45 | 0.395 | 0.920 | 0.619 | 0.047 |
| 5.62 | 0.356 | 0.902 | 0.621 | 0.012 |
| 6.80 | 0.374 | 0.886 | 0.621 | 0.001 |
| 7.97 | 0.390 | 0.890 | 0.624 | 0.007 |
| 9.14 | 0.385 | 0.891 | 0.620 | 0.003 |

Hop 14 takes the ion from the site of atom 35 in cell [−1 0 0] to that of atom 21. At the highest image its neighbours are Te at 2.95, Pb at 3.11, Sr at 3.32, Te at 3.53, Te at 3.73, Te at 3.76 Å. The tries that converged had saddles at 0.289, 0.277 and 0.288 eV.

| Path (Å) | x | y | z | Energy (eV) |
| --- | --- | --- | --- | --- |
| 0.00 | -0.184 | 0.643 | 0.336 | 0.045 |
| 0.83 | -0.167 | 0.653 | 0.337 | 0.149 |
| 1.69 | -0.119 | 0.666 | 0.339 | 0.168 |
| 2.56 | -0.113 | 0.665 | 0.339 | 0.113 |
| 3.44 | -0.043 | 0.660 | 0.336 | 0.134 |
| 4.32 | 0.097 | 0.692 | 0.337 | 0.253 |
| 5.23 | 0.178 | 0.722 | 0.334 | 0.277 |
| 6.27 | 0.224 | 0.774 | 0.335 | 0.249 |
| 7.31 | 0.290 | 0.798 | 0.335 | 0.156 |

Hop 15 takes the ion from the site of atom 35 in cell [0 0 0] to that of atom 21. At the highest image its neighbours are Te at 3.02, Pb at 3.30, Sr at 3.37, Te at 3.45, Te at 3.69, Te at 3.70 Å. The tries that converged had saddles at 0.399, 0.399 and 0.409 eV.

| Path (Å) | x | y | z | Energy (eV) |
| --- | --- | --- | --- | --- |
| 0.00 | 0.773 | 0.652 | 0.337 | 0.046 |
| 0.61 | 0.707 | 0.664 | 0.334 | 0.089 |
| 1.21 | 0.622 | 0.686 | 0.330 | 0.227 |
| 1.81 | 0.536 | 0.706 | 0.334 | 0.371 |
| 2.40 | 0.454 | 0.733 | 0.336 | 0.399 |
| 3.17 | 0.387 | 0.774 | 0.336 | 0.309 |
| 3.93 | 0.363 | 0.795 | 0.337 | 0.272 |
| 4.69 | 0.334 | 0.803 | 0.336 | 0.278 |
| 5.44 | 0.321 | 0.810 | 0.336 | 0.156 |

Hop 16 takes the ion from the site of atom 29 in cell [−1 1 0] to that of atom 18. At the highest image its neighbours are Te at 2.77, Te at 3.52, Sr at 3.63, Te at 3.66, Te at 3.68, Te at 3.69 Å. The tries that converged had saddles at 0.448, 0.471 and 0.448 eV.

| Path (Å) | x | y | z | Energy (eV) |
| --- | --- | --- | --- | --- |
| 0.00 | -0.160 | 1.064 | 0.619 | 0.374 |
| 0.72 | -0.134 | 1.056 | 0.612 | 0.409 |
| 1.44 | -0.063 | 1.036 | 0.602 | 0.400 |
| 2.15 | 0.013 | 1.012 | 0.600 | 0.395 |
| 2.86 | 0.075 | 0.979 | 0.602 | 0.448 |
| 4.65 | 0.307 | 0.904 | 0.620 | 0.021 |
| 6.42 | 0.332 | 0.897 | 0.620 | 0.024 |
| 8.21 | 0.397 | 0.874 | 0.620 | 0.034 |
| 9.97 | 0.374 | 0.879 | 0.619 | 0.003 |

Hop 18 takes the ion from the site of atom 38 in cell [−1 0 0] to that of atom 36. At the highest image its neighbours are Te at 2.82, Te at 2.99, Sr at 3.42, Te at 3.58, Pb at 3.69, Te at 3.92 Å. The tries that converged had saddles at 0.407, 0.452 and 0.453 eV.

| Path (Å) | x | y | z | Energy (eV) |
| --- | --- | --- | --- | --- |
| 0.00 | -0.156 | 0.372 | 0.615 | 0.383 |
| 1.87 | -0.180 | 0.364 | 0.615 | 0.391 |
| 3.71 | -0.200 | 0.354 | 0.614 | 0.388 |
| 5.51 | -0.201 | 0.360 | 0.619 | 0.385 |
| 7.29 | -0.193 | 0.355 | 0.614 | 0.383 |
| 9.08 | -0.025 | 0.416 | 0.599 | 0.407 |
| 10.82 | 0.196 | 0.476 | 0.610 | 0.193 |
| 12.57 | 0.296 | 0.528 | 0.619 | 0.016 |
| 14.33 | 0.376 | 0.556 | 0.619 | 0.001 |

Hop 19 takes the ion from the site of atom 31 in cell [0 0 0] to that of atom 18. At the highest image its neighbours are Te at 2.89, Sn at 3.32, Te at 3.39, Te at 3.55, Sn at 3.55, Te at 3.64 Å. The tries that converged had saddles at 1.014, 1.016 and 1.014 eV.

| Path (Å) | x | y | z | Energy (eV) |
| --- | --- | --- | --- | --- |
| 0.00 | 0.326 | 0.839 | 0.760 | 0.375 |
| 0.52 | 0.332 | 0.842 | 0.747 | 0.417 |
| 1.04 | 0.341 | 0.846 | 0.727 | 0.570 |
| 1.56 | 0.368 | 0.846 | 0.708 | 0.776 |
| 2.09 | 0.404 | 0.843 | 0.690 | 0.938 |
| 2.63 | 0.414 | 0.853 | 0.669 | 1.014 |
| 3.09 | 0.399 | 0.862 | 0.651 | 0.903 |
| 3.56 | 0.388 | 0.870 | 0.634 | 0.669 |
| 4.04 | 0.375 | 0.876 | 0.622 | 0.626 |

Hop 20 takes the ion from the site of atom 36 in cell [0 0 0] to that of atom 22. At the highest image its neighbours are Te at 2.89, Pb at 3.44, Te at 3.46, Te at 3.47, Sn at 3.47, Te at 3.59 Å. The tries that converged had saddles at 1.044, 1.045 and 1.042 eV.

| Path (Å) | x | y | z | Energy (eV) |
| --- | --- | --- | --- | --- |
| 0.00 | 0.378 | 0.559 | 0.621 | 0.641 |
| 0.50 | 0.389 | 0.558 | 0.631 | 0.679 |
| 1.00 | 0.396 | 0.555 | 0.646 | 0.879 |
| 1.50 | 0.407 | 0.550 | 0.665 | 1.042 |
| 2.05 | 0.403 | 0.551 | 0.687 | 0.966 |
| 2.60 | 0.367 | 0.539 | 0.706 | 0.793 |
| 3.15 | 0.340 | 0.527 | 0.726 | 0.570 |
| 3.70 | 0.331 | 0.516 | 0.748 | 0.426 |
| 4.26 | 0.324 | 0.511 | 0.762 | 0.383 |

Hop 21 takes the ion from the site of atom 30 in cell [1 0 0] to that of atom 26. At the highest image its neighbours are Te at 2.94, Pb at 3.10, Sr at 3.32, Te at 3.55, Te at 3.71, Te at 3.74 Å. The tries that converged had saddles at 0.297, 0.283 and 0.283 eV.

| Path (Å) | x | y | z | Energy (eV) |
| --- | --- | --- | --- | --- |
| 0.00 | 1.291 | 0.157 | 0.336 | 0.159 |
| 0.81 | 1.273 | 0.165 | 0.336 | 0.183 |
| 1.62 | 1.270 | 0.191 | 0.333 | 0.250 |
| 2.42 | 1.181 | 0.233 | 0.334 | 0.283 |
| 3.37 | 1.085 | 0.266 | 0.337 | 0.270 |
| 4.33 | 0.940 | 0.298 | 0.336 | 0.143 |
| 5.30 | 0.874 | 0.289 | 0.339 | 0.151 |
| 6.28 | 0.840 | 0.299 | 0.338 | 0.167 |
| 7.27 | 0.813 | 0.312 | 0.337 | 0.034 |

Hop 22 takes the ion from the site of atom 27 in cell [0 0 0] to that of atom 13. At the highest image its neighbours are Te at 2.89, Pb at 3.37, Sn at 3.47, Te at 3.48, Te at 3.49, Te at 3.60 Å. The tries that converged had saddles at 1.087, 1.105 and 1.115 eV.

| Path (Å) | x | y | z | Energy (eV) |
| --- | --- | --- | --- | --- |
| 0.00 | 0.259 | 0.216 | 0.620 | 0.674 |
| 0.68 | 0.283 | 0.208 | 0.623 | 0.678 |
| 1.33 | 0.277 | 0.199 | 0.641 | 0.840 |
| 2.01 | 0.262 | 0.189 | 0.666 | 1.087 |
| 2.72 | 0.275 | 0.172 | 0.695 | 0.978 |
| 3.45 | 0.317 | 0.173 | 0.719 | 0.697 |
| 4.17 | 0.329 | 0.168 | 0.747 | 0.468 |
| 4.90 | 0.329 | 0.163 | 0.761 | 0.382 |
| 5.63 | 0.326 | 0.164 | 0.761 | 0.503 |

Hop 23 takes the ion from the site of atom 39 in cell [1 0 0] to that of atom 35. At the highest image its neighbours are Te at 3.02, Pb at 3.12, Sr at 3.34, Te at 3.39, Te at 3.69, Te at 3.78 Å. The tries that converged had saddles at 0.317, 0.321 and 0.315 eV.

| Path (Å) | x | y | z | Energy (eV) |
| --- | --- | --- | --- | --- |
| 0.00 | 1.371 | 0.483 | 0.337 | 0.156 |
| 0.92 | 1.341 | 0.490 | 0.336 | 0.274 |
| 1.85 | 1.291 | 0.508 | 0.334 | 0.273 |
| 2.79 | 1.288 | 0.511 | 0.335 | 0.262 |
| 3.73 | 1.260 | 0.531 | 0.334 | 0.280 |
| 4.68 | 1.147 | 0.580 | 0.336 | 0.315 |
| 5.40 | 1.049 | 0.608 | 0.338 | 0.280 |
| 6.12 | 0.939 | 0.628 | 0.337 | 0.123 |
| 6.82 | 0.878 | 0.625 | 0.339 | 0.076 |

Hop 24 takes the ion from the site of atom 30 in cell [0 1 0] to that of atom 17. At the highest image its neighbours are Te at 3.08, Te at 3.34, Sr at 3.36, Sn at 3.51, Te at 3.66, Te at 3.73 Å. The tries that converged had saddles at 0.460 and 0.444 eV.

| Path (Å) | x | y | z | Energy (eV) |
| --- | --- | --- | --- | --- |
| 0.00 | 0.345 | 1.126 | 0.338 | 0.121 |
| 0.74 | 0.401 | 1.100 | 0.332 | 0.203 |
| 1.49 | 0.490 | 1.063 | 0.331 | 0.401 |
| 2.23 | 0.592 | 1.028 | 0.333 | 0.444 |
| 3.36 | 0.731 | 0.996 | 0.333 | 0.232 |
| 4.49 | 0.750 | 0.990 | 0.336 | 0.152 |
| 5.62 | 0.768 | 0.987 | 0.336 | 0.131 |
| 6.73 | 0.826 | 0.989 | 0.336 | 0.178 |
| 7.83 | 0.899 | 0.978 | 0.331 | 0.036 |

Hop 25 takes the ion from the site of atom 21 in cell [0 0 0] to that of atom 17. At the highest image its neighbours are Te at 2.91, Sn at 3.07, Te at 3.26, Sr at 3.44, Te at 3.55, Sr at 3.59 Å. The tries that converged had saddles at 0.282, 0.164 and 0.275 eV.

| Path (Å) | x | y | z | Energy (eV) |
| --- | --- | --- | --- | --- |
| 0.00 | 0.306 | 0.819 | 0.334 | 0.121 |
| 2.36 | 0.263 | 0.812 | 0.333 | 0.119 |
| 4.71 | 0.276 | 0.834 | 0.332 | 0.132 |
| 7.04 | 0.236 | 0.827 | 0.331 | 0.136 |
| 9.37 | 0.197 | 0.820 | 0.331 | 0.142 |
| 11.70 | 0.159 | 0.810 | 0.332 | 0.164 |
| 16.48 | 0.239 | 0.828 | 0.331 | 0.137 |
| 21.27 | 0.319 | 0.843 | 0.332 | 0.135 |
| 26.04 | 0.899 | 0.980 | 0.331 | 0.046 |

Hop 26 takes the ion from the site of atom 39 in cell [1 0 0] to that of atom 26. At the highest image its neighbours are Te at 2.90, Pb at 3.11, Sr at 3.33, Te at 3.58, Te at 3.73, Te at 3.76 Å.

| Path (Å) | x | y | z | Energy (eV) |
| --- | --- | --- | --- | --- |
| 0.00 | 1.372 | 0.474 | 0.337 | 0.160 |
| 1.74 | 1.300 | 0.450 | 0.334 | 0.249 |
| 3.49 | 1.175 | 0.389 | 0.333 | 0.307 |
| 5.29 | 0.928 | 0.324 | 0.337 | 0.138 |
| 7.07 | 0.818 | 0.312 | 0.338 | 0.072 |
| 8.85 | 0.791 | 0.305 | 0.338 | 0.076 |
| 10.63 | 0.844 | 0.318 | 0.340 | 0.107 |
| 12.42 | 0.870 | 0.326 | 0.340 | 0.103 |
| 14.20 | 0.815 | 0.312 | 0.338 | 0.075 |

Hop 27 takes the ion from the site of atom 36 in cell [1 0 0] to that of atom 20. At the highest image its neighbours are Te at 2.90, Te at 3.17, Te at 3.21, Te at 3.42, Sr at 3.43, Sn at 3.55 Å. The tries that converged had saddles at 0.466, 1.574 and 0.464 eV.

| Path (Å) | x | y | z | Energy (eV) |
| --- | --- | --- | --- | --- |
| 0.00 | 1.281 | 0.560 | 0.619 | 0.006 |
| 0.76 | 1.287 | 0.559 | 0.618 | 0.010 |
| 1.54 | 1.313 | 0.569 | 0.619 | 0.008 |
| 2.34 | 1.292 | 0.579 | 0.618 | 0.023 |
| 3.16 | 1.210 | 0.618 | 0.610 | 0.224 |
| 3.99 | 1.075 | 0.642 | 0.602 | 0.435 |
| 4.82 | 0.958 | 0.667 | 0.601 | 0.398 |
| 5.65 | 0.862 | 0.700 | 0.605 | 0.464 |
| 6.61 | 0.797 | 0.716 | 0.618 | 0.384 |

Hop 28 takes the ion from the site of atom 20 in cell [−1 0 0] to that of atom 18. At the highest image its neighbours are Te at 2.90, Te at 3.13, Te at 3.25, Te at 3.41, Sr at 3.44, Sn at 3.54 Å. The tries that converged had saddles at 0.438 and 0.438 eV.

| Path (Å) | x | y | z | Energy (eV) |
| --- | --- | --- | --- | --- |
| 0.00 | -0.203 | 0.720 | 0.617 | 0.375 |
| 0.79 | -0.148 | 0.741 | 0.606 | 0.438 |
| 1.53 | -0.061 | 0.773 | 0.601 | 0.377 |
| 2.27 | 0.033 | 0.798 | 0.601 | 0.411 |
| 3.00 | 0.157 | 0.808 | 0.606 | 0.329 |
| 3.74 | 0.255 | 0.838 | 0.615 | 0.110 |
| 4.49 | 0.313 | 0.866 | 0.621 | 0.015 |
| 5.24 | 0.342 | 0.872 | 0.620 | 0.210 |
| 5.98 | 0.377 | 0.887 | 0.619 | 0.006 |

Hop 29 takes the ion from the site of atom 29 in cell [0 0 0] to that of atom 27. At the highest image its neighbours are Te at 2.90, Te at 3.12, Te at 3.27, Te at 3.42, Sr at 3.44, Sn at 3.53 Å. The tries that converged had saddles at 0.423 and 0.424 eV.

| Path (Å) | x | y | z | Energy (eV) |
| --- | --- | --- | --- | --- |
| 0.00 | 0.831 | 0.038 | 0.618 | 0.364 |
| 0.92 | 0.779 | 0.061 | 0.606 | 0.423 |
| 2.04 | 0.683 | 0.093 | 0.601 | 0.370 |
| 3.15 | 0.608 | 0.151 | 0.605 | 0.377 |
| 4.26 | 0.456 | 0.197 | 0.617 | 0.052 |
| 5.36 | 0.377 | 0.194 | 0.620 | 0.021 |
| 6.46 | 0.350 | 0.199 | 0.620 | 0.221 |
| 7.58 | 0.304 | 0.215 | 0.619 | 0.000 |
| 8.71 | 0.283 | 0.219 | 0.618 | 0.004 |

Hop 30 takes the ion from the site of atom 38 in cell [0 0 0] to that of atom 27. At the highest image its neighbours are Te at 2.92, Te at 3.10, Te at 3.30, Sr at 3.40, Te at 3.43, Pb at 3.47 Å. The tries that converged had saddles at 0.416 and 0.414 eV.

| Path (Å) | x | y | z | Energy (eV) |
| --- | --- | --- | --- | --- |
| 0.00 | 0.878 | 0.384 | 0.616 | 0.364 |
| 0.67 | 0.829 | 0.372 | 0.606 | 0.414 |
| 1.42 | 0.742 | 0.344 | 0.601 | 0.359 |
| 2.18 | 0.643 | 0.318 | 0.601 | 0.398 |
| 2.93 | 0.514 | 0.303 | 0.605 | 0.321 |
| 3.67 | 0.416 | 0.266 | 0.614 | 0.100 |
| 4.40 | 0.354 | 0.234 | 0.620 | 0.028 |
| 5.12 | 0.319 | 0.226 | 0.619 | 0.186 |
| 5.84 | 0.282 | 0.215 | 0.618 | 0.001 |

Hop 31 takes the ion from the site of atom 39 in cell [0 0 0] to that of atom 23. At the highest image its neighbours are Te at 2.81, Te at 3.00, Pb at 3.21, Pb at 3.23, Te at 3.96, Te at 4.10 Å. The tries that converged had saddles at 0.989, 0.985 and 0.986 eV.

| Path (Å) | x | y | z | Energy (eV) |
| --- | --- | --- | --- | --- |
| 0.00 | 0.377 | 0.478 | 0.336 | 0.339 |
| 0.82 | 0.403 | 0.483 | 0.331 | 0.399 |
| 1.66 | 0.487 | 0.493 | 0.304 | 0.766 |
| 2.52 | 0.581 | 0.503 | 0.272 | 0.985 |
| 3.24 | 0.641 | 0.507 | 0.248 | 0.974 |
| 3.97 | 0.695 | 0.509 | 0.224 | 0.797 |
| 4.73 | 0.734 | 0.515 | 0.201 | 0.550 |
| 5.48 | 0.748 | 0.524 | 0.185 | 0.171 |
| 6.24 | 0.746 | 0.527 | 0.182 | 0.074 |

Hop 32 takes the ion from the site of atom 30 in cell [0 0 0] to that of atom 14. At the highest image its neighbours are Te at 2.93, Te at 3.03, Sn at 3.11, Pb at 3.17, Te at 3.92, Pb at 4.05 Å. The tries that converged had saddles at 0.925, 0.929 and 0.931 eV.

| Path (Å) | x | y | z | Energy (eV) |
| --- | --- | --- | --- | --- |
| 0.00 | 0.327 | 0.144 | 0.335 | 0.354 |
| 0.87 | 0.367 | 0.150 | 0.334 | 0.408 |
| 1.73 | 0.419 | 0.147 | 0.328 | 0.482 |
| 2.59 | 0.507 | 0.154 | 0.301 | 0.823 |
| 3.45 | 0.597 | 0.164 | 0.269 | 0.925 |
| 4.27 | 0.648 | 0.181 | 0.243 | 0.922 |
| 5.09 | 0.705 | 0.184 | 0.213 | 0.689 |
| 5.91 | 0.734 | 0.191 | 0.189 | 0.110 |
| 6.74 | 0.749 | 0.193 | 0.183 | 0.034 |

Hop 33 takes the ion from the site of atom 32 in cell [0 0 0] to that of atom 21. At the highest image its neighbours are Te at 2.95, Sn at 3.11, Pb at 3.15, Te at 3.16, Pb at 3.80, Sn at 3.84 Å. The tries that converged had saddles at 0.947, 0.948 and 0.948 eV.

| Path (Å) | x | y | z | Energy (eV) |
| --- | --- | --- | --- | --- |
| 0.00 | 0.753 | 0.864 | 0.182 | 0.046 |
| 0.77 | 0.738 | 0.863 | 0.187 | 0.110 |
| 1.53 | 0.714 | 0.855 | 0.207 | 0.589 |
| 2.28 | 0.671 | 0.839 | 0.233 | 0.927 |
| 3.03 | 0.626 | 0.838 | 0.256 | 0.947 |
| 3.95 | 0.536 | 0.828 | 0.291 | 0.915 |
| 4.87 | 0.439 | 0.816 | 0.322 | 0.563 |
| 5.79 | 0.372 | 0.808 | 0.332 | 0.436 |
| 6.70 | 0.326 | 0.813 | 0.334 | 0.361 |

Hop 34 takes the ion from the site of atom 33 in cell [0 0 0] to that of atom 26. At the highest image its neighbours are Te at 2.96, Te at 3.04, Sr at 3.16, Sr at 3.17, Te at 3.70, Sr at 3.86 Å. The tries that converged had saddles at 1.457, 1.473 and 1.445 eV.

| Path (Å) | x | y | z | Energy (eV) |
| --- | --- | --- | --- | --- |
| 0.00 | 0.344 | 0.260 | 0.492 | 0.159 |
| 0.88 | 0.340 | 0.264 | 0.490 | 0.156 |
| 1.77 | 0.342 | 0.269 | 0.484 | 0.244 |
| 2.65 | 0.371 | 0.275 | 0.465 | 0.675 |
| 3.52 | 0.425 | 0.288 | 0.431 | 1.292 |
| 4.39 | 0.517 | 0.300 | 0.398 | 1.445 |
| 5.48 | 0.674 | 0.310 | 0.365 | 1.019 |
| 6.57 | 0.787 | 0.315 | 0.345 | 0.582 |
| 7.66 | 0.820 | 0.312 | 0.342 | 0.529 |

Hop 35 takes the ion from the site of atom 35 in cell [0 0 0] to that of atom 15. At the highest image its neighbours are Te at 2.92, Te at 3.05, Sr at 3.17, Sr at 3.19, Te at 3.68, Sr at 3.72 Å. The tries that converged had saddles at 1.533, 1.533 and 1.535 eV.

| Path (Å) | x | y | z | Energy (eV) |
| --- | --- | --- | --- | --- |
| 0.00 | 0.821 | 0.640 | 0.341 | 0.567 |
| 0.74 | 0.788 | 0.637 | 0.345 | 0.585 |
| 1.47 | 0.709 | 0.630 | 0.359 | 0.897 |
| 2.19 | 0.606 | 0.623 | 0.380 | 1.395 |
| 2.90 | 0.501 | 0.615 | 0.402 | 1.533 |
| 3.79 | 0.429 | 0.594 | 0.432 | 1.313 |
| 4.67 | 0.381 | 0.591 | 0.466 | 0.552 |
| 5.56 | 0.350 | 0.592 | 0.486 | 0.197 |
| 6.46 | 0.346 | 0.594 | 0.492 | 0.156 |

Hop 36 takes the ion from the site of atom 17 in cell [0 −1 0] to that of atom 14. At the highest image its neighbours are Te at 2.82, Sn at 3.08, Sn at 3.14, Te at 3.36, Pb at 3.61, Pb at 3.80 Å. The tries that converged had saddles at 0.946, 1.100 and 0.945 eV.

| Path (Å) | x | y | z | Energy (eV) |
| --- | --- | --- | --- | --- |
| 0.00 | 0.876 | -0.018 | 0.332 | 0.355 |
| 1.31 | 0.843 | -0.016 | 0.335 | 0.371 |
| 2.63 | 0.803 | -0.007 | 0.334 | 0.395 |
| 3.96 | 0.820 | 0.008 | 0.330 | 0.423 |
| 5.29 | 0.833 | 0.056 | 0.291 | 0.906 |
| 6.60 | 0.821 | 0.111 | 0.244 | 0.945 |
| 8.38 | 0.809 | 0.166 | 0.187 | 0.130 |
| 10.16 | 0.802 | 0.176 | 0.187 | 0.324 |
| 11.93 | 0.779 | 0.186 | 0.185 | 0.377 |

Hop 37 takes the ion from the site of atom 32 in cell [0 0 0] to that of atom 17. At the highest image its neighbours are Te at 2.85, Sn at 2.95, Sn at 3.29, Te at 3.30, Pb at 3.83, Te at 3.92 Å. The tries that converged had saddles at 1.124, 1.120 and 1.135 eV.

| Path (Å) | x | y | z | Energy (eV) |
| --- | --- | --- | --- | --- |
| 0.00 | 0.801 | 0.851 | 0.179 | 0.121 |
| 1.28 | 0.796 | 0.863 | 0.181 | 0.180 |
| 2.56 | 0.788 | 0.871 | 0.182 | 0.282 |
| 3.83 | 0.827 | 0.879 | 0.205 | 0.777 |
| 5.11 | 0.838 | 0.910 | 0.244 | 1.120 |
| 5.99 | 0.858 | 0.938 | 0.273 | 1.063 |
| 6.88 | 0.867 | 0.957 | 0.306 | 0.728 |
| 7.78 | 0.872 | 0.970 | 0.328 | 0.427 |
| 8.68 | 0.877 | 0.976 | 0.333 | 0.362 |

Hop 38 takes the ion from the site of atom 20 in cell [0 0 0] to that of atom 15. At the highest image its neighbours are Te at 2.71, Sr at 3.15, Te at 3.33, Te at 3.56, Te at 3.72, Sr at 3.84 Å. The tries that converged had saddles at 1.801, 1.799 and 1.767 eV.

| Path (Å) | x | y | z | Energy (eV) |
| --- | --- | --- | --- | --- |
| 0.00 | 0.798 | 0.715 | 0.611 | 0.561 |
| 0.73 | 0.773 | 0.708 | 0.610 | 0.618 |
| 1.46 | 0.728 | 0.703 | 0.599 | 0.955 |
| 2.20 | 0.657 | 0.697 | 0.581 | 1.511 |
| 2.95 | 0.552 | 0.688 | 0.561 | 1.767 |
| 3.69 | 0.482 | 0.662 | 0.540 | 1.577 |
| 4.45 | 0.432 | 0.632 | 0.520 | 0.921 |
| 5.21 | 0.379 | 0.607 | 0.504 | 0.177 |
| 5.98 | 0.350 | 0.597 | 0.493 | 0.021 |

Hop 39 takes the ion from the site of atom 30 in cell [0 1 0] to that of atom 24. At the highest image its neighbours are Te at 2.76, Sr at 3.11, Sr at 3.31, Te at 3.38, Sr at 3.46, Te at 3.64 Å. The tries that converged had saddles at 1.462, 1.462 and 1.503 eV.

| Path (Å) | x | y | z | Energy (eV) |
| --- | --- | --- | --- | --- |
| 0.00 | 0.332 | 1.133 | 0.343 | 0.344 |
| 0.68 | 0.316 | 1.117 | 0.352 | 0.464 |
| 1.38 | 0.282 | 1.089 | 0.368 | 0.886 |
| 2.09 | 0.258 | 1.051 | 0.387 | 1.306 |
| 2.81 | 0.256 | 1.010 | 0.403 | 1.462 |
| 3.68 | 0.282 | 0.977 | 0.422 | 1.215 |
| 4.56 | 0.313 | 0.953 | 0.450 | 0.720 |
| 5.45 | 0.335 | 0.937 | 0.474 | 0.217 |
| 6.34 | 0.342 | 0.927 | 0.491 | 0.034 |

Hop 40 takes the ion from the site of atom 24 in cell [0 0 0] to that of atom 20. At the highest image its neighbours are Te at 2.72, Sr at 3.16, Te at 3.33, Te at 3.57, Te at 3.76, Sr at 3.82 Å. The tries that converged had saddles at 1.729, 1.728 and 1.730 eV.

| Path (Å) | x | y | z | Energy (eV) |
| --- | --- | --- | --- | --- |
| 0.00 | 0.342 | 0.924 | 0.493 | 0.021 |
| 1.27 | 0.380 | 0.905 | 0.504 | 0.260 |
| 2.53 | 0.462 | 0.858 | 0.525 | 1.109 |
| 3.78 | 0.560 | 0.788 | 0.561 | 1.728 |
| 4.72 | 0.682 | 0.760 | 0.585 | 1.355 |
| 5.65 | 0.755 | 0.739 | 0.606 | 0.743 |
| 6.58 | 0.799 | 0.727 | 0.610 | 0.578 |
| 7.49 | 0.762 | 0.732 | 0.607 | 0.450 |
| 8.40 | 0.692 | 0.756 | 0.602 | 0.343 |

Hop 41 takes the ion from the site of atom 39 in cell [0 0 0] to that of atom 33. At the highest image its neighbours are Te at 2.96, Te at 3.01, Sr at 3.16, Sr at 3.17, Te at 3.73, Sr at 3.89 Å. The tries that converged had saddles at 1.488, 1.488 and 1.488 eV.

| Path (Å) | x | y | z | Energy (eV) |
| --- | --- | --- | --- | --- |
| 0.00 | 0.386 | 0.475 | 0.342 | 0.529 |
| 0.77 | 0.378 | 0.466 | 0.345 | 0.601 |
| 1.54 | 0.349 | 0.438 | 0.353 | 0.797 |
| 2.30 | 0.349 | 0.397 | 0.374 | 1.279 |
| 3.05 | 0.350 | 0.353 | 0.397 | 1.488 |
| 4.11 | 0.347 | 0.305 | 0.438 | 1.230 |
| 5.16 | 0.341 | 0.273 | 0.478 | 0.436 |
| 6.20 | 0.345 | 0.265 | 0.488 | 0.162 |
| 7.23 | 0.351 | 0.261 | 0.491 | 0.076 |

Hop 42 takes the ion from the site of atom 24 in cell [1 0 0] to that of atom 17. At the highest image its neighbours are Te at 2.89, Te at 2.92, Sr at 3.16, Sr at 3.17, Te at 3.74, Sr at 3.83 Å. The tries that converged had saddles at 1.577, 1.573 and 1.573 eV.

| Path (Å) | x | y | z | Energy (eV) |
| --- | --- | --- | --- | --- |
| 0.00 | 1.324 | 0.927 | 0.491 | 0.376 |
| 1.04 | 1.324 | 0.928 | 0.488 | 0.443 |
| 2.08 | 1.307 | 0.939 | 0.471 | 0.600 |
| 3.12 | 1.252 | 0.956 | 0.432 | 1.296 |
| 4.17 | 1.163 | 0.956 | 0.399 | 1.573 |
| 5.15 | 1.018 | 0.966 | 0.369 | 1.197 |
| 6.15 | 0.910 | 0.975 | 0.343 | 0.612 |
| 7.15 | 0.892 | 0.976 | 0.339 | 0.462 |
| 8.15 | 0.891 | 0.975 | 0.337 | 0.343 |

Hop 43 takes the ion from the site of atom 39 in cell [0 0 0] to that of atom 15. At the highest image its neighbours are Te at 2.97, Te at 3.00, Sr at 3.16, Sr at 3.18, Te at 3.72, Sr at 3.88 Å. The tries that converged had saddles at 1.531, 1.531 and 1.531 eV.

| Path (Å) | x | y | z | Energy (eV) |
| --- | --- | --- | --- | --- |
| 0.00 | 0.379 | 0.476 | 0.341 | 0.567 |
| 0.81 | 0.369 | 0.480 | 0.343 | 0.605 |
| 1.64 | 0.338 | 0.501 | 0.350 | 0.736 |
| 2.47 | 0.338 | 0.530 | 0.371 | 1.247 |
| 3.33 | 0.337 | 0.563 | 0.397 | 1.531 |
| 4.31 | 0.304 | 0.582 | 0.429 | 1.265 |
| 5.30 | 0.319 | 0.588 | 0.466 | 0.483 |
| 6.28 | 0.338 | 0.591 | 0.486 | 0.105 |
| 7.26 | 0.350 | 0.593 | 0.490 | 0.074 |

Hop 44 takes the ion from the site of atom 24 in cell [0 0 0] to that of atom 21. At the highest image its neighbours are Te at 2.73, Sr at 3.09, Sr at 3.28, Te at 3.51, Te at 3.88, Sr at 3.96 Å. The tries that converged had saddles at 1.532, 1.533 and 1.533 eV.

| Path (Å) | x | y | z | Energy (eV) |
| --- | --- | --- | --- | --- |
| 0.00 | 0.340 | 0.924 | 0.491 | 0.047 |
| 0.95 | 0.338 | 0.923 | 0.480 | 0.147 |
| 1.89 | 0.310 | 0.921 | 0.453 | 0.647 |
| 2.82 | 0.281 | 0.910 | 0.420 | 1.169 |
| 3.74 | 0.273 | 0.875 | 0.392 | 1.532 |
| 4.77 | 0.303 | 0.838 | 0.363 | 1.026 |
| 5.79 | 0.330 | 0.816 | 0.342 | 0.586 |
| 6.78 | 0.332 | 0.814 | 0.338 | 0.447 |
| 7.77 | 0.333 | 0.811 | 0.334 | 0.342 |

Hop 45 takes the ion from the site of atom 33 in cell [0 0 0] to that of atom 30. At the highest image its neighbours are Te at 2.97, Te at 3.03, Sr at 3.16, Sr at 3.16, Te at 3.71, Sr at 3.91 Å. The tries that converged had saddles at 1.500, 1.500 and 1.500 eV.

| Path (Å) | x | y | z | Energy (eV) |
| --- | --- | --- | --- | --- |
| 0.00 | 0.350 | 0.257 | 0.491 | 0.034 |
| 1.02 | 0.344 | 0.255 | 0.486 | 0.195 |
| 2.06 | 0.338 | 0.254 | 0.477 | 0.435 |
| 3.10 | 0.333 | 0.250 | 0.436 | 1.222 |
| 4.14 | 0.344 | 0.228 | 0.397 | 1.500 |
| 5.00 | 0.340 | 0.194 | 0.372 | 1.212 |
| 5.84 | 0.334 | 0.165 | 0.350 | 0.711 |
| 6.66 | 0.324 | 0.146 | 0.343 | 0.586 |
| 7.48 | 0.330 | 0.141 | 0.341 | 0.529 |

Hop 46 takes the ion from the site of atom 35 in cell [0 0 0] to that of atom 23. At the highest image its neighbours are Te at 2.80, Pb at 3.15, Pb at 3.16, Te at 3.23, Pb at 3.86, Pb at 3.93 Å. The tries that converged had saddles at 1.208, 1.207 and 1.132 eV.

| Path (Å) | x | y | z | Energy (eV) |
| --- | --- | --- | --- | --- |
| 0.00 | 0.812 | 0.638 | 0.338 | 0.337 |
| 1.56 | 0.808 | 0.632 | 0.336 | 0.409 |
| 3.12 | 0.824 | 0.606 | 0.313 | 0.728 |
| 4.67 | 0.815 | 0.569 | 0.255 | 1.132 |
| 5.85 | 0.800 | 0.552 | 0.218 | 0.802 |
| 7.03 | 0.793 | 0.543 | 0.185 | 0.527 |
| 8.21 | 0.792 | 0.544 | 0.188 | 0.498 |
| 9.37 | 0.782 | 0.542 | 0.182 | 0.167 |
| 10.53 | 0.771 | 0.533 | 0.182 | 0.156 |

Hop 47 takes the ion from the site of atom 38 in cell [−1 0 0] to that of atom 33. At the highest image its neighbours are Te at 2.71, Sr at 3.13, Te at 3.35, Te at 3.54, Te at 3.72, Sr at 3.72 Å. The tries that converged had saddles at 1.753, 1.751 and 1.752 eV.

| Path (Å) | x | y | z | Energy (eV) |
| --- | --- | --- | --- | --- |
| 0.00 | -0.135 | 0.381 | 0.611 | 0.529 |
| 0.72 | -0.103 | 0.374 | 0.609 | 0.605 |
| 1.44 | -0.055 | 0.368 | 0.600 | 0.931 |
| 2.18 | 0.022 | 0.363 | 0.580 | 1.500 |
| 2.92 | 0.128 | 0.355 | 0.560 | 1.751 |
| 3.72 | 0.195 | 0.326 | 0.538 | 1.545 |
| 4.51 | 0.249 | 0.294 | 0.518 | 0.803 |
| 5.31 | 0.309 | 0.268 | 0.502 | 0.101 |
| 6.11 | 0.337 | 0.260 | 0.494 | 0.002 |

Hop 48 takes the ion from the site of atom 26 in cell [0 0 0] to that of atom 23. At the highest image its neighbours are Te at 2.76, Pb at 3.09, Pb at 3.14, Te at 3.42, Te at 3.92, Te at 4.02 Å. The tries that converged had saddles at 1.282, 1.233 and 1.232 eV.

| Path (Å) | x | y | z | Energy (eV) |
| --- | --- | --- | --- | --- |
| 0.00 | 0.809 | 0.316 | 0.339 | 0.337 |
| 0.83 | 0.808 | 0.321 | 0.337 | 0.390 |
| 1.66 | 0.795 | 0.337 | 0.327 | 0.496 |
| 2.48 | 0.773 | 0.371 | 0.297 | 0.996 |
| 3.28 | 0.771 | 0.411 | 0.267 | 1.232 |
| 4.32 | 0.778 | 0.462 | 0.233 | 1.005 |
| 5.35 | 0.791 | 0.500 | 0.202 | 0.608 |
| 6.37 | 0.784 | 0.516 | 0.183 | 0.191 |
| 7.39 | 0.770 | 0.525 | 0.181 | 0.158 |

Hop 49 takes the ion from the site of atom 33 in cell [1 0 0] to that of atom 26. At the highest image its neighbours are Te at 2.88, Te at 2.96, Sr at 3.16, Sr at 3.19, Te at 3.73, Sr at 3.87 Å. The tries that converged had saddles at 1.584, 1.611 and 1.581 eV.

| Path (Å) | x | y | z | Energy (eV) |
| --- | --- | --- | --- | --- |
| 0.00 | 1.338 | 0.258 | 0.491 | 0.159 |
| 0.74 | 1.323 | 0.259 | 0.487 | 0.201 |
| 1.50 | 1.302 | 0.257 | 0.473 | 0.435 |
| 2.26 | 1.275 | 0.258 | 0.446 | 0.921 |
| 3.03 | 1.227 | 0.269 | 0.421 | 1.404 |
| 3.81 | 1.153 | 0.287 | 0.397 | 1.581 |
| 4.82 | 1.004 | 0.298 | 0.367 | 1.155 |
| 5.84 | 0.888 | 0.304 | 0.345 | 0.625 |
| 6.86 | 0.823 | 0.311 | 0.342 | 0.529 |

Hop 50 takes the ion from the site of atom 21 in cell [0 0 0] to that of atom 15. At the highest image its neighbours are Te at 2.95, Te at 3.02, Sr at 3.15, Sr at 3.18, Te at 3.71, Sr at 3.89 Å. The tries that converged had saddles at 1.519, 1.519 and 1.519 eV.

| Path (Å) | x | y | z | Energy (eV) |
| --- | --- | --- | --- | --- |
| 0.00 | 0.330 | 0.812 | 0.340 | 0.567 |
| 0.83 | 0.340 | 0.800 | 0.343 | 0.620 |
| 1.66 | 0.335 | 0.777 | 0.351 | 0.751 |
| 2.49 | 0.338 | 0.733 | 0.372 | 1.263 |
| 3.32 | 0.336 | 0.685 | 0.397 | 1.519 |
| 4.56 | 0.301 | 0.636 | 0.438 | 1.020 |
| 5.81 | 0.331 | 0.604 | 0.481 | 0.184 |
| 7.06 | 0.339 | 0.599 | 0.487 | 0.218 |
| 8.27 | 0.349 | 0.597 | 0.491 | 0.046 |

Hop 51 takes the ion from the site of atom 33 in cell [1 0 0] to that of atom 29. At the highest image its neighbours are Te at 2.71, Sr at 3.16, Te at 3.32, Te at 3.56, Te at 3.76, Sr at 3.79 Å. The tries that converged had saddles at 1.687, 1.688 and 1.687 eV.

| Path (Å) | x | y | z | Energy (eV) |
| --- | --- | --- | --- | --- |
| 0.00 | 1.338 | 0.255 | 0.493 | 0.003 |
| 0.77 | 1.308 | 0.239 | 0.502 | 0.119 |
| 1.55 | 1.246 | 0.204 | 0.517 | 0.798 |
| 2.32 | 1.187 | 0.160 | 0.537 | 1.465 |
| 3.11 | 1.113 | 0.118 | 0.560 | 1.687 |
| 3.79 | 1.018 | 0.099 | 0.578 | 1.470 |
| 4.48 | 0.949 | 0.082 | 0.596 | 0.947 |
| 5.17 | 0.902 | 0.069 | 0.608 | 0.598 |
| 5.86 | 0.866 | 0.059 | 0.612 | 0.529 |

Hop 52 takes the ion from the site of atom 35 in cell [−1 0 0] to that of atom 15. At the highest image its neighbours are Te at 2.91, Te at 2.97, Sr at 3.16, Sr at 3.19, Te at 3.70, Sr at 3.82 Å. The tries that converged had saddles at 1.603, 1.605 and 1.603 eV.

| Path (Å) | x | y | z | Energy (eV) |
| --- | --- | --- | --- | --- |
| 0.00 | -0.174 | 0.640 | 0.341 | 0.567 |
| 0.81 | -0.146 | 0.644 | 0.341 | 0.592 |
| 1.63 | -0.079 | 0.642 | 0.349 | 0.722 |
| 2.47 | 0.029 | 0.634 | 0.373 | 1.306 |
| 3.33 | 0.156 | 0.626 | 0.399 | 1.603 |
| 4.32 | 0.239 | 0.628 | 0.428 | 1.296 |
| 5.33 | 0.295 | 0.610 | 0.466 | 0.585 |
| 6.34 | 0.324 | 0.596 | 0.487 | 0.207 |
| 7.36 | 0.341 | 0.595 | 0.492 | 0.157 |

Hop 53 takes the ion from the site of atom 35 in cell [0 0 0] to that of atom 32. At the highest image its neighbours are Te at 3.06, Te at 3.10, Pb at 3.13, Pb at 3.16, Sn at 3.68, Sn at 3.76 Å. The tries that converged had saddles at 1.061, 1.061 and 1.061 eV.

| Path (Å) | x | y | z | Energy (eV) |
| --- | --- | --- | --- | --- |
| 0.00 | 0.840 | 0.647 | 0.335 | 0.361 |
| 1.47 | 0.819 | 0.645 | 0.335 | 0.373 |
| 2.95 | 0.835 | 0.665 | 0.333 | 0.450 |
| 4.43 | 0.817 | 0.715 | 0.306 | 0.818 |
| 5.92 | 0.817 | 0.787 | 0.251 | 1.061 |
| 7.51 | 0.812 | 0.838 | 0.191 | 0.357 |
| 9.08 | 0.813 | 0.846 | 0.182 | 0.100 |
| 10.67 | 0.785 | 0.853 | 0.181 | 0.173 |
| 12.25 | 0.765 | 0.864 | 0.180 | 0.156 |

Hop 54 takes the ion from the site of atom 26 in cell [0 0 0] to that of atom 14. At the highest image its neighbours are Te at 3.07, Te at 3.11, Pb at 3.12, Pb at 3.14, Sn at 3.70, Sn at 3.77 Å. The tries that converged had saddles at 1.073, 1.073 and 1.073 eV.

| Path (Å) | x | y | z | Energy (eV) |
| --- | --- | --- | --- | --- |
| 0.00 | 0.834 | 0.310 | 0.336 | 0.355 |
| 1.45 | 0.825 | 0.307 | 0.336 | 0.389 |
| 2.89 | 0.815 | 0.288 | 0.338 | 0.447 |
| 4.33 | 0.818 | 0.259 | 0.304 | 0.843 |
| 5.79 | 0.819 | 0.225 | 0.250 | 1.073 |
| 7.31 | 0.813 | 0.214 | 0.197 | 0.425 |
| 8.84 | 0.810 | 0.211 | 0.184 | 0.131 |
| 10.34 | 0.781 | 0.205 | 0.183 | 0.196 |
| 11.84 | 0.765 | 0.195 | 0.182 | 0.159 |

Hop 55 takes the ion from the site of atom 38 in cell [−1 0 0] to that of atom 15. At the highest image its neighbours are Te at 2.71, Sr at 3.14, Te at 3.30, Te at 3.53, Te at 3.74, Sr at 3.85 Å. The tries that converged had saddles at 1.810 and 1.815 eV.

| Path (Å) | x | y | z | Energy (eV) |
| --- | --- | --- | --- | --- |
| 0.00 | -0.177 | 0.388 | 0.617 | 0.563 |
| 0.81 | -0.151 | 0.402 | 0.612 | 0.682 |
| 1.63 | -0.103 | 0.422 | 0.604 | 0.800 |
| 2.45 | -0.068 | 0.452 | 0.584 | 1.456 |
| 3.27 | -0.021 | 0.497 | 0.562 | 1.810 |
| 4.22 | 0.106 | 0.534 | 0.535 | 1.514 |
| 5.15 | 0.239 | 0.564 | 0.513 | 0.554 |
| 6.09 | 0.310 | 0.582 | 0.500 | 0.265 |
| 7.02 | 0.341 | 0.592 | 0.493 | 0.000 |

Hop 56 takes the ion from the site of atom 29 in cell [−1 1 0] to that of atom 24. At the highest image its neighbours are Te at 2.72, Sr at 3.16, Te at 3.31, Te at 3.56, Te at 3.77, Sr at 3.80 Å. The tries that converged had saddles at 1.729 and 1.740 eV.

| Path (Å) | x | y | z | Energy (eV) |
| --- | --- | --- | --- | --- |
| 0.00 | -0.148 | 1.050 | 0.623 | 0.342 |
| 1.02 | -0.146 | 1.051 | 0.620 | 0.442 |
| 2.03 | -0.109 | 1.047 | 0.614 | 0.670 |
| 3.05 | -0.099 | 1.039 | 0.609 | 0.701 |
| 4.06 | -0.022 | 1.032 | 0.588 | 1.291 |
| 5.06 | 0.111 | 1.022 | 0.561 | 1.729 |
| 6.34 | 0.213 | 0.973 | 0.525 | 1.122 |
| 7.63 | 0.295 | 0.939 | 0.504 | 0.263 |
| 8.91 | 0.336 | 0.927 | 0.493 | 0.004 |

Hop 57 takes the ion from the site of atom 37 in cell [0 1 0] to that of atom 32. At the highest image its neighbours are Sn at 2.87, Sn at 3.07, Sn at 3.08, Sn at 3.18, Te at 3.72, Sn at 3.80 Å. The tries that converged had saddles at 1.310, 1.310 and 1.272 eV.

| Path (Å) | x | y | z | Energy (eV) |
| --- | --- | --- | --- | --- |
| 0.00 | 0.297 | 1.074 | 0.051 | 0.362 |
| 0.88 | 0.312 | 1.071 | 0.052 | 0.382 |
| 1.76 | 0.364 | 1.050 | 0.067 | 0.629 |
| 2.66 | 0.455 | 1.018 | 0.090 | 1.158 |
| 3.56 | 0.551 | 0.988 | 0.113 | 1.272 |
| 4.78 | 0.625 | 0.943 | 0.138 | 1.166 |
| 6.02 | 0.732 | 0.887 | 0.166 | 1.080 |
| 7.26 | 0.766 | 0.871 | 0.176 | 0.860 |
| 8.48 | 0.760 | 0.866 | 0.178 | 0.807 |

Hop 58 takes the ion from the site of atom 23 in cell [0 0 0] to that of atom 19. At the highest image its neighbours are Sn at 2.86, Sn at 3.03, Pb at 3.17, Pb at 3.23, Sn at 3.81, Te at 3.81 Å. The tries that converged had saddles at 1.419, 1.321 and 1.320 eV.

| Path (Å) | x | y | z | Energy (eV) |
| --- | --- | --- | --- | --- |
| 0.00 | 0.761 | 0.528 | 0.180 | 0.746 |
| 2.54 | 0.676 | 0.486 | 0.150 | 1.192 |
| 5.07 | 0.399 | 0.435 | 0.082 | 0.926 |
| 7.60 | 0.344 | 0.415 | 0.058 | 0.456 |
| 10.13 | 0.565 | 0.456 | 0.117 | 1.320 |
| 12.39 | 0.738 | 0.502 | 0.165 | 1.167 |
| 14.62 | 0.685 | 0.490 | 0.153 | 1.171 |
| 16.84 | 0.444 | 0.448 | 0.093 | 1.209 |
| 19.07 | 0.305 | 0.408 | 0.050 | 0.339 |

Hop 59 takes the ion from the site of atom 37 in cell [0 0 0] to that of atom 14. At the highest image its neighbours are Sn at 2.78, Sn at 3.05, Sn at 3.20, Sn at 3.53, Te at 3.71, Te at 3.79 Å. The tries that converged had saddles at 1.375, 1.375 and 1.380 eV.

| Path (Å) | x | y | z | Energy (eV) |
| --- | --- | --- | --- | --- |
| 0.00 | 0.304 | 0.073 | 0.051 | 0.354 |
| 0.95 | 0.325 | 0.077 | 0.054 | 0.402 |
| 1.90 | 0.407 | 0.088 | 0.075 | 0.902 |
| 2.86 | 0.518 | 0.100 | 0.097 | 1.263 |
| 3.83 | 0.607 | 0.127 | 0.119 | 1.375 |
| 4.63 | 0.633 | 0.153 | 0.141 | 1.297 |
| 5.45 | 0.698 | 0.177 | 0.162 | 1.134 |
| 6.27 | 0.762 | 0.195 | 0.179 | 0.825 |
| 7.11 | 0.759 | 0.194 | 0.180 | 0.807 |

Hop 60 takes the ion from the site of atom 28 in cell [0 0 0] to that of atom 23. At the highest image its neighbours are Sn at 2.85, Sn at 3.04, Pb at 3.17, Pb at 3.22, Te at 3.80, Sn at 3.84 Å. The tries that converged had saddles at 1.402, 1.336 and 1.384 eV.

| Path (Å) | x | y | z | Energy (eV) |
| --- | --- | --- | --- | --- |
| 0.00 | 0.302 | 0.740 | 0.049 | 0.339 |
| 1.17 | 0.328 | 0.730 | 0.056 | 0.442 |
| 2.33 | 0.433 | 0.688 | 0.086 | 1.080 |
| 3.48 | 0.565 | 0.648 | 0.115 | 1.336 |
| 4.43 | 0.630 | 0.612 | 0.136 | 1.267 |
| 5.37 | 0.700 | 0.566 | 0.159 | 1.228 |
| 6.31 | 0.767 | 0.531 | 0.177 | 0.935 |
| 7.22 | 0.769 | 0.528 | 0.179 | 0.908 |
| 8.14 | 0.759 | 0.530 | 0.180 | 0.752 |

Hop 61 takes the ion from the site of atom 38 in cell [0 0 0] to that of atom 33. At the highest image its neighbours are Te at 2.71, Sr at 3.14, Te at 3.31, Te at 3.58, Te at 3.77, Sr at 3.82 Å.

| Path (Å) | x | y | z | Energy (eV) |
| --- | --- | --- | --- | --- |
| 0.00 | 0.853 | 0.382 | 0.617 | 0.529 |
| 1.42 | 0.893 | 0.385 | 0.621 | 0.431 |
| 2.86 | 0.840 | 0.388 | 0.612 | 0.529 |
| 4.28 | 0.765 | 0.354 | 0.599 | 0.862 |
| 5.71 | 0.693 | 0.314 | 0.561 | 1.739 |
| 8.35 | 0.359 | 0.261 | 0.495 | 0.019 |
| 10.99 | 0.324 | 0.251 | 0.486 | 0.037 |
| 13.58 | 0.343 | 0.267 | 0.488 | 0.113 |
| 16.13 | 0.349 | 0.260 | 0.493 | 0.001 |

Hop 62 takes the ion from the site of atom 33 in cell [0 0 0] to that of atom 29. At the highest image its neighbours are Te at 2.71, Sr at 3.15, Te at 3.27, Te at 3.54, Te at 3.75, Sr at 3.78 Å. The tries that converged had saddles at 1.717 and 1.716 eV.

| Path (Å) | x | y | z | Energy (eV) |
| --- | --- | --- | --- | --- |
| 0.00 | 0.348 | 0.256 | 0.493 | 0.003 |
| 1.85 | 0.341 | 0.262 | 0.487 | 0.016 |
| 3.70 | 0.345 | 0.259 | 0.492 | 0.034 |
| 5.53 | 0.437 | 0.228 | 0.512 | 0.430 |
| 7.36 | 0.694 | 0.164 | 0.560 | 1.716 |
| 8.91 | 0.771 | 0.091 | 0.601 | 0.845 |
| 10.45 | 0.843 | 0.048 | 0.615 | 0.505 |
| 11.99 | 0.898 | 0.048 | 0.623 | 0.401 |
| 13.54 | 0.851 | 0.054 | 0.619 | 0.530 |

Hop 63 takes the ion from the site of atom 32 in cell [0 0 0] to that of atom 28. At the highest image its neighbours are Sn at 2.76, Pb at 3.10, Pb at 3.23, Te at 3.83, Te at 3.84, Sn at 3.85 Å. The tries that converged had saddles at 1.411, 1.410 and 1.411 eV.

| Path (Å) | x | y | z | Energy (eV) |
| --- | --- | --- | --- | --- |
| 0.00 | 0.764 | 0.864 | 0.180 | 0.752 |
| 0.95 | 0.749 | 0.864 | 0.172 | 0.875 |
| 1.90 | 0.669 | 0.838 | 0.152 | 1.250 |
| 2.87 | 0.617 | 0.807 | 0.124 | 1.410 |
| 3.70 | 0.554 | 0.778 | 0.104 | 1.327 |
| 4.53 | 0.449 | 0.764 | 0.084 | 1.055 |
| 5.36 | 0.360 | 0.751 | 0.062 | 0.538 |
| 6.19 | 0.316 | 0.742 | 0.051 | 0.361 |
| 7.03 | 0.303 | 0.739 | 0.050 | 0.360 |

Hop 64 takes the ion from the site of atom 32 in cell [−1 0 0] to that of atom 21. At the highest image its neighbours are Te at 2.84, Sn at 2.93, Pb at 3.27, Te at 3.40, Te at 3.80, Te at 3.81 Å. The tries that converged had saddles at 1.277, 1.277 and 1.276 eV.

| Path (Å) | x | y | z | Energy (eV) |
| --- | --- | --- | --- | --- |
| 0.00 | -0.239 | 0.863 | 0.179 | 0.046 |
| 0.77 | -0.216 | 0.863 | 0.181 | 0.102 |
| 1.54 | -0.172 | 0.865 | 0.191 | 0.322 |
| 2.30 | -0.095 | 0.864 | 0.215 | 1.069 |
| 3.08 | -0.002 | 0.862 | 0.240 | 1.276 |
| 3.88 | 0.111 | 0.852 | 0.264 | 1.141 |
| 4.68 | 0.201 | 0.839 | 0.293 | 0.852 |
| 5.47 | 0.275 | 0.824 | 0.323 | 0.438 |
| 6.27 | 0.317 | 0.814 | 0.335 | 0.361 |

Hop 65 takes the ion from the site of atom 19 in cell [0 0 0] to that of atom 14. At the highest image its neighbours are Sn at 2.75, Pb at 3.11, Pb at 3.25, Sn at 3.77, Te at 3.79, Te at 3.81 Å. The tries that converged had saddles at 1.410, 1.422 and 1.422 eV.

| Path (Å) | x | y | z | Energy (eV) |
| --- | --- | --- | --- | --- |
| 0.00 | 0.303 | 0.409 | 0.051 | 0.355 |
| 0.84 | 0.302 | 0.409 | 0.049 | 0.365 |
| 1.71 | 0.342 | 0.393 | 0.058 | 0.450 |
| 2.59 | 0.427 | 0.365 | 0.081 | 0.956 |
| 3.47 | 0.537 | 0.337 | 0.103 | 1.288 |
| 4.36 | 0.615 | 0.296 | 0.122 | 1.410 |
| 5.31 | 0.655 | 0.247 | 0.150 | 1.293 |
| 6.27 | 0.737 | 0.205 | 0.171 | 0.938 |
| 7.23 | 0.764 | 0.195 | 0.182 | 0.747 |

Hop 66 takes the ion from the site of atom 30 in cell [1 0 0] to that of atom 14. At the highest image its neighbours are Te at 2.82, Sn at 2.93, Pb at 3.28, Te at 3.43, Te at 3.74, Te at 3.84 Å. The tries that converged had saddles at 1.265, 1.264 and 1.265 eV.

| Path (Å) | x | y | z | Energy (eV) |
| --- | --- | --- | --- | --- |
| 0.00 | 1.317 | 0.142 | 0.335 | 0.355 |
| 0.74 | 1.263 | 0.141 | 0.319 | 0.502 |
| 1.49 | 1.198 | 0.143 | 0.290 | 0.909 |
| 2.24 | 1.126 | 0.146 | 0.262 | 1.152 |
| 2.98 | 1.010 | 0.156 | 0.241 | 1.264 |
| 3.78 | 0.902 | 0.163 | 0.218 | 1.069 |
| 4.56 | 0.836 | 0.183 | 0.194 | 0.371 |
| 5.35 | 0.786 | 0.194 | 0.183 | 0.099 |
| 6.13 | 0.758 | 0.197 | 0.181 | 0.034 |

Hop 67 takes the ion from the site of atom 38 in cell [0 0 0] to that of atom 15. At the highest image its neighbours are Te at 2.72, Sr at 3.15, Te at 3.33, Te at 3.58, Te at 3.75, Sr at 3.79 Å. The tries that converged had saddles at 1.693, 1.692 and 1.693 eV.

| Path (Å) | x | y | z | Energy (eV) |
| --- | --- | --- | --- | --- |
| 0.00 | 0.825 | 0.390 | 0.611 | 0.567 |
| 0.75 | 0.775 | 0.402 | 0.609 | 0.607 |
| 1.50 | 0.729 | 0.414 | 0.601 | 0.891 |
| 2.23 | 0.660 | 0.431 | 0.582 | 1.440 |
| 2.95 | 0.562 | 0.452 | 0.562 | 1.692 |
| 3.72 | 0.496 | 0.492 | 0.540 | 1.524 |
| 4.48 | 0.447 | 0.536 | 0.520 | 0.905 |
| 5.24 | 0.387 | 0.572 | 0.504 | 0.170 |
| 6.01 | 0.352 | 0.591 | 0.494 | 0.000 |

Hop 68 takes the ion from the site of atom 29 in cell [0 1 0] to that of atom 24. At the highest image its neighbours are Te at 2.71, Sr at 3.15, Te at 3.32, Te at 3.56, Te at 3.76, Sr at 3.77 Å. The tries that converged had saddles at 1.721, 1.722 and 1.721 eV.

| Path (Å) | x | y | z | Energy (eV) |
| --- | --- | --- | --- | --- |
| 0.00 | 0.864 | 1.056 | 0.622 | 0.342 |
| 0.93 | 0.853 | 1.057 | 0.617 | 0.448 |
| 1.86 | 0.799 | 1.045 | 0.611 | 0.580 |
| 2.79 | 0.755 | 1.036 | 0.607 | 0.752 |
| 3.71 | 0.681 | 1.031 | 0.585 | 1.358 |
| 4.64 | 0.559 | 1.021 | 0.560 | 1.721 |
| 5.69 | 0.476 | 0.981 | 0.531 | 1.321 |
| 6.75 | 0.392 | 0.943 | 0.507 | 0.236 |
| 7.82 | 0.345 | 0.927 | 0.494 | 0.003 |

Hop 69 takes the ion from the site of atom 24 in cell [0 0 0] to that of atom 17. At the highest image its neighbours are Te at 3.00, Te at 3.01, Sr at 3.17, Sr at 3.17, Te at 3.73, Sr at 3.90 Å. The tries that converged had saddles at 1.548, 1.579 and 1.549 eV.

| Path (Å) | x | y | z | Energy (eV) |
| --- | --- | --- | --- | --- |
| 0.00 | 0.324 | 0.938 | 0.492 | 0.121 |
| 1.17 | 0.329 | 0.938 | 0.488 | 0.187 |
| 2.34 | 0.337 | 0.938 | 0.483 | 0.404 |
| 3.51 | 0.392 | 0.953 | 0.440 | 1.215 |
| 4.67 | 0.507 | 0.969 | 0.395 | 1.548 |
| 6.22 | 0.724 | 0.980 | 0.352 | 0.855 |
| 7.76 | 0.779 | 0.982 | 0.340 | 0.569 |
| 9.31 | 0.867 | 0.979 | 0.334 | 0.403 |
| 10.86 | 0.894 | 0.976 | 0.333 | 0.342 |

Hop 70 takes the ion from the site of atom 37 in cell [1 1 0] to that of atom 32. At the highest image its neighbours are Sn at 2.87, Sn at 3.06, Sn at 3.18, Pb at 3.18, Te at 3.72, Sn at 3.79 Å. The tries that converged had saddles at 1.291, 1.350 and 1.357 eV.

| Path (Å) | x | y | z | Energy (eV) |
| --- | --- | --- | --- | --- |
| 0.00 | 1.304 | 1.074 | 0.052 | 0.360 |
| 1.40 | 1.312 | 1.075 | 0.051 | 0.379 |
| 2.80 | 1.227 | 1.037 | 0.079 | 0.850 |
| 4.20 | 1.113 | 0.973 | 0.115 | 1.291 |
| 5.35 | 1.007 | 0.940 | 0.140 | 1.208 |
| 6.52 | 0.866 | 0.900 | 0.167 | 1.142 |
| 7.69 | 0.817 | 0.884 | 0.177 | 0.907 |
| 8.86 | 0.789 | 0.874 | 0.182 | 0.798 |
| 10.03 | 0.768 | 0.866 | 0.181 | 0.807 |

Hop 71 takes the ion from the site of atom 24 in cell [1 0 0] to that of atom 20. At the highest image its neighbours are Te at 2.71, Sr at 3.16, Te at 3.31, Te at 3.55, Te at 3.77, Sr at 3.79 Å. The tries that converged had saddles at 1.728, 1.728 and 1.772 eV.

| Path (Å) | x | y | z | Energy (eV) |
| --- | --- | --- | --- | --- |
| 0.00 | 1.339 | 0.924 | 0.493 | 0.006 |
| 1.39 | 1.329 | 0.921 | 0.495 | 0.012 |
| 2.78 | 1.184 | 0.879 | 0.521 | 0.953 |
| 4.18 | 0.983 | 0.829 | 0.560 | 1.728 |
| 5.21 | 0.921 | 0.776 | 0.588 | 1.267 |
| 6.23 | 0.877 | 0.743 | 0.608 | 0.669 |
| 7.24 | 0.823 | 0.725 | 0.616 | 0.599 |
| 8.24 | 0.792 | 0.720 | 0.619 | 0.464 |
| 9.24 | 0.779 | 0.720 | 0.621 | 0.343 |

Hop 72 takes the ion from the site of atom 37 in cell [1 0 0] to that of atom 14. At the highest image its neighbours are Sn at 2.87, Sn at 3.06, Sn at 3.16, Pb at 3.18, Te at 3.73, Sn at 3.86 Å. The tries that converged had saddles at 1.319, 1.378 and 1.365 eV.

| Path (Å) | x | y | z | Energy (eV) |
| --- | --- | --- | --- | --- |
| 0.00 | 1.303 | 0.073 | 0.051 | 0.355 |
| 1.12 | 1.310 | 0.072 | 0.052 | 0.364 |
| 2.25 | 1.286 | 0.078 | 0.057 | 0.459 |
| 3.37 | 1.196 | 0.100 | 0.089 | 1.082 |
| 4.49 | 1.104 | 0.133 | 0.118 | 1.319 |
| 5.92 | 0.983 | 0.154 | 0.147 | 1.215 |
| 7.37 | 0.824 | 0.179 | 0.178 | 1.010 |
| 8.81 | 0.799 | 0.183 | 0.182 | 0.833 |
| 10.25 | 0.767 | 0.193 | 0.183 | 0.807 |

Hop 73 takes the ion from the site of atom 20 in cell [−1 0 0] to that of atom 15. At the highest image its neighbours are Te at 2.72, Sr at 3.18, Te at 3.32, Te at 3.57, Te at 3.77, Sr at 3.83 Å. The tries that converged had saddles at 1.704, 1.704 and 1.704 eV.

| Path (Å) | x | y | z | Energy (eV) |
| --- | --- | --- | --- | --- |
| 0.00 | -0.195 | 0.714 | 0.618 | 0.563 |
| 0.86 | -0.161 | 0.706 | 0.614 | 0.676 |
| 1.71 | -0.107 | 0.694 | 0.605 | 0.817 |
| 2.57 | -0.065 | 0.677 | 0.584 | 1.403 |
| 3.42 | -0.009 | 0.646 | 0.561 | 1.704 |
| 5.23 | 0.243 | 0.613 | 0.512 | 0.463 |
| 7.05 | 0.352 | 0.593 | 0.489 | 0.009 |
| 8.82 | 0.343 | 0.597 | 0.486 | 0.038 |
| 10.61 | 0.341 | 0.596 | 0.492 | 0.021 |

Hop 74 takes the ion from the site of atom 22 in cell [0 0 0] to that of atom 20. At the highest image its neighbours are Sn at 2.81, Te at 2.99, Te at 3.18, Te at 3.70, Sn at 3.90, Te at 3.94 Å. The tries that converged had saddles at 1.394, 1.414 and 1.394 eV.

| Path (Å) | x | y | z | Energy (eV) |
| --- | --- | --- | --- | --- |
| 0.00 | 0.320 | 0.508 | 0.766 | 0.006 |
| 0.94 | 0.339 | 0.523 | 0.763 | 0.119 |
| 1.89 | 0.363 | 0.535 | 0.756 | 0.424 |
| 2.83 | 0.439 | 0.582 | 0.732 | 1.032 |
| 3.75 | 0.503 | 0.634 | 0.706 | 1.293 |
| 4.67 | 0.592 | 0.672 | 0.677 | 1.394 |
| 5.52 | 0.678 | 0.693 | 0.648 | 1.144 |
| 6.36 | 0.759 | 0.711 | 0.624 | 0.717 |
| 7.20 | 0.799 | 0.722 | 0.618 | 0.643 |

Hop 75 takes the ion from the site of atom 34 in cell [0 −1 0] to that of atom 13. At the highest image its neighbours are Sn at 2.86, Sn at 2.94, Sn at 3.07, Pb at 3.62, Te at 3.81, Te at 3.87 Å. The tries that converged had saddles at 1.487, 1.505 and 1.488 eV.

| Path (Å) | x | y | z | Energy (eV) |
| --- | --- | --- | --- | --- |
| 0.00 | 0.826 | -0.045 | 0.903 | 0.675 |
| 0.92 | 0.777 | -0.019 | 0.893 | 0.853 |
| 1.83 | 0.693 | 0.023 | 0.871 | 1.339 |
| 2.74 | 0.634 | 0.070 | 0.845 | 1.487 |
| 3.63 | 0.556 | 0.100 | 0.822 | 1.443 |
| 4.52 | 0.487 | 0.131 | 0.800 | 1.336 |
| 5.40 | 0.394 | 0.154 | 0.777 | 1.075 |
| 6.28 | 0.353 | 0.162 | 0.770 | 0.860 |
| 7.15 | 0.320 | 0.165 | 0.766 | 0.680 |

Hop 76 takes the ion from the site of atom 34 in cell [−1 −1 0] to that of atom 13. At the highest image its neighbours are Sn at 2.86, Sn at 2.92, Sn at 3.09, Sn at 3.62, Te at 3.77, Te at 3.86 Å. The tries that converged had saddles at 1.581, 1.580 and 1.581 eV.

| Path (Å) | x | y | z | Energy (eV) |
| --- | --- | --- | --- | --- |
| 0.00 | -0.182 | -0.044 | 0.903 | 0.675 |
| 0.82 | -0.160 | -0.041 | 0.899 | 0.720 |
| 1.64 | -0.082 | -0.014 | 0.886 | 1.089 |
| 2.46 | 0.014 | 0.017 | 0.864 | 1.503 |
| 3.28 | 0.120 | 0.043 | 0.839 | 1.580 |
| 4.15 | 0.187 | 0.078 | 0.816 | 1.516 |
| 5.02 | 0.252 | 0.119 | 0.790 | 1.133 |
| 5.87 | 0.311 | 0.152 | 0.771 | 0.729 |
| 6.71 | 0.329 | 0.165 | 0.766 | 0.681 |

Hop 77 takes the ion from the site of atom 23 in cell [−1 0 0] to that of atom 19. At the highest image its neighbours are Sn at 2.86, Sn at 3.04, Pb at 3.17, Pb at 3.24, Te at 3.79, Sn at 3.79 Å. The tries that converged had saddles at 1.362, 1.361 and 1.422 eV.

| Path (Å) | x | y | z | Energy (eV) |
| --- | --- | --- | --- | --- |
| 0.00 | -0.236 | 0.527 | 0.181 | 0.746 |
| 1.26 | -0.201 | 0.521 | 0.180 | 0.833 |
| 2.52 | -0.163 | 0.514 | 0.172 | 1.081 |
| 3.78 | -0.024 | 0.491 | 0.144 | 1.266 |
| 5.02 | 0.088 | 0.467 | 0.116 | 1.361 |
| 6.04 | 0.170 | 0.438 | 0.091 | 1.186 |
| 7.07 | 0.260 | 0.415 | 0.064 | 0.577 |
| 8.09 | 0.301 | 0.407 | 0.051 | 0.397 |
| 9.11 | 0.304 | 0.407 | 0.049 | 0.337 |

Hop 78 takes the ion from the site of atom 25 in cell [0 0 0] to that of atom 22. At the highest image its neighbours are Sn at 2.87, Sn at 2.96, Sn at 3.13, Pb at 3.30, Te at 3.82, Te at 3.86 Å. The tries that converged had saddles at 1.511, 1.511 and 1.581 eV.

| Path (Å) | x | y | z | Energy (eV) |
| --- | --- | --- | --- | --- |
| 0.00 | 0.826 | 0.626 | 0.904 | 0.643 |
| 0.98 | 0.821 | 0.620 | 0.901 | 0.683 |
| 1.96 | 0.784 | 0.604 | 0.894 | 0.988 |
| 2.93 | 0.701 | 0.573 | 0.871 | 1.455 |
| 3.90 | 0.626 | 0.548 | 0.843 | 1.511 |
| 4.94 | 0.540 | 0.533 | 0.819 | 1.467 |
| 5.97 | 0.436 | 0.519 | 0.794 | 1.370 |
| 7.01 | 0.352 | 0.509 | 0.770 | 0.773 |
| 8.04 | 0.319 | 0.507 | 0.765 | 0.721 |

Hop 79 takes the ion from the site of atom 30 in cell [0 1 0] to that of atom 21. At the highest image its neighbours are Te at 2.80, Te at 3.05, Sn at 3.18, Te at 3.42, Sr at 3.97, Sr at 4.04 Å. The tries that converged had saddles at 1.108, 1.108 and 1.108 eV.

| Path (Å) | x | y | z | Energy (eV) |
| --- | --- | --- | --- | --- |
| 0.00 | 0.323 | 1.138 | 0.337 | 0.045 |
| 0.83 | 0.303 | 1.121 | 0.333 | 0.228 |
| 1.66 | 0.298 | 1.089 | 0.330 | 0.675 |
| 2.47 | 0.317 | 1.034 | 0.331 | 1.025 |
| 3.28 | 0.314 | 0.983 | 0.333 | 1.108 |
| 4.13 | 0.314 | 0.928 | 0.330 | 1.032 |
| 4.97 | 0.298 | 0.874 | 0.328 | 0.671 |
| 5.79 | 0.304 | 0.837 | 0.332 | 0.211 |
| 6.60 | 0.323 | 0.817 | 0.336 | 0.036 |

Hop 80 takes the ion from the site of atom 36 in cell [0 0 0] to that of atom 18. At the highest image its neighbours are Te at 2.86, Te at 2.89, Te at 2.98, Te at 3.21, Te at 3.39, Te at 3.85 Å.

| Path (Å) | x | y | z | Energy (eV) |
| --- | --- | --- | --- | --- |
| 0.00 | 0.370 | 0.553 | 0.617 | 0.376 |
| 0.59 | 0.384 | 0.567 | 0.618 | 0.451 |
| 1.19 | 0.379 | 0.594 | 0.619 | 0.838 |
| 1.78 | 0.364 | 0.629 | 0.620 | 1.541 |
| 2.39 | 0.350 | 0.663 | 0.622 | 2.079 |
| 2.99 | 0.338 | 0.701 | 0.625 | 2.166 |
| 4.19 | 0.355 | 0.770 | 0.621 | 1.920 |
| 5.38 | 0.386 | 0.842 | 0.622 | 0.786 |
| 6.58 | 0.372 | 0.884 | 0.619 | 0.384 |

Hop 81 takes the ion from the site of atom 32 in cell [−1 0 0] to that of atom 28. At the highest image its neighbours are Sn at 2.79, Sn at 3.02, Pb at 3.25, Sn at 3.61, Te at 3.76, Te at 3.80 Å. The tries that converged had saddles at 1.371 and 1.371 eV.

| Path (Å) | x | y | z | Energy (eV) |
| --- | --- | --- | --- | --- |
| 0.00 | -0.230 | 0.863 | 0.181 | 0.752 |
| 0.96 | -0.204 | 0.856 | 0.180 | 0.792 |
| 1.92 | -0.159 | 0.847 | 0.172 | 0.930 |
| 2.87 | -0.059 | 0.827 | 0.150 | 1.238 |
| 3.80 | 0.061 | 0.820 | 0.123 | 1.371 |
| 4.90 | 0.170 | 0.785 | 0.095 | 1.217 |
| 5.99 | 0.260 | 0.753 | 0.066 | 0.554 |
| 7.07 | 0.308 | 0.738 | 0.051 | 0.376 |
| 8.14 | 0.299 | 0.739 | 0.051 | 0.361 |

Hop 82 takes the ion from the site of atom 25 in cell [−1 0 0] to that of atom 22. At the highest image its neighbours are Sn at 2.83, Sn at 2.96, Sn at 3.06, Te at 3.80, Sn at 3.81, Sn at 3.92 Å. The tries that converged had saddles at 1.591, 1.572 and 1.571 eV.

| Path (Å) | x | y | z | Energy (eV) |
| --- | --- | --- | --- | --- |
| 0.00 | -0.186 | 0.626 | 0.903 | 0.643 |
| 0.73 | -0.167 | 0.622 | 0.899 | 0.692 |
| 1.46 | -0.095 | 0.604 | 0.888 | 1.029 |
| 2.20 | -0.009 | 0.588 | 0.870 | 1.446 |
| 2.94 | 0.084 | 0.577 | 0.847 | 1.571 |
| 3.89 | 0.173 | 0.560 | 0.822 | 1.518 |
| 4.84 | 0.247 | 0.537 | 0.796 | 1.404 |
| 5.79 | 0.302 | 0.521 | 0.773 | 0.828 |
| 6.75 | 0.327 | 0.510 | 0.764 | 0.721 |

Hop 83 takes the ion from the site of atom 28 in cell [1 0 0] to that of atom 23. At the highest image its neighbours are Sn at 2.86, Sn at 3.04, Pb at 3.18, Pb at 3.24, Te at 3.78, Sn at 3.80 Å. The tries that converged had saddles at 1.378, 1.373 and 1.435 eV.

| Path (Å) | x | y | z | Energy (eV) |
| --- | --- | --- | --- | --- |
| 0.00 | 1.309 | 0.742 | 0.048 | 0.337 |
| 1.41 | 1.304 | 0.739 | 0.052 | 0.414 |
| 2.82 | 1.212 | 0.699 | 0.080 | 0.954 |
| 4.23 | 1.094 | 0.635 | 0.116 | 1.373 |
| 5.26 | 0.998 | 0.602 | 0.138 | 1.299 |
| 6.31 | 0.881 | 0.567 | 0.164 | 1.231 |
| 7.36 | 0.797 | 0.539 | 0.179 | 0.976 |
| 8.44 | 0.785 | 0.537 | 0.180 | 0.868 |
| 9.52 | 0.766 | 0.530 | 0.181 | 0.751 |

Hop 84 takes the ion from the site of atom 31 in cell [0 0 0] to that of atom 22. At the highest image its neighbours are Sn at 2.80, Sn at 2.81, Te at 3.60, Te at 3.61, Te at 3.79, Te at 3.91 Å. The tries that converged had saddles at 1.655, 1.656 and 1.654 eV.

| Path (Å) | x | y | z | Energy (eV) |
| --- | --- | --- | --- | --- |
| 0.00 | 0.331 | 0.839 | 0.764 | 0.641 |
| 0.70 | 0.329 | 0.811 | 0.763 | 0.774 |
| 1.40 | 0.328 | 0.768 | 0.760 | 1.262 |
| 2.11 | 0.331 | 0.722 | 0.756 | 1.595 |
| 2.81 | 0.330 | 0.674 | 0.752 | 1.654 |
| 3.50 | 0.331 | 0.623 | 0.756 | 1.567 |
| 4.19 | 0.329 | 0.576 | 0.761 | 1.186 |
| 4.87 | 0.328 | 0.534 | 0.763 | 0.738 |
| 5.54 | 0.331 | 0.508 | 0.765 | 0.626 |

Hop 85 takes the ion from the site of atom 38 in cell [0 0 0] to that of atom 29. At the highest image its neighbours are Te at 2.73, Te at 2.97, Pb at 3.38, Sn at 3.55, Te at 3.75, Te at 3.79 Å. The tries that converged had saddles at 1.587, 1.587 and 1.587 eV.

| Path (Å) | x | y | z | Energy (eV) |
| --- | --- | --- | --- | --- |
| 0.00 | 0.883 | 0.378 | 0.618 | 0.002 |
| 0.75 | 0.873 | 0.353 | 0.620 | 0.205 |
| 1.48 | 0.851 | 0.315 | 0.623 | 0.844 |
| 2.20 | 0.829 | 0.265 | 0.630 | 1.319 |
| 2.92 | 0.831 | 0.216 | 0.637 | 1.587 |
| 3.67 | 0.826 | 0.165 | 0.634 | 1.367 |
| 4.43 | 0.845 | 0.118 | 0.628 | 0.874 |
| 5.17 | 0.870 | 0.080 | 0.623 | 0.178 |
| 5.90 | 0.880 | 0.057 | 0.620 | 0.000 |

Hop 86 takes the ion from the site of atom 31 in cell [0 −1 0] to that of atom 13. At the highest image its neighbours are Sn at 2.78, Sn at 2.83, Te at 3.55, Te at 3.66, Te at 3.79, Te at 3.91 Å. The tries that converged had saddles at 1.695, 1.695 and 1.695 eV.

| Path (Å) | x | y | z | Energy (eV) |
| --- | --- | --- | --- | --- |
| 0.00 | 0.335 | -0.165 | 0.764 | 0.674 |
| 0.80 | 0.341 | -0.155 | 0.763 | 0.696 |
| 1.59 | 0.334 | -0.112 | 0.761 | 1.107 |
| 2.40 | 0.327 | -0.057 | 0.757 | 1.590 |
| 3.20 | 0.328 | 0.001 | 0.752 | 1.695 |
| 4.06 | 0.327 | 0.060 | 0.757 | 1.561 |
| 4.94 | 0.333 | 0.116 | 0.763 | 0.993 |
| 5.84 | 0.336 | 0.157 | 0.765 | 0.651 |
| 6.73 | 0.324 | 0.166 | 0.766 | 0.626 |

Hop 87 takes the ion from the site of atom 34 in cell [0 0 0] to that of atom 31. At the highest image its neighbours are Sn at 2.84, Sn at 2.95, Sn at 3.02, Sn at 3.80, Te at 3.83, Te at 3.91 Å. The tries that converged had saddles at 1.549, 1.549 and 1.549 eV.

| Path (Å) | x | y | z | Energy (eV) |
| --- | --- | --- | --- | --- |
| 0.00 | 0.822 | 0.958 | 0.903 | 0.626 |
| 0.70 | 0.794 | 0.956 | 0.899 | 0.664 |
| 1.41 | 0.725 | 0.937 | 0.888 | 0.996 |
| 2.12 | 0.649 | 0.920 | 0.870 | 1.410 |
| 2.85 | 0.564 | 0.909 | 0.848 | 1.549 |
| 3.80 | 0.467 | 0.893 | 0.823 | 1.507 |
| 4.75 | 0.411 | 0.873 | 0.803 | 1.468 |
| 5.70 | 0.353 | 0.853 | 0.776 | 0.860 |
| 6.65 | 0.327 | 0.835 | 0.764 | 0.680 |

Hop 88 takes the ion from the site of atom 35 in cell [0 0 0] to that of atom 26. At the highest image its neighbours are Te at 2.84, Te at 2.86, Sr at 3.14, Te at 3.70, Pb at 4.35, Pb at 4.39 Å. The tries that converged had saddles at 1.803, 1.688 and 1.688 eV.

| Path (Å) | x | y | z | Energy (eV) |
| --- | --- | --- | --- | --- |
| 0.00 | 0.798 | 0.634 | 0.336 | 0.159 |
| 1.27 | 0.801 | 0.639 | 0.336 | 0.160 |
| 2.54 | 0.786 | 0.635 | 0.336 | 0.223 |
| 3.81 | 0.793 | 0.579 | 0.342 | 1.208 |
| 5.07 | 0.809 | 0.494 | 0.344 | 1.688 |
| 6.45 | 0.795 | 0.398 | 0.344 | 1.185 |
| 7.84 | 0.778 | 0.341 | 0.339 | 0.218 |
| 9.23 | 0.789 | 0.326 | 0.337 | 0.179 |
| 10.62 | 0.796 | 0.320 | 0.338 | 0.155 |

Hop 89 takes the ion from the site of atom 19 in cell [1 0 0] to that of atom 14. At the highest image its neighbours are Sn at 2.86, Sn at 3.06, Sn at 3.10, Pb at 3.21, Te at 3.72, Te at 3.84 Å. The tries that converged had saddles at 1.332, 1.417 and 1.331 eV.

| Path (Å) | x | y | z | Energy (eV) |
| --- | --- | --- | --- | --- |
| 0.00 | 1.304 | 0.408 | 0.052 | 0.354 |
| 1.34 | 1.310 | 0.408 | 0.051 | 0.371 |
| 2.70 | 1.215 | 0.362 | 0.082 | 0.891 |
| 4.07 | 1.108 | 0.296 | 0.117 | 1.331 |
| 5.06 | 1.012 | 0.267 | 0.138 | 1.268 |
| 6.06 | 0.894 | 0.233 | 0.164 | 1.215 |
| 7.09 | 0.823 | 0.209 | 0.178 | 1.028 |
| 8.10 | 0.792 | 0.201 | 0.182 | 0.795 |
| 9.12 | 0.769 | 0.194 | 0.182 | 0.746 |

Hop 90 takes the ion from the site of atom 31 in cell [0 0 0] to that of atom 20. At the highest image its neighbours are Sn at 2.77, Te at 3.10, Te at 3.15, Te at 3.65, Sn at 3.79, Te at 3.95 Å. The tries that converged had saddles at 1.408, 1.409 and 1.437 eV.

| Path (Å) | x | y | z | Energy (eV) |
| --- | --- | --- | --- | --- |
| 0.00 | 0.329 | 0.837 | 0.766 | 0.020 |
| 0.97 | 0.338 | 0.823 | 0.763 | 0.100 |
| 1.94 | 0.357 | 0.815 | 0.758 | 0.405 |
| 2.91 | 0.434 | 0.781 | 0.736 | 1.060 |
| 3.86 | 0.501 | 0.745 | 0.710 | 1.343 |
| 4.82 | 0.590 | 0.721 | 0.681 | 1.408 |
| 5.81 | 0.686 | 0.720 | 0.648 | 1.124 |
| 6.79 | 0.769 | 0.720 | 0.623 | 0.690 |
| 7.77 | 0.802 | 0.714 | 0.618 | 0.626 |

Hop 91 takes the ion from the site of atom 31 in cell [0 0 0] to that of atom 25. At the highest image its neighbours are Sn at 2.84, Sn at 2.95, Sn at 3.05, Sn at 3.70, Te at 3.79, Te at 3.88 Å. The tries that converged had saddles at 1.547, 1.523 and 1.524 eV.

| Path (Å) | x | y | z | Energy (eV) |
| --- | --- | --- | --- | --- |
| 0.00 | 0.322 | 0.838 | 0.765 | 0.721 |
| 1.02 | 0.353 | 0.834 | 0.768 | 0.797 |
| 2.06 | 0.384 | 0.829 | 0.773 | 1.020 |
| 3.10 | 0.479 | 0.804 | 0.796 | 1.377 |
| 4.13 | 0.557 | 0.769 | 0.821 | 1.492 |
| 5.14 | 0.642 | 0.732 | 0.847 | 1.523 |
| 6.21 | 0.718 | 0.677 | 0.879 | 1.225 |
| 7.29 | 0.813 | 0.631 | 0.899 | 0.680 |
| 8.37 | 0.825 | 0.621 | 0.904 | 0.626 |

Hop 92 takes the ion from the site of atom 32 in cell [0 −1 0] to that of atom 14. At the highest image its neighbours are Te at 2.87, Sn at 3.00, Sn at 3.15, Sn at 3.42, Te at 3.88, Sn at 3.98 Å. The tries that converged had saddles at 1.283, 1.283 and 1.276 eV.

| Path (Å) | x | y | z | Energy (eV) |
| --- | --- | --- | --- | --- |
| 0.00 | 0.776 | -0.136 | 0.180 | 0.355 |
| 1.05 | 0.796 | -0.130 | 0.181 | 0.367 |
| 2.10 | 0.863 | -0.085 | 0.173 | 0.754 |
| 3.16 | 0.931 | -0.022 | 0.159 | 1.276 |
| 4.19 | 0.939 | 0.041 | 0.163 | 1.240 |
| 5.22 | 0.942 | 0.105 | 0.161 | 1.266 |
| 6.23 | 0.863 | 0.150 | 0.176 | 0.726 |
| 7.23 | 0.797 | 0.186 | 0.183 | 0.378 |
| 8.23 | 0.772 | 0.196 | 0.182 | 0.361 |

Hop 93 takes the ion from the site of atom 34 in cell [−1 0 0] to that of atom 31. At the highest image its neighbours are Sn at 2.85, Sn at 2.93, Sn at 3.02, Sn at 3.71, Te at 3.79, Te at 3.88 Å. The tries that converged had saddles at 1.519, 1.583 and 1.579 eV.

| Path (Å) | x | y | z | Energy (eV) |
| --- | --- | --- | --- | --- |
| 0.00 | -0.184 | 0.959 | 0.903 | 0.626 |
| 0.78 | -0.159 | 0.954 | 0.898 | 0.692 |
| 1.56 | -0.080 | 0.932 | 0.884 | 1.086 |
| 2.34 | 0.007 | 0.917 | 0.861 | 1.438 |
| 3.11 | 0.102 | 0.905 | 0.839 | 1.519 |
| 4.13 | 0.198 | 0.887 | 0.812 | 1.461 |
| 5.14 | 0.277 | 0.862 | 0.783 | 1.243 |
| 6.14 | 0.315 | 0.848 | 0.769 | 0.858 |
| 7.13 | 0.332 | 0.835 | 0.764 | 0.680 |

Hop 94 takes the ion from the site of atom 31 in cell [1 0 0] to that of atom 25. At the highest image its neighbours are Sn at 2.83, Sn at 2.97, Sn at 3.19, Sn at 3.36, Te at 3.74, Te at 3.82 Å. The tries that converged had saddles at 1.640, 1.652 and 1.648 eV.

| Path (Å) | x | y | z | Energy (eV) |
| --- | --- | --- | --- | --- |
| 0.00 | 1.327 | 0.837 | 0.764 | 0.721 |
| 0.92 | 1.299 | 0.820 | 0.771 | 0.803 |
| 1.82 | 1.232 | 0.784 | 0.796 | 1.342 |
| 2.71 | 1.165 | 0.740 | 0.823 | 1.611 |
| 3.59 | 1.106 | 0.701 | 0.847 | 1.640 |
| 4.38 | 1.007 | 0.676 | 0.870 | 1.493 |
| 5.17 | 0.909 | 0.647 | 0.889 | 1.005 |
| 5.96 | 0.830 | 0.623 | 0.900 | 0.665 |
| 6.73 | 0.815 | 0.622 | 0.903 | 0.626 |

Hop 95 takes the ion from the site of atom 24 in cell [0 0 0] to that of atom 15. At the highest image its neighbours are Sr at 3.06, Sr at 3.08, Te at 3.17, Te at 3.21, Te at 3.50, Te at 3.59 Å.

| Path (Å) | x | y | z | Energy (eV) |
| --- | --- | --- | --- | --- |
| 0.00 | 0.336 | 0.925 | 0.493 | 0.567 |
| 1.25 | 0.337 | 0.902 | 0.496 | 0.866 |
| 2.48 | 0.332 | 0.841 | 0.506 | 1.985 |
| 3.71 | 0.331 | 0.754 | 0.518 | 2.924 |
| 4.76 | 0.329 | 0.685 | 0.508 | 2.233 |
| 5.82 | 0.339 | 0.628 | 0.498 | 1.127 |
| 6.87 | 0.344 | 0.602 | 0.494 | 0.639 |
| 7.90 | 0.349 | 0.595 | 0.492 | 0.467 |
| 8.94 | 0.351 | 0.591 | 0.490 | 0.343 |

Hop 96 takes the ion from the site of atom 29 in cell [−1 0 0] to that of atom 13. At the highest image its neighbours are Sn at 2.84, Te at 2.87, Te at 3.35, Te at 3.78, Te at 3.96, Te at 3.97 Å. The tries that converged had saddles at 1.408, 1.407 and 1.408 eV.

| Path (Å) | x | y | z | Energy (eV) |
| --- | --- | --- | --- | --- |
| 0.00 | -0.164 | 0.049 | 0.618 | 0.673 |
| 0.94 | -0.135 | 0.054 | 0.620 | 0.724 |
| 1.88 | -0.047 | 0.065 | 0.642 | 1.123 |
| 2.83 | 0.045 | 0.069 | 0.676 | 1.407 |
| 3.71 | 0.132 | 0.083 | 0.704 | 1.298 |
| 4.60 | 0.196 | 0.112 | 0.731 | 1.040 |
| 5.50 | 0.258 | 0.136 | 0.752 | 0.415 |
| 6.40 | 0.305 | 0.153 | 0.765 | 0.033 |
| 7.29 | 0.330 | 0.166 | 0.767 | 0.003 |

Hop 97 takes the ion from the site of atom 22 in cell [−1 0 0] to that of atom 22. At the highest image its neighbours are Sn at 2.73, Pb at 2.97, Te at 3.43, Te at 3.71, Te at 3.76, Te at 3.88 Å. The tries that converged had saddles at 1.772, 1.764 and 1.763 eV.

| Path (Å) | x | y | z | Energy (eV) |
| --- | --- | --- | --- | --- |
| 0.00 | -0.671 | 0.510 | 0.764 | 0.641 |
| 0.75 | -0.601 | 0.506 | 0.764 | 0.742 |
| 1.50 | -0.469 | 0.511 | 0.762 | 1.206 |
| 2.25 | -0.318 | 0.516 | 0.757 | 1.637 |
| 3.00 | -0.161 | 0.521 | 0.751 | 1.763 |
| 3.74 | -0.005 | 0.517 | 0.756 | 1.619 |
| 4.48 | 0.142 | 0.511 | 0.761 | 1.140 |
| 5.22 | 0.269 | 0.506 | 0.763 | 0.710 |
| 5.95 | 0.331 | 0.510 | 0.764 | 0.643 |

Hop 98 takes the ion from the site of atom 27 in cell [−1 0 0] to that of atom 27. At the highest image its neighbours are Te at 2.82, Te at 2.94, Te at 3.05, Te at 3.14, Te at 3.49, Te at 3.84 Å.

| Path (Å) | x | y | z | Energy (eV) |
| --- | --- | --- | --- | --- |
| 0.00 | -0.706 | 0.218 | 0.616 | 0.503 |
| 1.02 | -0.645 | 0.204 | 0.619 | 0.376 |
| 2.02 | -0.513 | 0.202 | 0.622 | 0.895 |
| 3.00 | -0.330 | 0.213 | 0.621 | 1.803 |
| 3.97 | -0.160 | 0.222 | 0.624 | 2.149 |
| 4.75 | -0.007 | 0.230 | 0.621 | 2.004 |
| 5.54 | 0.134 | 0.236 | 0.619 | 1.237 |
| 6.33 | 0.268 | 0.237 | 0.619 | 0.523 |
| 7.12 | 0.340 | 0.230 | 0.618 | 0.364 |

Hop 99 takes the ion from the site of atom 31 in cell [−1 0 0] to that of atom 31. At the highest image its neighbours are Sn at 2.79, Sn at 2.83, Te at 3.48, Te at 3.72, Te at 3.83, Te at 3.86 Å. The tries that converged had saddles at 1.695, 1.693 and 1.694 eV.

| Path (Å) | x | y | z | Energy (eV) |
| --- | --- | --- | --- | --- |
| 0.00 | -0.673 | 0.837 | 0.764 | 0.627 |
| 0.71 | -0.596 | 0.837 | 0.764 | 0.742 |
| 1.42 | -0.466 | 0.835 | 0.762 | 1.209 |
| 2.13 | -0.321 | 0.835 | 0.758 | 1.587 |
| 2.86 | -0.168 | 0.836 | 0.753 | 1.693 |
| 3.55 | -0.022 | 0.835 | 0.756 | 1.619 |
| 4.25 | 0.121 | 0.835 | 0.760 | 1.232 |
| 4.96 | 0.251 | 0.836 | 0.763 | 0.749 |
| 5.69 | 0.333 | 0.837 | 0.764 | 0.626 |

Hop 100 takes the ion from the site of atom 38 in cell [−1 0 0] to that of atom 38. At the highest image its neighbours are Te at 2.83, Te at 2.83, Pb at 3.39, Pb at 3.43, Te at 3.86, Te at 3.87 Å. The tries that converged had saddles at 1.389, 1.388 and 1.389 eV.

| Path (Å) | x | y | z | Energy (eV) |
| --- | --- | --- | --- | --- |
| 0.00 | -0.158 | 0.386 | 0.618 | 0.002 |
| 0.70 | -0.066 | 0.378 | 0.619 | 0.143 |
| 1.41 | 0.055 | 0.376 | 0.624 | 0.733 |
| 2.13 | 0.184 | 0.379 | 0.629 | 1.263 |
| 2.85 | 0.328 | 0.379 | 0.634 | 1.388 |
| 3.59 | 0.475 | 0.382 | 0.628 | 1.246 |
| 4.32 | 0.616 | 0.390 | 0.623 | 0.772 |
| 5.06 | 0.737 | 0.390 | 0.619 | 0.162 |
| 5.79 | 0.838 | 0.380 | 0.618 | 0.000 |

Hop 101 takes the ion from the site of atom 13 in cell [−1 0 0] to that of atom 13. At the highest image its neighbours are Sn at 2.73, Pb at 2.98, Te at 3.41, Te at 3.70, Te at 3.75, Te at 3.88 Å. The tries that converged had saddles at 1.812, 1.811 and 1.811 eV.

| Path (Å) | x | y | z | Energy (eV) |
| --- | --- | --- | --- | --- |
| 0.00 | -0.673 | 0.165 | 0.765 | 0.674 |
| 0.82 | -0.635 | 0.166 | 0.765 | 0.690 |
| 1.64 | -0.517 | 0.164 | 0.763 | 1.019 |
| 2.46 | -0.359 | 0.161 | 0.757 | 1.615 |
| 3.26 | -0.191 | 0.161 | 0.750 | 1.811 |
| 4.07 | -0.023 | 0.161 | 0.757 | 1.674 |
| 4.88 | 0.139 | 0.162 | 0.762 | 1.225 |
| 5.69 | 0.282 | 0.167 | 0.765 | 0.753 |
| 6.51 | 0.328 | 0.165 | 0.765 | 0.676 |

Hop 102 takes the ion from the site of atom 14 in cell [−1 0 0] to that of atom 14. At the highest image its neighbours are Sn at 2.94, Pb at 3.11, Sn at 3.18, Sn at 3.40, Te at 3.60, Te at 3.62 Å. The tries that converged had saddles at 1.447, 1.446 and 1.446 eV.

| Path (Å) | x | y | z | Energy (eV) |
| --- | --- | --- | --- | --- |
| 0.00 | -0.228 | 0.196 | 0.182 | 0.355 |
| 0.84 | -0.150 | 0.192 | 0.181 | 0.469 |
| 1.69 | 0.011 | 0.191 | 0.174 | 1.019 |
| 2.52 | 0.184 | 0.191 | 0.166 | 1.381 |
| 3.37 | 0.360 | 0.189 | 0.165 | 1.446 |
| 4.16 | 0.520 | 0.190 | 0.172 | 1.262 |
| 4.93 | 0.664 | 0.191 | 0.178 | 0.647 |
| 5.71 | 0.745 | 0.194 | 0.181 | 0.384 |
| 6.50 | 0.768 | 0.194 | 0.182 | 0.355 |

Hop 103 takes the ion from the site of atom 15 in cell [−1 0 0] to that of atom 15. At the highest image its neighbours are Te at 2.80, Sr at 3.06, Sr at 3.07, Te at 3.50, Te at 3.58, Te at 3.62 Å.

| Path (Å) | x | y | z | Energy (eV) |
| --- | --- | --- | --- | --- |
| 0.00 | -0.648 | 0.593 | 0.493 | 0.567 |
| 0.94 | -0.606 | 0.593 | 0.493 | 0.661 |
| 1.88 | -0.477 | 0.593 | 0.496 | 1.383 |
| 2.81 | -0.297 | 0.593 | 0.502 | 2.448 |
| 3.73 | -0.115 | 0.592 | 0.510 | 2.864 |
| 4.58 | 0.053 | 0.593 | 0.506 | 2.506 |
| 5.42 | 0.209 | 0.594 | 0.499 | 1.235 |
| 6.25 | 0.310 | 0.593 | 0.494 | 0.646 |
| 7.08 | 0.353 | 0.594 | 0.492 | 0.561 |

Hop 104 takes the ion from the site of atom 16 in cell [−1 0 0] to that of atom 16. At the highest image its neighbours are Sn at 2.84, Sn at 2.84, Pb at 3.43, Pb at 3.54, Te at 3.77, Te at 3.79 Å. The tries that converged had saddles at 1.572, 1.572 and 1.572 eV.

| Path (Å) | x | y | z | Energy (eV) |
| --- | --- | --- | --- | --- |
| 0.00 | -0.184 | 0.289 | 0.906 | 0.665 |
| 0.68 | -0.103 | 0.289 | 0.905 | 0.795 |
| 1.37 | 0.024 | 0.289 | 0.901 | 1.226 |
| 2.05 | 0.161 | 0.290 | 0.896 | 1.519 |
| 2.71 | 0.302 | 0.292 | 0.890 | 1.572 |
| 3.42 | 0.450 | 0.290 | 0.895 | 1.540 |
| 4.12 | 0.592 | 0.288 | 0.901 | 1.272 |
| 4.83 | 0.726 | 0.288 | 0.904 | 0.817 |
| 5.55 | 0.817 | 0.289 | 0.906 | 0.665 |

Hop 105 takes the ion from the site of atom 17 in cell [−1 0 0] to that of atom 17. At the highest image its neighbours are Te at 2.84, Te at 3.04, Sn at 3.16, Te at 3.57, Sr at 3.72, Sr at 3.94 Å.

| Path (Å) | x | y | z | Energy (eV) |
| --- | --- | --- | --- | --- |
| 0.00 | -0.141 | 0.973 | 0.333 | 0.208 |
| 1.34 | -0.126 | 0.968 | 0.332 | 0.288 |
| 2.68 | -0.001 | 0.971 | 0.329 | 0.831 |
| 4.02 | 0.264 | 0.974 | 0.333 | 1.124 |
| 5.36 | 0.495 | 0.970 | 0.330 | 1.186 |
| 7.69 | 0.773 | 0.965 | 0.332 | 0.247 |
| 10.05 | 0.783 | 0.969 | 0.332 | 0.224 |
| 12.42 | 0.811 | 0.977 | 0.334 | 0.241 |
| 14.77 | 0.833 | 0.981 | 0.335 | 0.121 |

Hop 106 takes the ion from the site of atom 18 in cell [−1 0 0] to that of atom 18. At the highest image its neighbours are Te at 2.83, Te at 2.92, Te at 3.04, Te at 3.17, Te at 3.46, Te at 3.80 Å.

| Path (Å) | x | y | z | Energy (eV) |
| --- | --- | --- | --- | --- |
| 0.00 | -0.664 | 0.872 | 0.619 | 0.376 |
| 0.80 | -0.591 | 0.866 | 0.618 | 0.516 |
| 1.60 | -0.452 | 0.868 | 0.619 | 1.268 |
| 2.40 | -0.310 | 0.873 | 0.619 | 2.021 |
| 3.20 | -0.157 | 0.881 | 0.622 | 2.143 |
| 4.04 | -0.011 | 0.890 | 0.620 | 1.867 |
| 4.87 | 0.145 | 0.899 | 0.622 | 1.128 |
| 5.69 | 0.282 | 0.901 | 0.621 | 0.476 |
| 6.49 | 0.337 | 0.895 | 0.619 | 0.376 |

Hop 107 takes the ion from the site of atom 19 in cell [−1 0 0] to that of atom 19. At the highest image its neighbours are Sn at 2.82, Sn at 2.85, Sn at 3.31, Sn at 3.42, Te at 3.65, Te at 3.68 Å. The tries that converged had saddles at 1.902, 1.901 and 1.902 eV.

| Path (Å) | x | y | z | Energy (eV) |
| --- | --- | --- | --- | --- |
| 0.00 | -0.702 | 0.408 | 0.048 | 0.746 |
| 0.71 | -0.615 | 0.410 | 0.045 | 0.894 |
| 1.41 | -0.480 | 0.413 | 0.038 | 1.447 |
| 2.10 | -0.340 | 0.416 | 0.031 | 1.845 |
| 2.79 | -0.196 | 0.418 | 0.026 | 1.901 |
| 3.47 | -0.057 | 0.415 | 0.033 | 1.822 |
| 4.16 | 0.082 | 0.412 | 0.040 | 1.446 |
| 4.85 | 0.217 | 0.409 | 0.045 | 0.914 |
| 5.54 | 0.306 | 0.407 | 0.048 | 0.746 |

Hop 108 takes the ion from the site of atom 20 in cell [−1 0 0] to that of atom 20. At the highest image its neighbours are Te at 2.82, Te at 2.83, Sn at 3.39, Sn at 3.43, Te at 3.70, Te at 3.75 Å. The tries that converged had saddles at 1.519 and 1.511 eV.

| Path (Å) | x | y | z | Energy (eV) |
| --- | --- | --- | --- | --- |
| 0.00 | -0.166 | 0.721 | 0.620 | 0.007 |
| 0.71 | -0.072 | 0.712 | 0.622 | 0.144 |
| 1.42 | 0.048 | 0.708 | 0.629 | 0.724 |
| 2.12 | 0.177 | 0.708 | 0.635 | 1.358 |
| 2.82 | 0.322 | 0.709 | 0.640 | 1.511 |
| 3.57 | 0.475 | 0.712 | 0.634 | 1.354 |
| 4.31 | 0.614 | 0.720 | 0.628 | 0.815 |
| 5.06 | 0.740 | 0.720 | 0.622 | 0.164 |
| 5.79 | 0.833 | 0.714 | 0.619 | 0.006 |

Hop 109 takes the ion from the site of atom 21 in cell [−1 0 0] to that of atom 21. At the highest image its neighbours are Te at 2.80, Te at 2.86, Sr at 3.15, Te at 3.76, Pb at 4.39, Sn at 4.42 Å. The tries that converged had saddles at 1.631, 1.638 and 1.630 eV.

| Path (Å) | x | y | z | Energy (eV) |
| --- | --- | --- | --- | --- |
| 0.00 | -0.662 | 0.818 | 0.335 | 0.046 |
| 0.88 | -0.594 | 0.811 | 0.337 | 0.119 |
| 1.75 | -0.475 | 0.806 | 0.343 | 0.672 |
| 2.63 | -0.323 | 0.810 | 0.346 | 1.377 |
| 3.51 | -0.140 | 0.815 | 0.347 | 1.630 |
| 4.36 | 0.037 | 0.816 | 0.345 | 1.395 |
| 5.19 | 0.197 | 0.821 | 0.343 | 0.816 |
| 6.01 | 0.293 | 0.817 | 0.338 | 0.211 |
| 6.83 | 0.335 | 0.814 | 0.336 | 0.047 |

Hop 110 takes the ion from the site of atom 23 in cell [−1 0 0] to that of atom 23. At the highest image its neighbours are Sn at 3.05, Pb at 3.07, Pb at 3.08, Sn at 3.10, Te at 3.64, Te at 3.67 Å. The tries that converged had saddles at 1.421, 1.422 and 1.421 eV.

| Path (Å) | x | y | z | Energy (eV) |
| --- | --- | --- | --- | --- |
| 0.00 | -0.231 | 0.529 | 0.180 | 0.337 |
| 0.68 | -0.185 | 0.530 | 0.181 | 0.360 |
| 1.39 | -0.075 | 0.530 | 0.177 | 0.675 |
| 2.10 | 0.063 | 0.533 | 0.170 | 1.156 |
| 2.83 | 0.197 | 0.535 | 0.164 | 1.358 |
| 3.57 | 0.321 | 0.535 | 0.164 | 1.421 |
| 4.43 | 0.486 | 0.533 | 0.171 | 1.317 |
| 5.30 | 0.647 | 0.530 | 0.179 | 0.741 |
| 6.18 | 0.740 | 0.529 | 0.181 | 0.337 |

Hop 111 takes the ion from the site of atom 24 in cell [−1 0 0] to that of atom 24. At the highest image its neighbours are Te at 2.79, Sr at 3.06, Sr at 3.07, Te at 3.54, Te at 3.62, Te at 3.63 Å.

| Path (Å) | x | y | z | Energy (eV) |
| --- | --- | --- | --- | --- |
| 0.00 | -0.654 | 0.921 | 0.496 | 0.342 |
| 1.30 | -0.634 | 0.925 | 0.494 | 0.533 |
| 2.59 | -0.585 | 0.926 | 0.493 | 0.793 |
| 3.88 | -0.365 | 0.925 | 0.498 | 2.076 |
| 5.17 | -0.107 | 0.921 | 0.508 | 2.773 |
| 6.37 | 0.126 | 0.923 | 0.501 | 1.861 |
| 7.55 | 0.299 | 0.925 | 0.494 | 0.704 |
| 8.72 | 0.339 | 0.924 | 0.493 | 0.505 |
| 9.89 | 0.351 | 0.921 | 0.494 | 0.342 |

Hop 112 takes the ion from the site of atom 25 in cell [−1 0 0] to that of atom 25. At the highest image its neighbours are Sn at 2.84, Sn at 2.84, Sn at 3.38, Sn at 3.54, Te at 3.69, Te at 3.73 Å. The tries that converged had saddles at 1.739, 1.740 and 1.739 eV.

| Path (Å) | x | y | z | Energy (eV) |
| --- | --- | --- | --- | --- |
| 0.00 | -0.184 | 0.623 | 0.904 | 0.721 |
| 0.71 | -0.103 | 0.623 | 0.903 | 0.872 |
| 1.42 | 0.033 | 0.623 | 0.899 | 1.358 |
| 2.13 | 0.180 | 0.625 | 0.894 | 1.672 |
| 2.86 | 0.333 | 0.626 | 0.890 | 1.739 |
| 3.55 | 0.477 | 0.624 | 0.896 | 1.651 |
| 4.25 | 0.617 | 0.623 | 0.900 | 1.274 |
| 4.95 | 0.746 | 0.622 | 0.903 | 0.815 |
| 5.67 | 0.817 | 0.623 | 0.904 | 0.720 |

Hop 113 takes the ion from the site of atom 26 in cell [−1 0 0] to that of atom 26. At the highest image its neighbours are Te at 2.81, Te at 3.06, Pb at 3.26, Te at 3.33, Sr at 3.78, Sr at 4.00 Å. The tries that converged had saddles at 1.069 and 1.069 eV.

| Path (Å) | x | y | z | Energy (eV) |
| --- | --- | --- | --- | --- |
| 0.00 | -0.174 | 0.313 | 0.339 | 0.159 |
| 1.12 | -0.133 | 0.310 | 0.337 | 0.256 |
| 2.23 | -0.017 | 0.295 | 0.335 | 0.680 |
| 3.34 | 0.197 | 0.294 | 0.338 | 1.053 |
| 4.44 | 0.406 | 0.295 | 0.339 | 1.069 |
| 5.77 | 0.665 | 0.300 | 0.334 | 0.690 |
| 7.08 | 0.797 | 0.309 | 0.337 | 0.227 |
| 8.40 | 0.815 | 0.318 | 0.339 | 0.165 |
| 9.74 | 0.832 | 0.314 | 0.338 | 0.159 |

Hop 114 takes the ion from the site of atom 28 in cell [−1 0 0] to that of atom 28. At the highest image its neighbours are Sn at 2.83, Sn at 2.84, Sn at 3.27, Sn at 3.47, Te at 3.65, Te at 3.70 Å. The tries that converged had saddles at 1.882, 1.880 and 1.882 eV.

| Path (Å) | x | y | z | Energy (eV) |
| --- | --- | --- | --- | --- |
| 0.00 | -0.701 | 0.740 | 0.048 | 0.752 |
| 0.72 | -0.611 | 0.740 | 0.045 | 0.908 |
| 1.44 | -0.472 | 0.741 | 0.038 | 1.472 |
| 2.15 | -0.329 | 0.743 | 0.030 | 1.844 |
| 2.85 | -0.183 | 0.745 | 0.026 | 1.880 |
| 3.55 | -0.042 | 0.742 | 0.034 | 1.781 |
| 4.23 | 0.094 | 0.740 | 0.041 | 1.380 |
| 4.89 | 0.222 | 0.740 | 0.046 | 0.888 |
| 5.56 | 0.307 | 0.740 | 0.048 | 0.752 |

Hop 115 takes the ion from the site of atom 29 in cell [−1 0 0] to that of atom 29. At the highest image its neighbours are Te at 2.82, Te at 2.84, Sn at 3.38, Sn at 3.41, Te at 3.71, Te at 3.74 Å. The tries that converged had saddles at 1.480, 1.480 and 1.480 eV.

| Path (Å) | x | y | z | Energy (eV) |
| --- | --- | --- | --- | --- |
| 0.00 | -0.160 | 0.048 | 0.620 | 0.002 |
| 0.70 | -0.070 | 0.054 | 0.623 | 0.136 |
| 1.40 | 0.049 | 0.054 | 0.630 | 0.676 |
| 2.10 | 0.181 | 0.052 | 0.638 | 1.333 |
| 2.81 | 0.324 | 0.047 | 0.640 | 1.480 |
| 3.55 | 0.477 | 0.047 | 0.634 | 1.316 |
| 4.29 | 0.617 | 0.043 | 0.628 | 0.797 |
| 5.03 | 0.742 | 0.046 | 0.622 | 0.165 |
| 5.76 | 0.839 | 0.054 | 0.620 | 0.003 |

Hop 116 takes the ion from the site of atom 30 in cell [−1 0 0] to that of atom 30. At the highest image its neighbours are Te at 2.80, Te at 2.85, Sr at 3.14, Te at 3.71, Pb at 4.37, Sn at 4.40 Å. The tries that converged had saddles at 1.611, 1.611 and 1.611 eV.

| Path (Å) | x | y | z | Energy (eV) |
| --- | --- | --- | --- | --- |
| 0.00 | -0.657 | 0.139 | 0.336 | 0.034 |
| 0.83 | -0.581 | 0.145 | 0.338 | 0.138 |
| 1.67 | -0.464 | 0.145 | 0.343 | 0.728 |
| 2.49 | -0.318 | 0.138 | 0.345 | 1.383 |
| 3.30 | -0.148 | 0.134 | 0.346 | 1.611 |
| 4.11 | 0.022 | 0.133 | 0.345 | 1.378 |
| 4.91 | 0.179 | 0.130 | 0.344 | 0.836 |
| 5.70 | 0.279 | 0.137 | 0.339 | 0.234 |
| 6.47 | 0.339 | 0.142 | 0.337 | 0.034 |

Hop 117 takes the ion from the site of atom 32 in cell [−1 0 0] to that of atom 32. At the highest image its neighbours are Sn at 2.93, Pb at 3.11, Sn at 3.23, Sn at 3.44, Te at 3.57, Te at 3.58 Å. The tries that converged had saddles at 1.481, 1.480 and 1.480 eV.

| Path (Å) | x | y | z | Energy (eV) |
| --- | --- | --- | --- | --- |
| 0.00 | -0.230 | 0.864 | 0.180 | 0.360 |
| 0.87 | -0.160 | 0.868 | 0.180 | 0.446 |
| 1.73 | 0.001 | 0.873 | 0.174 | 0.988 |
| 2.58 | 0.177 | 0.879 | 0.166 | 1.398 |
| 3.42 | 0.352 | 0.882 | 0.164 | 1.480 |
| 4.23 | 0.518 | 0.877 | 0.170 | 1.283 |
| 5.02 | 0.667 | 0.871 | 0.176 | 0.635 |
| 5.83 | 0.748 | 0.866 | 0.180 | 0.392 |
| 6.63 | 0.768 | 0.865 | 0.181 | 0.361 |

Hop 118 takes the ion from the site of atom 33 in cell [−1 0 0] to that of atom 33. At the highest image its neighbours are Te at 2.79, Sr at 3.06, Sr at 3.07, Te at 3.48, Te at 3.60, Te at 3.62 Å.

| Path (Å) | x | y | z | Energy (eV) |
| --- | --- | --- | --- | --- |
| 0.00 | -0.659 | 0.258 | 0.493 | 0.529 |
| 0.76 | -0.608 | 0.258 | 0.494 | 0.663 |
| 1.52 | -0.508 | 0.256 | 0.499 | 1.275 |
| 2.29 | -0.365 | 0.253 | 0.505 | 2.496 |
| 3.05 | -0.215 | 0.250 | 0.508 | 2.818 |
| 3.95 | -0.035 | 0.252 | 0.500 | 2.424 |
| 4.85 | 0.143 | 0.254 | 0.495 | 1.448 |
| 5.74 | 0.280 | 0.257 | 0.493 | 0.689 |
| 6.62 | 0.338 | 0.258 | 0.493 | 0.529 |

Hop 119 takes the ion from the site of atom 34 in cell [−1 0 0] to that of atom 34. At the highest image its neighbours are Sn at 2.83, Sn at 2.84, Sn at 3.46, Sn at 3.58, Te at 3.69, Te at 3.72 Å. The tries that converged had saddles at 1.697, 1.696 and 1.696 eV.

| Path (Å) | x | y | z | Energy (eV) |
| --- | --- | --- | --- | --- |
| 0.00 | -0.184 | 0.957 | 0.904 | 0.680 |
| 0.67 | -0.108 | 0.957 | 0.902 | 0.807 |
| 1.34 | 0.018 | 0.957 | 0.899 | 1.265 |
| 2.03 | 0.159 | 0.958 | 0.895 | 1.611 |
| 2.73 | 0.309 | 0.961 | 0.889 | 1.696 |
| 3.43 | 0.456 | 0.959 | 0.894 | 1.640 |
| 4.12 | 0.598 | 0.958 | 0.899 | 1.320 |
| 4.82 | 0.731 | 0.958 | 0.902 | 0.833 |
| 5.51 | 0.816 | 0.957 | 0.904 | 0.681 |

Hop 120 takes the ion from the site of atom 35 in cell [−1 0 0] to that of atom 35. At the highest image its neighbours are Te at 2.81, Te at 3.06, Pb at 3.24, Te at 3.41, Sr at 3.75, Sr at 3.98 Å. The tries that converged had saddles at 1.099 and 1.104 eV.

| Path (Å) | x | y | z | Energy (eV) |
| --- | --- | --- | --- | --- |
| 0.00 | -0.169 | 0.641 | 0.338 | 0.156 |
| 1.10 | -0.130 | 0.647 | 0.336 | 0.269 |
| 2.21 | -0.008 | 0.663 | 0.334 | 0.690 |
| 3.32 | 0.211 | 0.662 | 0.337 | 1.064 |
| 4.44 | 0.424 | 0.660 | 0.337 | 1.099 |
| 5.45 | 0.623 | 0.661 | 0.331 | 0.867 |
| 6.47 | 0.757 | 0.654 | 0.333 | 0.352 |
| 7.50 | 0.811 | 0.644 | 0.336 | 0.207 |
| 8.54 | 0.836 | 0.642 | 0.337 | 0.156 |

Hop 121 takes the ion from the site of atom 36 in cell [−1 0 0] to that of atom 36. At the highest image its neighbours are Te at 2.83, Te at 2.93, Te at 3.08, Te at 3.10, Te at 3.36, Te at 3.77 Å.

| Path (Å) | x | y | z | Energy (eV) |
| --- | --- | --- | --- | --- |
| 0.00 | -0.664 | 0.563 | 0.618 | 0.384 |
| 0.77 | -0.593 | 0.569 | 0.619 | 0.528 |
| 1.54 | -0.460 | 0.567 | 0.619 | 1.261 |
| 2.31 | -0.324 | 0.561 | 0.619 | 1.999 |
| 3.11 | -0.172 | 0.552 | 0.622 | 2.157 |
| 3.92 | -0.031 | 0.543 | 0.621 | 1.945 |
| 4.76 | 0.125 | 0.533 | 0.622 | 1.267 |
| 5.61 | 0.270 | 0.531 | 0.620 | 0.543 |
| 6.47 | 0.339 | 0.541 | 0.618 | 0.383 |

Hop 122 takes the ion from the site of atom 37 in cell [−1 0 0] to that of atom 37. At the highest image its neighbours are Sn at 2.83, Sn at 2.85, Sn at 3.27, Sn at 3.51, Te at 3.66, Te at 3.69 Å.

| Path (Å) | x | y | z | Energy (eV) |
| --- | --- | --- | --- | --- |
| 0.00 | -0.704 | 0.073 | 0.050 | 0.807 |
| 0.74 | -0.665 | 0.074 | 0.048 | 0.840 |
| 1.48 | -0.549 | 0.075 | 0.041 | 1.213 |
| 2.22 | -0.404 | 0.077 | 0.033 | 1.809 |
| 2.96 | -0.250 | 0.079 | 0.026 | 1.996 |
| 3.75 | -0.089 | 0.078 | 0.031 | 1.934 |
| 4.54 | 0.069 | 0.075 | 0.040 | 1.574 |
| 5.34 | 0.224 | 0.074 | 0.047 | 0.964 |
| 6.15 | 0.305 | 0.073 | 0.049 | 0.807 |

Hop 123 takes the ion from the site of atom 39 in cell [−1 0 0] to that of atom 39. At the highest image its neighbours are Te at 2.81, Te at 2.87, Sr at 3.14, Te at 3.70, Pb at 4.39, Pb at 4.43 Å. The tries that converged had saddles at 1.712, 1.712 and 1.713 eV.

| Path (Å) | x | y | z | Energy (eV) |
| --- | --- | --- | --- | --- |
| 0.00 | -0.622 | 0.482 | 0.337 | 0.074 |
| 0.78 | -0.569 | 0.476 | 0.339 | 0.205 |
| 1.57 | -0.464 | 0.472 | 0.343 | 0.848 |
| 2.37 | -0.325 | 0.474 | 0.345 | 1.505 |
| 3.18 | -0.157 | 0.478 | 0.345 | 1.712 |
| 4.06 | 0.022 | 0.482 | 0.344 | 1.454 |
| 4.95 | 0.195 | 0.488 | 0.342 | 0.805 |
| 5.85 | 0.290 | 0.480 | 0.338 | 0.231 |
| 6.75 | 0.365 | 0.474 | 0.338 | 0.075 |

Hop 124 takes the ion from the site of atom 19 in cell [1 0 1] to that of atom 16. At the highest image its neighbours are Sn at 2.80, Sn at 2.95, Sn at 3.22, Te at 3.80, Sn at 3.88, Te at 3.92 Å. The tries that converged had saddles at 1.689, 1.698 and 1.699 eV.

| Path (Å) | x | y | z | Energy (eV) |
| --- | --- | --- | --- | --- |
| 0.00 | 1.310 | 0.410 | 1.048 | 0.665 |
| 1.01 | 1.279 | 0.401 | 1.039 | 0.797 |
| 2.01 | 1.196 | 0.370 | 1.017 | 1.458 |
| 3.01 | 1.122 | 0.334 | 0.990 | 1.689 |
| 3.75 | 1.060 | 0.317 | 0.969 | 1.633 |
| 4.47 | 0.971 | 0.308 | 0.946 | 1.476 |
| 5.18 | 0.909 | 0.303 | 0.923 | 1.077 |
| 5.91 | 0.849 | 0.294 | 0.908 | 0.783 |
| 6.64 | 0.816 | 0.289 | 0.905 | 0.746 |

Hop 125 takes the ion from the site of atom 28 in cell [0 0 0] to that of atom 19. At the highest image its neighbours are Sn at 2.82, Te at 2.83, Sn at 3.25, Pb at 3.67, Te at 3.72, Sn at 3.91 Å.

| Path (Å) | x | y | z | Energy (eV) |
| --- | --- | --- | --- | --- |
| 0.00 | 0.303 | 0.741 | 0.048 | 0.747 |
| 0.81 | 0.277 | 0.716 | 0.053 | 0.932 |
| 1.63 | 0.227 | 0.672 | 0.066 | 1.848 |
| 2.45 | 0.171 | 0.627 | 0.080 | 2.130 |
| 3.33 | 0.168 | 0.569 | 0.084 | 2.061 |
| 4.22 | 0.162 | 0.511 | 0.081 | 2.117 |
| 5.09 | 0.223 | 0.470 | 0.068 | 1.971 |
| 5.96 | 0.275 | 0.431 | 0.054 | 0.971 |
| 6.82 | 0.303 | 0.406 | 0.049 | 0.751 |

Hop 126 takes the ion from the site of atom 33 in cell [0 1 0] to that of atom 24. At the highest image its neighbours are Sr at 3.07, Sr at 3.08, Te at 3.22, Te at 3.24, Te at 3.44, Te at 3.61 Å.

| Path (Å) | x | y | z | Energy (eV) |
| --- | --- | --- | --- | --- |
| 0.00 | 0.352 | 1.253 | 0.495 | 0.343 |
| 1.26 | 0.343 | 1.250 | 0.494 | 0.517 |
| 2.53 | 0.336 | 1.235 | 0.496 | 0.853 |
| 3.81 | 0.318 | 1.171 | 0.506 | 2.027 |
| 5.09 | 0.313 | 1.079 | 0.519 | 2.949 |
| 5.95 | 0.322 | 1.024 | 0.511 | 2.373 |
| 6.80 | 0.328 | 0.973 | 0.502 | 1.316 |
| 7.65 | 0.336 | 0.940 | 0.496 | 0.692 |
| 8.51 | 0.342 | 0.927 | 0.493 | 0.529 |

Hop 127 takes the ion from the site of atom 16 in cell [−1 0 0] to that of atom 13. At the highest image its neighbours are Sn at 2.80, Pb at 3.05, Pb at 3.23, Sn at 3.47, Te at 3.68, Te at 3.91 Å. The tries that converged had saddles at 1.696, 1.695 and 1.696 eV.

| Path (Å) | x | y | z | Energy (eV) |
| --- | --- | --- | --- | --- |
| 0.00 | -0.180 | 0.290 | 0.905 | 0.674 |
| 0.82 | -0.138 | 0.286 | 0.899 | 0.764 |
| 1.65 | -0.039 | 0.267 | 0.884 | 1.210 |
| 2.49 | 0.074 | 0.254 | 0.861 | 1.630 |
| 3.35 | 0.181 | 0.237 | 0.836 | 1.695 |
| 4.08 | 0.217 | 0.212 | 0.814 | 1.567 |
| 4.81 | 0.260 | 0.192 | 0.792 | 1.138 |
| 5.57 | 0.303 | 0.175 | 0.773 | 0.735 |
| 6.33 | 0.324 | 0.163 | 0.766 | 0.665 |

Hop 128 takes the ion from the site of atom 16 in cell [0 0 0] to that of atom 13. At the highest image its neighbours are Sn at 2.79, Sn at 3.06, Pb at 3.08, Sn at 3.67, Te at 3.72, Te at 3.92 Å. The tries that converged had saddles at 1.596, 1.620 and 1.619 eV.

| Path (Å) | x | y | z | Energy (eV) |
| --- | --- | --- | --- | --- |
| 0.00 | 0.826 | 0.291 | 0.905 | 0.674 |
| 0.83 | 0.822 | 0.286 | 0.902 | 0.682 |
| 1.67 | 0.750 | 0.262 | 0.891 | 0.954 |
| 2.50 | 0.676 | 0.235 | 0.871 | 1.410 |
| 3.34 | 0.618 | 0.204 | 0.847 | 1.596 |
| 4.24 | 0.531 | 0.186 | 0.821 | 1.561 |
| 5.15 | 0.433 | 0.175 | 0.794 | 1.143 |
| 6.06 | 0.358 | 0.164 | 0.771 | 0.707 |
| 6.97 | 0.323 | 0.164 | 0.766 | 0.665 |

Hop 129 takes the ion from the site of atom 34 in cell [0 −1 0] to that of atom 16. At the highest image its neighbours are Sn at 2.82, Sn at 2.84, Sn at 3.51, Pb at 3.54, Te at 3.71, Te at 3.72 Å. The tries that converged had saddles at 1.682, 1.682 and 1.780 eV.

| Path (Å) | x | y | z | Energy (eV) |
| --- | --- | --- | --- | --- |
| 0.00 | 0.818 | -0.045 | 0.904 | 0.665 |
| 0.70 | 0.812 | -0.019 | 0.902 | 0.798 |
| 1.40 | 0.806 | 0.025 | 0.900 | 1.271 |
| 2.09 | 0.806 | 0.072 | 0.895 | 1.619 |
| 2.77 | 0.806 | 0.122 | 0.890 | 1.682 |
| 3.51 | 0.806 | 0.172 | 0.896 | 1.614 |
| 4.23 | 0.806 | 0.219 | 0.902 | 1.289 |
| 4.96 | 0.812 | 0.262 | 0.905 | 0.817 |
| 5.69 | 0.820 | 0.290 | 0.906 | 0.680 |

Hop 130 takes the ion from the site of atom 28 in cell [1 0 1] to that of atom 25. At the highest image its neighbours are Sn at 2.80, Sn at 2.97, Sn at 3.20, Te at 3.81, Sn at 3.82, Sn at 3.85 Å. The tries that converged had saddles at 1.738, 1.738 and 1.738 eV.

| Path (Å) | x | y | z | Energy (eV) |
| --- | --- | --- | --- | --- |
| 0.00 | 1.310 | 0.743 | 1.048 | 0.721 |
| 0.95 | 1.278 | 0.733 | 1.039 | 0.855 |
| 1.90 | 1.202 | 0.704 | 1.019 | 1.469 |
| 2.84 | 1.132 | 0.670 | 0.994 | 1.738 |
| 3.58 | 1.068 | 0.652 | 0.972 | 1.677 |
| 4.31 | 0.969 | 0.641 | 0.952 | 1.543 |
| 5.05 | 0.903 | 0.636 | 0.927 | 1.223 |
| 5.78 | 0.848 | 0.629 | 0.907 | 0.811 |
| 6.51 | 0.816 | 0.623 | 0.903 | 0.752 |

Hop 131 takes the ion from the site of atom 25 in cell [0 0 0] to that of atom 16. At the highest image its neighbours are Sn at 2.83, Sn at 2.83, Sn at 3.45, Pb at 3.51, Te at 3.70, Te at 3.72 Å. The tries that converged had saddles at 1.679, 1.675 and 1.676 eV.

| Path (Å) | x | y | z | Energy (eV) |
| --- | --- | --- | --- | --- |
| 0.00 | 0.818 | 0.624 | 0.904 | 0.665 |
| 0.70 | 0.812 | 0.595 | 0.903 | 0.818 |
| 1.39 | 0.810 | 0.552 | 0.900 | 1.298 |
| 2.08 | 0.810 | 0.507 | 0.895 | 1.620 |
| 2.77 | 0.811 | 0.461 | 0.889 | 1.675 |
| 3.46 | 0.810 | 0.411 | 0.895 | 1.623 |
| 4.16 | 0.810 | 0.362 | 0.901 | 1.321 |
| 4.86 | 0.812 | 0.318 | 0.904 | 0.867 |
| 5.56 | 0.817 | 0.287 | 0.906 | 0.721 |

Hop 132 takes the ion from the site of atom 37 in cell [0 1 0] to that of atom 28. At the highest image its neighbours are Sn at 2.83, Sn at 2.84, Sn at 3.32, Sn at 3.39, Te at 3.64, Te at 3.65 Å.

| Path (Å) | x | y | z | Energy (eV) |
| --- | --- | --- | --- | --- |
| 0.00 | 0.299 | 1.074 | 0.050 | 0.752 |
| 0.71 | 0.306 | 1.053 | 0.047 | 0.860 |
| 1.44 | 0.308 | 1.011 | 0.040 | 1.412 |
| 2.19 | 0.309 | 0.964 | 0.031 | 1.905 |
| 2.95 | 0.312 | 0.915 | 0.024 | 1.982 |
| 3.65 | 0.310 | 0.865 | 0.030 | 1.922 |
| 4.34 | 0.309 | 0.816 | 0.038 | 1.534 |
| 5.04 | 0.308 | 0.770 | 0.044 | 0.978 |
| 5.74 | 0.303 | 0.738 | 0.048 | 0.807 |

Hop 133 takes the ion from the site of atom 34 in cell [0 0 0] to that of atom 25. At the highest image its neighbours are Sn at 2.83, Sn at 2.83, Sn at 3.45, Sn at 3.50, Te at 3.69, Te at 3.71 Å. The tries that converged had saddles at 1.731, 1.732 and 1.729 eV.

| Path (Å) | x | y | z | Energy (eV) |
| --- | --- | --- | --- | --- |
| 0.00 | 0.817 | 0.958 | 0.904 | 0.721 |
| 0.69 | 0.814 | 0.932 | 0.901 | 0.848 |
| 1.39 | 0.812 | 0.890 | 0.898 | 1.328 |
| 2.08 | 0.811 | 0.844 | 0.893 | 1.664 |
| 2.77 | 0.812 | 0.798 | 0.888 | 1.729 |
| 3.49 | 0.811 | 0.746 | 0.893 | 1.663 |
| 4.19 | 0.811 | 0.696 | 0.899 | 1.339 |
| 4.89 | 0.813 | 0.651 | 0.902 | 0.844 |
| 5.59 | 0.817 | 0.622 | 0.904 | 0.681 |

Hop 134 takes the ion from the site of atom 37 in cell [0 0 0] to that of atom 19. At the highest image its neighbours are Sn at 2.82, Sn at 2.83, Sn at 3.36, Sn at 3.39, Te at 3.64, Te at 3.65 Å.

| Path (Å) | x | y | z | Energy (eV) |
| --- | --- | --- | --- | --- |
| 0.00 | 0.299 | 0.071 | 0.050 | 0.746 |
| 0.70 | 0.305 | 0.096 | 0.047 | 0.869 |
| 1.40 | 0.306 | 0.142 | 0.041 | 1.423 |
| 2.11 | 0.308 | 0.192 | 0.033 | 1.918 |
| 2.83 | 0.310 | 0.243 | 0.025 | 2.027 |
| 3.54 | 0.309 | 0.289 | 0.032 | 1.954 |
| 4.26 | 0.308 | 0.334 | 0.040 | 1.568 |
| 4.97 | 0.307 | 0.378 | 0.045 | 0.993 |
| 5.68 | 0.305 | 0.409 | 0.048 | 0.806 |

Hop 135 takes the ion from the site of atom 31 in cell [1 −1 0] to that of atom 29. At the highest image its neighbours are Sn at 2.78, Te at 3.08, Te at 3.17, Te at 3.66, Sn at 3.79, Te at 3.94 Å. The tries that converged had saddles at 1.430, 1.454 and 1.429 eV.

| Path (Å) | x | y | z | Energy (eV) |
| --- | --- | --- | --- | --- |
| 0.00 | 1.333 | -0.164 | 0.765 | 0.003 |
| 0.91 | 1.307 | -0.149 | 0.762 | 0.043 |
| 1.82 | 1.267 | -0.125 | 0.752 | 0.548 |
| 2.74 | 1.211 | -0.087 | 0.733 | 1.122 |
| 3.65 | 1.152 | -0.035 | 0.707 | 1.359 |
| 4.56 | 1.071 | 0.006 | 0.680 | 1.429 |
| 5.51 | 0.983 | 0.028 | 0.648 | 1.140 |
| 6.44 | 0.889 | 0.047 | 0.625 | 0.692 |
| 7.38 | 0.851 | 0.054 | 0.619 | 0.626 |

Hop 136 takes the ion from the site of atom 22 in cell [0 0 0] to that of atom 16. At the highest image its neighbours are Sn at 2.79, Pb at 3.09, Sn at 3.10, Pb at 3.54, Te at 3.71, Te at 3.93 Å. The tries that converged had saddles at 1.652, 1.646 and 1.653 eV.

| Path (Å) | x | y | z | Energy (eV) |
| --- | --- | --- | --- | --- |
| 0.00 | 0.330 | 0.509 | 0.765 | 0.665 |
| 1.15 | 0.362 | 0.476 | 0.782 | 0.917 |
| 2.32 | 0.424 | 0.423 | 0.818 | 1.569 |
| 3.50 | 0.511 | 0.364 | 0.854 | 1.646 |
| 4.15 | 0.597 | 0.344 | 0.871 | 1.520 |
| 4.80 | 0.680 | 0.322 | 0.887 | 1.146 |
| 5.46 | 0.759 | 0.298 | 0.898 | 0.776 |
| 6.12 | 0.811 | 0.285 | 0.904 | 0.648 |
| 6.79 | 0.822 | 0.289 | 0.905 | 0.643 |

Hop 137 takes the ion from the site of atom 23 in cell [0 0 0] to that of atom 14. At the highest image its neighbours are Sn at 2.99, Pb at 3.00, Pb at 3.05, Sn at 3.35, Te at 3.63, Te at 3.64 Å. The tries that converged had saddles at 1.445, 1.445 and 1.453 eV.

| Path (Å) | x | y | z | Energy (eV) |
| --- | --- | --- | --- | --- |
| 0.00 | 0.766 | 0.533 | 0.180 | 0.354 |
| 0.88 | 0.783 | 0.524 | 0.181 | 0.380 |
| 1.77 | 0.797 | 0.494 | 0.181 | 0.667 |
| 2.67 | 0.794 | 0.440 | 0.173 | 1.236 |
| 3.58 | 0.796 | 0.381 | 0.163 | 1.445 |
| 4.55 | 0.795 | 0.323 | 0.164 | 1.345 |
| 5.53 | 0.794 | 0.265 | 0.173 | 1.053 |
| 6.49 | 0.794 | 0.209 | 0.181 | 0.397 |
| 7.44 | 0.770 | 0.192 | 0.181 | 0.337 |

Hop 138 takes the ion from the site of atom 19 in cell [0 0 1] to that of atom 16. At the highest image its neighbours are Sn at 2.82, Sn at 2.95, Sn at 3.16, Te at 3.81, Sn at 3.83, Sn at 3.87 Å. The tries that converged had saddles at 1.685, 1.685 and 1.685 eV.

| Path (Å) | x | y | z | Energy (eV) |
| --- | --- | --- | --- | --- |
| 0.00 | 0.296 | 0.409 | 1.049 | 0.665 |
| 1.01 | 0.326 | 0.404 | 1.042 | 0.749 |
| 2.01 | 0.430 | 0.386 | 1.022 | 1.324 |
| 3.00 | 0.565 | 0.370 | 0.996 | 1.685 |
| 3.77 | 0.645 | 0.357 | 0.974 | 1.625 |
| 4.55 | 0.695 | 0.331 | 0.950 | 1.502 |
| 5.33 | 0.742 | 0.315 | 0.924 | 1.119 |
| 6.11 | 0.796 | 0.299 | 0.908 | 0.781 |
| 6.91 | 0.821 | 0.288 | 0.904 | 0.746 |

Hop 139 takes the ion from the site of atom 39 in cell [1 0 0] to that of atom 23. At the highest image its neighbours are Te at 3.05, Te at 3.11, Pb at 3.13, Pb at 3.13, Pb at 3.76, Pb at 3.77 Å. The tries that converged had saddles at 1.107, 1.307 and 1.103 eV.

| Path (Å) | x | y | z | Energy (eV) |
| --- | --- | --- | --- | --- |
| 0.00 | 1.386 | 0.477 | 0.339 | 0.337 |
| 1.74 | 1.348 | 0.480 | 0.337 | 0.426 |
| 3.48 | 1.258 | 0.477 | 0.337 | 0.446 |
| 5.23 | 1.168 | 0.484 | 0.317 | 0.700 |
| 6.98 | 0.977 | 0.505 | 0.254 | 1.103 |
| 8.77 | 0.890 | 0.525 | 0.192 | 0.310 |
| 10.56 | 0.847 | 0.524 | 0.183 | 0.226 |
| 12.34 | 0.820 | 0.524 | 0.182 | 0.197 |
| 14.13 | 0.762 | 0.527 | 0.179 | 0.074 |

Hop 140 takes the ion from the site of atom 37 in cell [1 0 1] to that of atom 16. At the highest image its neighbours are Sn at 2.80, Sn at 2.96, Sn at 3.19, Te at 3.81, Sn at 3.82, Sn at 3.86 Å. The tries that converged had saddles at 1.721, 1.721 and 1.721 eV.

| Path (Å) | x | y | z | Energy (eV) |
| --- | --- | --- | --- | --- |
| 0.00 | 1.306 | 0.070 | 1.050 | 0.666 |
| 0.85 | 1.299 | 0.075 | 1.046 | 0.728 |
| 1.69 | 1.263 | 0.096 | 1.035 | 1.001 |
| 2.53 | 1.191 | 0.137 | 1.015 | 1.561 |
| 3.37 | 1.132 | 0.182 | 0.993 | 1.721 |
| 4.31 | 1.042 | 0.220 | 0.966 | 1.650 |
| 5.26 | 0.938 | 0.249 | 0.935 | 1.383 |
| 6.22 | 0.854 | 0.279 | 0.909 | 0.856 |
| 7.19 | 0.817 | 0.290 | 0.904 | 0.807 |

Hop 141 takes the ion from the site of atom 37 in cell [1 1 1] to that of atom 34. At the highest image its neighbours are Sn at 2.80, Sn at 2.95, Sn at 3.21, Sn at 3.73, Te at 3.78, Te at 3.91 Å. The tries that converged had saddles at 1.753, 1.772 and 1.753 eV.

| Path (Å) | x | y | z | Energy (eV) |
| --- | --- | --- | --- | --- |
| 0.00 | 1.308 | 1.076 | 1.050 | 0.679 |
| 0.82 | 1.298 | 1.072 | 1.045 | 0.753 |
| 1.65 | 1.255 | 1.056 | 1.031 | 1.095 |
| 2.47 | 1.188 | 1.028 | 1.012 | 1.629 |
| 3.27 | 1.133 | 0.998 | 0.991 | 1.753 |
| 4.22 | 1.033 | 0.981 | 0.963 | 1.665 |
| 5.16 | 0.930 | 0.973 | 0.933 | 1.360 |
| 6.09 | 0.854 | 0.963 | 0.908 | 0.855 |
| 7.02 | 0.817 | 0.957 | 0.902 | 0.807 |

Hop 142 takes the ion from the site of atom 25 in cell [−1 0 −1] to that of atom 19. At the highest image its neighbours are Sn at 2.81, Sn at 2.96, Sn at 3.19, Te at 3.80, Sn at 3.83, Sn at 3.87 Å. The tries that converged had saddles at 1.728, 1.729 and 1.736 eV.

| Path (Å) | x | y | z | Energy (eV) |
| --- | --- | --- | --- | --- |
| 0.00 | -0.185 | 0.626 | -0.097 | 0.746 |
| 0.77 | -0.154 | 0.613 | -0.093 | 0.807 |
| 1.53 | -0.093 | 0.591 | -0.073 | 1.231 |
| 2.29 | -0.022 | 0.568 | -0.048 | 1.551 |
| 3.04 | 0.078 | 0.544 | -0.026 | 1.669 |
| 3.78 | 0.136 | 0.512 | -0.005 | 1.728 |
| 4.75 | 0.208 | 0.461 | 0.021 | 1.415 |
| 5.72 | 0.282 | 0.419 | 0.041 | 0.826 |
| 6.70 | 0.309 | 0.405 | 0.049 | 0.721 |

Hop 143 takes the ion from the site of atom 22 in cell [1 0 0] to that of atom 16. At the highest image its neighbours are Sn at 2.80, Pb at 3.07, Sn at 3.09, Pb at 3.49, Te at 3.70, Te at 3.92 Å. The tries that converged had saddles at 1.630, 1.630 and 1.630 eV.

| Path (Å) | x | y | z | Energy (eV) |
| --- | --- | --- | --- | --- |
| 0.00 | 1.330 | 0.510 | 0.765 | 0.665 |
| 0.98 | 1.318 | 0.495 | 0.768 | 0.776 |
| 1.97 | 1.308 | 0.483 | 0.774 | 1.030 |
| 2.96 | 1.260 | 0.442 | 0.796 | 1.395 |
| 3.96 | 1.198 | 0.409 | 0.823 | 1.575 |
| 4.94 | 1.130 | 0.372 | 0.847 | 1.630 |
| 5.97 | 0.991 | 0.338 | 0.876 | 1.351 |
| 7.00 | 0.866 | 0.300 | 0.897 | 0.769 |
| 8.03 | 0.816 | 0.289 | 0.905 | 0.642 |

Hop 144 takes the ion from the site of atom 32 in cell [0 0 0] to that of atom 23. At the highest image its neighbours are Pb at 3.01, Pb at 3.07, Sn at 3.09, Sn at 3.12, Te at 3.62, Te at 3.63 Å. The tries that converged had saddles at 1.508, 1.508 and 1.508 eV.

| Path (Å) | x | y | z | Energy (eV) |
| --- | --- | --- | --- | --- |
| 0.00 | 0.769 | 0.867 | 0.180 | 0.338 |
| 0.85 | 0.793 | 0.847 | 0.178 | 0.411 |
| 1.69 | 0.793 | 0.799 | 0.171 | 1.012 |
| 2.52 | 0.795 | 0.746 | 0.163 | 1.443 |
| 3.34 | 0.799 | 0.695 | 0.160 | 1.508 |
| 4.21 | 0.796 | 0.635 | 0.168 | 1.353 |
| 5.08 | 0.798 | 0.576 | 0.177 | 0.800 |
| 5.94 | 0.780 | 0.536 | 0.181 | 0.391 |
| 6.79 | 0.764 | 0.526 | 0.180 | 0.361 |

Hop 145 takes the ion from the site of atom 28 in cell [0 0 1] to that of atom 25. At the highest image its neighbours are Sn at 2.82, Sn at 2.96, Sn at 3.16, Sn at 3.79, Te at 3.81, Sn at 3.89 Å. The tries that converged had saddles at 1.715, 1.719 and 1.716 eV.

| Path (Å) | x | y | z | Energy (eV) |
| --- | --- | --- | --- | --- |
| 0.00 | 0.296 | 0.742 | 1.049 | 0.721 |
| 0.96 | 0.324 | 0.737 | 1.042 | 0.788 |
| 1.94 | 0.426 | 0.719 | 1.023 | 1.332 |
| 2.93 | 0.559 | 0.702 | 0.997 | 1.715 |
| 3.72 | 0.642 | 0.688 | 0.974 | 1.644 |
| 4.51 | 0.696 | 0.661 | 0.951 | 1.508 |
| 5.31 | 0.742 | 0.646 | 0.924 | 1.131 |
| 6.09 | 0.793 | 0.632 | 0.907 | 0.788 |
| 6.87 | 0.823 | 0.623 | 0.903 | 0.752 |

Hop 146 takes the ion from the site of atom 35 in cell [0 0 0] to that of atom 17. At the highest image its neighbours are Te at 2.80, Te at 2.86, Sr at 3.15, Te at 3.76, Sn at 4.38, Te at 4.48 Å. The tries that converged had saddles at 1.717, 1.752 and 1.659 eV.

| Path (Å) | x | y | z | Energy (eV) |
| --- | --- | --- | --- | --- |
| 0.00 | 0.851 | 0.664 | 0.335 | 0.121 |
| 0.86 | 0.843 | 0.684 | 0.338 | 0.277 |
| 1.73 | 0.838 | 0.715 | 0.344 | 0.916 |
| 2.60 | 0.829 | 0.769 | 0.346 | 1.500 |
| 3.47 | 0.827 | 0.831 | 0.345 | 1.659 |
| 4.91 | 0.845 | 0.927 | 0.342 | 0.946 |
| 6.36 | 0.855 | 0.980 | 0.334 | 0.139 |
| 7.82 | 0.884 | 0.975 | 0.330 | 0.177 |
| 9.27 | 0.897 | 0.972 | 0.330 | 0.156 |

Hop 147 takes the ion from the site of atom 33 in cell [0 0 0] to that of atom 15. At the highest image its neighbours are Sr at 3.05, Sr at 3.06, Te at 3.14, Te at 3.23, Te at 3.51, Te at 3.55 Å.

| Path (Å) | x | y | z | Energy (eV) |
| --- | --- | --- | --- | --- |
| 0.00 | 0.347 | 0.259 | 0.493 | 0.566 |
| 1.02 | 0.345 | 0.269 | 0.494 | 0.721 |
| 2.04 | 0.351 | 0.293 | 0.497 | 1.287 |
| 3.08 | 0.359 | 0.354 | 0.508 | 2.429 |
| 4.13 | 0.365 | 0.423 | 0.518 | 3.133 |
| 4.96 | 0.369 | 0.481 | 0.511 | 2.521 |
| 5.78 | 0.364 | 0.536 | 0.502 | 1.416 |
| 6.59 | 0.352 | 0.575 | 0.495 | 0.700 |
| 7.42 | 0.348 | 0.593 | 0.493 | 0.529 |

Hop 148 takes the ion from the site of atom 34 in cell [−1 0 −1] to that of atom 28. At the highest image its neighbours are Sn at 2.80, Sn at 2.95, Sn at 3.19, Te at 3.81, Sn at 3.89, Sn at 3.92 Å. The tries that converged had saddles at 1.718, 1.743 and 1.718 eV.

| Path (Å) | x | y | z | Energy (eV) |
| --- | --- | --- | --- | --- |
| 0.00 | -0.184 | 0.959 | -0.098 | 0.752 |
| 0.95 | -0.140 | 0.947 | -0.092 | 0.825 |
| 1.89 | -0.058 | 0.917 | -0.065 | 1.365 |
| 2.83 | 0.048 | 0.888 | -0.035 | 1.637 |
| 3.75 | 0.130 | 0.849 | -0.007 | 1.718 |
| 4.50 | 0.185 | 0.808 | 0.013 | 1.579 |
| 5.25 | 0.246 | 0.771 | 0.030 | 1.061 |
| 5.99 | 0.294 | 0.747 | 0.043 | 0.729 |
| 6.75 | 0.310 | 0.738 | 0.048 | 0.681 |

Hop 149 takes the ion from the site of atom 29 in cell [0 1 0] to that of atom 20. At the highest image its neighbours are Te at 2.82, Te at 2.83, Sn at 3.31, Sn at 3.47, Te at 3.74, Te at 3.76 Å. The tries that converged had saddles at 1.533, 1.661 and 1.661 eV.

| Path (Å) | x | y | z | Energy (eV) |
| --- | --- | --- | --- | --- |
| 0.00 | 0.886 | 1.045 | 0.620 | 0.022 |
| 0.85 | 0.841 | 1.042 | 0.620 | 0.020 |
| 1.72 | 0.816 | 0.996 | 0.624 | 0.443 |
| 2.59 | 0.822 | 0.941 | 0.632 | 1.278 |
| 3.47 | 0.831 | 0.879 | 0.639 | 1.533 |
| 4.35 | 0.841 | 0.821 | 0.633 | 1.313 |
| 5.22 | 0.849 | 0.771 | 0.626 | 0.503 |
| 6.08 | 0.827 | 0.729 | 0.620 | 0.032 |
| 6.93 | 0.785 | 0.723 | 0.620 | 0.003 |

Hop 150 takes the ion from the site of atom 27 in cell [0 1 0] to that of atom 18. At the highest image its neighbours are Te at 2.80, Te at 2.94, Te at 3.07, Te at 3.11, Te at 3.44, Te at 3.81 Å.

| Path (Å) | x | y | z | Energy (eV) |
| --- | --- | --- | --- | --- |
| 0.00 | 0.293 | 1.218 | 0.618 | 0.375 |
| 0.66 | 0.283 | 1.203 | 0.620 | 0.443 |
| 1.33 | 0.287 | 1.167 | 0.621 | 0.891 |
| 2.00 | 0.305 | 1.125 | 0.621 | 1.548 |
| 2.68 | 0.327 | 1.084 | 0.621 | 2.004 |
| 3.37 | 0.348 | 1.046 | 0.622 | 2.155 |
| 4.38 | 0.372 | 0.986 | 0.618 | 1.819 |
| 5.39 | 0.391 | 0.923 | 0.619 | 0.709 |
| 6.39 | 0.373 | 0.884 | 0.619 | 0.364 |

Hop 151 takes the ion from the site of atom 38 in cell [−1 0 0] to that of atom 13. At the highest image its neighbours are Te at 2.81, Pb at 2.94, Pb at 3.28, Te at 3.57, Te at 3.79, Te at 3.87 Å. The tries that converged had saddles at 1.603, 1.602 and 1.602 eV.

| Path (Å) | x | y | z | Energy (eV) |
| --- | --- | --- | --- | --- |
| 0.00 | -0.161 | 0.387 | 0.617 | 0.675 |
| 1.13 | -0.104 | 0.373 | 0.622 | 0.766 |
| 2.25 | 0.009 | 0.343 | 0.653 | 1.370 |
| 3.38 | 0.133 | 0.306 | 0.690 | 1.602 |
| 4.21 | 0.178 | 0.260 | 0.716 | 1.439 |
| 5.04 | 0.230 | 0.217 | 0.741 | 0.810 |
| 5.85 | 0.275 | 0.189 | 0.757 | 0.228 |
| 6.66 | 0.308 | 0.173 | 0.765 | 0.025 |
| 7.46 | 0.329 | 0.162 | 0.767 | 0.002 |

Hop 152 takes the ion from the site of atom 39 in cell [0 0 0] to that of atom 21. At the highest image its neighbours are Te at 2.85, Te at 2.98, Pb at 3.23, Te at 3.37, Sr at 3.85, Sr at 3.90 Å. The tries that converged had saddles at 1.177 and 1.178 eV.

| Path (Å) | x | y | z | Energy (eV) |
| --- | --- | --- | --- | --- |
| 0.00 | 0.379 | 0.482 | 0.337 | 0.045 |
| 0.96 | 0.364 | 0.488 | 0.335 | 0.188 |
| 1.93 | 0.303 | 0.499 | 0.334 | 0.418 |
| 2.88 | 0.300 | 0.552 | 0.332 | 0.923 |
| 3.82 | 0.319 | 0.612 | 0.337 | 1.110 |
| 4.75 | 0.347 | 0.670 | 0.337 | 1.177 |
| 5.84 | 0.374 | 0.744 | 0.333 | 0.870 |
| 6.94 | 0.342 | 0.792 | 0.335 | 0.244 |
| 8.03 | 0.326 | 0.810 | 0.336 | 0.074 |

Hop 153 takes the ion from the site of atom 38 in cell [0 0 0] to that of atom 20. At the highest image its neighbours are Te at 2.82, Te at 2.83, Pb at 3.33, Sn at 3.51, Te at 3.76, Te at 3.82 Å. The tries that converged had saddles at 1.623, 1.492 and 1.494 eV.

| Path (Å) | x | y | z | Energy (eV) |
| --- | --- | --- | --- | --- |
| 0.00 | 0.887 | 0.392 | 0.618 | 0.006 |
| 0.83 | 0.835 | 0.399 | 0.618 | 0.035 |
| 1.66 | 0.815 | 0.442 | 0.622 | 0.462 |
| 2.48 | 0.812 | 0.488 | 0.631 | 1.295 |
| 3.30 | 0.827 | 0.540 | 0.637 | 1.492 |
| 4.23 | 0.840 | 0.606 | 0.632 | 1.267 |
| 5.14 | 0.850 | 0.663 | 0.624 | 0.452 |
| 6.04 | 0.831 | 0.709 | 0.620 | 0.023 |
| 6.94 | 0.786 | 0.712 | 0.620 | 0.001 |

Hop 154 takes the ion from the site of atom 26 in cell [0 1 0] to that of atom 17. At the highest image its neighbours are Te at 2.84, Te at 2.86, Sr at 3.14, Te at 3.71, Te at 4.41, Te at 4.49 Å. The tries that converged had saddles at 1.754, 1.747 and 1.819 eV.

| Path (Å) | x | y | z | Energy (eV) |
| --- | --- | --- | --- | --- |
| 0.00 | 0.795 | 1.324 | 0.338 | 0.120 |
| 1.07 | 0.795 | 1.308 | 0.338 | 0.216 |
| 2.14 | 0.793 | 1.282 | 0.343 | 0.674 |
| 3.24 | 0.796 | 1.214 | 0.350 | 1.492 |
| 4.33 | 0.805 | 1.137 | 0.350 | 1.747 |
| 5.73 | 0.787 | 1.049 | 0.345 | 1.084 |
| 7.13 | 0.810 | 0.999 | 0.336 | 0.182 |
| 8.53 | 0.878 | 0.990 | 0.332 | 0.161 |
| 9.93 | 0.897 | 0.987 | 0.330 | 0.159 |

Hop 155 takes the ion from the site of atom 39 in cell [0 0 0] to that of atom 30. At the highest image its neighbours are Te at 2.80, Te at 3.09, Pb at 3.29, Te at 3.32, Sr at 3.80, Sr at 3.98 Å. The tries that converged had saddles at 1.113 and 1.112 eV.

| Path (Å) | x | y | z | Energy (eV) |
| --- | --- | --- | --- | --- |
| 0.00 | 0.378 | 0.474 | 0.337 | 0.035 |
| 0.99 | 0.388 | 0.464 | 0.336 | 0.197 |
| 1.97 | 0.388 | 0.442 | 0.335 | 0.519 |
| 2.96 | 0.397 | 0.384 | 0.336 | 1.010 |
| 3.94 | 0.401 | 0.318 | 0.340 | 1.112 |
| 5.08 | 0.461 | 0.289 | 0.343 | 1.035 |
| 6.23 | 0.435 | 0.217 | 0.337 | 0.962 |
| 7.38 | 0.392 | 0.172 | 0.336 | 0.384 |
| 8.53 | 0.364 | 0.148 | 0.337 | 0.076 |

Hop 156 takes the ion from the site of atom 25 in cell [0 0 −1] to that of atom 19. At the highest image its neighbours are Sn at 2.81, Sn at 2.96, Sn at 3.19, Sn at 3.77, Te at 3.81, Sn at 3.94 Å. The tries that converged had saddles at 1.724, 1.708 and 1.724 eV.

| Path (Å) | x | y | z | Energy (eV) |
| --- | --- | --- | --- | --- |
| 0.00 | 0.822 | 0.625 | -0.097 | 0.747 |
| 0.82 | 0.787 | 0.617 | -0.094 | 0.784 |
| 1.65 | 0.726 | 0.597 | -0.077 | 1.115 |
| 2.47 | 0.655 | 0.574 | -0.049 | 1.462 |
| 3.29 | 0.542 | 0.545 | -0.026 | 1.622 |
| 4.11 | 0.479 | 0.509 | -0.002 | 1.708 |
| 5.13 | 0.398 | 0.455 | 0.023 | 1.335 |
| 6.13 | 0.321 | 0.415 | 0.043 | 0.786 |
| 7.13 | 0.297 | 0.405 | 0.049 | 0.721 |

Hop 157 takes the ion from the site of atom 29 in cell [0 0 0] to that of atom 13. At the highest image its neighbours are Sn at 2.85, Te at 2.88, Te at 3.31, Te at 3.79, Te at 3.93, Te at 4.02 Å. The tries that converged had saddles at 1.423, 1.424 and 1.424 eV.

| Path (Å) | x | y | z | Energy (eV) |
| --- | --- | --- | --- | --- |
| 0.00 | 0.862 | 0.053 | 0.618 | 0.675 |
| 0.95 | 0.838 | 0.062 | 0.624 | 0.756 |
| 1.90 | 0.773 | 0.082 | 0.639 | 1.090 |
| 2.86 | 0.726 | 0.102 | 0.673 | 1.423 |
| 3.81 | 0.645 | 0.120 | 0.703 | 1.311 |
| 4.76 | 0.517 | 0.132 | 0.732 | 1.084 |
| 5.71 | 0.398 | 0.149 | 0.755 | 0.422 |
| 6.67 | 0.360 | 0.156 | 0.764 | 0.083 |
| 7.63 | 0.319 | 0.166 | 0.767 | 0.002 |

Hop 158 takes the ion from the site of atom 36 in cell [0 0 0] to that of atom 27. At the highest image its neighbours are Te at 2.81, Te at 2.98, Te at 3.10, Te at 3.10, Te at 3.49, Pb at 3.83 Å.

| Path (Å) | x | y | z | Energy (eV) |
| --- | --- | --- | --- | --- |
| 0.00 | 0.367 | 0.554 | 0.618 | 0.375 |
| 1.06 | 0.393 | 0.519 | 0.618 | 0.669 |
| 2.12 | 0.381 | 0.454 | 0.619 | 1.791 |
| 3.19 | 0.357 | 0.386 | 0.624 | 2.174 |
| 3.91 | 0.331 | 0.347 | 0.621 | 2.013 |
| 4.63 | 0.302 | 0.304 | 0.621 | 1.512 |
| 5.35 | 0.282 | 0.260 | 0.622 | 0.823 |
| 6.07 | 0.287 | 0.227 | 0.619 | 0.435 |
| 6.81 | 0.297 | 0.216 | 0.618 | 0.384 |

Hop 159 takes the ion from the site of atom 37 in cell [0 0 1] to that of atom 16. At the highest image its neighbours are Sn at 2.81, Sn at 2.95, Sn at 3.18, Te at 3.79, Sn at 3.84, Sn at 3.90 Å. The tries that converged had saddles at 1.703, 1.756 and 1.702 eV.

| Path (Å) | x | y | z | Energy (eV) |
| --- | --- | --- | --- | --- |
| 0.00 | 0.295 | 0.071 | 1.051 | 0.665 |
| 0.85 | 0.310 | 0.075 | 1.047 | 0.718 |
| 1.70 | 0.357 | 0.091 | 1.036 | 0.948 |
| 2.53 | 0.459 | 0.121 | 1.017 | 1.510 |
| 3.37 | 0.573 | 0.149 | 0.995 | 1.702 |
| 4.35 | 0.665 | 0.190 | 0.966 | 1.603 |
| 5.34 | 0.728 | 0.237 | 0.934 | 1.327 |
| 6.33 | 0.796 | 0.275 | 0.908 | 0.857 |
| 7.35 | 0.824 | 0.291 | 0.904 | 0.807 |

Hop 160 takes the ion from the site of atom 37 in cell [0 1 1] to that of atom 34. At the highest image its neighbours are Sn at 2.82, Sn at 2.95, Sn at 3.18, Te at 3.80, Sn at 3.80, Sn at 3.91 Å. The tries that converged had saddles at 1.707, 1.708 and 1.708 eV.

| Path (Å) | x | y | z | Energy (eV) |
| --- | --- | --- | --- | --- |
| 0.00 | 0.294 | 1.075 | 1.051 | 0.680 |
| 0.82 | 0.309 | 1.073 | 1.047 | 0.732 |
| 1.66 | 0.352 | 1.066 | 1.036 | 0.935 |
| 2.50 | 0.453 | 1.048 | 1.017 | 1.486 |
| 3.34 | 0.568 | 1.035 | 0.995 | 1.707 |
| 4.31 | 0.665 | 1.015 | 0.967 | 1.608 |
| 5.29 | 0.729 | 0.986 | 0.936 | 1.355 |
| 6.28 | 0.796 | 0.967 | 0.907 | 0.855 |
| 7.28 | 0.823 | 0.957 | 0.902 | 0.807 |

Hop 161 takes the ion from the site of atom 34 in cell [0 0 −1] to that of atom 28. At the highest image its neighbours are Sn at 2.79, Sn at 2.96, Sn at 3.19, Te at 3.80, Sn at 3.90, Sn at 3.90 Å. The tries that converged had saddles at 1.725, 1.731 and 1.725 eV.

| Path (Å) | x | y | z | Energy (eV) |
| --- | --- | --- | --- | --- |
| 0.00 | 0.822 | 0.960 | -0.097 | 0.752 |
| 0.78 | 0.794 | 0.953 | -0.096 | 0.782 |
| 1.57 | 0.733 | 0.934 | -0.077 | 1.124 |
| 2.37 | 0.660 | 0.911 | -0.051 | 1.474 |
| 3.17 | 0.549 | 0.882 | -0.028 | 1.642 |
| 3.97 | 0.480 | 0.847 | -0.005 | 1.725 |
| 4.94 | 0.408 | 0.795 | 0.020 | 1.425 |
| 5.93 | 0.327 | 0.750 | 0.040 | 0.781 |
| 6.92 | 0.296 | 0.738 | 0.049 | 0.680 |

Hop 162 takes the ion from the site of atom 31 in cell [0 −1 0] to that of atom 29. At the highest image its neighbours are Sn at 2.83, Te at 2.88, Te at 3.31, Te at 3.74, Te at 3.95, Te at 3.97 Å. The tries that converged had saddles at 1.438, 1.442 and 1.439 eV.

| Path (Å) | x | y | z | Energy (eV) |
| --- | --- | --- | --- | --- |
| 0.00 | 0.329 | -0.163 | 0.765 | 0.003 |
| 0.90 | 0.350 | -0.149 | 0.761 | 0.070 |
| 1.80 | 0.389 | -0.128 | 0.751 | 0.513 |
| 2.69 | 0.463 | -0.083 | 0.729 | 1.182 |
| 3.57 | 0.526 | -0.035 | 0.702 | 1.362 |
| 4.45 | 0.611 | -0.002 | 0.674 | 1.438 |
| 5.48 | 0.714 | 0.026 | 0.639 | 1.048 |
| 6.50 | 0.806 | 0.048 | 0.620 | 0.689 |
| 7.50 | 0.869 | 0.058 | 0.619 | 0.626 |

Hop 163 takes the ion from the site of atom 38 in cell [−1 0 0] to that of atom 22. At the highest image its neighbours are Te at 2.79, Pb at 2.96, Te at 3.43, Sn at 3.52, Te at 3.73, Te at 3.83 Å. The tries that converged had saddles at 1.650, 1.649 and 1.649 eV.

| Path (Å) | x | y | z | Energy (eV) |
| --- | --- | --- | --- | --- |
| 0.00 | -0.145 | 0.381 | 0.617 | 0.643 |
| 1.20 | -0.155 | 0.406 | 0.620 | 0.706 |
| 2.41 | -0.091 | 0.427 | 0.643 | 1.193 |
| 3.61 | -0.027 | 0.460 | 0.683 | 1.649 |
| 4.80 | 0.120 | 0.474 | 0.721 | 1.328 |
| 5.98 | 0.240 | 0.489 | 0.752 | 0.358 |
| 7.17 | 0.314 | 0.502 | 0.765 | 0.028 |
| 8.40 | 0.295 | 0.497 | 0.763 | 0.117 |
| 9.63 | 0.331 | 0.511 | 0.765 | 0.001 |

Hop 164 takes the ion from the site of atom 22 in cell [1 0 0] to that of atom 20. At the highest image its neighbours are Sn at 2.84, Te at 2.86, Te at 3.34, Te at 3.79, Te at 3.92, Te at 3.98 Å. The tries that converged had saddles at 1.381, 1.380 and 1.421 eV.

| Path (Å) | x | y | z | Energy (eV) |
| --- | --- | --- | --- | --- |
| 0.00 | 1.328 | 0.508 | 0.765 | 0.006 |
| 1.08 | 1.285 | 0.528 | 0.760 | 0.116 |
| 2.16 | 1.221 | 0.565 | 0.739 | 0.814 |
| 3.22 | 1.143 | 0.622 | 0.709 | 1.245 |
| 4.27 | 1.043 | 0.662 | 0.675 | 1.380 |
| 5.19 | 0.955 | 0.688 | 0.643 | 1.105 |
| 6.12 | 0.879 | 0.712 | 0.621 | 0.713 |
| 7.01 | 0.807 | 0.724 | 0.619 | 0.670 |
| 7.88 | 0.778 | 0.720 | 0.618 | 0.642 |

Hop 165 takes the ion from the site of atom 38 in cell [0 0 0] to that of atom 13. At the highest image its neighbours are Te at 2.78, Pb at 2.96, Te at 3.42, Sn at 3.55, Te at 3.73, Te at 3.82 Å. The tries that converged had saddles at 1.660, 1.661 and 1.660 eV.

| Path (Å) | x | y | z | Energy (eV) |
| --- | --- | --- | --- | --- |
| 0.00 | 0.864 | 0.382 | 0.617 | 0.676 |
| 1.10 | 0.822 | 0.365 | 0.623 | 0.780 |
| 2.19 | 0.753 | 0.321 | 0.646 | 1.274 |
| 3.29 | 0.690 | 0.266 | 0.682 | 1.660 |
| 4.89 | 0.485 | 0.212 | 0.733 | 1.035 |
| 6.50 | 0.350 | 0.171 | 0.763 | 0.044 |
| 8.09 | 0.291 | 0.156 | 0.769 | 0.059 |
| 9.66 | 0.330 | 0.161 | 0.765 | 0.021 |
| 11.29 | 0.327 | 0.163 | 0.767 | 0.002 |

Hop 166 takes the ion from the site of atom 22 in cell [0 0 0] to that of atom 13. At the highest image its neighbours are Pb at 2.89, Pb at 2.90, Sn at 3.40, Sn at 3.66, Te at 3.72, Te at 3.74 Å.

| Path (Å) | x | y | z | Energy (eV) |
| --- | --- | --- | --- | --- |
| 0.00 | 0.334 | 0.509 | 0.764 | 0.674 |
| 0.76 | 0.333 | 0.482 | 0.765 | 0.816 |
| 1.52 | 0.329 | 0.438 | 0.766 | 1.319 |
| 2.27 | 0.325 | 0.387 | 0.770 | 1.869 |
| 3.02 | 0.323 | 0.332 | 0.777 | 2.095 |
| 3.77 | 0.321 | 0.280 | 0.774 | 1.824 |
| 4.52 | 0.320 | 0.231 | 0.769 | 1.223 |
| 5.26 | 0.321 | 0.190 | 0.767 | 0.757 |
| 6.00 | 0.322 | 0.165 | 0.766 | 0.642 |

Hop 167 takes the ion from the site of atom 31 in cell [1 0 0] to that of atom 20. At the highest image its neighbours are Sn at 2.78, Te at 3.10, Te at 3.16, Te at 3.65, Sn at 3.74, Te at 3.95 Å. The tries that converged had saddles at 1.439, 1.445 and 1.415 eV.

| Path (Å) | x | y | z | Energy (eV) |
| --- | --- | --- | --- | --- |
| 0.00 | 1.335 | 0.837 | 0.765 | 0.021 |
| 1.17 | 1.300 | 0.819 | 0.761 | 0.098 |
| 2.33 | 1.235 | 0.793 | 0.742 | 0.843 |
| 3.48 | 1.152 | 0.751 | 0.711 | 1.345 |
| 4.63 | 1.073 | 0.721 | 0.681 | 1.415 |
| 5.71 | 0.973 | 0.720 | 0.645 | 1.081 |
| 6.80 | 0.889 | 0.718 | 0.620 | 0.671 |
| 7.90 | 0.819 | 0.712 | 0.619 | 0.676 |
| 9.00 | 0.779 | 0.716 | 0.618 | 0.628 |

Hop 168 takes the ion from the site of atom 38 in cell [0 0 0] to that of atom 22. At the highest image its neighbours are Te at 2.80, Pb at 2.96, Pb at 3.41, Te at 3.45, Te at 3.81, Te at 3.86 Å. The tries that converged had saddles at 1.589, 1.589 and 1.589 eV.

| Path (Å) | x | y | z | Energy (eV) |
| --- | --- | --- | --- | --- |
| 0.00 | 0.869 | 0.379 | 0.617 | 0.641 |
| 0.86 | 0.824 | 0.386 | 0.618 | 0.688 |
| 1.74 | 0.755 | 0.397 | 0.626 | 0.835 |
| 2.64 | 0.656 | 0.403 | 0.651 | 1.352 |
| 3.55 | 0.548 | 0.410 | 0.681 | 1.589 |
| 4.59 | 0.482 | 0.444 | 0.714 | 1.440 |
| 5.64 | 0.414 | 0.475 | 0.744 | 0.636 |
| 6.70 | 0.357 | 0.497 | 0.762 | 0.059 |
| 7.76 | 0.329 | 0.510 | 0.766 | 0.001 |

Hop 169 takes the ion from the site of atom 33 in cell [−1 0 0] to that of atom 27. At the highest image its neighbours are Te at 2.82, Te at 3.05, Sr at 3.15, Sr at 3.20, Te at 3.26, Te at 3.28 Å.

| Path (Å) | x | y | z | Energy (eV) |
| --- | --- | --- | --- | --- |
| 0.00 | -0.661 | 0.259 | 0.491 | 0.504 |
| 1.13 | -0.600 | 0.258 | 0.500 | 0.619 |
| 2.24 | -0.434 | 0.249 | 0.519 | 2.081 |
| 3.34 | -0.225 | 0.238 | 0.537 | 2.552 |
| 4.19 | -0.099 | 0.232 | 0.557 | 2.361 |
| 5.03 | 0.016 | 0.228 | 0.574 | 1.977 |
| 5.85 | 0.138 | 0.224 | 0.595 | 1.234 |
| 6.67 | 0.235 | 0.220 | 0.612 | 0.614 |
| 7.50 | 0.282 | 0.217 | 0.619 | 0.529 |

Hop 170 takes the ion from the site of atom 24 in cell [1 0 0] to that of atom 18. At the highest image its neighbours are Te at 2.84, Te at 2.93, Sr at 3.12, Sr at 3.12, Te at 3.41, Te at 3.42 Å.

| Path (Å) | x | y | z | Energy (eV) |
| --- | --- | --- | --- | --- |
| 0.00 | 1.345 | 0.926 | 0.492 | 0.375 |
| 1.08 | 1.275 | 0.924 | 0.495 | 0.710 |
| 2.16 | 1.107 | 0.919 | 0.510 | 2.237 |
| 3.23 | 0.934 | 0.914 | 0.527 | 2.619 |
| 4.36 | 0.826 | 0.926 | 0.559 | 2.362 |
| 5.49 | 0.651 | 0.906 | 0.579 | 1.979 |
| 6.61 | 0.480 | 0.889 | 0.606 | 0.888 |
| 7.74 | 0.389 | 0.882 | 0.618 | 0.482 |
| 8.86 | 0.357 | 0.881 | 0.622 | 0.342 |

Hop 171 takes the ion from the site of atom 36 in cell [−1 0 0] to that of atom 15. At the highest image its neighbours are Te at 2.82, Te at 3.05, Sr at 3.15, Sr at 3.20, Te at 3.28, Te at 3.32 Å.

| Path (Å) | x | y | z | Energy (eV) |
| --- | --- | --- | --- | --- |
| 0.00 | -0.625 | 0.552 | 0.620 | 0.566 |
| 0.91 | -0.584 | 0.553 | 0.614 | 0.626 |
| 1.82 | -0.487 | 0.561 | 0.596 | 1.244 |
| 2.72 | -0.357 | 0.574 | 0.573 | 2.043 |
| 3.61 | -0.239 | 0.583 | 0.555 | 2.425 |
| 4.51 | -0.100 | 0.588 | 0.535 | 2.582 |
| 5.90 | 0.164 | 0.592 | 0.512 | 1.696 |
| 7.26 | 0.317 | 0.591 | 0.496 | 0.442 |
| 8.64 | 0.351 | 0.593 | 0.492 | 0.384 |

Hop 172 takes the ion from the site of atom 36 in cell [0 0 0] to that of atom 24. At the highest image its neighbours are Te at 2.81, Te at 3.07, Sr at 3.16, Sr at 3.18, Te at 3.31, Te at 3.33 Å.

| Path (Å) | x | y | z | Energy (eV) |
| --- | --- | --- | --- | --- |
| 0.00 | 0.354 | 0.565 | 0.615 | 0.343 |
| 1.22 | 0.355 | 0.562 | 0.617 | 0.540 |
| 2.44 | 0.332 | 0.578 | 0.615 | 0.619 |
| 3.65 | 0.333 | 0.629 | 0.592 | 1.481 |
| 4.86 | 0.338 | 0.701 | 0.560 | 2.342 |
| 6.05 | 0.339 | 0.766 | 0.534 | 2.609 |
| 7.18 | 0.339 | 0.844 | 0.516 | 2.113 |
| 8.30 | 0.338 | 0.902 | 0.500 | 0.682 |
| 9.42 | 0.345 | 0.927 | 0.492 | 0.383 |

Hop 173 takes the ion from the site of atom 18 in cell [0 0 0] to that of atom 15. At the highest image its neighbours are Te at 2.82, Te at 3.06, Sr at 3.17, Sr at 3.17, Te at 3.28, Te at 3.34 Å.

| Path (Å) | x | y | z | Energy (eV) |
| --- | --- | --- | --- | --- |
| 0.00 | 0.332 | 0.882 | 0.620 | 0.566 |
| 1.53 | 0.338 | 0.878 | 0.621 | 0.415 |
| 3.04 | 0.335 | 0.871 | 0.623 | 0.573 |
| 4.54 | 0.331 | 0.844 | 0.606 | 0.793 |
| 6.06 | 0.325 | 0.783 | 0.566 | 2.095 |
| 7.59 | 0.323 | 0.726 | 0.535 | 2.569 |
| 8.77 | 0.328 | 0.657 | 0.516 | 2.033 |
| 9.96 | 0.340 | 0.609 | 0.499 | 0.637 |
| 11.16 | 0.350 | 0.592 | 0.492 | 0.375 |

Hop 174 takes the ion from the site of atom 27 in cell [0 1 0] to that of atom 24. At the highest image its neighbours are Te at 2.81, Te at 3.09, Sr at 3.17, Sr at 3.17, Te at 3.32, Te at 3.34 Å.

| Path (Å) | x | y | z | Energy (eV) |
| --- | --- | --- | --- | --- |
| 0.00 | 0.278 | 1.215 | 0.620 | 0.343 |
| 1.23 | 0.278 | 1.212 | 0.618 | 0.465 |
| 2.47 | 0.332 | 1.195 | 0.617 | 0.601 |
| 3.72 | 0.329 | 1.162 | 0.597 | 1.279 |
| 4.98 | 0.328 | 1.111 | 0.563 | 2.274 |
| 6.26 | 0.331 | 1.059 | 0.535 | 2.580 |
| 7.57 | 0.334 | 0.982 | 0.514 | 1.862 |
| 8.89 | 0.339 | 0.937 | 0.497 | 0.484 |
| 10.21 | 0.343 | 0.925 | 0.492 | 0.502 |

Hop 175 takes the ion from the site of atom 27 in cell [0 0 0] to that of atom 15. At the highest image its neighbours are Te at 2.81, Te at 2.86, Te at 3.13, Te at 3.29, Sr at 3.29, Sr at 3.38 Å.

| Path (Å) | x | y | z | Energy (eV) |
| --- | --- | --- | --- | --- |
| 0.00 | 0.298 | 0.216 | 0.619 | 0.561 |
| 1.59 | 0.333 | 0.204 | 0.620 | 0.392 |
| 3.19 | 0.332 | 0.231 | 0.618 | 0.505 |
| 4.79 | 0.336 | 0.268 | 0.608 | 0.853 |
| 6.40 | 0.345 | 0.365 | 0.571 | 2.306 |
| 8.03 | 0.390 | 0.456 | 0.554 | 2.697 |
| 9.04 | 0.380 | 0.519 | 0.529 | 2.114 |
| 10.05 | 0.354 | 0.574 | 0.504 | 0.720 |
| 11.06 | 0.345 | 0.596 | 0.491 | 0.503 |

Hop 176 takes the ion from the site of atom 33 in cell [0 1 0] to that of atom 18. At the highest image its neighbours are Te at 2.82, Te at 3.05, Sr at 3.16, Sr at 3.16, Te at 3.30, Te at 3.33 Å.

| Path (Å) | x | y | z | Energy (eV) |
| --- | --- | --- | --- | --- |
| 0.00 | 0.344 | 1.259 | 0.492 | 0.375 |
| 1.09 | 0.340 | 1.236 | 0.499 | 0.708 |
| 2.19 | 0.330 | 1.174 | 0.517 | 2.120 |
| 3.28 | 0.327 | 1.098 | 0.535 | 2.542 |
| 4.95 | 0.329 | 1.012 | 0.570 | 1.998 |
| 6.61 | 0.333 | 0.920 | 0.612 | 0.610 |
| 8.27 | 0.338 | 0.891 | 0.622 | 0.377 |
| 9.95 | 0.390 | 0.882 | 0.622 | 0.387 |
| 11.61 | 0.356 | 0.883 | 0.620 | 0.529 |

Hop 177 takes the ion from the site of atom 36 in cell [1 0 0] to that of atom 15. At the highest image its neighbours are Te at 2.83, Te at 3.04, Sr at 3.14, Sr at 3.21, Te at 3.29, Te at 3.30 Å.

| Path (Å) | x | y | z | Energy (eV) |
| --- | --- | --- | --- | --- |
| 0.00 | 1.375 | 0.552 | 0.619 | 0.567 |
| 2.52 | 1.291 | 0.550 | 0.621 | 0.411 |
| 5.03 | 1.267 | 0.553 | 0.620 | 0.385 |
| 7.54 | 1.301 | 0.551 | 0.621 | 0.390 |
| 10.06 | 1.158 | 0.555 | 0.602 | 1.092 |
| 12.57 | 0.766 | 0.586 | 0.536 | 2.599 |
| 13.68 | 0.556 | 0.588 | 0.518 | 2.074 |
| 14.78 | 0.399 | 0.590 | 0.500 | 0.649 |
| 15.89 | 0.344 | 0.594 | 0.492 | 0.384 |

Hop 178 takes the ion from the site of atom 36 in cell [0 0 0] to that of atom 33. At the highest image its neighbours are Te at 2.82, Te at 3.05, Sr at 3.14, Sr at 3.15, Te at 3.27, Te at 3.28 Å.

| Path (Å) | x | y | z | Energy (eV) |
| --- | --- | --- | --- | --- |
| 0.00 | 0.358 | 0.553 | 0.619 | 0.529 |
| 1.50 | 0.385 | 0.554 | 0.621 | 0.394 |
| 3.01 | 0.329 | 0.539 | 0.618 | 0.470 |
| 4.53 | 0.333 | 0.513 | 0.607 | 0.769 |
| 6.06 | 0.343 | 0.450 | 0.569 | 2.115 |
| 7.59 | 0.352 | 0.387 | 0.535 | 2.722 |
| 8.66 | 0.353 | 0.324 | 0.518 | 2.192 |
| 9.73 | 0.346 | 0.274 | 0.500 | 0.712 |
| 10.79 | 0.345 | 0.257 | 0.492 | 0.383 |

Hop 179 takes the ion from the site of atom 27 in cell [1 0 0] to that of atom 13. At the highest image its neighbours are Te at 2.79, Sn at 2.81, Pb at 3.15, Te at 3.50, Te at 3.56, Te at 3.63 Å.

| Path (Å) | x | y | z | Energy (eV) |
| --- | --- | --- | --- | --- |
| 0.00 | 1.289 | 0.217 | 0.617 | 0.676 |
| 1.27 | 1.233 | 0.205 | 0.633 | 0.909 |
| 2.52 | 1.119 | 0.179 | 0.674 | 2.112 |
| 3.78 | 0.954 | 0.141 | 0.704 | 2.213 |
| 5.03 | 0.809 | 0.159 | 0.728 | 2.247 |
| 6.08 | 0.613 | 0.157 | 0.744 | 1.783 |
| 7.13 | 0.436 | 0.164 | 0.759 | 0.633 |
| 8.20 | 0.379 | 0.166 | 0.763 | 0.499 |
| 9.25 | 0.326 | 0.162 | 0.767 | 0.364 |

Hop 180 takes the ion from the site of atom 24 in cell [−1 0 0] to that of atom 18. At the highest image its neighbours are Te at 2.80, Te at 3.08, Sr at 3.17, Sr at 3.19, Te at 3.29, Te at 3.31 Å.

| Path (Å) | x | y | z | Energy (eV) |
| --- | --- | --- | --- | --- |
| 0.00 | -0.661 | 0.925 | 0.492 | 0.374 |
| 1.34 | -0.632 | 0.925 | 0.497 | 0.453 |
| 2.69 | -0.472 | 0.920 | 0.515 | 1.886 |
| 4.04 | -0.215 | 0.913 | 0.537 | 2.594 |
| 5.40 | -0.032 | 0.904 | 0.567 | 2.236 |
| 6.78 | 0.175 | 0.890 | 0.603 | 1.006 |
| 8.17 | 0.276 | 0.887 | 0.618 | 0.573 |
| 9.57 | 0.330 | 0.895 | 0.619 | 0.374 |
| 10.96 | 0.369 | 0.881 | 0.621 | 0.342 |

Hop 181 takes the ion from the site of atom 22 in cell [0 0 0] to that of atom 18. At the highest image its neighbours are Te at 2.77, Sn at 2.83, Sn at 3.13, Te at 3.38, Te at 3.54, Te at 3.60 Å.

| Path (Å) | x | y | z | Energy (eV) |
| --- | --- | --- | --- | --- |
| 0.00 | 0.330 | 0.510 | 0.765 | 0.375 |
| 1.22 | 0.318 | 0.548 | 0.758 | 0.610 |
| 2.44 | 0.286 | 0.624 | 0.740 | 1.940 |
| 3.66 | 0.259 | 0.705 | 0.720 | 2.239 |
| 4.66 | 0.150 | 0.750 | 0.696 | 2.152 |
| 5.65 | 0.212 | 0.801 | 0.677 | 2.174 |
| 6.63 | 0.268 | 0.842 | 0.645 | 1.323 |
| 7.62 | 0.333 | 0.871 | 0.627 | 0.768 |
| 8.63 | 0.359 | 0.883 | 0.618 | 0.642 |

Hop 182 takes the ion from the site of atom 31 in cell [1 0 0] to that of atom 18. At the highest image its neighbours are Te at 2.78, Sn at 2.81, Sn at 3.23, Te at 3.28, Te at 3.57, Te at 3.63 Å.

| Path (Å) | x | y | z | Energy (eV) |
| --- | --- | --- | --- | --- |
| 0.00 | 1.330 | 0.838 | 0.765 | 0.375 |
| 1.37 | 1.218 | 0.837 | 0.758 | 0.618 |
| 2.74 | 0.991 | 0.825 | 0.738 | 2.005 |
| 4.11 | 0.742 | 0.822 | 0.714 | 2.279 |
| 5.09 | 0.646 | 0.799 | 0.695 | 2.176 |
| 6.05 | 0.524 | 0.826 | 0.673 | 2.155 |
| 7.02 | 0.439 | 0.853 | 0.642 | 1.229 |
| 7.97 | 0.382 | 0.875 | 0.624 | 0.683 |
| 8.92 | 0.353 | 0.882 | 0.619 | 0.626 |

Hop 183 takes the ion from the site of atom 36 in cell [−1 0 0] to that of atom 22. At the highest image its neighbours are Te at 2.78, Sn at 2.81, Pb at 3.16, Te at 3.50, Te at 3.53, Te at 3.63 Å.

| Path (Å) | x | y | z | Energy (eV) |
| --- | --- | --- | --- | --- |
| 0.00 | -0.646 | 0.554 | 0.618 | 0.641 |
| 1.24 | -0.595 | 0.558 | 0.631 | 0.824 |
| 2.48 | -0.492 | 0.565 | 0.666 | 2.039 |
| 3.73 | -0.335 | 0.579 | 0.700 | 2.145 |
| 5.00 | -0.171 | 0.538 | 0.728 | 2.245 |
| 5.92 | 0.001 | 0.529 | 0.742 | 1.983 |
| 6.83 | 0.161 | 0.516 | 0.755 | 0.923 |
| 7.73 | 0.279 | 0.505 | 0.763 | 0.429 |
| 8.65 | 0.325 | 0.509 | 0.765 | 0.383 |

Hop 184 takes the ion from the site of atom 33 in cell [1 0 0] to that of atom 27. At the highest image its neighbours are Te at 2.83, Te at 3.03, Sr at 3.14, Sr at 3.19, Te at 3.29, Te at 3.32 Å.

| Path (Å) | x | y | z | Energy (eV) |
| --- | --- | --- | --- | --- |
| 0.00 | 1.352 | 0.260 | 0.492 | 0.364 |
| 1.34 | 1.321 | 0.259 | 0.495 | 0.407 |
| 2.68 | 1.169 | 0.247 | 0.511 | 1.627 |
| 4.02 | 0.912 | 0.235 | 0.535 | 2.548 |
| 5.57 | 0.696 | 0.225 | 0.567 | 2.077 |
| 7.11 | 0.466 | 0.221 | 0.606 | 0.772 |
| 8.66 | 0.373 | 0.219 | 0.618 | 0.443 |
| 10.21 | 0.326 | 0.207 | 0.619 | 0.394 |
| 11.76 | 0.285 | 0.217 | 0.618 | 0.529 |

Hop 185 takes the ion from the site of atom 36 in cell [0 0 0] to that of atom 31. At the highest image its neighbours are Te at 2.76, Sn at 2.82, Sn at 3.15, Te at 3.39, Te at 3.54, Te at 3.62 Å.

| Path (Å) | x | y | z | Energy (eV) |
| --- | --- | --- | --- | --- |
| 0.00 | 0.360 | 0.553 | 0.618 | 0.626 |
| 1.25 | 0.316 | 0.562 | 0.629 | 0.835 |
| 2.50 | 0.226 | 0.592 | 0.656 | 1.919 |
| 3.75 | 0.136 | 0.628 | 0.692 | 2.150 |
| 5.01 | 0.254 | 0.665 | 0.722 | 2.255 |
| 6.03 | 0.298 | 0.706 | 0.744 | 2.138 |
| 7.06 | 0.307 | 0.767 | 0.755 | 1.214 |
| 8.08 | 0.324 | 0.817 | 0.762 | 0.444 |
| 9.08 | 0.329 | 0.837 | 0.765 | 0.384 |

Hop 186 takes the ion from the site of atom 31 in cell [0 −1 0] to that of atom 27. At the highest image its neighbours are Te at 2.77, Sn at 2.82, Sn at 3.16, Te at 3.37, Te at 3.55, Te at 3.62 Å.

| Path (Å) | x | y | z | Energy (eV) |
| --- | --- | --- | --- | --- |
| 0.00 | 0.329 | -0.163 | 0.765 | 0.364 |
| 1.27 | 0.314 | -0.127 | 0.759 | 0.592 |
| 2.55 | 0.272 | -0.050 | 0.742 | 1.970 |
| 3.83 | 0.250 | 0.037 | 0.721 | 2.245 |
| 4.96 | 0.132 | 0.079 | 0.695 | 2.143 |
| 6.10 | 0.213 | 0.136 | 0.670 | 2.164 |
| 7.23 | 0.276 | 0.181 | 0.636 | 1.065 |
| 8.34 | 0.329 | 0.206 | 0.620 | 0.663 |
| 9.46 | 0.281 | 0.218 | 0.618 | 0.626 |

Hop 187 takes the ion from the site of atom 18 in cell [0 −1 0] to that of atom 13. At the highest image its neighbours are Te at 2.77, Sn at 2.83, Sn at 3.13, Te at 3.40, Te at 3.55, Te at 3.59 Å.

| Path (Å) | x | y | z | Energy (eV) |
| --- | --- | --- | --- | --- |
| 0.00 | 0.357 | -0.119 | 0.618 | 0.674 |
| 1.04 | 0.360 | -0.114 | 0.624 | 0.751 |
| 2.08 | 0.396 | -0.092 | 0.642 | 1.244 |
| 3.11 | 0.449 | -0.071 | 0.675 | 2.180 |
| 4.14 | 0.511 | -0.032 | 0.696 | 2.169 |
| 5.16 | 0.398 | -0.003 | 0.720 | 2.266 |
| 6.49 | 0.367 | 0.071 | 0.743 | 1.808 |
| 7.82 | 0.330 | 0.136 | 0.763 | 0.496 |
| 9.16 | 0.327 | 0.165 | 0.766 | 0.375 |

Hop 188 takes the ion from the site of atom 17 in cell [−1 −1 0] to that of atom 14. At the highest image its neighbours are Sn at 2.72, Te at 2.80, Pb at 3.37, Te at 3.48, Te at 3.69, Sn at 3.76 Å.

| Path (Å) | x | y | z | Energy (eV) |
| --- | --- | --- | --- | --- |
| 0.00 | -0.107 | -0.019 | 0.331 | 0.354 |
| 1.52 | -0.127 | -0.014 | 0.331 | 0.382 |
| 3.04 | -0.087 | 0.003 | 0.312 | 0.849 |
| 4.57 | 0.042 | 0.037 | 0.264 | 1.747 |
| 6.08 | 0.296 | 0.092 | 0.241 | 1.814 |
| 7.58 | 0.457 | 0.130 | 0.204 | 2.008 |
| 8.70 | 0.641 | 0.149 | 0.191 | 1.294 |
| 9.83 | 0.774 | 0.176 | 0.186 | 0.309 |
| 10.95 | 0.802 | 0.173 | 0.182 | 0.121 |

Hop 189 takes the ion from the site of atom 31 in cell [−1 0 0] to that of atom 18. At the highest image its neighbours are Te at 2.77, Sn at 2.84, Sn at 3.10, Te at 3.43, Te at 3.53, Te at 3.60 Å.

| Path (Å) | x | y | z | Energy (eV) |
| --- | --- | --- | --- | --- |
| 0.00 | -0.671 | 0.837 | 0.765 | 0.375 |
| 1.26 | -0.577 | 0.839 | 0.760 | 0.541 |
| 2.53 | -0.360 | 0.854 | 0.744 | 1.853 |
| 3.80 | -0.125 | 0.871 | 0.722 | 2.288 |
| 4.86 | 0.002 | 0.915 | 0.697 | 2.198 |
| 5.92 | 0.144 | 0.899 | 0.674 | 2.142 |
| 6.98 | 0.243 | 0.895 | 0.641 | 1.131 |
| 8.04 | 0.304 | 0.886 | 0.622 | 0.655 |
| 9.11 | 0.360 | 0.882 | 0.618 | 0.627 |

Hop 190 takes the ion from the site of atom 36 in cell [1 0 0] to that of atom 22. At the highest image its neighbours are Te at 2.77, Sn at 2.82, Pb at 3.11, Te at 3.44, Te at 3.57, Te at 3.73 Å.

| Path (Å) | x | y | z | Energy (eV) |
| --- | --- | --- | --- | --- |
| 0.00 | 1.362 | 0.554 | 0.618 | 0.641 |
| 1.15 | 1.295 | 0.552 | 0.626 | 0.763 |
| 2.29 | 1.236 | 0.569 | 0.645 | 1.350 |
| 3.43 | 1.134 | 0.578 | 0.683 | 2.185 |
| 4.57 | 0.963 | 0.563 | 0.709 | 2.187 |
| 5.73 | 0.805 | 0.529 | 0.732 | 2.277 |
| 6.85 | 0.589 | 0.522 | 0.747 | 1.641 |
| 7.97 | 0.407 | 0.507 | 0.761 | 0.546 |
| 9.09 | 0.327 | 0.511 | 0.765 | 0.384 |

A hop's forward barrier is its saddle less its start, and its backward one the saddle less its end. The last column is the furthest that any other atom ends from where it began, which is large when the hop rearranges its surroundings.

| Hop | Length (Å) | Start (eV) | Saddle (eV) | End (eV) | Forward (eV) | Back (eV) | Steps | Others move (Å) |
| --- | --- | --- | --- | --- | --- | --- | --- | --- |
| 1 | 2.81 | 0.364 | 0.542 | 0.529 | 0.178 | 0.013 | 46 | 0.34 |
| 2 | 2.83 | 0.566 | 0.566 | 0.384 | 0.000 | 0.182 | 46 | 0.31 |
| 3 | 2.83 | 0.376 | 0.410 | 0.342 | 0.035 | 0.069 | 33 | 0.95 |
| 4 | 2.90 | 0.021 | 0.440 | 0.383 | 0.420 | 0.057 | 55 | 0.58 |
| 5 | 2.91 | 0.364 | 0.443 | 0.004 | 0.079 | 0.440 | 138 | 0.58 |
| 6 | 2.91 | 0.376 | 0.412 | 0.006 | 0.036 | 0.406 | 57 | 0.56 |
| 7 | 2.91 | 0.364 | 0.434 | 0.001 | 0.070 | 0.433 | 76 | 0.56 |
| 8 | 2.93 | 0.120 | 0.244 | 0.046 | 0.123 | 0.198 | 56 | 0.82 |
| 9 | 2.94 | 0.159 | 0.330 | 0.074 | 0.172 | 0.256 | 135 | 0.46 |
| 10 | 2.94 | 0.121 | 0.282 | 0.036 | 0.161 | 0.246 | 133 | 0.81 |
| 11 | 2.96 | 0.156 | 0.335 | 0.075 | 0.179 | 0.260 | 119 | 0.31 |
| 12 | 3.19 | 0.159 | 0.374 | 0.035 | 0.215 | 0.339 | 54 | 0.36 |
| 13 | 3.21 | 0.376 | 0.440 | 0.003 | 0.063 | 0.437 | 286 | 0.57 |
| 14 | 3.21 | 0.045 | 0.277 | 0.156 | 0.233 | 0.121 | 82 | 0.33 |
| 15 | 3.21 | 0.046 | 0.399 | 0.156 | 0.353 | 0.243 | 54 | 0.34 |
| 16 | 3.22 | 0.374 | 0.448 | 0.003 | 0.074 | 0.446 | 163 | 0.58 |
| 17 | 3.22 | did not converge |  |  |  |  |  |  |
| 18 | 3.22 | 0.383 | 0.407 | 0.001 | 0.024 | 0.406 | 281 | 0.58 |
| 19 | 3.23 | 0.375 | 1.014 | 0.626 | 0.639 | 0.388 | 68 | 0.44 |
| 20 | 3.24 | 0.641 | 1.042 | 0.383 | 0.401 | 0.659 | 84 | 0.49 |
| 21 | 3.25 | 0.159 | 0.283 | 0.034 | 0.124 | 0.249 | 158 | 0.35 |
| 22 | 3.31 | 0.674 | 1.087 | 0.503 | 0.412 | 0.584 | 105 | 0.52 |
| 23 | 3.33 | 0.156 | 0.315 | 0.076 | 0.159 | 0.239 | 116 | 0.33 |
| 24 | 3.33 | 0.121 | 0.444 | 0.036 | 0.323 | 0.408 | 104 | 0.83 |
| 25 | 3.33 | 0.121 | 0.164 | 0.046 | 0.043 | 0.118 | 332 | 0.84 |
| 26 | 3.35 | 0.160 | 0.307 | 0.075 | 0.148 | 0.232 | 254 | 0.44 |
| 27 | 3.36 | 0.006 | 0.464 | 0.384 | 0.458 | 0.080 | 160 | 0.58 |
| 28 | 3.37 | 0.375 | 0.438 | 0.006 | 0.063 | 0.431 | 67 | 0.58 |
| 29 | 3.37 | 0.364 | 0.423 | 0.004 | 0.059 | 0.420 | 238 | 0.60 |
| 30 | 3.38 | 0.364 | 0.414 | 0.001 | 0.050 | 0.414 | 72 | 0.59 |
| 31 | 3.87 | 0.339 | 0.985 | 0.074 | 0.647 | 0.911 | 59 | 0.68 |
| 32 | 3.94 | 0.354 | 0.925 | 0.034 | 0.571 | 0.891 | 54 | 0.78 |
| 33 | 3.95 | 0.046 | 0.947 | 0.361 | 0.901 | 0.586 | 50 | 0.72 |
| 34 | 4.00 | 0.159 | 1.445 | 0.529 | 1.286 | 0.916 | 108 | 0.93 |
| 35 | 4.05 | 0.567 | 1.533 | 0.156 | 0.966 | 1.377 | 60 | 1.16 |
| 36 | 4.06 | 0.355 | 0.945 | 0.377 | 0.591 | 0.568 | 128 | 0.54 |
| 37 | 4.09 | 0.121 | 1.120 | 0.362 | 0.999 | 0.758 | 113 | 0.97 |
| 38 | 4.11 | 0.561 | 1.767 | 0.021 | 1.206 | 1.746 | 60 | 1.11 |
| 39 | 4.12 | 0.344 | 1.462 | 0.034 | 1.119 | 1.429 | 93 | 2.32 |
| 40 | 4.12 | 0.021 | 1.728 | 0.343 | 1.707 | 1.385 | 100 | 2.34 |
| 41 | 4.12 | 0.529 | 1.488 | 0.076 | 0.959 | 1.412 | 90 | 0.93 |
| 42 | 4.13 | 0.376 | 1.573 | 0.343 | 1.197 | 1.230 | 116 | 2.30 |
| 43 | 4.13 | 0.567 | 1.531 | 0.074 | 0.964 | 1.457 | 81 | 1.13 |
| 44 | 4.14 | 0.047 | 1.532 | 0.342 | 1.485 | 1.190 | 75 | 2.28 |
| 45 | 4.15 | 0.034 | 1.500 | 0.529 | 1.466 | 0.971 | 93 | 0.94 |
| 46 | 4.16 | 0.337 | 1.132 | 0.156 | 0.795 | 0.977 | 237 | 0.51 |
| 47 | 4.16 | 0.529 | 1.751 | 0.002 | 1.222 | 1.750 | 52 | 0.99 |
| 48 | 4.16 | 0.337 | 1.232 | 0.158 | 0.895 | 1.074 | 91 | 0.53 |
| 49 | 4.17 | 0.159 | 1.581 | 0.529 | 1.422 | 1.052 | 79 | 0.93 |
| 50 | 4.17 | 0.567 | 1.519 | 0.046 | 0.952 | 1.473 | 93 | 1.14 |
| 51 | 4.18 | 0.003 | 1.687 | 0.529 | 1.683 | 1.158 | 61 | 0.99 |
| 52 | 4.19 | 0.567 | 1.603 | 0.157 | 1.036 | 1.446 | 75 | 1.15 |
| 53 | 4.19 | 0.361 | 1.061 | 0.156 | 0.700 | 0.905 | 156 | 0.57 |
| 54 | 4.19 | 0.355 | 1.073 | 0.159 | 0.719 | 0.914 | 106 | 0.60 |
| 55 | 4.20 | 0.563 | 1.810 | 0.000 | 1.247 | 1.810 | 75 | 1.13 |
| 56 | 4.21 | 0.342 | 1.729 | 0.004 | 1.387 | 1.725 | 79 | 2.31 |
| 57 | 4.21 | 0.362 | 1.272 | 0.807 | 0.910 | 0.465 | 97 | 0.54 |
| 58 | 4.22 | 0.746 | 1.320 | 0.339 | 0.574 | 0.981 | 385 | 0.55 |
| 59 | 4.23 | 0.354 | 1.375 | 0.807 | 1.021 | 0.568 | 73 | 0.58 |
| 60 | 4.24 | 0.339 | 1.336 | 0.752 | 0.997 | 0.584 | 157 | 0.56 |
| 61 | 4.26 | 0.529 | 1.739 | 0.001 | 1.210 | 1.738 | 169 | 0.95 |
| 62 | 4.26 | 0.003 | 1.716 | 0.530 | 1.712 | 1.186 | 266 | 0.95 |
| 63 | 4.26 | 0.752 | 1.410 | 0.360 | 0.658 | 1.050 | 96 | 0.51 |
| 64 | 4.28 | 0.046 | 1.276 | 0.361 | 1.231 | 0.915 | 74 | 0.60 |
| 65 | 4.29 | 0.355 | 1.410 | 0.747 | 1.056 | 0.664 | 83 | 0.55 |
| 66 | 4.29 | 0.355 | 1.264 | 0.034 | 0.909 | 1.229 | 55 | 0.64 |
| 67 | 4.29 | 0.567 | 1.692 | 0.000 | 1.125 | 1.692 | 46 | 1.19 |
| 68 | 4.31 | 0.342 | 1.721 | 0.003 | 1.378 | 1.718 | 69 | 2.34 |
| 69 | 4.31 | 0.121 | 1.548 | 0.342 | 1.427 | 1.206 | 105 | 2.33 |
| 70 | 4.34 | 0.360 | 1.291 | 0.807 | 0.931 | 0.484 | 140 | 0.77 |
| 71 | 4.34 | 0.006 | 1.728 | 0.343 | 1.722 | 1.385 | 75 | 2.31 |
| 72 | 4.36 | 0.355 | 1.319 | 0.807 | 0.965 | 0.512 | 142 | 0.78 |
| 73 | 4.36 | 0.563 | 1.704 | 0.021 | 1.141 | 1.684 | 138 | 1.14 |
| 74 | 4.37 | 0.006 | 1.394 | 0.643 | 1.388 | 0.751 | 74 | 0.39 |
| 75 | 4.37 | 0.675 | 1.487 | 0.680 | 0.812 | 0.806 | 107 | 0.37 |
| 76 | 4.37 | 0.675 | 1.580 | 0.681 | 0.905 | 0.899 | 136 | 0.41 |
| 77 | 4.38 | 0.746 | 1.361 | 0.337 | 0.615 | 1.024 | 179 | 0.55 |
| 78 | 4.38 | 0.643 | 1.511 | 0.721 | 0.868 | 0.791 | 117 | 0.29 |
| 79 | 4.39 | 0.045 | 1.108 | 0.036 | 1.063 | 1.073 | 61 | 0.33 |
| 80 | 4.39 | 0.376 | 2.166 | 0.384 | 1.789 | 1.782 | 147 | 0.63 |
| 81 | 4.39 | 0.752 | 1.371 | 0.361 | 0.619 | 1.010 | 143 | 0.72 |
| 82 | 4.39 | 0.643 | 1.571 | 0.721 | 0.928 | 0.850 | 94 | 0.20 |
| 83 | 4.40 | 0.337 | 1.373 | 0.751 | 1.036 | 0.622 | 206 | 0.52 |
| 84 | 4.40 | 0.641 | 1.654 | 0.626 | 1.013 | 1.027 | 42 | 0.20 |
| 85 | 4.41 | 0.002 | 1.587 | 0.000 | 1.584 | 1.587 | 112 | 0.28 |
| 86 | 4.41 | 0.674 | 1.695 | 0.626 | 1.021 | 1.069 | 84 | 0.39 |
| 87 | 4.42 | 0.626 | 1.549 | 0.680 | 0.923 | 0.868 | 102 | 0.22 |
| 88 | 4.42 | 0.159 | 1.688 | 0.155 | 1.528 | 1.532 | 180 | 0.39 |
| 89 | 4.42 | 0.354 | 1.331 | 0.746 | 0.977 | 0.585 | 131 | 0.76 |
| 90 | 4.42 | 0.020 | 1.408 | 0.626 | 1.388 | 0.782 | 84 | 0.40 |
| 91 | 4.43 | 0.721 | 1.523 | 0.626 | 0.803 | 0.897 | 119 | 0.26 |
| 92 | 4.43 | 0.355 | 1.276 | 0.361 | 0.921 | 0.915 | 82 | 0.59 |
| 93 | 4.44 | 0.626 | 1.519 | 0.680 | 0.893 | 0.839 | 88 | 0.21 |
| 94 | 4.45 | 0.721 | 1.640 | 0.626 | 0.920 | 1.014 | 47 | 0.21 |
| 95 | 4.45 | 0.567 | 2.924 | 0.343 | 2.358 | 2.581 | 62 | 2.29 |
| 96 | 4.45 | 0.673 | 1.407 | 0.003 | 0.734 | 1.404 | 64 | 0.42 |
| 97 | 4.45 | 0.641 | 1.763 | 0.643 | 1.122 | 1.121 | 54 | 0.18 |
| 98 | 4.45 | 0.503 | 2.149 | 0.364 | 1.645 | 1.784 | 139 | 0.64 |
| 99 | 4.45 | 0.627 | 1.693 | 0.626 | 1.067 | 1.068 | 48 | 0.19 |
| 100 | 4.45 | 0.002 | 1.388 | 0.000 | 1.386 | 1.388 | 60 | 0.23 |
| 101 | 4.45 | 0.674 | 1.811 | 0.676 | 1.136 | 1.135 | 73 | 0.37 |
| 102 | 4.45 | 0.355 | 1.446 | 0.355 | 1.092 | 1.091 | 50 | 0.52 |
| 103 | 4.45 | 0.567 | 2.864 | 0.561 | 2.297 | 2.304 | 123 | 1.14 |
| 104 | 4.45 | 0.665 | 1.572 | 0.665 | 0.907 | 0.907 | 44 | 0.27 |
| 105 | 4.45 | 0.208 | 1.186 | 0.121 | 0.978 | 1.065 | 343 | 1.03 |
| 106 | 4.45 | 0.376 | 2.143 | 0.376 | 1.767 | 1.767 | 118 | 0.59 |
| 107 | 4.45 | 0.746 | 1.901 | 0.746 | 1.155 | 1.155 | 42 | 0.25 |
| 108 | 4.45 | 0.007 | 1.511 | 0.006 | 1.504 | 1.505 | 48 | 0.24 |
| 109 | 4.45 | 0.046 | 1.630 | 0.047 | 1.585 | 1.583 | 106 | 0.31 |
| 110 | 4.45 | 0.337 | 1.421 | 0.337 | 1.083 | 1.084 | 76 | 0.63 |
| 111 | 4.45 | 0.342 | 2.773 | 0.342 | 2.431 | 2.431 | 67 | 2.38 |
| 112 | 4.45 | 0.721 | 1.739 | 0.720 | 1.018 | 1.019 | 48 | 0.21 |
| 113 | 4.45 | 0.159 | 1.069 | 0.159 | 0.910 | 0.910 | 188 | 0.27 |
| 114 | 4.45 | 0.752 | 1.880 | 0.752 | 1.128 | 1.128 | 37 | 0.27 |
| 115 | 4.45 | 0.002 | 1.480 | 0.003 | 1.477 | 1.477 | 60 | 0.21 |
| 116 | 4.45 | 0.034 | 1.611 | 0.034 | 1.577 | 1.577 | 77 | 0.33 |
| 117 | 4.45 | 0.360 | 1.480 | 0.361 | 1.120 | 1.120 | 52 | 0.50 |
| 118 | 4.45 | 0.529 | 2.818 | 0.529 | 2.289 | 2.290 | 71 | 0.96 |
| 119 | 4.45 | 0.680 | 1.696 | 0.681 | 1.016 | 1.015 | 42 | 0.23 |
| 120 | 4.45 | 0.156 | 1.099 | 0.156 | 0.943 | 0.943 | 114 | 0.28 |
| 121 | 4.45 | 0.384 | 2.157 | 0.383 | 1.773 | 1.774 | 76 | 0.61 |
| 122 | 4.45 | 0.807 | 1.996 | 0.807 | 1.189 | 1.189 | 57 | 0.59 |
| 123 | 4.45 | 0.074 | 1.712 | 0.075 | 1.638 | 1.637 | 79 | 0.39 |
| 124 | 4.46 | 0.665 | 1.689 | 0.746 | 1.024 | 0.943 | 66 | 0.30 |
| 125 | 4.47 | 0.747 | 2.130 | 0.751 | 1.384 | 1.379 | 123 | 0.27 |
| 126 | 4.47 | 0.343 | 2.949 | 0.529 | 2.606 | 2.420 | 92 | 2.33 |
| 127 | 4.47 | 0.674 | 1.695 | 0.665 | 1.021 | 1.030 | 65 | 0.41 |
| 128 | 4.47 | 0.674 | 1.596 | 0.665 | 0.922 | 0.931 | 155 | 0.38 |
| 129 | 4.47 | 0.665 | 1.682 | 0.680 | 1.017 | 1.002 | 48 | 0.26 |
| 130 | 4.48 | 0.721 | 1.738 | 0.752 | 1.018 | 0.987 | 59 | 0.33 |
| 131 | 4.48 | 0.665 | 1.675 | 0.721 | 1.010 | 0.954 | 43 | 0.27 |
| 132 | 4.49 | 0.752 | 1.982 | 0.807 | 1.231 | 1.175 | 42 | 0.60 |
| 133 | 4.49 | 0.721 | 1.729 | 0.681 | 1.008 | 1.048 | 42 | 0.23 |
| 134 | 4.49 | 0.746 | 2.027 | 0.806 | 1.281 | 1.220 | 40 | 0.60 |
| 135 | 4.49 | 0.003 | 1.429 | 0.626 | 1.426 | 0.802 | 77 | 0.21 |
| 136 | 4.50 | 0.665 | 1.646 | 0.643 | 0.982 | 1.003 | 116 | 0.23 |
| 137 | 4.50 | 0.354 | 1.445 | 0.337 | 1.091 | 1.108 | 86 | 0.92 |
| 138 | 4.50 | 0.665 | 1.685 | 0.746 | 1.020 | 0.939 | 63 | 0.26 |
| 139 | 4.50 | 0.337 | 1.103 | 0.074 | 0.766 | 1.029 | 126 | 0.55 |
| 140 | 4.50 | 0.666 | 1.721 | 0.807 | 1.055 | 0.914 | 71 | 0.61 |
| 141 | 4.51 | 0.679 | 1.753 | 0.807 | 1.073 | 0.946 | 65 | 0.60 |
| 142 | 4.51 | 0.746 | 1.728 | 0.721 | 0.982 | 1.007 | 59 | 0.32 |
| 143 | 4.51 | 0.665 | 1.630 | 0.642 | 0.965 | 0.989 | 95 | 0.22 |
| 144 | 4.51 | 0.338 | 1.508 | 0.361 | 1.170 | 1.146 | 52 | 0.90 |
| 145 | 4.51 | 0.721 | 1.715 | 0.752 | 0.994 | 0.963 | 58 | 0.27 |
| 146 | 4.51 | 0.121 | 1.659 | 0.156 | 1.538 | 1.503 | 123 | 0.79 |
| 147 | 4.52 | 0.566 | 3.133 | 0.529 | 2.567 | 2.604 | 63 | 1.20 |
| 148 | 4.52 | 0.752 | 1.718 | 0.681 | 0.966 | 1.037 | 59 | 0.30 |
| 149 | 4.52 | 0.022 | 1.533 | 0.003 | 1.511 | 1.530 | 57 | 0.48 |
| 150 | 4.53 | 0.375 | 2.155 | 0.364 | 1.780 | 1.792 | 117 | 0.60 |
| 151 | 4.53 | 0.675 | 1.602 | 0.002 | 0.927 | 1.600 | 57 | 0.38 |
| 152 | 4.53 | 0.045 | 1.177 | 0.074 | 1.132 | 1.103 | 83 | 0.49 |
| 153 | 4.53 | 0.006 | 1.492 | 0.001 | 1.486 | 1.491 | 65 | 0.45 |
| 154 | 4.53 | 0.120 | 1.747 | 0.159 | 1.627 | 1.588 | 84 | 0.80 |
| 155 | 4.54 | 0.035 | 1.112 | 0.076 | 1.078 | 1.037 | 57 | 0.34 |
| 156 | 4.55 | 0.747 | 1.708 | 0.721 | 0.961 | 0.987 | 61 | 0.26 |
| 157 | 4.55 | 0.675 | 1.423 | 0.002 | 0.749 | 1.421 | 83 | 0.37 |
| 158 | 4.55 | 0.375 | 2.174 | 0.384 | 1.799 | 1.790 | 101 | 0.61 |
| 159 | 4.55 | 0.665 | 1.702 | 0.807 | 1.037 | 0.895 | 68 | 0.59 |
| 160 | 4.55 | 0.680 | 1.707 | 0.807 | 1.027 | 0.900 | 74 | 0.58 |
| 161 | 4.56 | 0.752 | 1.725 | 0.680 | 0.973 | 1.045 | 56 | 0.26 |
| 162 | 4.57 | 0.003 | 1.438 | 0.626 | 1.435 | 0.812 | 75 | 0.21 |
| 163 | 4.58 | 0.643 | 1.649 | 0.001 | 1.005 | 1.647 | 100 | 0.20 |
| 164 | 4.60 | 0.006 | 1.380 | 0.642 | 1.375 | 0.739 | 60 | 0.43 |
| 165 | 4.63 | 0.676 | 1.660 | 0.002 | 0.984 | 1.658 | 118 | 0.34 |
| 166 | 4.63 | 0.674 | 2.095 | 0.642 | 1.421 | 1.453 | 49 | 0.36 |
| 167 | 4.65 | 0.021 | 1.415 | 0.628 | 1.393 | 0.786 | 107 | 0.38 |
| 168 | 4.66 | 0.641 | 1.589 | 0.001 | 0.948 | 1.588 | 53 | 0.22 |
| 169 | 5.05 | 0.504 | 2.552 | 0.529 | 2.048 | 2.023 | 88 | 0.92 |
| 170 | 5.18 | 0.375 | 2.619 | 0.342 | 2.245 | 2.277 | 104 | 2.32 |
| 171 | 5.20 | 0.566 | 2.582 | 0.384 | 2.016 | 2.198 | 85 | 1.21 |
| 172 | 5.25 | 0.343 | 2.609 | 0.383 | 2.266 | 2.226 | 74 | 2.27 |
| 173 | 5.25 | 0.566 | 2.569 | 0.375 | 2.003 | 2.194 | 90 | 1.10 |
| 174 | 5.28 | 0.343 | 2.580 | 0.502 | 2.237 | 2.078 | 168 | 2.29 |
| 175 | 5.31 | 0.561 | 2.697 | 0.503 | 2.136 | 2.194 | 169 | 1.14 |
| 176 | 5.33 | 0.375 | 2.542 | 0.529 | 2.167 | 2.013 | 181 | 0.94 |
| 177 | 5.35 | 0.567 | 2.599 | 0.384 | 2.032 | 2.215 | 169 | 1.18 |
| 178 | 5.36 | 0.529 | 2.722 | 0.383 | 2.193 | 2.339 | 246 | 0.96 |
| 179 | 5.36 | 0.676 | 2.247 | 0.364 | 1.570 | 1.883 | 66 | 0.62 |
| 180 | 5.37 | 0.374 | 2.594 | 0.342 | 2.220 | 2.253 | 95 | 2.30 |
| 181 | 5.41 | 0.375 | 2.239 | 0.642 | 1.864 | 1.597 | 58 | 0.61 |
| 182 | 5.43 | 0.375 | 2.279 | 0.626 | 1.903 | 1.652 | 91 | 0.60 |
| 183 | 5.44 | 0.641 | 2.245 | 0.383 | 1.604 | 1.861 | 93 | 0.60 |
| 184 | 5.47 | 0.364 | 2.548 | 0.529 | 2.184 | 2.019 | 228 | 1.01 |
| 185 | 5.50 | 0.626 | 2.255 | 0.384 | 1.629 | 1.871 | 61 | 0.61 |
| 186 | 5.53 | 0.364 | 2.245 | 0.626 | 1.881 | 1.619 | 52 | 0.61 |
| 187 | 5.53 | 0.674 | 2.266 | 0.375 | 1.592 | 1.890 | 61 | 0.60 |
| 188 | 5.57 | 0.354 | 2.008 | 0.121 | 1.653 | 1.887 | 79 | 0.81 |
| 189 | 5.57 | 0.375 | 2.288 | 0.627 | 1.913 | 1.661 | 63 | 0.60 |
| 190 | 5.58 | 0.641 | 2.277 | 0.384 | 1.636 | 1.893 | 60 | 0.60 |

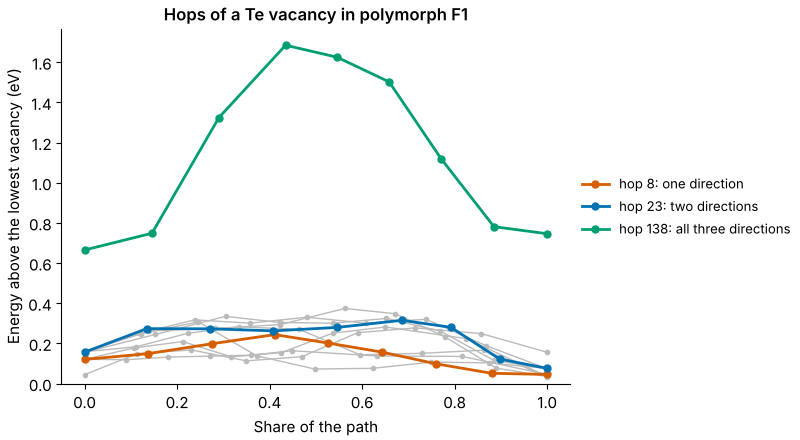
The energy along the ten lowest hops of a Te vacancy in polymorph F1, and 1 more that opens a way across, with a point for each image of the band. The coloured ones are those that first open a way across the crystal.

The ends also give a vacancy's energy on each kind of site. Where the lowest and highest differ, the vacancy can relax in more than one way.

| Atoms | Lowest end (eV) | Highest end (eV) |
| --- | --- | --- |
| 38 | 0.000 | 0.002 |
| 29 | 0.002 | 0.004 |
| 20 | 0.006 | 0.022 |
| 30 | 0.034 | 0.036 |
| 21 | 0.045 | 0.047 |
| 39 | 0.074 | 0.076 |
| 17 | 0.120 | 0.377 |
| 35 | 0.155 | 0.157 |
| 26 | 0.158 | 0.160 |
| 23 | 0.337 | 0.339 |
| 24 | 0.342 | 0.344 |
| 14 | 0.354 | 0.355 |
| 32 | 0.360 | 0.362 |
| 27 | 0.364 | 0.504 |
| 18 | 0.374 | 0.376 |
| 36 | 0.383 | 0.384 |
| 33 | 0.529 | 0.530 |
| 15 | 0.561 | 0.567 |
| 31 | 0.626 | 0.628 |
| 22 | 0.641 | 0.643 |
| 16 | 0.665 | 0.666 |
| 13 | 0.673 | 0.676 |
| 34 | 0.679 | 0.681 |
| 25 | 0.720 | 0.721 |
| 19 | 0.746 | 0.747 |
| 28 | 0.751 | 0.752 |
| 37 | 0.806 | 0.807 |

An easy hop may only rattle a vacancy between two sites. So the hops and their copies under the symmetry were added in order of their saddles, until they joined a site to its own image in another cell. That saddle, measured from the lowest vacancy, is the barrier to crossing the crystal.

| Crosses | Barrier (eV) | Set by hop |
| --- | --- | --- |
| along [1 0 0] | 0.244 | 8 |
| within the (0 0 1) planes | 0.315 | 23 |
| in all three directions | 1.685 | 138 |

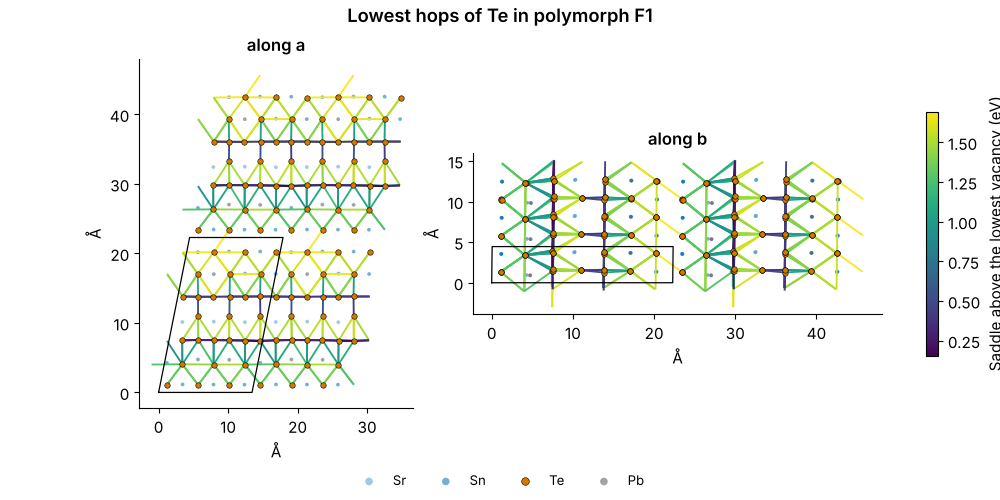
The Te sites of polymorph F1 (outlined) and the hops between them whose saddles lie at most 1.68 eV above the lowest vacancy, drawn as straight lines and coloured by that height. They cross the crystal in all three directions. The black outline is the smallest cell (a, b, c = 4.45, 13.44, 22.73 Å; α, β, γ = 79°, 89°, 90°), whose axes needn't be the conventional cell's. Hops that overlap in projection may lie at different depths.

A vacancy's strain and charge reach its images, so the limiting hops were found again in 4×2×1 cells (336 sites, 17.8 Å wide). The largest of the changes in a hop's forward barrier, its backward barrier and its saddle's height above the band's lowest point is taken as the error, or 0.01 eV if it's less.

| Hop | The band's energies in the larger box (eV) | Forward and back there (eV) | In the first box (eV) |
| --- | --- | --- | --- |
| 8 | 0.000, 0.011, -0.034, -0.050, -0.007, -0.064, -0.204, -0.295, -0.325 | 0.011, 0.336 | 0.123, 0.198 |
| 23 | 0.000, 0.068, 0.232, 0.313, 0.317, 0.324, 0.257, 0.054, 0.002 | 0.324, 0.321 | 0.159, 0.239 |
| 138 | 0.000, 0.141, 0.830, 1.072, 1.012, 0.902, 0.628, 0.207, 0.151 | 1.072, 0.920 | 1.020, 0.939 |

In hop 8 the difference between the ends, or the band's dip below its start, changes by over 0.1 eV, so the vacancy relaxed differently in the larger box.

A Te vacancy crosses the crystal along [1 0 0] over 0.24 ± 0.14 eV, within the (0 0 1) planes over 0.32 ± 0.17 eV and in all three directions over 1.68 ± 0.05 eV. The error is the change in the limiting hop's own barrier in a larger box,
  though a way in more directions may need an earlier row's hop too, and share its error. It leaves out any change in that hop's height above the lowest vacancy, and the potential's own error. Of the 190 bands, 1 did not converge and is left out, so an easier way may exist.

With no vacancies put in, no diffusion of Te through the framework was resolved in 40 ps at up to 925 K.

Te has a bond to Te at 15 of its 27 sites, so the cell's charge, taken from its nominal one, needn't be that of a vacancy there.
